# Simulated properties of Ba3Sr2PbSe6O18, polymorph F1 (part 2 of 7)

The nominal charges in Ba3Sr2PbSe6O18 are Ba +2, Sr +2, Pb +2, Se +4 and O -2. A structure search gave the polymorphs and their orderings their names. “The learned potential” is the interatomic potential of that search. PET-MAD and PET-OMat are open learned potentials, and are named wherever they're used. Our DFT code, like VASP, is a plane-wave DFT code. These logs supplement a report on the compound, whose other calculations supply the inputs that aren't derived here.

F1-1, one ordering of polymorph F1, as relaxed in r²SCAN+rVV10 with no U, in fractional coordinates:
P1; a 8.670, b 10.691, c 11.109, α 107.1, β 92.4, γ 98.2
Ba 0.334 0.627 0.955
Ba 0.497 0.039 0.208
Ba 0.665 0.294 0.623
Ba 0.828 0.706 0.875
Ba 0.000 0.961 0.290
Ba 0.162 0.371 0.541
Sr 0.323 0.703 0.374
Sr 0.503 0.967 0.794
Sr 0.659 0.368 0.039
Sr 0.838 0.630 0.457
Pb 0.178 0.305 0.125
Pb 0.983 0.029 0.707
Se 0.009 0.609 0.151
Se 0.656 0.715 0.188
Se 0.179 0.947 0.974
Se 0.487 0.391 0.348
Se 0.341 0.276 0.818
Se 0.984 0.384 0.855
Se 0.509 0.615 0.639
Se 0.821 0.058 0.014
Se 0.674 0.942 0.483
Se 0.324 0.047 0.520
Se 0.840 0.284 0.310
Se 0.152 0.725 0.681
O 0.316 0.453 0.349
O 0.353 0.889 0.971
O 0.631 0.602 0.269
O 0.867 0.395 0.228
O 0.191 0.047 0.126
O 0.482 0.772 0.198
O 0.024 0.704 0.305
O 0.476 0.296 0.194
O 0.639 0.614 0.035
O 0.778 0.940 0.089
O 0.182 0.549 0.147
O 0.051 0.726 0.075
O 0.650 0.119 0.017
O 0.683 0.558 0.636
O 0.950 0.274 0.938
O 0.215 0.056 0.890
O 0.521 0.720 0.789
O 0.811 0.443 0.862
O 0.359 0.373 0.973
O 0.805 0.960 0.860
O 0.970 0.286 0.702
O 0.109 0.609 0.757
O 0.512 0.215 0.813
O 0.382 0.395 0.743
O 0.978 0.783 0.680
O 0.014 0.226 0.305
O 0.302 0.932 0.598
O 0.539 0.721 0.552
O 0.855 0.386 0.462
O 0.150 0.105 0.529
O 0.689 0.035 0.639
O 0.141 0.628 0.528
O 0.306 0.947 0.367
O 0.443 0.274 0.423
O 0.844 0.879 0.478
O 0.717 0.061 0.410
Ba has 9 O at 2.73–3.05 Å; Sr has 8 or 9 O at 2.58–3.05 Å; Pb has 7 O at 2.53–2.78 Å; Se has 3 O at 1.69–1.71 Å.
By those neighbours, the Ba polyhedra share corners and edges with one another and form sheets; the Sr polyhedra share corners and edges with one another and form sheets; no two Pb share an anion; no two Se share an anion. All the bonds between cations and anions together form a three-dimensional network.

F1-24, an ordering of polymorph F1, as relaxed in r²SCAN+rVV10 with no U, in fractional coordinates:
P1; a 8.680, b 10.696, c 11.106, α 107.2, β 92.5, γ 98.2
Ba 0.499 0.960 0.790
Ba 0.331 0.626 0.957
Ba 0.498 0.040 0.206
Ba 0.669 0.294 0.623
Ba 0.998 0.960 0.287
Ba 0.163 0.371 0.542
Sr 0.319 0.704 0.375
Sr 0.661 0.371 0.041
Sr 0.840 0.627 0.455
Sr 0.174 0.301 0.126
Pb 0.819 0.693 0.878
Pb 0.986 0.022 0.706
Se 0.008 0.610 0.151
Se 0.659 0.716 0.186
Se 0.170 0.948 0.978
Se 0.488 0.391 0.347
Se 0.344 0.278 0.817
Se 0.987 0.390 0.859
Se 0.513 0.612 0.644
Se 0.826 0.056 0.014
Se 0.676 0.942 0.480
Se 0.319 0.046 0.515
Se 0.842 0.285 0.309
Se 0.148 0.721 0.681
O 0.318 0.454 0.351
O 0.342 0.886 0.976
O 0.635 0.600 0.263
O 0.868 0.400 0.232
O 0.189 0.055 0.128
O 0.484 0.771 0.197
O 0.024 0.707 0.305
O 0.474 0.296 0.193
O 0.643 0.618 0.031
O 0.777 0.938 0.087
O 0.180 0.551 0.149
O 0.045 0.726 0.073
O 0.658 0.123 0.021
O 0.689 0.558 0.637
O 0.951 0.287 0.948
O 0.207 0.055 0.892
O 0.532 0.708 0.799
O 0.814 0.452 0.862
O 0.354 0.372 0.972
O 0.812 0.961 0.860
O 0.972 0.287 0.709
O 0.109 0.603 0.756
O 0.519 0.223 0.815
O 0.381 0.397 0.743
O 0.975 0.780 0.683
O 0.016 0.228 0.299
O 0.283 0.927 0.588
O 0.536 0.725 0.563
O 0.858 0.383 0.463
O 0.149 0.108 0.521
O 0.695 0.040 0.633
O 0.138 0.626 0.527
O 0.307 0.948 0.361
O 0.446 0.274 0.423
O 0.843 0.875 0.475
O 0.720 0.057 0.403
Ba has 9 O at 2.72–3.07 Å; Sr has 7 to 9 O at 2.58–2.96 Å; Pb has 7 or 8 O at 2.49–3.03 Å (uncounted ones from 3.05); Se has 3 O at 1.69–1.72 Å.
By those neighbours, the Ba polyhedra share corners and edges with one another and form a three-dimensional network; the Sr polyhedra share corners and edges with one another and form chains; the Pb polyhedra share edges with one another and form isolated groups; no two Se share an anion. All the bonds between cations and anions together form a three-dimensional network.

F1-209, an ordering of polymorph F1, as relaxed in r²SCAN+rVV10 with no U, in fractional coordinates:
P1; a 8.688, b 10.701, c 11.091, α 107.1, β 92.5, γ 98.1
Ba 0.502 0.962 0.786
Ba 0.333 0.626 0.957
Ba 0.497 0.037 0.209
Ba 0.829 0.704 0.874
Ba 0.996 0.958 0.291
Ba 0.169 0.292 0.123
Sr 0.657 0.369 0.039
Sr 0.833 0.633 0.462
Sr 0.673 0.298 0.621
Sr 0.995 0.037 0.706
Pb 0.318 0.691 0.376
Pb 0.151 0.364 0.541
Se 0.007 0.609 0.151
Se 0.657 0.714 0.189
Se 0.173 0.943 0.976
Se 0.495 0.391 0.354
Se 0.347 0.281 0.811
Se 0.985 0.381 0.843
Se 0.507 0.609 0.643
Se 0.822 0.058 0.016
Se 0.678 0.951 0.486
Se 0.317 0.056 0.521
Se 0.842 0.281 0.313
Se 0.149 0.720 0.679
O 0.321 0.449 0.360
O 0.346 0.886 0.972
O 0.632 0.600 0.269
O 0.875 0.387 0.224
O 0.186 0.041 0.129
O 0.484 0.772 0.196
O 0.016 0.702 0.306
O 0.482 0.296 0.200
O 0.642 0.614 0.037
O 0.777 0.941 0.090
O 0.183 0.554 0.151
O 0.045 0.726 0.076
O 0.653 0.122 0.018
O 0.679 0.547 0.636
O 0.959 0.260 0.914
O 0.206 0.057 0.896
O 0.524 0.708 0.796
O 0.810 0.436 0.854
O 0.365 0.375 0.966
O 0.816 0.962 0.862
O 0.968 0.289 0.687
O 0.106 0.608 0.759
O 0.522 0.227 0.802
O 0.374 0.399 0.735
O 0.981 0.785 0.682
O 0.016 0.225 0.317
O 0.270 0.948 0.604
O 0.547 0.725 0.565
O 0.852 0.385 0.463
O 0.147 0.122 0.526
O 0.702 0.055 0.637
O 0.132 0.621 0.525
O 0.302 0.955 0.369
O 0.464 0.273 0.429
O 0.844 0.883 0.481
O 0.720 0.062 0.404
Ba has 9 O at 2.71–3.07 Å; Sr has 8 or 9 O at 2.58–3.14 Å (uncounted ones from 3.21); Pb has 7 O at 2.53–2.87 Å; Se has 3 O at 1.69–1.72 Å.
By those neighbours, the Ba polyhedra share corners and edges with one another and form sheets; the Sr polyhedra share corners and edges with one another and form sheets; the Pb polyhedra share edges with one another and form isolated groups; no two Se share an anion. All the bonds between cations and anions together form a three-dimensional network.

A calculation below may use another cell or other axes, or relax the structure again.

## Vibrations at the zone centre, in DFT: polymorph F1 of Ba3Sr2PbSe6O18

Polymorph F1 of Ba3Sr2PbSe6O18 has several orderings, and each that is calculated stands for those nearest to it. At 300 K, ordering F1-1 (P1) stands for 42%, ordering F1-24 (P1) stands for 29% and ordering F1-209 (P1) stands for 22% of the polymorph. Orderings that stand for the other 7% weren't taken further.

### Ordering F1-1 (P1)

#### The relaxed cell

Frequencies are curvatures of the energy at its minimum, and a low one moves a lot with a small error in the structure. So the cell and the atoms were relaxed again with the settings that give the forces: r²SCAN+rVV10 in our DFT code, with projector-augmented waves up to 500 eV and a mesh of 3×3×2 k-points through Γ. All the runs here are without spin polarisation or spin–orbit coupling. Our DFT code's steps follow, between which the energy can also shift slightly as the basis follows the cell. The aim was forces under 0.004 eV/Å and stresses under 0.01 GPa.

| Step | Energy above the lowest (meV/atom) | Largest force component (eV/Å) | Pressure (GPa) |
| --- | --- | --- | --- |
| 1 | 0.132 | 0.1183 | -0.397 |
| 2 | 0.033 | 0.0564 | -0.098 |
| 3 | 0.012 | 0.0247 | -0.010 |
| 4 | 0.004 | 0.0050 | 0.000 |
| 5 | 0.002 | 0.0020 | -0.001 |
| 6 | 0.000 | 0.0054 | 0.000 |
| 7 | 0.000 | 0.0031 | 0.002 |
| 8 | 0.014 | 0.0031 | 0.002 |

The volume went from 16.171 to 16.126 Å³ per atom. The total energy at rest is -2667.0863 eV per atom, which compares only with runs of the same build and settings. The space group is P1 and the point group 1. The gap on this mesh is 4.18 eV. The primitive cell that it returned, averaged over that symmetry, has these vectors, as rows in Å. They fix the Cartesian axes x, y and z of every tensor below:

```
 8.6566  -0.0013  -0.0006
-1.5272  10.5765  -0.0047
-0.4645  -3.3728  10.5695
```

| Atom | Fractional coordinates in the primitive cell |
| --- | --- |
| O1 | 0.31765 0.45329 0.35019 |
| O2 | 0.35216 0.88886 0.96964 |
| O3 | 0.62715 0.60662 0.27303 |
| O4 | 0.86440 0.39798 0.23073 |
| O5 | 0.19173 0.04705 0.12684 |
| O6 | 0.48075 0.77298 0.19578 |
| O7 | 0.02271 0.70431 0.30350 |
| O8 | 0.47510 0.29641 0.19291 |
| O9 | 0.64007 0.61350 0.03787 |
| O10 | 0.77916 0.93880 0.08759 |
| O11 | 0.18337 0.54874 0.14827 |
| O12 | 0.05260 0.72516 0.07428 |
| O13 | 0.65059 0.11839 0.01721 |
| O14 | 0.68197 0.55908 0.63451 |
| O15 | 0.94848 0.27570 0.93915 |
| O16 | 0.21431 0.05642 0.89092 |
| O17 | 0.52248 0.71886 0.79194 |
| O18 | 0.81055 0.44334 0.86059 |
| O19 | 0.35844 0.37257 0.97189 |
| O20 | 0.80424 0.95970 0.85834 |
| O21 | 0.97087 0.28514 0.70325 |
| O22 | 0.10996 0.60710 0.75590 |
| O23 | 0.51204 0.21391 0.81296 |
| O24 | 0.38341 0.39349 0.74263 |
| O25 | 0.97918 0.78346 0.68179 |
| O26 | 0.01242 0.22613 0.30337 |
| O27 | 0.29850 0.93403 0.59927 |
| O28 | 0.53592 0.72503 0.55649 |
| O29 | 0.85566 0.38516 0.46286 |
| O30 | 0.15029 0.10598 0.52690 |
| O31 | 0.68759 0.03571 0.63729 |
| O32 | 0.13995 0.62787 0.52667 |
| O33 | 0.30694 0.94704 0.36722 |
| O34 | 0.44351 0.27218 0.42104 |
| O35 | 0.84491 0.87889 0.47984 |
| O36 | 0.71903 0.06007 0.40919 |
| Se1 | 0.01018 0.60862 0.15016 |
| Se2 | 0.65476 0.71578 0.18944 |
| Se3 | 0.17891 0.94775 0.97471 |
| Se4 | 0.48786 0.39045 0.34731 |
| Se5 | 0.34120 0.27550 0.81723 |
| Se6 | 0.98378 0.38443 0.85542 |
| Se7 | 0.50797 0.61629 0.64051 |
| Se8 | 0.82143 0.05679 0.01300 |
| Se9 | 0.67471 0.94174 0.48285 |
| Se10 | 0.32326 0.04733 0.51978 |
| Se11 | 0.83946 0.28480 0.31034 |
| Se12 | 0.15240 0.72362 0.67999 |
| Sr1 | 0.32400 0.70320 0.37386 |
| Sr2 | 0.50268 0.96558 0.79242 |
| Sr3 | 0.65993 0.36680 0.03788 |
| Sr4 | 0.83849 0.62900 0.45627 |
| Ba1 | 0.33401 0.62687 0.95517 |
| Ba2 | 0.49752 0.03860 0.20775 |
| Ba3 | 0.66512 0.29358 0.62243 |
| Ba4 | 0.82861 0.70536 0.87492 |
| Ba5 | 0.00030 0.96131 0.28911 |
| Ba6 | 0.16233 0.37088 0.54105 |
| Pb1 | 0.17873 0.30478 0.12404 |
| Pb2 | 0.98382 0.02748 0.70614 |

Within 0.02 Å the structure has the symmetry P-1, so a line or a tensor's entry that only P1 allows may be a remnant of the relaxation.

#### Displaced cells and force constants

Each atom that symmetry doesn't relate to an earlier one was moved by 0.015 Å, in as many directions as its site's symmetry needs, and in both senses unless symmetry turns one into the other. That takes 360 cells, where there would be 360 without symmetry. Our DFT code returned these energies in eV (at zero smearing) and forces along x, y and z in eV/Å, with the shifts in Å:

```
at rest; energy -160025.175314
O1 -0.00167 0.00017 0.00085
O2 0.00063 -0.00063 -0.00049
O3 -0.00100 0.00181 -0.00018
O4 -0.00005 0.00182 -0.00087
O5 -0.00060 0.00143 0.00183
O6 -0.00060 -0.00070 0.00042
O7 -0.00033 0.00055 0.00088
O8 -0.00004 0.00041 0.00052
O9 -0.00049 0.00076 0.00170
O10 -0.00001 0.00000 -0.00016
O11 0.00222 -0.00099 -0.00044
O12 0.00018 0.00016 0.00018
O13 -0.00141 0.00091 0.00005
O14 0.00014 0.00002 0.00017
O15 0.00013 -0.00131 0.00018
O16 -0.00013 0.00035 0.00026
O17 0.00043 -0.00111 -0.00284
O18 -0.00060 0.00044 0.00032
O19 -0.00031 0.00023 0.00074
O20 0.00038 -0.00005 -0.00065
O21 0.00039 -0.00026 0.00090
O22 -0.00026 -0.00052 0.00034
O23 0.00241 -0.00125 -0.00025
O24 0.00017 0.00091 -0.00004
O25 -0.00185 0.00095 0.00083
O26 0.00016 -0.00036 -0.00013
O27 0.00041 -0.00099 0.00052
O28 -0.00015 -0.00233 0.00144
O29 -0.00010 0.00029 -0.00020
O30 -0.00055 0.00055 0.00006
O31 -0.00042 -0.00017 -0.00061
O32 0.00059 -0.00034 -0.00050
O33 -0.00004 -0.00047 -0.00038
O34 -0.00088 -0.00009 0.00028
O35 0.00137 -0.00058 -0.00111
O36 0.00039 -0.00076 0.00051
Se1 -0.00152 -0.00019 -0.00037
Se2 0.00148 -0.00124 -0.00076
Se3 -0.00027 -0.00139 -0.00220
Se4 0.00219 0.00020 -0.00145
Se5 -0.00254 -0.00069 -0.00085
Se6 0.00038 0.00125 -0.00153
Se7 -0.00044 0.00305 0.00066
Se8 0.00134 -0.00030 0.00093
Se9 -0.00088 0.00125 0.00054
Se10 -0.00010 0.00099 0.00032
Se11 0.00011 -0.00186 0.00076
Se12 0.00122 0.00045 -0.00100
Sr1 0.00000 -0.00008 -0.00016
Sr2 -0.00024 -0.00023 0.00035
Sr3 0.00014 -0.00017 0.00027
Sr4 0.00029 -0.00047 0.00086
Ba1 0.00012 0.00078 -0.00025
Ba2 0.00035 -0.00044 0.00050
Ba3 0.00006 0.00061 -0.00072
Ba4 -0.00009 -0.00035 -0.00019
Ba5 -0.00021 0.00005 0.00009
Ba6 -0.00011 0.00017 -0.00017
Pb1 0.00003 -0.00020 0.00017
Pb2 0.00014 -0.00008 0.00007

O1 moved by 0.01500 0.00000 0.00000; energy -160025.172492
O1 -0.37940 0.14547 0.02128
O2 -0.00073 -0.00093 -0.00152
O3 0.00079 0.00842 -0.00271
O4 0.00485 0.00187 -0.00072
O5 -0.00282 0.00308 0.00008
O6 -0.00307 -0.00164 0.00059
O7 0.00180 -0.00054 0.00030
O8 -0.00232 -0.01488 -0.03289
O9 -0.00049 0.00083 -0.00005
O10 0.00123 0.00018 -0.00050
O11 0.00901 -0.00558 0.00655
O12 0.00125 -0.00225 0.00100
O13 0.00216 -0.00033 -0.00157
O14 -0.00105 0.00169 0.00351
O15 0.00315 -0.00290 0.00229
O16 -0.00111 0.00222 0.00126
O17 -0.00016 -0.00082 -0.00191
O18 0.00183 -0.00004 0.00071
O19 -0.00427 -0.00099 0.00204
O20 0.00131 -0.00037 -0.00166
O21 0.00301 0.00085 -0.00025
O22 0.00021 -0.00005 -0.00146
O23 0.00098 -0.00087 -0.00009
O24 -0.00159 0.00119 0.00015
O25 0.00151 -0.00065 -0.00028
O26 0.01114 0.00341 0.00198
O27 -0.00071 -0.00374 0.00061
O28 -0.00177 -0.00108 0.00150
O29 0.00726 -0.00118 -0.00041
O30 -0.00241 0.00133 0.00055
O31 0.00006 -0.00064 -0.00004
O32 0.00545 -0.00548 -0.01104
O33 -0.00068 -0.00399 -0.00008
O34 -0.01515 -0.02998 0.01230
O35 0.00230 -0.00083 -0.00064
O36 0.00146 -0.00263 0.00121
Se1 -0.00756 0.00273 -0.00034
Se2 0.00286 -0.00330 0.00213
Se3 0.00066 -0.00255 -0.00125
Se4 0.37219 -0.09862 0.00679
Se5 -0.00121 -0.00154 -0.00232
Se6 -0.00078 0.00353 -0.00195
Se7 0.00375 0.00144 0.00025
Se8 -0.00182 -0.00006 0.00152
Se9 -0.00113 0.00294 -0.00047
Se10 0.00262 0.00493 -0.00055
Se11 -0.01165 0.00196 0.00268
Se12 0.00018 0.00209 0.00468
Sr1 0.00455 0.00708 0.00022
Sr2 0.00056 0.00013 0.00070
Sr3 -0.00402 -0.00394 0.00592
Sr4 -0.00678 -0.00487 -0.00152
Ba1 0.00214 0.00169 -0.00036
Ba2 -0.00074 0.00747 0.00370
Ba3 -0.00396 0.00245 -0.00685
Ba4 -0.00181 -0.00030 -0.00027
Ba5 -0.00068 0.00041 0.00050
Ba6 0.00230 -0.00517 0.00191
Pb1 0.00791 -0.00678 -0.01448
Pb2 -0.00068 0.00012 -0.00077

O1 moved by -0.01500 0.00000 0.00000; energy -160025.172682
O1 0.34808 -0.13088 -0.01878
O2 0.00199 -0.00034 0.00054
O3 -0.00284 -0.00483 0.00239
O4 -0.00491 0.00179 -0.00107
O5 0.00161 -0.00023 0.00357
O6 0.00186 0.00021 0.00026
O7 -0.00243 0.00166 0.00146
O8 0.00218 0.01541 0.03330
O9 -0.00049 0.00069 0.00348
O10 -0.00125 -0.00019 0.00017
O11 -0.00452 0.00368 -0.00750
O12 -0.00088 0.00258 -0.00065
O13 -0.00496 0.00213 0.00166
O14 0.00125 -0.00163 -0.00315
O15 -0.00288 0.00027 -0.00191
O16 0.00085 -0.00154 -0.00076
O17 0.00100 -0.00143 -0.00383
O18 -0.00302 0.00092 -0.00007
O19 0.00365 0.00147 -0.00059
O20 -0.00056 0.00025 0.00033
O21 -0.00224 -0.00137 0.00205
O22 -0.00072 -0.00098 0.00213
O23 0.00382 -0.00163 -0.00041
O24 0.00195 0.00066 -0.00024
O25 -0.00522 0.00255 0.00195
O26 -0.01085 -0.00421 -0.00225
O27 0.00153 0.00171 0.00041
O28 0.00143 -0.00360 0.00132
O29 -0.00736 0.00174 0.00006
O30 0.00131 -0.00024 -0.00043
O31 -0.00091 0.00029 -0.00118
O32 -0.00426 0.00486 0.01010
O33 0.00060 0.00297 -0.00069
O34 0.01295 0.02937 -0.01149
O35 0.00043 -0.00035 -0.00158
O36 -0.00068 0.00108 -0.00018
Se1 0.00452 -0.00313 -0.00039
Se2 0.00012 0.00086 -0.00368
Se3 -0.00120 -0.00020 -0.00314
Se4 -0.33896 0.08568 -0.01021
Se5 -0.00387 0.00016 0.00063
Se6 0.00155 -0.00101 -0.00113
Se7 -0.00451 0.00465 0.00118
Se8 0.00450 -0.00052 0.00035
Se9 -0.00063 -0.00040 0.00154
Se10 -0.00281 -0.00289 0.00120
Se11 0.01178 -0.00561 -0.00114
Se12 0.00223 -0.00116 -0.00663
Sr1 -0.00465 -0.00714 -0.00054
Sr2 -0.00104 -0.00056 0.00002
Sr3 0.00430 0.00355 -0.00534
Sr4 0.00739 0.00384 0.00320
Ba1 -0.00191 -0.00013 -0.00015
Ba2 0.00143 -0.00827 -0.00269
Ba3 0.00407 -0.00121 0.00536
Ba4 0.00165 -0.00039 -0.00011
Ba5 0.00026 -0.00028 -0.00033
Ba6 -0.00268 0.00531 -0.00208
Pb1 -0.00801 0.00628 0.01472
Pb2 0.00097 -0.00026 0.00091

O1 moved by -0.00214 0.01485 -0.00001; energy -160025.173842
O1 0.18261 -0.17213 -0.00621
O2 0.00045 0.00029 0.00028
O3 0.00442 0.00333 -0.00203
O4 -0.00142 -0.00081 -0.00102
O5 0.00020 0.00202 0.00319
O6 0.00059 0.00192 -0.00130
O7 -0.00261 0.00126 -0.00013
O8 -0.01931 0.00234 0.01817
O9 -0.00035 0.00000 -0.00009
O10 -0.00029 0.00151 -0.00021
O11 -0.00509 0.00068 -0.00840
O12 -0.00035 0.00259 -0.00102
O13 -0.00346 0.00213 0.00116
O14 0.00220 -0.00234 -0.00031
O15 0.00116 -0.00266 0.00201
O16 0.00004 0.00090 0.00072
O17 0.00080 -0.00101 -0.00118
O18 -0.00062 -0.00109 -0.00039
O19 -0.00053 -0.00104 0.00120
O20 0.00017 0.00083 0.00057
O21 0.00029 0.00034 -0.00058
O22 -0.00060 -0.00271 0.00134
O23 0.00279 -0.00077 -0.00021
O24 0.00033 0.00045 -0.00108
O25 -0.00388 0.00256 0.00219
O26 0.00253 -0.00054 0.00048
O27 0.00057 0.00250 0.00151
O28 0.00243 -0.00304 0.00707
O29 -0.00059 -0.00129 -0.00023
O30 -0.00128 0.00241 0.00018
O31 -0.00031 0.00120 -0.00009
O32 -0.00422 0.00072 0.00855
O33 -0.00036 0.00642 0.00083
O34 -0.03646 0.02464 -0.01264
O35 0.00100 0.00079 -0.00077
O36 -0.00009 0.00241 0.00002
Se1 0.00214 -0.00196 0.00097
Se2 0.00067 -0.00402 0.00230
Se3 0.00004 -0.00256 -0.00317
Se4 -0.12746 0.10383 -0.00217
Se5 -0.00297 -0.00137 -0.00088
Se6 0.00097 0.00372 -0.00082
Se7 -0.00337 0.00847 -0.00380
Se8 0.00261 -0.00198 0.00028
Se9 -0.00130 -0.00258 0.00080
Se10 -0.00012 -0.00448 -0.00104
Se11 0.00137 0.00106 0.00092
Se12 0.00226 0.00018 -0.00664
Sr1 -0.00005 0.01340 0.00135
Sr2 -0.00035 -0.00182 -0.00111
Sr3 0.00186 0.00383 -0.00124
Sr4 0.00120 0.00137 0.00060
Ba1 -0.00020 0.00099 0.00145
Ba2 0.00151 -0.00759 -0.00227
Ba3 0.00290 0.00055 0.00335
Ba4 -0.00006 -0.00042 -0.00016
Ba5 0.00001 -0.00299 -0.00024
Ba6 -0.00019 0.00911 -0.00358
Pb1 -0.00262 0.01236 0.00417
Pb2 0.00036 -0.00193 -0.00068

O1 moved by 0.00214 -0.01485 0.00001; energy -160025.173826
O1 -0.19435 0.17207 0.00749
O2 0.00080 -0.00154 -0.00126
O3 -0.00633 0.00029 0.00166
O4 0.00130 0.00444 -0.00072
O5 -0.00140 0.00088 0.00046
O6 -0.00175 -0.00329 0.00211
O7 0.00191 -0.00015 0.00186
O8 0.01962 -0.00137 -0.01726
O9 -0.00062 0.00150 0.00347
O10 0.00028 -0.00149 -0.00011
O11 0.00944 -0.00261 0.00737
O12 0.00071 -0.00223 0.00136
O13 0.00064 -0.00030 -0.00104
O14 -0.00192 0.00235 0.00062
O15 -0.00086 -0.00001 -0.00158
O16 -0.00031 -0.00018 -0.00018
O17 0.00006 -0.00122 -0.00449
O18 -0.00056 0.00195 0.00104
O19 -0.00011 0.00147 0.00030
O20 0.00058 -0.00092 -0.00186
O21 0.00049 -0.00085 0.00239
O22 0.00008 0.00165 -0.00065
O23 0.00202 -0.00173 -0.00027
O24 0.00001 0.00137 0.00100
O25 0.00014 -0.00064 -0.00051
O26 -0.00222 -0.00014 -0.00074
O27 0.00025 -0.00446 -0.00044
O28 -0.00269 -0.00164 -0.00410
O29 0.00037 0.00188 -0.00018
O30 0.00015 -0.00127 -0.00005
O31 -0.00053 -0.00153 -0.00111
O32 0.00532 -0.00141 -0.00942
O33 0.00026 -0.00724 -0.00157
O34 0.03592 -0.02563 0.01367
O35 0.00175 -0.00195 -0.00144
O36 0.00088 -0.00391 0.00099
Se1 -0.00516 0.00158 -0.00168
Se2 0.00227 0.00154 -0.00379
Se3 -0.00056 -0.00025 -0.00124
Se4 0.13916 -0.10467 -0.00096
Se5 -0.00211 -0.00002 -0.00085
Se6 -0.00021 -0.00116 -0.00227
Se7 0.00248 -0.00227 0.00505
Se8 0.00008 0.00135 0.00156
Se9 -0.00049 0.00505 0.00027
Se10 -0.00003 0.00640 0.00164
Se11 -0.00113 -0.00479 0.00058
Se12 0.00018 0.00073 0.00459
Sr1 -0.00022 -0.01157 -0.00143
Sr2 -0.00013 0.00136 0.00178
Sr3 -0.00155 -0.00412 0.00174
Sr4 -0.00057 -0.00225 0.00113
Ba1 0.00043 0.00058 -0.00193
Ba2 -0.00080 0.00665 0.00331
Ba3 -0.00279 0.00065 -0.00478
Ba4 -0.00011 -0.00028 -0.00022
Ba5 -0.00042 0.00304 0.00042
Ba6 -0.00018 -0.00882 0.00343
Pb1 0.00259 -0.01263 -0.00392
Pb2 -0.00007 0.00176 0.00078

O1 moved by -0.00063 -0.00456 0.01428; energy -160025.174724
O1 -0.00811 0.03754 -0.07182
O2 -0.00058 -0.00012 0.00003
O3 -0.00482 0.00035 -0.00101
O4 0.00103 0.00346 -0.00330
O5 -0.00170 0.00480 0.00166
O6 -0.00047 -0.00141 0.00042
O7 0.00011 -0.00018 -0.00129
O8 -0.03240 0.01376 -0.00327
O9 -0.00044 0.00034 0.00254
O10 0.00044 0.00079 -0.00022
O11 0.01044 -0.00614 0.00346
O12 0.00092 -0.00195 0.00113
O13 -0.00171 0.00186 0.00068
O14 0.00275 0.00041 -0.00013
O15 0.00382 -0.00634 0.00743
O16 -0.00089 0.00231 0.00254
O17 0.00205 0.00144 0.00143
O18 0.00028 -0.00077 0.00214
O19 -0.00254 -0.00089 0.00533
O20 0.00057 0.00082 0.00116
O21 -0.00154 -0.00171 0.00726
O22 -0.00090 -0.00008 0.00224
O23 0.00210 -0.00145 0.00106
O24 0.00032 -0.00220 0.00368
O25 -0.00334 0.00205 0.00175
O26 -0.00012 -0.00037 -0.00394
O27 0.00032 -0.00166 0.00052
O28 0.00113 0.00027 0.00142
O29 -0.00046 -0.00041 -0.00299
O30 -0.00009 -0.00179 -0.00002
O31 -0.00010 -0.00046 -0.00047
O32 -0.00256 0.00369 0.00236
O33 -0.00001 -0.00208 -0.00171
O34 0.02316 -0.01640 -0.00157
O35 0.00185 -0.00059 -0.00132
O36 0.00089 -0.00160 0.00005
Se1 -0.00572 0.00274 0.00166
Se2 0.00130 0.00067 -0.00190
Se3 0.00074 -0.00365 -0.00364
Se4 0.02397 -0.02248 0.05281
Se5 -0.00162 0.00142 -0.00651
Se6 0.00108 0.00513 -0.00827
Se7 -0.00590 0.00033 0.00016
Se8 0.00084 -0.00195 0.00004
Se9 -0.00133 0.00161 0.00077
Se10 -0.00055 0.00343 0.00103
Se11 -0.00088 -0.00239 0.00539
Se12 0.00246 -0.00120 -0.00394
Sr1 0.00033 -0.00433 0.00580
Sr2 0.00008 -0.00163 -0.00123
Sr3 0.00105 0.00048 -0.00102
Sr4 -0.00014 -0.00221 0.00288
Ba1 0.00086 0.00228 -0.00351
Ba2 0.00029 -0.00058 0.00378
Ba3 -0.00183 0.00198 -0.00407
Ba4 -0.00090 -0.00011 -0.00261
Ba5 -0.00028 0.00097 0.00193
Ba6 0.00016 -0.00288 0.00674
Pb1 -0.00361 -0.00258 -0.00149
Pb2 0.00018 -0.00037 -0.00207

O1 moved by 0.00063 0.00456 -0.01428; energy -160025.174700
O1 0.00717 -0.03671 0.07366
O2 0.00184 -0.00114 -0.00100
O3 0.00287 0.00326 0.00069
O4 -0.00117 0.00018 0.00157
O5 0.00053 -0.00196 0.00203
O6 -0.00073 0.00002 0.00043
O7 -0.00076 0.00129 0.00307
O8 0.03272 -0.01332 0.00435
O9 -0.00054 0.00117 0.00088
O10 -0.00047 -0.00079 -0.00009
O11 -0.00612 0.00424 -0.00440
O12 -0.00056 0.00228 -0.00077
O13 -0.00115 -0.00003 -0.00056
O14 -0.00243 -0.00039 0.00039
O15 -0.00360 0.00376 -0.00710
O16 0.00063 -0.00163 -0.00204
O17 -0.00115 -0.00360 -0.00706
O18 -0.00151 0.00166 -0.00150
O19 0.00193 0.00134 -0.00383
O20 0.00018 -0.00092 -0.00247
O21 0.00227 0.00116 -0.00542
O22 0.00038 -0.00094 -0.00156
O23 0.00273 -0.00106 -0.00156
O24 0.00004 0.00400 -0.00376
O25 -0.00037 -0.00015 -0.00009
O26 0.00042 -0.00034 0.00370
O27 0.00052 -0.00030 0.00051
O28 -0.00140 -0.00490 0.00143
O29 0.00019 0.00101 0.00258
O30 -0.00098 0.00288 0.00013
O31 -0.00076 0.00012 -0.00076
O32 0.00370 -0.00434 -0.00336
O33 -0.00007 0.00113 0.00094
O34 -0.02447 0.01600 0.00188
O35 0.00089 -0.00057 -0.00090
O36 -0.00011 0.00010 0.00096
Se1 0.00269 -0.00311 -0.00243
Se2 0.00167 -0.00314 0.00037
Se3 -0.00128 0.00090 -0.00076
Se4 -0.02202 0.02355 -0.05591
Se5 -0.00348 -0.00279 0.00481
Se6 -0.00031 -0.00267 0.00519
Se7 0.00492 0.00574 0.00126
Se8 0.00189 0.00135 0.00181
Se9 -0.00044 0.00088 0.00031
Se10 0.00033 -0.00148 -0.00036
Se11 0.00119 -0.00135 -0.00389
Se12 -0.00002 0.00207 0.00195
Sr1 -0.00036 0.00415 -0.00606
Sr2 -0.00055 0.00116 0.00193
Sr3 -0.00074 -0.00078 0.00150
Sr4 0.00078 0.00132 -0.00113
Ba1 -0.00062 -0.00071 0.00299
Ba2 0.00043 -0.00037 -0.00281
Ba3 0.00198 -0.00077 0.00270
Ba4 0.00072 -0.00059 0.00222
Ba5 -0.00014 -0.00088 -0.00177
Ba6 -0.00086 0.00274 -0.00642
Pb1 0.00345 0.00203 0.00133
Pb2 0.00011 0.00023 0.00223

O2 moved by 0.01500 0.00000 0.00000; energy -160025.172609
O1 -0.00303 -0.00019 -0.00060
O2 -0.35657 0.11791 0.01544
O3 -0.00007 -0.00007 0.00067
O4 0.00101 0.00190 -0.00090
O5 -0.00307 -0.01494 -0.02853
O6 0.00333 -0.00461 0.00452
O7 -0.00015 0.00081 -0.00014
O8 -0.00186 0.00072 -0.00035
O9 0.00154 -0.00021 0.00142
O10 0.00667 0.00043 0.00049
O11 0.00115 -0.00352 -0.00002
O12 0.00025 0.00417 -0.00091
O13 0.01050 0.00676 0.00202
O14 0.00391 -0.00165 -0.00111
O15 0.00124 -0.00260 0.00068
O16 -0.01038 -0.03014 0.01524
O17 0.00608 -0.00822 -0.01513
O18 -0.00005 0.00021 0.00046
O19 -0.00122 -0.00334 0.00129
O20 0.00694 -0.00117 -0.00210
O21 0.00064 -0.00112 0.00093
O22 -0.00175 0.00065 -0.00013
O23 0.00004 -0.00034 0.00011
O24 -0.00106 -0.00253 -0.00009
O25 -0.00306 0.00254 0.00348
O26 0.00333 -0.00145 -0.00129
O27 -0.00142 -0.00023 0.00019
O28 0.00003 -0.00126 -0.00084
O29 0.00072 -0.00002 -0.00100
O30 -0.00201 0.00073 0.00015
O31 0.00338 0.00084 -0.00207
O32 0.00000 -0.00007 0.00000
O33 -0.00184 -0.00043 0.00021
O34 -0.00195 0.00119 0.00065
O35 0.00379 -0.00027 0.00004
O36 0.00220 -0.00147 0.00149
Se1 -0.00156 -0.00127 0.00105
Se2 -0.00357 0.00158 -0.00169
Se3 0.35086 -0.07777 0.00254
Se4 0.00302 -0.00022 -0.00031
Se5 0.00112 0.00451 -0.00184
Se6 0.00022 0.00290 -0.00205
Se7 -0.00157 0.00477 0.00743
Se8 -0.01089 0.00190 0.00333
Se9 -0.00252 0.00250 0.00059
Se10 0.00111 -0.00006 -0.00012
Se11 -0.00258 -0.00137 0.00099
Se12 0.00532 -0.00146 -0.00105
Sr1 0.00181 0.00050 -0.00018
Sr2 0.00266 -0.00669 0.00488
Sr3 -0.00003 -0.00055 0.00050
Sr4 -0.00125 -0.00079 0.00091
Ba1 0.00358 0.01091 -0.00034
Ba2 0.00503 -0.00380 -0.00648
Ba3 -0.00035 0.00099 -0.00119
Ba4 -0.00727 -0.00394 -0.00213
Ba5 -0.00419 -0.00351 0.00470
Ba6 0.00054 0.00083 0.00038
Pb1 -0.00058 0.00957 0.00270
Pb2 -0.00614 0.00147 -0.00688

O2 moved by -0.01500 0.00000 0.00000; energy -160025.172444
O1 -0.00032 0.00055 0.00231
O2 0.38696 -0.13279 -0.01741
O3 -0.00193 0.00370 -0.00102
O4 -0.00111 0.00176 -0.00084
O5 0.00198 0.01811 0.03279
O6 -0.00458 0.00319 -0.00367
O7 -0.00050 0.00030 0.00188
O8 0.00179 0.00009 0.00138
O9 -0.00254 0.00171 0.00198
O10 -0.00669 -0.00043 -0.00077
O11 0.00329 0.00159 -0.00087
O12 0.00017 -0.00380 0.00124
O13 -0.01331 -0.00485 -0.00188
O14 -0.00363 0.00168 0.00143
O15 -0.00097 0.00002 -0.00033
O16 0.01053 0.03130 -0.01499
O17 -0.00523 0.00594 0.00938
O18 -0.00114 0.00067 0.00018
O19 0.00060 0.00387 0.00019
O20 -0.00625 0.00110 0.00073
O21 0.00014 0.00061 0.00087
O22 0.00128 -0.00167 0.00086
O23 0.00477 -0.00215 -0.00061
O24 0.00141 0.00442 0.00002
O25 -0.00057 -0.00067 -0.00184
O26 -0.00303 0.00075 0.00106
O27 0.00224 -0.00178 0.00083
O28 -0.00033 -0.00339 0.00372
O29 -0.00091 0.00061 0.00061
O30 0.00092 0.00038 -0.00003
O31 -0.00422 -0.00117 0.00084
O32 0.00121 -0.00058 -0.00094
O33 0.00176 -0.00053 -0.00097
O34 0.00020 -0.00136 -0.00007
O35 -0.00105 -0.00090 -0.00225
O36 -0.00142 -0.00005 -0.00048
Se1 -0.00147 0.00086 -0.00177
Se2 0.00656 -0.00405 0.00016
Se3 -0.38145 0.08748 -0.00595
Se4 0.00137 0.00060 -0.00258
Se5 -0.00623 -0.00597 0.00013
Se6 0.00053 -0.00043 -0.00101
Se7 0.00072 0.00130 -0.00618
Se8 0.01367 -0.00258 -0.00149
Se9 0.00075 0.00000 0.00049
Se10 -0.00131 0.00204 0.00078
Se11 0.00282 -0.00236 0.00051
Se12 -0.00302 0.00237 -0.00105
Sr1 -0.00179 -0.00066 -0.00013
Sr2 -0.00289 0.00650 -0.00447
Sr3 0.00032 0.00019 0.00004
Sr4 0.00181 -0.00016 0.00081
Ba1 -0.00323 -0.00938 -0.00016
Ba2 -0.00425 0.00299 0.00758
Ba3 0.00046 0.00024 -0.00024
Ba4 0.00706 0.00334 0.00178
Ba5 0.00376 0.00365 -0.00457
Ba6 -0.00076 -0.00052 -0.00075
Pb1 0.00063 -0.01009 -0.00236
Pb2 0.00643 -0.00163 0.00708

O2 moved by -0.00214 0.01485 -0.00001; energy -160025.173945
O1 -0.00177 0.00109 0.00185
O2 0.18127 -0.15753 -0.00544
O3 -0.00159 0.00382 -0.00149
O4 -0.00022 0.00317 -0.00097
O5 -0.02107 0.00340 0.01647
O6 -0.00500 0.00025 -0.00450
O7 -0.00018 -0.00009 -0.00062
O8 0.00048 0.00163 0.00192
O9 -0.00326 0.00137 0.00019
O10 -0.00176 -0.00300 -0.00023
O11 0.00290 0.00247 -0.00212
O12 0.00396 0.00161 -0.00187
O13 0.00277 0.00133 0.00085
O14 -0.00172 0.00121 0.00153
O15 -0.00013 0.00154 -0.00031
O16 -0.04154 0.02547 -0.01596
O17 -0.00440 0.00012 0.00628
O18 -0.00091 0.00172 0.00055
O19 -0.00075 0.00763 0.00161
O20 0.00010 -0.00157 -0.00052
O21 0.00058 0.00138 0.00176
O22 0.00159 -0.00218 0.00435
O23 0.00149 0.00111 -0.00030
O24 0.00019 0.00550 0.00142
O25 0.00042 -0.00171 0.00052
O26 -0.00153 0.00067 0.00078
O27 0.00046 -0.00140 -0.00071
O28 -0.00035 -0.00431 0.00282
O29 -0.00024 0.00109 0.00082
O30 0.00024 0.00115 -0.00021
O31 -0.00166 0.00032 -0.00282
O32 0.00099 -0.00027 0.00081
O33 0.00023 -0.00141 -0.00091
O34 -0.00071 0.00041 0.00075
O35 0.00055 -0.00222 -0.00306
O36 0.00055 -0.00096 0.00068
Se1 -0.00178 -0.00259 0.00231
Se2 0.00513 -0.00268 0.00155
Se3 -0.12265 0.09118 -0.00240
Se4 0.00230 -0.00097 -0.00268
Se5 -0.00264 -0.00769 -0.00188
Se6 0.00018 -0.00211 -0.00151
Se7 0.00022 0.00258 -0.00492
Se8 0.00185 0.00337 0.00068
Se9 0.00011 0.00252 0.00244
Se10 -0.00058 0.00047 0.00099
Se11 0.00126 -0.00319 0.00023
Se12 -0.00170 0.00536 -0.00434
Sr1 -0.00035 0.00009 0.00119
Sr2 -0.00011 0.00896 -0.00276
Sr3 0.00036 -0.00309 0.00001
Sr4 0.00038 -0.00024 0.00087
Ba1 0.00028 0.01406 0.00083
Ba2 -0.00015 0.00720 0.00537
Ba3 0.00030 -0.00092 -0.00121
Ba4 0.00093 0.00114 -0.00041
Ba5 0.00111 0.00354 -0.00097
Ba6 -0.00027 -0.00137 -0.00163
Pb1 0.00084 -0.00865 -0.00187
Pb2 0.00499 0.00022 0.00616

O2 moved by 0.00214 -0.01485 0.00001; energy -160025.173969
O1 -0.00157 -0.00075 -0.00016
O2 -0.17260 0.15686 0.00494
O3 -0.00039 -0.00023 0.00117
O4 0.00013 0.00046 -0.00077
O5 0.01949 -0.00075 -0.01279
O6 0.00386 -0.00165 0.00544
O7 -0.00047 0.00121 0.00240
O8 -0.00056 -0.00085 -0.00089
O9 0.00235 0.00014 0.00325
O10 0.00177 0.00303 -0.00010
O11 0.00151 -0.00448 0.00127
O12 -0.00367 -0.00128 0.00226
O13 -0.00558 0.00045 -0.00075
O14 0.00202 -0.00118 -0.00120
O15 0.00038 -0.00419 0.00068
O16 0.04000 -0.02405 0.01593
O17 0.00534 -0.00231 -0.01207
O18 -0.00029 -0.00084 0.00009
O19 0.00014 -0.00732 -0.00013
O20 0.00067 0.00146 -0.00078
O21 0.00019 -0.00191 0.00002
O22 -0.00214 0.00119 -0.00376
O23 0.00335 -0.00365 -0.00020
O24 0.00017 -0.00373 -0.00155
O25 -0.00412 0.00363 0.00117
O26 0.00186 -0.00140 -0.00104
O27 0.00037 -0.00059 0.00176
O28 0.00006 -0.00032 0.00005
O29 0.00005 -0.00051 -0.00123
O30 -0.00133 -0.00005 0.00032
O31 0.00080 -0.00066 0.00161
O32 0.00020 -0.00039 -0.00180
O33 -0.00031 0.00047 0.00014
O34 -0.00105 -0.00061 -0.00020
O35 0.00219 0.00106 0.00084
O36 0.00022 -0.00054 0.00032
Se1 -0.00124 0.00222 -0.00309
Se2 -0.00221 0.00021 -0.00311
Se3 0.11593 -0.09317 -0.00163
Se4 0.00209 0.00139 -0.00020
Se5 -0.00247 0.00640 0.00021
Se6 0.00060 0.00464 -0.00155
Se7 -0.00111 0.00353 0.00627
Se8 0.00083 -0.00395 0.00119
Se9 -0.00188 -0.00005 -0.00137
Se10 0.00038 0.00153 -0.00033
Se11 -0.00104 -0.00051 0.00129
Se12 0.00412 -0.00457 0.00238
Sr1 0.00037 -0.00025 -0.00153
Sr2 -0.00015 -0.00935 0.00321
Sr3 -0.00010 0.00279 0.00052
Sr4 0.00019 -0.00070 0.00084
Ba1 0.00011 -0.01418 -0.00144
Ba2 0.00090 -0.00821 -0.00438
Ba3 -0.00019 0.00216 -0.00021
Ba4 -0.00116 -0.00192 0.00001
Ba5 -0.00156 -0.00350 0.00119
Ba6 0.00005 0.00171 0.00131
Pb1 -0.00078 0.00837 0.00218
Pb2 -0.00468 -0.00032 -0.00603

O2 moved by -0.00063 -0.00456 0.01428; energy -160025.174640
O1 -0.00251 0.00052 0.00132
O2 -0.00762 0.03373 -0.08352
O3 -0.00032 0.00015 0.00099
O4 0.00008 0.00200 -0.00077
O5 -0.03182 0.01480 0.00020
O6 0.00426 -0.00465 0.00279
O7 -0.00027 0.00035 0.00231
O8 -0.00046 0.00207 0.00084
O9 0.00031 0.00011 0.00039
O10 0.00159 0.00159 -0.00220
O11 0.00216 -0.00116 -0.00014
O12 -0.00277 -0.00187 0.00010
O13 -0.00202 0.00103 -0.00327
O14 -0.00123 0.00084 0.00107
O15 0.00033 -0.00199 -0.00070
O16 0.02956 -0.01664 -0.00009
O17 -0.00311 0.00380 0.00045
O18 -0.00041 0.00031 -0.00008
O19 0.00019 -0.00166 -0.00110
O20 -0.00036 -0.00048 -0.00335
O21 0.00047 -0.00095 0.00046
O22 0.00061 0.00194 -0.00078
O23 0.00326 -0.00375 -0.00062
O24 0.00028 -0.00046 -0.00066
O25 0.00069 0.00129 0.00042
O26 -0.00017 0.00050 0.00048
O27 0.00081 -0.00382 0.00394
O28 -0.00054 -0.00228 0.00297
O29 0.00008 0.00114 0.00131
O30 -0.00081 0.00019 0.00134
O31 -0.00152 -0.00135 0.00432
O32 0.00225 0.00185 0.00326
O33 -0.00077 -0.00077 0.00409
O34 -0.00153 0.00137 0.00190
O35 0.00180 -0.00074 0.00103
O36 0.00161 -0.00358 0.00429
Se1 -0.00156 0.00136 -0.00207
Se2 -0.00227 0.00125 -0.00022
Se3 0.01571 -0.02438 0.05114
Se4 0.00278 -0.00127 -0.00241
Se5 -0.00311 0.00273 0.00026
Se6 0.00019 0.00175 -0.00086
Se7 0.00046 0.00171 -0.00232
Se8 0.00091 -0.00147 0.00514
Se9 -0.00084 0.00319 -0.00435
Se10 0.00024 0.00267 -0.00438
Se11 0.00017 -0.00271 -0.00015
Se12 -0.00398 -0.00246 -0.00026
Sr1 0.00054 0.00100 -0.00320
Sr2 -0.00069 -0.00376 0.00840
Sr3 0.00008 0.00062 0.00165
Sr4 -0.00031 -0.00054 -0.00126
Ba1 -0.00017 -0.00266 0.00520
Ba2 0.00093 0.00069 0.01061
Ba3 0.00004 0.00079 -0.00189
Ba4 -0.00005 -0.00145 0.00198
Ba5 0.00132 0.00093 -0.00221
Ba6 0.00009 -0.00089 -0.00143
Pb1 -0.00007 -0.00165 0.00311
Pb2 -0.00249 0.00110 -0.00346

O2 moved by 0.00063 0.00456 -0.01428; energy -160025.174648
O1 -0.00084 -0.00018 0.00037
O2 0.00609 -0.03577 0.08250
O3 -0.00166 0.00346 -0.00134
O4 -0.00017 0.00165 -0.00098
O5 0.03025 -0.01160 0.00336
O6 -0.00539 0.00320 -0.00194
O7 -0.00038 0.00076 -0.00056
O8 0.00036 -0.00125 0.00017
O9 -0.00128 0.00140 0.00300
O10 -0.00155 -0.00158 0.00186
O11 0.00228 -0.00083 -0.00074
O12 0.00309 0.00217 0.00025
O13 -0.00080 0.00078 0.00337
O14 0.00152 -0.00081 -0.00073
O15 -0.00007 -0.00064 0.00107
O16 -0.03030 0.01765 0.00086
O17 0.00403 -0.00605 -0.00614
O18 -0.00078 0.00057 0.00073
O19 -0.00082 0.00210 0.00259
O20 0.00118 0.00036 0.00206
O21 0.00031 0.00042 0.00135
O22 -0.00114 -0.00300 0.00148
O23 0.00152 0.00125 0.00014
O24 0.00006 0.00226 0.00057
O25 -0.00444 0.00063 0.00130
O26 0.00052 -0.00122 -0.00075
O27 0.00000 0.00184 -0.00291
O28 0.00026 -0.00239 -0.00009
O29 -0.00027 -0.00056 -0.00171
O30 -0.00032 0.00092 -0.00122
O31 0.00073 0.00103 -0.00557
O32 -0.00111 -0.00258 -0.00431
O33 0.00067 -0.00018 -0.00483
O34 -0.00024 -0.00153 -0.00133
O35 0.00098 -0.00043 -0.00324
O36 -0.00080 0.00204 -0.00326
Se1 -0.00149 -0.00173 0.00133
Se2 0.00520 -0.00371 -0.00127
Se3 -0.01362 0.02086 -0.05539
Se4 0.00161 0.00165 -0.00047
Se5 -0.00194 -0.00407 -0.00198
Se6 0.00057 0.00076 -0.00221
Se7 -0.00135 0.00442 0.00362
Se8 0.00171 0.00087 -0.00327
Se9 -0.00095 -0.00067 0.00543
Se10 -0.00041 -0.00071 0.00502
Se11 0.00003 -0.00101 0.00167
Se12 0.00652 0.00337 -0.00185
Sr1 -0.00053 -0.00115 0.00290
Sr2 0.00087 0.00392 -0.00852
Sr3 0.00021 -0.00095 -0.00111
Sr4 0.00089 -0.00041 0.00298
Ba1 0.00044 0.00429 -0.00574
Ba2 0.00014 -0.00127 -0.00886
Ba3 0.00007 0.00043 0.00044
Ba4 -0.00018 0.00070 -0.00239
Ba5 -0.00176 -0.00088 0.00243
Ba6 -0.00032 0.00125 0.00108
Pb1 0.00011 0.00132 -0.00274
Pb2 0.00272 -0.00123 0.00351

O3 moved by 0.01500 0.00000 0.00000; energy -160025.174803
O1 0.00012 0.00583 -0.00128
O2 0.00156 -0.00111 0.00011
O3 -0.06699 -0.01368 -0.00350
O4 0.00229 -0.00451 -0.00053
O5 0.00011 0.00171 0.00177
O6 -0.01066 -0.04181 0.01748
O7 0.00580 0.00170 -0.00080
O8 -0.00045 0.00240 0.00141
O9 -0.01131 -0.00416 -0.00055
O10 -0.00018 0.00296 -0.00182
O11 0.00796 -0.00202 0.00042
O12 0.00161 0.00133 -0.00073
O13 -0.00250 0.00095 0.00007
O14 -0.00200 -0.00006 0.00041
O15 0.00061 -0.00137 0.00023
O16 0.00024 0.00032 0.00048
O17 0.00007 -0.00087 -0.00421
O18 -0.00044 0.00027 -0.00015
O19 -0.00029 0.00063 0.00187
O20 0.00026 -0.00006 -0.00145
O21 0.00048 -0.00022 0.00059
O22 0.00014 -0.00077 0.00041
O23 0.00181 -0.00122 -0.00052
O24 0.00009 0.00094 -0.00007
O25 -0.00051 0.00144 0.00234
O26 0.00176 -0.00095 0.00029
O27 0.00079 -0.00123 -0.00005
O28 -0.00043 -0.00073 -0.00304
O29 -0.00019 -0.00089 0.00050
O30 0.00045 0.00057 0.00019
O31 -0.00138 -0.00036 -0.00060
O32 0.00309 -0.00005 -0.00107
O33 0.00100 -0.00143 -0.00093
O34 -0.00083 0.00179 -0.00067
O35 -0.00024 0.00176 0.00088
O36 -0.00105 -0.00073 0.00089
Se1 -0.00701 0.00001 0.00345
Se2 0.07090 0.05279 -0.02149
Se3 -0.00128 -0.00131 -0.00222
Se4 0.00578 -0.00420 0.00021
Se5 -0.00202 -0.00085 -0.00126
Se6 0.00005 0.00158 -0.00106
Se7 0.00084 0.00035 0.00278
Se8 0.00193 -0.00112 0.00202
Se9 0.00369 0.00132 -0.00028
Se10 -0.00080 0.00143 0.00109
Se11 0.00028 0.00135 -0.00144
Se12 -0.00016 0.00091 -0.00102
Sr1 -0.01264 0.00294 0.00500
Sr2 0.00005 0.00007 0.00079
Sr3 0.00423 0.00140 0.00149
Sr4 0.01185 -0.00096 0.00738
Ba1 -0.00088 0.00078 -0.00263
Ba2 0.00145 0.00093 0.00032
Ba3 0.00093 0.00066 -0.00046
Ba4 -0.00010 -0.00050 0.00113
Ba5 -0.00252 -0.00184 -0.00086
Ba6 -0.00172 -0.00015 0.00034
Pb1 -0.00330 -0.00123 -0.00136
Pb2 -0.00036 -0.00071 -0.00031

O3 moved by -0.01500 0.00000 0.00000; energy -160025.174830
O1 -0.00351 -0.00556 0.00300
O2 -0.00030 -0.00016 -0.00108
O3 0.06557 0.01931 0.00101
O4 -0.00236 0.00810 -0.00123
O5 -0.00131 0.00114 0.00189
O6 0.00929 0.04101 -0.01688
O7 -0.00632 -0.00054 0.00250
O8 0.00037 -0.00160 -0.00041
O9 0.01035 0.00566 0.00431
O10 0.00015 -0.00302 0.00152
O11 -0.00351 0.00006 -0.00133
O12 -0.00125 -0.00094 0.00106
O13 -0.00031 0.00087 0.00004
O14 0.00226 0.00009 -0.00004
O15 -0.00036 -0.00124 0.00012
O16 -0.00050 0.00037 0.00004
O17 0.00080 -0.00134 -0.00141
O18 -0.00079 0.00063 0.00080
O19 -0.00032 -0.00016 -0.00040
O20 0.00049 -0.00004 0.00016
O21 0.00029 -0.00030 0.00122
O22 -0.00066 -0.00027 0.00029
O23 0.00300 -0.00128 0.00002
O24 0.00027 0.00089 0.00000
O25 -0.00320 0.00047 -0.00064
O26 -0.00143 0.00022 -0.00054
O27 0.00004 -0.00075 0.00109
O28 0.00015 -0.00393 0.00595
O29 0.00000 0.00146 -0.00090
O30 -0.00156 0.00053 -0.00008
O31 0.00053 0.00002 -0.00063
O32 -0.00191 -0.00063 0.00011
O33 -0.00108 0.00050 0.00016
O34 -0.00095 -0.00205 0.00125
O35 0.00297 -0.00290 -0.00310
O36 0.00184 -0.00079 0.00011
Se1 0.00397 -0.00046 -0.00408
Se2 -0.06882 -0.05760 0.02125
Se3 0.00073 -0.00145 -0.00217
Se4 -0.00134 0.00464 -0.00306
Se5 -0.00307 -0.00054 -0.00044
Se6 0.00073 0.00091 -0.00201
Se7 -0.00171 0.00576 -0.00152
Se8 0.00075 0.00056 -0.00019
Se9 -0.00545 0.00117 0.00137
Se10 0.00061 0.00054 -0.00044
Se11 -0.00007 -0.00506 0.00296
Se12 0.00260 -0.00001 -0.00103
Sr1 0.01252 -0.00311 -0.00530
Sr2 -0.00053 -0.00052 -0.00011
Sr3 -0.00392 -0.00182 -0.00095
Sr4 -0.01086 -0.00012 -0.00504
Ba1 0.00104 0.00076 0.00210
Ba2 -0.00076 -0.00175 0.00070
Ba3 -0.00082 0.00058 -0.00100
Ba4 -0.00003 -0.00016 -0.00158
Ba5 0.00214 0.00195 0.00107
Ba6 0.00150 0.00050 -0.00070
Pb1 0.00337 0.00086 0.00174
Pb2 0.00065 0.00056 0.00043

O3 moved by -0.00214 0.01485 -0.00001; energy -160025.172787
O1 0.00459 0.00184 0.00073
O2 -0.00138 0.00120 -0.00183
O3 -0.00895 -0.34728 0.19128
O4 -0.00636 0.01090 -0.00079
O5 -0.00066 0.00320 0.00224
O6 -0.02907 0.02131 -0.01220
O7 -0.00104 -0.00223 0.00323
O8 0.00322 0.00903 0.00286
O9 -0.00389 -0.02465 -0.01873
O10 0.00162 0.00852 -0.00403
O11 0.00169 -0.00397 0.00021
O12 0.00046 -0.00317 0.00071
O13 -0.00370 0.00369 0.00026
O14 0.00113 -0.00010 -0.00292
O15 0.00021 -0.00170 0.00147
O16 -0.00016 0.00167 0.00014
O17 0.00014 -0.00152 -0.00717
O18 0.00043 -0.00139 -0.00009
O19 -0.00039 -0.00167 0.00242
O20 0.00044 0.00046 -0.00214
O21 0.00051 -0.00013 -0.00001
O22 -0.00035 0.00020 -0.00162
O23 0.00289 -0.00077 0.00050
O24 0.00007 0.00035 -0.00124
O25 -0.00203 0.00003 -0.00181
O26 -0.00269 0.00322 -0.00042
O27 0.00049 -0.00106 0.00100
O28 0.00150 -0.00385 -0.00157
O29 -0.00117 0.00231 -0.00148
O30 -0.00076 0.00201 0.00074
O31 0.00018 0.00096 0.00139
O32 -0.00126 -0.00148 -0.00223
O33 -0.00069 0.00099 0.00268
O34 0.00376 0.01116 -0.00194
O35 0.00284 -0.00147 0.00115
O36 0.00063 0.00169 0.00219
Se1 -0.00094 0.00618 -0.00358
Se2 0.04081 0.32958 -0.14782
Se3 0.00141 -0.00322 -0.00207
Se4 -0.00590 -0.00773 -0.00101
Se5 -0.00269 -0.00061 -0.00146
Se6 0.00012 0.00295 -0.00157
Se7 -0.00192 0.00354 0.00610
Se8 0.00307 -0.00528 0.00343
Se9 -0.00220 0.00123 -0.00283
Se10 -0.00003 -0.00096 -0.00184
Se11 0.00226 -0.00976 0.00381
Se12 0.00125 0.00007 0.00162
Sr1 -0.00029 0.00938 -0.00366
Sr2 0.00014 -0.00024 0.00103
Sr3 0.00276 -0.00105 -0.01436
Sr4 0.00209 0.00558 0.00375
Ba1 0.00549 0.00351 0.00672
Ba2 0.00300 -0.01212 -0.00166
Ba3 0.00101 -0.00177 0.00170
Ba4 -0.00274 -0.00200 0.00563
Ba5 -0.00400 -0.00388 -0.00267
Ba6 -0.00113 -0.00114 0.00279
Pb1 -0.00286 -0.00052 -0.00482
Pb2 -0.00097 -0.00006 -0.00022

O3 moved by 0.00214 -0.01485 0.00001; energy -160025.172835
O1 -0.00801 -0.00147 0.00099
O2 0.00262 -0.00245 0.00083
O3 0.00494 0.32901 -0.17519
O4 0.00638 -0.00731 -0.00096
O5 -0.00054 -0.00034 0.00141
O6 0.02724 -0.02191 0.01255
O7 0.00032 0.00331 -0.00141
O8 -0.00337 -0.00838 -0.00183
O9 0.00283 0.02552 0.02204
O10 -0.00161 -0.00846 0.00367
O11 0.00275 0.00201 -0.00107
O12 -0.00009 0.00345 -0.00034
O13 0.00088 -0.00187 -0.00016
O14 -0.00086 0.00016 0.00325
O15 0.00005 -0.00090 -0.00112
O16 -0.00012 -0.00096 0.00037
O17 0.00073 -0.00068 0.00146
O18 -0.00161 0.00228 0.00073
O19 -0.00024 0.00213 -0.00094
O20 0.00032 -0.00056 0.00079
O21 0.00026 -0.00040 0.00180
O22 -0.00017 -0.00122 0.00228
O23 0.00191 -0.00173 -0.00101
O24 0.00028 0.00148 0.00115
O25 -0.00168 0.00187 0.00347
O26 0.00302 -0.00394 0.00018
O27 0.00034 -0.00095 0.00003
O28 -0.00175 -0.00073 0.00434
O29 0.00098 -0.00170 0.00111
O30 -0.00035 -0.00091 -0.00061
O31 -0.00103 -0.00132 -0.00264
O32 0.00242 0.00080 0.00121
O33 0.00060 -0.00196 -0.00341
O34 -0.00559 -0.01152 0.00256
O35 -0.00009 0.00023 -0.00343
O36 0.00015 -0.00326 -0.00114
Se1 -0.00207 -0.00651 0.00274
Se2 -0.03505 -0.30999 0.13050
Se3 -0.00193 0.00044 -0.00230
Se4 0.01037 0.00821 -0.00196
Se5 -0.00239 -0.00077 -0.00024
Se6 0.00063 -0.00046 -0.00150
Se7 0.00105 0.00248 -0.00475
Se8 -0.00038 0.00468 -0.00154
Se9 0.00038 0.00141 0.00394
Se10 -0.00017 0.00297 0.00247
Se11 -0.00204 0.00606 -0.00234
Se12 0.00118 0.00082 -0.00360
Sr1 0.00011 -0.00950 0.00340
Sr2 -0.00061 -0.00020 -0.00030
Sr3 -0.00245 0.00059 0.01484
Sr4 -0.00138 -0.00662 -0.00186
Ba1 -0.00524 -0.00191 -0.00720
Ba2 -0.00228 0.01120 0.00264
Ba3 -0.00090 0.00300 -0.00314
Ba4 0.00255 0.00130 -0.00598
Ba5 0.00357 0.00401 0.00279
Ba6 0.00091 0.00147 -0.00316
Pb1 0.00293 0.00008 0.00518
Pb2 0.00127 -0.00008 0.00040

O3 moved by -0.00063 -0.00456 0.01428; energy -160025.173064
O1 -0.00621 -0.00295 -0.00058
O2 0.00197 -0.00231 0.00070
O3 0.00359 0.27257 -0.22459
O4 0.00205 -0.00018 -0.00398
O5 -0.00049 0.00055 0.00151
O6 0.02297 -0.01473 -0.00214
O7 0.00043 0.00170 -0.00456
O8 -0.00131 -0.00203 -0.00547
O9 -0.00583 -0.02052 0.04278
O10 -0.00132 -0.00557 0.00174
O11 0.00225 0.00052 -0.00227
O12 -0.00032 0.00147 -0.00117
O13 -0.00064 0.00072 0.00010
O14 0.00005 -0.00134 0.00414
O15 -0.00073 -0.00059 -0.00011
O16 0.00013 -0.00063 0.00108
O17 0.00112 -0.00156 0.00511
O18 -0.00308 0.00202 0.00225
O19 0.00108 0.00277 0.00203
O20 0.00027 -0.00055 0.00158
O21 0.00018 0.00052 0.00309
O22 -0.00049 -0.00241 0.00323
O23 0.00219 -0.00083 0.00080
O24 0.00018 0.00051 0.00207
O25 -0.00147 0.00177 0.00499
O26 0.00167 -0.00178 -0.00084
O27 0.00008 -0.00020 0.00052
O28 -0.00495 -0.00545 0.01252
O29 0.00093 -0.00279 -0.00121
O30 -0.00060 -0.00008 -0.00026
O31 -0.00030 0.00062 0.00064
O32 0.00326 0.00016 0.00247
O33 0.00015 -0.00084 -0.00310
O34 -0.00485 -0.00920 0.00108
O35 0.00113 0.00485 -0.00028
O36 0.00096 0.00052 -0.00203
Se1 -0.00061 -0.00166 0.00606
Se2 -0.03151 -0.22464 0.16405
Se3 -0.00131 0.00032 -0.00272
Se4 0.00798 0.00753 0.00502
Se5 -0.00229 -0.00092 -0.00266
Se6 0.00203 -0.00058 -0.00307
Se7 0.00037 0.00801 -0.00894
Se8 0.00108 0.00238 -0.00154
Se9 0.00060 -0.00485 0.00221
Se10 0.00043 0.00148 0.00181
Se11 -0.00189 0.00123 0.00245
Se12 0.00121 0.00170 -0.00542
Sr1 0.00748 -0.00685 0.00513
Sr2 -0.00011 -0.00109 -0.00206
Sr3 0.00153 -0.00896 0.00246
Sr4 0.00274 -0.00262 0.00890
Ba1 -0.00734 0.00082 -0.00756
Ba2 -0.00125 0.00697 0.00307
Ba3 -0.00054 0.00204 -0.00385
Ba4 0.00378 0.00367 -0.00810
Ba5 0.00177 0.00194 0.00338
Ba6 0.00074 0.00178 -0.00252
Pb1 0.00122 -0.00128 0.00447
Pb2 -0.00016 -0.00114 -0.00244

O3 moved by 0.00063 0.00456 -0.01428; energy -160025.173007
O1 0.00283 0.00329 0.00224
O2 -0.00071 0.00105 -0.00167
O3 -0.00778 -0.28931 0.23391
O4 -0.00217 0.00391 0.00219
O5 -0.00071 0.00232 0.00215
O6 -0.02433 0.01346 0.00317
O7 -0.00117 -0.00059 0.00630
O8 0.00124 0.00291 0.00644
O9 0.00513 0.02315 -0.04094
O10 0.00130 0.00556 -0.00203
O11 0.00218 -0.00249 0.00140
O12 0.00068 -0.00118 0.00155
O13 -0.00218 0.00111 0.00001
O14 0.00022 0.00137 -0.00380
O15 0.00099 -0.00203 0.00049
O16 -0.00040 0.00133 -0.00055
O17 -0.00026 -0.00064 -0.01076
O18 0.00191 -0.00116 -0.00160
O19 -0.00170 -0.00231 -0.00052
O20 0.00049 0.00046 -0.00287
O21 0.00060 -0.00104 -0.00129
O22 -0.00002 0.00137 -0.00255
O23 0.00263 -0.00168 -0.00129
O24 0.00016 0.00129 -0.00215
O25 -0.00222 0.00015 -0.00330
O26 -0.00136 0.00107 0.00058
O27 0.00075 -0.00178 0.00051
O28 0.00457 0.00081 -0.00948
O29 -0.00111 0.00335 0.00078
O30 -0.00051 0.00118 0.00037
O31 -0.00055 -0.00096 -0.00186
O32 -0.00204 -0.00083 -0.00347
O33 -0.00024 -0.00012 0.00233
O34 0.00303 0.00888 -0.00050
O35 0.00163 -0.00600 -0.00195
O36 -0.00018 -0.00204 0.00303
Se1 -0.00236 0.00132 -0.00688
Se2 0.03590 0.24144 -0.17477
Se3 0.00078 -0.00309 -0.00169
Se4 -0.00349 -0.00705 -0.00780
Se5 -0.00279 -0.00045 0.00093
Se6 -0.00128 0.00309 -0.00002
Se7 -0.00125 -0.00187 0.01022
Se8 0.00161 -0.00298 0.00337
Se9 -0.00237 0.00733 -0.00113
Se10 -0.00062 0.00051 -0.00114
Se11 0.00210 -0.00497 -0.00087
Se12 0.00121 -0.00080 0.00340
Sr1 -0.00754 0.00668 -0.00531
Sr2 -0.00036 0.00061 0.00275
Sr3 -0.00120 0.00856 -0.00210
Sr4 -0.00138 0.00149 -0.00633
Ba1 0.00763 0.00076 0.00700
Ba2 0.00194 -0.00783 -0.00205
Ba3 0.00065 -0.00079 0.00241
Ba4 -0.00400 -0.00440 0.00771
Ba5 -0.00218 -0.00181 -0.00319
Ba6 -0.00096 -0.00143 0.00218
Pb1 -0.00117 0.00084 -0.00413
Pb2 0.00045 0.00097 0.00257

O4 moved by 0.01500 0.00000 0.00000; energy -160025.174842
O1 0.00319 -0.00050 0.00202
O2 0.00169 -0.00065 -0.00032
O3 0.00132 -0.00426 0.00021
O4 -0.06291 -0.01166 -0.00325
O5 0.00035 -0.00054 0.00138
O6 0.00093 -0.00132 0.00103
O7 -0.00107 0.00256 0.00141
O8 0.00858 0.00173 0.00098
O9 -0.00050 -0.00021 0.00257
O10 -0.00125 0.00023 0.00015
O11 0.00329 0.00247 -0.00271
O12 0.00028 0.00179 -0.00072
O13 -0.00291 0.00296 0.00171
O14 0.00036 -0.00009 -0.00040
O15 -0.00023 -0.00025 -0.00243
O16 0.00024 -0.00010 -0.00076
O17 0.00060 -0.00113 -0.00328
O18 -0.00242 0.00023 0.00058
O19 0.00305 0.00146 -0.00228
O20 -0.00040 -0.00007 -0.00032
O21 0.00002 -0.00009 -0.00010
O22 -0.00039 -0.00059 0.00032
O23 0.00420 -0.00111 0.00099
O24 0.00058 0.00099 -0.00058
O25 -0.00254 0.00094 0.00047
O26 -0.01018 -0.03807 0.01358
O27 0.00076 -0.00094 0.00058
O28 0.00023 -0.00220 0.00115
O29 -0.01128 -0.00457 -0.00226
O30 0.00026 0.00016 0.00054
O31 -0.00064 -0.00017 -0.00147
O32 0.00053 0.00001 0.00078
O33 0.00070 -0.00020 -0.00046
O34 0.00060 0.00124 -0.00041
O35 0.00024 -0.00058 -0.00126
O36 0.00022 0.00222 -0.00111
Se1 0.00165 -0.00343 0.00128
Se2 0.00169 0.00194 -0.00322
Se3 -0.00106 -0.00076 -0.00121
Se4 -0.00279 -0.00057 0.00048
Se5 -0.00395 0.00031 0.00074
Se6 0.00152 -0.00065 0.00002
Se7 -0.00093 0.00318 0.00134
Se8 0.00534 -0.00044 0.00007
Se9 -0.00030 0.00041 0.00175
Se10 -0.00103 0.00097 0.00043
Se11 0.06793 0.04790 -0.01573
Se12 0.00183 0.00033 -0.00136
Sr1 -0.00253 -0.00094 -0.00104
Sr2 -0.00083 -0.00054 0.00020
Sr3 0.00891 -0.00007 0.00463
Sr4 0.00513 0.00106 0.00191
Ba1 -0.00129 0.00021 0.00017
Ba2 -0.00222 -0.00216 -0.00062
Ba3 -0.00019 0.00037 0.00075
Ba4 0.00078 -0.00030 0.00007
Ba5 0.00094 0.00118 -0.00016
Ba6 -0.00095 0.00030 -0.00228
Pb1 -0.01404 0.00179 0.00478
Pb2 0.00086 0.00020 0.00067

O4 moved by -0.01500 0.00000 0.00000; energy -160025.174846
O1 -0.00658 0.00084 -0.00029
O2 -0.00043 -0.00061 -0.00066
O3 -0.00333 0.00795 -0.00054
O4 0.06239 0.01324 0.00349
O5 -0.00154 0.00335 0.00228
O6 -0.00213 -0.00007 -0.00019
O7 0.00041 -0.00144 0.00038
O8 -0.00877 -0.00097 0.00012
O9 -0.00048 0.00174 0.00084
O10 0.00123 -0.00023 -0.00046
O11 0.00117 -0.00437 0.00180
O12 0.00010 -0.00141 0.00107
O13 0.00011 -0.00116 -0.00159
O14 -0.00006 0.00012 0.00073
O15 0.00048 -0.00236 0.00277
O16 -0.00050 0.00079 0.00126
O17 0.00027 -0.00109 -0.00241
O18 0.00124 0.00066 0.00004
O19 -0.00366 -0.00099 0.00367
O20 0.00116 -0.00003 -0.00099
O21 0.00075 -0.00043 0.00185
O22 -0.00013 -0.00044 0.00034
O23 0.00062 -0.00140 -0.00152
O24 -0.00023 0.00086 0.00046
O25 -0.00117 0.00095 0.00119
O26 0.01062 0.03676 -0.01361
O27 0.00007 -0.00104 0.00045
O28 -0.00052 -0.00245 0.00174
O29 0.01106 0.00519 0.00149
O30 -0.00137 0.00095 -0.00043
O31 -0.00021 -0.00016 0.00024
O32 0.00062 -0.00071 -0.00178
O33 -0.00078 -0.00074 -0.00029
O34 -0.00235 -0.00150 0.00101
O35 0.00249 -0.00058 -0.00096
O36 0.00057 -0.00367 0.00210
Se1 -0.00469 0.00303 -0.00208
Se2 0.00128 -0.00444 0.00170
Se3 0.00051 -0.00200 -0.00318
Se4 0.00717 0.00104 -0.00349
Se5 -0.00114 -0.00169 -0.00237
Se6 -0.00077 0.00314 -0.00303
Se7 0.00004 0.00293 -0.00003
Se8 -0.00265 -0.00015 0.00177
Se9 -0.00146 0.00205 -0.00065
Se10 0.00084 0.00100 0.00022
Se11 -0.06688 -0.04926 0.01602
Se12 0.00061 0.00058 -0.00063
Sr1 0.00252 0.00075 0.00070
Sr2 0.00035 0.00009 0.00050
Sr3 -0.00896 -0.00018 -0.00462
Sr4 -0.00458 -0.00191 -0.00018
Ba1 0.00153 0.00134 -0.00066
Ba2 0.00287 0.00128 0.00159
Ba3 0.00024 0.00082 -0.00211
Ba4 -0.00095 -0.00040 -0.00044
Ba5 -0.00134 -0.00114 0.00031
Ba6 0.00082 0.00006 0.00196
Pb1 0.01405 -0.00217 -0.00438
Pb2 -0.00056 -0.00035 -0.00052

O4 moved by -0.00214 0.01485 -0.00001; energy -160025.172867
O1 -0.00232 -0.00235 0.00155
O2 0.00055 0.00074 0.00010
O3 -0.00763 0.01092 0.00000
O4 -0.00269 -0.32797 0.16554
O5 -0.00077 0.00201 0.00414
O6 -0.00332 0.00287 0.00000
O7 0.00263 0.00966 0.00243
O8 -0.00073 -0.00216 0.00247
O9 -0.00161 0.00256 0.00024
O10 0.00004 0.00235 0.00148
O11 0.00918 -0.00195 -0.00152
O12 0.00505 0.01164 -0.00237
O13 -0.00035 0.00013 0.00216
O14 0.00081 -0.00181 0.00000
O15 0.00206 -0.00278 -0.00231
O16 -0.00003 0.00086 0.00049
O17 0.00056 -0.00099 -0.00376
O18 0.00043 0.00016 -0.00272
O19 -0.00306 -0.00143 0.00100
O20 0.00062 0.00105 0.00106
O21 0.00008 -0.00051 -0.00343
O22 -0.00039 -0.00117 -0.00084
O23 0.00179 -0.00169 -0.00272
O24 0.00005 0.00136 -0.00159
O25 -0.00118 0.00155 0.00188
O26 -0.02969 0.01833 -0.00922
O27 0.00042 0.00025 0.00035
O28 -0.00045 -0.00244 0.00228
O29 -0.00380 -0.02249 -0.02187
O30 -0.00233 0.00234 -0.00102
O31 -0.00057 0.00047 -0.00188
O32 0.00097 -0.00212 0.00101
O33 0.00007 0.00133 0.00023
O34 -0.00057 -0.00354 0.00079
O35 -0.00116 0.00250 -0.00092
O36 0.00191 0.00782 -0.00321
Se1 -0.01100 -0.00813 0.00070
Se2 0.00367 -0.00921 0.00263
Se3 -0.00040 -0.00352 -0.00354
Se4 0.00310 0.00689 -0.00449
Se5 -0.00230 -0.00162 0.00047
Se6 -0.00115 0.00214 0.00362
Se7 -0.00058 0.00442 0.00070
Se8 0.00072 -0.00078 -0.00250
Se9 0.00098 -0.00395 0.00300
Se10 0.00136 -0.00077 0.00026
Se11 0.03597 0.31001 -0.12397
Se12 0.00100 0.00079 -0.00141
Sr1 -0.00196 -0.00091 -0.00377
Sr2 -0.00095 -0.00042 0.00017
Sr3 0.00252 0.00603 0.00406
Sr4 0.00255 -0.00087 -0.01419
Ba1 -0.00095 -0.00013 0.00280
Ba2 -0.00359 -0.00444 -0.00236
Ba3 -0.00272 -0.00114 0.00500
Ba4 0.00093 -0.00257 0.00225
Ba5 0.00250 -0.01136 -0.00216
Ba6 0.00532 0.00279 0.00639
Pb1 -0.00032 0.01173 -0.00412
Pb2 0.00071 -0.00049 0.00063

O4 moved by 0.00214 -0.01485 0.00001; energy -160025.172700
O1 -0.00101 0.00270 0.00013
O2 0.00071 -0.00199 -0.00109
O3 0.00552 -0.00724 -0.00033
O4 0.00421 0.35478 -0.18357
O5 -0.00043 0.00089 -0.00050
O6 0.00211 -0.00426 0.00083
O7 -0.00321 -0.00839 -0.00066
O8 0.00071 0.00299 -0.00151
O9 0.00063 -0.00108 0.00314
O10 -0.00005 -0.00231 -0.00183
O11 -0.00466 -0.00005 0.00063
O12 -0.00460 -0.01112 0.00266
O13 -0.00249 0.00177 -0.00200
O14 -0.00055 0.00184 0.00034
O15 -0.00185 0.00010 0.00277
O16 -0.00023 -0.00014 0.00003
O17 0.00030 -0.00121 -0.00191
O18 -0.00162 0.00069 0.00337
O19 0.00245 0.00187 0.00052
O20 0.00012 -0.00114 -0.00234
O21 0.00069 -0.00002 0.00527
O22 -0.00012 0.00013 0.00152
O23 0.00303 -0.00080 0.00224
O24 0.00030 0.00045 0.00152
O25 -0.00251 0.00035 -0.00020
O26 0.03058 -0.01979 0.00937
O27 0.00042 -0.00224 0.00070
O28 0.00015 -0.00222 0.00061
O29 0.00367 0.02372 0.02161
O30 0.00124 -0.00125 0.00116
O31 -0.00028 -0.00080 0.00070
O32 0.00022 0.00144 -0.00202
O33 -0.00015 -0.00227 -0.00097
O34 -0.00120 0.00341 -0.00024
O35 0.00390 -0.00366 -0.00128
O36 -0.00116 -0.00941 0.00426
Se1 0.00785 0.00766 -0.00138
Se2 -0.00069 0.00672 -0.00410
Se3 -0.00013 0.00072 -0.00084
Se4 0.00126 -0.00655 0.00170
Se5 -0.00279 0.00024 -0.00221
Se6 0.00190 0.00044 -0.00673
Se7 -0.00029 0.00170 0.00060
Se8 0.00202 0.00005 0.00432
Se9 -0.00274 0.00645 -0.00196
Se10 -0.00157 0.00274 0.00037
Se11 -0.03805 -0.33721 0.14107
Se12 0.00142 0.00010 -0.00060
Sr1 0.00195 0.00078 0.00345
Sr2 0.00047 -0.00005 0.00050
Sr3 -0.00234 -0.00627 -0.00369
Sr4 -0.00201 0.00010 0.01604
Ba1 0.00118 0.00171 -0.00329
Ba2 0.00430 0.00352 0.00342
Ba3 0.00285 0.00237 -0.00648
Ba4 -0.00110 0.00187 -0.00263
Ba5 -0.00293 0.01150 0.00235
Ba6 -0.00556 -0.00249 -0.00676
Pb1 0.00055 -0.01216 0.00444
Pb2 -0.00042 0.00033 -0.00054

O4 moved by -0.00063 -0.00456 0.01428; energy -160025.173079
O1 -0.00171 0.00089 -0.00193
O2 0.00053 -0.00115 -0.00061
O3 0.00117 -0.00035 -0.00326
O4 0.00403 0.28457 -0.22310
O5 -0.00062 0.00226 -0.00002
O6 0.00063 -0.00214 -0.00013
O7 -0.00129 -0.00220 -0.00473
O8 -0.00024 0.00147 -0.00563
O9 0.00052 -0.00216 0.00086
O10 0.00036 0.00101 -0.00239
O11 -0.00207 -0.00173 -0.00084
O12 -0.00370 -0.00872 0.00118
O13 -0.00229 0.00598 0.00038
O14 -0.00223 0.00140 0.00197
O15 -0.00478 -0.00381 0.00885
O16 -0.00023 0.00063 0.00085
O17 0.00023 -0.00047 -0.00065
O18 -0.00105 -0.00068 0.00424
O19 0.00250 0.00060 0.00344
O20 0.00013 0.00055 0.00083
O21 0.00104 -0.00070 0.00845
O22 -0.00026 -0.00089 0.00248
O23 0.00313 -0.00081 0.00397
O24 -0.00001 -0.00096 0.00282
O25 -0.00221 0.00170 0.00197
O26 0.02441 -0.01247 -0.00363
O27 0.00045 -0.00154 0.00103
O28 -0.00063 -0.00191 0.00131
O29 -0.00529 -0.02552 0.04356
O30 0.00047 -0.00104 0.00108
O31 -0.00026 -0.00069 0.00114
O32 0.00168 0.00200 0.00123
O33 0.00000 -0.00138 -0.00098
O34 -0.00138 0.00133 -0.00138
O35 0.00234 -0.00059 -0.00084
O36 -0.00083 -0.00600 0.00205
Se1 0.00468 0.00639 0.00570
Se2 -0.00035 0.00183 0.00076
Se3 0.00033 -0.00070 -0.00177
Se4 0.00267 -0.00115 0.00627
Se5 -0.00295 0.00064 -0.00494
Se6 0.00151 0.00503 -0.01033
Se7 0.00123 0.00161 -0.00084
Se8 0.00325 -0.00594 0.00206
Se9 -0.00120 0.00393 -0.00151
Se10 -0.00097 0.00225 0.00020
Se11 -0.03008 -0.23563 0.16327
Se12 0.00167 0.00005 -0.00317
Sr1 0.00069 -0.00040 0.00292
Sr2 -0.00038 -0.00113 -0.00140
Sr3 0.00114 -0.00172 0.00610
Sr4 0.00126 -0.00907 0.00485
Ba1 0.00090 0.00225 -0.00273
Ba2 0.00245 0.00107 0.00374
Ba3 0.00429 0.00473 -0.00834
Ba4 -0.00072 0.00095 -0.00339
Ba5 -0.00189 0.00700 0.00265
Ba6 -0.00778 0.00033 -0.00679
Pb1 0.00756 -0.00794 0.00588
Pb2 0.00012 -0.00086 -0.00279

O4 moved by 0.00063 0.00456 -0.01428; energy -160025.173191
O1 -0.00161 -0.00054 0.00364
O2 0.00073 -0.00011 -0.00036
O3 -0.00314 0.00391 0.00296
O4 -0.00242 -0.26154 0.21284
O5 -0.00058 0.00061 0.00368
O6 -0.00183 0.00073 0.00099
O7 0.00063 0.00324 0.00655
O8 0.00026 -0.00066 0.00668
O9 -0.00150 0.00371 0.00258
O10 -0.00038 -0.00101 0.00208
O11 0.00655 -0.00023 0.00000
O12 0.00413 0.00920 -0.00084
O13 -0.00054 -0.00419 -0.00026
O14 0.00249 -0.00134 -0.00165
O15 0.00513 0.00118 -0.00862
O16 -0.00004 0.00007 -0.00033
O17 0.00063 -0.00174 -0.00503
O18 -0.00013 0.00157 -0.00361
O19 -0.00319 -0.00015 -0.00194
O20 0.00062 -0.00066 -0.00213
O21 -0.00025 0.00017 -0.00668
O22 -0.00024 -0.00012 -0.00182
O23 0.00166 -0.00171 -0.00450
O24 0.00035 0.00280 -0.00291
O25 -0.00149 0.00019 -0.00032
O26 -0.02400 0.01167 0.00321
O27 0.00038 -0.00044 0.00000
O28 0.00034 -0.00273 0.00156
O29 0.00484 0.02491 -0.04231
O30 -0.00157 0.00215 -0.00097
O31 -0.00059 0.00034 -0.00238
O32 -0.00051 -0.00269 -0.00226
O33 -0.00008 0.00042 0.00022
O34 -0.00037 -0.00148 0.00192
O35 0.00040 -0.00058 -0.00138
O36 0.00162 0.00450 -0.00106
Se1 -0.00780 -0.00686 -0.00656
Se2 0.00333 -0.00429 -0.00234
Se3 -0.00087 -0.00209 -0.00264
Se4 0.00164 0.00151 -0.00911
Se5 -0.00211 -0.00204 0.00324
Se6 -0.00076 -0.00257 0.00729
Se7 -0.00209 0.00448 0.00217
Se8 -0.00056 0.00537 -0.00022
Se9 -0.00057 -0.00144 0.00261
Se10 0.00077 -0.00027 0.00047
Se11 0.02944 0.21361 -0.15383
Se12 0.00075 0.00083 0.00119
Sr1 -0.00068 0.00026 -0.00323
Sr2 -0.00009 0.00069 0.00210
Sr3 -0.00158 0.00154 -0.00644
Sr4 -0.00074 0.00824 -0.00291
Ba1 -0.00067 -0.00070 0.00222
Ba2 -0.00176 -0.00199 -0.00276
Ba3 -0.00413 -0.00347 0.00692
Ba4 0.00056 -0.00168 0.00301
Ba5 0.00148 -0.00692 -0.00249
Ba6 0.00751 -0.00001 0.00650
Pb1 -0.00751 0.00758 -0.00567
Pb2 0.00016 0.00074 0.00294

O5 moved by 0.01500 0.00000 0.00000; energy -160025.174680
O1 -0.00391 0.00067 -0.00027
O2 -0.00180 -0.02174 -0.04021
O3 -0.00028 0.00185 -0.00001
O4 0.00091 0.00180 -0.00087
O5 -0.08409 0.01232 0.03409
O6 0.00138 -0.00317 0.00055
O7 -0.00048 0.00149 0.00057
O8 0.00053 0.00563 0.00335
O9 0.00032 0.00069 0.00114
O10 0.00498 0.00037 -0.00028
O11 0.00236 -0.00281 -0.00056
O12 -0.00047 0.00149 0.00016
O13 0.00551 0.00160 -0.00027
O14 0.00098 -0.00008 0.00028
O15 -0.00002 -0.00179 0.00057
O16 -0.01031 -0.00505 -0.00915
O17 0.00160 -0.00191 -0.00427
O18 -0.00035 0.00067 0.00049
O19 -0.00106 -0.00027 0.00180
O20 0.00100 0.00086 0.00135
O21 0.00049 -0.00009 0.00134
O22 -0.00101 -0.00016 0.00074
O23 0.00223 -0.00097 -0.00006
O24 0.00002 0.00058 0.00012
O25 -0.00229 0.00104 0.00233
O26 0.00443 -0.00376 -0.00271
O27 0.00005 -0.00137 0.00108
O28 -0.00006 -0.00219 0.00127
O29 0.00094 0.00003 -0.00103
O30 -0.00238 0.00061 -0.00073
O31 -0.00036 -0.00043 -0.00044
O32 0.00017 -0.00036 -0.00034
O33 -0.00216 -0.00142 0.00286
O34 -0.00125 0.00095 0.00168
O35 0.00400 -0.00032 -0.00288
O36 0.00328 -0.00273 0.00353
Se1 -0.00208 -0.00102 -0.00031
Se2 -0.00118 -0.00060 -0.00032
Se3 0.05917 0.01289 0.01776
Se4 0.00395 -0.00176 -0.00355
Se5 -0.00225 -0.00064 -0.00132
Se6 0.00023 0.00130 -0.00217
Se7 -0.00061 0.00323 0.00143
Se8 -0.00274 -0.00206 -0.00279
Se9 -0.00235 0.00380 -0.00017
Se10 0.00157 0.00020 -0.00165
Se11 -0.00381 -0.00099 0.00110
Se12 0.00318 0.00019 -0.00230
Sr1 0.00083 0.00051 -0.00005
Sr2 -0.00194 -0.00201 0.00175
Sr3 -0.00097 -0.00034 0.00082
Sr4 -0.00048 -0.00079 0.00084
Ba1 0.00095 0.00402 -0.00011
Ba2 0.01207 -0.00206 0.00166
Ba3 -0.00051 0.00039 -0.00138
Ba4 -0.00232 -0.00195 -0.00112
Ba5 0.00879 0.00503 -0.00387
Ba6 0.00079 0.00023 0.00004
Pb1 0.00585 -0.00048 0.00065
Pb2 0.00097 0.00086 -0.00017

O5 moved by -0.01500 0.00000 0.00000; energy -160025.174703
O1 0.00053 -0.00031 0.00196
O2 0.00324 0.02000 0.03856
O3 -0.00170 0.00177 -0.00033
O4 -0.00098 0.00187 -0.00089
O5 0.08191 -0.00928 -0.03329
O6 -0.00258 0.00173 0.00027
O7 -0.00016 -0.00041 0.00116
O8 -0.00062 -0.00476 -0.00229
O9 -0.00130 0.00081 0.00224
O10 -0.00504 -0.00038 -0.00010
O11 0.00208 0.00082 -0.00033
O12 0.00086 -0.00113 0.00017
O13 -0.00842 0.00023 0.00031
O14 -0.00071 0.00012 0.00007
O15 0.00030 -0.00082 -0.00022
O16 0.00991 0.00549 0.00994
O17 -0.00074 -0.00029 -0.00137
O18 -0.00084 0.00021 0.00015
O19 0.00043 0.00071 -0.00034
O20 -0.00020 -0.00102 -0.00274
O21 0.00029 -0.00044 0.00046
O22 0.00050 -0.00085 -0.00006
O23 0.00256 -0.00155 -0.00044
O24 0.00031 0.00122 -0.00020
O25 -0.00141 0.00087 -0.00063
O26 -0.00415 0.00311 0.00251
O27 0.00077 -0.00064 0.00000
O28 -0.00024 -0.00247 0.00163
O29 -0.00113 0.00058 0.00066
O30 0.00128 0.00049 0.00088
O31 -0.00047 0.00009 -0.00073
O32 0.00100 -0.00031 -0.00063
O33 0.00206 0.00044 -0.00356
O34 -0.00051 -0.00110 -0.00109
O35 -0.00125 -0.00087 0.00071
O36 -0.00247 0.00115 -0.00242
Se1 -0.00097 0.00064 -0.00041
Se2 0.00413 -0.00185 -0.00117
Se3 -0.05973 -0.01470 -0.01987
Se4 0.00046 0.00212 0.00064
Se5 -0.00279 -0.00067 -0.00039
Se6 0.00053 0.00120 -0.00089
Se7 -0.00025 0.00287 -0.00015
Se8 0.00537 0.00150 0.00480
Se9 0.00058 -0.00124 0.00117
Se10 -0.00176 0.00181 0.00223
Se11 0.00402 -0.00277 0.00040
Se12 -0.00073 0.00068 0.00025
Sr1 -0.00081 -0.00066 -0.00027
Sr2 0.00156 0.00157 -0.00107
Sr3 0.00126 -0.00003 -0.00026
Sr4 0.00104 -0.00016 0.00086
Ba1 -0.00068 -0.00249 -0.00037
Ba2 -0.01005 0.00101 -0.00019
Ba3 0.00063 0.00083 -0.00009
Ba4 0.00209 0.00124 0.00075
Ba5 -0.00943 -0.00520 0.00439
Ba6 -0.00101 0.00009 -0.00042
Pb1 -0.00578 0.00006 -0.00022
Pb2 -0.00079 -0.00098 0.00021

O5 moved by -0.00214 0.01485 -0.00001; energy -160025.174536
O1 0.00031 0.00091 0.00490
O2 -0.01535 0.00212 0.01786
O3 -0.00081 0.00363 -0.00053
O4 -0.00213 0.00210 0.00001
O5 0.02198 -0.10338 -0.09915
O6 -0.00168 0.00057 -0.00017
O7 -0.00146 0.00222 0.00197
O8 0.00391 0.00272 0.00396
O9 -0.00069 0.00174 0.00136
O10 -0.00001 -0.00238 0.00014
O11 -0.00554 0.01434 0.00026
O12 0.00089 0.00959 -0.00182
O13 -0.00337 -0.00121 -0.00086
O14 -0.00043 0.00082 0.00129
O15 -0.00187 0.00007 -0.00407
O16 -0.00419 -0.02399 -0.02558
O17 -0.00026 0.00039 -0.00020
O18 -0.00149 0.00193 0.00003
O19 0.00226 0.00104 -0.00500
O20 0.00129 -0.00237 -0.00205
O21 0.00054 -0.00043 -0.00019
O22 -0.00033 0.00087 0.00168
O23 0.00296 -0.00255 -0.00097
O24 -0.00001 0.00139 -0.00074
O25 -0.00145 0.00087 0.00296
O26 -0.00431 -0.00045 0.00287
O27 0.00063 -0.00117 -0.00007
O28 -0.00012 -0.00220 0.00234
O29 -0.00066 0.00100 0.00169
O30 -0.00028 -0.00037 -0.00051
O31 -0.00081 -0.00062 -0.00078
O32 0.00066 0.00079 0.00169
O33 -0.00072 -0.00077 -0.00359
O34 -0.00037 -0.00226 0.00178
O35 0.00211 0.00014 -0.00204
O36 0.00074 -0.00121 -0.00029
Se1 0.00708 -0.00760 0.00202
Se2 0.00239 -0.00287 -0.00015
Se3 -0.00050 0.10158 0.10876
Se4 0.00102 0.00112 -0.00512
Se5 -0.00234 0.00122 0.00280
Se6 0.00072 -0.00196 0.00081
Se7 -0.00010 0.00213 -0.00185
Se8 0.00200 0.00580 0.00352
Se9 -0.00152 0.00111 0.00094
Se10 -0.00066 0.00223 0.00181
Se11 0.00274 -0.00139 -0.00074
Se12 0.00164 -0.00062 -0.00475
Sr1 -0.00009 -0.00236 -0.00163
Sr2 0.00152 0.00311 -0.00189
Sr3 -0.00021 -0.00113 0.00134
Sr4 -0.00003 -0.00186 -0.00055
Ba1 0.00080 -0.00605 0.00058
Ba2 -0.00496 0.00626 0.00112
Ba3 0.00013 0.00112 -0.00106
Ba4 -0.00246 -0.00292 -0.00065
Ba5 0.00329 0.00806 -0.00385
Ba6 0.00008 -0.00004 -0.00228
Pb1 -0.00079 -0.01091 0.00215
Pb2 0.00032 0.00213 0.00050

O5 moved by 0.00214 -0.01485 0.00001; energy -160025.174501
O1 -0.00360 -0.00057 -0.00311
O2 0.01662 -0.00327 -0.01923
O3 -0.00118 0.00002 0.00018
O4 0.00199 0.00153 -0.00173
O5 -0.02304 0.10442 0.10509
O6 0.00048 -0.00194 0.00100
O7 0.00078 -0.00108 -0.00015
O8 -0.00392 -0.00189 -0.00290
O9 -0.00029 -0.00021 0.00203
O10 -0.00001 0.00237 -0.00046
O11 0.00987 -0.01599 -0.00112
O12 -0.00058 -0.00928 0.00211
O13 0.00052 0.00300 0.00096
O14 0.00069 -0.00077 -0.00094
O15 0.00210 -0.00270 0.00437
O16 0.00407 0.02472 0.02601
O17 0.00112 -0.00258 -0.00544
O18 0.00029 -0.00104 0.00060
O19 -0.00284 -0.00060 0.00638
O20 -0.00053 0.00225 0.00073
O21 0.00023 -0.00010 0.00197
O22 -0.00018 -0.00189 -0.00099
O23 0.00186 0.00002 0.00047
O24 0.00036 0.00043 0.00065
O25 -0.00226 0.00104 -0.00127
O26 0.00456 -0.00026 -0.00306
O27 0.00019 -0.00083 0.00112
O28 -0.00018 -0.00245 0.00056
O29 0.00046 -0.00041 -0.00206
O30 -0.00082 0.00146 0.00064
O31 -0.00002 0.00028 -0.00042
O32 0.00052 -0.00145 -0.00265
O33 0.00064 -0.00016 0.00284
O34 -0.00137 0.00205 -0.00120
O35 0.00064 -0.00129 -0.00015
O36 0.00003 -0.00031 0.00129
Se1 -0.00998 0.00715 -0.00280
Se2 0.00059 0.00036 -0.00136
Se3 0.00002 -0.10342 -0.11519
Se4 0.00334 -0.00068 0.00220
Se5 -0.00273 -0.00255 -0.00446
Se6 0.00004 0.00443 -0.00383
Se7 -0.00078 0.00397 0.00312
Se8 0.00068 -0.00635 -0.00166
Se9 -0.00026 0.00139 0.00012
Se10 0.00046 -0.00022 -0.00117
Se11 -0.00250 -0.00231 0.00222
Se12 0.00080 0.00150 0.00271
Sr1 0.00008 0.00216 0.00127
Sr2 -0.00193 -0.00354 0.00253
Sr3 0.00051 0.00081 -0.00078
Sr4 0.00062 0.00090 0.00224
Ba1 -0.00057 0.00752 -0.00104
Ba2 0.00574 -0.00703 -0.00001
Ba3 -0.00002 0.00012 -0.00038
Ba4 0.00226 0.00218 0.00027
Ba5 -0.00386 -0.00800 0.00421
Ba6 -0.00030 0.00038 0.00190
Pb1 0.00069 0.01096 -0.00179
Pb2 -0.00009 -0.00225 -0.00042

O5 moved by -0.00063 -0.00456 0.01428; energy -160025.173007
O1 -0.00375 0.00098 -0.00022
O2 -0.02334 0.01009 -0.00245
O3 -0.00117 0.00164 -0.00028
O4 0.00008 0.00392 -0.00233
O5 0.03107 -0.05660 -0.33802
O6 -0.00076 -0.00210 -0.00110
O7 0.00018 -0.00242 -0.00048
O8 0.00099 0.00363 -0.00041
O9 -0.00104 0.00016 -0.00076
O10 -0.00050 0.00264 -0.00547
O11 0.00397 -0.00238 -0.00119
O12 0.00063 -0.00137 -0.00404
O13 -0.00205 0.00128 -0.00246
O14 -0.00069 0.00077 0.00151
O15 0.00026 -0.00155 -0.00104
O16 -0.00188 -0.01471 0.04175
O17 -0.00059 0.00064 0.00030
O18 -0.00032 0.00080 0.00023
O19 0.00001 -0.00016 -0.00148
O20 0.00150 -0.00091 -0.00343
O21 0.00075 -0.00119 0.00142
O22 -0.00017 0.00102 0.00190
O23 0.00134 -0.00305 0.00043
O24 -0.00076 -0.00085 0.00112
O25 -0.00129 0.00185 0.00378
O26 -0.00694 0.00639 0.00179
O27 -0.00054 -0.00524 0.00680
O28 -0.00047 -0.00330 0.00307
O29 -0.00100 0.00200 0.00278
O30 -0.00057 0.00043 0.00465
O31 0.00131 -0.00028 0.00371
O32 0.00088 0.00103 0.00307
O33 0.00354 -0.00266 0.01044
O34 0.00057 0.00254 0.00243
O35 -0.00021 -0.00243 0.00513
O36 -0.00157 -0.00262 0.00407
Se1 -0.00308 0.00163 0.00141
Se2 0.00180 0.00006 0.00121
Se3 0.00205 0.07435 0.28046
Se4 0.00272 -0.00387 -0.00231
Se5 -0.00061 0.00498 -0.00165
Se6 -0.00025 0.00114 -0.00136
Se7 0.00034 0.00264 -0.00265
Se8 0.00185 -0.00424 0.00740
Se9 0.00056 0.00332 -0.00464
Se10 -0.00016 0.00295 -0.01000
Se11 0.00405 -0.00563 0.00086
Se12 0.00180 -0.00166 -0.00621
Sr1 -0.00029 0.00188 -0.00152
Sr2 0.00652 0.00174 -0.00484
Sr3 0.00070 0.00019 0.00254
Sr4 -0.00016 -0.00061 -0.00148
Ba1 0.00088 -0.00422 0.00226
Ba2 -0.00405 -0.00029 0.00698
Ba3 0.00016 0.00046 -0.00346
Ba4 -0.00251 -0.00277 0.00124
Ba5 -0.00209 -0.00219 0.00380
Ba6 -0.00012 -0.00204 -0.00408
Pb1 -0.00004 -0.00894 0.01061
Pb2 -0.00756 0.00311 -0.00984

O5 moved by 0.00063 0.00456 -0.01428; energy -160025.172876
O1 0.00039 -0.00063 0.00188
O2 0.02478 -0.01153 0.00162
O3 -0.00082 0.00198 -0.00008
O4 -0.00016 -0.00025 0.00055
O5 -0.03344 0.06925 0.36404
O6 -0.00045 0.00070 0.00193
O7 -0.00082 0.00348 0.00219
O8 -0.00110 -0.00285 0.00137
O9 0.00006 0.00135 0.00415
O10 0.00053 -0.00261 0.00512
O11 0.00052 0.00029 0.00029
O12 -0.00025 0.00172 0.00437
O13 -0.00072 0.00054 0.00258
O14 0.00097 -0.00073 -0.00117
O15 0.00001 -0.00108 0.00145
O16 0.00167 0.01555 -0.04297
O17 0.00146 -0.00284 -0.00595
O18 -0.00087 0.00008 0.00043
O19 -0.00065 0.00061 0.00303
O20 -0.00073 0.00081 0.00218
O21 0.00003 0.00069 0.00041
O22 -0.00035 -0.00207 -0.00122
O23 0.00347 0.00056 -0.00091
O24 0.00111 0.00269 -0.00120
O25 -0.00242 0.00003 -0.00212
O26 0.00718 -0.00704 -0.00205
O27 0.00138 0.00322 -0.00576
O28 0.00017 -0.00137 -0.00019
O29 0.00080 -0.00141 -0.00317
O30 -0.00054 0.00068 -0.00450
O31 -0.00219 -0.00005 -0.00492
O32 0.00029 -0.00171 -0.00408
O33 -0.00356 0.00166 -0.01109
O34 -0.00230 -0.00266 -0.00187
O35 0.00291 0.00123 -0.00731
O36 0.00231 0.00112 -0.00308
Se1 -0.00002 -0.00198 -0.00210
Se2 0.00118 -0.00253 -0.00271
Se3 -0.00104 -0.08648 -0.30636
Se4 0.00166 0.00422 -0.00053
Se5 -0.00450 -0.00641 -0.00011
Se6 0.00101 0.00138 -0.00175
Se7 -0.00122 0.00347 0.00394
Se8 0.00075 0.00361 -0.00560
Se9 -0.00230 -0.00083 0.00570
Se10 -0.00003 -0.00099 0.01060
Se11 -0.00382 0.00189 0.00069
Se12 0.00063 0.00259 0.00421
Sr1 0.00029 -0.00200 0.00123
Sr2 -0.00703 -0.00217 0.00549
Sr3 -0.00042 -0.00051 -0.00201
Sr4 0.00074 -0.00032 0.00321
Ba1 -0.00062 0.00577 -0.00278
Ba2 0.00475 -0.00062 -0.00591
Ba3 -0.00005 0.00075 0.00202
Ba4 0.00232 0.00204 -0.00166
Ba5 0.00112 0.00181 -0.00307
Ba6 -0.00010 0.00235 0.00373
Pb1 0.00007 0.00881 -0.01019
Pb2 0.00795 -0.00325 0.00997

O6 moved by 0.01500 0.00000 0.00000; energy -160025.172354
O1 -0.00414 0.00099 0.00114
O2 0.00461 -0.00452 0.00350
O3 -0.01116 -0.02832 0.01485
O4 0.00148 -0.00072 -0.00031
O5 0.00140 0.00062 0.00149
O6 -0.39915 0.12868 0.02119
O7 0.00707 -0.00067 -0.00006
O8 -0.00095 -0.00329 0.00047
O9 -0.00383 -0.01559 -0.02863
O10 -0.00015 0.00460 -0.00160
O11 0.01434 0.00522 0.00162
O12 0.00670 0.00063 0.00064
O13 -0.00323 -0.00014 0.00045
O14 -0.00111 0.00026 0.00026
O15 0.00111 -0.00147 0.00021
O16 0.00077 -0.00162 0.00126
O17 -0.00129 -0.00101 -0.00222
O18 0.00319 -0.00091 -0.00140
O19 -0.00218 0.00022 -0.00030
O20 0.00048 0.00034 -0.00181
O21 0.00123 -0.00072 -0.00009
O22 0.00156 -0.00087 0.00098
O23 0.00152 -0.00173 -0.00115
O24 -0.00086 0.00212 0.00031
O25 0.00020 0.00089 0.00090
O26 0.00087 -0.00067 0.00008
O27 0.00062 -0.00029 -0.00173
O28 -0.00228 -0.00161 0.00148
O29 0.00026 -0.00041 0.00019
O30 0.00342 -0.00111 -0.00124
O31 -0.00095 0.00000 -0.00009
O32 0.00324 0.00095 -0.00247
O33 0.00586 -0.00762 -0.01224
O34 -0.00225 -0.00361 0.00018
O35 0.00017 0.00134 0.00217
O36 -0.00115 0.00022 0.00006
Se1 -0.01407 0.00235 0.00225
Se2 0.39290 -0.08775 -0.00179
Se3 -0.00508 0.00150 -0.00303
Se4 0.00629 0.00578 -0.00224
Se5 -0.00206 -0.00081 0.00035
Se6 -0.00262 0.00207 -0.00120
Se7 0.00082 0.00222 0.00011
Se8 0.00218 -0.00171 0.00256
Se9 0.00355 -0.00061 0.00068
Se10 -0.00136 0.00292 0.00707
Se11 -0.00014 0.00035 -0.00025
Se12 -0.00023 0.00145 -0.00029
Sr1 0.00249 -0.00640 0.00406
Sr2 0.00144 0.00030 0.00023
Sr3 -0.00106 0.00825 0.00304
Sr4 -0.00442 0.00102 -0.00532
Ba1 0.00476 -0.00286 -0.00715
Ba2 0.00399 0.00957 0.00054
Ba3 0.00075 0.00140 -0.00016
Ba4 -0.00403 -0.00435 0.00494
Ba5 -0.00733 -0.00396 -0.00214
Ba6 -0.00049 0.00029 -0.00070
Pb1 0.00012 -0.00095 0.00045
Pb2 -0.00184 -0.00030 -0.00013

O6 moved by -0.01500 0.00000 0.00000; energy -160025.172523
O1 0.00079 -0.00066 0.00056
O2 -0.00330 0.00328 -0.00449
O3 0.00879 0.03144 -0.01491
O4 -0.00158 0.00433 -0.00142
O5 -0.00257 0.00224 0.00216
O6 0.36785 -0.11659 -0.01904
O7 -0.00764 0.00174 0.00186
O8 0.00087 0.00404 0.00054
O9 0.00272 0.01683 0.03145
O10 0.00006 -0.00465 0.00131
O11 -0.00990 -0.00731 -0.00253
O12 -0.00632 -0.00031 -0.00032
O13 0.00041 0.00193 -0.00033
O14 0.00137 -0.00022 0.00008
O15 -0.00085 -0.00116 0.00015
O16 -0.00104 0.00232 -0.00075
O17 0.00215 -0.00119 -0.00345
O18 -0.00436 0.00178 0.00202
O19 0.00154 0.00022 0.00177
O20 0.00027 -0.00043 0.00052
O21 -0.00046 0.00018 0.00187
O22 -0.00206 -0.00017 -0.00030
O23 0.00330 -0.00079 0.00065
O24 0.00121 -0.00031 -0.00041
O25 -0.00390 0.00102 0.00077
O26 -0.00056 -0.00004 -0.00033
O27 0.00021 -0.00170 0.00276
O28 0.00200 -0.00302 0.00141
O29 -0.00046 0.00098 -0.00059
O30 -0.00453 0.00221 0.00138
O31 0.00006 -0.00037 -0.00120
O32 -0.00207 -0.00164 0.00149
O33 -0.00594 0.00674 0.01157
O34 0.00049 0.00337 0.00037
O35 0.00250 -0.00248 -0.00436
O36 0.00190 -0.00176 0.00090
Se1 0.01092 -0.00264 -0.00297
Se2 -0.35889 0.07292 -0.00109
Se3 0.00453 -0.00429 -0.00135
Se4 -0.00187 -0.00531 -0.00064
Se5 -0.00303 -0.00056 -0.00204
Se6 0.00336 0.00044 -0.00185
Se7 -0.00169 0.00388 0.00120
Se8 0.00051 0.00115 -0.00073
Se9 -0.00519 0.00309 0.00049
Se10 0.00114 -0.00091 -0.00638
Se11 0.00038 -0.00404 0.00176
Se12 0.00267 -0.00056 -0.00173
Sr1 -0.00275 0.00597 -0.00404
Sr2 -0.00192 -0.00076 0.00047
Sr3 0.00135 -0.00852 -0.00249
Sr4 0.00499 -0.00196 0.00699
Ba1 -0.00459 0.00437 0.00653
Ba2 -0.00340 -0.01037 0.00046
Ba3 -0.00064 -0.00014 -0.00126
Ba4 0.00386 0.00360 -0.00529
Ba5 0.00694 0.00396 0.00227
Ba6 0.00026 0.00005 0.00035
Pb1 -0.00008 0.00058 -0.00011
Pb2 0.00216 0.00015 0.00027

O6 moved by -0.00214 0.01485 -0.00001; energy -160025.174024
O1 -0.00225 0.00255 0.00082
O2 -0.00383 0.00033 -0.00524
O3 -0.03995 0.02147 -0.01353
O4 -0.00088 0.00568 -0.00136
O5 -0.00334 0.00245 0.00059
O6 0.17178 -0.14820 -0.00656
O7 -0.00101 -0.00113 0.00083
O8 -0.00063 0.00728 0.00153
O9 -0.02065 0.00181 0.01651
O10 0.00369 0.00099 -0.00193
O11 0.00609 0.00001 0.00036
O12 -0.00164 -0.00274 0.00013
O13 0.00000 0.00305 -0.00155
O14 0.00054 0.00047 -0.00003
O15 0.00000 0.00001 0.00006
O16 -0.00069 0.00242 -0.00085
O17 0.00074 -0.00200 -0.00331
O18 -0.00279 0.00160 0.00166
O19 0.00047 0.00172 0.00234
O20 0.00065 -0.00071 -0.00213
O21 0.00017 0.00059 0.00207
O22 -0.00010 -0.00111 0.00073
O23 0.00196 -0.00027 0.00038
O24 0.00033 0.00138 0.00042
O25 -0.00198 -0.00033 0.00027
O26 -0.00011 0.00104 -0.00013
O27 0.00028 -0.00295 0.00167
O28 0.00008 -0.00256 -0.00003
O29 -0.00002 0.00171 0.00016
O30 -0.00242 0.00177 0.00137
O31 0.00006 -0.00003 0.00079
O32 0.00063 -0.00004 -0.00231
O33 -0.00504 0.00084 0.00843
O34 -0.00082 0.00420 0.00158
O35 0.00318 -0.00297 -0.00177
O36 0.00202 -0.00209 0.00429
Se1 -0.00021 0.00369 -0.00055
Se2 -0.11335 0.09123 -0.00078
Se3 0.00321 -0.00303 -0.00037
Se4 0.00191 -0.00684 -0.00206
Se5 -0.00214 -0.00198 -0.00226
Se6 0.00181 -0.00016 -0.00212
Se7 -0.00091 0.00229 0.00142
Se8 0.00034 -0.00237 0.00333
Se9 -0.00365 0.00598 -0.00260
Se10 0.00056 0.00057 -0.00506
Se11 -0.00009 -0.00561 0.00130
Se12 0.00160 0.00199 0.00030
Sr1 -0.00013 0.00854 -0.00244
Sr2 -0.00053 -0.00014 0.00165
Sr3 0.00119 -0.00712 -0.00211
Sr4 0.00351 -0.00063 0.00554
Ba1 -0.00093 0.00839 0.00366
Ba2 0.00082 0.00997 0.00112
Ba3 -0.00011 -0.00094 -0.00214
Ba4 0.00139 0.00352 -0.00169
Ba5 0.00068 0.00146 0.00003
Ba6 0.00008 -0.00107 -0.00050
Pb1 0.00029 -0.00408 -0.00010
Pb2 0.00015 0.00007 0.00017

O6 moved by 0.00214 -0.01485 0.00001; energy -160025.174041
O1 -0.00113 -0.00217 0.00089
O2 0.00502 -0.00158 0.00417
O3 0.03919 -0.01846 0.01362
O4 0.00079 -0.00200 -0.00039
O5 0.00208 0.00042 0.00304
O6 -0.18006 0.14612 0.00711
O7 0.00033 0.00225 0.00092
O8 0.00052 -0.00635 -0.00048
O9 0.02006 -0.00009 -0.01317
O10 -0.00364 -0.00100 0.00159
O11 -0.00167 -0.00193 -0.00124
O12 0.00197 0.00304 0.00023
O13 -0.00277 -0.00121 0.00162
O14 -0.00027 -0.00042 0.00038
O15 0.00026 -0.00261 0.00029
O16 0.00041 -0.00169 0.00135
O17 0.00013 -0.00023 -0.00235
O18 0.00157 -0.00070 -0.00100
O19 -0.00108 -0.00124 -0.00086
O20 0.00010 0.00060 0.00079
O21 0.00060 -0.00110 -0.00025
O22 -0.00041 0.00006 -0.00004
O23 0.00285 -0.00222 -0.00087
O24 0.00002 0.00047 -0.00050
O25 -0.00172 0.00222 0.00139
O26 0.00044 -0.00174 -0.00012
O27 0.00055 0.00094 -0.00062
O28 -0.00038 -0.00209 0.00290
O29 -0.00017 -0.00112 -0.00055
O30 0.00129 -0.00065 -0.00124
O31 -0.00092 -0.00033 -0.00203
O32 0.00055 -0.00064 0.00129
O33 0.00487 -0.00179 -0.00906
O34 -0.00095 -0.00434 -0.00097
O35 -0.00044 0.00178 -0.00047
O36 -0.00121 0.00053 -0.00320
Se1 -0.00280 -0.00409 -0.00021
Se2 0.12216 -0.09429 -0.00109
Se3 -0.00370 0.00023 -0.00399
Se4 0.00250 0.00715 -0.00087
Se5 -0.00294 0.00057 0.00055
Se6 -0.00104 0.00263 -0.00095
Se7 0.00004 0.00381 -0.00012
Se8 0.00232 0.00177 -0.00145
Se9 0.00189 -0.00339 0.00362
Se10 -0.00075 0.00141 0.00567
Se11 0.00030 0.00186 0.00021
Se12 0.00083 -0.00107 -0.00230
Sr1 -0.00004 -0.00873 0.00233
Sr2 0.00005 -0.00032 -0.00092
Sr3 -0.00091 0.00669 0.00266
Sr4 -0.00292 -0.00035 -0.00379
Ba1 0.00114 -0.00670 -0.00414
Ba2 -0.00024 -0.00942 -0.00005
Ba3 0.00022 0.00216 0.00068
Ba4 -0.00153 -0.00416 0.00126
Ba5 -0.00106 -0.00129 0.00016
Ba6 -0.00030 0.00140 0.00014
Pb1 -0.00022 0.00362 0.00046
Pb2 0.00015 -0.00023 -0.00002

O6 moved by -0.00063 -0.00456 0.01428; energy -160025.174673
O1 -0.00112 -0.00224 0.00031
O2 0.00551 -0.00478 0.00179
O3 0.02859 -0.01143 -0.00239
O4 0.00065 0.00056 -0.00141
O5 0.00019 0.00065 0.00056
O6 -0.00116 0.03044 -0.08086
O7 -0.00097 0.00025 -0.00188
O8 0.00006 -0.00138 -0.00078
O9 -0.03090 0.01319 -0.00082
O10 -0.00276 -0.00209 -0.00016
O11 0.00160 -0.00101 -0.00373
O12 0.00171 0.00167 -0.00178
O13 -0.00143 0.00052 0.00027
O14 0.00023 -0.00033 0.00136
O15 0.00011 -0.00082 0.00009
O16 0.00068 -0.00157 0.00161
O17 -0.00023 -0.00142 0.00146
O18 -0.00149 0.00136 0.00128
O19 -0.00039 0.00203 0.00084
O20 0.00029 -0.00040 0.00094
O21 0.00048 0.00061 0.00233
O22 0.00095 -0.00316 0.00397
O23 0.00165 -0.00078 0.00035
O24 -0.00043 0.00245 0.00152
O25 -0.00178 0.00054 0.00219
O26 0.00054 -0.00056 -0.00045
O27 -0.00010 -0.00069 0.00207
O28 0.00019 -0.00526 0.00493
O29 0.00000 -0.00020 -0.00030
O30 -0.00208 0.00130 0.00093
O31 0.00191 0.00209 0.00360
O32 -0.00115 -0.00158 0.00429
O33 -0.00343 0.00429 0.00247
O34 -0.00074 -0.00123 -0.00019
O35 0.00411 -0.00003 -0.00136
O36 0.00140 0.00174 -0.00070
Se1 -0.00204 -0.00145 0.00383
Se2 0.01011 -0.02366 0.05351
Se3 -0.00388 0.00147 -0.00169
Se4 0.00165 0.00324 -0.00077
Se5 -0.00206 -0.00217 -0.00165
Se6 0.00074 0.00001 -0.00229
Se7 -0.00013 0.00487 -0.00408
Se8 0.00120 0.00124 -0.00089
Se9 -0.00682 -0.00160 0.00163
Se10 0.00098 -0.00057 -0.00233
Se11 -0.00009 -0.00099 0.00091
Se12 0.00155 0.00217 -0.00565
Sr1 -0.00147 -0.00389 0.00849
Sr2 0.00036 0.00084 -0.00250
Sr3 0.00021 -0.00137 0.00271
Sr4 -0.00145 0.00045 -0.00173
Ba1 -0.00007 0.00115 0.00816
Ba2 -0.00007 -0.00294 0.00616
Ba3 0.00026 -0.00048 -0.00201
Ba4 0.00142 0.00067 -0.00241
Ba5 -0.00004 -0.00081 0.00215
Ba6 -0.00014 0.00025 -0.00134
Pb1 -0.00006 0.00054 0.00200
Pb2 -0.00083 0.00024 -0.00258

O6 moved by 0.00063 0.00456 -0.01428; energy -160025.174655
O1 -0.00220 0.00258 0.00137
O2 -0.00433 0.00357 -0.00279
O3 -0.03010 0.01479 0.00179
O4 -0.00076 0.00312 -0.00034
O5 -0.00140 0.00222 0.00311
O6 0.00291 -0.03121 0.08169
O7 0.00025 0.00087 0.00361
O8 -0.00013 0.00220 0.00181
O9 0.03031 -0.01201 0.00434
O10 0.00279 0.00211 -0.00016
O11 0.00284 -0.00095 0.00285
O12 -0.00140 -0.00136 0.00215
O13 -0.00138 0.00131 -0.00015
O14 0.00007 0.00036 -0.00102
O15 0.00014 -0.00179 0.00028
O16 -0.00095 0.00229 -0.00109
O17 0.00112 -0.00079 -0.00714
O18 0.00026 -0.00046 -0.00062
O19 -0.00022 -0.00158 0.00066
O20 0.00046 0.00029 -0.00224
O21 0.00029 -0.00113 -0.00052
O22 -0.00149 0.00214 -0.00331
O23 0.00316 -0.00172 -0.00084
O24 0.00079 -0.00065 -0.00162
O25 -0.00194 0.00136 -0.00052
O26 -0.00023 -0.00015 0.00020
O27 0.00093 -0.00129 -0.00103
O28 -0.00046 0.00059 -0.00205
O29 -0.00019 0.00079 -0.00010
O30 0.00096 -0.00019 -0.00082
O31 -0.00271 -0.00239 -0.00476
O32 0.00228 0.00087 -0.00525
O33 0.00330 -0.00520 -0.00321
O34 -0.00100 0.00108 0.00075
O35 -0.00132 -0.00115 -0.00092
O36 -0.00059 -0.00323 0.00168
Se1 -0.00092 0.00107 -0.00460
Se2 -0.00992 0.02191 -0.05508
Se3 0.00338 -0.00426 -0.00272
Se4 0.00271 -0.00289 -0.00210
Se5 -0.00302 0.00080 -0.00007
Se6 0.00006 0.00249 -0.00079
Se7 -0.00077 0.00125 0.00540
Se8 0.00150 -0.00184 0.00274
Se9 0.00494 0.00408 -0.00045
Se10 -0.00116 0.00252 0.00299
Se11 0.00032 -0.00275 0.00062
Se12 0.00090 -0.00129 0.00364
Sr1 0.00080 0.00317 -0.00800
Sr2 -0.00083 -0.00131 0.00319
Sr3 0.00009 0.00094 -0.00220
Sr4 0.00207 -0.00141 0.00352
Ba1 -0.00004 0.00016 -0.00940
Ba2 0.00075 0.00201 -0.00513
Ba3 -0.00015 0.00169 0.00057
Ba4 -0.00158 -0.00132 0.00197
Ba5 -0.00033 0.00096 -0.00195
Ba6 -0.00009 0.00009 0.00101
Pb1 0.00011 -0.00096 -0.00167
Pb2 0.00111 -0.00039 0.00271

O7 moved by 0.01500 0.00000 0.00000; energy -160025.174668
O1 0.00044 -0.00182 0.00076
O2 0.00079 -0.00046 -0.00037
O3 0.00500 0.00199 0.00097
O4 -0.00077 0.00469 -0.00102
O5 -0.00076 0.00027 0.00197
O6 0.00672 -0.00031 0.00020
O7 -0.08593 0.00906 0.03835
O8 0.00099 0.00059 0.00020
O9 0.00021 0.00181 0.00397
O10 -0.00012 -0.00097 0.00053
O11 0.00350 -0.02469 -0.04273
O12 -0.01020 -0.00434 -0.01211
O13 -0.00115 0.00107 0.00021
O14 0.00278 0.00042 -0.00136
O15 -0.00079 -0.00071 0.00037
O16 -0.00026 0.00034 -0.00010
O17 0.00077 -0.00134 -0.00280
O18 -0.00120 0.00077 0.00219
O19 0.00074 -0.00041 -0.00063
O20 0.00032 0.00002 -0.00025
O21 -0.00003 -0.00024 0.00121
O22 -0.00077 -0.00118 0.00117
O23 0.00323 -0.00131 -0.00020
O24 0.00039 0.00111 -0.00020
O25 -0.00387 0.00117 0.00004
O26 -0.00099 -0.00098 0.00011
O27 0.00037 -0.00061 0.00179
O28 0.00239 -0.00386 0.00391
O29 -0.00058 0.00138 -0.00057
O30 -0.00251 0.00096 -0.00009
O31 0.00058 -0.00071 -0.00199
O32 -0.00094 -0.00162 0.00490
O33 0.00204 0.00552 0.00306
O34 -0.00017 -0.00004 0.00045
O35 0.00622 -0.00468 -0.00546
O36 0.00121 -0.00139 0.00054
Se1 0.05885 0.01400 0.02093
Se2 -0.00312 -0.00164 -0.00555
Se3 -0.00030 -0.00137 -0.00206
Se4 -0.00040 0.00017 -0.00118
Se5 -0.00271 -0.00065 -0.00003
Se6 0.00250 0.00066 -0.00289
Se7 -0.00200 0.00518 0.00009
Se8 0.00144 0.00003 0.00036
Se9 -0.00505 0.00267 0.00108
Se10 0.00157 -0.00035 -0.00224
Se11 0.00092 -0.00327 0.00130
Se12 0.00329 -0.00048 -0.00331
Sr1 0.00433 0.00004 -0.00161
Sr2 -0.00101 -0.00041 -0.00004
Sr3 -0.00194 -0.00206 -0.00079
Sr4 0.01119 0.00416 -0.00248
Ba1 -0.00196 -0.00066 0.00079
Ba2 -0.00112 -0.00040 0.00087
Ba3 -0.00077 0.00036 -0.00071
Ba4 0.00056 0.00055 -0.00082
Ba5 0.00570 -0.00209 0.00056
Ba6 0.00057 0.00078 -0.00017
Pb1 0.00022 0.00522 0.00013
Pb2 0.00159 0.00001 0.00078

O7 moved by -0.01500 0.00000 0.00000; energy -160025.174682
O1 -0.00379 0.00213 0.00092
O2 0.00044 -0.00081 -0.00061
O3 -0.00712 0.00162 -0.00137
O4 0.00070 -0.00100 -0.00075
O5 -0.00045 0.00258 0.00167
O6 -0.00800 -0.00108 0.00059
O7 0.08437 -0.00768 -0.03956
O8 -0.00107 0.00022 0.00081
O9 -0.00114 -0.00036 -0.00064
O10 0.00012 0.00098 -0.00086
O11 0.00120 0.02218 0.04113
O12 0.01037 0.00445 0.01269
O13 -0.00166 0.00075 -0.00010
O14 -0.00251 -0.00041 0.00172
O15 0.00105 -0.00189 0.00000
O16 -0.00001 0.00034 0.00064
O17 0.00010 -0.00088 -0.00283
O18 0.00001 0.00013 -0.00151
O19 -0.00137 0.00087 0.00212
O20 0.00044 -0.00013 -0.00105
O21 0.00081 -0.00026 0.00062
O22 0.00024 0.00011 -0.00046
O23 0.00158 -0.00119 -0.00029
O24 -0.00004 0.00071 0.00012
O25 0.00017 0.00073 0.00166
O26 0.00130 0.00026 -0.00037
O27 0.00046 -0.00136 -0.00074
O28 -0.00266 -0.00084 -0.00094
O29 0.00039 -0.00081 0.00014
O30 0.00139 0.00015 0.00021
O31 -0.00143 0.00038 0.00080
O32 0.00210 0.00091 -0.00586
O33 -0.00213 -0.00640 -0.00379
O34 -0.00158 -0.00015 0.00012
O35 -0.00351 0.00358 0.00332
O36 -0.00041 -0.00010 0.00047
Se1 -0.06189 -0.01347 -0.01920
Se2 0.00606 -0.00082 0.00419
Se3 -0.00021 -0.00136 -0.00235
Se4 0.00478 0.00026 -0.00170
Se5 -0.00236 -0.00074 -0.00169
Se6 -0.00171 0.00181 -0.00022
Se7 0.00113 0.00097 0.00117
Se8 0.00124 -0.00063 0.00149
Se9 0.00326 -0.00021 -0.00003
Se10 -0.00175 0.00230 0.00288
Se11 -0.00069 -0.00046 0.00025
Se12 -0.00086 0.00141 0.00125
Sr1 -0.00303 -0.00031 0.00166
Sr2 0.00054 -0.00006 0.00071
Sr3 0.00216 0.00170 0.00134
Sr4 -0.01093 -0.00546 0.00468
Ba1 0.00229 0.00223 -0.00131
Ba2 0.00183 -0.00050 0.00016
Ba3 0.00087 0.00087 -0.00075
Ba4 -0.00081 -0.00123 0.00036
Ba5 -0.00608 0.00218 -0.00031
Ba6 -0.00078 -0.00043 -0.00018
Pb1 -0.00014 -0.00566 0.00023
Pb2 -0.00131 -0.00017 -0.00069

O7 moved by -0.00214 0.01485 -0.00001; energy -160025.174440
O1 -0.00307 0.00102 0.00022
O2 0.00086 -0.00128 -0.00091
O3 -0.00075 -0.00083 0.00007
O4 0.00201 0.01066 -0.00066
O5 0.00037 0.00339 -0.00068
O6 -0.00287 -0.00264 -0.00053
O7 0.02026 -0.11585 -0.09217
O8 -0.00037 0.00105 0.00022
O9 0.00061 -0.00192 0.00001
O10 -0.00095 0.00198 -0.00268
O11 -0.01388 0.00341 0.01956
O12 -0.00203 -0.02095 -0.03090
O13 -0.00198 0.00227 0.00008
O14 0.00103 0.00045 -0.00067
O15 -0.00001 -0.00013 0.00153
O16 -0.00003 0.00077 0.00040
O17 0.00011 -0.00162 -0.00294
O18 -0.00026 0.00050 0.00242
O19 -0.00098 0.00127 0.00302
O20 0.00037 0.00001 -0.00078
O21 0.00042 0.00086 0.00265
O22 0.00005 -0.00057 -0.00049
O23 0.00187 -0.00042 0.00068
O24 0.00007 0.00107 0.00052
O25 -0.00105 -0.00010 0.00058
O26 -0.00331 0.00639 -0.00030
O27 0.00079 -0.00279 0.00224
O28 -0.00022 -0.00321 0.00126
O29 -0.00037 0.00136 -0.00098
O30 -0.00037 0.00194 0.00248
O31 -0.00106 0.00080 0.00150
O32 -0.00045 -0.00119 -0.00599
O33 0.00536 0.00375 0.00409
O34 -0.00070 0.00168 -0.00013
O35 -0.00448 0.00033 0.00361
O36 -0.00119 0.00043 0.00114
Se1 -0.00272 0.09789 0.10576
Se2 0.00267 0.00496 0.00209
Se3 -0.00053 -0.00089 -0.00059
Se4 0.00293 -0.00119 -0.00078
Se5 -0.00220 -0.00166 -0.00304
Se6 0.00103 0.00052 -0.00472
Se7 -0.00103 0.00355 0.00079
Se8 0.00151 -0.00339 0.00203
Se9 0.00216 0.00059 -0.00067
Se10 -0.00039 0.00057 -0.00414
Se11 0.00403 -0.00782 0.00367
Se12 -0.00004 0.00213 0.00029
Sr1 -0.00403 0.00780 0.00045
Sr2 -0.00014 0.00019 -0.00032
Sr3 -0.00227 -0.00180 -0.00075
Sr4 0.00432 0.00969 -0.00337
Ba1 0.00122 0.00362 -0.00166
Ba2 -0.00003 -0.00220 0.00160
Ba3 -0.00047 -0.00100 -0.00157
Ba4 0.00022 0.00106 0.00069
Ba5 -0.00225 0.00526 -0.00025
Ba6 0.00040 -0.00187 -0.00027
Pb1 0.00178 -0.00765 0.00000
Pb2 0.00000 -0.00030 -0.00275

O7 moved by 0.00214 -0.01485 0.00001; energy -160025.174435
O1 -0.00029 -0.00065 0.00146
O2 0.00040 0.00000 -0.00007
O3 -0.00123 0.00445 -0.00042
O4 -0.00216 -0.00714 -0.00116
O5 -0.00155 -0.00051 0.00428
O6 0.00163 0.00121 0.00136
O7 -0.02056 0.11441 0.09560
O8 0.00028 -0.00023 0.00080
O9 -0.00158 0.00342 0.00337
O10 0.00091 -0.00197 0.00231
O11 0.01837 -0.00524 -0.02086
O12 0.00255 0.02130 0.03111
O13 -0.00084 -0.00044 0.00002
O14 -0.00076 -0.00040 0.00101
O15 0.00027 -0.00247 -0.00116
O16 -0.00024 -0.00008 0.00013
O17 0.00076 -0.00059 -0.00273
O18 -0.00093 0.00039 -0.00175
O19 0.00035 -0.00080 -0.00153
O20 0.00038 -0.00012 -0.00054
O21 0.00036 -0.00137 -0.00082
O22 -0.00057 -0.00047 0.00118
O23 0.00293 -0.00207 -0.00117
O24 0.00028 0.00076 -0.00060
O25 -0.00265 0.00198 0.00109
O26 0.00360 -0.00698 0.00005
O27 0.00005 0.00078 -0.00120
O28 -0.00009 -0.00145 0.00161
O29 0.00017 -0.00076 0.00061
O30 -0.00070 -0.00082 -0.00232
O31 0.00020 -0.00113 -0.00269
O32 0.00163 0.00050 0.00500
O33 -0.00537 -0.00469 -0.00481
O34 -0.00106 -0.00184 0.00069
O35 0.00715 -0.00150 -0.00575
O36 0.00194 -0.00196 -0.00010
Se1 -0.00033 -0.09720 -0.10779
Se2 0.00032 -0.00739 -0.00359
Se3 0.00000 -0.00185 -0.00378
Se4 0.00148 0.00156 -0.00211
Se5 -0.00287 0.00027 0.00131
Se6 -0.00026 0.00196 0.00162
Se7 0.00015 0.00255 0.00051
Se8 0.00118 0.00276 -0.00014
Se9 -0.00391 0.00193 0.00172
Se10 0.00017 0.00142 0.00477
Se11 -0.00376 0.00407 -0.00220
Se12 0.00246 -0.00120 -0.00230
Sr1 0.00409 -0.00788 -0.00067
Sr2 -0.00032 -0.00064 0.00101
Sr3 0.00252 0.00142 0.00129
Sr4 -0.00394 -0.01064 0.00531
Ba1 -0.00093 -0.00204 0.00111
Ba2 0.00074 0.00133 -0.00058
Ba3 0.00058 0.00221 0.00011
Ba4 -0.00043 -0.00173 -0.00111
Ba5 0.00151 -0.00391 0.00037
Ba6 -0.00063 0.00218 -0.00011
Pb1 -0.00172 0.00712 0.00037
Pb2 0.00028 0.00014 0.00284

O7 moved by -0.00063 -0.00456 0.01428; energy -160025.172817
O1 -0.00199 -0.00095 -0.00149
O2 -0.00042 -0.00203 0.00052
O3 -0.00313 0.00462 -0.00522
O4 -0.00012 0.00045 -0.00607
O5 -0.00116 0.00191 0.00157
O6 -0.00143 -0.00032 -0.00211
O7 0.03725 -0.04528 -0.35995
O8 -0.00103 -0.00010 -0.00179
O9 0.00091 -0.00007 -0.00117
O10 0.00067 -0.00119 -0.00041
O11 -0.02254 0.01329 -0.00224
O12 -0.00437 -0.01543 0.04128
O13 -0.00104 0.00103 0.00008
O14 -0.00225 -0.00216 0.00462
O15 -0.00003 0.00034 0.00174
O16 -0.00077 -0.00147 0.00245
O17 0.00074 -0.00104 0.00097
O18 -0.00021 0.00171 0.00375
O19 -0.00115 0.00189 0.00348
O20 0.00047 -0.00049 0.00104
O21 0.00055 0.00150 0.00459
O22 -0.00181 -0.00533 0.00706
O23 0.00157 -0.00053 0.00099
O24 -0.00019 0.00028 0.00167
O25 -0.00272 0.00179 0.00516
O26 0.00197 -0.00116 -0.00144
O27 0.00153 0.00118 0.00219
O28 -0.00094 -0.00366 0.00368
O29 0.00002 -0.00322 -0.00199
O30 -0.00163 0.00155 0.00017
O31 -0.00140 0.00139 0.00227
O32 0.00621 -0.00456 0.01633
O33 0.00152 0.00279 -0.00210
O34 -0.00094 0.00004 -0.00023
O35 -0.00736 0.00671 0.00252
O36 0.00047 0.00183 -0.00101
Se1 -0.00100 0.06686 0.29684
Se2 0.00235 -0.00536 0.00625
Se3 0.00169 0.00265 -0.00451
Se4 0.00273 0.00106 0.00067
Se5 -0.00174 -0.00104 -0.00392
Se6 0.00139 -0.00105 -0.00692
Se7 0.00090 0.00376 -0.00343
Se8 0.00075 0.00003 -0.00016
Se9 0.00342 -0.00306 0.00105
Se10 -0.00031 -0.00249 -0.00049
Se11 -0.00086 0.00079 0.00278
Se12 0.00313 0.00194 -0.01281
Sr1 -0.00789 -0.00010 0.00666
Sr2 -0.00015 -0.00064 -0.00226
Sr3 -0.00229 -0.00279 0.00118
Sr4 -0.00168 -0.00300 0.00596
Ba1 0.00663 0.00247 -0.00608
Ba2 0.00114 -0.00013 0.00287
Ba3 -0.00027 0.00071 -0.00296
Ba4 -0.00477 0.00230 -0.00798
Ba5 0.00058 -0.00953 0.00952
Ba6 -0.00068 0.00258 -0.00111
Pb1 0.00172 -0.00835 0.00283
Pb2 -0.00004 -0.00294 -0.00491

O7 moved by 0.00063 0.00456 -0.01428; energy -160025.172699
O1 -0.00136 0.00131 0.00319
O2 0.00168 0.00079 -0.00148
O3 0.00120 -0.00097 0.00485
O4 0.00004 0.00329 0.00430
O5 -0.00004 0.00095 0.00214
O6 0.00028 -0.00108 0.00296
O7 -0.03895 0.05601 0.38521
O8 0.00095 0.00091 0.00282
O9 -0.00186 0.00160 0.00463
O10 -0.00069 0.00118 0.00013
O11 0.02721 -0.01544 0.00157
O12 0.00490 0.01609 -0.04274
O13 -0.00178 0.00078 0.00003
O14 0.00248 0.00217 -0.00425
O15 0.00029 -0.00298 -0.00137
O16 0.00052 0.00220 -0.00193
O17 0.00012 -0.00117 -0.00664
O18 -0.00099 -0.00085 -0.00312
O19 0.00052 -0.00144 -0.00199
O20 0.00028 0.00040 -0.00233
O21 0.00022 -0.00203 -0.00280
O22 0.00129 0.00427 -0.00638
O23 0.00324 -0.00197 -0.00149
O24 0.00054 0.00153 -0.00175
O25 -0.00098 0.00012 -0.00348
O26 -0.00164 0.00041 0.00117
O27 -0.00068 -0.00313 -0.00117
O28 0.00061 -0.00097 -0.00083
O29 -0.00021 0.00377 0.00155
O30 0.00054 -0.00045 -0.00007
O31 0.00054 -0.00172 -0.00349
O32 -0.00492 0.00378 -0.01716
O33 -0.00165 -0.00380 0.00126
O34 -0.00082 -0.00022 0.00079
O35 0.01003 -0.00781 -0.00476
O36 0.00033 -0.00333 0.00200
Se1 -0.00057 -0.07643 -0.32059
Se2 0.00053 0.00286 -0.00782
Se3 -0.00224 -0.00549 0.00007
Se4 0.00167 -0.00067 -0.00355
Se5 -0.00334 -0.00034 0.00221
Se6 -0.00062 0.00358 0.00387
Se7 -0.00175 0.00232 0.00475
Se8 0.00194 -0.00061 0.00198
Se9 -0.00520 0.00555 0.00006
Se10 0.00009 0.00444 0.00120
Se11 0.00108 -0.00452 -0.00119
Se12 -0.00069 -0.00105 0.01080
Sr1 0.00797 -0.00011 -0.00686
Sr2 -0.00033 0.00017 0.00296
Sr3 0.00257 0.00244 -0.00067
Sr4 0.00143 0.00139 -0.00345
Ba1 -0.00646 -0.00087 0.00554
Ba2 -0.00044 -0.00072 -0.00188
Ba3 0.00039 0.00053 0.00154
Ba4 0.00466 -0.00300 0.00759
Ba5 -0.00104 0.00984 -0.00926
Ba6 0.00045 -0.00222 0.00079
Pb1 -0.00165 0.00794 -0.00250
Pb2 0.00034 0.00276 0.00505

O8 moved by 0.01500 0.00000 0.00000; energy -160025.174714
O1 -0.00403 -0.01958 -0.03946
O2 -0.00119 -0.00037 -0.00091
O3 -0.00142 0.00505 -0.00047
O4 0.00868 0.00236 -0.00054
O5 -0.00002 0.00545 0.00423
O6 -0.00150 -0.00141 0.00026
O7 0.00070 0.00038 -0.00016
O8 -0.07978 0.00887 0.04673
O9 -0.00078 0.00175 0.00096
O10 0.00130 -0.00005 -0.00033
O11 0.00408 -0.00611 -0.00131
O12 0.00096 -0.00034 0.00048
O13 0.00488 -0.00333 -0.00431
O14 -0.00036 0.00043 0.00266
O15 0.00586 -0.00604 0.00834
O16 -0.00066 0.00083 0.00115
O17 -0.00001 -0.00103 -0.00225
O18 0.00319 -0.00023 -0.00094
O19 -0.00229 -0.00015 0.00511
O20 0.00180 -0.00036 -0.00189
O21 0.00044 -0.00065 0.00257
O22 -0.00016 -0.00061 0.00034
O23 0.00048 -0.00104 -0.00107
O24 -0.00033 0.00033 0.00079
O25 -0.00111 0.00101 0.00094
O26 0.00793 0.00106 -0.00211
O27 0.00021 -0.00116 0.00062
O28 -0.00111 -0.00186 0.00169
O29 0.00103 0.00120 0.00187
O30 -0.00076 0.00073 0.00032
O31 -0.00020 -0.00002 0.00003
O32 0.00159 -0.00084 -0.00165
O33 -0.00050 -0.00100 0.00017
O34 -0.01145 -0.00542 -0.01114
O35 0.00185 -0.00040 -0.00069
O36 0.00050 -0.00174 0.00132
Se1 -0.00556 0.00109 0.00033
Se2 0.00186 -0.00273 0.00019
Se3 0.00159 -0.00250 -0.00400
Se4 0.06527 0.01146 0.01072
Se5 -0.00041 -0.00177 -0.00314
Se6 -0.00057 0.00717 -0.00449
Se7 0.00206 0.00230 -0.00106
Se8 -0.00418 0.00045 0.00144
Se9 -0.00098 0.00162 -0.00032
Se10 0.00021 0.00111 -0.00025
Se11 -0.00592 -0.00268 -0.00301
Se12 0.00110 0.00065 -0.00052
Sr1 0.00095 0.00282 0.00021
Sr2 0.00064 -0.00023 0.00070
Sr3 0.00879 0.00383 -0.00219
Sr4 -0.00227 -0.00255 -0.00015
Ba1 0.00123 0.00169 -0.00030
Ba2 0.00529 -0.00045 0.00112
Ba3 0.00000 0.00174 -0.00214
Ba4 -0.00107 -0.00034 -0.00034
Ba5 -0.00133 0.00011 0.00056
Ba6 -0.00150 -0.00104 0.00040
Pb1 -0.00248 0.00350 -0.00420
Pb2 -0.00055 -0.00097 -0.00093

O8 moved by -0.01500 0.00000 0.00000; energy -160025.174713
O1 0.00047 0.02045 0.04193
O2 0.00246 -0.00089 -0.00006
O3 -0.00060 -0.00149 0.00015
O4 -0.00867 0.00130 -0.00112
O5 -0.00117 -0.00263 -0.00059
O6 0.00031 0.00002 0.00059
O7 -0.00136 0.00074 0.00195
O8 0.08026 -0.00844 -0.04308
O9 -0.00020 -0.00021 0.00247
O10 -0.00134 0.00001 0.00002
O11 0.00039 0.00421 0.00046
O12 -0.00060 0.00068 -0.00013
O13 -0.00768 0.00508 0.00436
O14 0.00063 -0.00041 -0.00238
O15 -0.00569 0.00351 -0.00817
O16 0.00040 -0.00015 -0.00065
O17 0.00088 -0.00119 -0.00345
O18 -0.00440 0.00115 0.00154
O19 0.00169 0.00062 -0.00367
O20 -0.00105 0.00024 0.00054
O21 0.00033 0.00013 -0.00085
O22 -0.00035 -0.00042 0.00032
O23 0.00433 -0.00147 0.00054
O24 0.00069 0.00153 -0.00092
O25 -0.00258 0.00088 0.00072
O26 -0.00751 -0.00179 0.00193
O27 0.00063 -0.00080 0.00040
O28 0.00082 -0.00281 0.00118
O29 -0.00128 -0.00056 -0.00218
O30 -0.00031 0.00039 -0.00021
O31 -0.00066 -0.00032 -0.00126
O32 -0.00041 0.00015 0.00063
O33 0.00042 0.00006 -0.00092
O34 0.00989 0.00549 0.01144
O35 0.00088 -0.00077 -0.00153
O36 0.00026 0.00022 -0.00030
Se1 0.00255 -0.00153 -0.00110
Se2 0.00111 0.00027 -0.00174
Se3 -0.00215 -0.00025 -0.00039
Se4 -0.06092 -0.01185 -0.01585
Se5 -0.00467 0.00036 0.00150
Se6 0.00131 -0.00478 0.00152
Se7 -0.00297 0.00383 0.00242
Se8 0.00690 -0.00099 0.00044
Se9 -0.00078 0.00088 0.00140
Se10 -0.00043 0.00082 0.00091
Se11 0.00619 -0.00104 0.00434
Se12 0.00132 0.00024 -0.00146
Sr1 -0.00098 -0.00294 -0.00054
Sr2 -0.00111 -0.00021 0.00003
Sr3 -0.00816 -0.00383 0.00224
Sr4 0.00292 0.00163 0.00186
Ba1 -0.00100 -0.00014 -0.00020
Ba2 -0.00459 -0.00045 -0.00019
Ba3 0.00020 -0.00054 0.00079
Ba4 0.00091 -0.00036 -0.00002
Ba5 0.00090 0.00001 -0.00041
Ba6 0.00118 0.00137 -0.00071
Pb1 0.00156 -0.00387 0.00434
Pb2 0.00083 0.00083 0.00111

O8 moved by -0.00214 0.01485 -0.00001; energy -160025.174502
O1 -0.01635 0.00267 0.02023
O2 0.00119 0.00061 0.00170
O3 0.00107 0.01039 0.00030
O4 0.00005 -0.00063 -0.00051
O5 0.00442 0.00389 0.00603
O6 -0.00408 0.00563 0.00043
O7 -0.00029 0.00124 0.00073
O8 0.01976 -0.10652 -0.08829
O9 -0.00075 0.00183 0.00099
O10 -0.00168 0.00091 0.00052
O11 0.00142 -0.00108 -0.00102
O12 0.00045 0.00151 -0.00003
O13 -0.00797 0.00180 0.00431
O14 0.00040 0.00013 0.00218
O15 -0.00056 -0.00101 -0.00139
O16 0.00043 -0.00168 0.00156
O17 0.00043 -0.00012 -0.00125
O18 -0.00014 0.00117 -0.00050
O19 -0.00147 -0.00073 -0.00430
O20 -0.00058 0.00082 0.00147
O21 0.00012 -0.00069 0.00037
O22 -0.00033 -0.00031 0.00082
O23 0.00308 -0.00217 -0.00045
O24 0.00048 0.00090 -0.00080
O25 -0.00237 0.00169 0.00159
O26 -0.00267 -0.00234 -0.00025
O27 0.00044 -0.00033 0.00017
O28 -0.00020 -0.00128 0.00258
O29 0.00078 -0.00215 -0.00162
O30 -0.00022 -0.00005 -0.00037
O31 -0.00031 0.00000 -0.00101
O32 -0.00009 0.00061 0.00153
O33 0.00107 0.00077 -0.00293
O34 -0.00311 -0.01970 -0.03083
O35 0.00085 0.00068 -0.00107
O36 -0.00057 0.00111 -0.00188
Se1 -0.00124 -0.00152 -0.00002
Se2 0.00521 -0.00718 0.00214
Se3 -0.00067 -0.00118 -0.00616
Se4 -0.00025 0.09112 0.09933
Se5 -0.00391 0.00076 0.00053
Se6 -0.00034 0.00062 -0.00076
Se7 0.00019 0.00237 -0.00219
Se8 0.00501 -0.00086 -0.00028
Se9 -0.00071 -0.00163 0.00179
Se10 -0.00054 0.00129 0.00241
Se11 0.00179 0.00395 0.00327
Se12 0.00156 -0.00042 -0.00282
Sr1 0.00114 -0.00494 -0.00030
Sr2 -0.00017 -0.00061 -0.00158
Sr3 0.00481 0.00956 -0.00461
Sr4 -0.00193 -0.00193 0.00002
Ba1 0.00062 -0.00110 -0.00049
Ba2 -0.00149 0.00313 -0.00011
Ba3 0.00066 0.00190 0.00043
Ba4 -0.00055 -0.00185 -0.00099
Ba5 -0.00065 -0.00130 0.00091
Ba6 0.00062 0.00283 -0.00137
Pb1 -0.00208 0.00894 0.00241
Pb2 0.00023 0.00048 -0.00055

O8 moved by 0.00214 -0.01485 0.00001; energy -160025.174477
O1 0.01294 -0.00244 -0.01805
O2 0.00004 -0.00188 -0.00272
O3 -0.00301 -0.00665 -0.00057
O4 -0.00015 0.00429 -0.00124
O5 -0.00570 -0.00105 -0.00242
O6 0.00291 -0.00715 0.00041
O7 -0.00036 -0.00014 0.00104
O8 -0.02015 0.10989 0.08795
O9 -0.00021 -0.00034 0.00238
O10 0.00170 -0.00089 -0.00087
O11 0.00303 -0.00093 0.00015
O12 -0.00009 -0.00121 0.00039
O13 0.00523 0.00002 -0.00427
O14 -0.00012 -0.00010 -0.00187
O15 0.00085 -0.00162 0.00181
O16 -0.00071 0.00241 -0.00106
O17 0.00043 -0.00210 -0.00445
O18 -0.00105 -0.00030 0.00114
O19 0.00082 0.00118 0.00575
O20 0.00135 -0.00093 -0.00281
O21 0.00065 0.00018 0.00144
O22 -0.00018 -0.00073 -0.00016
O23 0.00172 -0.00032 -0.00005
O24 -0.00013 0.00093 0.00070
O25 -0.00133 0.00020 0.00007
O26 0.00301 0.00165 0.00001
O27 0.00039 -0.00165 0.00087
O28 -0.00010 -0.00339 0.00029
O29 -0.00098 0.00275 0.00124
O30 -0.00088 0.00118 0.00049
O31 -0.00054 -0.00033 -0.00019
O32 0.00127 -0.00131 -0.00256
O33 -0.00118 -0.00173 0.00224
O34 0.00121 0.01952 0.03157
O35 0.00190 -0.00186 -0.00113
O36 0.00137 -0.00264 0.00294
Se1 -0.00182 0.00117 -0.00074
Se2 -0.00229 0.00472 -0.00361
Se3 0.00016 -0.00161 0.00181
Se4 0.00464 -0.09185 -0.10134
Se5 -0.00117 -0.00218 -0.00223
Se6 0.00110 0.00191 -0.00232
Se7 -0.00109 0.00376 0.00354
Se8 -0.00235 0.00024 0.00217
Se9 -0.00106 0.00416 -0.00075
Se10 0.00035 0.00066 -0.00180
Se11 -0.00158 -0.00772 -0.00176
Se12 0.00086 0.00133 0.00084
Sr1 -0.00112 0.00485 -0.00004
Sr2 -0.00030 0.00015 0.00230
Sr3 -0.00437 -0.00992 0.00496
Sr4 0.00253 0.00103 0.00170
Ba1 -0.00036 0.00269 0.00001
Ba2 0.00250 -0.00521 0.00116
Ba3 -0.00051 -0.00070 -0.00183
Ba4 0.00037 0.00117 0.00063
Ba5 0.00022 0.00139 -0.00076
Ba6 -0.00090 -0.00250 0.00106
Pb1 0.00211 -0.00940 -0.00218
Pb2 0.00005 -0.00064 0.00069

O8 moved by -0.00063 -0.00456 0.01428; energy -160025.172765
O1 -0.02861 0.01369 -0.00283
O2 -0.00022 0.00020 -0.00043
O3 -0.00073 0.00126 -0.00543
O4 -0.00045 0.00450 -0.00651
O5 0.00049 0.00403 0.00077
O6 0.00051 -0.00162 -0.00055
O7 -0.00071 0.00003 -0.00140
O8 0.04392 -0.05057 -0.37516
O9 -0.00033 -0.00256 -0.00002
O10 0.00023 0.00278 -0.00162
O11 0.00187 -0.00363 -0.00254
O12 0.00021 -0.00021 -0.00002
O13 -0.01007 0.00798 0.00281
O14 0.00065 0.00138 0.00398
O15 -0.00073 -0.00335 0.00440
O16 0.00099 0.00145 0.00158
O17 0.00066 0.00043 0.00094
O18 -0.00243 -0.00203 0.00480
O19 0.00658 -0.00244 0.01594
O20 -0.00086 0.00157 0.00290
O21 0.00061 -0.00025 0.00519
O22 -0.00073 -0.00125 0.00207
O23 0.00212 -0.00116 0.00386
O24 -0.00124 -0.00367 0.00627
O25 -0.00292 0.00196 0.00196
O26 0.00085 0.00122 -0.00419
O27 -0.00039 -0.00255 0.00190
O28 -0.00004 -0.00073 0.00296
O29 0.00160 -0.00058 -0.00339
O30 -0.00198 -0.00097 0.00105
O31 0.00014 -0.00054 0.00059
O32 -0.00062 0.00123 0.00237
O33 -0.00047 -0.00107 -0.00107
O34 -0.00546 -0.01799 0.04333
O35 0.00204 -0.00042 -0.00081
O36 0.00119 -0.00202 0.00023
Se1 -0.00190 0.00146 0.00147
Se2 0.00075 0.00100 0.00150
Se3 -0.00030 -0.00373 -0.00335
Se4 0.00226 0.06959 0.30903
Se5 -0.00118 0.00066 -0.01146
Se6 0.00193 0.00304 -0.00632
Se7 0.00073 0.00071 -0.00487
Se8 0.00543 -0.00503 0.00085
Se9 -0.00162 0.00183 -0.00017
Se10 0.00178 0.00493 -0.00110
Se11 -0.00055 -0.00615 0.00811
Se12 0.00237 0.00011 -0.00401
Sr1 0.00095 -0.00519 0.00207
Sr2 -0.00037 -0.00261 -0.00329
Sr3 -0.00261 -0.00276 0.00548
Sr4 -0.00257 -0.00327 0.00208
Ba1 -0.00017 0.00324 -0.00151
Ba2 0.00072 -0.00866 0.00990
Ba3 -0.00503 0.00332 -0.00878
Ba4 -0.00059 -0.00016 -0.00261
Ba5 0.00062 0.00044 0.00234
Ba6 0.00698 0.00202 -0.00589
Pb1 -0.01379 0.00165 0.00987
Pb2 0.00045 -0.00056 -0.00328

O8 moved by 0.00063 0.00456 -0.01428; energy -160025.172851
O1 0.02500 -0.01315 0.00435
O2 0.00147 -0.00145 -0.00053
O3 -0.00128 0.00228 0.00510
O4 0.00027 -0.00087 0.00477
O5 -0.00166 -0.00113 0.00297
O6 -0.00172 0.00026 0.00140
O7 0.00006 0.00107 0.00316
O8 -0.04301 0.04228 0.35282
O9 -0.00065 0.00411 0.00347
O10 -0.00026 -0.00279 0.00133
O11 0.00257 0.00163 0.00165
O12 0.00016 0.00053 0.00039
O13 0.00732 -0.00622 -0.00267
O14 -0.00036 -0.00132 -0.00363
O15 0.00105 0.00067 -0.00396
O16 -0.00128 -0.00078 -0.00105
O17 0.00021 -0.00264 -0.00660
O18 0.00128 0.00293 -0.00419
O19 -0.00735 0.00301 -0.01468
O20 0.00162 -0.00167 -0.00420
O21 0.00017 -0.00028 -0.00338
O22 0.00021 0.00022 -0.00140
O23 0.00270 -0.00134 -0.00437
O24 0.00159 0.00552 -0.00638
O25 -0.00078 -0.00007 -0.00030
O26 -0.00060 -0.00194 0.00392
O27 0.00121 0.00054 -0.00087
O28 -0.00026 -0.00391 -0.00008
O29 -0.00181 0.00116 0.00294
O30 0.00087 0.00206 -0.00094
O31 -0.00098 0.00019 -0.00183
O32 0.00179 -0.00191 -0.00338
O33 0.00039 0.00012 0.00026
O34 0.00354 0.01743 -0.04096
O35 0.00071 -0.00074 -0.00141
O36 -0.00041 0.00051 0.00075
Se1 -0.00114 -0.00183 -0.00223
Se2 0.00223 -0.00347 -0.00308
Se3 -0.00021 0.00098 -0.00110
Se4 0.00073 -0.06054 -0.28898
Se5 -0.00391 -0.00204 0.00976
Se6 -0.00119 -0.00048 0.00322
Se7 -0.00161 0.00536 0.00616
Se8 -0.00273 0.00443 0.00097
Se9 -0.00016 0.00067 0.00127
Se10 -0.00195 -0.00289 0.00180
Se11 0.00089 0.00242 -0.00652
Se12 0.00006 0.00079 0.00201
Sr1 -0.00095 0.00503 -0.00237
Sr2 -0.00011 0.00217 0.00398
Sr3 0.00373 0.00306 -0.00575
Sr4 0.00315 0.00234 -0.00033
Ba1 0.00042 -0.00170 0.00099
Ba2 0.00001 0.00760 -0.00896
Ba3 0.00507 -0.00210 0.00733
Ba4 0.00041 -0.00055 0.00221
Ba5 -0.00103 -0.00035 -0.00215
Ba6 -0.00713 -0.00171 0.00556
Pb1 0.01383 -0.00195 -0.00969
Pb2 -0.00015 0.00042 0.00341

O9 moved by 0.01500 0.00000 0.00000; energy -160025.174691
O1 -0.00166 0.00032 0.00095
O2 0.00266 -0.00315 -0.00036
O3 -0.01178 -0.00304 -0.00813
O4 -0.00007 0.00069 -0.00017
O5 0.00021 0.00135 0.00127
O6 -0.00397 -0.02153 -0.03826
O7 0.00032 0.00179 0.00279
O8 -0.00032 0.00010 0.00058
O9 -0.08233 0.01349 0.03324
O10 -0.00082 0.00136 -0.00032
O11 0.00981 -0.00055 -0.00051
O12 0.00516 0.00098 -0.00004
O13 -0.00199 0.00038 0.00003
O14 -0.00159 0.00007 -0.00062
O15 0.00114 -0.00189 0.00032
O16 0.00066 0.00036 0.00051
O17 -0.00148 -0.00192 0.00010
O18 0.00510 -0.00371 -0.00454
O19 0.00204 0.00605 0.00383
O20 0.00010 0.00099 -0.00083
O21 0.00156 -0.00080 -0.00031
O22 0.00255 -0.00236 0.00315
O23 0.00053 -0.00074 -0.00045
O24 -0.00019 0.00170 0.00139
O25 0.00075 0.00134 -0.00064
O26 0.00064 -0.00013 -0.00012
O27 0.00058 -0.00083 0.00036
O28 -0.00051 -0.00266 0.00202
O29 -0.00004 0.00033 0.00025
O30 0.00038 0.00049 0.00014
O31 -0.00087 -0.00024 -0.00043
O32 0.00093 -0.00062 -0.00027
O33 0.00120 -0.00124 -0.00178
O34 -0.00102 -0.00032 0.00021
O35 0.00079 -0.00029 0.00063
O36 -0.00038 -0.00047 0.00081
Se1 -0.00560 -0.00263 -0.00433
Se2 0.06131 0.01215 0.01966
Se3 -0.00288 -0.00073 -0.00178
Se4 0.00255 0.00039 -0.00139
Se5 -0.00093 -0.00220 -0.00306
Se6 -0.00413 0.00281 -0.00106
Se7 0.00115 0.00236 -0.00121
Se8 0.00152 -0.00122 0.00093
Se9 0.00132 0.00095 -0.00065
Se10 -0.00036 0.00114 0.00110
Se11 -0.00010 -0.00138 0.00013
Se12 -0.00027 0.00285 -0.00177
Sr1 -0.00190 -0.00185 0.00114
Sr2 0.00046 0.00012 0.00026
Sr3 0.00620 -0.00284 0.00071
Sr4 0.00067 0.00024 0.00025
Ba1 0.00804 -0.00024 -0.00008
Ba2 0.00106 0.00250 0.00073
Ba3 0.00119 0.00083 -0.00043
Ba4 0.00843 0.00386 -0.00353
Ba5 -0.00229 -0.00166 -0.00078
Ba6 -0.00082 0.00001 -0.00075
Pb1 -0.00193 -0.00027 0.00117
Pb2 -0.00076 -0.00046 -0.00007

O9 moved by -0.01500 0.00000 0.00000; energy -160025.174701
O1 -0.00166 0.00004 0.00076
O2 -0.00141 0.00193 -0.00060
O3 0.00988 0.00688 0.00749
O4 -0.00005 0.00296 -0.00157
O5 -0.00141 0.00152 0.00241
O6 0.00257 0.02058 0.03978
O7 -0.00103 -0.00063 -0.00095
O8 0.00026 0.00073 0.00046
O9 0.08233 -0.01207 -0.02707
O10 0.00078 -0.00140 0.00003
O11 -0.00527 -0.00143 -0.00031
O12 -0.00474 -0.00066 0.00045
O13 -0.00083 0.00145 0.00008
O14 0.00186 -0.00003 0.00093
O15 -0.00089 -0.00075 0.00005
O16 -0.00093 0.00036 0.00000
O17 0.00236 -0.00027 -0.00582
O18 -0.00627 0.00453 0.00510
O19 -0.00266 -0.00566 -0.00237
O20 0.00065 -0.00108 -0.00046
O21 -0.00079 0.00026 0.00208
O22 -0.00310 0.00137 -0.00257
O23 0.00430 -0.00177 -0.00005
O24 0.00054 0.00010 -0.00150
O25 -0.00446 0.00059 0.00228
O26 -0.00033 -0.00058 -0.00013
O27 0.00025 -0.00114 0.00066
O28 0.00024 -0.00196 0.00081
O29 -0.00016 0.00025 -0.00065
O30 -0.00147 0.00061 -0.00003
O31 0.00002 -0.00011 -0.00082
O32 0.00025 -0.00006 -0.00078
O33 -0.00128 0.00028 0.00101
O34 -0.00072 0.00016 0.00034
O35 0.00195 -0.00089 -0.00289
O36 0.00116 -0.00107 0.00019
Se1 0.00263 0.00222 0.00343
Se2 -0.05834 -0.01553 -0.02341
Se3 0.00237 -0.00209 -0.00263
Se4 0.00179 -0.00006 -0.00150
Se5 -0.00417 0.00084 0.00136
Se6 0.00492 -0.00027 -0.00199
Se7 -0.00202 0.00372 0.00259
Se8 0.00118 0.00063 0.00090
Se9 -0.00311 0.00158 0.00176
Se10 0.00016 0.00084 -0.00042
Se11 0.00033 -0.00235 0.00139
Se12 0.00270 -0.00201 -0.00018
Sr1 0.00182 0.00167 -0.00143
Sr2 -0.00094 -0.00058 0.00044
Sr3 -0.00595 0.00245 -0.00024
Sr4 -0.00001 -0.00121 0.00155
Ba1 -0.00900 0.00200 -0.00085
Ba2 -0.00038 -0.00334 0.00026
Ba3 -0.00107 0.00041 -0.00097
Ba4 -0.00841 -0.00432 0.00284
Ba5 0.00192 0.00177 0.00094
Ba6 0.00059 0.00034 0.00043
Pb1 0.00197 -0.00009 -0.00085
Pb2 0.00107 0.00031 0.00023

O9 moved by -0.00214 0.01485 -0.00001; energy -160025.174401
O1 -0.00160 -0.00057 0.00017
O2 -0.00061 0.00020 -0.00106
O3 -0.00439 -0.02330 -0.03016
O4 -0.00100 0.00366 -0.00351
O5 -0.00077 0.00240 0.00160
O6 -0.01618 0.00089 0.01816
O7 0.00065 -0.00213 -0.00100
O8 0.00096 0.00167 -0.00250
O9 0.02371 -0.11989 -0.10691
O10 0.00144 0.00686 -0.00120
O11 -0.00033 -0.00289 -0.00155
O12 0.00005 -0.00271 0.00044
O13 -0.00484 0.00736 0.00006
O14 0.00047 -0.00086 -0.00033
O15 -0.00136 0.00013 0.00041
O16 0.00017 0.00194 0.00002
O17 -0.00012 -0.00168 -0.00549
O18 -0.00837 0.00124 0.00585
O19 0.00575 0.00463 0.00490
O20 0.00008 0.00093 -0.00087
O21 -0.00058 0.00117 0.00326
O22 0.00002 -0.00110 -0.00029
O23 0.00266 0.00027 0.00196
O24 0.00077 -0.00077 0.00152
O25 -0.00106 0.00182 -0.00001
O26 -0.00026 0.00108 -0.00045
O27 0.00037 -0.00091 0.00122
O28 0.00015 -0.00265 0.00074
O29 -0.00003 0.00034 -0.00081
O30 -0.00106 0.00138 0.00113
O31 -0.00028 0.00083 0.00126
O32 0.00031 -0.00085 -0.00066
O33 -0.00075 0.00078 0.00206
O34 -0.00097 0.00038 0.00003
O35 0.00175 -0.00048 0.00130
O36 0.00028 0.00049 0.00183
Se1 -0.00043 0.00641 0.00288
Se2 0.00046 0.10992 0.12042
Se3 0.00054 -0.00265 -0.00175
Se4 0.00222 0.00083 0.00114
Se5 -0.00279 -0.00110 -0.00500
Se6 0.00417 -0.00018 -0.00272
Se7 -0.00103 0.00422 0.00192
Se8 0.00478 -0.00582 0.00312
Se9 -0.00036 0.00050 -0.00291
Se10 0.00026 0.00007 -0.00199
Se11 0.00038 -0.00449 0.00219
Se12 0.00061 0.00059 -0.00067
Sr1 0.00156 0.00315 -0.00192
Sr2 0.00011 -0.00202 -0.00005
Sr3 -0.00098 0.00357 0.00074
Sr4 0.00060 0.00092 0.00160
Ba1 -0.00643 0.00833 -0.00033
Ba2 0.00147 -0.00597 0.00060
Ba3 0.00013 0.00011 -0.00311
Ba4 0.00385 0.00961 -0.00481
Ba5 -0.00273 -0.00209 -0.00053
Ba6 -0.00006 0.00061 -0.00070
Pb1 -0.00084 -0.00220 0.00201
Pb2 -0.00054 -0.00200 -0.00120

O9 moved by 0.00214 -0.01485 0.00001; energy -160025.174363
O1 -0.00174 0.00095 0.00154
O2 0.00187 -0.00148 0.00009
O3 0.00225 0.02686 0.02991
O4 0.00092 -0.00002 0.00181
O5 -0.00042 0.00045 0.00206
O6 0.01495 -0.00240 -0.01692
O7 -0.00130 0.00325 0.00278
O8 -0.00106 -0.00087 0.00359
O9 -0.02504 0.12407 0.10773
O10 -0.00142 -0.00681 0.00092
O11 0.00480 0.00094 0.00068
O12 0.00032 0.00305 -0.00008
O13 0.00206 -0.00567 0.00005
O14 -0.00020 0.00091 0.00066
O15 0.00166 -0.00274 -0.00005
O16 -0.00044 -0.00125 0.00050
O17 0.00098 -0.00053 -0.00018
O18 0.00728 -0.00036 -0.00528
O19 -0.00646 -0.00420 -0.00346
O20 0.00068 -0.00105 -0.00047
O21 0.00136 -0.00171 -0.00149
O22 -0.00052 0.00007 0.00098
O23 0.00212 -0.00278 -0.00249
O24 -0.00044 0.00261 -0.00163
O25 -0.00264 0.00007 0.00168
O26 0.00058 -0.00181 0.00021
O27 0.00046 -0.00108 -0.00020
O28 -0.00044 -0.00199 0.00212
O29 -0.00016 0.00026 0.00043
O30 -0.00003 -0.00029 -0.00102
O31 -0.00057 -0.00118 -0.00251
O32 0.00086 0.00017 -0.00034
O33 0.00067 -0.00174 -0.00285
O34 -0.00078 -0.00055 0.00054
O35 0.00099 -0.00069 -0.00354
O36 0.00050 -0.00202 -0.00082
Se1 -0.00262 -0.00683 -0.00364
Se2 0.00249 -0.11316 -0.11954
Se3 -0.00109 -0.00010 -0.00266
Se4 0.00216 -0.00048 -0.00408
Se5 -0.00227 -0.00030 0.00332
Se6 -0.00344 0.00268 -0.00032
Se7 0.00015 0.00185 -0.00060
Se8 -0.00214 0.00526 -0.00123
Se9 -0.00142 0.00201 0.00402
Se10 -0.00046 0.00191 0.00267
Se11 -0.00016 0.00080 -0.00070
Se12 0.00183 0.00031 -0.00133
Sr1 -0.00161 -0.00333 0.00165
Sr2 -0.00057 0.00158 0.00077
Sr3 0.00163 -0.00549 -0.00025
Sr4 0.00003 -0.00189 0.00016
Ba1 0.00660 -0.00686 -0.00027
Ba2 -0.00076 0.00516 0.00038
Ba3 -0.00002 0.00112 0.00171
Ba4 -0.00386 -0.01028 0.00423
Ba5 0.00233 0.00222 0.00071
Ba6 -0.00017 -0.00028 0.00036
Pb1 0.00089 0.00179 -0.00170
Pb2 0.00082 0.00187 0.00137

O9 moved by -0.00063 -0.00456 0.01428; energy -160025.172973
O1 -0.00338 -0.00157 0.00118
O2 0.00057 -0.00218 -0.00211
O3 -0.00139 -0.01007 0.04606
O4 0.00107 0.00009 -0.00136
O5 -0.00114 0.00074 -0.00065
O6 -0.02422 0.01082 -0.00228
O7 0.00150 -0.00003 -0.00194
O8 -0.00104 -0.00073 -0.00060
O9 0.02821 -0.06716 -0.35263
O10 0.00039 -0.00121 -0.00441
O11 0.00181 -0.00079 -0.00287
O12 -0.00022 0.00300 -0.00507
O13 -0.00017 0.00035 -0.00090
O14 0.00077 -0.00009 0.00460
O15 -0.00026 0.00155 -0.00185
O16 -0.00002 -0.00006 0.00023
O17 0.00355 -0.00297 0.00683
O18 -0.01031 0.00766 0.00407
O19 0.00145 0.00341 -0.00149
O20 0.00065 -0.00307 -0.00168
O21 -0.00079 0.00166 0.00408
O22 -0.00206 -0.00210 0.00358
O23 0.00158 -0.00011 0.00001
O24 0.00164 0.00339 0.00199
O25 -0.00393 -0.00150 0.00533
O26 0.00095 -0.00023 -0.00014
O27 0.00000 -0.00198 0.00218
O28 -0.00155 -0.00652 0.00809
O29 0.00035 -0.00023 0.00108
O30 -0.00153 0.00121 0.00152
O31 0.00014 0.00115 0.00311
O32 0.00066 -0.00026 0.00330
O33 -0.00105 0.00126 0.00282
O34 -0.00199 -0.00226 0.00174
O35 0.00221 0.00110 0.00284
O36 0.00047 0.00068 0.00209
Se1 -0.00134 -0.00445 0.00641
Se2 0.00382 0.07840 0.29113
Se3 -0.00002 0.00014 -0.00013
Se4 0.00485 0.00587 -0.00310
Se5 -0.00291 -0.00418 -0.00121
Se6 0.00509 -0.00352 -0.00105
Se7 -0.00061 0.00548 -0.00953
Se8 0.00037 0.00125 0.00253
Se9 -0.00021 -0.00105 -0.00482
Se10 0.00070 0.00061 -0.00301
Se11 -0.00064 -0.00080 -0.00017
Se12 0.00301 0.00212 -0.00542
Sr1 0.00673 0.00185 -0.00563
Sr2 -0.00044 0.00134 -0.00089
Sr3 0.00074 -0.00908 0.00943
Sr4 -0.00561 0.00204 -0.00724
Ba1 -0.00421 0.00108 0.00646
Ba2 0.00106 -0.00511 0.00304
Ba3 -0.00007 -0.00142 -0.00497
Ba4 -0.00094 -0.00142 0.00256
Ba5 -0.00267 -0.00239 0.00129
Ba6 0.00013 -0.00016 -0.00309
Pb1 0.00092 0.00005 0.00379
Pb2 -0.00069 0.00039 -0.00312

O9 moved by 0.00063 0.00456 -0.01428; energy -160025.173017
O1 0.00002 0.00191 0.00051
O2 0.00069 0.00092 0.00115
O3 -0.00065 0.01353 -0.04452
O4 -0.00116 0.00358 -0.00042
O5 -0.00006 0.00213 0.00432
O6 0.02285 -0.01205 0.00299
O7 -0.00217 0.00113 0.00365
O8 0.00097 0.00154 0.00158
O9 -0.02831 0.05890 0.33489
O10 -0.00042 0.00119 0.00412
O11 0.00257 -0.00118 0.00198
O12 0.00055 -0.00271 0.00546
O13 -0.00267 0.00152 0.00102
O14 -0.00050 0.00012 -0.00428
O15 0.00051 -0.00418 0.00224
O16 -0.00024 0.00077 0.00030
O17 -0.00274 0.00080 -0.01259
O18 0.00920 -0.00686 -0.00341
O19 -0.00203 -0.00291 0.00305
O20 0.00010 0.00301 0.00041
O21 0.00157 -0.00218 -0.00228
O22 0.00159 0.00104 -0.00289
O23 0.00323 -0.00240 -0.00049
O24 -0.00132 -0.00161 -0.00208
O25 0.00026 0.00343 -0.00371
O26 -0.00064 -0.00048 -0.00012
O27 0.00083 0.00001 -0.00115
O28 0.00124 0.00190 -0.00522
O29 -0.00054 0.00080 -0.00150
O30 0.00043 -0.00010 -0.00141
O31 -0.00099 -0.00149 -0.00433
O32 0.00052 -0.00043 -0.00432
O33 0.00097 -0.00222 -0.00359
O34 0.00022 0.00206 -0.00118
O35 0.00054 -0.00224 -0.00505
O36 0.00032 -0.00219 -0.00109
Se1 -0.00160 0.00411 -0.00712
Se2 -0.00212 -0.07155 -0.27256
Se3 -0.00052 -0.00292 -0.00428
Se4 -0.00044 -0.00544 0.00026
Se5 -0.00216 0.00283 -0.00055
Se6 -0.00431 0.00602 -0.00205
Se7 -0.00026 0.00064 0.01089
Se8 0.00234 -0.00186 -0.00073
Se9 -0.00156 0.00352 0.00590
Se10 -0.00089 0.00137 0.00368
Se11 0.00086 -0.00293 0.00171
Se12 -0.00060 -0.00121 0.00343
Sr1 -0.00668 -0.00204 0.00537
Sr2 -0.00003 -0.00183 0.00157
Sr3 -0.00043 0.00856 -0.00901
Sr4 0.00613 -0.00299 0.00898
Ba1 0.00444 0.00053 -0.00705
Ba2 -0.00037 0.00426 -0.00203
Ba3 0.00017 0.00267 0.00354
Ba4 0.00126 0.00122 -0.00348
Ba5 0.00226 0.00252 -0.00110
Ba6 -0.00035 0.00051 0.00275
Pb1 -0.00086 -0.00049 -0.00343
Pb2 0.00097 -0.00056 0.00325

O10 moved by 0.01500 0.00000 0.00000; energy -160025.174780
O1 -0.00044 0.00006 0.00135
O2 0.00730 -0.00144 0.00117
O3 -0.00117 0.00339 -0.00104
O4 -0.00129 0.00168 -0.00058
O5 0.00443 0.00217 0.00171
O6 -0.00071 0.00297 -0.00133
O7 -0.00044 -0.00041 0.00128
O8 0.00128 -0.00110 0.00034
O9 -0.00128 0.00208 0.00250
O10 -0.07093 -0.02952 0.01337
O11 0.00314 -0.00113 -0.00014
O12 0.00135 -0.00321 0.00054
O13 -0.01562 -0.03845 0.01252
O14 -0.00089 0.00002 -0.00052
O15 0.00041 0.00291 -0.00198
O16 0.00118 0.00088 -0.00004
O17 0.00008 -0.00054 -0.00113
O18 -0.00182 0.00027 0.00033
O19 0.00045 0.00052 0.00047
O20 -0.00991 -0.00409 -0.00611
O21 0.00024 -0.00047 -0.00015
O22 0.00022 -0.00041 0.00017
O23 0.00348 -0.00178 0.00041
O24 0.00050 0.00097 0.00001
O25 -0.00139 0.00075 0.00033
O26 -0.00135 0.00118 0.00102
O27 0.00082 -0.00107 0.00034
O28 -0.00024 -0.00244 0.00141
O29 -0.00086 0.00004 -0.00032
O30 0.00130 0.00098 0.00164
O31 -0.00093 0.00007 -0.00202
O32 0.00080 -0.00041 -0.00089
O33 0.00276 0.00028 -0.00200
O34 -0.00037 -0.00134 -0.00097
O35 -0.00040 -0.00068 -0.00105
O36 -0.00077 0.00069 -0.00227
Se1 -0.00112 0.00210 -0.00167
Se2 0.00413 -0.00530 0.00057
Se3 -0.00552 -0.00095 -0.00079
Se4 0.00141 0.00133 -0.00097
Se5 -0.00356 -0.00065 -0.00067
Se6 0.00119 0.00084 0.00005
Se7 0.00048 0.00289 0.00015
Se8 0.07834 0.06927 -0.02413
Se9 0.00003 -0.00074 0.00247
Se10 -0.00172 0.00161 0.00125
Se11 0.00390 -0.00169 -0.00007
Se12 0.00052 0.00062 -0.00049
Sr1 -0.00132 -0.00043 0.00035
Sr2 -0.00068 0.00058 -0.00243
Sr3 0.00118 0.00123 -0.00003
Sr4 0.00107 -0.00028 0.00127
Ba1 -0.00261 -0.00094 -0.00145
Ba2 -0.00485 0.00019 0.00368
Ba3 0.00060 0.00076 0.00005
Ba4 0.00540 0.00007 -0.00139
Ba5 0.00840 -0.00133 0.00548
Ba6 -0.00069 -0.00023 -0.00008
Pb1 -0.00307 -0.00205 -0.00122
Pb2 -0.00047 -0.00031 0.00167

O10 moved by -0.01500 0.00000 0.00000; energy -160025.174774
O1 -0.00292 0.00028 0.00035
O2 -0.00606 0.00020 -0.00218
O3 -0.00084 0.00017 0.00070
O4 0.00120 0.00196 -0.00117
O5 -0.00559 0.00073 0.00189
O6 -0.00050 -0.00440 0.00217
O7 -0.00021 0.00150 0.00047
O8 -0.00136 0.00194 0.00067
O9 0.00031 -0.00058 0.00087
O10 0.07224 0.03061 -0.01512
O11 0.00131 -0.00086 -0.00075
O12 -0.00098 0.00349 -0.00019
O13 0.01266 0.04071 -0.01257
O14 0.00117 0.00002 0.00086
O15 -0.00017 -0.00560 0.00237
O16 -0.00146 -0.00010 0.00053
O17 0.00081 -0.00166 -0.00454
O18 0.00065 0.00060 0.00031
O19 -0.00107 -0.00008 0.00100
O20 0.01060 0.00396 0.00518
O21 0.00053 -0.00005 0.00196
O22 -0.00074 -0.00063 0.00050
O23 0.00135 -0.00074 -0.00089
O24 -0.00016 0.00085 -0.00009
O25 -0.00234 0.00116 0.00134
O26 0.00165 -0.00188 -0.00128
O27 0.00000 -0.00093 0.00072
O28 -0.00006 -0.00221 0.00148
O29 0.00067 0.00054 -0.00008
O30 -0.00242 0.00012 -0.00147
O31 0.00009 -0.00041 0.00085
O32 0.00037 -0.00027 -0.00010
O33 -0.00286 -0.00124 0.00130
O34 -0.00139 0.00120 0.00156
O35 0.00314 -0.00049 -0.00113
O36 0.00156 -0.00222 0.00333
Se1 -0.00193 -0.00245 0.00093
Se2 -0.00112 0.00289 -0.00205
Se3 0.00501 -0.00191 -0.00352
Se4 0.00299 -0.00096 -0.00192
Se5 -0.00154 -0.00072 -0.00103
Se6 -0.00045 0.00169 -0.00315
Se7 -0.00136 0.00322 0.00115
Se8 -0.07673 -0.07128 0.02657
Se9 -0.00179 0.00325 -0.00146
Se10 0.00154 0.00036 -0.00066
Se11 -0.00367 -0.00203 0.00159
Se12 0.00193 0.00027 -0.00151
Sr1 0.00133 0.00028 -0.00068
Sr2 0.00014 -0.00107 0.00312
Sr3 -0.00092 -0.00151 0.00059
Sr4 -0.00050 -0.00066 0.00044
Ba1 0.00287 0.00254 0.00098
Ba2 0.00512 -0.00097 -0.00248
Ba3 -0.00049 0.00047 -0.00150
Ba4 -0.00557 -0.00086 0.00098
Ba5 -0.00856 0.00132 -0.00491
Ba6 0.00047 0.00057 -0.00028
Pb1 0.00317 0.00164 0.00159
Pb2 0.00084 0.00021 -0.00164

O10 moved by -0.00214 0.01485 -0.00001; energy -160025.172897
O1 -0.00167 0.00171 0.00210
O2 0.00010 -0.00347 0.00001
O3 0.00197 0.01044 -0.00284
O4 0.00036 0.00419 0.00092
O5 -0.00096 -0.00100 0.00388
O6 0.00396 0.00044 -0.00077
O7 -0.00127 0.00253 0.00014
O8 -0.00026 0.00151 0.00374
O9 0.00098 0.00755 0.00265
O10 -0.02149 -0.33226 0.14961
O11 -0.00031 0.00280 -0.00041
O12 -0.00354 0.00648 -0.00056
O13 -0.02849 0.02800 -0.01136
O14 0.00148 0.00065 0.00212
O15 0.00266 0.00918 -0.00464
O16 -0.00004 -0.00267 0.00087
O17 0.00126 -0.00276 -0.00097
O18 -0.00385 0.00457 0.00007
O19 -0.00028 0.00197 0.00092
O20 -0.00158 -0.02080 -0.02675
O21 0.00009 0.00020 -0.00068
O22 -0.00153 -0.00058 0.00151
O23 -0.00059 0.00106 -0.00243
O24 0.00019 0.00305 -0.00045
O25 -0.00119 -0.00161 0.00112
O26 0.00141 -0.00167 0.00159
O27 0.00041 -0.00051 -0.00127
O28 -0.00011 -0.00285 0.00086
O29 0.00033 0.00153 0.00155
O30 -0.00044 0.00038 -0.00393
O31 -0.00095 -0.00030 -0.00526
O32 0.00075 -0.00015 -0.00103
O33 -0.00228 -0.00161 -0.00225
O34 -0.00075 0.00010 0.00068
O35 0.00189 -0.00098 -0.00446
O36 0.00200 -0.00135 -0.00241
Se1 0.00048 -0.00742 0.00155
Se2 -0.00478 -0.00908 0.00081
Se3 0.00004 0.00420 -0.00440
Se4 0.00180 -0.00198 -0.00373
Se5 -0.00054 -0.00306 -0.00053
Se6 0.00353 -0.00335 0.00200
Se7 -0.00102 0.00329 -0.00004
Se8 0.05553 0.30550 -0.10708
Se9 -0.00206 0.00146 0.00583
Se10 -0.00004 0.00079 0.00301
Se11 -0.00125 -0.00216 -0.00249
Se12 0.00101 0.00209 -0.00150
Sr1 -0.00095 -0.00127 0.00206
Sr2 0.00492 0.00364 0.00650
Sr3 0.00252 -0.01204 -0.00210
Sr4 0.00131 -0.00229 0.00242
Ba1 -0.00252 -0.00119 -0.00345
Ba2 -0.00286 0.01045 -0.00112
Ba3 0.00046 -0.00014 0.00015
Ba4 0.00175 0.00034 -0.01042
Ba5 0.00341 0.00540 0.00514
Ba6 -0.00076 -0.00023 -0.00023
Pb1 -0.00369 -0.00446 -0.00276
Pb2 -0.00452 -0.00228 0.00848

O10 moved by 0.00214 -0.01485 0.00001; energy -160025.173002
O1 -0.00168 -0.00137 -0.00039
O2 0.00117 0.00221 -0.00096
O3 -0.00400 -0.00694 0.00254
O4 -0.00045 -0.00058 -0.00263
O5 -0.00026 0.00384 -0.00016
O6 -0.00523 -0.00183 0.00163
O7 0.00063 -0.00141 0.00164
O8 0.00018 -0.00072 -0.00268
O9 -0.00198 -0.00613 0.00077
O10 0.01780 0.31048 -0.13608
O11 0.00475 -0.00478 -0.00046
O12 0.00397 -0.00619 0.00093
O13 0.02510 -0.02520 0.01098
O14 -0.00123 -0.00062 -0.00181
O15 -0.00236 -0.01175 0.00500
O16 -0.00022 0.00333 -0.00034
O17 -0.00040 0.00056 -0.00470
O18 0.00266 -0.00369 0.00056
O19 -0.00035 -0.00152 0.00055
O20 0.00225 0.02018 0.02529
O21 0.00069 -0.00072 0.00245
O22 0.00103 -0.00045 -0.00084
O23 0.00537 -0.00355 0.00190
O24 0.00016 -0.00122 0.00035
O25 -0.00250 0.00352 0.00053
O26 -0.00110 0.00090 -0.00188
O27 0.00041 -0.00146 0.00229
O28 -0.00018 -0.00180 0.00201
O29 -0.00052 -0.00097 -0.00198
O30 -0.00067 0.00071 0.00404
O31 0.00010 -0.00003 0.00401
O32 0.00042 -0.00054 0.00002
O33 0.00218 0.00067 0.00146
O34 -0.00101 -0.00032 -0.00012
O35 0.00085 -0.00016 0.00224
O36 -0.00120 -0.00012 0.00335
Se1 -0.00352 0.00708 -0.00234
Se2 0.00782 0.00666 -0.00240
Se3 -0.00058 -0.00693 -0.00007
Se4 0.00258 0.00242 0.00082
Se5 -0.00453 0.00167 -0.00116
Se6 -0.00278 0.00588 -0.00506
Se7 0.00016 0.00282 0.00135
Se8 -0.04845 -0.28444 0.09588
Se9 0.00029 0.00097 -0.00473
Se10 -0.00014 0.00118 -0.00232
Se11 0.00145 -0.00144 0.00404
Se12 0.00142 -0.00120 -0.00050
Sr1 0.00097 0.00109 -0.00239
Sr2 -0.00538 -0.00405 -0.00579
Sr3 -0.00224 0.01166 0.00261
Sr4 -0.00075 0.00135 -0.00070
Ba1 0.00278 0.00273 0.00295
Ba2 0.00337 -0.01132 0.00219
Ba3 -0.00035 0.00138 -0.00155
Ba4 -0.00184 -0.00126 0.00984
Ba5 -0.00375 -0.00538 -0.00487
Ba6 0.00054 0.00058 -0.00009
Pb1 0.00371 0.00408 0.00305
Pb2 0.00480 0.00213 -0.00832

O10 moved by -0.00063 -0.00456 0.01428; energy -160025.173448
O1 -0.00210 -0.00039 0.00032
O2 0.00082 0.00033 -0.00278
O3 -0.00351 -0.00498 0.00130
O4 0.00023 0.00274 -0.00315
O5 -0.00104 0.00239 -0.00401
O6 -0.00341 -0.00327 0.00026
O7 0.00064 -0.00229 0.00009
O8 -0.00025 0.00084 -0.00174
O9 -0.00104 -0.00250 -0.00330
O10 0.02427 0.23219 -0.18403
O11 0.00365 -0.00276 -0.00106
O12 0.00165 -0.00205 -0.00239
O13 0.01891 -0.01418 -0.00308
O14 0.00016 0.00032 0.00138
O15 -0.00173 -0.00688 0.00178
O16 -0.00056 0.00168 -0.00131
O17 0.00158 0.00108 -0.00090
O18 0.00046 0.00060 0.00023
O19 -0.00015 -0.00063 -0.00018
O20 -0.01113 -0.02394 0.04159
O21 0.00064 -0.00102 0.00244
O22 -0.00117 -0.00037 0.00057
O23 0.00412 -0.00293 0.00111
O24 0.00019 -0.00013 0.00041
O25 -0.00385 0.00236 0.00227
O26 -0.00029 0.00377 -0.00053
O27 -0.00010 -0.00271 0.00342
O28 -0.00019 -0.00333 0.00337
O29 0.00009 0.00118 0.00131
O30 -0.00139 0.00031 0.00642
O31 0.00059 -0.00075 0.00711
O32 0.00036 0.00013 0.00157
O33 0.00313 -0.00023 0.00398
O34 -0.00123 0.00084 0.00098
O35 0.00155 -0.00143 0.00334
O36 -0.00276 -0.00396 0.00838
Se1 -0.00332 0.00283 0.00118
Se2 0.00557 0.00584 0.00338
Se3 0.00042 -0.00225 0.00398
Se4 0.00310 0.00043 -0.00048
Se5 -0.00359 0.00106 -0.00073
Se6 -0.00016 0.00313 -0.00356
Se7 -0.00029 0.00312 -0.00167
Se8 -0.03963 -0.18646 0.12632
Se9 0.00046 0.00552 -0.00811
Se10 0.00026 0.00145 -0.00503
Se11 0.00089 -0.00645 0.00196
Se12 0.00298 -0.00063 -0.00250
Sr1 0.00065 0.00150 -0.00244
Sr2 -0.00679 -0.00057 -0.00527
Sr3 -0.00135 0.00677 0.00299
Sr4 -0.00029 0.00044 -0.00203
Ba1 0.00112 0.00092 0.00308
Ba2 0.00593 -0.00612 0.00547
Ba3 -0.00010 0.00024 -0.00339
Ba4 -0.00102 -0.00505 0.00786
Ba5 -0.00090 -0.00222 0.00398
Ba6 -0.00025 -0.00048 -0.00219
Pb1 0.00179 0.00119 0.00368
Pb2 0.00736 0.00572 -0.01166

O10 moved by 0.00063 0.00456 -0.01428; energy -160025.173396
O1 -0.00125 0.00073 0.00138
O2 0.00044 -0.00160 0.00180
O3 0.00148 0.00850 -0.00163
O4 -0.00032 0.00091 0.00139
O5 -0.00022 0.00048 0.00763
O6 0.00217 0.00184 0.00056
O7 -0.00128 0.00336 0.00164
O8 0.00017 -0.00003 0.00275
O9 0.00006 0.00402 0.00663
O10 -0.02722 -0.24854 0.19036
O11 0.00080 0.00078 0.00017
O12 -0.00129 0.00241 0.00271
O13 -0.02179 0.01617 0.00335
O14 0.00012 -0.00028 -0.00102
O15 0.00198 0.00421 -0.00137
O16 0.00029 -0.00101 0.00186
O17 -0.00070 -0.00327 -0.00473
O18 -0.00165 0.00028 0.00042
O19 -0.00047 0.00108 0.00167
O20 0.01236 0.02502 -0.04435
O21 0.00013 0.00052 -0.00061
O22 0.00065 -0.00068 0.00012
O23 0.00070 0.00042 -0.00159
O24 0.00016 0.00195 -0.00049
O25 0.00016 -0.00048 -0.00059
O26 0.00061 -0.00445 0.00027
O27 0.00094 0.00070 -0.00237
O28 -0.00011 -0.00135 -0.00047
O29 -0.00028 -0.00059 -0.00170
O30 0.00031 0.00082 -0.00627
O31 -0.00146 0.00042 -0.00832
O32 0.00081 -0.00081 -0.00256
O33 -0.00315 -0.00072 -0.00473
O34 -0.00053 -0.00101 -0.00042
O35 0.00120 0.00025 -0.00554
O36 0.00349 0.00243 -0.00727
Se1 0.00026 -0.00321 -0.00187
Se2 -0.00255 -0.00825 -0.00480
Se3 -0.00090 -0.00049 -0.00840
Se4 0.00129 -0.00003 -0.00240
Se5 -0.00150 -0.00245 -0.00098
Se6 0.00092 -0.00062 0.00045
Se7 -0.00059 0.00300 0.00294
Se8 0.04446 0.20122 -0.13041
Se9 -0.00223 -0.00297 0.00914
Se10 -0.00048 0.00054 0.00565
Se11 -0.00067 0.00270 -0.00043
Se12 -0.00056 0.00154 0.00047
Sr1 -0.00064 -0.00164 0.00212
Sr2 0.00634 0.00013 0.00589
Sr3 0.00161 -0.00707 -0.00244
Sr4 0.00086 -0.00136 0.00374
Ba1 -0.00088 0.00062 -0.00358
Ba2 -0.00529 0.00521 -0.00434
Ba3 0.00021 0.00097 0.00193
Ba4 0.00094 0.00416 -0.00846
Ba5 0.00094 0.00218 -0.00322
Ba6 0.00002 0.00080 0.00183
Pb1 -0.00172 -0.00156 -0.00331
Pb2 -0.00717 -0.00592 0.01180

O11 moved by 0.01500 0.00000 0.00000; energy -160025.172743
O1 0.00507 -0.00622 0.00786
O2 -0.00045 -0.00007 -0.00042
O3 0.00472 0.00210 0.00023
O4 0.00103 0.00898 -0.00308
O5 -0.00046 -0.00626 0.00119
O6 0.01151 0.00502 0.00212
O7 0.00083 -0.01542 -0.03001
O8 0.00177 -0.00016 0.00003
O9 0.00700 -0.00073 0.00113
O10 0.00091 -0.00241 0.00060
O11 -0.34050 0.10924 0.01027
O12 -0.01257 -0.03073 0.01353
O13 -0.00090 0.00055 0.00021
O14 0.00218 0.00019 0.00040
O15 -0.00174 0.00118 -0.00090
O16 -0.00096 -0.00259 -0.00111
O17 0.00302 0.00006 -0.00455
O18 -0.00182 0.00255 0.00362
O19 0.00416 -0.00570 -0.01023
O20 0.00051 -0.00082 -0.00080
O21 -0.00005 0.00010 0.00160
O22 -0.00198 0.00022 -0.00004
O23 0.00575 -0.00277 -0.00170
O24 0.00065 0.00164 -0.00190
O25 -0.00277 0.00095 0.00054
O26 -0.00403 -0.00184 0.00179
O27 -0.00027 -0.00041 0.00030
O28 0.00120 -0.00230 0.00189
O29 -0.00021 0.00096 -0.00132
O30 -0.00137 -0.00010 -0.00100
O31 0.00031 -0.00059 -0.00183
O32 -0.00143 0.00017 -0.00134
O33 -0.00200 -0.00099 -0.00159
O34 0.00018 -0.00301 0.00142
O35 0.00473 -0.00212 -0.00300
O36 0.00145 -0.00113 0.00042
Se1 0.33007 -0.07508 0.00874
Se2 -0.01087 0.00189 0.00158
Se3 0.00194 0.00349 -0.00100
Se4 -0.00414 0.00366 -0.00175
Se5 -0.00334 0.00071 0.00582
Se6 0.00415 -0.00167 -0.00188
Se7 -0.00189 0.00381 0.00125
Se8 0.00180 0.00195 0.00049
Se9 -0.00369 0.00203 0.00110
Se10 0.00046 0.00126 0.00160
Se11 0.00264 -0.00482 0.00294
Se12 0.00209 -0.00017 -0.00031
Sr1 0.00605 -0.00433 -0.00656
Sr2 -0.00070 -0.00001 0.00054
Sr3 -0.00693 -0.00484 -0.00205
Sr4 -0.00449 -0.00496 0.00642
Ba1 0.00334 -0.00417 0.00118
Ba2 -0.00039 0.00027 0.00025
Ba3 -0.00163 0.00062 -0.00078
Ba4 -0.00427 0.00171 -0.00595
Ba5 -0.00153 0.00950 0.00252
Ba6 0.00193 0.00070 -0.00072
Pb1 0.00489 0.02034 0.00077
Pb2 0.00102 0.00055 0.00150

O11 moved by -0.01500 0.00000 0.00000; energy -160025.172540
O1 -0.00846 0.00651 -0.00608
O2 0.00169 -0.00117 -0.00055
O3 -0.00674 0.00152 -0.00053
O4 -0.00109 -0.00531 0.00132
O5 -0.00074 0.00928 0.00251
O6 -0.01272 -0.00632 -0.00126
O7 -0.00147 0.01686 0.03245
O8 -0.00193 0.00094 0.00096
O9 -0.00807 0.00227 0.00222
O10 -0.00092 0.00244 -0.00093
O11 0.37224 -0.12446 -0.01172
O12 0.01331 0.03157 -0.01345
O13 -0.00192 0.00127 -0.00010
O14 -0.00191 -0.00015 -0.00007
O15 0.00203 -0.00379 0.00131
O16 0.00070 0.00334 0.00166
O17 -0.00216 -0.00227 -0.00112
O18 0.00069 -0.00169 -0.00301
O19 -0.00478 0.00606 0.01161
O20 0.00025 0.00073 -0.00051
O21 0.00084 -0.00059 0.00025
O22 0.00146 -0.00126 0.00071
O23 -0.00092 0.00026 0.00119
O24 -0.00031 0.00018 0.00181
O25 -0.00093 0.00096 0.00113
O26 0.00437 0.00115 -0.00205
O27 0.00110 -0.00157 0.00074
O28 -0.00150 -0.00235 0.00099
O29 0.00002 -0.00038 0.00091
O30 0.00027 0.00121 0.00112
O31 -0.00116 0.00026 0.00063
O32 0.00261 -0.00086 0.00034
O33 0.00193 0.00005 0.00084
O34 -0.00194 0.00283 -0.00086
O35 -0.00201 0.00097 0.00081
O36 -0.00068 -0.00038 0.00060
Se1 -0.36126 0.08692 -0.00924
Se2 0.01394 -0.00445 -0.00312
Se3 -0.00248 -0.00635 -0.00345
Se4 0.00853 -0.00324 -0.00113
Se5 -0.00172 -0.00212 -0.00757
Se6 -0.00349 0.00419 -0.00126
Se7 0.00101 0.00229 0.00007
Se8 0.00087 -0.00259 0.00137
Se9 0.00194 0.00045 -0.00004
Se10 -0.00065 0.00070 -0.00095
Se11 -0.00242 0.00109 -0.00141
Se12 0.00033 0.00107 -0.00170
Sr1 -0.00596 0.00426 0.00643
Sr2 0.00023 -0.00045 0.00015
Sr3 0.00721 0.00460 0.00262
Sr4 0.00507 0.00407 -0.00475
Ba1 -0.00297 0.00590 -0.00188
Ba2 0.00111 -0.00118 0.00076
Ba3 0.00173 0.00060 -0.00066
Ba4 0.00410 -0.00244 0.00563
Ba5 0.00110 -0.00950 -0.00235
Ba6 -0.00214 -0.00036 0.00039
Pb1 -0.00452 -0.02088 -0.00042
Pb2 -0.00073 -0.00073 -0.00139

O11 moved by -0.00214 0.01485 -0.00001; energy -160025.173949
O1 -0.00719 0.00205 -0.00535
O2 -0.00173 0.00238 0.00021
O3 -0.00283 -0.00136 0.00028
O4 0.00315 0.00036 -0.00134
O5 -0.00240 0.01732 0.00520
O6 0.00387 0.00033 0.00101
O7 -0.02385 0.00372 0.01960
O8 -0.00537 -0.00032 -0.00261
O9 -0.00111 -0.00089 0.00142
O10 -0.00028 0.00410 -0.00090
O11 0.17231 -0.15776 -0.00462
O12 -0.03753 0.02855 -0.01520
O13 -0.00162 0.00216 0.00032
O14 -0.00022 -0.00129 -0.00070
O15 0.00198 -0.00409 0.00417
O16 -0.00055 0.00442 0.00397
O17 0.00043 -0.00035 -0.00483
O18 0.00117 -0.00229 -0.00051
O19 -0.00429 0.00019 0.00931
O20 0.00065 0.00155 0.00043
O21 0.00054 -0.00037 0.00174
O22 -0.00015 -0.00042 -0.00104
O23 0.00079 -0.00037 0.00120
O24 -0.00010 -0.00177 0.00085
O25 -0.00172 0.00191 0.00110
O26 0.00404 0.00205 -0.00341
O27 0.00051 -0.00048 0.00151
O28 0.00013 -0.00317 0.00195
O29 0.00022 -0.00103 -0.00194
O30 -0.00099 0.00157 0.00098
O31 -0.00046 0.00064 0.00085
O32 0.00109 -0.00142 0.00015
O33 0.00086 0.00183 0.00159
O34 -0.00149 0.00263 -0.00139
O35 -0.00069 0.00100 0.00067
O36 0.00006 0.00086 0.00039
Se1 -0.11322 0.09079 -0.00156
Se2 0.00270 0.00215 -0.00090
Se3 0.00124 -0.00910 -0.00771
Se4 0.00543 -0.00066 0.00151
Se5 -0.00192 -0.00020 -0.00717
Se6 -0.00155 0.00697 -0.00420
Se7 0.00006 0.00478 0.00220
Se8 0.00019 -0.00464 0.00087
Se9 0.00038 -0.00053 -0.00031
Se10 0.00035 -0.00039 -0.00143
Se11 -0.00207 -0.00194 0.00272
Se12 0.00108 -0.00077 -0.00121
Sr1 -0.00266 0.00811 0.00092
Sr2 0.00030 -0.00148 -0.00078
Sr3 0.00187 0.00279 0.00009
Sr4 0.00270 0.00423 -0.00176
Ba1 -0.00091 0.00811 -0.00182
Ba2 0.00166 -0.00465 0.00104
Ba3 0.00038 0.00050 -0.00041
Ba4 0.00299 -0.00139 0.00463
Ba5 0.00077 -0.00946 -0.00204
Ba6 -0.00067 0.00032 0.00193
Pb1 0.00426 0.00571 0.00294
Pb2 -0.00061 -0.00149 -0.00264

O11 moved by 0.00214 -0.01485 0.00001; energy -160025.173991
O1 0.00392 -0.00175 0.00721
O2 0.00303 -0.00368 -0.00120
O3 0.00087 0.00501 -0.00064
O4 -0.00331 0.00333 -0.00040
O5 0.00123 -0.01472 -0.00157
O6 -0.00506 -0.00178 -0.00018
O7 0.02282 -0.00283 -0.01778
O8 0.00538 0.00116 0.00369
O9 0.00017 0.00238 0.00200
O10 0.00025 -0.00413 0.00060
O11 -0.16036 0.15627 0.00430
O12 0.03665 -0.02749 0.01510
O13 -0.00120 -0.00034 -0.00022
O14 0.00049 0.00134 0.00104
O15 -0.00176 0.00153 -0.00388
O16 0.00030 -0.00377 -0.00353
O17 0.00043 -0.00187 -0.00083
O18 -0.00237 0.00320 0.00118
O19 0.00374 0.00026 -0.00798
O20 0.00010 -0.00167 -0.00176
O21 0.00024 -0.00012 0.00008
O22 -0.00036 -0.00062 0.00172
O23 0.00405 -0.00214 -0.00172
O24 0.00045 0.00363 -0.00096
O25 -0.00198 -0.00003 0.00056
O26 -0.00378 -0.00278 0.00321
O27 0.00032 -0.00152 -0.00050
O28 -0.00043 -0.00146 0.00092
O29 -0.00042 0.00163 0.00156
O30 -0.00010 -0.00048 -0.00087
O31 -0.00039 -0.00098 -0.00209
O32 0.00007 0.00075 -0.00119
O33 -0.00095 -0.00282 -0.00235
O34 -0.00026 -0.00284 0.00198
O35 0.00345 -0.00219 -0.00291
O36 0.00073 -0.00240 0.00063
Se1 0.10380 -0.09001 0.00098
Se2 0.00025 -0.00461 -0.00059
Se3 -0.00183 0.00641 0.00340
Se4 -0.00106 0.00106 -0.00445
Se5 -0.00317 -0.00120 0.00553
Se6 0.00231 -0.00457 0.00116
Se7 -0.00094 0.00130 -0.00089
Se8 0.00253 0.00408 0.00100
Se9 -0.00217 0.00305 0.00139
Se10 -0.00054 0.00239 0.00209
Se11 0.00232 -0.00181 -0.00121
Se12 0.00135 0.00168 -0.00076
Sr1 0.00276 -0.00836 -0.00115
Sr2 -0.00078 0.00103 0.00150
Sr3 -0.00166 -0.00322 0.00043
Sr4 -0.00216 -0.00524 0.00354
Ba1 0.00131 -0.00648 0.00109
Ba2 -0.00099 0.00383 -0.00005
Ba3 -0.00028 0.00073 -0.00103
Ba4 -0.00317 0.00074 -0.00505
Ba5 -0.00119 0.00967 0.00219
Ba6 0.00046 0.00002 -0.00231
Pb1 -0.00402 -0.00793 -0.00285
Pb2 0.00091 0.00134 0.00282

O11 moved by -0.00063 -0.00456 0.01428; energy -160025.174675
O1 0.00620 -0.00653 0.00433
O2 0.00184 -0.00317 -0.00089
O3 -0.00007 0.00351 -0.00192
O4 -0.00330 0.00033 -0.00149
O5 -0.00017 -0.00217 0.00032
O6 -0.00104 -0.00046 -0.00277
O7 -0.03332 0.01476 -0.00150
O8 0.00060 -0.00001 -0.00083
O9 -0.00099 0.00029 -0.00092
O10 0.00029 -0.00100 -0.00058
O11 -0.00913 0.03399 -0.07871
O12 0.02375 -0.01430 -0.00156
O13 -0.00122 0.00075 -0.00039
O14 0.00015 -0.00012 0.00160
O15 0.00063 0.00147 -0.00082
O16 0.00020 -0.00099 -0.00053
O17 -0.00115 -0.00242 0.00202
O18 0.00148 0.00116 0.00000
O19 -0.00253 0.00486 0.00214
O20 0.00033 -0.00056 -0.00085
O21 0.00178 0.00197 0.00430
O22 -0.00002 -0.00307 0.00348
O23 0.00137 -0.00055 0.00041
O24 -0.00026 0.00189 0.00131
O25 -0.00210 0.00087 0.00182
O26 0.00054 -0.00071 -0.00002
O27 0.00010 -0.00023 0.00167
O28 0.00107 -0.00440 0.00470
O29 -0.00005 -0.00002 0.00091
O30 -0.00126 0.00076 0.00051
O31 -0.00037 0.00036 0.00041
O32 -0.00018 -0.00040 0.00353
O33 -0.00027 0.00105 -0.00004
O34 -0.00015 -0.00260 0.00144
O35 0.00067 0.00020 -0.00026
O36 0.00050 -0.00066 0.00064
Se1 0.02433 -0.02523 0.05148
Se2 0.00098 -0.00196 0.00340
Se3 -0.00138 0.00176 -0.00071
Se4 -0.00164 0.00291 -0.00020
Se5 -0.00192 -0.00222 -0.00239
Se6 -0.00435 -0.00194 -0.00120
Se7 -0.00032 0.00386 -0.00402
Se8 0.00135 0.00031 0.00133
Se9 -0.00064 0.00058 -0.00002
Se10 0.00041 0.00001 -0.00069
Se11 -0.00012 0.00029 -0.00072
Se12 0.00184 0.00223 -0.00518
Sr1 -0.00086 -0.00061 0.00597
Sr2 -0.00035 -0.00002 -0.00039
Sr3 -0.00014 -0.00163 0.00214
Sr4 0.00178 0.00008 -0.00119
Ba1 -0.00077 -0.00308 0.00847
Ba2 0.00006 0.00070 0.00173
Ba3 -0.00053 0.00076 -0.00276
Ba4 -0.00147 0.00083 -0.00266
Ba5 -0.00013 -0.00023 0.00242
Ba6 0.00049 0.00138 -0.00325
Pb1 -0.00095 -0.00135 0.00796
Pb2 0.00040 -0.00123 -0.00097

O11 moved by 0.00063 0.00456 -0.01428; energy -160025.174681
O1 -0.00942 0.00678 -0.00256
O2 -0.00061 0.00193 -0.00007
O3 -0.00188 0.00013 0.00156
O4 0.00315 0.00333 -0.00027
O5 -0.00104 0.00504 0.00336
O6 -0.00017 -0.00094 0.00362
O7 0.03236 -0.01333 0.00320
O8 -0.00070 0.00081 0.00184
O9 0.00009 0.00121 0.00435
O10 -0.00030 0.00098 0.00027
O11 0.01102 -0.03677 0.07761
O12 -0.02384 0.01486 0.00215
O13 -0.00160 0.00107 0.00050
O14 0.00015 0.00016 -0.00127
O15 -0.00040 -0.00410 0.00120
O16 -0.00048 0.00167 0.00106
O17 0.00206 0.00024 -0.00774
O18 -0.00272 -0.00027 0.00070
O19 0.00196 -0.00444 -0.00070
O20 0.00042 0.00046 -0.00045
O21 -0.00104 -0.00253 -0.00254
O22 -0.00052 0.00205 -0.00281
O23 0.00346 -0.00196 -0.00090
O24 0.00062 -0.00008 -0.00141
O25 -0.00162 0.00103 -0.00016
O26 -0.00022 -0.00001 -0.00023
O27 0.00072 -0.00174 -0.00064
O28 -0.00135 -0.00026 -0.00181
O29 -0.00014 0.00060 -0.00132
O30 0.00016 0.00034 -0.00040
O31 -0.00048 -0.00071 -0.00164
O32 0.00133 -0.00027 -0.00454
O33 0.00017 -0.00201 -0.00074
O34 -0.00160 0.00240 -0.00087
O35 0.00211 -0.00138 -0.00197
O36 0.00029 -0.00086 0.00037
Se1 -0.02499 0.02419 -0.05205
Se2 0.00192 -0.00052 -0.00490
Se3 0.00088 -0.00451 -0.00371
Se4 0.00602 -0.00251 -0.00267
Se5 -0.00318 0.00086 0.00069
Se6 0.00521 0.00445 -0.00196
Se7 -0.00057 0.00226 0.00535
Se8 0.00133 -0.00089 0.00051
Se9 -0.00116 0.00193 0.00111
Se10 -0.00060 0.00197 0.00136
Se11 0.00035 -0.00400 0.00224
Se12 0.00060 -0.00135 0.00318
Sr1 0.00121 0.00075 -0.00556
Sr2 -0.00012 -0.00045 0.00108
Sr3 0.00037 0.00125 -0.00163
Sr4 -0.00123 -0.00108 0.00297
Ba1 0.00154 0.00516 -0.00972
Ba2 0.00065 -0.00156 -0.00072
Ba3 0.00065 0.00047 0.00133
Ba4 0.00126 -0.00151 0.00221
Ba5 -0.00031 0.00041 -0.00223
Ba6 -0.00072 -0.00103 0.00291
Pb1 0.00104 0.00113 -0.00764
Pb2 -0.00012 0.00110 0.00111

O12 moved by 0.01500 0.00000 0.00000; energy -160025.174779
O1 -0.00062 -0.00020 0.00155
O2 0.00067 0.00325 -0.00233
O3 0.00045 0.00226 -0.00047
O4 0.00005 0.00675 -0.00344
O5 -0.00127 0.00209 0.00249
O6 0.00591 -0.00159 0.00207
O7 -0.01058 -0.00323 -0.00582
O8 0.00074 0.00079 0.00070
O9 0.00444 0.00132 0.00173
O10 0.00116 -0.00361 0.00028
O11 -0.01066 -0.04053 0.01152
O12 -0.07168 -0.03363 0.01692
O13 -0.00032 0.00055 0.00040
O14 0.00195 0.00044 0.00165
O15 -0.00137 -0.00096 0.00070
O16 -0.00024 0.00192 -0.00100
O17 0.00324 -0.00043 -0.00443
O18 -0.00210 0.00210 0.00171
O19 0.00036 -0.00120 0.00064
O20 0.00026 -0.00111 -0.00021
O21 -0.00037 -0.00044 0.00091
O22 -0.00150 0.00093 -0.00251
O23 0.00349 -0.00139 -0.00018
O24 0.00066 -0.00033 -0.00139
O25 -0.00357 0.00081 0.00096
O26 -0.00147 -0.00064 0.00020
O27 0.00028 -0.00115 0.00045
O28 0.00025 -0.00235 0.00119
O29 -0.00028 0.00030 -0.00134
O30 -0.00161 0.00053 -0.00059
O31 -0.00033 -0.00023 -0.00113
O32 0.00008 -0.00010 -0.00210
O33 -0.00042 0.00000 0.00133
O34 -0.00052 -0.00008 0.00043
O35 0.00185 -0.00086 -0.00186
O36 0.00089 -0.00062 0.00031
Se1 0.07493 0.07149 -0.02591
Se2 -0.00378 -0.00076 0.00048
Se3 0.00227 -0.00541 -0.00052
Se4 0.00114 0.00006 -0.00147
Se5 -0.00322 0.00030 -0.00019
Se6 0.00433 0.00120 -0.00280
Se7 -0.00210 0.00362 0.00159
Se8 0.00170 0.00210 -0.00038
Se9 -0.00157 0.00145 0.00116
Se10 0.00084 0.00090 -0.00014
Se11 0.00154 -0.00282 0.00227
Se12 0.00212 -0.00146 0.00106
Sr1 -0.00001 0.00076 -0.00250
Sr2 -0.00159 -0.00052 0.00097
Sr3 -0.00271 -0.00200 -0.00109
Sr4 -0.00047 -0.00085 0.00248
Ba1 -0.00397 0.00149 0.00227
Ba2 -0.00247 -0.00200 -0.00081
Ba3 -0.00065 0.00014 -0.00061
Ba4 0.00810 -0.00138 0.00431
Ba5 0.00503 0.00118 -0.00057
Ba6 0.00052 0.00029 0.00056
Pb1 0.00095 0.00272 -0.00015
Pb2 0.00126 0.00016 0.00064

O12 moved by -0.01500 0.00000 0.00000; energy -160025.174781
O1 -0.00275 0.00056 0.00015
O2 0.00058 -0.00447 0.00135
O3 -0.00241 0.00130 0.00015
O4 -0.00014 -0.00301 0.00166
O5 0.00006 0.00080 0.00121
O6 -0.00710 0.00018 -0.00120
O7 0.00999 0.00436 0.00724
O8 -0.00082 0.00002 0.00034
O9 -0.00546 0.00016 0.00173
O10 -0.00117 0.00365 -0.00059
O11 0.01523 0.03814 -0.01224
O12 0.07064 0.03284 -0.01508
O13 -0.00250 0.00128 -0.00029
O14 -0.00167 -0.00041 -0.00135
O15 0.00163 -0.00165 -0.00032
O16 -0.00001 -0.00115 0.00151
O17 -0.00237 -0.00177 -0.00129
O18 0.00092 -0.00123 -0.00106
O19 -0.00100 0.00162 0.00086
O20 0.00049 0.00103 -0.00110
O21 0.00114 -0.00007 0.00090
O22 0.00098 -0.00195 0.00315
O23 0.00133 -0.00112 -0.00032
O24 -0.00031 0.00212 0.00127
O25 -0.00012 0.00109 0.00068
O26 0.00176 -0.00007 -0.00046
O27 0.00055 -0.00084 0.00057
O28 -0.00055 -0.00228 0.00167
O29 0.00008 0.00028 0.00092
O30 0.00051 0.00058 0.00070
O31 -0.00052 -0.00011 -0.00011
O32 0.00108 -0.00058 0.00104
O33 0.00032 -0.00097 -0.00208
O34 -0.00123 -0.00009 0.00013
O35 0.00092 -0.00031 -0.00037
O36 -0.00010 -0.00089 0.00071
Se1 -0.07683 -0.07045 0.02454
Se2 0.00672 -0.00163 -0.00209
Se3 -0.00284 0.00257 -0.00392
Se4 0.00326 0.00033 -0.00143
Se5 -0.00187 -0.00166 -0.00152
Se6 -0.00358 0.00131 -0.00028
Se7 0.00122 0.00249 -0.00022
Se8 0.00099 -0.00272 0.00223
Se9 -0.00021 0.00105 -0.00009
Se10 -0.00103 0.00108 0.00080
Se11 -0.00129 -0.00093 -0.00071
Se12 0.00030 0.00235 -0.00301
Sr1 0.00010 -0.00089 0.00220
Sr2 0.00112 0.00005 -0.00026
Sr3 0.00294 0.00165 0.00159
Sr4 0.00099 -0.00013 -0.00069
Ba1 0.00467 -0.00002 -0.00298
Ba2 0.00316 0.00109 0.00179
Ba3 0.00075 0.00109 -0.00081
Ba4 -0.00855 0.00079 -0.00511
Ba5 -0.00547 -0.00099 0.00076
Ba6 -0.00073 0.00005 -0.00088
Pb1 -0.00087 -0.00320 0.00047
Pb2 -0.00097 -0.00032 -0.00049

O12 moved by -0.00214 0.01485 -0.00001; energy -160025.173001
O1 -0.00420 0.00229 -0.00088
O2 0.00460 0.00083 -0.00152
O3 -0.00008 -0.00138 0.00028
O4 0.00150 0.01271 -0.00604
O5 0.00081 0.01102 0.00326
O6 -0.00107 -0.00340 0.00087
O7 -0.00315 -0.02038 -0.02164
O8 -0.00066 0.00164 0.00049
O9 -0.00037 -0.00208 0.00380
O10 -0.00352 0.00639 -0.00083
O11 -0.02649 0.02771 -0.01091
O12 -0.02076 -0.31117 0.14045
O13 -0.00313 0.00395 0.00015
O14 -0.00047 -0.00067 -0.00302
O15 0.00047 0.00062 0.00232
O16 0.00281 0.00934 -0.00176
O17 -0.00180 -0.00206 -0.00458
O18 0.00076 -0.00127 0.00229
O19 -0.00104 0.00116 0.00386
O20 -0.00011 0.00199 -0.00162
O21 0.00084 0.00121 0.00300
O22 0.00133 -0.00112 -0.00264
O23 0.00207 0.00014 0.00031
O24 0.00021 0.00106 0.00030
O25 -0.00087 0.00116 -0.00175
O26 -0.00254 0.00319 -0.00072
O27 0.00036 -0.00164 -0.00009
O28 -0.00045 -0.00165 -0.00028
O29 -0.00026 0.00063 -0.00241
O30 0.00087 0.00119 0.00175
O31 -0.00053 0.00003 -0.00125
O32 0.00002 -0.00052 -0.00533
O33 0.00068 -0.00205 0.00138
O34 -0.00086 0.00197 -0.00017
O35 0.00176 -0.00266 -0.00120
O36 -0.00076 -0.00050 0.00140
Se1 0.05241 0.28664 -0.10018
Se2 0.00151 0.00452 -0.00287
Se3 -0.00646 -0.01019 -0.00151
Se4 0.00382 -0.00196 -0.00077
Se5 -0.00252 -0.00291 -0.00322
Se6 -0.00103 0.00162 -0.00511
Se7 0.00009 0.00268 0.00326
Se8 0.00242 -0.00756 0.00291
Se9 -0.00078 0.00251 0.00036
Se10 -0.00059 0.00139 -0.00027
Se11 0.00356 -0.00652 0.00423
Se12 -0.00010 0.00067 0.00425
Sr1 0.00500 0.00357 0.00573
Sr2 -0.00109 -0.00138 0.00233
Sr3 -0.00368 -0.00366 -0.00263
Sr4 -0.00299 -0.00174 0.00654
Ba1 -0.00346 0.01126 -0.00153
Ba2 -0.00190 -0.00245 -0.00252
Ba3 -0.00070 0.00023 -0.00067
Ba4 0.00333 0.00490 0.00453
Ba5 0.00162 0.00024 -0.01032
Ba6 0.00040 -0.00044 0.00085
Pb1 0.00394 -0.01661 -0.00263
Pb2 0.00122 -0.00245 0.00197

O12 moved by 0.00214 -0.01485 0.00001; energy -160025.172893
O1 0.00088 -0.00196 0.00261
O2 -0.00328 -0.00210 0.00052
O3 -0.00191 0.00505 -0.00065
O4 -0.00163 -0.00911 0.00432
O5 -0.00198 -0.00804 0.00039
O6 -0.00014 0.00200 -0.00006
O7 0.00260 0.02204 0.02356
O8 0.00058 -0.00082 0.00054
O9 -0.00058 0.00361 -0.00045
O10 0.00344 -0.00636 0.00049
O11 0.03148 -0.03067 0.01048
O12 0.02495 0.33313 -0.15417
O13 0.00031 -0.00212 -0.00005
O14 0.00075 0.00072 0.00336
O15 -0.00021 -0.00319 -0.00199
O16 -0.00302 -0.00851 0.00222
O17 0.00268 -0.00016 -0.00105
O18 -0.00196 0.00222 -0.00160
O19 0.00042 -0.00068 -0.00241
O20 0.00086 -0.00212 0.00029
O21 -0.00006 -0.00170 -0.00116
O22 -0.00187 0.00003 0.00339
O23 0.00274 -0.00263 -0.00082
O24 0.00014 0.00080 -0.00038
O25 -0.00283 0.00071 0.00342
O26 0.00286 -0.00390 0.00047
O27 0.00047 -0.00036 0.00112
O28 0.00016 -0.00302 0.00318
O29 0.00006 -0.00004 0.00205
O30 -0.00195 -0.00008 -0.00161
O31 -0.00032 -0.00037 0.00003
O32 0.00115 -0.00017 0.00435
O33 -0.00076 0.00110 -0.00214
O34 -0.00090 -0.00216 0.00075
O35 0.00097 0.00148 -0.00101
O36 0.00152 -0.00103 -0.00038
Se1 -0.05997 -0.30860 0.11275
Se2 0.00146 -0.00704 0.00143
Se3 0.00583 0.00735 -0.00283
Se4 0.00055 0.00236 -0.00213
Se5 -0.00256 0.00148 0.00154
Se6 0.00182 0.00075 0.00200
Se7 -0.00097 0.00343 -0.00198
Se8 0.00028 0.00693 -0.00101
Se9 -0.00098 0.00000 0.00070
Se10 0.00038 0.00059 0.00092
Se11 -0.00332 0.00278 -0.00272
Se12 0.00253 0.00030 -0.00629
Sr1 -0.00499 -0.00378 -0.00604
Sr2 0.00060 0.00094 -0.00162
Sr3 0.00397 0.00329 0.00321
Sr4 0.00357 0.00080 -0.00484
Ba1 0.00390 -0.00969 0.00095
Ba2 0.00259 0.00160 0.00351
Ba3 0.00081 0.00099 -0.00079
Ba4 -0.00359 -0.00550 -0.00501
Ba5 -0.00211 0.00006 0.01066
Ba6 -0.00063 0.00077 -0.00123
Pb1 -0.00389 0.01629 0.00301
Pb2 -0.00092 0.00229 -0.00183

O12 moved by -0.00063 -0.00456 0.01428; energy -160025.173342
O1 -0.00020 -0.00147 0.00198
O2 -0.00159 -0.00353 -0.00081
O3 -0.00225 0.00316 -0.00158
O4 -0.00139 -0.00446 0.00107
O5 -0.00097 -0.00344 -0.00344
O6 -0.00056 0.00022 -0.00181
O7 -0.01059 -0.02473 0.04053
O8 0.00037 -0.00017 0.00026
O9 -0.00115 0.00179 -0.00414
O10 0.00131 -0.00233 -0.00272
O11 0.02509 -0.01939 -0.00361
O12 0.03008 0.25403 -0.19608
O13 -0.00045 -0.00042 -0.00065
O14 0.00078 0.00066 0.00482
O15 0.00054 0.00019 -0.00278
O16 -0.00243 -0.00664 0.00126
O17 0.00356 -0.00108 0.00111
O18 -0.00136 0.00465 -0.00032
O19 0.00007 0.00083 -0.00196
O20 0.00085 -0.00304 -0.00117
O21 0.00069 0.00064 0.00226
O22 -0.00331 -0.00375 0.00825
O23 0.00231 -0.00169 -0.00034
O24 -0.00004 0.00209 0.00054
O25 -0.00237 -0.00047 0.00430
O26 0.00092 -0.00012 0.00014
O27 0.00044 -0.00191 0.00248
O28 -0.00004 -0.00439 0.00429
O29 -0.00011 -0.00002 0.00212
O30 -0.00081 0.00080 0.00143
O31 -0.00039 0.00025 0.00151
O32 0.00158 -0.00100 0.00764
O33 0.00126 0.00190 0.00181
O34 -0.00082 -0.00109 0.00090
O35 -0.00051 0.00079 0.00103
O36 -0.00052 -0.00080 0.00094
Se1 -0.04828 -0.20444 0.13842
Se2 0.00258 -0.00210 0.00553
Se3 0.00357 0.00634 0.00257
Se4 0.00123 0.00170 -0.00199
Se5 -0.00197 -0.00049 0.00054
Se6 0.00066 -0.00410 0.00032
Se7 -0.00100 0.00394 -0.00437
Se8 0.00018 0.00269 0.00226
Se9 0.00058 0.00058 -0.00117
Se10 0.00013 0.00086 -0.00213
Se11 -0.00057 0.00043 -0.00180
Se12 0.00272 0.00456 -0.00970
Sr1 -0.00722 -0.00025 -0.00626
Sr2 0.00032 0.00137 -0.00159
Sr3 0.00210 0.00117 0.00339
Sr4 0.00523 0.00323 -0.00669
Ba1 0.00560 -0.00472 0.00474
Ba2 0.00107 -0.00025 0.00362
Ba3 -0.00005 -0.00024 -0.00276
Ba4 -0.00091 -0.00221 0.00350
Ba5 -0.00059 -0.00532 0.00713
Ba6 -0.00029 -0.00033 -0.00296
Pb1 -0.00258 0.01005 0.00349
Pb2 -0.00055 0.00146 -0.00339

O12 moved by 0.00063 0.00456 -0.01428; energy -160025.173399
O1 -0.00315 0.00182 -0.00028
O2 0.00288 0.00230 -0.00015
O3 0.00026 0.00050 0.00120
O4 0.00129 0.00816 -0.00287
O5 -0.00022 0.00630 0.00716
O6 -0.00064 -0.00162 0.00264
O7 0.00949 0.02464 -0.03732
O8 -0.00046 0.00098 0.00076
O9 0.00023 -0.00028 0.00758
O10 -0.00132 0.00230 0.00244
O11 -0.02059 0.01721 0.00256
O12 -0.02664 -0.23680 0.18931
O13 -0.00237 0.00224 0.00077
O14 -0.00052 -0.00064 -0.00451
O15 -0.00028 -0.00281 0.00316
O16 0.00221 0.00746 -0.00076
O17 -0.00275 -0.00113 -0.00680
O18 0.00016 -0.00380 0.00097
O19 -0.00069 -0.00038 0.00345
O20 -0.00010 0.00297 -0.00011
O21 0.00008 -0.00116 -0.00046
O22 0.00284 0.00272 -0.00768
O23 0.00250 -0.00081 -0.00016
O24 0.00038 -0.00026 -0.00062
O25 -0.00134 0.00239 -0.00264
O26 -0.00061 -0.00060 -0.00040
O27 0.00040 -0.00005 -0.00147
O28 -0.00026 -0.00025 -0.00142
O29 -0.00008 0.00059 -0.00255
O30 -0.00029 0.00030 -0.00133
O31 -0.00047 -0.00059 -0.00274
O32 -0.00039 0.00031 -0.00867
O33 -0.00136 -0.00286 -0.00260
O34 -0.00094 0.00091 -0.00035
O35 0.00323 -0.00194 -0.00326
O36 0.00131 -0.00070 0.00006
Se1 0.04298 0.18825 -0.13276
Se2 0.00035 -0.00041 -0.00701
Se3 -0.00416 -0.00920 -0.00705
Se4 0.00315 -0.00131 -0.00089
Se5 -0.00311 -0.00091 -0.00226
Se6 0.00010 0.00664 -0.00341
Se7 0.00014 0.00217 0.00571
Se8 0.00252 -0.00328 -0.00045
Se9 -0.00234 0.00190 0.00227
Se10 -0.00033 0.00111 0.00281
Se11 0.00082 -0.00416 0.00336
Se12 -0.00029 -0.00372 0.00773
Sr1 0.00719 0.00008 0.00602
Sr2 -0.00080 -0.00185 0.00229
Sr3 -0.00184 -0.00155 -0.00288
Sr4 -0.00461 -0.00415 0.00844
Ba1 -0.00529 0.00632 -0.00537
Ba2 -0.00037 -0.00060 -0.00263
Ba3 0.00016 0.00148 0.00133
Ba4 0.00028 0.00164 -0.00443
Ba5 0.00008 0.00557 -0.00676
Ba6 0.00006 0.00069 0.00264
Pb1 0.00266 -0.01049 -0.00316
Pb2 0.00084 -0.00165 0.00354

O13 moved by 0.01500 0.00000 0.00000; energy -160025.172391
O1 0.00188 -0.00138 0.00022
O2 0.01253 0.00526 0.00128
O3 -0.00209 -0.00068 -0.00020
O4 -0.00158 0.00267 -0.00162
O5 0.00641 0.00046 0.00115
O6 -0.00242 0.00043 0.00068
O7 -0.00007 0.00001 0.00111
O8 0.00625 -0.00533 -0.01015
O9 -0.00107 -0.00284 0.00185
O10 -0.01437 -0.02932 0.01144
O11 0.00272 -0.00112 -0.00027
O12 0.00127 -0.00143 0.00074
O13 -0.39320 0.14313 0.01827
O14 -0.00075 -0.00057 -0.00085
O15 0.00186 0.00439 -0.00144
O16 0.00548 0.00060 0.00115
O17 -0.00146 -0.00110 -0.00378
O18 -0.00296 -0.00085 0.00073
O19 0.00228 -0.00081 -0.00061
O20 -0.00003 -0.01485 -0.03351
O21 0.00022 0.00028 -0.00004
O22 0.00082 -0.00071 0.00022
O23 0.00955 -0.00769 0.00701
O24 0.00124 -0.00195 0.00089
O25 0.00149 -0.00022 -0.00050
O26 -0.00109 0.00154 0.00228
O27 0.00220 -0.00137 0.00127
O28 -0.00074 -0.00193 0.00130
O29 -0.00079 0.00023 -0.00009
O30 0.00245 0.00111 -0.00062
O31 -0.00236 0.00024 -0.00087
O32 0.00141 -0.00076 -0.00148
O33 0.00287 0.00086 -0.00264
O34 -0.00031 0.00024 -0.00174
O35 -0.00005 -0.00040 -0.00144
O36 -0.00136 0.00034 -0.00023
Se1 -0.00152 0.00163 -0.00106
Se2 0.00438 0.00228 -0.00131
Se3 -0.01235 0.00120 0.00002
Se4 0.00107 0.00219 0.00455
Se5 -0.00914 0.00334 -0.00102
Se6 0.00175 0.00005 0.00040
Se7 0.00015 0.00328 0.00158
Se8 0.38677 -0.10020 0.00537
Se9 0.00022 0.00004 0.00094
Se10 -0.00210 0.00238 0.00130
Se11 0.00433 -0.00349 0.00142
Se12 -0.00167 0.00111 -0.00065
Sr1 -0.00034 -0.00004 -0.00027
Sr2 0.00399 -0.00474 -0.00915
Sr3 0.00447 0.00912 0.00072
Sr4 0.00082 0.00031 0.00158
Ba1 -0.00019 0.00087 -0.00014
Ba2 0.00216 -0.00647 0.00404
Ba3 0.00204 0.00128 -0.00097
Ba4 -0.00145 0.00754 0.00252
Ba5 -0.00415 0.00142 -0.00512
Ba6 -0.00156 0.00013 -0.00006
Pb1 -0.00786 -0.00389 -0.00188
Pb2 -0.00605 -0.00582 0.00767

O13 moved by -0.01500 0.00000 0.00000; energy -160025.172578
O1 -0.00524 0.00173 0.00150
O2 -0.01128 -0.00661 -0.00228
O3 0.00010 0.00427 -0.00015
O4 0.00144 0.00095 -0.00020
O5 -0.00752 0.00238 0.00255
O6 0.00122 -0.00185 0.00016
O7 -0.00058 0.00108 0.00065
O8 -0.00632 0.00620 0.01125
O9 0.00009 0.00429 0.00154
O10 0.01392 0.02889 -0.01151
O11 0.00170 -0.00084 -0.00061
O12 -0.00091 0.00173 -0.00037
O13 0.36140 -0.12697 -0.01704
O14 0.00103 0.00059 0.00118
O15 -0.00167 -0.00704 0.00182
O16 -0.00574 0.00012 -0.00068
O17 0.00232 -0.00112 -0.00189
O18 0.00176 0.00170 -0.00007
O19 -0.00288 0.00127 0.00208
O20 0.00067 0.01449 0.03156
O21 0.00055 -0.00079 0.00187
O22 -0.00133 -0.00034 0.00045
O23 -0.00466 0.00522 -0.00756
O24 -0.00089 0.00377 -0.00097
O25 -0.00517 0.00211 0.00215
O26 0.00134 -0.00223 -0.00250
O27 -0.00137 -0.00062 -0.00023
O28 0.00044 -0.00273 0.00157
O29 0.00057 0.00032 -0.00037
O30 -0.00354 0.00001 0.00074
O31 0.00150 -0.00057 -0.00035
O32 -0.00024 0.00007 0.00046
O33 -0.00295 -0.00181 0.00188
O34 -0.00144 -0.00043 0.00230
O35 0.00278 -0.00077 -0.00078
O36 0.00215 -0.00184 0.00124
Se1 -0.00149 -0.00196 0.00031
Se2 -0.00140 -0.00470 -0.00019
Se3 0.01173 -0.00391 -0.00438
Se4 0.00329 -0.00176 -0.00740
Se5 0.00404 -0.00474 -0.00066
Se6 -0.00098 0.00249 -0.00351
Se7 -0.00103 0.00284 -0.00026
Se8 -0.35415 0.08623 -0.00432
Se9 -0.00199 0.00245 0.00013
Se10 0.00191 -0.00040 -0.00065
Se11 -0.00399 -0.00025 0.00021
Se12 0.00409 -0.00019 -0.00134
Sr1 0.00035 -0.00012 -0.00004
Sr2 -0.00458 0.00418 0.00965
Sr3 -0.00430 -0.00936 -0.00018
Sr4 -0.00025 -0.00122 0.00016
Ba1 0.00043 0.00072 -0.00036
Ba2 -0.00162 0.00541 -0.00284
Ba3 -0.00194 -0.00005 -0.00047
Ba4 0.00127 -0.00817 -0.00290
Ba5 0.00373 -0.00131 0.00524
Ba6 0.00135 0.00022 -0.00028
Pb1 0.00792 0.00337 0.00218
Pb2 0.00633 0.00560 -0.00748

O13 moved by -0.00214 0.01485 -0.00001; energy -160025.173850
O1 -0.00341 0.00144 0.00220
O2 0.00467 -0.00019 0.00005
O3 -0.00080 0.00496 0.00053
O4 0.00222 0.00116 0.00448
O5 -0.00093 -0.00044 0.00170
O6 -0.00138 0.00113 0.00056
O7 -0.00020 0.00201 0.00143
O8 -0.00514 0.00152 0.00940
O9 -0.00094 0.00778 0.00312
O10 -0.03655 0.02472 -0.01239
O11 0.00180 0.00023 -0.00027
O12 -0.00033 0.00338 -0.00035
O13 0.18182 -0.17187 -0.00515
O14 -0.00020 0.00102 0.00107
O15 0.00603 0.00093 -0.00225
O16 -0.00180 -0.00245 0.00033
O17 0.00121 0.00051 -0.00097
O18 0.00066 0.00314 -0.00151
O19 -0.00303 0.00096 0.00027
O20 -0.02131 0.00179 0.01812
O21 0.00070 -0.00159 -0.00123
O22 -0.00055 0.00088 0.00033
O23 -0.00504 0.00168 -0.00757
O24 -0.00050 0.00357 -0.00124
O25 -0.00383 0.00179 0.00191
O26 0.00201 -0.00280 -0.00048
O27 0.00030 -0.00137 0.00076
O28 -0.00004 -0.00190 0.00207
O29 0.00036 0.00045 0.00153
O30 -0.00166 -0.00105 -0.00005
O31 0.00006 -0.00113 -0.00074
O32 0.00041 0.00054 0.00065
O33 -0.00007 0.00014 -0.00210
O34 -0.00120 -0.00241 0.00123
O35 0.00195 -0.00007 -0.00107
O36 0.00052 -0.00120 -0.00061
Se1 -0.00187 -0.00408 -0.00010
Se2 0.00153 -0.00649 -0.00218
Se3 0.00050 0.00217 -0.00228
Se4 0.00292 0.00006 -0.00709
Se5 0.00189 -0.00286 0.00043
Se6 -0.00022 -0.00145 0.00204
Se7 -0.00004 0.00181 -0.00090
Se8 -0.12775 0.10164 0.00012
Se9 -0.00135 0.00073 0.00088
Se10 0.00087 0.00216 0.00177
Se11 -0.00293 0.00335 -0.00347
Se12 0.00247 -0.00109 -0.00158
Sr1 0.00011 -0.00140 -0.00070
Sr2 -0.00128 0.00876 0.00399
Sr3 0.00024 0.01461 0.00179
Sr4 0.00026 -0.00214 -0.00065
Ba1 0.00026 -0.00249 -0.00053
Ba2 0.00062 0.00893 -0.00326
Ba3 -0.00032 0.00068 0.00104
Ba4 0.00129 -0.00774 -0.00301
Ba5 0.00263 -0.00002 0.00417
Ba6 -0.00012 0.00019 -0.00021
Pb1 0.00131 0.00169 -0.00044
Pb2 0.00317 0.00571 -0.00358

O13 moved by 0.00214 -0.01485 0.00001; energy -160025.173815
O1 0.00004 -0.00108 -0.00049
O2 -0.00342 -0.00103 -0.00102
O3 -0.00120 -0.00131 -0.00085
O4 -0.00228 0.00246 -0.00614
O5 -0.00029 0.00330 0.00195
O6 0.00015 -0.00250 0.00028
O7 -0.00044 -0.00089 0.00034
O8 0.00498 -0.00071 -0.00825
O9 -0.00005 -0.00613 0.00031
O10 0.03778 -0.02550 0.01253
O11 0.00265 -0.00221 -0.00061
O12 0.00070 -0.00304 0.00071
O13 -0.19282 0.17300 0.00485
O14 0.00047 -0.00097 -0.00073
O15 -0.00568 -0.00355 0.00259
O16 0.00152 0.00313 0.00020
O17 -0.00034 -0.00269 -0.00469
O18 -0.00181 -0.00223 0.00212
O19 0.00235 -0.00051 0.00119
O20 0.02243 -0.00170 -0.01952
O21 0.00008 0.00105 0.00301
O22 0.00003 -0.00190 0.00034
O23 0.00977 -0.00416 0.00694
O24 0.00084 -0.00172 0.00113
O25 0.00011 0.00012 -0.00023
O26 -0.00169 0.00206 0.00021
O27 0.00053 -0.00063 0.00029
O28 -0.00026 -0.00275 0.00083
O29 -0.00056 0.00011 -0.00194
O30 0.00056 0.00214 0.00018
O31 -0.00091 0.00077 -0.00045
O32 0.00077 -0.00121 -0.00164
O33 -0.00001 -0.00108 0.00133
O34 -0.00056 0.00221 -0.00066
O35 0.00079 -0.00109 -0.00114
O36 0.00025 -0.00032 0.00162
Se1 -0.00119 0.00368 -0.00066
Se2 0.00147 0.00396 0.00062
Se3 -0.00103 -0.00496 -0.00213
Se4 0.00147 0.00034 0.00415
Se5 -0.00695 0.00146 -0.00210
Se6 0.00096 0.00396 -0.00509
Se7 -0.00083 0.00428 0.00220
Se8 0.13751 -0.10333 0.00147
Se9 -0.00042 0.00175 0.00017
Se10 -0.00106 -0.00016 -0.00112
Se11 0.00316 -0.00697 0.00494
Se12 -0.00003 0.00197 -0.00043
Sr1 -0.00010 0.00123 0.00037
Sr2 0.00073 -0.00912 -0.00335
Sr3 -0.00022 -0.01283 -0.00104
Sr4 0.00032 0.00119 0.00235
Ba1 0.00000 0.00401 0.00003
Ba2 -0.00008 -0.00985 0.00448
Ba3 0.00043 0.00055 -0.00245
Ba4 -0.00146 0.00696 0.00264
Ba5 -0.00305 0.00008 -0.00399
Ba6 -0.00009 0.00014 -0.00013
Pb1 -0.00119 -0.00202 0.00078
Pb2 -0.00285 -0.00581 0.00366

O13 moved by -0.00063 -0.00456 0.01428; energy -160025.174659
O1 -0.00299 0.00076 0.00131
O2 0.00022 -0.00023 -0.00372
O3 -0.00094 0.00128 -0.00028
O4 0.00097 0.00419 -0.00135
O5 -0.00141 0.00117 -0.00091
O6 0.00018 -0.00283 0.00011
O7 -0.00024 0.00020 0.00074
O8 -0.00317 0.00411 0.00242
O9 -0.00032 -0.00107 0.00029
O10 0.02477 -0.01434 -0.00301
O11 0.00245 -0.00107 -0.00086
O12 0.00058 -0.00053 -0.00036
O13 -0.00845 0.04013 -0.07917
O14 -0.00054 0.00024 0.00069
O15 -0.00450 -0.00381 -0.00025
O16 0.00116 0.00207 -0.00155
O17 0.00017 0.00053 -0.00239
O18 -0.00043 -0.00028 0.00048
O19 0.00062 -0.00045 -0.00182
O20 -0.03362 0.01385 -0.00040
O21 0.00049 -0.00057 0.00210
O22 -0.00020 -0.00038 0.00044
O23 0.01095 -0.00753 0.00426
O24 0.00091 -0.00164 0.00098
O25 -0.00292 0.00201 0.00160
O26 0.00279 0.00011 -0.00095
O27 0.00149 -0.00306 0.00397
O28 -0.00038 -0.00183 0.00251
O29 0.00149 0.00245 0.00340
O30 -0.00100 0.00022 0.00182
O31 -0.00116 -0.00022 0.00345
O32 0.00061 0.00033 0.00076
O33 -0.00189 -0.00186 0.00486
O34 -0.00144 0.00067 0.00190
O35 0.00148 -0.00070 0.00025
O36 0.00066 -0.00344 0.00378
Se1 -0.00176 0.00025 0.00012
Se2 0.00071 0.00094 0.00024
Se3 -0.00081 -0.00236 0.00198
Se4 0.00319 -0.00131 -0.00343
Se5 -0.00685 0.00265 0.00099
Se6 -0.00005 0.00318 -0.00319
Se7 0.00008 0.00221 -0.00056
Se8 0.02483 -0.02638 0.05329
Se9 -0.00052 0.00315 -0.00382
Se10 0.00023 0.00179 -0.00455
Se11 -0.00539 -0.00447 0.00105
Se12 0.00179 -0.00050 -0.00167
Sr1 0.00005 0.00009 -0.00116
Sr2 -0.00206 -0.00174 0.00430
Sr3 -0.00003 -0.00278 0.00653
Sr4 0.00042 -0.00166 -0.00036
Ba1 0.00011 0.00179 0.00124
Ba2 -0.00097 -0.00513 0.01035
Ba3 0.00065 0.00201 -0.00409
Ba4 -0.00016 -0.00094 0.00242
Ba5 -0.00161 0.00098 -0.00239
Ba6 -0.00072 0.00042 -0.00232
Pb1 0.00013 -0.00189 0.00326
Pb2 0.00237 0.00121 -0.00331

O13 moved by 0.00063 0.00456 -0.01428; energy -160025.174664
O1 -0.00037 -0.00041 0.00038
O2 0.00104 -0.00102 0.00273
O3 -0.00104 0.00237 -0.00008
O4 -0.00105 -0.00052 -0.00042
O5 0.00014 0.00170 0.00454
O6 -0.00135 0.00141 0.00072
O7 -0.00042 0.00090 0.00101
O8 0.00305 -0.00326 -0.00137
O9 -0.00065 0.00259 0.00310
O10 -0.02435 0.01410 0.00244
O11 0.00199 -0.00091 -0.00002
O12 -0.00022 0.00087 0.00071
O13 0.00834 -0.03777 0.07948
O14 0.00081 -0.00020 -0.00035
O15 0.00481 0.00121 0.00064
O16 -0.00146 -0.00138 0.00208
O17 0.00071 -0.00274 -0.00326
O18 -0.00076 0.00116 0.00017
O19 -0.00124 0.00091 0.00331
O20 0.03473 -0.01432 -0.00086
O21 0.00029 0.00005 -0.00029
O22 -0.00032 -0.00066 0.00024
O23 -0.00625 0.00511 -0.00481
O24 -0.00056 0.00348 -0.00107
O25 -0.00082 -0.00010 0.00008
O26 -0.00243 -0.00084 0.00065
O27 -0.00068 0.00108 -0.00294
O28 0.00009 -0.00284 0.00037
O29 -0.00165 -0.00182 -0.00375
O30 -0.00014 0.00089 -0.00170
O31 0.00034 -0.00013 -0.00467
O32 0.00056 -0.00100 -0.00175
O33 0.00176 0.00088 -0.00556
O34 -0.00033 -0.00083 -0.00132
O35 0.00129 -0.00047 -0.00246
O36 0.00014 0.00190 -0.00275
Se1 -0.00128 -0.00064 -0.00086
Se2 0.00223 -0.00345 -0.00173
Se3 0.00034 -0.00041 -0.00638
Se4 0.00121 0.00168 0.00055
Se5 0.00177 -0.00404 -0.00271
Se6 0.00082 -0.00068 0.00011
Se7 -0.00095 0.00390 0.00186
Se8 -0.02474 0.02659 -0.05162
Se9 -0.00126 -0.00063 0.00489
Se10 -0.00041 0.00016 0.00517
Se11 0.00551 0.00072 0.00057
Se12 0.00067 0.00139 -0.00034
Sr1 -0.00004 -0.00025 0.00085
Sr2 0.00127 0.00101 -0.00426
Sr3 0.00028 0.00240 -0.00594
Sr4 0.00015 0.00070 0.00208
Ba1 0.00013 -0.00024 -0.00175
Ba2 0.00115 0.00374 -0.00861
Ba3 -0.00053 -0.00079 0.00265
Ba4 0.00000 0.00017 -0.00283
Ba5 0.00123 -0.00089 0.00262
Ba6 0.00049 -0.00009 0.00197
Pb1 -0.00003 0.00152 -0.00290
Pb2 -0.00204 -0.00129 0.00336

O14 moved by 0.01500 0.00000 0.00000; energy -160025.172517
O1 -0.00279 0.00208 0.00412
O2 0.00438 -0.00197 -0.00219
O3 -0.00313 0.00250 -0.00014
O4 0.00016 0.00254 -0.00312
O5 0.00025 0.00099 0.00086
O6 -0.00183 -0.00047 0.00052
O7 0.00232 0.00184 -0.00108
O8 -0.00052 0.00061 0.00112
O9 -0.00221 0.00084 0.00232
O10 -0.00104 0.00122 0.00021
O11 0.00427 -0.00106 -0.00037
O12 0.00198 -0.00019 0.00082
O13 -0.00230 0.00045 -0.00084
O14 -0.36811 0.11623 0.01878
O15 0.00104 -0.00328 0.00119
O16 0.00084 0.00021 0.00030
O17 -0.00271 -0.01726 -0.03255
O18 0.00334 -0.00348 0.00433
O19 -0.00021 0.00061 -0.00043
O20 -0.00148 -0.00004 -0.00168
O21 0.00236 -0.00107 0.00057
O22 0.00624 -0.00004 0.00084
O23 0.00059 -0.00228 0.00014
O24 0.00011 0.00556 -0.00152
O25 0.01024 0.00727 0.00290
O26 0.00414 -0.00202 -0.00144
O27 0.00194 -0.00349 0.00106
O28 -0.01001 -0.03188 0.01628
O29 0.00579 -0.00692 -0.01215
O30 0.00016 0.00024 0.00026
O31 -0.00133 -0.00379 -0.00065
O32 0.00790 -0.00154 -0.00150
O33 0.00032 -0.00117 0.00001
O34 -0.00238 0.00092 -0.00011
O35 -0.00109 0.00024 -0.00081
O36 -0.00098 -0.00423 0.00042
Se1 -0.00296 0.00082 0.00034
Se2 0.00274 -0.00206 -0.00132
Se3 -0.00325 -0.00059 -0.00189
Se4 0.00649 -0.00167 -0.00143
Se5 -0.00170 -0.00214 0.00081
Se6 -0.00442 0.00416 -0.00238
Se7 0.35976 -0.07137 0.00161
Se8 0.00183 -0.00044 0.00212
Se9 0.00317 0.00677 -0.00025
Se10 -0.00037 0.00316 -0.00067
Se11 -0.00112 0.00003 0.00745
Se12 -0.01121 0.00289 0.00161
Sr1 -0.00472 0.00142 -0.00627
Sr2 -0.00144 0.00811 0.00309
Sr3 0.00183 0.00036 0.00014
Sr4 0.00304 -0.00656 0.00480
Ba1 -0.00382 -0.00316 0.00482
Ba2 0.00105 0.00031 0.00104
Ba3 0.00380 0.01054 -0.00066
Ba4 0.00463 -0.00392 -0.00694
Ba5 -0.00058 0.00017 -0.00044
Ba6 -0.00727 -0.00374 -0.00234
Pb1 -0.00199 -0.00043 -0.00004
Pb2 0.00025 -0.00086 0.00035

O14 moved by -0.01500 0.00000 0.00000; energy -160025.172363
O1 -0.00049 -0.00175 -0.00244
O2 -0.00315 0.00072 0.00123
O3 0.00113 0.00110 -0.00022
O4 -0.00026 0.00111 0.00137
O5 -0.00144 0.00188 0.00281
O6 0.00064 -0.00093 0.00032
O7 -0.00297 -0.00073 0.00283
O8 0.00048 0.00023 -0.00002
O9 0.00124 0.00066 0.00107
O10 0.00103 -0.00121 -0.00052
O11 0.00018 -0.00093 -0.00051
O12 -0.00163 0.00052 -0.00048
O13 -0.00053 0.00138 0.00096
O14 0.39846 -0.12971 -0.01967
O15 -0.00078 0.00067 -0.00083
O16 -0.00111 0.00051 0.00023
O17 0.00370 0.01533 0.02746
O18 -0.00459 0.00434 -0.00368
O19 -0.00041 -0.00016 0.00189
O20 0.00224 -0.00005 0.00038
O21 -0.00161 0.00055 0.00124
O22 -0.00677 -0.00100 -0.00012
O23 0.00423 -0.00020 -0.00065
O24 0.00031 -0.00368 0.00140
O25 -0.01395 -0.00526 -0.00121
O26 -0.00381 0.00130 0.00117
O27 -0.00110 0.00154 -0.00004
O28 0.01009 0.02773 -0.01369
O29 -0.00599 0.00742 0.01167
O30 -0.00126 0.00087 -0.00014
O31 0.00048 0.00352 -0.00056
O32 -0.00681 0.00089 0.00046
O33 -0.00040 0.00023 -0.00077
O34 0.00066 -0.00108 0.00073
O35 0.00383 -0.00139 -0.00140
O36 0.00177 0.00277 0.00061
Se1 -0.00008 -0.00119 -0.00107
Se2 0.00022 -0.00041 -0.00019
Se3 0.00273 -0.00221 -0.00253
Se4 -0.00223 0.00207 -0.00156
Se5 -0.00338 0.00072 -0.00248
Se6 0.00520 -0.00165 -0.00070
Se7 -0.39165 0.08985 0.00099
Se8 0.00086 -0.00018 -0.00027
Se9 -0.00498 -0.00435 0.00131
Se10 0.00016 -0.00122 0.00133
Se11 0.00138 -0.00378 -0.00598
Se12 0.01375 -0.00208 -0.00364
Sr1 0.00473 -0.00159 0.00601
Sr2 0.00097 -0.00864 -0.00240
Sr3 -0.00153 -0.00070 0.00040
Sr4 -0.00220 0.00589 -0.00340
Ba1 0.00405 0.00478 -0.00537
Ba2 -0.00034 -0.00122 -0.00005
Ba3 -0.00357 -0.00938 -0.00077
Ba4 -0.00473 0.00329 0.00666
Ba5 0.00016 -0.00008 0.00062
Ba6 0.00701 0.00417 0.00204
Pb1 0.00202 0.00002 0.00037
Pb2 0.00004 0.00066 -0.00022

O14 moved by -0.00214 0.01485 -0.00001; energy -160025.174028
O1 0.00013 -0.00219 0.00021
O2 -0.00155 0.00051 0.00084
O3 -0.00076 0.00157 -0.00164
O4 -0.00018 -0.00011 0.00027
O5 -0.00082 0.00227 0.00298
O6 -0.00019 -0.00026 0.00021
O7 -0.00030 0.00085 -0.00092
O8 0.00045 0.00057 0.00192
O9 -0.00019 -0.00012 0.00122
O10 0.00014 0.00045 0.00029
O11 0.00209 -0.00226 -0.00100
O12 0.00034 -0.00041 0.00056
O13 -0.00185 0.00188 0.00068
O14 0.17991 -0.14731 -0.00615
O15 -0.00042 0.00073 -0.00090
O16 -0.00026 0.00165 0.00015
O17 -0.02023 -0.00016 0.01202
O18 -0.00500 0.00139 -0.00434
O19 -0.00004 -0.00042 -0.00072
O20 0.00115 0.00141 0.00094
O21 -0.00230 0.00076 -0.00032
O22 -0.00205 -0.00340 0.00028
O23 0.00378 0.00087 -0.00182
O24 0.00381 0.00191 -0.00179
O25 0.00205 0.00191 0.00163
O26 -0.00169 0.00085 0.00118
O27 -0.00042 0.00282 0.00004
O28 -0.04034 0.01804 -0.01257
O29 -0.00501 0.00160 0.00850
O30 -0.00082 0.00194 0.00005
O31 -0.00099 0.00659 0.00039
O32 -0.00007 -0.00204 -0.00054
O33 0.00003 0.00094 -0.00003
O34 0.00072 -0.00140 0.00399
O35 0.00082 0.00176 -0.00114
O36 0.00046 0.00351 0.00177
Se1 -0.00114 0.00134 0.00093
Se2 0.00101 -0.00199 0.00002
Se3 0.00115 -0.00277 -0.00278
Se4 -0.00057 0.00485 -0.00452
Se5 -0.00353 -0.00276 0.00153
Se6 0.00382 -0.00037 0.00026
Se7 -0.12127 0.09625 0.00075
Se8 0.00174 -0.00156 -0.00047
Se9 -0.00120 -0.00572 -0.00006
Se10 -0.00028 -0.00273 0.00086
Se11 0.00076 -0.00229 -0.00459
Se12 0.00249 0.00434 -0.00116
Sr1 0.00323 -0.00021 0.00448
Sr2 0.00081 -0.00709 -0.00201
Sr3 -0.00015 -0.00007 0.00155
Sr4 0.00028 0.00817 -0.00159
Ba1 0.00156 0.00460 -0.00171
Ba2 0.00019 -0.00198 -0.00089
Ba3 0.00063 0.00977 -0.00016
Ba4 -0.00109 0.00715 0.00373
Ba5 -0.00002 -0.00119 -0.00023
Ba6 0.00074 0.00152 -0.00025
Pb1 0.00002 -0.00005 0.00026
Pb2 0.00039 -0.00391 -0.00022

O14 moved by 0.00214 -0.01485 0.00001; energy -160025.174029
O1 -0.00348 0.00257 0.00152
O2 0.00282 -0.00179 -0.00183
O3 -0.00123 0.00205 0.00130
O4 0.00009 0.00377 -0.00203
O5 -0.00038 0.00058 0.00066
O6 -0.00101 -0.00115 0.00062
O7 -0.00036 0.00025 0.00269
O8 -0.00052 0.00027 -0.00087
O9 -0.00079 0.00165 0.00217
O10 -0.00016 -0.00047 -0.00063
O11 0.00234 0.00030 0.00012
O12 0.00002 0.00076 -0.00022
O13 -0.00096 -0.00007 -0.00057
O14 -0.17252 0.14803 0.00681
O15 0.00069 -0.00338 0.00129
O16 0.00000 -0.00097 0.00038
O17 0.02071 -0.00226 -0.01762
O18 0.00387 -0.00051 0.00508
O19 -0.00059 0.00088 0.00222
O20 -0.00041 -0.00154 -0.00225
O21 0.00313 -0.00128 0.00215
O22 0.00157 0.00239 0.00039
O23 0.00099 -0.00339 0.00136
O24 -0.00353 -0.00008 0.00173
O25 -0.00573 -0.00006 0.00003
O26 0.00203 -0.00157 -0.00143
O27 0.00123 -0.00484 0.00101
O28 0.03881 -0.02207 0.01501
O29 0.00490 -0.00102 -0.00901
O30 -0.00029 -0.00084 0.00006
O31 0.00016 -0.00705 -0.00163
O32 0.00127 0.00134 -0.00045
O33 -0.00012 -0.00190 -0.00074
O34 -0.00251 0.00126 -0.00350
O35 0.00194 -0.00295 -0.00108
O36 0.00033 -0.00508 -0.00080
Se1 -0.00190 -0.00174 -0.00168
Se2 0.00196 -0.00047 -0.00152
Se3 -0.00170 0.00003 -0.00161
Se4 0.00495 -0.00456 0.00168
Se5 -0.00153 0.00137 -0.00326
Se6 -0.00310 0.00289 -0.00337
Se7 0.11453 -0.08954 0.00090
Se8 0.00095 0.00099 0.00233
Se9 -0.00059 0.00830 0.00116
Se10 0.00011 0.00474 -0.00021
Se11 -0.00054 -0.00144 0.00614
Se12 -0.00008 -0.00342 -0.00082
Sr1 -0.00324 0.00008 -0.00482
Sr2 -0.00128 0.00672 0.00270
Sr3 0.00044 -0.00026 -0.00104
Sr4 0.00048 -0.00908 0.00311
Ba1 -0.00135 -0.00309 0.00124
Ba2 0.00052 0.00111 0.00192
Ba3 -0.00040 -0.00997 -0.00134
Ba4 0.00095 -0.00798 -0.00415
Ba5 -0.00040 0.00129 0.00042
Ba6 -0.00101 -0.00125 -0.00011
Pb1 0.00002 -0.00035 0.00006
Pb2 -0.00013 0.00381 0.00033

O14 moved by -0.00063 -0.00456 0.01428; energy -160025.174666
O1 0.00102 0.00076 0.00068
O2 -0.00021 0.00027 0.00045
O3 -0.00068 -0.00110 0.00332
O4 -0.00056 0.00211 0.00067
O5 -0.00050 0.00230 0.00324
O6 -0.00054 -0.00104 0.00161
O7 -0.00201 -0.00065 0.00563
O8 0.00223 0.00262 0.00465
O9 -0.00118 0.00044 0.00602
O10 -0.00063 0.00156 0.00141
O11 0.00232 -0.00140 0.00092
O12 0.00142 -0.00250 0.00382
O13 -0.00216 0.00138 0.00065
O14 -0.00432 0.03087 -0.08117
O15 0.00095 -0.00325 0.00153
O16 -0.00014 0.00083 0.00016
O17 -0.03027 0.01166 -0.00561
O18 0.00437 -0.00376 0.00263
O19 -0.00040 -0.00011 0.00232
O20 0.00028 0.00175 -0.00058
O21 0.00119 -0.00105 -0.00039
O22 0.00133 0.00101 -0.00164
O23 0.00238 -0.00165 -0.00004
O24 -0.00264 -0.00119 -0.00005
O25 -0.00247 0.00091 -0.00246
O26 -0.00135 0.00038 0.00075
O27 0.00112 -0.00229 -0.00002
O28 0.02910 -0.01550 -0.00035
O29 -0.00345 0.00502 0.00265
O30 -0.00016 0.00035 -0.00026
O31 -0.00034 -0.00197 -0.00190
O32 0.00003 -0.00066 -0.00323
O33 0.00005 -0.00097 -0.00047
O34 0.00010 0.00238 -0.00089
O35 0.00189 -0.00298 -0.00163
O36 0.00051 -0.00195 0.00004
Se1 -0.00120 0.00156 -0.00501
Se2 0.00181 0.00056 -0.00550
Se3 0.00005 -0.00262 -0.00294
Se4 -0.00360 -0.00264 -0.00048
Se5 -0.00270 0.00085 -0.00267
Se6 -0.00328 0.00413 -0.00100
Se7 0.01158 -0.02028 0.05502
Se8 0.00183 -0.00179 0.00014
Se9 -0.00138 0.00436 0.00119
Se10 -0.00031 0.00189 0.00046
Se11 0.00117 -0.00338 -0.00192
Se12 0.00061 -0.00080 0.00323
Sr1 -0.00181 0.00086 -0.00283
Sr2 -0.00019 -0.00133 0.00280
Sr3 0.00073 0.00091 -0.00257
Sr4 -0.00043 -0.00369 0.00864
Ba1 0.00161 0.00174 -0.00240
Ba2 0.00056 -0.00151 -0.00079
Ba3 -0.00034 -0.00186 0.00491
Ba4 0.00013 0.00032 0.00905
Ba5 -0.00023 0.00012 -0.00110
Ba6 0.00000 -0.00074 0.00186
Pb1 -0.00093 0.00011 -0.00248
Pb2 0.00006 0.00069 0.00191

O14 moved by 0.00063 0.00456 -0.01428; energy -160025.174660
O1 -0.00441 -0.00039 0.00108
O2 0.00150 -0.00154 -0.00145
O3 -0.00133 0.00474 -0.00367
O4 0.00047 0.00152 -0.00242
O5 -0.00069 0.00056 0.00041
O6 -0.00068 -0.00036 -0.00077
O7 0.00140 0.00178 -0.00391
O8 -0.00235 -0.00185 -0.00368
O9 0.00019 0.00108 -0.00261
O10 0.00060 -0.00154 -0.00173
O11 0.00215 -0.00058 -0.00180
O12 -0.00103 0.00280 -0.00345
O13 -0.00066 0.00044 -0.00055
O14 0.00166 -0.03148 0.08152
O15 -0.00068 0.00062 -0.00117
O16 -0.00011 -0.00013 0.00035
O17 0.03075 -0.01354 -0.00017
O18 -0.00549 0.00459 -0.00197
O19 -0.00023 0.00057 -0.00086
O20 0.00045 -0.00186 -0.00076
O21 -0.00041 0.00052 0.00217
O22 -0.00179 -0.00203 0.00230
O23 0.00243 -0.00086 -0.00046
O24 0.00294 0.00301 -0.00005
O25 -0.00123 0.00098 0.00412
O26 0.00169 -0.00110 -0.00100
O27 -0.00029 0.00028 0.00106
O28 -0.02987 0.01112 0.00348
O29 0.00330 -0.00448 -0.00306
O30 -0.00093 0.00076 0.00039
O31 -0.00052 0.00162 0.00069
O32 0.00122 -0.00004 0.00225
O33 -0.00014 0.00002 -0.00027
O34 -0.00188 -0.00258 0.00148
O35 0.00082 0.00183 -0.00057
O36 0.00026 0.00040 0.00098
Se1 -0.00185 -0.00191 0.00428
Se2 0.00118 -0.00306 0.00398
Se3 -0.00062 -0.00015 -0.00144
Se4 0.00810 0.00305 -0.00253
Se5 -0.00240 -0.00223 0.00097
Se6 0.00400 -0.00161 -0.00204
Se7 -0.00968 0.02565 -0.05363
Se8 0.00086 0.00118 0.00173
Se9 -0.00036 -0.00181 -0.00014
Se10 0.00011 0.00011 0.00017
Se11 -0.00096 -0.00031 0.00342
Se12 0.00174 0.00171 -0.00521
Sr1 0.00177 -0.00101 0.00245
Sr2 -0.00030 0.00096 -0.00208
Sr3 -0.00045 -0.00124 0.00312
Sr4 0.00168 0.00330 -0.00772
Ba1 -0.00138 -0.00022 0.00195
Ba2 0.00015 0.00065 0.00179
Ba3 0.00048 0.00314 -0.00637
Ba4 0.00005 -0.00075 -0.00869
Ba5 -0.00019 -0.00004 0.00126
Ba6 -0.00027 0.00103 -0.00224
Pb1 0.00099 -0.00052 0.00282
Pb2 0.00023 -0.00082 -0.00177

O15 moved by 0.01500 0.00000 0.00000; energy -160025.174839
O1 0.00135 0.00164 0.00537
O2 0.00174 -0.00073 -0.00026
O3 -0.00051 0.00197 -0.00100
O4 -0.00039 0.00375 -0.00546
O5 -0.00076 -0.00061 0.00130
O6 0.00037 -0.00069 0.00045
O7 -0.00125 0.00028 0.00058
O8 0.00574 0.00052 -0.00010
O9 0.00052 -0.00061 0.00089
O10 0.00027 0.00253 -0.00127
O11 0.00033 0.00064 0.00054
O12 -0.00132 0.00029 0.00058
O13 0.00035 0.00704 -0.00278
O14 0.00105 -0.00041 0.00093
O15 -0.06327 -0.03156 0.01249
O16 0.00067 -0.00215 0.00025
O17 0.00122 -0.00068 -0.00255
O18 -0.01111 -0.04200 0.01757
O19 0.00353 0.00025 0.00019
O20 -0.00049 0.00190 0.00103
O21 -0.00974 -0.00590 -0.00296
O22 -0.00038 0.00238 -0.00116
O23 0.00801 -0.00211 0.00108
O24 0.00149 0.00124 -0.00036
O25 -0.00267 0.00041 0.00098
O26 -0.00329 -0.00105 0.00078
O27 0.00078 -0.00084 0.00048
O28 0.00022 -0.00230 0.00175
O29 -0.00057 0.00060 -0.00148
O30 -0.00042 0.00034 -0.00018
O31 -0.00095 0.00033 0.00072
O32 0.00046 -0.00026 -0.00114
O33 0.00009 -0.00043 -0.00071
O34 -0.00041 -0.00109 0.00078
O35 0.00040 -0.00055 -0.00193
O36 0.00024 -0.00078 0.00048
Se1 0.00297 0.00017 -0.00109
Se2 0.00075 -0.00091 0.00052
Se3 -0.00006 0.00028 -0.00273
Se4 -0.00034 0.00151 -0.00209
Se5 -0.00724 0.00003 0.00105
Se6 0.07361 0.07125 -0.03017
Se7 -0.00151 0.00307 0.00020
Se8 0.00449 -0.00583 0.00228
Se9 -0.00014 0.00091 0.00005
Se10 -0.00044 0.00122 0.00065
Se11 0.00180 -0.00522 0.00324
Se12 0.00154 -0.00040 -0.00012
Sr1 -0.00028 -0.00111 -0.00023
Sr2 -0.00274 -0.00155 -0.00109
Sr3 -0.01134 0.00206 0.00606
Sr4 0.00054 -0.00030 0.00142
Ba1 -0.00239 -0.00077 -0.00132
Ba2 -0.00142 -0.00035 0.00150
Ba3 -0.00078 0.00095 -0.00384
Ba4 0.00109 0.00085 -0.00065
Ba5 0.00064 0.00023 0.00065
Ba6 -0.00010 0.00029 0.00049
Pb1 0.00532 0.00074 -0.00017
Pb2 0.00472 0.00151 -0.00045

O15 moved by -0.01500 0.00000 0.00000; energy -160025.174829
O1 -0.00469 -0.00128 -0.00362
O2 -0.00048 -0.00054 -0.00072
O3 -0.00148 0.00167 0.00067
O4 0.00031 -0.00010 0.00375
O5 -0.00044 0.00345 0.00235
O6 -0.00158 -0.00071 0.00039
O7 0.00059 0.00083 0.00117
O8 -0.00581 0.00028 0.00118
O9 -0.00150 0.00215 0.00250
O10 -0.00032 -0.00262 0.00096
O11 0.00410 -0.00259 -0.00141
O12 0.00168 0.00003 -0.00023
O13 -0.00319 -0.00529 0.00291
O14 -0.00077 0.00044 -0.00059
O15 0.06469 0.03034 -0.01382
O16 -0.00093 0.00282 0.00026
O17 -0.00036 -0.00153 -0.00312
O18 0.00976 0.04340 -0.01713
O19 -0.00409 0.00024 0.00125
O20 0.00125 -0.00202 -0.00239
O21 0.01050 0.00538 0.00514
O22 -0.00014 -0.00346 0.00185
O23 -0.00321 -0.00038 -0.00161
O24 -0.00115 0.00066 0.00025
O25 -0.00102 0.00150 0.00069
O26 0.00359 0.00033 -0.00099
O27 0.00004 -0.00115 0.00055
O28 -0.00051 -0.00236 0.00114
O29 0.00038 -0.00002 0.00114
O30 -0.00070 0.00077 0.00031
O31 0.00011 -0.00066 -0.00194
O32 0.00071 -0.00043 0.00016
O33 -0.00018 -0.00051 -0.00004
O34 -0.00135 0.00089 -0.00018
O35 0.00235 -0.00061 -0.00027
O36 0.00054 -0.00074 0.00055
Se1 -0.00600 -0.00055 0.00036
Se2 0.00222 -0.00158 -0.00204
Se3 -0.00048 -0.00304 -0.00166
Se4 0.00472 -0.00111 -0.00086
Se5 0.00217 -0.00150 -0.00265
Se6 -0.07394 -0.07058 0.02810
Se7 0.00062 0.00304 0.00111
Se8 -0.00172 0.00531 -0.00036
Se9 -0.00163 0.00159 0.00101
Se10 0.00026 0.00075 -0.00001
Se11 -0.00156 0.00151 -0.00178
Se12 0.00090 0.00133 -0.00190
Sr1 0.00029 0.00095 -0.00010
Sr2 0.00229 0.00112 0.00182
Sr3 0.01131 -0.00234 -0.00543
Sr4 0.00003 -0.00065 0.00028
Ba1 0.00268 0.00235 0.00085
Ba2 0.00213 -0.00051 -0.00051
Ba3 0.00081 0.00025 0.00238
Ba4 -0.00128 -0.00148 0.00029
Ba5 -0.00107 -0.00012 -0.00049
Ba6 -0.00008 0.00008 -0.00090
Pb1 -0.00500 -0.00118 0.00080
Pb2 -0.00442 -0.00177 0.00060

O15 moved by -0.00214 0.01485 -0.00001; energy -160025.172853
O1 -0.00368 -0.00160 -0.00562
O2 -0.00083 0.00206 -0.00042
O3 -0.00113 0.00137 0.00056
O4 0.00106 0.00029 -0.00322
O5 -0.00106 0.00307 0.00207
O6 -0.00089 0.00058 0.00133
O7 0.00039 0.00184 0.00306
O8 -0.00561 0.00001 -0.00183
O9 -0.00120 0.00230 0.00521
O10 0.00412 0.01062 -0.00202
O11 0.00494 -0.00369 0.00161
O12 0.00074 0.00208 0.00233
O13 0.00395 0.00309 -0.00091
O14 -0.00195 0.00186 -0.00149
O15 -0.02288 -0.33684 0.17881
O16 -0.00268 0.00445 0.00112
O17 0.00032 0.00043 -0.00280
O18 -0.02986 0.02737 -0.01508
O19 -0.00080 -0.00202 0.00440
O20 0.00090 0.00704 0.00286
O21 -0.00343 -0.02483 -0.02259
O22 0.00129 0.00824 -0.00381
O23 0.00184 -0.00388 0.00049
O24 0.00048 -0.00208 0.00049
O25 -0.00467 0.00470 0.00046
O26 0.00159 -0.00036 -0.00270
O27 -0.00007 -0.00057 0.00093
O28 -0.00023 -0.00102 0.00078
O29 -0.00051 0.00001 -0.00450
O30 -0.00107 -0.00173 0.00067
O31 0.00014 -0.00222 -0.00024
O32 0.00061 0.00007 -0.00220
O33 0.00010 -0.00021 -0.00115
O34 -0.00108 0.00153 -0.00231
O35 0.00336 0.00022 0.00139
O36 0.00029 -0.00157 -0.00065
Se1 -0.00437 0.00017 -0.00391
Se2 0.00160 -0.00295 -0.00349
Se3 0.00140 -0.00636 -0.00119
Se4 0.00369 -0.00125 0.00240
Se5 -0.00234 0.00457 -0.00424
Se6 0.04942 0.31576 -0.13646
Se7 0.00136 0.00128 0.00145
Se8 -0.00479 -0.00750 0.00025
Se9 -0.00207 0.00218 0.00055
Se10 0.00028 0.00157 0.00061
Se11 -0.00094 -0.00096 0.00566
Se12 0.00355 -0.00456 0.00205
Sr1 -0.00089 0.00046 -0.00024
Sr2 -0.00226 -0.00103 -0.00261
Sr3 -0.00005 0.01032 -0.00389
Sr4 0.00088 -0.00063 0.00159
Ba1 -0.00367 -0.00291 -0.00321
Ba2 -0.00077 -0.00229 0.00282
Ba3 0.00585 0.00353 0.00704
Ba4 0.00264 -0.01249 -0.00217
Ba5 0.00083 -0.00208 0.00172
Ba6 -0.00339 -0.00167 0.00634
Pb1 0.00877 0.00657 0.00853
Pb2 0.00272 -0.00034 -0.01469

O15 moved by 0.00214 -0.01485 0.00001; energy -160025.172994
O1 0.00033 0.00193 0.00731
O2 0.00208 -0.00332 -0.00054
O3 -0.00086 0.00223 -0.00091
O4 -0.00113 0.00341 0.00139
O5 -0.00014 -0.00014 0.00162
O6 -0.00031 -0.00199 -0.00048
O7 -0.00105 -0.00076 -0.00133
O8 0.00550 0.00080 0.00282
O9 0.00022 -0.00081 -0.00179
O10 -0.00422 -0.01079 0.00176
O11 -0.00052 0.00168 -0.00254
O12 -0.00038 -0.00179 -0.00195
O13 -0.00686 -0.00126 0.00105
O14 0.00221 -0.00181 0.00180
O15 0.02031 0.31335 -0.16274
O16 0.00248 -0.00380 -0.00059
O17 0.00054 -0.00264 -0.00288
O18 0.02801 -0.02556 0.01515
O19 0.00015 0.00246 -0.00288
O20 -0.00020 -0.00730 -0.00417
O21 0.00412 0.02375 0.02428
O22 -0.00178 -0.00923 0.00446
O23 0.00298 0.00138 -0.00097
O24 -0.00013 0.00387 -0.00057
O25 0.00097 -0.00282 0.00120
O26 -0.00126 -0.00032 0.00243
O27 0.00091 -0.00141 0.00010
O28 -0.00007 -0.00362 0.00209
O29 0.00033 0.00058 0.00407
O30 -0.00001 0.00286 -0.00056
O31 -0.00100 0.00188 -0.00097
O32 0.00057 -0.00076 0.00116
O33 -0.00019 -0.00074 0.00038
O34 -0.00068 -0.00169 0.00286
O35 -0.00065 -0.00140 -0.00364
O36 0.00049 0.00006 0.00165
Se1 0.00131 -0.00041 0.00321
Se2 0.00136 0.00050 0.00196
Se3 -0.00194 0.00361 -0.00327
Se4 0.00070 0.00163 -0.00525
Se5 -0.00274 -0.00591 0.00247
Se6 -0.04487 -0.29243 0.11834
Se7 -0.00223 0.00482 -0.00012
Se8 0.00754 0.00695 0.00153
Se9 0.00031 0.00031 0.00053
Se10 -0.00048 0.00040 0.00005
Se11 0.00117 -0.00282 -0.00411
Se12 -0.00113 0.00547 -0.00403
Sr1 0.00090 -0.00060 -0.00004
Sr2 0.00180 0.00055 0.00331
Sr3 0.00011 -0.01064 0.00449
Sr4 -0.00031 -0.00030 0.00016
Ba1 0.00391 0.00451 0.00265
Ba2 0.00149 0.00139 -0.00183
Ba3 -0.00573 -0.00227 -0.00846
Ba4 -0.00281 0.01176 0.00176
Ba5 -0.00126 0.00218 -0.00155
Ba6 0.00316 0.00201 -0.00665
Pb1 -0.00861 -0.00717 -0.00808
Pb2 -0.00243 0.00016 0.01489

O15 moved by -0.00063 -0.00456 0.01428; energy -160025.173245
O1 0.00069 0.00263 0.01048
O2 0.00146 -0.00185 -0.00153
O3 -0.00094 0.00319 -0.00023
O4 -0.00286 -0.00065 0.00803
O5 -0.00007 -0.00290 -0.00072
O6 -0.00056 -0.00120 0.00001
O7 -0.00029 0.00150 0.00221
O8 0.00909 0.00011 0.00570
O9 -0.00023 0.00063 -0.00128
O10 -0.00342 -0.00851 0.00043
O11 0.00049 0.00343 -0.00103
O12 0.00062 0.00170 -0.00279
O13 -0.00480 -0.00285 -0.00075
O14 0.00166 -0.00142 0.00171
O15 0.02351 0.25708 -0.20466
O16 0.00058 0.00014 -0.00318
O17 0.00064 -0.00180 -0.00296
O18 0.02345 -0.01712 -0.00054
O19 -0.00024 0.00130 -0.00651
O20 0.00052 -0.00261 -0.00763
O21 -0.00647 -0.01792 0.04138
O22 -0.00191 -0.00553 0.00204
O23 0.00297 -0.00019 -0.00230
O24 -0.00031 0.00232 -0.00160
O25 -0.00225 0.00329 0.00117
O26 -0.00102 -0.00171 0.00338
O27 -0.00043 -0.00105 0.00097
O28 0.00006 -0.00280 0.00243
O29 0.00079 -0.00010 0.00755
O30 -0.00239 0.00148 0.00174
O31 0.00031 0.00179 0.00097
O32 0.00023 -0.00039 0.00228
O33 -0.00022 0.00006 0.00204
O34 -0.00105 -0.00353 0.00433
O35 0.00181 -0.00026 0.00072
O36 0.00046 -0.00152 0.00283
Se1 -0.00010 -0.00590 0.00178
Se2 0.00190 -0.00109 0.00098
Se3 -0.00199 0.00007 0.00143
Se4 0.00053 0.00257 -0.00868
Se5 -0.00138 -0.00149 0.00607
Se6 -0.04008 -0.21033 0.15157
Se7 -0.00168 0.00424 -0.00032
Se8 0.00539 0.00696 0.00773
Se9 -0.00105 0.00141 -0.00165
Se10 0.00135 0.00030 -0.00177
Se11 0.00045 0.00189 -0.00781
Se12 0.00247 0.00246 -0.00374
Sr1 0.00009 -0.00199 -0.00222
Sr2 0.00048 -0.00063 0.00338
Sr3 0.00564 -0.00715 0.00725
Sr4 -0.00006 -0.00172 -0.00216
Ba1 0.00230 0.00252 0.00327
Ba2 0.00087 0.00230 -0.00163
Ba3 -0.00789 0.00066 -0.00879
Ba4 -0.00195 0.00724 0.00267
Ba5 -0.00063 0.00153 -0.00301
Ba6 0.00465 0.00426 -0.00889
Pb1 -0.01007 -0.00178 -0.00343
Pb2 0.00086 -0.01105 0.00324

O15 moved by 0.00063 0.00456 -0.01428; energy -160025.173150
O1 -0.00402 -0.00224 -0.00871
O2 -0.00021 0.00060 0.00054
O3 -0.00105 0.00045 -0.00012
O4 0.00270 0.00431 -0.00963
O5 -0.00113 0.00574 0.00434
O6 -0.00064 -0.00020 0.00083
O7 -0.00036 -0.00039 -0.00046
O8 -0.00903 0.00069 -0.00463
O9 -0.00075 0.00087 0.00467
O10 0.00333 0.00837 -0.00073
O11 0.00394 -0.00537 0.00015
O12 -0.00026 -0.00137 0.00313
O13 0.00193 0.00465 0.00082
O14 -0.00138 0.00146 -0.00136
O15 -0.02581 -0.27958 0.21484
O16 -0.00086 0.00060 0.00367
O17 0.00023 -0.00040 -0.00271
O18 -0.02483 0.01822 0.00137
O19 -0.00043 -0.00083 0.00794
O20 0.00024 0.00257 0.00625
O21 0.00760 0.01848 -0.04098
O22 0.00140 0.00449 -0.00134
O23 0.00185 -0.00232 0.00181
O24 0.00065 -0.00053 0.00153
O25 -0.00147 -0.00136 0.00050
O26 0.00136 0.00100 -0.00365
O27 0.00125 -0.00094 0.00007
O28 -0.00035 -0.00185 0.00047
O29 -0.00099 0.00069 -0.00793
O30 0.00130 -0.00040 -0.00161
O31 -0.00115 -0.00213 -0.00216
O32 0.00093 -0.00028 -0.00326
O33 0.00013 -0.00101 -0.00279
O34 -0.00070 0.00333 -0.00375
O35 0.00095 -0.00090 -0.00291
O36 0.00032 -0.00002 -0.00181
Se1 -0.00293 0.00551 -0.00252
Se2 0.00107 -0.00138 -0.00248
Se3 0.00144 -0.00286 -0.00577
Se4 0.00384 -0.00218 0.00574
Se5 -0.00365 0.00015 -0.00781
Se6 0.04314 0.23151 -0.16369
Se7 0.00081 0.00186 0.00162
Se8 -0.00262 -0.00749 -0.00576
Se9 -0.00073 0.00110 0.00270
Se10 -0.00155 0.00169 0.00240
Se11 -0.00025 -0.00556 0.00930
Se12 -0.00002 -0.00156 0.00171
Sr1 -0.00008 0.00181 0.00191
Sr2 -0.00096 0.00015 -0.00268
Sr3 -0.00547 0.00681 -0.00657
Sr4 0.00064 0.00075 0.00386
Ba1 -0.00204 -0.00092 -0.00376
Ba2 -0.00016 -0.00315 0.00264
Ba3 0.00804 0.00059 0.00730
Ba4 0.00176 -0.00792 -0.00304
Ba5 0.00021 -0.00142 0.00317
Ba6 -0.00491 -0.00394 0.00854
Pb1 0.01030 0.00126 0.00411
Pb2 -0.00054 0.01082 -0.00328

O16 moved by 0.01500 0.00000 0.00000; energy -160025.174828
O1 -0.00266 0.00021 0.00002
O2 -0.00975 -0.04358 0.01698
O3 -0.00063 0.00185 0.00013
O4 0.00032 0.00198 -0.00091
O5 -0.01070 -0.00420 -0.00246
O6 0.00030 -0.00112 0.00117
O7 -0.00045 0.00064 0.00022
O8 -0.00058 0.00090 0.00185
O9 0.00030 0.00119 0.00199
O10 0.00132 0.00025 -0.00045
O11 0.00139 -0.00154 -0.00030
O12 0.00007 0.00311 -0.00134
O13 0.00421 0.00004 0.00142
O14 0.00112 0.00003 0.00020
O15 0.00093 -0.00378 0.00019
O16 -0.06479 -0.03140 0.01441
O17 0.00144 -0.00251 -0.00364
O18 0.00051 0.00035 0.00056
O19 -0.00119 0.00219 0.00248
O20 0.00416 -0.00006 -0.00117
O21 0.00023 -0.00228 0.00038
O22 -0.00176 -0.00039 0.00075
O23 0.00418 0.00496 -0.00311
O24 0.00048 0.00354 -0.00116
O25 -0.00373 0.00255 0.00180
O26 0.00031 -0.00058 -0.00038
O27 0.00006 0.00093 -0.00411
O28 0.00034 -0.00217 0.00060
O29 0.00004 0.00033 -0.00054
O30 -0.00398 -0.00013 0.00092
O31 0.00537 -0.00004 -0.00128
O32 -0.00033 -0.00062 -0.00079
O33 -0.00052 -0.00016 -0.00172
O34 -0.00103 -0.00011 0.00024
O35 0.00437 0.00086 0.00335
O36 0.00087 -0.00174 0.00097
Se1 -0.00120 -0.00107 0.00053
Se2 0.00042 -0.00123 -0.00121
Se3 0.07413 0.07055 -0.03191
Se4 0.00295 -0.00014 -0.00192
Se5 0.00052 -0.00631 0.00043
Se6 0.00059 0.00290 -0.00208
Se7 -0.00118 0.00339 0.00194
Se8 -0.00337 0.00052 0.00273
Se9 -0.00340 0.00255 -0.00005
Se10 0.00158 -0.00238 0.00287
Se11 -0.00024 -0.00162 0.00109
Se12 0.00570 0.00081 -0.00174
Sr1 0.00026 0.00010 0.00043
Sr2 -0.01135 0.00192 0.00602
Sr3 -0.00238 -0.00152 -0.00120
Sr4 0.00000 -0.00150 0.00080
Ba1 0.00132 0.00191 -0.00074
Ba2 -0.00039 -0.00007 -0.00260
Ba3 -0.00172 0.00069 0.00030
Ba4 -0.00265 -0.00191 -0.00130
Ba5 -0.00025 0.00014 0.00082
Ba6 0.00074 0.00034 0.00041
Pb1 0.00457 0.00150 -0.00035
Pb2 0.00513 0.00092 -0.00058

O16 moved by -0.01500 0.00000 0.00000; energy -160025.174838
O1 -0.00070 0.00014 0.00168
O2 0.01116 0.04179 -0.01776
O3 -0.00136 0.00178 -0.00048
O4 -0.00041 0.00167 -0.00084
O5 0.00951 0.00706 0.00574
O6 -0.00151 -0.00027 -0.00034
O7 -0.00020 0.00047 0.00152
O8 0.00049 -0.00010 -0.00081
O9 -0.00128 0.00034 0.00142
O10 -0.00132 -0.00031 0.00015
O11 0.00304 -0.00045 -0.00059
O12 0.00030 -0.00274 0.00168
O13 -0.00701 0.00177 -0.00128
O14 -0.00084 0.00001 0.00014
O15 -0.00068 0.00120 0.00019
O16 0.06336 0.03071 -0.01220
O17 -0.00058 0.00028 -0.00202
O18 -0.00171 0.00054 0.00009
O19 0.00056 -0.00172 -0.00095
O20 -0.00348 -0.00007 -0.00010
O21 0.00054 0.00178 0.00143
O22 0.00125 -0.00064 -0.00006
O23 0.00066 -0.00739 0.00259
O24 -0.00010 -0.00162 0.00106
O25 0.00004 -0.00068 -0.00014
O26 0.00003 -0.00015 0.00012
O27 0.00076 -0.00292 0.00511
O28 -0.00063 -0.00249 0.00227
O29 -0.00023 0.00025 0.00013
O30 0.00290 0.00124 -0.00084
O31 -0.00622 -0.00029 0.00001
O32 0.00151 -0.00006 -0.00020
O33 0.00043 -0.00079 0.00091
O34 -0.00073 -0.00007 0.00031
O35 -0.00164 -0.00205 -0.00561
O36 -0.00008 0.00023 0.00002
Se1 -0.00185 0.00067 -0.00125
Se2 0.00256 -0.00126 -0.00031
Se3 -0.07358 -0.07150 0.02652
Se4 0.00145 0.00054 -0.00097
Se5 -0.00569 0.00484 -0.00219
Se6 0.00017 -0.00042 -0.00100
Se7 0.00030 0.00272 -0.00063
Se8 0.00604 -0.00104 -0.00097
Se9 0.00164 -0.00006 0.00118
Se10 -0.00178 0.00436 -0.00216
Se11 0.00045 -0.00209 0.00043
Se12 -0.00328 0.00009 -0.00028
Sr1 -0.00025 -0.00026 -0.00072
Sr2 0.01119 -0.00243 -0.00542
Sr3 0.00265 0.00115 0.00171
Sr4 0.00057 0.00056 0.00093
Ba1 -0.00106 -0.00041 0.00021
Ba2 0.00118 -0.00077 0.00362
Ba3 0.00183 0.00053 -0.00172
Ba4 0.00243 0.00121 0.00088
Ba5 -0.00022 -0.00007 -0.00058
Ba6 -0.00096 -0.00002 -0.00073
Pb1 -0.00453 -0.00181 0.00068
Pb2 -0.00511 -0.00103 0.00042

O16 moved by -0.00214 0.01485 -0.00001; energy -160025.172982
O1 0.00034 0.00099 0.00337
O2 -0.02796 0.02538 -0.01535
O3 -0.00107 0.00311 -0.00082
O4 -0.00055 0.00223 -0.00045
O5 -0.00433 -0.02259 -0.02152
O6 -0.00267 0.00113 -0.00121
O7 -0.00031 0.00097 -0.00078
O8 0.00053 -0.00164 0.00088
O9 -0.00060 0.00229 0.00174
O10 0.00029 -0.00295 0.00036
O11 -0.00059 0.00277 -0.00080
O12 0.00171 0.00887 -0.00394
O13 -0.00198 -0.00172 0.00078
O14 -0.00015 0.00131 0.00107
O15 -0.00248 0.00284 0.00104
O16 -0.02040 -0.31407 0.16312
O17 -0.00028 0.00046 0.00065
O18 -0.00205 0.00313 0.00038
O19 0.00026 0.00746 0.00426
O20 -0.00009 -0.00229 0.00297
O21 -0.00007 0.00131 0.00111
O22 0.00030 0.00144 0.00247
O23 0.00786 0.00093 -0.00125
O24 0.00438 0.01171 -0.00196
O25 0.00089 -0.00173 0.00293
O26 -0.00038 -0.00266 0.00049
O27 0.00149 -0.00259 -0.00174
O28 -0.00028 -0.00274 0.00218
O29 0.00005 0.00056 -0.00096
O30 0.00087 0.00052 -0.00249
O31 -0.00598 -0.00057 -0.00293
O32 0.00131 0.00097 0.00171
O33 -0.00046 -0.00076 -0.00464
O34 -0.00097 -0.00090 -0.00086
O35 -0.00061 -0.00233 -0.00754
O36 0.00019 0.00084 -0.00206
Se1 0.00083 -0.00520 0.00265
Se2 0.00327 -0.00301 0.00002
Se3 0.04508 0.29204 -0.12205
Se4 0.00100 0.00113 -0.00143
Se5 -0.00874 -0.00795 -0.00146
Se6 0.00205 -0.00374 -0.00046
Se7 -0.00032 0.00132 -0.00205
Se8 0.00154 0.00491 -0.00239
Se9 0.00060 -0.00018 0.00435
Se10 -0.00115 0.00195 0.00520
Se11 0.00049 -0.00126 0.00103
Se12 -0.00162 0.00068 -0.00458
Sr1 0.00060 -0.00025 0.00054
Sr2 -0.00025 0.01027 -0.00385
Sr3 -0.00189 -0.00095 -0.00270
Sr4 -0.00061 0.00005 0.00075
Ba1 0.00285 -0.01132 -0.00221
Ba2 0.00614 0.00244 0.00824
Ba3 -0.00108 -0.00122 0.00162
Ba4 -0.00387 -0.00407 -0.00310
Ba5 -0.00348 -0.00179 0.00656
Ba6 0.00094 -0.00196 0.00147
Pb1 0.00261 -0.00043 -0.01463
Pb2 0.00881 0.00687 0.00830

O16 moved by 0.00214 -0.01485 0.00001; energy -160025.172870
O1 -0.00366 -0.00063 -0.00164
O2 0.02986 -0.02756 0.01495
O3 -0.00091 0.00051 0.00048
O4 0.00044 0.00141 -0.00129
O5 0.00322 0.02602 0.02528
O6 0.00148 -0.00253 0.00207
O7 -0.00035 0.00014 0.00258
O8 -0.00060 0.00245 0.00015
O9 -0.00037 -0.00077 0.00167
O10 -0.00031 0.00300 -0.00069
O11 0.00503 -0.00472 -0.00007
O12 -0.00137 -0.00859 0.00432
O13 -0.00085 0.00353 -0.00069
O14 0.00042 -0.00127 -0.00074
O15 0.00267 -0.00541 -0.00068
O16 0.02298 0.33560 -0.17829
O17 0.00114 -0.00264 -0.00634
O18 0.00086 -0.00224 0.00025
O19 -0.00083 -0.00686 -0.00279
O20 0.00086 0.00219 -0.00431
O21 0.00085 -0.00190 0.00065
O22 -0.00081 -0.00243 -0.00182
O23 -0.00295 -0.00344 0.00072
O24 -0.00395 -0.00971 0.00181
O25 -0.00458 0.00366 -0.00121
O26 0.00067 0.00193 -0.00073
O27 -0.00069 0.00054 0.00287
O28 -0.00002 -0.00188 0.00071
O29 -0.00024 0.00003 0.00057
O30 -0.00199 0.00056 0.00263
O31 0.00516 0.00022 0.00175
O32 -0.00013 -0.00163 -0.00268
O33 0.00037 -0.00019 0.00392
O34 -0.00078 0.00071 0.00144
O35 0.00335 0.00118 0.00534
O36 0.00059 -0.00238 0.00310
Se1 -0.00385 0.00481 -0.00343
Se2 -0.00031 0.00053 -0.00155
Se3 -0.04941 -0.31562 0.13269
Se4 0.00337 -0.00073 -0.00147
Se5 0.00359 0.00652 -0.00016
Se6 -0.00129 0.00622 -0.00254
Se7 -0.00056 0.00476 0.00338
Se8 0.00114 -0.00555 0.00432
Se9 -0.00237 0.00269 -0.00332
Se10 0.00095 0.00009 -0.00458
Se11 -0.00026 -0.00245 0.00047
Se12 0.00408 0.00008 0.00252
Sr1 -0.00059 0.00007 -0.00089
Sr2 0.00000 -0.01075 0.00449
Sr3 0.00217 0.00064 0.00323
Sr4 0.00118 -0.00101 0.00094
Ba1 -0.00261 0.01293 0.00173
Ba2 -0.00543 -0.00336 -0.00725
Ba3 0.00118 0.00247 -0.00304
Ba4 0.00370 0.00334 0.00276
Ba5 0.00306 0.00188 -0.00642
Ba6 -0.00115 0.00230 -0.00182
Pb1 -0.00256 0.00006 0.01490
Pb2 -0.00863 -0.00682 -0.00827

O16 moved by -0.00063 -0.00456 0.01428; energy -160025.173161
O1 -0.00125 0.00049 0.00265
O2 0.02487 -0.01846 -0.00150
O3 -0.00079 0.00133 0.00079
O4 -0.00089 0.00177 -0.00043
O5 -0.00784 -0.01728 0.04369
O6 0.00092 -0.00214 0.00195
O7 -0.00067 0.00049 0.00364
O8 0.00068 0.00237 0.00207
O9 -0.00028 0.00005 0.00157
O10 -0.00048 0.00145 -0.00173
O11 0.00184 0.00132 -0.00011
O12 -0.00147 -0.00485 0.00186
O13 -0.00085 0.00198 -0.00201
O14 0.00017 -0.00048 -0.00024
O15 0.00085 -0.00156 -0.00323
O16 0.02599 0.27851 -0.21444
O17 0.00069 -0.00121 -0.00579
O18 0.00024 -0.00078 -0.00070
O19 -0.00017 -0.00239 -0.00617
O20 0.00048 0.00101 -0.00785
O21 0.00092 -0.00457 -0.00161
O22 0.00019 0.00102 -0.00262
O23 -0.00093 -0.00500 -0.00101
O24 -0.00317 -0.00746 0.00053
O25 -0.00357 0.00533 0.00025
O26 -0.00168 0.00060 0.00154
O27 -0.00233 -0.00347 0.00927
O28 -0.00010 -0.00097 0.00139
O29 -0.00027 0.00083 0.00221
O30 -0.00175 -0.00080 0.00358
O31 0.00859 -0.00045 0.00456
O32 0.00062 0.00061 0.00084
O33 0.00085 -0.00087 0.00735
O34 -0.00081 -0.00083 0.00260
O35 0.00368 0.00182 0.00841
O36 0.00021 -0.00418 0.00454
Se1 -0.00029 0.00183 -0.00309
Se2 0.00024 -0.00005 -0.00171
Se3 -0.04315 -0.23155 0.16001
Se4 0.00204 0.00034 -0.00361
Se5 0.00142 0.00651 0.00583
Se6 -0.00132 0.00272 0.00203
Se7 -0.00002 0.00320 0.00236
Se8 0.00246 -0.00114 0.00788
Se9 -0.00250 0.00361 -0.00666
Se10 0.00026 0.00469 -0.00822
Se11 0.00157 -0.00256 -0.00131
Se12 0.00261 -0.00525 0.00115
Sr1 -0.00035 -0.00130 -0.00316
Sr2 0.00537 -0.00720 0.00721
Sr3 0.00087 -0.00054 0.00330
Sr4 0.00037 -0.00236 -0.00120
Ba1 -0.00173 0.00837 0.00260
Ba2 -0.00763 -0.00042 -0.00752
Ba3 0.00057 0.00333 -0.00286
Ba4 0.00207 0.00135 0.00332
Ba5 0.00459 0.00416 -0.00863
Ba6 -0.00053 0.00163 -0.00326
Pb1 0.00071 -0.01109 0.00351
Pb2 -0.01016 -0.00151 -0.00386

O16 moved by 0.00063 0.00456 -0.01428; energy -160025.173234
O1 -0.00212 -0.00015 -0.00098
O2 -0.02343 0.01697 0.00033
O3 -0.00120 0.00229 -0.00115
O4 0.00080 0.00188 -0.00133
O5 0.00629 0.01907 -0.03863
O6 -0.00212 0.00074 -0.00112
O7 0.00002 0.00060 -0.00190
O8 -0.00077 -0.00156 -0.00106
O9 -0.00070 0.00145 0.00182
O10 0.00047 -0.00141 0.00139
O11 0.00261 -0.00331 -0.00078
O12 0.00184 0.00518 -0.00152
O13 -0.00198 -0.00016 0.00211
O14 0.00010 0.00052 0.00058
O15 -0.00058 -0.00110 0.00363
O16 -0.02368 -0.25792 0.20513
O17 0.00017 -0.00099 0.00013
O18 -0.00143 0.00166 0.00136
O19 -0.00046 0.00278 0.00772
O20 0.00032 -0.00113 0.00659
O21 -0.00014 0.00407 0.00344
O22 -0.00070 -0.00206 0.00331
O23 0.00579 0.00251 0.00055
O24 0.00358 0.00943 -0.00064
O25 -0.00013 -0.00346 0.00143
O26 0.00199 -0.00129 -0.00181
O27 0.00322 0.00147 -0.00838
O28 -0.00020 -0.00369 0.00150
O29 0.00008 -0.00025 -0.00261
O30 0.00063 0.00190 -0.00344
O31 -0.00958 0.00012 -0.00582
O32 0.00055 -0.00129 -0.00184
O33 -0.00093 -0.00008 -0.00813
O34 -0.00095 0.00067 -0.00204
O35 -0.00096 -0.00303 -0.01070
O36 0.00056 0.00268 -0.00354
Se1 -0.00276 -0.00220 0.00237
Se2 0.00273 -0.00243 0.00021
Se3 0.04031 0.21010 -0.15534
Se4 0.00235 0.00003 0.00074
Se5 -0.00659 -0.00796 -0.00766
Se6 0.00210 -0.00020 -0.00515
Se7 -0.00085 0.00290 -0.00106
Se8 0.00018 0.00050 -0.00599
Se9 0.00076 -0.00111 0.00778
Se10 -0.00043 -0.00276 0.00889
Se11 -0.00134 -0.00117 0.00285
Se12 -0.00019 0.00617 -0.00316
Sr1 0.00035 0.00116 0.00286
Sr2 -0.00572 0.00675 -0.00666
Sr3 -0.00058 0.00023 -0.00276
Sr4 0.00021 0.00143 0.00293
Ba1 0.00198 -0.00681 -0.00312
Ba2 0.00830 -0.00048 0.00858
Ba3 -0.00046 -0.00212 0.00142
Ba4 -0.00226 -0.00208 -0.00372
Ba5 -0.00497 -0.00404 0.00880
Ba6 0.00031 -0.00131 0.00292
Pb1 -0.00070 0.01076 -0.00299
Pb2 0.01028 0.00148 0.00365

O17 moved by 0.01500 0.00000 0.00000; energy -160025.174702
O1 -0.00225 0.00048 0.00262
O2 0.00627 -0.00470 -0.00527
O3 -0.00137 0.00144 0.00045
O4 0.00012 0.00197 -0.00102
O5 0.00057 0.00091 0.00065
O6 -0.00231 -0.00064 -0.00033
O7 0.00001 0.00028 0.00115
O8 -0.00048 0.00035 0.00073
O9 -0.00242 -0.00008 0.00468
O10 -0.00038 0.00080 0.00128
O11 0.00481 -0.00063 -0.00188
O12 0.00301 -0.00172 0.00307
O13 -0.00331 0.00142 -0.00015
O14 -0.00297 -0.02138 -0.03912
O15 0.00092 -0.00131 0.00044
O16 0.00088 -0.00021 0.00039
O17 -0.08218 0.01202 0.02625
O18 0.00144 -0.00211 0.00043
O19 -0.00058 0.00124 0.00054
O20 0.00272 0.00582 0.00246
O21 0.00120 -0.00035 0.00032
O22 0.00466 0.00031 0.00006
O23 0.00183 -0.00180 -0.00028
O24 -0.00061 0.00231 -0.00024
O25 0.00567 0.00140 0.00072
O26 0.00108 -0.00042 -0.00004
O27 0.00041 -0.00214 0.00122
O28 -0.01100 -0.00739 -0.00631
O29 0.00114 -0.00047 -0.00159
O30 -0.00006 0.00078 0.00006
O31 -0.00072 -0.00049 -0.00056
O32 0.00128 0.00085 0.00134
O33 0.00002 -0.00044 0.00008
O34 -0.00165 0.00022 0.00060
O35 0.00136 -0.00045 -0.00101
O36 0.00023 -0.00101 0.00044
Se1 -0.00299 0.00226 -0.00119
Se2 0.00306 -0.00190 -0.00269
Se3 -0.00479 0.00013 -0.00174
Se4 0.00441 -0.00012 -0.00268
Se5 -0.00238 -0.00162 -0.00081
Se6 -0.00225 0.00194 -0.00110
Se7 0.05937 0.01728 0.02297
Se8 0.00297 -0.00182 -0.00128
Se9 -0.00049 0.00150 0.00059
Se10 -0.00032 0.00148 -0.00031
Se11 -0.00015 -0.00171 0.00151
Se12 -0.00292 -0.00199 -0.00483
Sr1 0.00032 0.00065 -0.00084
Sr2 0.00585 -0.00288 0.00084
Sr3 0.00084 0.00019 0.00018
Sr4 -0.00154 -0.00222 0.00214
Ba1 0.00836 0.00465 -0.00319
Ba2 0.00148 -0.00024 0.00076
Ba3 0.00079 0.00353 -0.00048
Ba4 0.00886 -0.00155 0.00036
Ba5 -0.00091 -0.00012 -0.00051
Ba6 -0.00224 -0.00155 -0.00103
Pb1 -0.00090 -0.00058 0.00001
Pb2 -0.00180 -0.00018 0.00109

O17 moved by -0.01500 0.00000 0.00000; energy -160025.174694
O1 -0.00109 -0.00011 -0.00088
O2 -0.00505 0.00350 0.00436
O3 -0.00064 0.00215 -0.00075
O4 -0.00022 0.00166 -0.00071
O5 -0.00176 0.00197 0.00304
O6 0.00112 -0.00076 0.00120
O7 -0.00067 0.00083 0.00065
O8 0.00040 0.00048 0.00033
O9 0.00143 0.00158 -0.00123
O10 0.00035 -0.00077 -0.00159
O11 -0.00037 -0.00137 0.00103
O12 -0.00261 0.00199 -0.00263
O13 0.00047 0.00040 0.00026
O14 0.00344 0.02096 0.03878
O15 -0.00066 -0.00131 -0.00007
O16 -0.00114 0.00094 0.00012
O17 0.08208 -0.01413 -0.03467
O18 -0.00262 0.00294 0.00019
O19 -0.00004 -0.00081 0.00092
O20 -0.00197 -0.00586 -0.00375
O21 -0.00042 -0.00018 0.00146
O22 -0.00523 -0.00135 0.00056
O23 0.00298 -0.00072 -0.00023
O24 0.00098 -0.00045 0.00012
O25 -0.00947 0.00051 0.00089
O26 -0.00077 -0.00029 -0.00020
O27 0.00044 0.00015 -0.00019
O28 0.01060 0.00253 0.00948
O29 -0.00134 0.00106 0.00121
O30 -0.00103 0.00033 0.00006
O31 -0.00015 0.00013 -0.00068
O32 -0.00005 -0.00159 -0.00242
O33 -0.00010 -0.00052 -0.00083
O34 -0.00011 -0.00039 -0.00003
O35 0.00135 -0.00072 -0.00120
O36 0.00053 -0.00054 0.00058
Se1 -0.00004 -0.00257 0.00038
Se2 -0.00009 -0.00055 0.00111
Se3 0.00423 -0.00294 -0.00268
Se4 0.00000 0.00049 -0.00026
Se5 -0.00271 0.00022 -0.00086
Se6 0.00299 0.00059 -0.00195
Se7 -0.06026 -0.01027 -0.01943
Se8 -0.00027 0.00120 0.00313
Se9 -0.00124 0.00106 0.00047
Se10 0.00012 0.00050 0.00096
Se11 0.00038 -0.00201 -0.00002
Se12 0.00530 0.00293 0.00298
Sr1 -0.00039 -0.00079 0.00046
Sr2 -0.00629 0.00247 -0.00008
Sr3 -0.00055 -0.00051 0.00035
Sr4 0.00220 0.00130 -0.00044
Ba1 -0.00830 -0.00333 0.00298
Ba2 -0.00078 -0.00065 0.00022
Ba3 -0.00065 -0.00233 -0.00094
Ba4 -0.00785 0.00066 -0.00033
Ba5 0.00050 0.00021 0.00065
Ba6 0.00197 0.00188 0.00070
Pb1 0.00093 0.00018 0.00030
Pb2 0.00210 -0.00001 -0.00092

O17 moved by -0.00214 0.01485 -0.00001; energy -160025.174354
O1 -0.00129 0.00029 0.00329
O2 -0.00723 0.00016 0.00512
O3 -0.00071 0.00147 -0.00084
O4 -0.00009 0.00191 -0.00015
O5 -0.00158 0.00288 0.00422
O6 -0.00026 -0.00159 -0.00007
O7 -0.00060 0.00004 0.00073
O8 0.00011 0.00142 0.00242
O9 -0.00103 0.00019 -0.00094
O10 0.00060 -0.00170 0.00142
O11 0.00301 -0.00011 -0.00127
O12 0.00043 -0.00043 -0.00046
O13 -0.00111 0.00244 0.00231
O14 -0.01551 0.00182 0.01752
O15 0.00044 0.00030 -0.00005
O16 -0.00167 0.00178 0.00050
O17 0.02525 -0.12501 -0.10972
O18 -0.00184 0.00129 -0.00026
O19 -0.00062 0.00123 0.00055
O20 0.00653 0.00437 0.00355
O21 0.00021 0.00072 0.00066
O22 -0.00040 -0.00342 0.00059
O23 -0.00106 0.00535 -0.00025
O24 0.00158 0.00772 -0.00114
O25 -0.00445 -0.00099 -0.00030
O26 -0.00037 0.00049 0.00096
O27 -0.00056 0.00086 -0.00218
O28 -0.00338 -0.02751 -0.02836
O29 -0.00082 0.00156 0.00228
O30 -0.00098 0.00201 -0.00027
O31 0.00060 0.00111 -0.00371
O32 0.00158 -0.00304 -0.00241
O33 0.00003 -0.00044 -0.00101
O34 -0.00099 0.00118 0.00163
O35 0.00144 -0.00136 -0.00179
O36 0.00029 -0.00030 0.00025
Se1 -0.00212 -0.00005 -0.00005
Se2 0.00089 -0.00004 0.00049
Se3 0.00355 -0.00281 -0.00342
Se4 0.00273 -0.00057 -0.00495
Se5 0.00095 -0.00625 0.00131
Se6 0.00120 -0.00003 -0.00107
Se7 -0.00155 0.11552 0.11990
Se8 0.00107 -0.00069 -0.00325
Se9 -0.00084 0.00194 0.00319
Se10 0.00017 -0.00168 0.00179
Se11 0.00048 -0.00278 -0.00160
Se12 0.00233 0.00711 0.00228
Sr1 0.00024 0.00134 0.00053
Sr2 -0.00176 0.00524 0.00089
Sr3 0.00047 -0.00198 -0.00016
Sr4 0.00192 0.00279 -0.00096
Ba1 0.00382 0.01066 -0.00461
Ba2 0.00043 -0.00095 -0.00193
Ba3 0.00117 -0.00502 -0.00058
Ba4 -0.00651 0.00731 -0.00015
Ba5 -0.00015 0.00050 -0.00045
Ba6 -0.00266 -0.00201 -0.00079
Pb1 -0.00065 -0.00215 -0.00114
Pb2 -0.00072 -0.00208 0.00194

O17 moved by 0.00214 -0.01485 0.00001; energy -160025.174401
O1 -0.00206 0.00007 -0.00157
O2 0.00839 -0.00142 -0.00602
O3 -0.00129 0.00214 0.00052
O4 0.00000 0.00174 -0.00158
O5 0.00037 0.00000 -0.00053
O6 -0.00093 0.00017 0.00092
O7 -0.00005 0.00106 0.00104
O8 -0.00018 -0.00060 -0.00136
O9 0.00006 0.00133 0.00435
O10 -0.00061 0.00168 -0.00173
O11 0.00143 -0.00185 0.00040
O12 -0.00009 0.00075 0.00080
O13 -0.00168 -0.00061 -0.00216
O14 0.01580 -0.00168 -0.01759
O15 -0.00018 -0.00290 0.00042
O16 0.00137 -0.00108 0.00003
O17 -0.02403 0.12017 0.10669
O18 0.00064 -0.00039 0.00090
O19 -0.00001 -0.00075 0.00095
O20 -0.00569 -0.00445 -0.00483
O21 0.00056 -0.00123 0.00113
O22 -0.00012 0.00237 0.00008
O23 0.00584 -0.00773 -0.00025
O24 -0.00127 -0.00594 0.00102
O25 0.00072 0.00285 0.00196
O26 0.00068 -0.00119 -0.00120
O27 0.00137 -0.00284 0.00316
O28 0.00324 0.02294 0.03115
O29 0.00062 -0.00097 -0.00265
O30 -0.00013 -0.00089 0.00039
O31 -0.00143 -0.00144 0.00243
O32 -0.00040 0.00235 0.00139
O33 -0.00011 -0.00052 0.00024
O34 -0.00076 -0.00134 -0.00105
O35 0.00131 0.00017 -0.00043
O36 0.00049 -0.00122 0.00076
Se1 -0.00091 -0.00033 -0.00070
Se2 0.00207 -0.00241 -0.00201
Se3 -0.00406 0.00004 -0.00100
Se4 0.00166 0.00094 0.00202
Se5 -0.00599 0.00483 -0.00304
Se6 -0.00043 0.00252 -0.00199
Se7 0.00069 -0.10868 -0.12104
Se8 0.00159 0.00010 0.00508
Se9 -0.00092 0.00060 -0.00207
Se10 -0.00037 0.00363 -0.00111
Se11 -0.00025 -0.00094 0.00309
Se12 0.00012 -0.00617 -0.00427
Sr1 -0.00029 -0.00148 -0.00088
Sr2 0.00091 -0.00411 -0.00014
Sr3 -0.00020 0.00162 0.00067
Sr4 -0.00128 -0.00371 0.00264
Ba1 -0.00374 -0.00913 0.00429
Ba2 0.00028 0.00007 0.00290
Ba3 -0.00106 0.00617 -0.00083
Ba4 0.00642 -0.00791 -0.00013
Ba5 -0.00027 -0.00039 0.00062
Ba6 0.00241 0.00231 0.00044
Pb1 0.00071 0.00172 0.00145
Pb2 0.00101 0.00193 -0.00178

O17 moved by -0.00063 -0.00456 0.01428; energy -160025.173010
O1 -0.00083 0.00183 0.00479
O2 -0.00916 0.00666 0.00327
O3 -0.00238 -0.00241 0.00648
O4 -0.00046 0.00083 0.00080
O5 -0.00179 0.00336 0.00501
O6 0.00003 -0.00080 0.00486
O7 -0.00026 0.00064 0.00469
O8 0.00052 0.00173 0.00424
O9 0.00269 -0.00116 0.01145
O10 0.00147 0.00251 0.00187
O11 0.00011 -0.00346 0.00408
O12 -0.00165 -0.00140 0.00340
O13 -0.00223 0.00205 0.00030
O14 -0.02325 0.01134 -0.00256
O15 0.00024 -0.00172 0.00014
O16 -0.00052 0.00322 -0.00180
O17 0.02843 -0.05988 -0.33505
O18 -0.00066 -0.00110 -0.00131
O19 -0.00004 -0.00282 -0.00031
O20 0.00211 0.00309 -0.00294
O21 -0.00016 -0.00095 -0.00159
O22 -0.00063 0.00235 -0.00493
O23 0.00366 -0.00184 -0.00121
O24 0.00059 -0.00027 -0.00432
O25 -0.00221 0.00114 -0.00158
O26 -0.00082 0.00030 0.00134
O27 0.00153 -0.00274 0.00006
O28 -0.00061 -0.01383 0.04568
O29 -0.00110 0.00203 0.00301
O30 0.00025 0.00068 0.00005
O31 -0.00143 -0.00131 -0.00169
O32 0.00241 -0.00092 -0.00328
O33 0.00040 -0.00098 0.00092
O34 -0.00080 0.00134 0.00187
O35 -0.00032 -0.00232 -0.00076
O36 -0.00070 -0.00290 0.00197
Se1 0.00029 0.00147 -0.00480
Se2 0.00131 0.00119 -0.01097
Se3 0.00444 -0.00616 -0.00168
Se4 0.00286 -0.00209 -0.00681
Se5 -0.00353 0.00086 0.00079
Se6 0.00063 0.00278 0.00054
Se7 0.00292 0.07373 0.27189
Se8 0.00096 -0.00381 0.00061
Se9 0.00173 0.00689 -0.00117
Se10 -0.00084 0.00205 -0.00062
Se11 0.00091 -0.00224 -0.00259
Se12 0.00134 -0.00385 0.00573
Sr1 -0.00585 0.00245 -0.00823
Sr2 0.00034 -0.00902 0.00956
Sr3 -0.00007 0.00142 -0.00096
Sr4 0.00700 0.00147 -0.00464
Ba1 -0.00111 -0.00067 0.00292
Ba2 0.00023 -0.00249 -0.00375
Ba3 0.00078 -0.00408 0.00181
Ba4 -0.00444 -0.00009 0.00658
Ba5 0.00003 -0.00029 -0.00283
Ba6 -0.00258 -0.00229 0.00101
Pb1 -0.00080 0.00028 -0.00301
Pb2 0.00104 0.00020 0.00367

O17 moved by 0.00063 0.00456 -0.01428; energy -160025.172997
O1 -0.00252 -0.00150 -0.00309
O2 0.01034 -0.00784 -0.00426
O3 0.00040 0.00601 -0.00682
O4 0.00037 0.00281 -0.00253
O5 0.00058 -0.00049 -0.00135
O6 -0.00123 -0.00059 -0.00399
O7 -0.00040 0.00047 -0.00291
O8 -0.00061 -0.00092 -0.00320
O9 -0.00361 0.00263 -0.00797
O10 -0.00146 -0.00246 -0.00219
O11 0.00429 0.00146 -0.00492
O12 0.00198 0.00174 -0.00305
O13 -0.00059 -0.00024 -0.00021
O14 0.02369 -0.01147 0.00303
O15 0.00002 -0.00090 0.00022
O16 0.00026 -0.00250 0.00229
O17 -0.02847 0.06746 0.35041
O18 -0.00053 0.00199 0.00194
O19 -0.00058 0.00323 0.00176
O20 -0.00140 -0.00325 0.00155
O21 0.00093 0.00043 0.00337
O22 0.00016 -0.00335 0.00557
O23 0.00117 -0.00071 0.00070
O24 -0.00023 0.00212 0.00419
O25 -0.00143 0.00075 0.00326
O26 0.00113 -0.00101 -0.00159
O27 -0.00070 0.00072 0.00101
O28 0.00037 0.00934 -0.04468
O29 0.00091 -0.00144 -0.00339
O30 -0.00134 0.00042 0.00008
O31 0.00058 0.00096 0.00051
O32 -0.00122 0.00025 0.00233
O33 -0.00049 0.00004 -0.00166
O34 -0.00096 -0.00153 -0.00130
O35 0.00307 0.00116 -0.00143
O36 0.00149 0.00140 -0.00094
Se1 -0.00330 -0.00186 0.00404
Se2 0.00166 -0.00368 0.00941
Se3 -0.00499 0.00338 -0.00268
Se4 0.00153 0.00251 0.00391
Se5 -0.00158 -0.00224 -0.00244
Se6 0.00013 -0.00027 -0.00359
Se7 -0.00249 -0.07696 -0.29055
Se8 0.00171 0.00318 0.00131
Se9 -0.00352 -0.00443 0.00219
Se10 0.00065 -0.00006 0.00124
Se11 -0.00068 -0.00147 0.00409
Se12 0.00100 0.00471 -0.00778
Sr1 0.00591 -0.00260 0.00791
Sr2 -0.00084 0.00873 -0.00874
Sr3 0.00034 -0.00173 0.00151
Sr4 -0.00647 -0.00239 0.00632
Ba1 0.00086 0.00174 -0.00290
Ba2 0.00048 0.00159 0.00475
Ba3 -0.00066 0.00529 -0.00325
Ba4 0.00428 -0.00066 -0.00689
Ba5 -0.00045 0.00038 0.00299
Ba6 0.00235 0.00260 -0.00138
Pb1 0.00086 -0.00066 0.00336
Pb2 -0.00075 -0.00032 -0.00355

O18 moved by 0.01500 0.00000 0.00000; energy -160025.172443
O1 0.00075 0.00050 0.00200
O2 0.00117 -0.00086 -0.00035
O3 -0.00082 0.00287 -0.00245
O4 -0.00188 0.00261 -0.00119
O5 -0.00035 0.00057 0.00186
O6 0.00317 -0.00236 -0.00085
O7 -0.00095 0.00079 0.00131
O8 0.00375 0.00142 -0.00094
O9 0.00521 -0.00630 -0.01052
O10 -0.00125 -0.00350 -0.00022
O11 0.00093 0.00064 0.00224
O12 -0.00135 0.00131 -0.00034
O13 -0.00377 0.00180 0.00041
O14 0.00413 -0.00388 0.00427
O15 -0.01051 -0.03227 0.01541
O16 0.00097 -0.00098 0.00078
O17 0.00248 -0.00206 -0.00312
O18 -0.38719 0.13268 0.01748
O19 0.00631 -0.00092 -0.00064
O20 -0.00053 -0.00370 -0.00011
O21 -0.00224 -0.01693 -0.03005
O22 -0.00025 0.00344 -0.00072
O23 0.01432 0.00450 0.00169
O24 0.00685 0.00133 0.00056
O25 -0.00292 -0.00163 0.00126
O26 -0.00131 -0.00018 -0.00004
O27 0.00147 -0.00093 0.00048
O28 0.00078 -0.00421 0.00230
O29 -0.00190 0.00035 0.00039
O30 0.00264 -0.00055 -0.00112
O31 -0.00226 0.00014 -0.00148
O32 0.00076 -0.00008 -0.00151
O33 0.00077 -0.00079 -0.00119
O34 0.00094 -0.00080 0.00127
O35 0.00002 -0.00096 -0.00256
O36 -0.00069 0.00051 0.00086
Se1 0.00272 -0.00210 -0.00032
Se2 0.00034 0.00050 0.00609
Se3 -0.00042 0.00030 -0.00272
Se4 0.00055 0.00144 -0.00140
Se5 -0.01487 0.00160 0.00156
Se6 0.38182 -0.08767 0.00199
Se7 -0.00551 0.00586 -0.00026
Se8 0.00503 0.00498 -0.00005
Se9 -0.00006 0.00085 0.00168
Se10 -0.00280 0.00149 0.00058
Se11 0.00133 -0.00292 0.00031
Se12 0.00117 -0.00060 0.00039
Sr1 -0.00151 -0.00039 -0.00010
Sr2 -0.00042 -0.00059 0.00058
Sr3 0.00278 -0.00689 0.00509
Sr4 0.00208 0.00010 0.00084
Ba1 -0.00703 -0.00291 -0.00224
Ba2 -0.00005 -0.00006 0.00003
Ba3 0.00465 -0.00282 -0.00781
Ba4 0.00327 0.00981 -0.00030
Ba5 0.00043 0.00074 0.00066
Ba6 -0.00408 -0.00344 0.00448
Pb1 -0.00625 0.00134 -0.00686
Pb2 -0.00045 0.00981 0.00261

O18 moved by -0.01500 0.00000 0.00000; energy -160025.172606
O1 -0.00410 -0.00014 -0.00030
O2 0.00008 -0.00040 -0.00063
O3 -0.00117 0.00075 0.00210
O4 0.00179 0.00106 -0.00055
O5 -0.00085 0.00229 0.00180
O6 -0.00438 0.00096 0.00171
O7 0.00027 0.00029 0.00038
O8 -0.00384 -0.00060 0.00198
O9 -0.00617 0.00788 0.01400
O10 0.00122 0.00344 -0.00011
O11 0.00344 -0.00258 -0.00309
O12 0.00168 -0.00100 0.00065
O13 0.00096 0.00000 -0.00030
O14 -0.00380 0.00394 -0.00394
O15 0.01035 0.02919 -0.01478
O16 -0.00124 0.00165 -0.00024
O17 -0.00158 -0.00014 -0.00255
O18 0.35684 -0.11817 -0.01582
O19 -0.00687 0.00134 0.00217
O20 0.00128 0.00352 -0.00121
O21 0.00290 0.01610 0.03125
O22 -0.00033 -0.00452 0.00143
O23 -0.00951 -0.00710 -0.00221
O24 -0.00650 0.00049 -0.00069
O25 -0.00078 0.00349 0.00042
O26 0.00162 -0.00053 -0.00021
O27 -0.00064 -0.00107 0.00055
O28 -0.00107 -0.00045 0.00059
O29 0.00170 0.00024 -0.00078
O30 -0.00372 0.00165 0.00123
O31 0.00140 -0.00048 0.00025
O32 0.00041 -0.00059 0.00052
O33 -0.00085 -0.00017 0.00042
O34 -0.00268 0.00061 -0.00069
O35 0.00273 -0.00021 0.00034
O36 0.00147 -0.00204 0.00014
Se1 -0.00563 0.00171 -0.00034
Se2 0.00261 -0.00294 -0.00755
Se3 -0.00011 -0.00304 -0.00168
Se4 0.00384 -0.00105 -0.00151
Se5 0.00970 -0.00290 -0.00324
Se6 -0.35099 0.07768 -0.00607
Se7 0.00462 0.00023 0.00159
Se8 -0.00232 -0.00550 0.00192
Se9 -0.00171 0.00166 -0.00060
Se10 0.00260 0.00050 0.00009
Se11 -0.00109 -0.00081 0.00120
Se12 0.00126 0.00153 -0.00242
Sr1 0.00154 0.00024 -0.00021
Sr2 -0.00006 0.00016 0.00012
Sr3 -0.00274 0.00629 -0.00426
Sr4 -0.00152 -0.00105 0.00088
Ba1 0.00730 0.00437 0.00169
Ba2 0.00075 -0.00081 0.00098
Ba3 -0.00461 0.00399 0.00628
Ba4 -0.00355 -0.01048 -0.00010
Ba5 -0.00086 -0.00062 -0.00047
Ba6 0.00386 0.00372 -0.00479
Pb1 0.00630 -0.00174 0.00713
Pb2 0.00074 -0.00986 -0.00247

O18 moved by -0.00214 0.01485 -0.00001; energy -160025.173966
O1 -0.00250 -0.00147 -0.00110
O2 0.00032 0.00065 -0.00026
O3 -0.00120 -0.00020 0.00121
O4 0.00000 0.00142 -0.00211
O5 -0.00040 0.00308 0.00270
O6 -0.00248 0.00050 0.00180
O7 0.00007 0.00060 0.00218
O8 -0.00126 0.00090 -0.00169
O9 -0.00542 0.00198 0.01095
O10 0.00000 0.00463 0.00134
O11 0.00449 -0.00367 -0.00078
O12 0.00206 -0.00153 0.00428
O13 -0.00235 0.00330 0.00000
O14 -0.00433 0.00097 -0.00486
O15 -0.04001 0.02309 -0.01545
O16 -0.00038 0.00323 -0.00024
O17 -0.00239 -0.00049 -0.00437
O18 0.17273 -0.15698 -0.00519
O19 -0.00061 -0.00128 0.00086
O20 -0.00007 0.00749 0.00022
O21 -0.01967 0.00191 0.01552
O22 0.00359 0.00093 -0.00174
O23 0.00657 -0.00080 0.00055
O24 -0.00160 -0.00211 -0.00011
O25 -0.00114 0.00444 -0.00088
O26 0.00094 0.00025 -0.00039
O27 0.00024 0.00037 0.00041
O28 -0.00075 -0.00029 0.00009
O29 0.00018 -0.00066 -0.00071
O30 -0.00225 0.00159 0.00097
O31 0.00010 0.00108 0.00080
O32 0.00073 -0.00099 -0.00202
O33 -0.00018 0.00033 0.00065
O34 -0.00071 -0.00031 0.00047
O35 0.00127 0.00035 -0.00010
O36 0.00056 -0.00024 0.00099
Se1 -0.00443 0.00482 -0.00376
Se2 0.00215 -0.00169 -0.00639
Se3 -0.00049 -0.00478 -0.00218
Se4 0.00319 0.00149 0.00045
Se5 -0.00202 0.00296 -0.00111
Se6 -0.11592 0.09307 -0.00203
Se7 0.00325 0.00160 0.00301
Se8 0.00128 -0.00738 -0.00013
Se9 -0.00078 0.00006 -0.00071
Se10 0.00106 -0.00036 -0.00021
Se11 -0.00037 -0.00240 0.00141
Se12 0.00094 -0.00196 0.00171
Sr1 0.00010 0.00014 -0.00014
Sr2 0.00000 -0.00319 0.00010
Sr3 0.00006 0.00895 -0.00258
Sr4 -0.00007 -0.00030 0.00223
Ba1 0.00119 0.00235 -0.00045
Ba2 0.00060 -0.00198 0.00000
Ba3 -0.00050 0.00838 0.00415
Ba4 -0.00007 0.01452 0.00098
Ba5 -0.00037 -0.00149 -0.00139
Ba6 0.00124 0.00371 -0.00127
Pb1 0.00485 0.00006 0.00628
Pb2 0.00095 -0.00865 -0.00196

O18 moved by 0.00214 -0.01485 0.00001; energy -160025.173949
O1 -0.00085 0.00181 0.00281
O2 0.00094 -0.00191 -0.00071
O3 -0.00079 0.00381 -0.00154
O4 -0.00010 0.00223 0.00035
O5 -0.00079 -0.00020 0.00097
O6 0.00126 -0.00189 -0.00095
O7 -0.00073 0.00048 -0.00044
O8 0.00119 -0.00008 0.00271
O9 0.00437 -0.00048 -0.00743
O10 -0.00003 -0.00458 -0.00162
O11 -0.00006 0.00167 -0.00013
O12 -0.00167 0.00181 -0.00384
O13 -0.00050 -0.00144 0.00011
O14 0.00454 -0.00093 0.00510
O15 0.04155 -0.02642 0.01635
O16 0.00013 -0.00250 0.00075
O17 0.00319 -0.00172 -0.00133
O18 -0.18135 0.15724 0.00536
O19 -0.00003 0.00175 0.00060
O20 0.00081 -0.00745 -0.00152
O21 0.02082 -0.00221 -0.01374
O22 -0.00404 -0.00197 0.00239
O23 -0.00177 -0.00166 -0.00104
O24 0.00192 0.00391 0.00002
O25 -0.00253 -0.00250 0.00251
O26 -0.00063 -0.00096 0.00015
O27 0.00059 -0.00234 0.00062
O28 0.00045 -0.00433 0.00277
O29 -0.00037 0.00122 0.00033
O30 0.00114 -0.00047 -0.00084
O31 -0.00094 -0.00140 -0.00201
O32 0.00044 0.00030 0.00100
O33 0.00010 -0.00127 -0.00140
O34 -0.00104 0.00011 0.00012
O35 0.00147 -0.00150 -0.00211
O36 0.00022 -0.00126 0.00004
Se1 0.00140 -0.00510 0.00297
Se2 0.00083 -0.00078 0.00484
Se3 -0.00006 0.00197 -0.00222
Se4 0.00120 -0.00107 -0.00335
Se5 -0.00305 -0.00437 -0.00061
Se6 0.12287 -0.09136 -0.00141
Se7 -0.00408 0.00449 -0.00165
Se8 0.00144 0.00669 0.00195
Se9 -0.00099 0.00241 0.00177
Se10 -0.00125 0.00232 0.00085
Se11 0.00060 -0.00134 0.00009
Se12 0.00148 0.00285 -0.00369
Sr1 -0.00008 -0.00031 -0.00016
Sr2 -0.00045 0.00269 0.00061
Sr3 0.00001 -0.00935 0.00337
Sr4 0.00064 -0.00065 -0.00048
Ba1 -0.00089 -0.00070 -0.00004
Ba2 0.00011 0.00110 0.00099
Ba3 0.00057 -0.00702 -0.00557
Ba4 -0.00025 -0.01353 -0.00126
Ba5 -0.00006 0.00159 0.00154
Ba6 -0.00143 -0.00332 0.00088
Pb1 -0.00481 -0.00051 -0.00594
Pb2 -0.00067 0.00838 0.00211

O18 moved by -0.00063 -0.00456 0.01428; energy -160025.174647
O1 -0.00128 0.00002 0.00298
O2 0.00081 -0.00076 -0.00090
O3 -0.00140 0.00189 0.00136
O4 0.00036 -0.00102 0.00255
O5 -0.00052 0.00075 0.00138
O6 -0.00199 0.00013 0.00132
O7 0.00138 0.00279 0.00470
O8 -0.00120 -0.00080 0.00547
O9 -0.00409 0.00570 0.00498
O10 0.00011 -0.00133 -0.00078
O11 0.00481 -0.00067 -0.00092
O12 0.00107 0.00264 -0.00096
O13 -0.00053 -0.00159 -0.00033
O14 0.00494 -0.00389 0.00253
O15 0.03029 -0.01857 -0.00046
O16 0.00007 -0.00031 -0.00062
O17 0.00123 -0.00175 -0.00413
O18 -0.00585 0.03549 -0.08260
O19 -0.00112 -0.00019 -0.00197
O20 0.00089 -0.00193 -0.00250
O21 -0.03046 0.01278 -0.00059
O22 -0.00316 -0.00253 0.00026
O23 0.00180 -0.00113 -0.00357
O24 0.00171 0.00249 -0.00207
O25 -0.00191 0.00080 0.00114
O26 -0.00007 -0.00072 0.00115
O27 0.00054 -0.00082 0.00062
O28 0.00052 -0.00398 0.00262
O29 -0.00080 0.00000 0.00425
O30 -0.00091 0.00142 0.00068
O31 -0.00082 0.00149 -0.00026
O32 0.00064 -0.00055 0.00093
O33 0.00013 0.00038 0.00113
O34 0.00031 -0.00289 0.00404
O35 0.00054 -0.00023 -0.00062
O36 -0.00025 0.00068 0.00212
Se1 -0.00684 -0.00311 0.00048
Se2 0.00240 -0.00261 -0.00371
Se3 -0.00045 -0.00090 -0.00152
Se4 0.00226 0.00211 -0.00634
Se5 -0.00291 -0.00186 0.00334
Se6 0.01355 -0.02095 0.05164
Se7 -0.00416 0.00553 0.00116
Se8 0.00074 0.00307 0.00206
Se9 -0.00030 -0.00020 -0.00044
Se10 -0.00001 0.00014 -0.00059
Se11 0.00043 -0.00016 -0.00393
Se12 0.00119 0.00199 -0.00270
Sr1 -0.00061 -0.00014 -0.00228
Sr2 -0.00030 0.00055 0.00172
Sr3 -0.00097 -0.00430 0.00913
Sr4 0.00083 0.00060 -0.00219
Ba1 0.00022 -0.00027 0.00194
Ba2 0.00034 -0.00026 -0.00066
Ba3 0.00025 0.00143 0.00859
Ba4 -0.00041 -0.00385 0.00530
Ba5 -0.00001 -0.00103 -0.00117
Ba6 0.00144 0.00110 -0.00252
Pb1 -0.00254 0.00095 -0.00327
Pb2 0.00006 -0.00161 0.00298

O18 moved by 0.00063 0.00456 -0.01428; energy -160025.174642
O1 -0.00210 0.00033 -0.00129
O2 0.00044 -0.00050 -0.00008
O3 -0.00059 0.00175 -0.00170
O4 -0.00044 0.00465 -0.00429
O5 -0.00068 0.00212 0.00227
O6 0.00077 -0.00152 -0.00049
O7 -0.00200 -0.00165 -0.00289
O8 0.00106 0.00159 -0.00440
O9 0.00306 -0.00414 -0.00155
O10 -0.00011 0.00136 0.00045
O11 -0.00032 -0.00132 -0.00002
O12 -0.00068 -0.00230 0.00129
O13 -0.00226 0.00340 0.00042
O14 -0.00473 0.00398 -0.00221
O15 -0.02955 0.01565 0.00058
O16 -0.00034 0.00103 0.00114
O17 -0.00037 -0.00045 -0.00152
O18 0.00745 -0.03384 0.08329
O19 0.00043 0.00066 0.00343
O20 -0.00013 0.00183 0.00119
O21 0.03161 -0.01363 0.00249
O22 0.00270 0.00152 0.00041
O23 0.00301 -0.00138 0.00307
O24 -0.00141 -0.00068 0.00199
O25 -0.00180 0.00112 0.00054
O26 0.00041 0.00001 -0.00141
O27 0.00028 -0.00117 0.00041
O28 -0.00082 -0.00066 0.00026
O29 0.00063 0.00058 -0.00466
O30 -0.00022 -0.00030 -0.00055
O31 -0.00001 -0.00183 -0.00093
O32 0.00053 -0.00014 -0.00193
O33 -0.00022 -0.00132 -0.00189
O34 -0.00209 0.00273 -0.00349
O35 0.00221 -0.00093 -0.00158
O36 0.00105 -0.00222 -0.00111
Se1 0.00370 0.00272 -0.00112
Se2 0.00058 0.00011 0.00220
Se3 -0.00008 -0.00189 -0.00287
Se4 0.00215 -0.00174 0.00344
Se5 -0.00210 0.00048 -0.00505
Se6 -0.01543 0.02420 -0.05485
Se7 0.00332 0.00056 0.00013
Se8 0.00191 -0.00371 -0.00018
Se9 -0.00147 0.00271 0.00149
Se10 -0.00016 0.00184 0.00123
Se11 -0.00022 -0.00354 0.00546
Se12 0.00126 -0.00110 0.00070
Sr1 0.00061 -0.00002 0.00197
Sr2 -0.00017 -0.00102 -0.00103
Sr3 0.00060 0.00335 -0.00777
Sr4 -0.00025 -0.00155 0.00391
Ba1 0.00007 0.00188 -0.00243
Ba2 0.00037 -0.00061 0.00168
Ba3 -0.00050 -0.00049 -0.01078
Ba4 0.00021 0.00308 -0.00565
Ba5 -0.00041 0.00111 0.00134
Ba6 -0.00165 -0.00071 0.00212
Pb1 0.00265 -0.00138 0.00370
Pb2 0.00024 0.00138 -0.00287

O19 moved by 0.01500 0.00000 0.00000; energy -160025.174684
O1 -0.00562 -0.00061 -0.00189
O2 -0.00028 -0.00122 -0.00019
O3 -0.00098 0.00175 0.00127
O4 0.00332 -0.00050 0.00158
O5 -0.00134 0.00389 0.00291
O6 -0.00247 -0.00018 0.00041
O7 0.00073 0.00004 -0.00010
O8 -0.00203 -0.00105 0.00731
O9 0.00186 0.00731 0.00572
O10 0.00075 0.00014 0.00009
O11 0.00666 -0.00437 -0.00366
O12 0.00087 -0.00046 0.00040
O13 0.00117 -0.00146 0.00039
O14 0.00023 0.00031 0.00018
O15 0.00390 -0.00124 0.00044
O16 -0.00099 0.00080 0.00049
O17 0.00016 -0.00146 -0.00267
O18 0.00596 0.00110 -0.00002
O19 -0.08383 0.00448 0.02641
O20 0.00137 0.00007 -0.00108
O21 0.00102 0.00072 0.00239
O22 -0.00036 -0.00102 0.00067
O23 0.00215 -0.02367 -0.04362
O24 -0.01018 -0.00263 -0.01378
O25 -0.00172 0.00125 0.00089
O26 0.00636 0.00197 -0.00470
O27 -0.00036 -0.00085 0.00027
O28 -0.00026 -0.00229 0.00134
O29 0.00058 -0.00033 -0.00111
O30 -0.00127 0.00101 0.00150
O31 0.00100 -0.00093 -0.00208
O32 0.00053 -0.00036 -0.00040
O33 -0.00063 -0.00059 -0.00046
O34 -0.00148 -0.00039 0.00083
O35 0.00230 -0.00065 -0.00087
O36 0.00079 -0.00032 0.00016
Se1 -0.00562 0.00144 -0.00036
Se2 0.00311 -0.00249 -0.00390
Se3 0.00037 -0.00167 -0.00364
Se4 0.00520 -0.00143 -0.00414
Se5 0.05671 0.01813 0.03522
Se6 -0.00324 0.00005 -0.00491
Se7 -0.00031 0.00282 0.00066
Se8 -0.00158 -0.00003 0.00092
Se9 -0.00121 0.00126 0.00141
Se10 0.00233 0.00046 -0.00022
Se11 -0.00373 0.00161 0.00083
Se12 0.00133 0.00064 -0.00125
Sr1 0.00109 0.00044 0.00012
Sr2 0.00007 0.00350 0.00044
Sr3 0.00332 0.00020 -0.00198
Sr4 -0.00056 -0.00031 0.00063
Ba1 0.00620 -0.00362 0.00027
Ba2 0.00101 -0.00014 0.00042
Ba3 -0.00242 -0.00117 0.00140
Ba4 -0.00142 -0.00077 0.00027
Ba5 -0.00088 -0.00094 0.00017
Ba6 0.00087 0.00077 0.00067
Pb1 0.01336 0.00461 -0.00133
Pb2 -0.00192 -0.00163 -0.00069

O19 moved by -0.01500 0.00000 0.00000; energy -160025.174700
O1 0.00229 0.00096 0.00365
O2 0.00153 -0.00005 -0.00080
O3 -0.00101 0.00189 -0.00161
O4 -0.00339 0.00410 -0.00324
O5 0.00015 -0.00105 0.00071
O6 0.00125 -0.00121 0.00042
O7 -0.00138 0.00108 0.00189
O8 0.00196 0.00183 -0.00623
O9 -0.00284 -0.00572 -0.00229
O10 -0.00077 -0.00015 -0.00041
O11 -0.00228 0.00246 0.00285
O12 -0.00049 0.00082 -0.00005
O13 -0.00399 0.00323 -0.00030
O14 0.00002 -0.00028 0.00016
O15 -0.00372 -0.00138 -0.00013
O16 0.00076 -0.00005 0.00000
O17 0.00070 -0.00077 -0.00300
O18 -0.00722 -0.00022 0.00061
O19 0.08195 -0.00373 -0.02772
O20 -0.00061 -0.00018 -0.00026
O21 -0.00019 -0.00129 -0.00066
O22 -0.00014 -0.00001 0.00000
O23 0.00289 0.02066 0.04240
O24 0.01034 0.00423 0.01393
O25 -0.00198 0.00065 0.00078
O26 -0.00606 -0.00272 0.00450
O27 0.00119 -0.00112 0.00078
O28 -0.00004 -0.00238 0.00155
O29 -0.00077 0.00091 0.00076
O30 0.00018 0.00011 -0.00134
O31 -0.00185 0.00060 0.00088
O32 0.00065 -0.00033 -0.00059
O33 0.00054 -0.00035 -0.00027
O34 -0.00029 0.00018 -0.00022
O35 0.00043 -0.00051 -0.00133
O36 -0.00001 -0.00121 0.00087
Se1 0.00257 -0.00185 -0.00040
Se2 -0.00012 -0.00001 0.00237
Se3 -0.00091 -0.00111 -0.00071
Se4 -0.00083 0.00185 0.00118
Se5 -0.06148 -0.01869 -0.03465
Se6 0.00395 0.00247 0.00200
Se7 -0.00054 0.00333 0.00063
Se8 0.00425 -0.00053 0.00095
Se9 -0.00055 0.00124 -0.00036
Se10 -0.00249 0.00149 0.00083
Se11 0.00396 -0.00528 0.00063
Se12 0.00110 0.00025 -0.00076
Sr1 -0.00108 -0.00062 -0.00046
Sr2 -0.00052 -0.00399 0.00027
Sr3 -0.00174 -0.00066 0.00287
Sr4 0.00114 -0.00065 0.00106
Ba1 -0.00591 0.00519 -0.00069
Ba2 -0.00030 -0.00072 0.00058
Ba3 0.00262 0.00242 -0.00286
Ba4 0.00126 0.00005 -0.00063
Ba5 0.00045 0.00104 -0.00002
Ba6 -0.00117 -0.00041 -0.00110
Pb1 -0.01360 -0.00533 0.00213
Pb2 0.00215 0.00146 0.00083

O19 moved by -0.00214 0.01485 -0.00001; energy -160025.174444
O1 -0.00233 -0.00116 -0.00042
O2 -0.00283 0.00648 -0.00042
O3 -0.00061 -0.00003 0.00170
O4 0.00068 0.00067 -0.00125
O5 -0.00098 0.00184 0.00151
O6 -0.00032 0.00071 0.00279
O7 -0.00111 0.00158 0.00304
O8 -0.00013 -0.00040 -0.00362
O9 0.00502 0.00509 0.00637
O10 0.00018 0.00178 -0.00050
O11 -0.00428 -0.00136 0.00436
O12 -0.00133 0.00097 0.00096
O13 -0.00281 0.00184 -0.00057
O14 0.00050 -0.00063 -0.00037
O15 -0.00041 -0.00356 0.00054
O16 0.00191 0.00767 -0.00004
O17 0.00150 0.00009 -0.00563
O18 -0.00268 -0.00135 -0.00066
O19 0.01578 -0.11569 -0.08524
O20 0.00035 0.00078 -0.00093
O21 0.00123 -0.00258 -0.00087
O22 -0.00131 0.00146 -0.00230
O23 -0.01201 0.00162 0.01958
O24 -0.00229 -0.01967 -0.03050
O25 -0.00264 0.00241 0.00073
O26 0.00248 0.00115 -0.00226
O27 0.00051 0.00009 0.00153
O28 -0.00014 -0.00183 0.00109
O29 -0.00032 -0.00038 -0.00068
O30 -0.00029 0.00085 0.00190
O31 -0.00093 0.00078 0.00155
O32 0.00067 -0.00027 -0.00096
O33 0.00001 0.00060 0.00135
O34 -0.00064 -0.00002 -0.00047
O35 0.00092 0.00026 0.00002
O36 0.00036 -0.00048 0.00107
Se1 0.00142 -0.00060 -0.00162
Se2 0.00117 -0.00160 -0.00541
Se3 0.00351 -0.00669 0.00063
Se4 0.00178 0.00142 -0.00084
Se5 -0.00183 0.09300 0.09961
Se6 0.00166 0.00674 0.00147
Se7 -0.00085 0.00365 0.00287
Se8 0.00219 -0.00169 0.00133
Se9 -0.00060 0.00031 -0.00149
Se10 0.00045 0.00004 -0.00257
Se11 -0.00143 -0.00107 0.00127
Se12 0.00157 -0.00245 0.00047
Sr1 0.00010 -0.00033 -0.00228
Sr2 0.00074 -0.00559 0.00030
Sr3 -0.00445 0.00747 0.00073
Sr4 0.00027 0.00018 0.00031
Ba1 -0.00247 0.00772 -0.00096
Ba2 0.00059 -0.00249 0.00007
Ba3 0.00120 0.00343 -0.00198
Ba4 -0.00055 -0.00201 0.00093
Ba5 -0.00055 -0.00176 -0.00092
Ba6 0.00036 0.00149 0.00114
Pb1 0.00604 0.01341 -0.00484
Pb2 -0.00200 -0.00188 -0.00066

O19 moved by 0.00214 -0.01485 0.00001; energy -160025.174449
O1 -0.00102 0.00149 0.00213
O2 0.00405 -0.00761 -0.00055
O3 -0.00138 0.00364 -0.00203
O4 -0.00079 0.00296 -0.00051
O5 -0.00022 0.00105 0.00219
O6 -0.00085 -0.00210 -0.00191
O7 0.00045 -0.00046 -0.00125
O8 0.00006 0.00120 0.00468
O9 -0.00591 -0.00355 -0.00293
O10 -0.00019 -0.00176 0.00018
O11 0.00862 -0.00059 -0.00517
O12 0.00166 -0.00065 -0.00058
O13 -0.00002 0.00000 0.00066
O14 -0.00023 0.00065 0.00069
O15 0.00067 0.00093 -0.00018
O16 -0.00222 -0.00708 0.00048
O17 -0.00061 -0.00229 -0.00010
O18 0.00145 0.00220 0.00129
O19 -0.01597 0.11346 0.08834
O20 0.00040 -0.00087 -0.00039
O21 -0.00045 0.00205 0.00266
O22 0.00078 -0.00248 0.00293
O23 0.01688 -0.00400 -0.02049
O24 0.00279 0.02150 0.03024
O25 -0.00107 -0.00050 0.00093
O26 -0.00214 -0.00184 0.00200
O27 0.00033 -0.00205 -0.00049
O28 -0.00016 -0.00282 0.00179
O29 0.00013 0.00095 0.00028
O30 -0.00081 0.00027 -0.00176
O31 0.00007 -0.00110 -0.00274
O32 0.00050 -0.00042 -0.00005
O33 -0.00009 -0.00154 -0.00207
O34 -0.00112 -0.00017 0.00105
O35 0.00181 -0.00142 -0.00222
O36 0.00042 -0.00104 -0.00004
Se1 -0.00442 0.00025 0.00085
Se2 0.00178 -0.00086 0.00386
Se3 -0.00399 0.00389 -0.00508
Se4 0.00260 -0.00100 -0.00205
Se5 -0.00333 -0.09335 -0.10253
Se6 -0.00088 -0.00420 -0.00452
Se7 -0.00002 0.00250 -0.00152
Se8 0.00052 0.00107 0.00054
Se9 -0.00116 0.00217 0.00253
Se10 -0.00063 0.00191 0.00318
Se11 0.00165 -0.00264 0.00024
Se12 0.00087 0.00331 -0.00244
Sr1 -0.00010 0.00016 0.00194
Sr2 -0.00122 0.00505 0.00042
Sr3 0.00479 -0.00772 -0.00010
Sr4 0.00032 -0.00112 0.00140
Ba1 0.00236 -0.00481 0.00038
Ba2 0.00010 0.00159 0.00090
Ba3 -0.00103 -0.00218 0.00050
Ba4 0.00038 0.00131 -0.00129
Ba5 0.00013 0.00184 0.00106
Ba6 -0.00062 -0.00113 -0.00152
Pb1 -0.00617 -0.01375 0.00538
Pb2 0.00227 0.00169 0.00080

O19 moved by -0.00063 -0.00456 0.01428; energy -160025.173053
O1 0.00011 0.00126 0.00630
O2 0.00229 -0.00186 -0.00207
O3 -0.00003 0.00417 0.00101
O4 -0.00343 0.00221 0.00154
O5 0.00061 -0.00425 -0.00209
O6 -0.00150 0.00022 0.00018
O7 -0.00149 0.00229 0.00363
O8 0.00440 -0.00351 0.01547
O9 0.00056 0.00328 -0.00084
O10 -0.00039 -0.00042 -0.00097
O11 -0.00663 0.00627 0.00151
O12 0.00048 0.00298 -0.00184
O13 -0.00249 0.00021 -0.00261
O14 -0.00109 -0.00138 0.00138
O15 -0.00052 0.00282 -0.00613
O16 0.00095 0.00171 -0.00541
O17 -0.00005 -0.00166 -0.00309
O18 -0.00185 0.00086 -0.00212
O19 0.02743 -0.04067 -0.32600
O20 -0.00010 -0.00064 -0.00432
O21 0.00204 -0.00068 -0.00172
O22 0.00049 -0.00195 0.00035
O23 -0.02399 0.01332 0.00062
O24 -0.00346 -0.01811 0.04401
O25 -0.00176 0.00151 0.00098
O26 -0.00854 -0.00615 0.01031
O27 0.00077 0.00034 0.00225
O28 -0.00091 -0.00400 0.00328
O29 -0.00040 0.00107 0.00554
O30 0.00043 0.00198 0.00386
O31 -0.00155 0.00150 0.00296
O32 0.00094 -0.00042 0.00132
O33 0.00038 0.00107 0.00372
O34 -0.00231 -0.00540 0.00734
O35 0.00048 0.00020 0.00063
O36 -0.00037 -0.00219 0.00276
Se1 0.00348 -0.00552 0.00082
Se2 0.00128 -0.00441 -0.00081
Se3 -0.00185 0.00006 0.00288
Se4 0.00296 0.00244 -0.01229
Se5 0.00360 0.05781 0.26023
Se6 -0.00025 -0.00361 0.00507
Se7 0.00140 0.00714 -0.00151
Se8 0.00287 0.00119 0.00436
Se9 0.00004 0.00128 -0.00329
Se10 0.00060 -0.00126 -0.00573
Se11 0.00563 -0.00329 -0.00487
Se12 0.00098 0.00100 -0.00220
Sr1 -0.00023 -0.00289 -0.00402
Sr2 0.00075 -0.00663 0.00253
Sr3 -0.00403 -0.00070 0.01005
Sr4 0.00054 -0.00166 -0.00233
Ba1 0.00033 -0.00627 0.00964
Ba2 -0.00007 0.00245 -0.00034
Ba3 0.00780 0.00325 -0.00837
Ba4 0.00075 0.00050 0.00226
Ba5 -0.00072 0.00161 -0.00248
Ba6 -0.00582 0.00296 -0.01056
Pb1 0.00296 0.00220 -0.00222
Pb2 -0.00256 -0.00369 0.00145

O19 moved by 0.00063 0.00456 -0.01428; energy -160025.172944
O1 -0.00347 -0.00091 -0.00462
O2 -0.00102 0.00054 0.00108
O3 -0.00194 -0.00050 -0.00138
O4 0.00326 0.00148 -0.00330
O5 -0.00179 0.00706 0.00570
O6 0.00031 -0.00163 0.00063
O7 0.00083 -0.00118 -0.00186
O8 -0.00436 0.00419 -0.01421
O9 -0.00159 -0.00184 0.00414
O10 0.00037 0.00041 0.00065
O11 0.01096 -0.00817 -0.00240
O12 -0.00010 -0.00263 0.00217
O13 -0.00035 0.00163 0.00271
O14 0.00137 0.00142 -0.00102
O15 0.00081 -0.00540 0.00645
O16 -0.00119 -0.00094 0.00590
O17 0.00091 -0.00055 -0.00253
O18 0.00069 0.00003 0.00278
O19 -0.02852 0.04979 0.34915
O20 0.00085 0.00053 0.00300
O21 -0.00124 0.00018 0.00357
O22 -0.00101 0.00090 0.00036
O23 0.02901 -0.01602 -0.00094
O24 0.00393 0.02026 -0.04597
O25 -0.00195 0.00040 0.00069
O26 0.00877 0.00537 -0.01047
O27 0.00006 -0.00234 -0.00122
O28 0.00062 -0.00063 -0.00039
O29 0.00019 -0.00048 -0.00592
O30 -0.00154 -0.00089 -0.00375
O31 0.00070 -0.00183 -0.00417
O32 0.00022 -0.00025 -0.00230
O33 -0.00047 -0.00203 -0.00448
O34 0.00055 0.00519 -0.00676
O35 0.00227 -0.00136 -0.00284
O36 0.00115 0.00066 -0.00174
Se1 -0.00651 0.00513 -0.00153
Se2 0.00167 0.00190 -0.00063
Se3 0.00129 -0.00284 -0.00719
Se4 0.00146 -0.00206 0.00939
Se5 -0.00788 -0.06747 -0.28299
Se6 0.00093 0.00607 -0.00819
Se7 -0.00229 -0.00109 0.00277
Se8 -0.00015 -0.00179 -0.00248
Se9 -0.00182 0.00122 0.00435
Se10 -0.00079 0.00326 0.00638
Se11 -0.00535 -0.00046 0.00637
Se12 0.00146 -0.00010 0.00017
Sr1 0.00024 0.00270 0.00371
Sr2 -0.00121 0.00615 -0.00184
Sr3 0.00442 0.00031 -0.00939
Sr4 0.00003 0.00070 0.00405
Ba1 -0.00014 0.00806 -0.01006
Ba2 0.00077 -0.00329 0.00137
Ba3 -0.00774 -0.00199 0.00689
Ba4 -0.00093 -0.00118 -0.00266
Ba5 0.00030 -0.00149 0.00265
Ba6 0.00565 -0.00262 0.01019
Pb1 -0.00356 -0.00311 0.00326
Pb2 0.00285 0.00353 -0.00133

O20 moved by 0.01500 0.00000 0.00000; energy -160025.174701
O1 -0.00073 0.00010 0.00107
O2 0.00726 0.00003 -0.00077
O3 -0.00110 0.00186 -0.00029
O4 -0.00083 0.00196 -0.00113
O5 -0.00002 0.00247 0.00339
O6 -0.00049 -0.00040 0.00042
O7 -0.00039 0.00054 0.00096
O8 0.00139 -0.00037 -0.00098
O9 -0.00076 0.00042 0.00187
O10 -0.01017 -0.00331 -0.01416
O11 0.00235 -0.00069 -0.00039
O12 0.00006 -0.00035 0.00052
O13 -0.00187 -0.02101 -0.04259
O14 -0.00171 0.00053 0.00016
O15 -0.00076 -0.00090 0.00045
O16 0.00372 0.00042 0.00057
O17 0.00278 0.00537 0.00117
O18 -0.00150 -0.00013 0.00063
O19 0.00068 0.00035 0.00034
O20 -0.08181 0.00392 0.02793
O21 -0.00036 0.00223 0.00202
O22 0.00042 -0.00117 0.00057
O23 0.00498 -0.00358 0.00010
O24 0.00094 0.00106 0.00021
O25 0.00263 -0.00249 -0.00245
O26 -0.00057 0.00008 0.00127
O27 0.00374 -0.00327 0.00289
O28 -0.00014 -0.00242 0.00286
O29 -0.00068 0.00016 -0.00031
O30 0.00569 0.00291 -0.00457
O31 -0.00243 -0.00160 0.00614
O32 0.00164 -0.00087 -0.00151
O33 0.00063 -0.00109 -0.00134
O34 -0.00048 0.00037 -0.00008
O35 -0.00259 -0.00137 -0.00390
O36 -0.00020 -0.00103 0.00101
Se1 -0.00140 0.00001 -0.00062
Se2 0.00158 -0.00152 -0.00073
Se3 -0.00384 -0.00262 -0.00574
Se4 0.00186 0.00021 -0.00055
Se5 -0.00545 -0.00046 -0.00088
Se6 0.00103 0.00097 -0.00302
Se7 0.00118 0.00184 -0.00248
Se8 0.06026 0.01767 0.03465
Se9 0.00213 -0.00041 -0.00209
Se10 -0.00395 0.00442 0.00046
Se11 0.00251 -0.00236 0.00026
Se12 -0.00287 0.00211 -0.00097
Sr1 -0.00085 0.00009 -0.00035
Sr2 0.00159 0.00026 -0.00226
Sr3 0.00043 0.00360 0.00035
Sr4 0.00137 0.00007 0.00117
Ba1 -0.00122 0.00039 0.00018
Ba2 -0.00221 -0.00224 0.00265
Ba3 0.00071 0.00089 -0.00080
Ba4 0.00594 -0.00476 0.00024
Ba5 0.00085 0.00062 0.00101
Ba6 -0.00078 -0.00082 -0.00006
Pb1 -0.00198 -0.00174 -0.00060
Pb2 0.01378 0.00505 -0.00192

O20 moved by -0.01500 0.00000 0.00000; energy -160025.174684
O1 -0.00261 0.00024 0.00062
O2 -0.00593 -0.00129 -0.00015
O3 -0.00088 0.00178 -0.00008
O4 0.00073 0.00168 -0.00062
O5 -0.00122 0.00045 0.00034
O6 -0.00069 -0.00099 0.00041
O7 -0.00027 0.00057 0.00078
O8 -0.00146 0.00117 0.00199
O9 -0.00021 0.00111 0.00154
O10 0.01034 0.00353 0.01360
O11 0.00209 -0.00129 -0.00049
O12 0.00029 0.00067 -0.00015
O13 -0.00117 0.02333 0.04341
O14 0.00201 -0.00050 0.00018
O15 0.00099 -0.00176 -0.00005
O16 -0.00392 0.00028 0.00001
O17 -0.00191 -0.00765 -0.00687
O18 0.00031 0.00103 0.00002
O19 -0.00131 0.00011 0.00117
O20 0.08382 -0.00433 -0.02645
O21 0.00113 -0.00272 -0.00019
O22 -0.00094 0.00011 0.00012
O23 -0.00017 0.00112 -0.00058
O24 -0.00059 0.00077 -0.00029
O25 -0.00628 0.00432 0.00404
O26 0.00088 -0.00081 -0.00156
O27 -0.00293 0.00132 -0.00193
O28 -0.00015 -0.00225 0.00001
O29 0.00049 0.00041 -0.00012
O30 -0.00677 -0.00178 0.00464
O31 0.00157 0.00128 -0.00741
O32 -0.00047 0.00017 0.00048
O33 -0.00072 0.00015 0.00054
O34 -0.00128 -0.00054 0.00064
O35 0.00532 0.00020 0.00164
O36 0.00099 -0.00046 -0.00004
Se1 -0.00163 -0.00038 -0.00013
Se2 0.00136 -0.00101 -0.00076
Se3 0.00336 -0.00018 0.00119
Se4 0.00252 0.00018 -0.00232
Se5 0.00038 -0.00097 -0.00084
Se6 -0.00026 0.00154 -0.00010
Se7 -0.00207 0.00429 0.00380
Se8 -0.05789 -0.01908 -0.03506
Se9 -0.00389 0.00287 0.00323
Se10 0.00375 -0.00249 0.00025
Se11 -0.00231 -0.00133 0.00130
Se12 0.00531 -0.00117 -0.00102
Sr1 0.00085 -0.00025 0.00007
Sr2 -0.00335 -0.00060 0.00260
Sr3 -0.00016 -0.00390 0.00018
Sr4 -0.00079 -0.00099 0.00059
Ba1 0.00146 0.00120 -0.00071
Ba2 0.00283 0.00135 -0.00161
Ba3 -0.00060 0.00032 -0.00063
Ba4 -0.00616 0.00406 -0.00071
Ba5 -0.00120 -0.00055 -0.00076
Ba6 0.00056 0.00116 -0.00026
Pb1 0.00209 0.00135 0.00092
Pb2 -0.01320 -0.00488 0.00159

O20 moved by -0.00214 0.01485 -0.00001; energy -160025.174451
O1 -0.00211 0.00101 0.00197
O2 -0.00142 -0.00239 -0.00146
O3 -0.00099 0.00232 -0.00052
O4 0.00004 0.00288 0.00014
O5 0.00024 -0.00088 0.00007
O6 -0.00024 -0.00133 -0.00011
O7 -0.00024 0.00063 0.00043
O8 -0.00053 0.00134 0.00265
O9 0.00056 0.00194 -0.00104
O10 -0.00261 -0.02058 -0.03045
O11 0.00144 0.00046 -0.00053
O12 -0.00085 0.00213 -0.00241
O13 -0.01589 0.00367 0.02030
O14 0.00039 0.00142 0.00250
O15 0.00222 0.00613 -0.00004
O16 -0.00067 -0.00189 0.00062
O17 0.00584 0.00320 0.00179
O18 -0.00402 0.00741 0.00038
O19 -0.00033 0.00105 0.00047
O20 0.01604 -0.11337 -0.08829
O21 0.00001 0.00012 0.00054
O22 -0.00174 0.00030 0.00110
O23 0.00101 -0.00035 -0.00086
O24 0.00036 0.00267 -0.00038
O25 -0.00824 0.00055 0.00556
O26 0.00042 -0.00008 0.00169
O27 0.00114 -0.00214 0.00015
O28 0.00023 -0.00414 0.00331
O29 -0.00005 0.00135 0.00150
O30 0.00176 0.00204 -0.00207
O31 -0.00052 -0.00097 -0.00477
O32 -0.00019 0.00067 0.00163
O33 -0.00027 -0.00114 -0.00086
O34 -0.00091 0.00018 0.00083
O35 0.00072 -0.00190 -0.00239
O36 0.00063 -0.00068 -0.00026
Se1 -0.00117 -0.00305 0.00106
Se2 0.00107 -0.00069 0.00143
Se3 0.00100 0.00406 0.00079
Se4 0.00247 -0.00073 -0.00344
Se5 -0.00172 -0.00206 -0.00046
Se6 0.00411 -0.00402 0.00135
Se7 -0.00072 0.00268 -0.00396
Se8 0.00210 0.09239 0.10264
Se9 -0.00129 0.00244 0.00114
Se10 -0.00163 0.00178 0.00084
Se11 0.00064 -0.00278 -0.00210
Se12 0.00412 0.00002 -0.00223
Sr1 -0.00002 0.00056 -0.00069
Sr2 -0.00487 0.00732 0.00073
Sr3 0.00113 -0.00544 0.00019
Sr4 0.00039 -0.00072 -0.00123
Ba1 -0.00034 -0.00088 0.00084
Ba2 0.00144 0.00236 -0.00071
Ba3 0.00031 -0.00141 -0.00111
Ba4 -0.00234 0.00528 -0.00082
Ba5 0.00030 0.00135 0.00143
Ba6 -0.00046 -0.00162 -0.00115
Pb1 -0.00211 -0.00197 -0.00057
Pb2 0.00635 0.01348 -0.00516

O20 moved by 0.00214 -0.01485 0.00001; energy -160025.174441
O1 -0.00123 -0.00067 -0.00028
O2 0.00271 0.00116 0.00050
O3 -0.00100 0.00131 0.00017
O4 -0.00014 0.00074 -0.00189
O5 -0.00144 0.00376 0.00360
O6 -0.00097 -0.00005 0.00096
O7 -0.00041 0.00048 0.00134
O8 0.00046 -0.00054 -0.00165
O9 -0.00156 -0.00044 0.00451
O10 0.00244 0.02058 0.03030
O11 0.00301 -0.00245 -0.00034
O12 0.00123 -0.00182 0.00282
O13 0.01302 -0.00197 -0.01978
O14 -0.00015 -0.00139 -0.00220
O15 -0.00191 -0.00864 0.00049
O16 0.00042 0.00261 -0.00010
O17 -0.00506 -0.00543 -0.00751
O18 0.00286 -0.00667 0.00025
O19 -0.00029 -0.00061 0.00101
O20 -0.01572 0.11594 0.08535
O21 0.00077 -0.00067 0.00122
O22 0.00126 -0.00133 -0.00044
O23 0.00381 -0.00218 0.00037
O24 -0.00001 -0.00087 0.00030
O25 0.00464 0.00133 -0.00397
O26 -0.00011 -0.00065 -0.00196
O27 -0.00030 0.00016 0.00089
O28 -0.00053 -0.00049 -0.00044
O29 -0.00015 -0.00079 -0.00192
O30 -0.00288 -0.00095 0.00220
O31 -0.00033 0.00064 0.00353
O32 0.00137 -0.00137 -0.00266
O33 0.00018 0.00019 0.00010
O34 -0.00084 -0.00037 -0.00028
O35 0.00202 0.00075 0.00016
O36 0.00015 -0.00083 0.00126
Se1 -0.00187 0.00271 -0.00185
Se2 0.00190 -0.00183 -0.00298
Se3 -0.00155 -0.00688 -0.00520
Se4 0.00191 0.00113 0.00058
Se5 -0.00338 0.00070 -0.00125
Se6 -0.00340 0.00656 -0.00436
Se7 -0.00013 0.00342 0.00530
Se8 0.00068 -0.09401 -0.09956
Se9 -0.00048 0.00002 -0.00007
Se10 0.00145 0.00019 -0.00019
Se11 -0.00043 -0.00092 0.00366
Se12 -0.00172 0.00086 0.00025
Sr1 0.00003 -0.00073 0.00039
Sr2 0.00434 -0.00787 -0.00012
Sr3 -0.00084 0.00519 0.00032
Sr4 0.00019 -0.00023 0.00298
Ba1 0.00058 0.00244 -0.00137
Ba2 -0.00079 -0.00326 0.00176
Ba3 -0.00018 0.00267 -0.00029
Ba4 0.00252 -0.00731 0.00050
Ba5 -0.00068 -0.00127 -0.00123
Ba6 0.00023 0.00198 0.00083
Pb1 0.00217 0.00161 0.00090
Pb2 -0.00587 -0.01370 0.00509

O20 moved by -0.00063 -0.00456 0.01428; energy -160025.172944
O1 -0.00257 0.00095 0.00259
O2 -0.00067 -0.00021 -0.00295
O3 -0.00176 0.00012 0.00164
O4 0.00031 0.00317 0.00086
O5 0.00103 0.00099 -0.00084
O6 -0.00184 -0.00210 0.00161
O7 0.00004 0.00046 0.00268
O8 -0.00116 0.00207 0.00408
O9 -0.00097 0.00020 0.00139
O10 -0.00379 -0.01934 0.04578
O11 0.00231 -0.00043 -0.00030
O12 0.00093 -0.00125 0.00015
O13 -0.02801 0.01567 0.00072
O14 -0.00077 0.00094 -0.00005
O15 0.00118 -0.00003 -0.00546
O16 -0.00081 0.00444 -0.00600
O17 0.00155 0.00151 -0.00525
O18 0.00106 -0.00073 -0.00125
O19 -0.00078 -0.00035 -0.00292
O20 0.02869 -0.04960 -0.34904
O21 0.00158 -0.00590 -0.00297
O22 0.00003 0.00228 -0.00165
O23 0.00135 -0.00197 -0.00290
O24 -0.00020 0.00051 -0.00085
O25 -0.01059 0.00813 0.00279
O26 0.00115 0.00109 0.00368
O27 -0.00286 -0.00063 0.00293
O28 0.00079 -0.00003 0.00264
O29 0.00033 0.00185 0.00391
O30 -0.00921 -0.00518 0.01041
O31 0.00390 -0.00395 0.01413
O32 -0.00057 0.00139 0.00224
O33 -0.00033 0.00030 0.00535
O34 -0.00164 -0.00151 0.00253
O35 0.00316 0.00051 0.00436
O36 -0.00104 -0.00604 0.00755
Se1 -0.00176 0.00036 -0.00154
Se2 0.00334 0.00290 -0.00286
Se3 -0.00081 -0.00621 0.00446
Se4 0.00313 0.00022 -0.00526
Se5 -0.00105 0.00079 0.00256
Se6 -0.00117 0.00271 0.00346
Se7 -0.00062 -0.00007 0.00051
Se8 0.00661 0.06650 0.28303
Se9 -0.00015 0.00351 -0.01030
Se10 0.00538 -0.00044 -0.00528
Se11 0.00080 -0.00412 -0.00531
Se12 0.00622 -0.00487 0.00015
Sr1 0.00026 -0.00125 -0.00334
Sr2 -0.00453 -0.00071 0.01001
Sr3 0.00111 -0.00654 0.00246
Sr4 0.00005 -0.00326 -0.00300
Ba1 0.00097 0.00161 0.00222
Ba2 0.00815 0.00217 -0.00711
Ba3 -0.00036 0.00347 -0.00159
Ba4 0.00017 -0.00764 0.00960
Ba5 -0.00597 0.00284 -0.01027
Ba6 -0.00062 0.00170 -0.00274
Pb1 -0.00268 -0.00381 0.00157
Pb2 0.00371 0.00284 -0.00301

O20 moved by 0.00063 0.00456 -0.01428; energy -160025.173053
O1 -0.00078 -0.00061 -0.00089
O2 0.00189 -0.00105 0.00196
O3 -0.00024 0.00348 -0.00200
O4 -0.00040 0.00049 -0.00262
O5 -0.00225 0.00185 0.00445
O6 0.00063 0.00069 -0.00079
O7 -0.00068 0.00063 -0.00094
O8 0.00109 -0.00126 -0.00306
O9 -0.00001 0.00131 0.00196
O10 0.00365 0.01902 -0.04424
O11 0.00213 -0.00154 -0.00059
O12 -0.00057 0.00159 0.00017
O13 0.02498 -0.01366 -0.00078
O14 0.00104 -0.00090 0.00041
O15 -0.00095 -0.00265 0.00586
O16 0.00052 -0.00378 0.00657
O17 -0.00063 -0.00364 -0.00032
O18 -0.00227 0.00166 0.00191
O19 0.00016 0.00081 0.00441
O20 -0.02748 0.04084 0.32607
O21 -0.00082 0.00543 0.00482
O22 -0.00055 -0.00333 0.00236
O23 0.00348 -0.00055 0.00242
O24 0.00056 0.00133 0.00077
O25 0.00699 -0.00631 -0.00111
O26 -0.00083 -0.00178 -0.00393
O27 0.00376 -0.00139 -0.00188
O28 -0.00110 -0.00467 0.00026
O29 -0.00052 -0.00126 -0.00430
O30 0.00818 0.00635 -0.01038
O31 -0.00487 0.00375 -0.01558
O32 0.00176 -0.00208 -0.00325
O33 0.00026 -0.00126 -0.00612
O34 -0.00011 0.00134 -0.00197
O35 -0.00040 -0.00168 -0.00656
O36 0.00182 0.00455 -0.00655
Se1 -0.00128 -0.00074 0.00082
Se2 -0.00035 -0.00532 0.00140
Se3 0.00036 0.00347 -0.00881
Se4 0.00127 0.00017 0.00238
Se5 -0.00407 -0.00218 -0.00428
Se6 0.00196 -0.00020 -0.00660
Se7 -0.00023 0.00621 0.00072
Se8 -0.00474 -0.05881 -0.26011
Se9 -0.00165 -0.00100 0.01138
Se10 -0.00563 0.00245 0.00594
Se11 -0.00058 0.00038 0.00682
Se12 -0.00379 0.00578 -0.00220
Sr1 -0.00025 0.00111 0.00304
Sr2 0.00395 0.00030 -0.00944
Sr3 -0.00085 0.00623 -0.00191
Sr4 0.00052 0.00234 0.00473
Ba1 -0.00072 -0.00007 -0.00271
Ba2 -0.00740 -0.00307 0.00816
Ba3 0.00048 -0.00227 0.00013
Ba4 -0.00029 0.00672 -0.01008
Ba5 0.00549 -0.00275 0.01046
Ba6 0.00039 -0.00139 0.00239
Pb1 0.00273 0.00342 -0.00121
Pb2 -0.00276 -0.00249 0.00244

O21 moved by 0.01500 0.00000 0.00000; energy -160025.174699
O1 0.00095 0.00046 -0.00097
O2 0.00087 -0.00040 -0.00032
O3 -0.00090 0.00196 -0.00036
O4 -0.00041 0.00147 -0.00035
O5 -0.00050 0.00161 0.00226
O6 0.00025 -0.00080 0.00051
O7 -0.00074 0.00052 0.00101
O8 0.00000 0.00015 0.00064
O9 0.00069 -0.00006 0.00024
O10 -0.00015 -0.00031 -0.00001
O11 0.00177 -0.00090 0.00103
O12 -0.00057 0.00050 0.00057
O13 -0.00156 0.00121 0.00024
O14 0.00212 -0.00242 0.00031
O15 -0.00992 -0.00645 -0.00947
O16 -0.00030 -0.00014 0.00066
O17 0.00124 -0.00116 -0.00338
O18 -0.00326 -0.02017 -0.03872
O19 0.00027 0.00119 0.00283
O20 -0.00036 -0.00054 0.00043
O21 -0.08218 0.01038 0.03581
O22 -0.00094 0.00077 0.00035
O23 0.00941 -0.00057 -0.00052
O24 0.00521 0.00129 -0.00010
O25 -0.00171 -0.00086 0.00072
O26 -0.00167 -0.00030 -0.00095
O27 0.00135 -0.00104 0.00053
O28 0.00056 -0.00228 0.00160
O29 -0.00220 -0.00063 0.00299
O30 0.00376 -0.00291 -0.00257
O31 0.00015 0.00500 0.00219
O32 0.00043 0.00062 -0.00078
O33 0.00099 -0.00076 -0.00124
O34 0.00198 -0.00200 0.00321
O35 -0.00083 -0.00010 -0.00221
O36 0.00002 0.00026 0.00189
Se1 0.00043 -0.00043 -0.00162
Se2 0.00130 -0.00106 0.00005
Se3 -0.00041 -0.00134 -0.00284
Se4 0.00073 0.00268 -0.00209
Se5 -0.00657 -0.00249 -0.00472
Se6 0.05986 0.01462 0.01631
Se7 -0.00309 0.00366 0.00107
Se8 0.00160 -0.00032 0.00047
Se9 0.00084 -0.00067 -0.00155
Se10 -0.00400 0.00189 0.00069
Se11 0.00178 -0.00268 -0.00115
Se12 0.00067 -0.00038 -0.00097
Sr1 -0.00075 -0.00039 -0.00016
Sr2 -0.00136 -0.00037 0.00087
Sr3 -0.00165 -0.00197 0.00169
Sr4 0.00110 0.00010 0.00097
Ba1 -0.00206 -0.00080 -0.00120
Ba2 -0.00022 -0.00065 -0.00013
Ba3 0.01052 -0.00083 -0.00001
Ba4 0.00072 0.00292 -0.00007
Ba5 0.00069 0.00012 0.00033
Ba6 0.00913 0.00543 -0.00450
Pb1 0.00095 0.00070 0.00003
Pb2 0.00596 -0.00034 0.00046

O21 moved by -0.01500 0.00000 0.00000; energy -160025.174682
O1 -0.00430 -0.00009 0.00262
O2 0.00038 -0.00086 -0.00066
O3 -0.00109 0.00168 -0.00001
O4 0.00032 0.00220 -0.00144
O5 -0.00070 0.00126 0.00139
O6 -0.00144 -0.00061 0.00031
O7 0.00009 0.00058 0.00072
O8 -0.00010 0.00067 0.00034
O9 -0.00166 0.00157 0.00314
O10 0.00014 0.00034 -0.00032
O11 0.00266 -0.00108 -0.00194
O12 0.00094 -0.00019 -0.00023
O13 -0.00123 0.00062 -0.00014
O14 -0.00185 0.00250 0.00004
O15 0.01032 0.00410 0.00956
O16 0.00002 0.00083 -0.00013
O17 -0.00038 -0.00104 -0.00227
O18 0.00188 0.02152 0.04003
O19 -0.00094 -0.00068 -0.00126
O20 0.00112 0.00044 -0.00171
O21 0.08394 -0.01108 -0.03115
O22 0.00040 -0.00185 0.00036
O23 -0.00452 -0.00194 0.00008
O24 -0.00481 0.00055 0.00007
O25 -0.00199 0.00278 0.00095
O26 0.00199 -0.00041 0.00067
O27 -0.00054 -0.00097 0.00051
O28 -0.00086 -0.00236 0.00128
O29 0.00202 0.00123 -0.00344
O30 -0.00483 0.00396 0.00264
O31 -0.00099 -0.00540 -0.00344
O32 0.00074 -0.00128 -0.00020
O33 -0.00108 -0.00021 0.00045
O34 -0.00377 0.00188 -0.00275
O35 0.00360 -0.00108 0.00001
O36 0.00076 -0.00181 -0.00090
Se1 -0.00349 0.00008 0.00092
Se2 0.00166 -0.00142 -0.00153
Se3 -0.00012 -0.00143 -0.00156
Se4 0.00366 -0.00236 -0.00074
Se5 0.00155 0.00107 0.00286
Se6 -0.05908 -0.01309 -0.02166
Se7 0.00223 0.00241 0.00022
Se8 0.00106 -0.00035 0.00140
Se9 -0.00264 0.00320 0.00264
Se10 0.00383 0.00012 -0.00002
Se11 -0.00155 -0.00106 0.00274
Se12 0.00178 0.00129 -0.00106
Sr1 0.00077 0.00024 -0.00013
Sr2 0.00088 -0.00006 -0.00020
Sr3 0.00185 0.00161 -0.00113
Sr4 -0.00054 -0.00106 0.00076
Ba1 0.00235 0.00239 0.00068
Ba2 0.00092 -0.00022 0.00116
Ba3 -0.01172 0.00223 -0.00189
Ba4 -0.00091 -0.00359 -0.00033
Ba5 -0.00111 -0.00001 -0.00012
Ba6 -0.00913 -0.00483 0.00380
Pb1 -0.00079 -0.00114 0.00041
Pb2 -0.00569 0.00021 -0.00041

O21 moved by -0.00214 0.01485 -0.00001; energy -160025.174519
O1 -0.00095 0.00088 -0.00010
O2 -0.00026 0.00085 -0.00077
O3 -0.00097 0.00194 0.00070
O4 0.00018 0.00166 -0.00148
O5 -0.00044 0.00127 0.00076
O6 -0.00116 0.00009 0.00153
O7 -0.00026 0.00166 0.00303
O8 -0.00044 -0.00004 0.00033
O9 -0.00118 0.00223 0.00430
O10 -0.00019 0.00048 -0.00086
O11 0.00262 -0.00108 0.00167
O12 0.00011 0.00153 0.00150
O13 -0.00086 -0.00036 -0.00066
O14 -0.00094 0.00126 -0.00041
O15 -0.00408 -0.02567 -0.02560
O16 -0.00211 0.00174 -0.00392
O17 0.00024 -0.00014 -0.00316
O18 -0.01657 0.00306 0.01907
O19 0.00060 -0.00208 -0.00064
O20 0.00291 0.00077 -0.00630
O21 0.02277 -0.10316 -0.10207
O22 0.00050 0.00892 -0.00159
O23 0.00049 -0.00334 -0.00115
O24 0.00018 -0.00146 0.00026
O25 -0.00951 0.01596 0.00152
O26 0.00042 -0.00127 -0.00070
O27 -0.00160 -0.00069 0.00136
O28 0.00004 -0.00054 0.00109
O29 -0.00078 -0.00002 -0.00342
O30 -0.00496 0.00045 0.00300
O31 0.00346 0.00213 0.00281
O32 -0.00053 0.00130 0.00053
O33 -0.00060 0.00023 0.00148
O34 -0.00051 -0.00054 -0.00050
O35 0.00329 0.00016 0.00285
O36 0.00089 -0.00290 0.00199
Se1 -0.00110 -0.00124 -0.00408
Se2 0.00182 -0.00216 -0.00322
Se3 0.00007 -0.00457 0.00010
Se4 0.00157 0.00006 -0.00102
Se5 -0.00189 0.00536 0.00173
Se6 0.00016 0.10320 0.11122
Se7 0.00045 0.00145 0.00125
Se8 0.00153 0.00156 0.00454
Se9 -0.00203 0.00213 -0.00312
Se10 0.00252 0.00143 -0.00114
Se11 -0.00044 -0.00065 0.00226
Se12 0.00969 -0.00689 0.00143
Sr1 -0.00033 -0.00145 -0.00154
Sr2 -0.00060 -0.00120 0.00140
Sr3 0.00184 0.00315 -0.00192
Sr4 0.00021 -0.00272 -0.00057
Ba1 -0.00223 -0.00175 -0.00071
Ba2 0.00042 0.00006 0.00017
Ba3 -0.00534 0.00721 -0.00021
Ba4 0.00061 -0.00709 0.00060
Ba5 -0.00002 -0.00016 -0.00198
Ba6 0.00355 0.00822 -0.00430
Pb1 0.00027 0.00197 0.00066
Pb2 -0.00053 -0.01124 0.00204

O21 moved by 0.00214 -0.01485 0.00001; energy -160025.174519
O1 -0.00241 -0.00055 0.00179
O2 0.00152 -0.00212 -0.00019
O3 -0.00103 0.00169 -0.00107
O4 -0.00027 0.00200 -0.00029
O5 -0.00076 0.00160 0.00291
O6 -0.00003 -0.00150 -0.00071
O7 -0.00040 -0.00057 -0.00131
O8 0.00034 0.00086 0.00069
O9 0.00021 -0.00074 -0.00093
O10 0.00018 -0.00047 0.00054
O11 0.00182 -0.00091 -0.00257
O12 0.00026 -0.00123 -0.00116
O13 -0.00197 0.00221 0.00078
O14 0.00122 -0.00125 0.00076
O15 0.00420 0.02302 0.02606
O16 0.00187 -0.00103 0.00451
O17 0.00064 -0.00209 -0.00250
O18 0.01536 -0.00230 -0.01802
O19 -0.00122 0.00254 0.00213
O20 -0.00220 -0.00086 0.00509
O21 -0.02213 0.10449 0.10160
O22 -0.00097 -0.00994 0.00233
O23 0.00436 0.00087 0.00066
O24 0.00017 0.00329 -0.00035
O25 0.00592 -0.01438 0.00013
O26 -0.00011 0.00057 0.00045
O27 0.00248 -0.00128 -0.00036
O28 -0.00033 -0.00414 0.00180
O29 0.00058 0.00059 0.00301
O30 0.00393 0.00065 -0.00293
O31 -0.00438 -0.00248 -0.00405
O32 0.00173 -0.00201 -0.00159
O33 0.00052 -0.00119 -0.00227
O34 -0.00123 0.00036 0.00108
O35 -0.00061 -0.00132 -0.00515
O36 -0.00011 0.00141 -0.00099
Se1 -0.00195 0.00089 0.00338
Se2 0.00114 -0.00031 0.00174
Se3 -0.00061 0.00182 -0.00454
Se4 0.00283 0.00034 -0.00186
Se5 -0.00320 -0.00679 -0.00344
Se6 0.00055 -0.10162 -0.11227
Se7 -0.00134 0.00468 0.00005
Se8 0.00115 -0.00222 -0.00273
Se9 0.00028 0.00033 0.00421
Se10 -0.00273 0.00052 0.00182
Se11 0.00067 -0.00310 -0.00073
Se12 -0.00739 0.00787 -0.00340
Sr1 0.00033 0.00131 0.00126
Sr2 0.00012 0.00073 -0.00073
Sr3 -0.00161 -0.00351 0.00251
Sr4 0.00038 0.00180 0.00233
Ba1 0.00249 0.00336 0.00021
Ba2 0.00028 -0.00095 0.00084
Ba3 0.00538 -0.00608 -0.00133
Ba4 -0.00077 0.00648 -0.00103
Ba5 -0.00040 0.00025 0.00219
Ba6 -0.00362 -0.00785 0.00377
Pb1 -0.00015 -0.00241 -0.00026
Pb2 0.00098 0.01063 -0.00193

O21 moved by -0.00063 -0.00456 0.01428; energy -160025.172911
O1 -0.00320 -0.00164 0.00707
O2 0.00090 -0.00027 -0.00059
O3 -0.00131 0.00086 0.00145
O4 -0.00102 -0.00240 0.00540
O5 -0.00024 0.00049 0.00232
O6 -0.00143 0.00005 0.00176
O7 -0.00003 0.00192 0.00446
O8 0.00171 0.00029 0.00482
O9 -0.00151 0.00249 0.00482
O10 -0.00095 -0.00178 0.00099
O11 0.00278 -0.00006 0.00252
O12 0.00027 0.00172 0.00173
O13 -0.00248 -0.00090 0.00071
O14 -0.00002 -0.00139 -0.00134
O15 -0.00162 -0.01654 0.04344
O16 -0.00001 0.00012 -0.00100
O17 -0.00012 -0.00170 -0.00528
O18 -0.02474 0.01135 -0.00175
O19 0.00080 -0.00064 -0.00210
O20 0.00071 -0.00044 -0.00294
O21 0.03305 -0.06784 -0.36104
O22 0.00017 -0.00207 -0.00385
O23 0.00173 -0.00088 -0.00278
O24 -0.00036 0.00353 -0.00533
O25 -0.00015 -0.00033 0.00010
O26 0.00015 -0.00048 0.00444
O27 0.00052 0.00108 -0.00091
O28 -0.00032 -0.00249 0.00135
O29 0.00342 -0.00184 0.01051
O30 -0.00756 0.00723 0.00197
O31 0.00062 0.00308 -0.00147
O32 0.00108 -0.00327 -0.00181
O33 -0.00093 0.00123 0.00260
O34 -0.00280 -0.00198 0.00387
O35 -0.00069 0.00022 -0.00213
O36 0.00181 0.00182 0.00266
Se1 -0.00092 -0.00232 -0.00559
Se2 0.00227 -0.00165 -0.00404
Se3 -0.00090 -0.00151 -0.00199
Se4 0.00361 0.00229 -0.00661
Se5 -0.00196 -0.00460 0.00568
Se6 0.00130 0.08615 0.30227
Se7 -0.00014 0.00435 0.00260
Se8 0.00330 0.00542 0.00019
Se9 -0.00035 -0.00277 -0.00038
Se10 0.00383 -0.00275 0.00038
Se11 0.00005 0.00012 -0.00952
Se12 -0.00029 0.00224 0.00073
Sr1 -0.00045 -0.00023 -0.00251
Sr2 0.00032 0.00011 0.00262
Sr3 0.00692 0.00178 -0.00488
Sr4 0.00000 0.00145 -0.00052
Ba1 -0.00229 -0.00161 0.00121
Ba2 0.00046 -0.00058 -0.00223
Ba3 -0.00432 0.00079 0.00570
Ba4 0.00066 -0.00534 0.00234
Ba5 -0.00022 -0.00213 -0.00381
Ba6 -0.00147 -0.00161 0.00300
Pb1 -0.00778 0.00297 -0.00976
Pb2 0.00010 -0.00909 0.01045

O21 moved by 0.00063 0.00456 -0.01428; energy -160025.172975
O1 -0.00011 0.00202 -0.00540
O2 0.00035 -0.00099 -0.00039
O3 -0.00068 0.00278 -0.00181
O4 0.00091 0.00607 -0.00716
O5 -0.00096 0.00236 0.00131
O6 0.00023 -0.00145 -0.00092
O7 -0.00062 -0.00081 -0.00269
O8 -0.00177 0.00052 -0.00380
O9 0.00054 -0.00098 -0.00143
O10 0.00092 0.00176 -0.00133
O11 0.00166 -0.00189 -0.00339
O12 0.00009 -0.00138 -0.00138
O13 -0.00035 0.00270 -0.00062
O14 0.00030 0.00143 0.00169
O15 0.00183 0.01378 -0.04133
O16 -0.00026 0.00060 0.00148
O17 0.00098 -0.00050 -0.00038
O18 0.02336 -0.01029 0.00224
O19 -0.00144 0.00108 0.00351
O20 0.00005 0.00033 0.00156
O21 -0.03111 0.05756 0.34048
O22 -0.00071 0.00101 0.00455
O23 0.00304 -0.00163 0.00227
O24 0.00066 -0.00173 0.00527
O25 -0.00361 0.00235 0.00158
O26 0.00017 -0.00023 -0.00472
O27 0.00029 -0.00309 0.00197
O28 0.00003 -0.00215 0.00154
O29 -0.00368 0.00248 -0.01101
O30 0.00654 -0.00619 -0.00184
O31 -0.00145 -0.00339 0.00033
O32 0.00008 0.00264 0.00086
O33 0.00086 -0.00218 -0.00335
O34 0.00109 0.00177 -0.00329
O35 0.00345 -0.00139 -0.00004
O36 -0.00106 -0.00339 -0.00164
Se1 -0.00211 0.00192 0.00484
Se2 0.00070 -0.00083 0.00254
Se3 0.00036 -0.00128 -0.00237
Se4 0.00075 -0.00188 0.00372
Se5 -0.00303 0.00325 -0.00733
Se6 -0.00207 -0.07431 -0.28384
Se7 -0.00075 0.00175 -0.00131
Se8 -0.00059 -0.00598 0.00173
Se9 -0.00141 0.00532 0.00139
Se10 -0.00403 0.00475 0.00023
Se11 0.00018 -0.00383 0.01108
Se12 0.00279 -0.00137 -0.00279
Sr1 0.00045 0.00005 0.00219
Sr2 -0.00079 -0.00059 -0.00192
Sr3 -0.00660 -0.00214 0.00546
Sr4 0.00058 -0.00243 0.00222
Ba1 0.00254 0.00320 -0.00169
Ba2 0.00025 -0.00028 0.00325
Ba3 0.00444 0.00047 -0.00720
Ba4 -0.00085 0.00465 -0.00271
Ba5 -0.00020 0.00226 0.00400
Ba6 0.00179 0.00243 -0.00391
Pb1 0.00773 -0.00339 0.01010
Pb2 0.00021 0.00866 -0.01039

O22 moved by 0.01500 0.00000 0.00000; energy -160025.174779
O1 -0.00122 -0.00009 0.00011
O2 -0.00089 0.00105 0.00089
O3 -0.00060 0.00177 -0.00041
O4 -0.00018 0.00167 -0.00093
O5 -0.00136 0.00125 0.00183
O6 0.00121 -0.00028 0.00193
O7 -0.00082 0.00080 -0.00066
O8 0.00005 0.00034 0.00001
O9 0.00233 0.00143 0.00015
O10 0.00047 -0.00121 -0.00148
O11 0.00049 -0.00113 -0.00028
O12 -0.00105 0.00159 -0.00263
O13 -0.00034 0.00077 0.00012
O14 0.00663 -0.00086 0.00179
O15 0.00000 0.00019 -0.00106
O16 -0.00164 0.00070 0.00077
O17 0.00540 -0.00051 -0.00288
O18 -0.00056 0.00428 -0.00152
O19 -0.00042 -0.00085 0.00118
O20 0.00106 -0.00145 -0.00078
O21 -0.00028 0.00037 0.00152
O22 -0.07077 -0.03324 0.01562
O23 0.00350 -0.00162 0.00010
O24 0.00134 -0.00273 0.00039
O25 -0.01487 -0.03815 0.01263
O26 -0.00090 -0.00038 -0.00077
O27 0.00051 0.00385 -0.00202
O28 0.00127 -0.00182 0.00112
O29 -0.00046 0.00078 0.00150
O30 -0.00216 0.00027 0.00039
O31 0.00036 0.00021 -0.00043
O32 -0.00972 -0.00413 -0.00688
O33 -0.00022 -0.00047 -0.00150
O34 -0.00039 0.00004 0.00008
O35 0.00245 -0.00097 -0.00040
O36 0.00075 -0.00076 0.00066
Se1 -0.00060 -0.00209 0.00163
Se2 -0.00018 -0.00068 0.00012
Se3 0.00369 -0.00145 -0.00345
Se4 0.00152 0.00039 -0.00082
Se5 -0.00219 0.00173 -0.00215
Se6 0.00296 -0.00271 0.00018
Se7 -0.00568 0.00346 0.00200
Se8 0.00067 0.00067 0.00160
Se9 -0.00195 0.00112 0.00052
Se10 0.00131 0.00006 0.00180
Se11 0.00105 -0.00195 0.00028
Se12 0.07654 0.07071 -0.02594
Sr1 -0.00070 -0.00042 0.00140
Sr2 -0.00303 -0.00205 -0.00097
Sr3 -0.00121 -0.00044 0.00087
Sr4 0.00019 0.00033 -0.00150
Ba1 0.00859 -0.00036 0.00467
Ba2 -0.00034 -0.00092 0.00060
Ba3 -0.00275 -0.00091 -0.00200
Ba4 -0.00460 0.00044 0.00253
Ba5 0.00041 0.00017 0.00079
Ba6 0.00514 0.00121 -0.00083
Pb1 0.00114 0.00004 0.00073
Pb2 0.00104 0.00292 -0.00023

O22 moved by -0.01500 0.00000 0.00000; energy -160025.174780
O1 -0.00215 0.00046 0.00160
O2 0.00213 -0.00229 -0.00188
O3 -0.00139 0.00184 0.00008
O4 0.00009 0.00198 -0.00080
O5 0.00016 0.00161 0.00182
O6 -0.00241 -0.00112 -0.00106
O7 0.00018 0.00031 0.00248
O8 -0.00014 0.00047 0.00103
O9 -0.00331 0.00007 0.00330
O10 -0.00049 0.00125 0.00118
O11 0.00394 -0.00085 -0.00057
O12 0.00143 -0.00128 0.00302
O13 -0.00249 0.00104 -0.00001
O14 -0.00637 0.00091 -0.00149
O15 0.00024 -0.00287 0.00144
O16 0.00137 0.00000 -0.00026
O17 -0.00449 -0.00166 -0.00285
O18 -0.00063 -0.00344 0.00217
O19 -0.00020 0.00129 0.00029
O20 -0.00030 0.00138 -0.00055
O21 0.00106 -0.00092 0.00024
O22 0.07165 0.03331 -0.01643
O23 0.00132 -0.00089 -0.00060
O24 -0.00099 0.00452 -0.00049
O25 0.01105 0.04047 -0.01113
O26 0.00122 -0.00033 0.00053
O27 0.00031 -0.00593 0.00309
O28 -0.00159 -0.00277 0.00173
O29 0.00028 -0.00019 -0.00190
O30 0.00108 0.00083 -0.00027
O31 -0.00120 -0.00056 -0.00079
O32 0.01084 0.00342 0.00622
O33 0.00014 -0.00049 0.00077
O34 -0.00138 -0.00023 0.00048
O35 0.00031 -0.00021 -0.00180
O36 0.00004 -0.00077 0.00036
Se1 -0.00242 0.00173 -0.00244
Se2 0.00315 -0.00180 -0.00169
Se3 -0.00422 -0.00134 -0.00093
Se4 0.00288 0.00000 -0.00207
Se5 -0.00290 -0.00309 0.00046
Se6 -0.00216 0.00527 -0.00321
Se7 0.00483 0.00255 -0.00060
Se8 0.00202 -0.00129 0.00027
Se9 0.00017 0.00139 0.00056
Se10 -0.00153 0.00195 -0.00118
Se11 -0.00082 -0.00177 0.00122
Se12 -0.07525 -0.07122 0.02456
Sr1 0.00076 0.00029 -0.00178
Sr2 0.00261 0.00160 0.00170
Sr3 0.00150 0.00012 -0.00035
Sr4 0.00031 -0.00131 0.00321
Ba1 -0.00807 0.00181 -0.00477
Ba2 0.00106 0.00004 0.00039
Ba3 0.00288 0.00218 0.00060
Ba4 0.00397 -0.00103 -0.00271
Ba5 -0.00084 -0.00007 -0.00064
Ba6 -0.00535 -0.00097 0.00047
Pb1 -0.00109 -0.00043 -0.00041
Pb2 -0.00078 -0.00299 0.00039

O22 moved by -0.00214 0.01485 -0.00001; energy -160025.172888
O1 -0.00127 -0.00189 0.00075
O2 0.00199 -0.00242 0.00142
O3 -0.00130 0.00250 -0.00191
O4 -0.00010 0.00119 -0.00148
O5 -0.00015 0.00288 0.00389
O6 -0.00121 -0.00140 -0.00277
O7 -0.00089 0.00038 -0.00397
O8 -0.00015 0.00061 -0.00012
O9 -0.00275 -0.00019 -0.00008
O10 0.00003 0.00011 0.00018
O11 0.00320 -0.00075 -0.00303
O12 0.00179 -0.00038 -0.00288
O13 -0.00175 0.00229 0.00062
O14 -0.00031 -0.00268 0.00064
O15 0.00301 0.00757 -0.00178
O16 0.00021 0.00223 0.00244
O17 0.00054 -0.00397 -0.00069
O18 0.00331 0.00192 -0.00069
O19 -0.00080 0.00229 -0.00021
O20 -0.00036 0.00086 0.00249
O21 0.00176 0.00921 0.00234
O22 -0.02505 -0.33338 0.15473
O23 0.00069 0.00178 -0.00014
O24 -0.00328 0.00727 -0.00069
O25 -0.03111 0.03060 -0.01009
O26 0.00156 0.00028 0.00155
O27 0.00200 0.00995 -0.00468
O28 0.00074 -0.00555 0.00192
O29 0.00061 -0.00128 0.00156
O30 -0.00325 0.00409 -0.00053
O31 -0.00104 0.00106 -0.00064
O32 -0.00233 -0.02185 -0.02316
O33 -0.00020 -0.00014 -0.00263
O34 -0.00201 0.00018 0.00117
O35 -0.00118 0.00155 -0.00287
O36 0.00041 0.00131 0.00004
Se1 -0.00283 -0.00004 0.00491
Se2 0.00202 -0.00161 0.00188
Se3 -0.00172 -0.00088 -0.00573
Se4 0.00229 0.00145 -0.00162
Se5 -0.00147 -0.00792 0.00109
Se6 -0.00572 -0.00750 -0.00091
Se7 -0.00041 0.00883 -0.00152
Se8 0.00137 -0.00248 -0.00146
Se9 0.00076 -0.00091 0.00122
Se10 0.00335 -0.00365 0.00380
Se11 -0.00036 -0.00146 0.00017
Se12 0.05970 0.30881 -0.11417
Sr1 -0.00328 -0.00135 0.00555
Sr2 -0.00406 -0.00369 -0.00260
Sr3 -0.00070 -0.00133 0.00224
Sr4 0.00528 0.00322 0.00674
Ba1 0.00363 0.00593 0.00456
Ba2 -0.00040 -0.00081 0.00058
Ba3 -0.00218 -0.00143 -0.00373
Ba4 -0.00388 0.01013 -0.00140
Ba5 0.00030 -0.00055 0.00115
Ba6 0.00179 0.00015 -0.01076
Pb1 0.00109 -0.00257 0.00207
Pb2 0.00406 -0.01656 -0.00279

O22 moved by 0.00214 -0.01485 0.00001; energy -160025.173007
O1 -0.00206 0.00225 0.00095
O2 -0.00074 0.00109 -0.00245
O3 -0.00069 0.00114 0.00154
O4 0.00001 0.00246 -0.00027
O5 -0.00105 -0.00004 -0.00027
O6 0.00000 -0.00001 0.00360
O7 0.00024 0.00073 0.00571
O8 0.00007 0.00020 0.00115
O9 0.00176 0.00172 0.00345
O10 -0.00005 -0.00014 -0.00051
O11 0.00124 -0.00120 0.00214
O12 -0.00141 0.00077 0.00316
O13 -0.00107 -0.00048 -0.00051
O14 0.00060 0.00272 -0.00028
O15 -0.00281 -0.01031 0.00220
O16 -0.00047 -0.00158 -0.00188
O17 0.00030 0.00174 -0.00492
O18 -0.00457 -0.00103 0.00136
O19 0.00018 -0.00182 0.00171
O20 0.00110 -0.00099 -0.00378
O21 -0.00102 -0.00984 -0.00053
O22 0.02071 0.31073 -0.13997
O23 0.00413 -0.00429 -0.00035
O24 0.00369 -0.00548 0.00062
O25 0.02686 -0.02771 0.01131
O26 -0.00127 -0.00099 -0.00182
O27 -0.00114 -0.01189 0.00569
O28 -0.00102 0.00085 0.00098
O29 -0.00082 0.00187 -0.00195
O30 0.00215 -0.00299 0.00065
O31 0.00019 -0.00140 -0.00059
O32 0.00340 0.02061 0.02201
O33 0.00012 -0.00082 0.00184
O34 0.00027 -0.00035 -0.00061
O35 0.00390 -0.00269 0.00062
O36 0.00037 -0.00282 0.00096
Se1 -0.00020 -0.00040 -0.00563
Se2 0.00095 -0.00087 -0.00335
Se3 0.00115 -0.00176 0.00137
Se4 0.00209 -0.00107 -0.00127
Se5 -0.00362 0.00657 -0.00283
Se6 0.00657 0.01006 -0.00222
Se7 -0.00047 -0.00268 0.00275
Se8 0.00132 0.00192 0.00330
Se9 -0.00251 0.00341 -0.00014
Se10 -0.00355 0.00566 -0.00314
Se11 0.00060 -0.00225 0.00135
Se12 -0.05274 -0.28634 0.09885
Sr1 0.00328 0.00119 -0.00584
Sr2 0.00358 0.00326 0.00325
Sr3 0.00099 0.00099 -0.00172
Sr4 -0.00471 -0.00412 -0.00502
Ba1 -0.00330 -0.00446 -0.00497
Ba2 0.00111 -0.00005 0.00045
Ba3 0.00231 0.00263 0.00230
Ba4 0.00351 -0.01084 0.00108
Ba5 -0.00073 0.00066 -0.00094
Ba6 -0.00195 -0.00001 0.01025
Pb1 -0.00105 0.00217 -0.00174
Pb2 -0.00377 0.01633 0.00287

O22 moved by -0.00063 -0.00456 0.01428; energy -160025.173407
O1 -0.00353 0.00153 0.00301
O2 -0.00013 0.00361 -0.00113
O3 -0.00087 -0.00026 0.00269
O4 -0.00003 0.00088 0.00111
O5 -0.00029 0.00234 0.00319
O6 0.00005 -0.00005 0.00510
O7 0.00066 -0.00010 0.00904
O8 0.00000 0.00083 0.00265
O9 0.00271 0.00078 0.00567
O10 -0.00022 0.00118 0.00042
O11 0.00171 -0.00243 0.00304
O12 -0.00292 -0.00308 0.00820
O13 -0.00151 0.00047 -0.00004
O14 0.00017 0.00093 -0.00206
O15 -0.00221 -0.00842 0.00120
O16 0.00028 0.00186 -0.00273
O17 -0.00030 -0.00007 -0.00869
O18 -0.00285 -0.00249 -0.00002
O19 0.00017 -0.00280 0.00020
O20 0.00076 0.00056 -0.00336
O21 0.00001 -0.00513 -0.00444
O22 0.02660 0.23646 -0.18887
O23 0.00337 -0.00259 -0.00097
O24 0.00149 -0.00139 -0.00265
O25 0.02097 -0.01726 -0.00215
O26 -0.00010 -0.00010 0.00127
O27 -0.00092 -0.00734 0.00252
O28 -0.00138 -0.00101 0.00007
O29 0.00122 0.00268 0.00203
O30 0.00022 0.00079 0.00033
O31 -0.00001 -0.00074 -0.00086
O32 -0.00926 -0.02442 0.03773
O33 -0.00005 -0.00077 0.00198
O34 -0.00180 -0.00015 0.00073
O35 0.00285 -0.00223 0.00003
O36 0.00045 -0.00176 0.00114
Se1 -0.00001 0.00398 -0.00911
Se2 0.00090 -0.00035 -0.00581
Se3 0.00001 -0.00678 -0.00032
Se4 0.00365 -0.00046 -0.00318
Se5 -0.00372 0.00229 0.00053
Se6 0.00427 0.00907 0.00332
Se7 0.00071 0.00223 0.00689
Se8 0.00192 -0.00009 0.00233
Se9 -0.00184 0.00276 -0.00002
Se10 -0.00081 0.00330 -0.00228
Se11 0.00034 -0.00198 -0.00173
Se12 -0.04331 -0.18798 0.13140
Sr1 0.00490 0.00360 -0.00774
Sr2 0.00174 0.00115 0.00350
Sr3 0.00070 0.00145 -0.00168
Sr4 -0.00689 -0.00063 -0.00532
Ba1 -0.00024 -0.00121 0.00401
Ba2 0.00025 -0.00130 -0.00155
Ba3 0.00077 0.00078 0.00241
Ba4 0.00531 -0.00588 0.00494
Ba5 -0.00038 -0.00047 -0.00272
Ba6 -0.00040 -0.00536 0.00665
Pb1 -0.00067 0.00137 -0.00330
Pb2 -0.00250 0.01021 0.00341

O22 moved by 0.00063 0.00456 -0.01428; energy -160025.173332
O1 0.00020 -0.00120 -0.00129
O2 0.00139 -0.00484 0.00015
O3 -0.00111 0.00388 -0.00302
O4 -0.00007 0.00274 -0.00284
O5 -0.00091 0.00052 0.00046
O6 -0.00123 -0.00133 -0.00423
O7 -0.00133 0.00121 -0.00726
O8 -0.00008 -0.00002 -0.00160
O9 -0.00363 0.00074 -0.00225
O10 0.00020 -0.00117 -0.00075
O11 0.00273 0.00043 -0.00391
O12 0.00323 0.00339 -0.00774
O13 -0.00131 0.00134 0.00014
O14 0.00010 -0.00090 0.00240
O15 0.00242 0.00569 -0.00081
O16 -0.00054 -0.00114 0.00323
O17 0.00110 -0.00213 0.00299
O18 0.00162 0.00334 0.00064
O19 -0.00078 0.00322 0.00125
O20 0.00000 -0.00066 0.00204
O21 0.00076 0.00461 0.00617
O22 -0.03020 -0.25441 0.19666
O23 0.00144 0.00008 0.00046
O24 -0.00114 0.00324 0.00252
O25 -0.02474 0.01937 0.00398
O26 0.00042 -0.00061 -0.00150
O27 0.00175 0.00530 -0.00143
O28 0.00109 -0.00367 0.00284
O29 -0.00140 -0.00208 -0.00239
O30 -0.00131 0.00032 -0.00021
O31 -0.00084 0.00040 -0.00036
O32 0.01088 0.02494 -0.04018
O33 -0.00003 -0.00016 -0.00270
O34 0.00003 -0.00005 -0.00015
O35 -0.00010 0.00106 -0.00223
O36 0.00033 0.00024 -0.00011
Se1 -0.00302 -0.00430 0.00832
Se2 0.00205 -0.00212 0.00426
Se3 -0.00054 0.00397 -0.00406
Se4 0.00073 0.00086 0.00026
Se5 -0.00138 -0.00368 -0.00218
Se6 -0.00345 -0.00648 -0.00630
Se7 -0.00154 0.00391 -0.00561
Se8 0.00078 -0.00050 -0.00046
Se9 0.00008 -0.00025 0.00108
Se10 0.00060 -0.00130 0.00289
Se11 -0.00011 -0.00173 0.00321
Se12 0.04802 0.20469 -0.13982
Sr1 -0.00493 -0.00379 0.00741
Sr2 -0.00219 -0.00157 -0.00278
Sr3 -0.00041 -0.00177 0.00221
Sr4 0.00750 -0.00030 0.00697
Ba1 0.00094 0.00264 -0.00396
Ba2 0.00046 0.00041 0.00255
Ba3 -0.00067 0.00043 -0.00384
Ba4 -0.00555 0.00515 -0.00520
Ba5 -0.00003 0.00055 0.00288
Ba6 0.00026 0.00554 -0.00720
Pb1 0.00072 -0.00174 0.00363
Pb2 0.00276 -0.01033 -0.00325

O23 moved by 0.01500 0.00000 0.00000; energy -160025.172593
O1 -0.00309 0.00036 0.00052
O2 -0.00173 -0.00190 -0.00009
O3 -0.00159 0.00223 -0.00030
O4 0.00173 0.00146 -0.00014
O5 -0.00076 0.00196 0.00086
O6 -0.00149 -0.00127 -0.00059
O7 0.00050 0.00015 -0.00008
O8 -0.00196 0.00080 0.00026
O9 -0.00237 0.00076 0.00075
O10 0.00105 -0.00285 0.00077
O11 0.00554 -0.00215 -0.00176
O12 0.00126 -0.00002 0.00007
O13 0.00565 -0.00556 0.00736
O14 -0.00169 0.00117 0.00043
O15 0.00573 -0.00108 0.00112
O16 0.00166 0.00608 -0.00138
O17 -0.00015 -0.00464 -0.00268
O18 0.01132 0.00642 0.00212
O19 -0.00063 -0.01431 -0.03148
O20 0.00294 -0.00110 -0.00199
O21 0.00731 -0.00120 0.00019
O22 0.00084 -0.00208 0.00089
O23 -0.36050 0.12664 0.01701
O24 -0.01373 -0.02799 0.01131
O25 -0.00133 0.00080 0.00101
O26 0.00315 0.00019 -0.00080
O27 -0.00108 -0.00012 -0.00017
O28 -0.00125 -0.00476 0.00143
O29 0.00281 0.00163 -0.00247
O30 -0.00173 0.00242 0.00244
O31 0.00585 -0.00596 -0.01132
O32 0.00084 -0.00087 -0.00028
O33 -0.00071 -0.00050 -0.00022
O34 -0.00264 0.00099 -0.00045
O35 0.00493 -0.00214 -0.00176
O36 0.00095 -0.00043 -0.00151
Se1 -0.00439 0.00046 -0.00003
Se2 0.00207 -0.00103 0.00017
Se3 0.00109 -0.00262 -0.00022
Se4 0.00330 -0.00101 -0.00104
Se5 0.35306 -0.08722 0.00427
Se6 -0.01162 0.00378 0.00064
Se7 0.00245 0.00650 0.00010
Se8 -0.00523 0.00375 0.00074
Se9 -0.00198 0.00321 0.00649
Se10 0.00401 -0.00062 0.00088
Se11 -0.00189 -0.00048 0.00174
Se12 0.00119 0.00223 -0.00169
Sr1 0.00054 0.00067 0.00055
Sr2 0.00421 0.00896 0.00078
Sr3 0.00449 -0.00460 -0.00906
Sr4 -0.00005 -0.00044 0.00075
Ba1 -0.00124 0.00860 0.00245
Ba2 0.00235 0.00023 0.00026
Ba3 0.00203 -0.00522 0.00261
Ba4 -0.00040 -0.00029 -0.00009
Ba5 -0.00167 0.00000 0.00019
Ba6 -0.00405 0.00152 -0.00533
Pb1 -0.00616 -0.00587 0.00772
Pb2 -0.00775 -0.00364 -0.00194

O23 moved by -0.01500 0.00000 0.00000; energy -160025.172376
O1 -0.00025 -0.00001 0.00119
O2 0.00299 0.00067 -0.00090
O3 -0.00040 0.00141 -0.00005
O4 -0.00184 0.00219 -0.00161
O5 -0.00043 0.00089 0.00277
O6 0.00028 -0.00011 0.00144
O7 -0.00115 0.00097 0.00186
O8 0.00189 -0.00001 0.00077
O9 0.00140 0.00076 0.00265
O10 -0.00107 0.00286 -0.00109
O11 -0.00113 0.00018 0.00089
O12 -0.00089 0.00036 0.00029
O13 -0.00855 0.00735 -0.00721
O14 0.00196 -0.00112 -0.00009
O15 -0.00549 -0.00155 -0.00071
O16 -0.00186 -0.00535 0.00188
O17 0.00101 0.00250 -0.00297
O18 -0.01251 -0.00545 -0.00145
O19 0.00011 0.01502 0.03360
O20 -0.00221 0.00099 0.00069
O21 -0.00662 0.00070 0.00157
O22 -0.00134 0.00108 -0.00023
O23 0.39430 -0.14348 -0.01865
O24 0.01451 0.03025 -0.01165
O25 -0.00236 0.00109 0.00066
O26 -0.00283 -0.00091 0.00055
O27 0.00195 -0.00184 0.00127
O28 0.00096 0.00015 0.00146
O29 -0.00300 -0.00105 0.00207
O30 0.00071 -0.00134 -0.00234
O31 -0.00671 0.00556 0.01004
O32 0.00033 0.00020 -0.00073
O33 0.00065 -0.00041 -0.00048
O34 0.00088 -0.00120 0.00102
O35 -0.00218 0.00097 -0.00047
O36 -0.00017 -0.00109 0.00253
Se1 0.00137 -0.00085 -0.00073
Se2 0.00090 -0.00147 -0.00169
Se3 -0.00164 -0.00019 -0.00414
Se4 0.00109 0.00141 -0.00186
Se5 -0.38808 0.09921 -0.00515
Se6 0.01247 -0.00135 -0.00373
Se7 -0.00334 -0.00045 0.00120
Se8 0.00794 -0.00433 0.00110
Se9 0.00023 -0.00074 -0.00546
Se10 -0.00432 0.00262 -0.00034
Se11 0.00212 -0.00324 -0.00022
Se12 0.00122 -0.00137 -0.00031
Sr1 -0.00053 -0.00086 -0.00088
Sr2 -0.00456 -0.00951 -0.00009
Sr3 -0.00409 0.00436 0.00980
Sr4 0.00063 -0.00051 0.00097
Ba1 0.00149 -0.00711 -0.00297
Ba2 -0.00163 -0.00110 0.00075
Ba3 -0.00176 0.00664 -0.00424
Ba4 0.00023 -0.00044 -0.00030
Ba5 0.00123 0.00009 -0.00003
Ba6 0.00383 -0.00120 0.00504
Pb1 0.00623 0.00554 -0.00743
Pb2 0.00803 0.00360 0.00211

O23 moved by -0.00214 0.01485 -0.00001; energy -160025.173807
O1 -0.00109 0.00068 0.00088
O2 0.00184 0.00205 -0.00229
O3 -0.00088 0.00223 0.00043
O4 -0.00017 0.00146 -0.00065
O5 -0.00029 0.00012 -0.00029
O6 -0.00094 0.00029 0.00132
O7 -0.00050 0.00142 0.00202
O8 0.00045 -0.00054 0.00036
O9 0.00028 0.00234 0.00356
O10 -0.00067 0.00263 -0.00134
O11 0.00025 -0.00016 0.00062
O12 -0.00010 0.00155 0.00017
O13 -0.00878 0.00382 -0.00714
O14 -0.00062 0.00182 0.00030
O15 -0.00152 -0.00408 0.00024
O16 0.00569 0.00260 -0.00215
O17 -0.00001 0.00580 -0.00142
O18 0.00345 0.00084 0.00085
O19 -0.02236 0.00187 0.01961
O20 -0.00229 0.00068 -0.00111
O21 0.00008 -0.00213 0.00078
O22 -0.00078 0.00268 -0.00019
O23 0.19384 -0.17340 -0.00504
O24 -0.03763 0.02642 -0.01272
O25 -0.00229 0.00217 0.00100
O26 -0.00095 -0.00195 -0.00025
O27 0.00264 -0.00162 0.00578
O28 0.00006 0.00077 0.00210
O29 -0.00013 0.00090 -0.00191
O30 0.00130 -0.00186 -0.00027
O31 -0.00544 0.00094 0.00815
O32 0.00070 0.00110 0.00004
O33 0.00042 -0.00029 0.00136
O34 -0.00074 -0.00053 -0.00083
O35 -0.00034 0.00067 0.00024
O36 0.00007 -0.00306 0.00144
Se1 -0.00027 -0.00170 -0.00095
Se2 0.00187 -0.00247 -0.00230
Se3 -0.00084 -0.00410 0.00136
Se4 0.00173 -0.00031 -0.00108
Se5 -0.13871 0.10229 -0.00134
Se6 0.00114 0.00482 -0.00160
Se7 -0.00043 -0.00213 -0.00074
Se8 0.00575 -0.00245 0.00218
Se9 -0.00017 0.00111 -0.00507
Se10 -0.00315 0.00609 -0.00385
Se11 0.00108 -0.00071 0.00220
Se12 0.00089 -0.00342 -0.00072
Sr1 -0.00002 -0.00175 -0.00165
Sr2 0.00011 0.01252 0.00166
Sr3 -0.00085 0.00871 0.00394
Sr4 0.00039 -0.00179 0.00033
Ba1 0.00150 -0.00653 -0.00309
Ba2 -0.00002 -0.00037 0.00223
Ba3 0.00051 0.01004 -0.00471
Ba4 0.00003 -0.00358 -0.00048
Ba5 -0.00023 0.00007 0.00005
Ba6 0.00273 0.00014 0.00390
Pb1 0.00302 0.00553 -0.00342
Pb2 0.00137 0.00175 -0.00054

O23 moved by 0.00214 -0.01485 0.00001; energy -160025.173857
O1 -0.00225 -0.00034 0.00081
O2 -0.00063 -0.00333 0.00135
O3 -0.00111 0.00138 -0.00080
O4 0.00007 0.00220 -0.00111
O5 -0.00091 0.00276 0.00397
O6 -0.00026 -0.00170 -0.00049
O7 -0.00015 -0.00033 -0.00027
O8 -0.00053 0.00136 0.00065
O9 -0.00127 -0.00086 -0.00016
O10 0.00066 -0.00266 0.00103
O11 0.00420 -0.00182 -0.00151
O12 0.00047 -0.00124 0.00019
O13 0.00604 -0.00202 0.00738
O14 0.00092 -0.00181 0.00003
O15 0.00180 0.00149 0.00011
O16 -0.00603 -0.00190 0.00270
O17 0.00089 -0.00815 -0.00427
O18 -0.00463 0.00001 -0.00021
O19 0.02137 -0.00161 -0.01804
O20 0.00309 -0.00078 -0.00019
O21 0.00072 0.00161 0.00103
O22 0.00025 -0.00374 0.00087
O23 -0.18085 0.17158 0.00494
O24 0.03673 -0.02381 0.01217
O25 -0.00143 -0.00026 0.00066
O26 0.00126 0.00125 -0.00001
O27 -0.00185 -0.00033 -0.00483
O28 -0.00034 -0.00544 0.00075
O29 -0.00007 -0.00032 0.00152
O30 -0.00240 0.00300 0.00041
O31 0.00467 -0.00128 -0.00949
O32 0.00047 -0.00180 -0.00105
O33 -0.00050 -0.00063 -0.00211
O34 -0.00101 0.00035 0.00140
O35 0.00311 -0.00185 -0.00246
O36 0.00071 0.00156 -0.00044
Se1 -0.00278 0.00135 0.00021
Se2 0.00109 0.00000 0.00080
Se3 0.00033 0.00132 -0.00577
Se4 0.00266 0.00071 -0.00180
Se5 0.12655 -0.10259 -0.00008
Se6 -0.00039 -0.00231 -0.00145
Se7 -0.00049 0.00828 0.00210
Se8 -0.00309 0.00186 -0.00035
Se9 -0.00161 0.00138 0.00618
Se10 0.00296 -0.00421 0.00455
Se11 -0.00085 -0.00303 -0.00068
Se12 0.00157 0.00434 -0.00128
Sr1 0.00003 0.00159 0.00136
Sr2 -0.00032 -0.01510 -0.00118
Sr3 0.00120 -0.00914 -0.00334
Sr4 0.00019 0.00085 0.00140
Ba1 -0.00126 0.00818 0.00256
Ba2 0.00073 -0.00050 -0.00125
Ba3 -0.00023 -0.00876 0.00306
Ba4 -0.00022 0.00292 0.00008
Ba5 -0.00020 0.00003 0.00012
Ba6 -0.00296 0.00023 -0.00426
Pb1 -0.00300 -0.00599 0.00382
Pb2 -0.00114 -0.00197 0.00067

O23 moved by -0.00063 -0.00456 0.01428; energy -160025.174662
O1 -0.00159 0.00006 0.00220
O2 0.00079 -0.00135 -0.00033
O3 -0.00124 0.00234 0.00090
O4 0.00104 -0.00025 0.00258
O5 -0.00050 0.00113 0.00302
O6 -0.00128 -0.00048 0.00093
O7 -0.00030 0.00121 0.00213
O8 -0.00080 0.00037 0.00457
O9 -0.00076 0.00238 0.00211
O10 0.00073 -0.00256 0.00087
O11 0.00118 0.00006 0.00032
O12 0.00025 0.00030 0.00027
O13 0.00724 -0.00545 0.00461
O14 0.00089 -0.00210 -0.00013
O15 0.00145 0.00042 -0.00164
O16 -0.00482 -0.00218 -0.00019
O17 0.00059 -0.00295 -0.00424
O18 -0.00100 0.00084 -0.00290
O19 -0.03468 0.01449 0.00097
O20 0.00131 -0.00073 -0.00323
O21 -0.00036 -0.00052 -0.00182
O22 0.00014 -0.00123 -0.00019
O23 -0.00717 0.03747 -0.07960
O24 0.02452 -0.01318 -0.00267
O25 -0.00162 0.00087 0.00042
O26 -0.00026 -0.00069 0.00163
O27 0.00141 0.00135 0.00006
O28 -0.00011 -0.00287 0.00135
O29 -0.00190 -0.00106 0.00498
O30 0.00203 0.00103 -0.00072
O31 -0.00351 0.00349 0.00126
O32 0.00068 -0.00069 -0.00064
O33 0.00151 0.00163 0.00317
O34 -0.00063 -0.00275 0.00354
O35 0.00007 0.00000 -0.00064
O36 -0.00016 -0.00002 0.00211
Se1 -0.00097 -0.00113 -0.00103
Se2 0.00200 -0.00209 -0.00195
Se3 -0.00071 0.00054 -0.00384
Se4 0.00257 0.00208 -0.00580
Se5 0.02342 -0.02754 0.05169
Se6 -0.00023 0.00027 0.00264
Se7 -0.00119 0.00526 0.00163
Se8 -0.00296 0.00305 0.00278
Se9 0.00010 -0.00024 -0.00145
Se10 -0.00549 -0.00159 0.00051
Se11 0.00043 -0.00103 -0.00409
Se12 0.00098 0.00090 -0.00052
Sr1 0.00014 -0.00125 -0.00138
Sr2 -0.00038 -0.00282 0.00655
Sr3 -0.00139 -0.00144 0.00479
Sr4 0.00033 -0.00031 -0.00015
Ba1 0.00003 0.00027 0.00239
Ba2 0.00094 0.00097 -0.00286
Ba3 -0.00077 -0.00358 0.00843
Ba4 -0.00010 0.00067 0.00130
Ba5 -0.00081 0.00031 -0.00205
Ba6 -0.00155 0.00111 -0.00271
Pb1 0.00222 0.00102 -0.00313
Pb2 0.00020 -0.00180 0.00313

O23 moved by 0.00063 0.00456 -0.01428; energy -160025.174661
O1 -0.00178 0.00030 -0.00051
O2 0.00046 0.00008 -0.00065
O3 -0.00076 0.00130 -0.00125
O4 -0.00111 0.00389 -0.00432
O5 -0.00070 0.00174 0.00063
O6 0.00008 -0.00093 -0.00011
O7 -0.00035 -0.00012 -0.00038
O8 0.00070 0.00045 -0.00354
O9 -0.00023 -0.00087 0.00126
O10 -0.00074 0.00255 -0.00118
O11 0.00329 -0.00204 -0.00121
O12 0.00013 0.00002 0.00008
O13 -0.00995 0.00719 -0.00446
O14 -0.00065 0.00216 0.00048
O15 -0.00116 -0.00302 0.00199
O16 0.00450 0.00286 0.00069
O17 0.00026 0.00073 -0.00142
O18 -0.00020 0.00004 0.00355
O19 0.03369 -0.01367 0.00046
O20 -0.00055 0.00063 0.00190
O21 0.00121 0.00000 0.00364
O22 -0.00065 0.00018 0.00087
O23 0.00927 -0.04052 0.07892
O24 -0.02461 0.01525 0.00282
O25 -0.00208 0.00103 0.00125
O26 0.00061 -0.00002 -0.00189
O27 -0.00060 -0.00336 0.00100
O28 -0.00020 -0.00180 0.00154
O29 0.00175 0.00167 -0.00543
O30 -0.00317 0.00009 0.00089
O31 0.00270 -0.00387 -0.00250
O32 0.00050 0.00001 -0.00036
O33 -0.00163 -0.00263 -0.00397
O34 -0.00115 0.00259 -0.00299
O35 0.00269 -0.00117 -0.00157
O36 0.00095 -0.00152 -0.00111
Se1 -0.00209 0.00076 0.00029
Se2 0.00097 -0.00039 0.00045
Se3 0.00017 -0.00332 -0.00054
Se4 0.00183 -0.00171 0.00291
Se5 -0.02591 0.02535 -0.05320
Se6 0.00092 0.00222 -0.00570
Se7 0.00034 0.00087 -0.00034
Se8 0.00565 -0.00364 -0.00091
Se9 -0.00188 0.00276 0.00251
Se10 0.00540 0.00360 0.00004
Se11 -0.00022 -0.00266 0.00563
Se12 0.00145 0.00001 -0.00150
Sr1 -0.00013 0.00110 0.00107
Sr2 -0.00006 0.00241 -0.00590
Sr3 0.00199 0.00137 -0.00361
Sr4 0.00024 -0.00065 0.00186
Ba1 0.00019 0.00137 -0.00287
Ba2 -0.00024 -0.00184 0.00388
Ba3 0.00141 0.00533 -0.01060
Ba4 -0.00008 -0.00136 -0.00169
Ba5 0.00039 -0.00021 0.00223
Ba6 0.00129 -0.00076 0.00230
Pb1 -0.00220 -0.00149 0.00355
Pb2 0.00004 0.00161 -0.00303

O24 moved by 0.01500 0.00000 0.00000; energy -160025.174776
O1 -0.00344 0.00008 0.00087
O2 -0.00062 -0.00079 -0.00048
O3 -0.00109 0.00170 -0.00021
O4 0.00036 0.00176 -0.00107
O5 -0.00074 0.00123 0.00077
O6 -0.00164 -0.00070 -0.00027
O7 -0.00011 0.00048 0.00048
O8 -0.00055 0.00064 -0.00094
O9 -0.00086 0.00131 0.00342
O10 0.00032 0.00007 -0.00011
O11 0.00271 -0.00120 -0.00095
O12 0.00067 0.00027 0.00001
O13 -0.00036 0.00040 0.00070
O14 0.00004 0.00373 -0.00159
O15 0.00146 -0.00085 -0.00009
O16 0.00016 0.00464 -0.00193
O17 -0.00036 0.00023 -0.00200
O18 0.00608 -0.00038 0.00201
O19 -0.01054 -0.00380 -0.00507
O20 0.00114 0.00025 -0.00092
O21 0.00537 0.00045 0.00084
O22 0.00091 -0.00385 0.00071
O23 -0.01164 -0.04107 0.01238
O24 -0.07203 -0.02963 0.01487
O25 -0.00094 0.00082 0.00114
O26 0.00203 0.00008 0.00141
O27 -0.00082 -0.00113 0.00081
O28 -0.00030 -0.00069 0.00056
O29 0.00271 0.00105 -0.00187
O30 -0.00204 0.00208 0.00122
O31 0.00090 -0.00169 -0.00077
O32 0.00047 -0.00129 -0.00009
O33 -0.00081 -0.00072 -0.00050
O34 -0.00205 0.00137 -0.00253
O35 0.00261 -0.00069 -0.00061
O36 0.00090 -0.00205 -0.00077
Se1 -0.00223 -0.00001 0.00013
Se2 0.00240 -0.00140 -0.00126
Se3 0.00055 -0.00182 -0.00058
Se4 0.00310 -0.00180 0.00054
Se5 0.07548 0.07025 -0.02648
Se6 -0.00489 0.00176 -0.00022
Se7 0.00216 -0.00108 0.00196
Se8 0.00034 -0.00027 0.00110
Se9 -0.00168 0.00240 0.00101
Se10 0.00368 0.00116 -0.00050
Se11 -0.00153 -0.00123 0.00174
Se12 0.00162 0.00271 -0.00231
Sr1 0.00079 0.00010 0.00027
Sr2 0.00082 0.00111 0.00003
Sr3 -0.00023 0.00067 -0.00250
Sr4 -0.00104 -0.00083 0.00139
Ba1 0.00561 0.00128 -0.00145
Ba2 0.00090 -0.00029 0.00129
Ba3 -0.00475 0.00116 0.00228
Ba4 -0.00283 -0.00211 -0.00142
Ba5 -0.00079 -0.00035 0.00019
Ba6 0.00825 -0.00111 0.00482
Pb1 -0.00067 -0.00049 0.00188
Pb2 -0.00300 -0.00192 -0.00135

O24 moved by -0.01500 0.00000 0.00000; energy -160025.174778
O1 0.00010 0.00027 0.00079
O2 0.00185 -0.00046 -0.00050
O3 -0.00091 0.00193 -0.00015
O4 -0.00045 0.00190 -0.00070
O5 -0.00046 0.00164 0.00287
O6 0.00043 -0.00070 0.00111
O7 -0.00054 0.00063 0.00127
O8 0.00046 0.00017 0.00192
O9 -0.00013 0.00019 -0.00001
O10 -0.00034 -0.00006 -0.00021
O11 0.00176 -0.00079 0.00007
O12 -0.00030 0.00006 0.00035
O13 -0.00248 0.00144 -0.00061
O14 0.00024 -0.00366 0.00192
O15 -0.00119 -0.00184 0.00049
O16 -0.00042 -0.00386 0.00242
O17 0.00123 -0.00242 -0.00363
O18 -0.00726 0.00125 -0.00134
O19 0.00998 0.00428 0.00617
O20 -0.00039 -0.00034 -0.00038
O21 -0.00464 -0.00101 0.00101
O22 -0.00142 0.00285 -0.00002
O23 0.01660 0.03813 -0.01273
O24 0.07104 0.03037 -0.01352
O25 -0.00278 0.00109 0.00053
O26 -0.00169 -0.00079 -0.00171
O27 0.00166 -0.00085 0.00023
O28 0.00002 -0.00390 0.00231
O29 -0.00289 -0.00045 0.00142
O30 0.00095 -0.00098 -0.00109
O31 -0.00174 0.00133 -0.00043
O32 0.00070 0.00062 -0.00090
O33 0.00072 -0.00023 -0.00025
O34 0.00028 -0.00153 0.00306
O35 0.00014 -0.00047 -0.00160
O36 -0.00011 0.00049 0.00176
Se1 -0.00083 -0.00036 -0.00088
Se2 0.00057 -0.00108 -0.00025
Se3 -0.00108 -0.00098 -0.00379
Se4 0.00128 0.00218 -0.00338
Se5 -0.07948 -0.07022 0.02420
Se6 0.00563 0.00083 -0.00293
Se7 -0.00308 0.00712 -0.00068
Se8 0.00236 -0.00034 0.00075
Se9 -0.00010 0.00012 0.00006
Se10 -0.00388 0.00082 0.00115
Se11 0.00174 -0.00248 -0.00016
Se12 0.00082 -0.00184 0.00030
Sr1 -0.00078 -0.00027 -0.00056
Sr2 -0.00128 -0.00163 0.00064
Sr3 0.00058 -0.00097 0.00304
Sr4 0.00162 -0.00013 0.00035
Ba1 -0.00538 0.00037 0.00095
Ba2 -0.00019 -0.00059 -0.00026
Ba3 0.00529 -0.00002 -0.00391
Ba4 0.00264 0.00137 0.00101
Ba5 0.00036 0.00045 -0.00001
Ba6 -0.00873 0.00155 -0.00557
Pb1 0.00064 0.00003 -0.00143
Pb2 0.00324 0.00177 0.00145

O24 moved by -0.00214 0.01485 -0.00001; energy -160025.173014
O1 -0.00116 -0.00025 -0.00250
O2 -0.00264 0.00351 -0.00073
O3 -0.00096 0.00127 -0.00075
O4 -0.00004 0.00229 -0.00264
O5 -0.00090 0.00190 0.00028
O6 0.00076 -0.00007 0.00239
O7 -0.00016 0.00075 0.00036
O8 -0.00057 0.00027 -0.00410
O9 0.00036 -0.00090 0.00358
O10 0.00001 0.00213 -0.00056
O11 0.00287 -0.00357 -0.00014
O12 -0.00111 0.00009 0.00136
O13 -0.00438 0.00321 -0.00209
O14 0.00476 0.00114 -0.00105
O15 0.00023 -0.00429 0.00078
O16 0.00236 0.01080 -0.00456
O17 0.00193 0.00578 -0.00190
O18 -0.00114 -0.00240 0.00079
O19 -0.00220 -0.02001 -0.02522
O20 0.00041 0.00170 -0.00047
O21 0.00005 -0.00267 0.00289
O22 -0.00405 0.00584 -0.00042
O23 -0.02412 0.02487 -0.01116
O24 -0.01759 -0.30965 0.13590
O25 -0.00439 0.00475 0.00085
O26 0.00027 -0.00052 -0.00411
O27 0.00082 0.00141 0.00227
O28 0.00288 0.00640 -0.00130
O29 -0.00231 -0.00086 -0.00204
O30 0.00070 -0.00069 0.00182
O31 -0.00064 0.00096 0.00259
O32 -0.00036 0.00162 -0.00126
O33 0.00038 0.00078 0.00140
O34 0.00071 -0.00073 -0.00256
O35 0.00137 0.00097 0.00013
O36 0.00052 -0.00053 0.00091
Se1 -0.00172 0.00147 -0.00088
Se2 0.00089 -0.00100 -0.00147
Se3 0.00289 -0.00602 0.00134
Se4 0.00102 0.00048 0.00381
Se5 0.04721 0.28354 -0.09584
Se6 0.00069 0.00680 -0.00367
Se7 -0.00678 -0.00483 0.00230
Se8 0.00333 -0.00266 0.00124
Se9 -0.00127 -0.00098 -0.00173
Se10 -0.00141 0.00056 -0.00296
Se11 0.00016 -0.00205 0.00341
Se12 0.00322 -0.00682 0.00097
Sr1 0.00104 -0.00190 0.00140
Sr2 0.00214 -0.01206 -0.00198
Sr3 0.00529 0.00365 0.00641
Sr4 -0.00068 -0.00164 0.00309
Ba1 0.00186 0.00170 -0.01025
Ba2 0.00075 -0.00120 0.00133
Ba3 -0.00294 0.01149 -0.00241
Ba4 -0.00274 -0.00229 -0.00340
Ba5 -0.00087 -0.00036 0.00000
Ba6 0.00342 0.00560 0.00479
Pb1 -0.00463 -0.00240 0.00856
Pb2 -0.00354 -0.00435 -0.00281

O24 moved by 0.00214 -0.01485 0.00001; energy -160025.172883
O1 -0.00219 0.00057 0.00421
O2 0.00389 -0.00477 -0.00023
O3 -0.00103 0.00235 0.00041
O4 -0.00005 0.00134 0.00091
O5 -0.00030 0.00098 0.00341
O6 -0.00194 -0.00133 -0.00154
O7 -0.00049 0.00036 0.00141
O8 0.00048 0.00054 0.00516
O9 -0.00132 0.00241 -0.00018
O10 -0.00002 -0.00213 0.00025
O11 0.00156 0.00158 -0.00073
O12 0.00146 0.00022 -0.00099
O13 0.00158 -0.00141 0.00224
O14 -0.00442 -0.00111 0.00136
O15 0.00003 0.00172 -0.00042
O16 -0.00266 -0.01014 0.00509
O17 -0.00103 -0.00789 -0.00379
O18 -0.00006 0.00328 -0.00017
O19 0.00166 0.02098 0.02684
O20 0.00035 -0.00180 -0.00084
O21 0.00075 0.00217 -0.00115
O22 0.00347 -0.00684 0.00107
O23 0.02950 -0.02836 0.01115
O24 0.02159 0.33326 -0.14985
O25 0.00067 -0.00283 0.00081
O26 0.00006 -0.00018 0.00387
O27 0.00001 -0.00335 -0.00127
O28 -0.00313 -0.01092 0.00413
O29 0.00214 0.00143 0.00167
O30 -0.00180 0.00186 -0.00166
O31 -0.00021 -0.00127 -0.00384
O32 0.00153 -0.00232 0.00024
O33 -0.00046 -0.00171 -0.00213
O34 -0.00249 0.00050 0.00319
O35 0.00137 -0.00212 -0.00236
O36 0.00026 -0.00095 0.00011
Se1 -0.00131 -0.00183 0.00012
Se2 0.00206 -0.00148 -0.00005
Se3 -0.00341 0.00321 -0.00574
Se4 0.00337 -0.00002 -0.00674
Se5 -0.05668 -0.30659 0.10720
Se6 0.00008 -0.00434 0.00067
Se7 0.00583 0.01088 -0.00092
Se8 -0.00066 0.00206 0.00060
Se9 -0.00050 0.00343 0.00283
Se10 0.00126 0.00130 0.00358
Se11 0.00006 -0.00166 -0.00193
Se12 -0.00077 0.00769 -0.00293
Sr1 -0.00102 0.00173 -0.00171
Sr2 -0.00261 0.01165 0.00270
Sr3 -0.00501 -0.00404 -0.00588
Sr4 0.00125 0.00071 -0.00136
Ba1 -0.00170 0.00008 0.00994
Ba2 -0.00005 0.00031 -0.00036
Ba3 0.00324 -0.01027 0.00091
Ba4 0.00255 0.00162 0.00300
Ba5 0.00044 0.00045 0.00014
Ba6 -0.00373 -0.00518 -0.00522
Pb1 0.00469 0.00200 -0.00824
Pb2 0.00385 0.00418 0.00299

O24 moved by -0.00063 -0.00456 0.01428; energy -160025.173388
O1 -0.00150 -0.00066 0.00528
O2 0.00168 -0.00047 -0.00058
O3 -0.00103 0.00085 0.00174
O4 -0.00058 0.00012 0.00202
O5 -0.00035 0.00065 0.00334
O6 -0.00058 -0.00040 0.00161
O7 -0.00055 0.00102 0.00294
O8 0.00099 -0.00018 0.00822
O9 0.00065 0.00292 0.00360
O10 0.00001 -0.00103 0.00029
O11 0.00021 0.00045 0.00099
O12 -0.00072 0.00032 0.00040
O13 0.00029 -0.00076 0.00139
O14 -0.00264 -0.00252 0.00003
O15 -0.00030 0.00005 -0.00142
O16 -0.00198 -0.00517 0.00181
O17 -0.00012 -0.00438 -0.00776
O18 -0.00041 0.00141 -0.00197
O19 -0.01227 -0.02484 0.04442
O20 0.00054 -0.00090 -0.00159
O21 0.00001 0.00070 -0.00491
O22 0.00121 -0.00276 -0.00219
O23 0.02280 -0.01650 -0.00357
O24 0.02731 0.24950 -0.19061
O25 -0.00043 -0.00082 0.00022
O26 -0.00069 -0.00062 0.00621
O27 0.00068 -0.00008 -0.00174
O28 -0.00263 -0.00899 0.00292
O29 0.00301 0.00054 0.00414
O30 -0.00100 0.00464 -0.00034
O31 -0.00063 0.00026 -0.00285
O32 0.00154 -0.00315 -0.00127
O33 0.00014 0.00040 0.00112
O34 -0.00398 -0.00328 0.00806
O35 0.00095 -0.00114 -0.00163
O36 0.00004 0.00016 0.00121
Se1 0.00026 -0.00128 -0.00185
Se2 0.00163 -0.00119 -0.00304
Se3 -0.00080 0.00048 -0.00418
Se4 0.00354 0.00441 -0.01005
Se5 -0.04562 -0.20230 0.13053
Se6 0.00101 0.00035 0.00468
Se7 0.00361 0.01006 0.00469
Se8 0.00030 0.00145 0.00106
Se9 0.00002 0.00148 0.00150
Se10 0.00069 -0.00356 0.00150
Se11 0.00049 -0.00140 -0.00457
Se12 -0.00056 0.00347 0.00050
Sr1 -0.00057 0.00081 -0.00304
Sr2 -0.00171 0.00667 0.00304
Sr3 -0.00643 -0.00052 -0.00528
Sr4 0.00094 0.00108 -0.00142
Ba1 -0.00091 -0.00370 0.00805
Ba2 0.00020 -0.00079 -0.00214
Ba3 0.00571 -0.00504 0.00411
Ba4 0.00092 -0.00019 0.00314
Ba5 -0.00034 -0.00059 -0.00192
Ba6 -0.00126 -0.00197 0.00314
Pb1 0.00735 0.00564 -0.01156
Pb2 0.00189 0.00128 0.00355

O24 moved by 0.00063 0.00456 -0.01428; energy -160025.173455
O1 -0.00186 0.00102 -0.00360
O2 -0.00043 -0.00080 -0.00040
O3 -0.00095 0.00280 -0.00211
O4 0.00048 0.00354 -0.00378
O5 -0.00085 0.00219 0.00028
O6 -0.00062 -0.00100 -0.00079
O7 -0.00011 0.00009 -0.00119
O8 -0.00105 0.00098 -0.00720
O9 -0.00164 -0.00142 -0.00023
O10 -0.00002 0.00104 -0.00062
O11 0.00422 -0.00240 -0.00188
O12 0.00110 0.00001 -0.00006
O13 -0.00312 0.00259 -0.00130
O14 0.00295 0.00259 0.00032
O15 0.00056 -0.00263 0.00175
O16 0.00173 0.00592 -0.00134
O17 0.00099 0.00217 0.00216
O18 -0.00079 -0.00052 0.00261
O19 0.01117 0.02410 -0.04149
O20 0.00022 0.00080 0.00027
O21 0.00082 -0.00122 0.00674
O22 -0.00173 0.00170 0.00291
O23 -0.01792 0.01382 0.00290
O24 -0.02403 -0.23132 0.18388
O25 -0.00328 0.00272 0.00146
O26 0.00098 -0.00012 -0.00649
O27 0.00014 -0.00191 0.00279
O28 0.00238 0.00445 -0.00006
O29 -0.00327 0.00004 -0.00455
O30 -0.00011 -0.00357 0.00047
O31 -0.00021 -0.00060 0.00165
O32 -0.00038 0.00250 0.00029
O33 -0.00023 -0.00136 -0.00188
O34 0.00227 0.00311 -0.00759
O35 0.00180 -0.00002 -0.00058
O36 0.00074 -0.00169 -0.00019
Se1 -0.00328 0.00089 0.00113
Se2 0.00134 -0.00130 0.00156
Se3 0.00027 -0.00326 -0.00017
Se4 0.00085 -0.00407 0.00719
Se5 0.03840 0.18555 -0.12629
Se6 -0.00030 0.00211 -0.00772
Se7 -0.00453 -0.00403 -0.00346
Se8 0.00239 -0.00206 0.00081
Se9 -0.00179 0.00101 -0.00044
Se10 -0.00088 0.00557 -0.00086
Se11 -0.00024 -0.00233 0.00612
Se12 0.00302 -0.00257 -0.00255
Sr1 0.00059 -0.00100 0.00274
Sr2 0.00125 -0.00717 -0.00237
Sr3 0.00670 0.00017 0.00589
Sr4 -0.00036 -0.00205 0.00314
Ba1 0.00106 0.00546 -0.00834
Ba2 0.00050 -0.00006 0.00317
Ba3 -0.00554 0.00630 -0.00568
Ba4 -0.00109 -0.00049 -0.00353
Ba5 -0.00008 0.00070 0.00210
Ba6 0.00057 0.00244 -0.00407
Pb1 -0.00719 -0.00599 0.01189
Pb2 -0.00162 -0.00147 -0.00344

O25 moved by 0.01500 0.00000 0.00000; energy -160025.172547
O1 0.00170 -0.00138 -0.00107
O2 -0.00065 0.00150 0.00284
O3 0.00036 0.00183 0.00029
O4 -0.00073 0.00239 -0.00110
O5 -0.00105 0.00176 0.00249
O6 0.00145 -0.00053 0.00065
O7 -0.00235 0.00108 0.00004
O8 0.00069 -0.00002 -0.00072
O9 0.00211 0.00193 -0.00001
O10 0.00047 0.00073 -0.00201
O11 0.00130 -0.00099 -0.00074
O12 -0.00154 0.00091 -0.00020
O13 0.00192 -0.00060 -0.00138
O14 0.01224 0.00564 0.00185
O15 -0.00070 -0.00430 -0.00123
O16 -0.00203 0.00283 -0.00086
O17 0.00805 -0.00264 -0.00337
O18 -0.00166 0.00097 0.00038
O19 -0.00018 -0.00055 0.00059
O20 0.00483 -0.00588 -0.01152
O21 0.00053 -0.00812 0.00022
O22 -0.01340 -0.03193 0.01398
O23 0.00292 -0.00161 -0.00010
O24 0.00109 -0.00153 0.00072
O25 -0.37179 0.12436 0.01188
O26 -0.00066 -0.00101 -0.00119
O27 0.00146 0.00615 -0.00168
O28 0.00558 -0.00201 0.00181
O29 -0.00207 -0.00023 -0.00142
O30 -0.00477 -0.00095 0.00199
O31 0.00146 -0.00071 -0.00105
O32 0.00177 -0.01667 -0.03208
O33 -0.00016 0.00020 -0.00149
O34 0.00019 -0.00047 0.00019
O35 0.00816 -0.00692 0.00582
O36 0.00145 -0.00369 0.00165
Se1 -0.00063 -0.00080 0.00032
Se2 0.00004 -0.00048 -0.00017
Se3 0.00360 -0.00433 -0.00248
Se4 -0.00063 0.00100 -0.00087
Se5 -0.00207 0.00159 -0.00130
Se6 0.00259 0.00622 -0.00028
Se7 -0.01289 0.00624 0.00305
Se8 0.00052 0.00112 0.00764
Se9 -0.00722 0.00469 0.00022
Se10 0.00245 -0.00197 0.00250
Se11 0.00067 -0.00157 0.00203
Se12 0.36089 -0.08660 0.00805
Sr1 -0.00478 -0.00463 0.00546
Sr2 -0.00730 -0.00500 -0.00201
Sr3 -0.00032 0.00005 0.00046
Sr4 0.00625 -0.00481 -0.00572
Ba1 -0.00408 0.00287 -0.00608
Ba2 -0.00132 -0.00043 0.00044
Ba3 -0.00070 0.00135 -0.00098
Ba4 0.00300 -0.00547 0.00143
Ba5 0.00182 0.00058 -0.00048
Ba6 -0.00143 0.00972 0.00226
Pb1 0.00090 0.00045 0.00163
Pb2 0.00468 0.02061 0.00067

O25 moved by -0.01500 0.00000 0.00000; energy -160025.172738
O1 -0.00503 0.00171 0.00275
O2 0.00184 -0.00273 -0.00379
O3 -0.00233 0.00180 -0.00063
O4 0.00064 0.00125 -0.00065
O5 -0.00017 0.00107 0.00112
O6 -0.00265 -0.00086 0.00019
O7 0.00169 0.00004 0.00172
O8 -0.00077 0.00082 0.00174
O9 -0.00309 -0.00042 0.00342
O10 -0.00048 -0.00073 0.00169
O11 0.00314 -0.00098 -0.00014
O12 0.00191 -0.00057 0.00056
O13 -0.00475 0.00243 0.00150
O14 -0.01196 -0.00571 -0.00153
O15 0.00096 0.00164 0.00156
O16 0.00174 -0.00214 0.00134
O17 -0.00709 0.00040 -0.00225
O18 0.00048 -0.00012 0.00025
O19 -0.00044 0.00099 0.00088
O20 -0.00408 0.00586 0.01031
O21 0.00025 0.00744 0.00154
O22 0.01252 0.03037 -0.01303
O23 0.00189 -0.00090 -0.00040
O24 -0.00075 0.00332 -0.00080
O25 0.34080 -0.10922 -0.00967
O26 0.00098 0.00029 0.00093
O27 -0.00067 -0.00816 0.00273
O28 -0.00585 -0.00264 0.00103
O29 0.00186 0.00080 0.00102
O30 0.00364 0.00203 -0.00186
O31 -0.00223 0.00040 -0.00013
O32 -0.00061 0.01566 0.03040
O33 0.00007 -0.00114 0.00075
O34 -0.00194 0.00027 0.00037
O35 -0.00537 0.00581 -0.00811
O36 -0.00067 0.00216 -0.00062
Se1 -0.00240 0.00043 -0.00107
Se2 0.00293 -0.00200 -0.00135
Se3 -0.00403 0.00153 -0.00184
Se4 0.00500 -0.00058 -0.00201
Se5 -0.00300 -0.00294 -0.00041
Se6 -0.00182 -0.00363 -0.00273
Se7 0.01191 -0.00005 -0.00171
Se8 0.00214 -0.00170 -0.00573
Se9 0.00545 -0.00222 0.00084
Se10 -0.00262 0.00396 -0.00186
Se11 -0.00044 -0.00213 -0.00051
Se12 -0.33030 0.07529 -0.01029
Sr1 0.00478 0.00440 -0.00572
Sr2 0.00683 0.00444 0.00267
Sr3 0.00060 -0.00039 0.00008
Sr4 -0.00576 0.00377 0.00726
Ba1 0.00431 -0.00128 0.00551
Ba2 0.00204 -0.00044 0.00057
Ba3 0.00080 -0.00009 -0.00046
Ba4 -0.00330 0.00460 -0.00162
Ba5 -0.00225 -0.00049 0.00064
Ba6 0.00120 -0.00928 -0.00260
Pb1 -0.00085 -0.00083 -0.00126
Pb2 -0.00471 -0.02062 -0.00055

O25 moved by -0.00214 0.01485 -0.00001; energy -160025.173990
O1 -0.00375 0.00178 0.00265
O2 0.00240 -0.00339 -0.00135
O3 -0.00071 0.00095 0.00035
O4 0.00005 0.00235 0.00014
O5 -0.00046 0.00129 0.00265
O6 -0.00096 -0.00202 -0.00045
O7 0.00019 -0.00054 0.00157
O8 -0.00008 0.00122 0.00200
O9 -0.00048 0.00152 -0.00031
O10 -0.00028 -0.00272 0.00076
O11 0.00234 -0.00001 -0.00016
O12 0.00029 0.00026 -0.00120
O13 -0.00305 0.00180 0.00152
O14 0.00460 0.00111 0.00077
O15 -0.00030 0.00282 0.00399
O16 0.00175 -0.00249 0.00431
O17 -0.00023 -0.00274 -0.00313
O18 -0.00300 0.00349 0.00103
O19 -0.00003 0.00184 0.00184
O20 -0.00367 -0.00009 0.00806
O21 -0.00144 0.01590 0.00429
O22 -0.03669 0.02710 -0.01461
O23 0.00220 0.00000 0.00002
O24 -0.00009 0.00505 -0.00080
O25 0.16066 -0.15622 -0.00383
O26 -0.00029 0.00068 0.00080
O27 0.00366 -0.00253 0.00006
O28 -0.00201 -0.00551 0.00192
O29 0.00081 0.00263 0.00178
O30 0.00340 0.00297 -0.00327
O31 -0.00585 -0.00092 -0.00379
O32 -0.02259 0.00306 0.01814
O33 0.00028 -0.00181 -0.00213
O34 -0.00121 0.00155 0.00017
O35 -0.00422 0.00134 -0.00747
O36 -0.00023 0.00199 -0.00119
Se1 -0.00165 -0.00142 -0.00061
Se2 0.00198 0.00052 0.00080
Se3 -0.00219 0.00443 -0.00488
Se4 0.00348 -0.00161 -0.00230
Se5 -0.00373 -0.00506 -0.00092
Se6 0.00194 -0.00656 -0.00713
Se7 0.00080 0.00642 0.00048
Se8 0.00197 0.00020 -0.00545
Se9 0.00236 0.00038 0.00354
Se10 -0.00231 0.00094 0.00229
Se11 0.00056 -0.00326 -0.00101
Se12 -0.10405 0.09025 -0.00241
Sr1 0.00245 0.00469 -0.00284
Sr2 0.00157 0.00282 0.00018
Sr3 0.00069 -0.00143 -0.00089
Sr4 -0.00246 0.00781 0.00187
Ba1 0.00320 -0.00031 0.00460
Ba2 0.00069 -0.00056 0.00082
Ba3 0.00141 -0.00366 -0.00016
Ba4 -0.00128 0.00692 -0.00154
Ba5 -0.00079 0.00020 0.00222
Ba6 0.00086 -0.00945 -0.00227
Pb1 -0.00074 -0.00161 -0.00258
Pb2 0.00421 0.00761 0.00309

O25 moved by 0.00214 -0.01485 0.00001; energy -160025.173951
O1 0.00038 -0.00141 -0.00093
O2 -0.00114 0.00210 0.00033
O3 -0.00128 0.00266 -0.00069
O4 -0.00014 0.00131 -0.00187
O5 -0.00075 0.00154 0.00099
O6 -0.00024 0.00061 0.00129
O7 -0.00083 0.00163 0.00023
O8 0.00000 -0.00040 -0.00095
O9 -0.00049 0.00000 0.00370
O10 0.00026 0.00269 -0.00106
O11 0.00209 -0.00195 -0.00070
O12 0.00007 0.00007 0.00155
O13 0.00021 0.00003 -0.00140
O14 -0.00434 -0.00102 -0.00043
O15 0.00054 -0.00539 -0.00354
O16 -0.00198 0.00314 -0.00372
O17 0.00106 0.00054 -0.00255
O18 0.00176 -0.00257 -0.00038
O19 -0.00059 -0.00138 -0.00034
O20 0.00434 -0.00001 -0.00922
O21 0.00219 -0.01615 -0.00246
O22 0.03743 -0.02887 0.01574
O23 0.00262 -0.00250 -0.00052
O24 0.00045 -0.00318 0.00070
O25 -0.17187 0.15764 0.00494
O26 0.00060 -0.00138 -0.00105
O27 -0.00277 0.00049 0.00097
O28 0.00169 0.00084 0.00098
O29 -0.00099 -0.00201 -0.00217
O30 -0.00444 -0.00185 0.00335
O31 0.00491 0.00056 0.00252
O32 0.02415 -0.00353 -0.01921
O33 -0.00036 0.00084 0.00136
O34 -0.00054 -0.00171 0.00040
O35 0.00688 -0.00245 0.00509
O36 0.00100 -0.00348 0.00218
Se1 -0.00138 0.00103 -0.00016
Se2 0.00099 -0.00297 -0.00231
Se3 0.00166 -0.00710 0.00046
Se4 0.00093 0.00197 -0.00061
Se5 -0.00139 0.00364 -0.00079
Se6 -0.00113 0.00897 0.00398
Se7 -0.00165 -0.00034 0.00081
Se8 0.00072 -0.00079 0.00725
Se9 -0.00412 0.00211 -0.00243
Se10 0.00209 0.00107 -0.00163
Se11 -0.00033 -0.00048 0.00251
Se12 0.11287 -0.09050 0.00024
Sr1 -0.00240 -0.00479 0.00247
Sr2 -0.00197 -0.00318 0.00053
Sr3 -0.00040 0.00108 0.00140
Sr4 0.00295 -0.00867 -0.00023
Ba1 -0.00296 0.00182 -0.00507
Ba2 0.00003 -0.00032 0.00020
Ba3 -0.00126 0.00483 -0.00125
Ba4 0.00095 -0.00767 0.00137
Ba5 0.00035 -0.00010 -0.00202
Ba6 -0.00109 0.00968 0.00195
Pb1 0.00078 0.00121 0.00288
Pb2 -0.00411 -0.00595 -0.00270

O25 moved by -0.00063 -0.00456 0.01428; energy -160025.174686
O1 -0.00241 0.00097 0.00172
O2 0.00275 0.00008 -0.00085
O3 0.00021 -0.00026 0.00308
O4 -0.00035 0.00256 0.00028
O5 0.00082 0.00370 0.00526
O6 -0.00062 -0.00084 0.00186
O7 -0.00107 0.00048 0.00492
O8 0.00001 0.00094 0.00155
O9 -0.00213 -0.00061 0.00663
O10 -0.00045 0.00099 0.00121
O11 0.00198 -0.00107 0.00055
O12 0.00044 -0.00241 0.00333
O13 -0.00247 0.00162 0.00071
O14 -0.00031 0.00026 -0.00303
O15 0.00047 -0.00264 -0.00062
O16 0.00040 0.00313 -0.00075
O17 -0.00013 -0.00156 -0.00548
O18 0.00064 -0.00212 -0.00009
O19 -0.00036 -0.00028 0.00053
O20 -0.00189 0.00462 0.00078
O21 0.00083 -0.00386 -0.00062
O22 0.02376 -0.01521 -0.00161
O23 0.00259 -0.00141 -0.00070
O24 0.00047 -0.00007 -0.00047
O25 -0.01084 0.03675 -0.07725
O26 -0.00055 -0.00014 0.00034
O27 -0.00278 -0.00248 -0.00009
O28 0.00075 -0.00064 -0.00030
O29 -0.00031 0.00183 0.00017
O30 -0.00017 0.00021 0.00016
O31 0.00023 -0.00058 -0.00194
O32 -0.03209 0.01352 -0.00286
O33 0.00000 -0.00078 0.00074
O34 -0.00078 0.00001 0.00042
O35 0.00912 -0.00719 0.00230
O36 0.00111 -0.00325 0.00166
Se1 -0.00090 0.00161 -0.00455
Se2 0.00161 -0.00044 -0.00546
Se3 -0.00508 -0.00459 -0.00178
Se4 0.00247 -0.00048 -0.00202
Se5 -0.00253 -0.00010 -0.00044
Se6 -0.00076 0.00437 -0.00002
Se7 -0.00087 0.00232 0.00482
Se8 0.00198 -0.00185 -0.00061
Se9 -0.00471 0.00396 0.00176
Se10 -0.00032 0.00313 -0.00115
Se11 0.00062 -0.00283 -0.00028
Se12 0.02485 -0.02397 0.05068
Sr1 0.00152 0.00052 -0.00227
Sr2 -0.00047 -0.00164 0.00224
Sr3 0.00003 0.00005 -0.00047
Sr4 -0.00090 -0.00129 0.00629
Ba1 -0.00123 0.00195 -0.00266
Ba2 -0.00024 -0.00030 -0.00154
Ba3 -0.00024 0.00173 0.00051
Ba4 -0.00150 -0.00473 0.00929
Ba5 0.00040 0.00125 -0.00300
Ba6 -0.00002 -0.00019 0.00214
Pb1 0.00029 -0.00137 -0.00087
Pb2 -0.00088 -0.00139 0.00787

O25 moved by 0.00063 0.00456 -0.01428; energy -160025.174670
O1 -0.00097 -0.00061 0.00001
O2 -0.00145 -0.00136 -0.00018
O3 -0.00222 0.00389 -0.00343
O4 0.00027 0.00107 -0.00202
O5 -0.00198 -0.00079 -0.00156
O6 -0.00061 -0.00056 -0.00102
O7 0.00044 0.00061 -0.00315
O8 -0.00010 -0.00012 -0.00050
O9 0.00111 0.00209 -0.00317
O10 0.00043 -0.00097 -0.00152
O11 0.00247 -0.00091 -0.00143
O12 -0.00006 0.00271 -0.00296
O13 -0.00037 0.00021 -0.00060
O14 0.00059 -0.00021 0.00336
O15 -0.00020 0.00004 0.00098
O16 -0.00063 -0.00242 0.00126
O17 0.00093 -0.00063 -0.00021
O18 -0.00181 0.00298 0.00072
O19 -0.00027 0.00074 0.00094
O20 0.00259 -0.00468 -0.00206
O21 -0.00004 0.00334 0.00241
O22 -0.02382 0.01394 0.00205
O23 0.00222 -0.00109 0.00020
O24 -0.00012 0.00192 0.00037
O25 0.00969 -0.03405 0.07915
O26 0.00087 -0.00056 -0.00058
O27 0.00366 0.00049 0.00114
O28 -0.00109 -0.00402 0.00319
O29 0.00013 -0.00124 -0.00054
O30 -0.00093 0.00091 -0.00004
O31 -0.00106 0.00024 0.00074
O32 0.03357 -0.01454 0.00192
O33 -0.00009 -0.00017 -0.00148
O34 -0.00099 -0.00019 0.00015
O35 -0.00651 0.00612 -0.00459
O36 -0.00034 0.00175 -0.00064
Se1 -0.00215 -0.00197 0.00380
Se2 0.00137 -0.00206 0.00392
Se3 0.00444 0.00180 -0.00252
Se4 0.00195 0.00087 -0.00089
Se5 -0.00255 -0.00131 -0.00125
Se6 0.00149 -0.00190 -0.00302
Se7 0.00006 0.00378 -0.00351
Se8 0.00072 0.00123 0.00247
Se9 0.00295 -0.00147 -0.00072
Se10 0.00013 -0.00116 0.00179
Se11 -0.00039 -0.00088 0.00178
Se12 -0.02479 0.02554 -0.05286
Sr1 -0.00149 -0.00063 0.00190
Sr2 0.00005 0.00124 -0.00152
Sr3 0.00025 -0.00038 0.00101
Sr4 0.00114 0.00004 -0.00529
Ba1 0.00150 -0.00040 0.00221
Ba2 0.00094 -0.00058 0.00254
Ba3 0.00035 -0.00052 -0.00194
Ba4 0.00080 0.00352 -0.00893
Ba5 -0.00082 -0.00116 0.00316
Ba6 -0.00019 0.00045 -0.00251
Pb1 -0.00024 0.00095 0.00120
Pb2 0.00112 0.00106 -0.00772

O26 moved by 0.01500 0.00000 0.00000; energy -160025.172594
O1 0.00934 0.00422 0.00233
O2 0.00381 -0.00188 -0.00112
O3 0.00060 -0.00083 0.00063
O4 -0.01028 -0.02988 0.01379
O5 0.00369 -0.00247 -0.00667
O6 0.00012 -0.00087 0.00080
O7 -0.00148 -0.00307 0.00157
O8 0.00762 -0.00134 0.00102
O9 -0.00001 0.00040 0.00244
O10 -0.00149 0.00106 -0.00033
O11 -0.00198 0.00238 0.00085
O12 -0.00143 -0.00277 -0.00003
O13 -0.00259 0.00259 0.00327
O14 0.00410 -0.00128 -0.00166
O15 -0.00333 -0.00037 -0.00094
O16 0.00000 -0.00016 -0.00183
O17 0.00136 -0.00149 -0.00394
O18 -0.00206 0.00102 0.00019
O19 0.00592 0.00346 -0.00707
O20 -0.00034 0.00013 0.00044
O21 -0.00144 -0.00026 0.00080
O22 -0.00132 0.00076 0.00043
O23 0.00540 -0.00194 -0.00079
O24 0.00203 0.00129 -0.00073
O25 -0.00268 0.00039 -0.00013
O26 -0.35793 0.11952 0.01702
O27 0.00123 -0.00268 0.00108
O28 0.00086 -0.00238 0.00142
O29 -0.00247 -0.01684 -0.03133
O30 0.00310 -0.00318 0.00354
O31 -0.00065 0.00012 -0.00203
O32 -0.00136 -0.00045 -0.00176
O33 0.00187 -0.00126 -0.00098
O34 0.00566 0.00028 0.00063
O35 -0.00049 -0.00156 -0.00104
O36 0.00054 0.00450 -0.00127
Se1 0.00409 0.00498 -0.00152
Se2 0.00132 0.00088 -0.00222
Se3 -0.00129 0.00064 0.00242
Se4 -0.01009 0.00286 0.00037
Se5 -0.00400 0.00178 0.00350
Se6 0.00167 -0.00035 -0.00105
Se7 -0.00358 0.00375 0.00114
Se8 0.00547 -0.00208 0.00027
Se9 -0.00004 -0.00056 0.00265
Se10 -0.00464 0.00350 0.00009
Se11 0.35575 -0.07396 -0.00096
Se12 0.00177 0.00026 0.00041
Sr1 -0.00035 -0.00023 -0.00019
Sr2 -0.00175 0.00005 0.00031
Sr3 -0.00489 0.00147 -0.00674
Sr4 -0.00092 0.00866 0.00394
Ba1 -0.00015 -0.00018 -0.00075
Ba2 -0.00657 -0.00472 -0.00188
Ba3 -0.00439 -0.00370 0.00534
Ba4 0.00055 0.00008 0.00043
Ba5 0.00330 0.00791 0.00029
Ba6 0.00528 -0.00281 -0.00434
Pb1 -0.00294 -0.01452 0.00968
Pb2 0.00247 0.00110 0.00021

O26 moved by -0.01500 0.00000 0.00000; energy -160025.172440
O1 -0.01265 -0.00377 -0.00061
O2 -0.00255 0.00062 0.00013
O3 -0.00259 0.00449 -0.00099
O4 0.01052 0.03401 -0.01579
O5 -0.00488 0.00526 0.01025
O6 -0.00131 -0.00053 0.00004
O7 0.00082 0.00425 0.00021
O8 -0.00781 0.00217 -0.00006
O9 -0.00097 0.00112 0.00096
O10 0.00151 -0.00104 0.00007
O11 0.00642 -0.00432 -0.00172
O12 0.00180 0.00316 0.00040
O13 -0.00016 -0.00080 -0.00318
O14 -0.00385 0.00133 0.00201
O15 0.00356 -0.00226 0.00127
O16 -0.00027 0.00086 0.00234
O17 -0.00049 -0.00070 -0.00172
O18 0.00087 -0.00014 0.00046
O19 -0.00651 -0.00299 0.00851
O20 0.00111 -0.00020 -0.00168
O21 0.00222 -0.00027 0.00098
O22 0.00081 -0.00178 0.00026
O23 -0.00058 -0.00057 0.00029
O24 -0.00169 0.00054 0.00062
O25 -0.00104 0.00152 0.00180
O26 0.38817 -0.13380 -0.01901
O27 -0.00040 0.00070 -0.00005
O28 -0.00116 -0.00226 0.00147
O29 0.00243 0.01768 0.03150
O30 -0.00425 0.00427 -0.00341
O31 -0.00019 -0.00047 0.00079
O32 0.00254 -0.00022 0.00076
O33 -0.00198 0.00030 0.00023
O34 -0.00743 -0.00047 -0.00003
O35 0.00323 0.00042 -0.00119
O36 0.00032 -0.00596 0.00225
Se1 -0.00714 -0.00544 0.00076
Se2 0.00164 -0.00339 0.00071
Se3 0.00078 -0.00344 -0.00685
Se4 0.01457 -0.00254 -0.00327
Se5 -0.00109 -0.00316 -0.00518
Se6 -0.00092 0.00284 -0.00201
Se7 0.00271 0.00234 0.00016
Se8 -0.00289 0.00150 0.00148
Se9 -0.00173 0.00302 -0.00154
Se10 0.00447 -0.00152 0.00055
Se11 -0.38628 0.08287 0.00398
Se12 0.00067 0.00062 -0.00242
Sr1 0.00036 0.00004 -0.00013
Sr2 0.00126 -0.00051 0.00039
Sr3 0.00518 -0.00181 0.00733
Sr4 0.00150 -0.00968 -0.00223
Ba1 0.00039 0.00174 0.00025
Ba2 0.00723 0.00393 0.00292
Ba3 0.00449 0.00498 -0.00680
Ba4 -0.00072 -0.00081 -0.00083
Ba5 -0.00360 -0.00789 -0.00013
Ba6 -0.00542 0.00323 0.00414
Pb1 0.00317 0.01417 -0.00937
Pb2 -0.00216 -0.00125 -0.00007

O26 moved by -0.00214 0.01485 -0.00001; energy -160025.174040
O1 0.00053 -0.00007 0.00090
O2 -0.00090 0.00042 0.00072
O3 -0.00181 0.00567 -0.00067
O4 -0.03621 0.02038 -0.01297
O5 -0.00457 0.00139 0.00962
O6 -0.00102 0.00067 0.00056
O7 -0.00077 0.00761 0.00203
O8 0.00028 -0.00114 0.00157
O9 -0.00034 0.00228 0.00220
O10 0.00171 -0.00119 0.00383
O11 0.00136 0.00072 -0.00035
O12 0.00014 0.00407 0.00154
O13 0.00062 -0.00148 -0.00051
O14 -0.00206 0.00117 0.00143
O15 -0.00005 -0.00156 -0.00113
O16 -0.00036 -0.00189 0.00078
O17 0.00024 -0.00022 -0.00174
O18 -0.00021 0.00098 0.00017
O19 0.00111 0.00159 -0.00344
O20 0.00092 0.00028 0.00082
O21 0.00071 -0.00116 0.00049
O22 -0.00013 -0.00008 0.00078
O23 0.00252 -0.00266 -0.00098
O24 0.00033 0.00076 -0.00023
O25 -0.00238 0.00196 0.00145
O26 0.18228 -0.14492 -0.01187
O27 -0.00009 0.00098 -0.00068
O28 -0.00027 -0.00086 0.00126
O29 -0.02074 0.00169 0.01563
O30 -0.00473 0.00154 -0.00457
O31 -0.00022 -0.00080 -0.00216
O32 0.00126 0.00110 0.00119
O33 -0.00271 0.00009 -0.00171
O34 -0.00273 -0.00308 0.00024
O35 0.00240 0.00150 -0.00288
O36 0.00440 0.00066 -0.00145
Se1 -0.00174 -0.00678 -0.00116
Se2 0.00131 -0.00512 -0.00023
Se3 0.00044 -0.00139 -0.00723
Se4 0.00385 0.00370 -0.00244
Se5 -0.00212 0.00133 0.00200
Se6 -0.00007 0.00051 -0.00078
Se7 0.00099 0.00156 0.00017
Se8 -0.00168 0.00442 -0.00247
Se9 -0.00162 -0.00111 0.00313
Se10 0.00325 -0.00043 0.00237
Se11 -0.12670 0.09234 0.00291
Se12 0.00165 -0.00083 -0.00235
Sr1 0.00027 -0.00293 -0.00042
Sr2 -0.00037 -0.00014 0.00038
Sr3 0.00252 -0.00013 0.00468
Sr4 0.00128 -0.00758 -0.00164
Ba1 0.00042 -0.00075 -0.00072
Ba2 0.00095 0.00111 0.00024
Ba3 0.00142 0.00447 -0.00198
Ba4 -0.00023 -0.00196 -0.00168
Ba5 0.00030 0.00956 0.00063
Ba6 -0.00070 0.00761 0.00495
Pb1 -0.00204 0.00630 0.00002
Pb2 0.00010 -0.00011 0.00173

O26 moved by 0.00214 -0.01485 0.00001; energy -160025.174054
O1 -0.00387 0.00039 0.00080
O2 0.00218 -0.00169 -0.00171
O3 -0.00020 -0.00208 0.00034
O4 0.03490 -0.01619 0.01087
O5 0.00345 0.00146 -0.00609
O6 -0.00019 -0.00207 0.00027
O7 0.00013 -0.00663 -0.00030
O8 -0.00033 0.00194 -0.00053
O9 -0.00064 -0.00078 0.00119
O10 -0.00175 0.00124 -0.00423
O11 0.00312 -0.00273 -0.00054
O12 0.00024 -0.00380 -0.00123
O13 -0.00345 0.00333 0.00064
O14 0.00236 -0.00115 -0.00111
O15 0.00032 -0.00106 0.00151
O16 0.00010 0.00261 -0.00027
O17 0.00063 -0.00199 -0.00394
O18 -0.00098 -0.00011 0.00047
O19 -0.00176 -0.00115 0.00496
O20 -0.00016 -0.00037 -0.00211
O21 0.00007 0.00066 0.00130
O22 -0.00039 -0.00098 -0.00012
O23 0.00228 0.00018 0.00049
O24 0.00001 0.00108 0.00013
O25 -0.00132 -0.00007 0.00021
O26 -0.17454 0.14481 0.01181
O27 0.00093 -0.00299 0.00173
O28 -0.00002 -0.00381 0.00163
O29 0.02018 -0.00133 -0.01595
O30 0.00369 -0.00045 0.00479
O31 -0.00063 0.00047 0.00096
O32 -0.00010 -0.00181 -0.00220
O33 0.00268 -0.00104 0.00098
O34 0.00101 0.00292 0.00032
O35 0.00030 -0.00269 0.00070
O36 -0.00368 -0.00217 0.00250
Se1 -0.00133 0.00650 0.00045
Se2 0.00167 0.00267 -0.00127
Se3 -0.00099 -0.00139 0.00288
Se4 0.00051 -0.00329 -0.00044
Se5 -0.00297 -0.00275 -0.00372
Se6 0.00082 0.00201 -0.00228
Se7 -0.00188 0.00457 0.00115
Se8 0.00437 -0.00512 0.00437
Se9 -0.00013 0.00361 -0.00208
Se10 -0.00349 0.00242 -0.00176
Se11 0.12076 -0.09525 -0.00107
Se12 0.00078 0.00176 0.00035
Sr1 -0.00028 0.00281 0.00010
Sr2 -0.00011 -0.00031 0.00030
Sr3 -0.00223 -0.00017 -0.00416
Sr4 -0.00070 0.00673 0.00335
Ba1 -0.00018 0.00234 0.00023
Ba2 -0.00030 -0.00206 0.00076
Ba3 -0.00134 -0.00329 0.00059
Ba4 0.00006 0.00127 0.00132
Ba5 -0.00057 -0.01090 -0.00053
Ba6 0.00051 -0.00742 -0.00534
Pb1 0.00221 -0.00665 0.00016
Pb2 0.00020 -0.00004 -0.00163

O26 moved by -0.00063 -0.00456 0.01428; energy -160025.174731
O1 -0.00128 0.00078 -0.00274
O2 -0.00028 -0.00014 -0.00001
O3 -0.00048 0.00061 -0.00085
O4 0.02447 -0.00804 -0.00346
O5 -0.00220 0.00426 0.00274
O6 -0.00034 -0.00108 0.00004
O7 0.00013 -0.00146 -0.00087
O8 -0.00266 0.00061 -0.00410
O9 -0.00057 0.00000 0.00138
O10 0.00068 0.00210 -0.00113
O11 0.00465 -0.00471 -0.00131
O12 0.00064 -0.00133 -0.00011
O13 0.00033 0.00151 -0.00071
O14 -0.00074 0.00084 0.00109
O15 0.00131 -0.00366 0.00350
O16 -0.00031 0.00162 0.00211
O17 0.00050 -0.00029 -0.00128
O18 -0.00051 -0.00002 0.00159
O19 -0.00561 -0.00312 0.01196
O20 0.00160 0.00177 0.00327
O21 -0.00033 -0.00064 0.00538
O22 -0.00083 0.00077 0.00203
O23 0.00149 -0.00097 0.00168
O24 0.00147 -0.00269 0.00532
O25 -0.00263 0.00143 0.00137
O26 -0.00684 0.02415 -0.07419
O27 0.00097 -0.00245 0.00156
O28 -0.00006 -0.00211 0.00139
O29 -0.03192 0.01333 -0.00148
O30 0.00376 -0.00348 0.00251
O31 -0.00022 -0.00037 0.00087
O32 0.00039 0.00151 -0.00008
O33 0.00078 -0.00111 -0.00149
O34 0.00094 0.00174 -0.00181
O35 0.00168 -0.00097 -0.00057
O36 -0.00275 -0.00333 0.00069
Se1 -0.00337 0.00286 0.00032
Se2 0.00133 -0.00024 -0.00039
Se3 0.00042 -0.00297 -0.00352
Se4 0.00108 -0.00113 0.00396
Se5 -0.00212 -0.00042 -0.00940
Se6 0.00065 0.00303 -0.00657
Se7 -0.00010 0.00210 -0.00019
Se8 -0.00363 -0.00312 0.00156
Se9 -0.00128 0.00316 -0.00138
Se10 -0.00345 0.00323 0.00066
Se11 0.01671 -0.02502 0.05238
Se12 0.00178 -0.00096 -0.00212
Sr1 -0.00008 0.00067 0.00149
Sr2 -0.00062 -0.00054 -0.00148
Sr3 -0.00027 0.00051 -0.00169
Sr4 0.00052 -0.00185 0.00351
Ba1 -0.00007 0.00191 -0.00152
Ba2 0.00045 -0.00144 0.00251
Ba3 0.00202 0.00176 -0.00340
Ba4 0.00014 -0.00113 -0.00151
Ba5 -0.00060 -0.00110 0.00533
Ba6 0.00013 0.00146 0.00889
Pb1 0.00445 0.00301 0.00199
Pb2 0.00067 0.00114 -0.00370

O26 moved by 0.00063 0.00456 -0.01428; energy -160025.174733
O1 -0.00207 -0.00043 0.00445
O2 0.00155 -0.00113 -0.00096
O3 -0.00150 0.00300 0.00051
O4 -0.02500 0.01185 0.00198
O5 0.00104 -0.00142 0.00090
O6 -0.00086 -0.00032 0.00081
O7 -0.00079 0.00256 0.00264
O8 0.00270 0.00018 0.00518
O9 -0.00040 0.00151 0.00204
O10 -0.00071 -0.00212 0.00084
O11 -0.00027 0.00276 0.00046
O12 -0.00029 0.00163 0.00047
O13 -0.00318 0.00032 0.00088
O14 0.00106 -0.00082 -0.00077
O15 -0.00108 0.00103 -0.00311
O16 0.00004 -0.00095 -0.00160
O17 0.00038 -0.00192 -0.00440
O18 -0.00069 0.00090 -0.00094
O19 0.00509 0.00363 -0.01062
O20 -0.00088 -0.00191 -0.00462
O21 0.00109 0.00012 -0.00356
O22 0.00030 -0.00179 -0.00136
O23 0.00336 -0.00155 -0.00219
O24 -0.00109 0.00451 -0.00542
O25 -0.00108 0.00046 0.00029
O26 0.00456 -0.02521 0.07347
O27 -0.00013 0.00045 -0.00053
O28 -0.00022 -0.00254 0.00149
O29 0.03132 -0.01241 0.00098
O30 -0.00481 0.00454 -0.00238
O31 -0.00063 0.00004 -0.00210
O32 0.00076 -0.00219 -0.00095
O33 -0.00087 0.00015 0.00072
O34 -0.00264 -0.00191 0.00236
O35 0.00107 -0.00020 -0.00166
O36 0.00348 0.00180 0.00032
Se1 0.00038 -0.00318 -0.00109
Se2 0.00163 -0.00223 -0.00114
Se3 -0.00097 0.00021 -0.00089
Se4 0.00323 0.00153 -0.00686
Se5 -0.00298 -0.00092 0.00776
Se6 0.00014 -0.00053 0.00348
Se7 -0.00081 0.00400 0.00151
Se8 0.00641 0.00252 0.00017
Se9 -0.00050 -0.00067 0.00246
Se10 0.00323 -0.00124 0.00002
Se11 -0.01377 0.02063 -0.05078
Se12 0.00065 0.00185 0.00014
Sr1 0.00009 -0.00082 -0.00179
Sr2 0.00015 0.00009 0.00218
Sr3 0.00049 -0.00083 0.00215
Sr4 0.00004 0.00099 -0.00175
Ba1 0.00032 -0.00036 0.00100
Ba2 0.00020 0.00052 -0.00153
Ba3 -0.00193 -0.00058 0.00203
Ba4 -0.00032 0.00044 0.00112
Ba5 0.00020 0.00124 -0.00517
Ba6 0.00003 -0.00085 -0.00847
Pb1 -0.00413 -0.00320 -0.00202
Pb2 -0.00038 -0.00128 0.00384

O27 moved by 0.01500 0.00000 0.00000; energy -160025.174851
O1 -0.00279 0.00018 0.00070
O2 -0.00121 -0.00085 -0.00020
O3 -0.00062 0.00194 -0.00047
O4 0.00029 0.00187 -0.00080
O5 -0.00096 0.00160 0.00088
O6 -0.00041 -0.00080 -0.00014
O7 -0.00036 0.00093 0.00216
O8 -0.00025 0.00039 -0.00032
O9 -0.00033 0.00074 0.00127
O10 0.00040 0.00005 -0.00065
O11 0.00154 -0.00099 -0.00079
O12 0.00005 0.00009 0.00018
O13 0.00037 0.00106 0.00133
O14 0.00166 -0.00060 0.00078
O15 0.00050 -0.00174 -0.00081
O16 -0.00047 0.00139 -0.00232
O17 0.00042 -0.00209 -0.00198
O18 0.00045 0.00042 0.00049
O19 -0.00109 0.00020 0.00107
O20 0.00370 0.00114 -0.00356
O21 0.00133 -0.00216 0.00045
O22 -0.00016 0.00105 -0.00055
O23 0.00089 0.00081 0.00139
O24 -0.00107 0.00114 0.00025
O25 -0.00080 0.00431 -0.00141
O26 0.00098 -0.00076 0.00036
O27 -0.06198 -0.01215 -0.00402
O28 0.00217 -0.00841 0.00179
O29 0.00064 0.00056 -0.00028
O30 -0.01095 -0.03656 0.01351
O31 0.00830 0.00122 -0.00021
O32 -0.00014 0.00166 0.00000
O33 -0.01120 -0.00540 -0.00199
O34 -0.00106 0.00281 -0.00131
O35 0.00629 -0.00125 0.00003
O36 0.00186 0.00067 -0.00022
Se1 -0.00091 -0.00032 -0.00075
Se2 0.00101 -0.00112 -0.00007
Se3 0.00088 -0.00327 -0.00071
Se4 0.00277 -0.00060 -0.00027
Se5 0.00144 -0.00084 -0.00168
Se6 -0.00040 0.00185 -0.00056
Se7 -0.00024 0.00624 -0.00179
Se8 -0.00006 0.00070 0.00242
Se9 -0.00586 0.00037 0.00259
Se10 0.06680 0.04811 -0.01477
Se11 -0.00083 -0.00187 0.00086
Se12 0.00437 -0.00276 0.00071
Sr1 0.00489 0.00134 0.00087
Sr2 0.00885 -0.00021 0.00524
Sr3 -0.00044 -0.00049 0.00011
Sr4 -0.00224 -0.00129 0.00001
Ba1 0.00098 0.00084 -0.00001
Ba2 0.00018 -0.00064 0.00189
Ba3 -0.00245 -0.00110 -0.00180
Ba4 -0.00150 -0.00090 0.00022
Ba5 -0.00116 0.00016 -0.00205
Ba6 0.00102 0.00136 -0.00040
Pb1 0.00072 0.00007 0.00075
Pb2 -0.01385 0.00190 0.00460

O27 moved by -0.01500 0.00000 0.00000; energy -160025.174837
O1 -0.00055 0.00017 0.00100
O2 0.00245 -0.00042 -0.00075
O3 -0.00137 0.00169 0.00012
O4 -0.00039 0.00177 -0.00093
O5 -0.00023 0.00126 0.00282
O6 -0.00082 -0.00059 0.00099
O7 -0.00027 0.00019 -0.00040
O8 0.00017 0.00041 0.00138
O9 -0.00066 0.00078 0.00214
O10 -0.00042 -0.00007 0.00037
O11 0.00291 -0.00098 -0.00008
O12 0.00032 0.00024 0.00020
O13 -0.00320 0.00077 -0.00119
O14 -0.00138 0.00063 -0.00044
O15 -0.00024 -0.00086 0.00120
O16 0.00022 -0.00070 0.00287
O17 0.00045 -0.00014 -0.00369
O18 -0.00166 0.00046 0.00015
O19 0.00046 0.00025 0.00041
O20 -0.00297 -0.00127 0.00233
O21 -0.00056 0.00169 0.00135
O22 -0.00036 -0.00214 0.00123
O23 0.00391 -0.00329 -0.00189
O24 0.00141 0.00068 -0.00035
O25 -0.00294 -0.00249 0.00310
O26 -0.00065 0.00004 -0.00061
O27 0.06322 0.01224 0.00306
O28 -0.00245 0.00370 0.00107
O29 -0.00084 0.00002 -0.00012
O30 0.00973 0.03827 -0.01361
O31 -0.00904 -0.00151 -0.00107
O32 0.00133 -0.00235 -0.00103
O33 0.01114 0.00441 0.00161
O34 -0.00070 -0.00305 0.00190
O35 -0.00351 0.00009 -0.00226
O36 -0.00109 -0.00211 0.00120
Se1 -0.00213 -0.00006 -0.00001
Se2 0.00198 -0.00137 -0.00144
Se3 -0.00140 0.00050 -0.00374
Se4 0.00161 0.00103 -0.00265
Se5 -0.00653 -0.00055 0.00000
Se6 0.00116 0.00063 -0.00252
Se7 -0.00064 -0.00012 0.00311
Se8 0.00275 -0.00130 -0.00064
Se9 0.00409 0.00204 -0.00140
Se10 -0.06781 -0.04850 0.01665
Se11 0.00105 -0.00184 0.00066
Se12 -0.00194 0.00369 -0.00266
Sr1 -0.00486 -0.00159 -0.00118
Sr2 -0.00900 -0.00034 -0.00401
Sr3 0.00073 0.00015 0.00041
Sr4 0.00282 0.00037 0.00174
Ba1 -0.00074 0.00074 -0.00052
Ba2 0.00059 -0.00020 -0.00096
Ba3 0.00261 0.00234 0.00040
Ba4 0.00132 0.00022 -0.00062
Ba5 0.00065 -0.00008 0.00220
Ba6 -0.00126 -0.00097 0.00007
Pb1 -0.00068 -0.00048 -0.00043
Pb2 0.01418 -0.00208 -0.00452

O27 moved by -0.00214 0.01485 -0.00001; energy -160025.172710
O1 -0.00421 0.00326 0.00102
O2 0.00165 -0.00088 -0.00354
O3 -0.00128 0.00172 0.00065
O4 -0.00005 0.00307 -0.00106
O5 -0.00091 0.00119 -0.00254
O6 0.00008 -0.00252 0.00025
O7 0.00005 -0.00123 0.00241
O8 -0.00019 0.00104 -0.00079
O9 -0.00036 0.00087 0.00077
O10 -0.00013 0.00046 -0.00173
O11 0.00289 -0.00039 0.00060
O12 0.00005 -0.00049 -0.00101
O13 -0.00204 0.00046 -0.00244
O14 -0.00256 0.00357 -0.00025
O15 0.00023 -0.00082 0.00041
O16 0.00185 -0.00105 -0.00232
O17 -0.00069 0.00073 -0.00426
O18 -0.00068 0.00180 0.00092
O19 -0.00006 0.00131 0.00242
O20 -0.00238 -0.00169 -0.00043
O21 0.00022 0.00029 0.00323
O22 0.00453 0.01077 -0.00215
O23 0.00348 -0.00211 0.00181
O24 0.00021 0.00322 0.00163
O25 0.00504 -0.00001 -0.00022
O26 -0.00164 0.00145 -0.00123
O27 -0.00358 -0.35411 0.18296
O28 -0.00664 0.00667 0.00162
O29 0.00001 0.00209 0.00039
O30 -0.03101 0.01994 -0.00937
O31 -0.00119 -0.00276 0.00141
O32 0.00348 0.00861 0.00103
O33 -0.00381 -0.02386 -0.02224
O34 0.00067 0.00857 -0.00347
O35 0.00069 -0.00311 -0.00039
O36 0.00072 -0.00427 0.00103
Se1 -0.00173 0.00016 -0.00078
Se2 0.00135 0.00011 -0.00070
Se3 -0.00179 -0.00057 0.00299
Se4 0.00405 -0.00501 0.00105
Se5 -0.00321 -0.00105 -0.00425
Se6 0.00024 -0.00086 -0.00289
Se7 0.00174 -0.00490 0.00399
Se8 0.00159 -0.00124 0.00228
Se9 0.00007 0.00802 -0.00262
Se10 0.03777 0.33654 -0.13978
Se11 0.00158 -0.00362 0.00071
Se12 -0.00817 -0.00740 0.00000
Sr1 0.00227 -0.00064 -0.01534
Sr2 0.00224 0.00588 0.00433
Sr3 -0.00056 -0.00035 0.00012
Sr4 -0.00165 -0.00133 -0.00274
Ba1 0.00113 -0.00143 0.00218
Ba2 -0.00245 -0.00220 0.00627
Ba3 -0.00390 -0.00335 -0.00364
Ba4 -0.00115 -0.00127 0.00285
Ba5 0.00525 0.00270 0.00667
Ba6 0.00261 -0.01128 -0.00243
Pb1 0.00059 -0.00061 0.00077
Pb2 -0.00032 0.01186 -0.00422

O27 moved by 0.00214 -0.01485 0.00001; energy -160025.172855
O1 0.00086 -0.00291 0.00066
O2 -0.00040 -0.00035 0.00255
O3 -0.00070 0.00192 -0.00100
O4 -0.00005 0.00058 -0.00070
O5 -0.00029 0.00168 0.00616
O6 -0.00126 0.00113 0.00058
O7 -0.00071 0.00234 -0.00064
O8 0.00011 -0.00023 0.00179
O9 -0.00062 0.00064 0.00263
O10 0.00011 -0.00044 0.00139
O11 0.00154 -0.00159 -0.00150
O12 0.00032 0.00082 0.00136
O13 -0.00079 0.00135 0.00253
O14 0.00285 -0.00354 0.00060
O15 0.00003 -0.00182 -0.00005
O16 -0.00206 0.00182 0.00274
O17 0.00156 -0.00292 -0.00139
O18 -0.00052 -0.00093 -0.00027
O19 -0.00056 -0.00088 -0.00098
O20 0.00312 0.00160 -0.00092
O21 0.00056 -0.00084 -0.00141
O22 -0.00513 -0.01200 0.00289
O23 0.00135 -0.00047 -0.00236
O24 0.00013 -0.00143 -0.00168
O25 -0.00882 0.00194 0.00190
O26 0.00194 -0.00215 0.00096
O27 0.00282 0.32890 -0.16565
O28 0.00646 -0.01138 0.00125
O29 -0.00021 -0.00151 -0.00080
O30 0.02933 -0.01809 0.00909
O31 0.00027 0.00240 -0.00256
O32 -0.00238 -0.00946 -0.00204
O33 0.00367 0.02227 0.02135
O34 -0.00240 -0.00868 0.00400
O35 0.00203 0.00195 -0.00180
O36 0.00007 0.00270 0.00000
Se1 -0.00130 -0.00053 0.00004
Se2 0.00162 -0.00260 -0.00081
Se3 0.00126 -0.00228 -0.00735
Se4 0.00033 0.00540 -0.00392
Se5 -0.00193 -0.00020 0.00258
Se6 0.00051 0.00339 -0.00019
Se7 -0.00263 0.01102 -0.00272
Se8 0.00110 0.00064 -0.00039
Se9 -0.00181 -0.00547 0.00358
Se10 -0.03569 -0.31104 0.12485
Se11 -0.00135 -0.00010 0.00082
Se12 0.01072 0.00839 -0.00208
Sr1 -0.00223 0.00030 0.01490
Sr2 -0.00261 -0.00643 -0.00347
Sr3 0.00085 0.00003 0.00045
Sr4 0.00224 0.00036 0.00447
Ba1 -0.00090 0.00300 -0.00270
Ba2 0.00314 0.00132 -0.00522
Ba3 0.00400 0.00462 0.00215
Ba4 0.00099 0.00056 -0.00325
Ba5 -0.00565 -0.00257 -0.00648
Ba6 -0.00283 0.01158 0.00207
Pb1 -0.00054 0.00022 -0.00039
Pb2 0.00044 -0.01199 0.00438

O27 moved by -0.00063 -0.00456 0.01428; energy -160025.173184
O1 -0.00071 0.00018 0.00112
O2 0.00016 -0.00177 0.00344
O3 -0.00148 0.00222 -0.00029
O4 -0.00002 0.00128 -0.00035
O5 0.00004 0.00100 0.00940
O6 -0.00295 0.00065 0.00224
O7 0.00077 0.00290 0.00264
O8 0.00012 -0.00010 0.00228
O9 -0.00068 0.00139 0.00390
O10 -0.00018 -0.00188 0.00270
O11 0.00186 -0.00023 0.00072
O12 0.00017 -0.00023 0.00233
O13 -0.00064 0.00137 0.00431
O14 0.00136 -0.00141 -0.00040
O15 0.00004 -0.00103 0.00077
O16 -0.00513 -0.00214 0.00905
O17 0.00145 -0.00407 -0.00372
O18 -0.00069 -0.00008 0.00019
O19 -0.00056 0.00083 0.00221
O20 0.00326 0.00033 0.00201
O21 0.00037 0.00056 -0.00095
O22 -0.00421 -0.00956 0.00136
O23 0.00153 0.00384 0.00006
O24 0.00054 0.00192 -0.00228
O25 -0.00619 0.00021 0.00039
O26 0.00118 -0.00195 0.00090
O27 0.00256 0.26214 -0.21293
O28 0.00199 -0.00439 -0.00170
O29 -0.00006 -0.00061 -0.00079
O30 0.02359 -0.01139 -0.00333
O31 -0.00069 0.00089 -0.00677
O32 -0.00038 -0.00304 -0.00617
O33 -0.00493 -0.02517 0.04174
O34 -0.00210 -0.00534 0.00185
O35 0.00131 0.00013 -0.00389
O36 -0.00012 0.00062 -0.00113
Se1 -0.00106 -0.00057 -0.00256
Se2 0.00314 -0.00267 -0.00227
Se3 0.00088 0.00243 -0.01102
Se4 0.00189 0.00288 -0.00351
Se5 -0.00063 -0.00634 0.00029
Se6 0.00098 0.00195 -0.00109
Se7 -0.00229 0.00610 0.00226
Se8 0.00091 0.00105 -0.00315
Se9 -0.00035 -0.00006 0.00821
Se10 -0.02916 -0.21430 0.15464
Se11 -0.00076 -0.00060 0.00061
Se12 0.00751 0.00712 0.00519
Sr1 0.00102 -0.00878 0.00366
Sr2 0.00148 -0.00193 0.00705
Sr3 0.00000 -0.00109 -0.00148
Sr4 0.00097 -0.00082 0.00393
Ba1 -0.00052 0.00211 -0.00345
Ba2 0.00454 0.00365 -0.00713
Ba3 0.00216 0.00216 0.00254
Ba4 0.00071 0.00113 -0.00267
Ba5 -0.00783 0.00023 -0.00657
Ba6 -0.00180 0.00713 0.00240
Pb1 0.00001 -0.00102 -0.00269
Pb2 0.00762 -0.00785 0.00590

O27 moved by 0.00063 0.00456 -0.01428; energy -160025.173091
O1 -0.00264 0.00018 0.00059
O2 0.00109 0.00049 -0.00441
O3 -0.00051 0.00140 -0.00005
O4 -0.00008 0.00237 -0.00138
O5 -0.00125 0.00187 -0.00572
O6 0.00177 -0.00207 -0.00138
O7 -0.00142 -0.00179 -0.00085
O8 -0.00021 0.00093 -0.00123
O9 -0.00029 0.00013 -0.00049
O10 0.00017 0.00188 -0.00302
O11 0.00258 -0.00173 -0.00158
O12 0.00019 0.00053 -0.00196
O13 -0.00215 0.00047 -0.00418
O14 -0.00109 0.00145 0.00072
O15 0.00023 -0.00159 -0.00041
O16 0.00478 0.00285 -0.00839
O17 -0.00058 0.00183 -0.00198
O18 -0.00050 0.00096 0.00045
O19 -0.00006 -0.00038 -0.00074
O20 -0.00244 -0.00043 -0.00334
O21 0.00041 -0.00108 0.00274
O22 0.00363 0.00838 -0.00067
O23 0.00329 -0.00632 -0.00057
O24 -0.00019 -0.00009 0.00218
O25 0.00245 0.00168 0.00124
O26 -0.00086 0.00124 -0.00114
O27 -0.00342 -0.28349 0.22244
O28 -0.00230 -0.00019 0.00453
O29 -0.00014 0.00119 0.00041
O30 -0.02478 0.01258 0.00362
O31 -0.00026 -0.00123 0.00553
O32 0.00156 0.00241 0.00510
O33 0.00509 0.02541 -0.04414
O34 0.00034 0.00514 -0.00125
O35 0.00141 -0.00130 0.00167
O36 0.00089 -0.00217 0.00217
Se1 -0.00197 0.00021 0.00179
Se2 -0.00018 0.00020 0.00074
Se3 -0.00141 -0.00516 0.00659
Se4 0.00250 -0.00248 0.00059
Se5 -0.00446 0.00493 -0.00198
Se6 -0.00022 0.00056 -0.00197
Se7 0.00139 -0.00002 -0.00089
Se8 0.00176 -0.00164 0.00500
Se9 -0.00135 0.00259 -0.00720
Se10 0.02981 0.23455 -0.16188
Se11 0.00099 -0.00312 0.00089
Se12 -0.00499 -0.00613 -0.00708
Sr1 -0.00096 0.00850 -0.00419
Sr2 -0.00123 0.00132 -0.00547
Sr3 0.00029 0.00074 0.00202
Sr4 -0.00040 -0.00015 -0.00221
Ba1 0.00076 -0.00052 0.00294
Ba2 -0.00388 -0.00456 0.00813
Ba3 -0.00203 -0.00089 -0.00395
Ba4 -0.00087 -0.00182 0.00229
Ba5 0.00745 -0.00012 0.00668
Ba6 0.00156 -0.00677 -0.00274
Pb1 0.00005 0.00059 0.00302
Pb2 -0.00733 0.00766 -0.00563

O28 moved by 0.01500 0.00000 0.00000; energy -160025.174811
O1 -0.00327 0.00252 0.00286
O2 0.00082 -0.00082 -0.00096
O3 -0.00129 0.00342 -0.00469
O4 0.00033 0.00157 -0.00145
O5 -0.00050 0.00147 0.00150
O6 -0.00273 -0.00077 0.00063
O7 0.00220 0.00085 0.00025
O8 -0.00100 0.00022 0.00053
O9 -0.00087 0.00100 0.00027
O10 -0.00010 0.00002 -0.00021
O11 0.00357 -0.00051 0.00103
O12 0.00058 -0.00008 0.00022
O13 -0.00200 0.00094 -0.00022
O14 -0.00983 -0.04170 0.01760
O15 0.00050 -0.00133 0.00040
O16 0.00036 0.00029 0.00032
O17 -0.01037 -0.00600 -0.00557
O18 0.00033 -0.00002 0.00091
O19 -0.00042 0.00022 -0.00008
O20 0.00038 0.00032 0.00047
O21 0.00110 0.00004 0.00084
O22 0.00118 0.00055 -0.00053
O23 0.00130 -0.00121 -0.00024
O24 0.00002 0.00395 -0.00174
O25 0.00386 -0.00009 0.00174
O26 0.00117 -0.00033 0.00001
O27 0.00272 -0.00725 0.00087
O28 -0.06699 -0.02036 0.00068
O29 0.00094 -0.00070 -0.00073
O30 0.00104 -0.00002 0.00047
O31 -0.00084 0.00183 0.00033
O32 0.00658 0.00074 -0.00212
O33 -0.00014 -0.00164 0.00032
O34 -0.00233 -0.00006 0.00069
O35 0.00320 0.00519 -0.00326
O36 0.00046 0.00121 -0.00046
Se1 -0.00291 0.00027 -0.00033
Se2 0.00276 -0.00396 0.00143
Se3 -0.00061 -0.00105 -0.00173
Se4 0.00680 0.00027 -0.00230
Se5 -0.00195 -0.00156 0.00027
Se6 -0.00062 0.00132 -0.00156
Se7 0.07014 0.05995 -0.02182
Se8 0.00186 -0.00045 0.00053
Se9 0.00266 -0.00323 0.00214
Se10 0.00008 0.00418 -0.00187
Se11 -0.00060 -0.00140 0.00153
Se12 -0.00428 0.00078 0.00269
Sr1 0.01120 -0.00045 0.00576
Sr2 0.00377 0.00145 0.00159
Sr3 0.00044 0.00013 0.00074
Sr4 -0.01218 0.00253 0.00599
Ba1 0.00005 0.00059 0.00115
Ba2 0.00123 -0.00041 0.00078
Ba3 0.00118 0.00191 -0.00092
Ba4 -0.00097 -0.00033 -0.00254
Ba5 -0.00182 -0.00029 0.00062
Ba6 -0.00248 -0.00173 -0.00116
Pb1 -0.00049 -0.00084 -0.00020
Pb2 -0.00318 -0.00115 -0.00151

O28 moved by -0.01500 0.00000 0.00000; energy -160025.174818
O1 -0.00006 -0.00219 -0.00116
O2 0.00046 -0.00046 -0.00002
O3 -0.00071 0.00022 0.00431
O4 -0.00042 0.00206 -0.00030
O5 -0.00069 0.00139 0.00214
O6 0.00155 -0.00062 0.00018
O7 -0.00285 0.00026 0.00147
O8 0.00092 0.00060 0.00050
O9 -0.00012 0.00051 0.00308
O10 0.00008 -0.00002 -0.00013
O11 0.00087 -0.00147 -0.00194
O12 -0.00022 0.00042 0.00011
O13 -0.00082 0.00088 0.00032
O14 0.01027 0.04114 -0.01703
O15 -0.00024 -0.00128 -0.00004
O16 -0.00061 0.00041 0.00021
O17 0.01123 0.00380 -0.00046
O18 -0.00153 0.00092 -0.00028
O19 -0.00020 0.00024 0.00154
O20 0.00036 -0.00044 -0.00177
O21 -0.00032 -0.00054 0.00096
O22 -0.00168 -0.00165 0.00124
O23 0.00350 -0.00129 -0.00026
O24 0.00034 -0.00206 0.00162
O25 -0.00757 0.00199 -0.00004
O26 -0.00085 -0.00037 -0.00026
O27 -0.00191 0.00532 0.00017
O28 0.06612 0.01372 0.00434
O29 -0.00114 0.00127 0.00035
O30 -0.00215 0.00114 -0.00035
O31 -0.00001 -0.00215 -0.00152
O32 -0.00554 -0.00147 0.00117
O33 0.00005 0.00071 -0.00107
O34 0.00058 -0.00012 -0.00011
O35 -0.00042 -0.00627 0.00103
O36 0.00034 -0.00265 0.00146
Se1 -0.00013 -0.00065 -0.00037
Se2 0.00019 0.00148 -0.00289
Se3 0.00006 -0.00171 -0.00267
Se4 -0.00242 0.00013 -0.00061
Se5 -0.00313 0.00014 -0.00194
Se6 0.00139 0.00117 -0.00151
Se7 -0.07012 -0.05153 0.02186
Se8 0.00083 -0.00014 0.00133
Se9 -0.00449 0.00568 -0.00112
Se10 -0.00026 -0.00222 0.00252
Se11 0.00083 -0.00231 -0.00001
Se12 0.00671 0.00020 -0.00482
Sr1 -0.01160 0.00042 -0.00669
Sr2 -0.00427 -0.00182 -0.00089
Sr3 -0.00015 -0.00046 -0.00018
Sr4 0.01289 -0.00347 -0.00428
Ba1 0.00014 0.00094 -0.00159
Ba2 -0.00052 -0.00048 0.00024
Ba3 -0.00104 -0.00074 -0.00053
Ba4 0.00088 -0.00035 0.00218
Ba5 0.00140 0.00037 -0.00043
Ba6 0.00221 0.00206 0.00078
Pb1 0.00053 0.00044 0.00055
Pb2 0.00346 0.00097 0.00160

O28 moved by -0.00214 0.01485 -0.00001; energy -160025.172840
O1 -0.00020 -0.00064 0.00317
O2 0.00165 -0.00245 -0.00091
O3 0.00061 0.00022 -0.00309
O4 0.00003 0.00178 -0.00039
O5 -0.00047 0.00157 0.00092
O6 0.00041 -0.00084 -0.00267
O7 -0.00218 -0.00059 -0.00084
O8 0.00057 0.00156 0.00256
O9 -0.00079 0.00034 -0.00260
O10 -0.00011 -0.00054 -0.00135
O11 0.00205 -0.00191 -0.00307
O12 0.00009 0.00087 -0.00176
O13 -0.00093 0.00139 0.00079
O14 -0.02762 0.02134 -0.01215
O15 0.00011 0.00000 0.00008
O16 -0.00005 -0.00005 0.00155
O17 -0.00289 -0.02601 -0.02297
O18 -0.00258 0.00225 -0.00100
O19 -0.00026 0.00073 -0.00071
O20 0.00029 -0.00195 0.00100
O21 0.00033 0.00151 0.00132
O22 0.00001 -0.00378 0.00086
O23 0.00013 0.00149 -0.00003
O24 0.00177 0.00934 -0.00387
O25 -0.00235 -0.00204 0.00147
O26 -0.00004 0.00111 0.00054
O27 -0.00597 0.00809 0.00062
O28 -0.00655 -0.32833 0.17676
O29 -0.00075 0.00177 0.00283
O30 -0.00340 0.00412 -0.00024
O31 0.00289 0.00857 0.00179
O32 -0.00006 -0.00310 0.00180
O33 -0.00112 0.00152 -0.00167
O34 -0.00063 0.00241 0.00193
O35 0.00772 0.00111 -0.00126
O36 0.00511 0.01069 -0.00177
Se1 -0.00149 -0.00056 0.00223
Se2 -0.00001 -0.00068 0.00465
Se3 -0.00053 0.00031 -0.00223
Se4 0.00089 0.00005 -0.00483
Se5 -0.00083 -0.00565 0.00162
Se6 0.00204 -0.00057 -0.00143
Se7 0.03652 0.31062 -0.13093
Se8 0.00119 -0.00023 0.00033
Se9 -0.00905 -0.00677 0.00101
Se10 0.00207 -0.00690 0.00339
Se11 0.00019 -0.00384 -0.00138
Se12 0.00175 0.00673 -0.00412
Sr1 0.00166 0.00606 0.00253
Sr2 0.00237 -0.00098 -0.01417
Sr3 0.00052 -0.00018 0.00093
Sr4 0.00011 0.00899 -0.00267
Ba1 -0.00250 -0.00086 0.00551
Ba2 0.00132 -0.00284 0.00293
Ba3 0.00269 -0.01101 -0.00287
Ba4 0.00524 0.00234 0.00675
Ba5 -0.00124 -0.00126 0.00307
Ba6 -0.00388 -0.00378 -0.00287
Pb1 -0.00111 -0.00019 -0.00016
Pb2 -0.00277 -0.00036 -0.00495

O28 moved by 0.00214 -0.01485 0.00001; energy -160025.172802
O1 -0.00315 0.00107 -0.00141
O2 -0.00041 0.00118 -0.00007
O3 -0.00264 0.00334 0.00285
O4 -0.00012 0.00189 -0.00136
O5 -0.00073 0.00130 0.00274
O6 -0.00160 -0.00059 0.00351
O7 0.00153 0.00169 0.00262
O8 -0.00065 -0.00073 -0.00149
O9 -0.00019 0.00117 0.00604
O10 0.00009 0.00054 0.00104
O11 0.00239 -0.00006 0.00220
O12 0.00027 -0.00056 0.00213
O13 -0.00188 0.00043 -0.00067
O14 0.02852 -0.02210 0.01299
O15 0.00015 -0.00262 0.00030
O16 -0.00022 0.00074 -0.00102
O17 0.00384 0.02445 0.01739
O18 0.00141 -0.00138 0.00167
O19 -0.00037 -0.00027 0.00223
O20 0.00047 0.00184 -0.00232
O21 0.00045 -0.00202 0.00049
O22 -0.00052 0.00280 -0.00020
O23 0.00468 -0.00400 -0.00046
O24 -0.00145 -0.00758 0.00382
O25 -0.00134 0.00393 0.00017
O26 0.00036 -0.00182 -0.00080
O27 0.00668 -0.01002 0.00041
O28 0.00833 0.34538 -0.19030
O29 0.00055 -0.00117 -0.00325
O30 0.00229 -0.00301 0.00035
O31 -0.00367 -0.00875 -0.00300
O32 0.00130 0.00243 -0.00286
O33 0.00104 -0.00249 0.00089
O34 -0.00113 -0.00255 -0.00140
O35 -0.00490 -0.00229 -0.00098
O36 -0.00425 -0.01203 0.00272
Se1 -0.00155 0.00019 -0.00300
Se2 0.00297 -0.00172 -0.00621
Se3 0.00000 -0.00308 -0.00217
Se4 0.00355 0.00019 0.00189
Se5 -0.00425 0.00426 -0.00335
Se6 -0.00129 0.00308 -0.00166
Se7 -0.04024 -0.32639 0.14804
Se8 0.00148 -0.00037 0.00152
Se9 0.00720 0.00918 0.00014
Se10 -0.00225 0.00886 -0.00269
Se11 0.00004 0.00009 0.00292
Se12 0.00066 -0.00588 0.00221
Sr1 -0.00179 -0.00613 -0.00301
Sr2 -0.00286 0.00065 0.01492
Sr3 -0.00024 -0.00017 -0.00042
Sr4 0.00065 -0.00998 0.00434
Ba1 0.00275 0.00242 -0.00606
Ba2 -0.00060 0.00195 -0.00192
Ba3 -0.00259 0.01229 0.00145
Ba4 -0.00543 -0.00307 -0.00716
Ba5 0.00081 0.00137 -0.00288
Ba6 0.00367 0.00409 0.00257
Pb1 0.00115 -0.00023 0.00046
Pb2 0.00304 0.00025 0.00507

O28 moved by -0.00063 -0.00456 0.01428; energy -160025.173022
O1 -0.00191 0.00561 0.00170
O2 -0.00188 0.00097 0.00143
O3 -0.00570 -0.00131 0.01075
O4 -0.00038 0.00262 -0.00086
O5 -0.00082 0.00222 0.00402
O6 -0.00069 -0.00205 0.00439
O7 0.00231 0.00104 0.00387
O8 0.00010 0.00121 0.00179
O9 0.00021 0.00028 0.00963
O10 0.00000 -0.00038 0.00195
O11 0.00258 -0.00020 0.00368
O12 -0.00006 -0.00173 0.00307
O13 -0.00163 0.00133 0.00109
O14 0.02395 -0.01436 -0.00241
O15 0.00039 -0.00230 0.00100
O16 -0.00099 0.00107 -0.00005
O17 -0.00527 -0.02319 0.03972
O18 0.00075 -0.00125 0.00151
O19 -0.00042 -0.00028 0.00297
O20 0.00176 0.00249 0.00061
O21 0.00050 -0.00115 0.00058
O22 -0.00075 0.00083 -0.00103
O23 0.00318 -0.00146 -0.00020
O24 -0.00114 -0.00467 0.00185
O25 -0.00181 0.00245 -0.00101
O26 0.00011 -0.00098 -0.00044
O27 0.00251 -0.00305 -0.00255
O28 0.00725 0.28883 -0.23356
O29 0.00009 -0.00006 -0.00291
O30 0.00096 -0.00087 -0.00065
O31 -0.00170 -0.00265 -0.00656
O32 0.00140 0.00080 -0.00593
O33 0.00097 -0.00353 -0.00136
O34 -0.00030 0.00121 -0.00227
O35 -0.00313 -0.00373 -0.00250
O36 -0.00352 -0.00975 0.00128
Se1 -0.00150 0.00106 -0.00479
Se2 0.00229 0.00370 -0.01033
Se3 0.00139 -0.00323 -0.00372
Se4 0.00366 -0.00593 0.00024
Se5 -0.00281 0.00199 -0.00331
Se6 -0.00067 0.00296 -0.00205
Se7 -0.03550 -0.23976 0.17557
Se8 0.00160 -0.00054 -0.00086
Se9 0.00481 0.00852 0.00692
Se10 -0.00208 0.00409 0.00197
Se11 0.00064 -0.00138 0.00223
Se12 0.00209 -0.00107 0.00548
Sr1 0.00167 -0.00204 0.00703
Sr2 0.00113 -0.00897 0.00263
Sr3 0.00027 -0.00101 -0.00214
Sr4 0.00786 -0.00725 0.00607
Ba1 0.00403 0.00483 -0.00816
Ba2 -0.00024 0.00096 -0.00263
Ba3 -0.00154 0.00804 0.00185
Ba4 -0.00759 -0.00034 -0.00748
Ba5 0.00064 0.00165 -0.00227
Ba6 0.00187 0.00203 0.00312
Pb1 -0.00029 -0.00125 -0.00235
Pb2 0.00134 -0.00112 0.00437

O28 moved by 0.00063 0.00456 -0.01428; energy -160025.173037
O1 -0.00145 -0.00528 0.00001
O2 0.00311 -0.00221 -0.00242
O3 0.00380 0.00492 -0.01126
O4 0.00029 0.00102 -0.00088
O5 -0.00039 0.00065 -0.00037
O6 -0.00051 0.00066 -0.00356
O7 -0.00301 0.00006 -0.00211
O8 -0.00018 -0.00040 -0.00075
O9 -0.00118 0.00123 -0.00625
O10 -0.00001 0.00040 -0.00228
O11 0.00185 -0.00180 -0.00458
O12 0.00042 0.00206 -0.00272
O13 -0.00119 0.00048 -0.00100
O14 -0.02352 0.01426 0.00256
O15 -0.00013 -0.00032 -0.00064
O16 0.00073 -0.00036 0.00055
O17 0.00585 0.01987 -0.04384
O18 -0.00194 0.00213 -0.00088
O19 -0.00020 0.00072 -0.00151
O20 -0.00101 -0.00260 -0.00195
O21 0.00028 0.00063 0.00121
O22 0.00024 -0.00183 0.00168
O23 0.00163 -0.00106 -0.00030
O24 0.00149 0.00650 -0.00196
O25 -0.00189 -0.00056 0.00267
O26 0.00021 0.00028 0.00020
O27 -0.00166 0.00098 0.00363
O28 -0.00528 -0.27305 0.22667
O29 -0.00028 0.00065 0.00253
O30 -0.00205 0.00197 0.00078
O31 0.00084 0.00225 0.00540
O32 -0.00014 -0.00149 0.00494
O33 -0.00106 0.00261 0.00064
O34 -0.00146 -0.00139 0.00284
O35 0.00591 0.00258 0.00032
O36 0.00437 0.00837 -0.00029
Se1 -0.00152 -0.00144 0.00406
Se2 0.00068 -0.00622 0.00885
Se3 -0.00192 0.00044 -0.00066
Se4 0.00074 0.00634 -0.00314
Se5 -0.00227 -0.00338 0.00163
Se6 0.00143 -0.00046 -0.00100
Se7 0.03314 0.22652 -0.16492
Se8 0.00109 -0.00007 0.00274
Se9 -0.00668 -0.00611 -0.00596
Se10 0.00191 -0.00208 -0.00139
Se11 -0.00042 -0.00235 -0.00073
Se12 0.00028 0.00194 -0.00742
Sr1 -0.00245 0.00207 -0.00819
Sr2 -0.00164 0.00858 -0.00175
Sr3 0.00001 0.00070 0.00269
Sr4 -0.00721 0.00631 -0.00448
Ba1 -0.00373 -0.00323 0.00766
Ba2 0.00095 -0.00186 0.00364
Ba3 0.00166 -0.00683 -0.00329
Ba4 0.00737 -0.00038 0.00715
Ba5 -0.00107 -0.00157 0.00244
Ba6 -0.00210 -0.00173 -0.00348
Pb1 0.00033 0.00086 0.00269
Pb2 -0.00105 0.00100 -0.00423

O29 moved by 0.01500 0.00000 0.00000; energy -160025.174681
O1 0.00559 0.00075 0.00098
O2 0.00144 -0.00065 -0.00027
O3 -0.00108 0.00071 0.00054
O4 -0.01126 -0.00367 -0.00824
O5 0.00043 0.00102 0.00080
O6 -0.00024 -0.00057 0.00058
O7 -0.00082 0.00020 0.00086
O8 0.00114 0.00144 0.00265
O9 -0.00043 0.00083 0.00220
O10 -0.00078 0.00032 0.00011
O11 0.00209 -0.00068 -0.00030
O12 -0.00001 -0.00004 0.00010
O13 -0.00209 0.00128 0.00181
O14 0.00602 -0.00411 -0.00441
O15 -0.00035 -0.00181 0.00096
O16 0.00000 0.00051 0.00014
O17 0.00168 -0.00164 -0.00400
O18 -0.00240 0.00045 -0.00049
O19 0.00036 0.00010 0.00044
O20 -0.00021 -0.00008 -0.00023
O21 -0.00173 -0.00126 0.00425
O22 -0.00063 0.00017 0.00192
O23 0.00531 -0.00088 -0.00190
O24 0.00299 -0.00095 0.00284
O25 -0.00383 0.00158 0.00071
O26 -0.00220 -0.02162 -0.04051
O27 0.00116 -0.00078 0.00066
O28 0.00090 -0.00282 0.00152
O29 -0.08439 0.01227 0.02623
O30 0.00137 -0.00191 0.00023
O31 -0.00088 0.00088 -0.00076
O32 0.00267 0.00541 0.00309
O33 0.00077 -0.00045 -0.00097
O34 0.00395 0.00070 0.00005
O35 0.00073 -0.00100 -0.00124
O36 -0.00043 0.00065 0.00035
Se1 -0.00100 0.00014 -0.00028
Se2 0.00139 -0.00084 -0.00147
Se3 -0.00052 -0.00132 -0.00174
Se4 -0.00167 -0.00222 -0.00527
Se5 -0.00415 0.00200 -0.00135
Se6 0.00213 0.00067 -0.00356
Se7 -0.00516 0.00448 0.00105
Se8 0.00368 -0.00081 -0.00032
Se9 -0.00067 0.00022 0.00056
Se10 -0.00263 0.00146 0.00079
Se11 0.05964 0.01342 0.02627
Se12 0.00291 -0.00126 -0.00368
Sr1 -0.00141 -0.00022 0.00048
Sr2 -0.00099 -0.00053 0.00020
Sr3 0.00029 0.00065 -0.00044
Sr4 0.00662 -0.00340 0.00162
Ba1 -0.00059 0.00054 -0.00089
Ba2 -0.00179 -0.00218 -0.00032
Ba3 0.00920 0.00538 -0.00454
Ba4 0.00105 -0.00016 0.00003
Ba5 0.00042 0.00285 0.00038
Ba6 0.00961 -0.00104 0.00037
Pb1 -0.00246 -0.00246 0.00143
Pb2 0.00120 0.00026 -0.00003

O29 moved by -0.01500 0.00000 0.00000; energy -160025.174690
O1 -0.00903 -0.00040 0.00065
O2 -0.00019 -0.00060 -0.00069
O3 -0.00089 0.00292 -0.00089
O4 0.01108 0.00709 0.00681
O5 -0.00163 0.00185 0.00287
O6 -0.00096 -0.00083 0.00026
O7 0.00015 0.00089 0.00089
O8 -0.00117 -0.00068 -0.00170
O9 -0.00054 0.00068 0.00121
O10 0.00075 -0.00031 -0.00041
O11 0.00232 -0.00130 -0.00058
O12 0.00035 0.00034 0.00027
O13 -0.00073 0.00055 -0.00166
O14 -0.00577 0.00421 0.00482
O15 0.00059 -0.00083 -0.00055
O16 -0.00027 0.00018 0.00039
O17 -0.00081 -0.00055 -0.00164
O18 0.00121 0.00043 0.00117
O19 -0.00099 0.00035 0.00109
O20 0.00096 -0.00001 -0.00104
O21 0.00249 0.00072 -0.00239
O22 0.00011 -0.00118 -0.00122
O23 -0.00050 -0.00165 0.00143
O24 -0.00261 0.00273 -0.00283
O25 0.00010 0.00033 0.00095
O26 0.00270 0.02047 0.03959
O27 -0.00033 -0.00121 0.00037
O28 -0.00118 -0.00181 0.00136
O29 0.08311 -0.01151 -0.02944
O30 -0.00247 0.00297 -0.00012
O31 0.00004 -0.00124 -0.00048
O32 -0.00151 -0.00603 -0.00407
O33 -0.00086 -0.00051 0.00019
O34 -0.00575 -0.00088 0.00046
O35 0.00201 -0.00018 -0.00099
O36 0.00123 -0.00213 0.00064
Se1 -0.00199 -0.00045 -0.00048
Se2 0.00157 -0.00163 -0.00005
Se3 -0.00001 -0.00146 -0.00268
Se4 0.00599 0.00265 0.00253
Se5 -0.00093 -0.00333 -0.00041
Se6 -0.00137 0.00185 0.00042
Se7 0.00425 0.00159 0.00024
Se8 -0.00096 0.00018 0.00213
Se9 -0.00111 0.00227 0.00054
Se10 0.00242 0.00055 -0.00012
Se11 -0.05935 -0.01628 -0.02251
Se12 -0.00046 0.00214 0.00167
Sr1 0.00142 0.00003 -0.00077
Sr2 0.00051 0.00007 0.00047
Sr3 -0.00008 -0.00096 0.00090
Sr4 -0.00600 0.00250 0.00018
Ba1 0.00084 0.00102 0.00035
Ba2 0.00245 0.00129 0.00134
Ba3 -0.00931 -0.00443 0.00344
Ba4 -0.00123 -0.00055 -0.00045
Ba5 -0.00082 -0.00279 -0.00019
Ba6 -0.00858 0.00118 -0.00030
Pb1 0.00261 0.00208 -0.00111
Pb2 -0.00090 -0.00040 0.00015

O29 moved by -0.00214 0.01485 -0.00001; energy -160025.174390
O1 -0.00418 -0.00172 -0.00055
O2 0.00020 0.00013 0.00060
O3 -0.00215 0.00381 -0.00296
O4 -0.00322 -0.02119 -0.03389
O5 -0.00102 0.00217 0.00396
O6 -0.00134 0.00060 0.00027
O7 0.00084 0.00182 -0.00235
O8 0.00066 -0.00207 -0.00141
O9 -0.00046 0.00079 0.00111
O10 -0.00015 0.00117 0.00110
O11 0.00290 -0.00227 -0.00115
O12 0.00022 0.00052 -0.00002
O13 -0.00136 0.00103 0.00208
O14 -0.00784 0.00090 0.00558
O15 0.00050 -0.00148 -0.00039
O16 -0.00011 0.00060 0.00094
O17 -0.00050 0.00014 -0.00051
O18 -0.00028 -0.00050 -0.00016
O19 -0.00102 -0.00051 0.00133
O20 0.00034 0.00101 0.00125
O21 -0.00023 -0.00055 -0.00200
O22 0.00028 -0.00213 0.00214
O23 0.00332 -0.00050 -0.00112
O24 0.00051 0.00014 -0.00049
O25 -0.00207 0.00312 0.00316
O26 -0.01654 0.00176 0.01773
O27 0.00058 0.00082 0.00016
O28 -0.00128 -0.00093 0.00145
O29 0.02380 -0.12179 -0.09827
O30 -0.00160 0.00136 -0.00051
O31 -0.00089 0.00086 -0.00084
O32 0.00622 0.00392 0.00431
O33 -0.00014 0.00034 -0.00072
O34 -0.00100 -0.00294 0.00056
O35 -0.00199 0.00588 -0.00088
O36 0.00180 0.00598 -0.00040
Se1 -0.00210 0.00052 0.00221
Se2 0.00189 -0.00398 0.00078
Se3 0.00008 -0.00224 -0.00426
Se4 0.00329 0.00662 0.00172
Se5 -0.00337 -0.00072 -0.00097
Se6 -0.00029 0.00240 -0.00047
Se7 0.00340 0.00172 -0.00036
Se8 0.00209 -0.00117 -0.00238
Se9 0.00241 -0.00423 0.00286
Se10 0.00059 -0.00037 0.00091
Se11 0.00048 0.10478 0.11563
Se12 0.00134 -0.00031 -0.00571
Sr1 -0.00054 -0.00166 0.00107
Sr2 -0.00070 -0.00188 -0.00067
Sr3 0.00068 0.00119 0.00118
Sr4 -0.00136 0.00617 0.00116
Ba1 0.00015 0.00146 -0.00090
Ba2 -0.00216 -0.00252 -0.00017
Ba3 0.00460 0.01085 -0.00569
Ba4 -0.00002 -0.00079 -0.00263
Ba5 0.00093 -0.00531 0.00012
Ba6 -0.00690 0.00780 -0.00021
Pb1 0.00201 0.00400 -0.00171
Pb2 0.00070 -0.00260 -0.00060

O29 moved by 0.00214 -0.01485 0.00001; energy -160025.174395
O1 0.00080 0.00204 0.00224
O2 0.00105 -0.00139 -0.00156
O3 0.00014 -0.00017 0.00256
O4 0.00327 0.02489 0.03203
O5 -0.00018 0.00071 -0.00028
O6 0.00013 -0.00199 0.00056
O7 -0.00147 -0.00071 0.00404
O8 -0.00074 0.00288 0.00243
O9 -0.00052 0.00072 0.00228
O10 0.00013 -0.00116 -0.00141
O11 0.00154 0.00028 0.00026
O12 0.00014 -0.00021 0.00038
O13 -0.00147 0.00080 -0.00196
O14 0.00802 -0.00086 -0.00517
O15 -0.00025 -0.00115 0.00078
O16 -0.00015 0.00010 -0.00040
O17 0.00136 -0.00233 -0.00513
O18 -0.00090 0.00137 0.00081
O19 0.00040 0.00096 0.00016
O20 0.00041 -0.00110 -0.00252
O21 0.00101 0.00004 0.00381
O22 -0.00078 0.00108 -0.00144
O23 0.00149 -0.00199 0.00063
O24 -0.00018 0.00168 0.00040
O25 -0.00161 -0.00120 -0.00145
O26 0.01689 -0.00234 -0.01838
O27 0.00025 -0.00279 0.00087
O28 0.00096 -0.00373 0.00145
O29 -0.02359 0.11954 0.10012
O30 0.00049 -0.00024 0.00062
O31 0.00003 -0.00118 -0.00035
O32 -0.00497 -0.00458 -0.00527
O33 0.00004 -0.00128 -0.00004
O34 -0.00076 0.00274 0.00001
O35 0.00470 -0.00692 -0.00132
O36 -0.00105 -0.00755 0.00138
Se1 -0.00093 -0.00085 -0.00292
Se2 0.00108 0.00148 -0.00226
Se3 -0.00061 -0.00054 -0.00017
Se4 0.00112 -0.00619 -0.00461
Se5 -0.00172 -0.00067 -0.00074
Se6 0.00104 0.00012 -0.00261
Se7 -0.00425 0.00440 0.00165
Se8 0.00061 0.00055 0.00420
Se9 -0.00414 0.00669 -0.00182
Se10 -0.00077 0.00233 -0.00025
Se11 -0.00027 -0.10765 -0.11609
Se12 0.00107 0.00121 0.00368
Sr1 0.00055 0.00150 -0.00136
Sr2 0.00023 0.00141 0.00135
Sr3 -0.00044 -0.00150 -0.00068
Sr4 0.00156 -0.00542 0.00056
Ba1 0.00010 0.00012 0.00038
Ba2 0.00284 0.00161 0.00117
Ba3 -0.00466 -0.00965 0.00445
Ba4 -0.00016 0.00009 0.00221
Ba5 -0.00136 0.00533 0.00008
Ba6 0.00675 -0.00735 -0.00004
Pb1 -0.00192 -0.00439 0.00201
Pb2 -0.00043 0.00242 0.00070

O29 moved by -0.00063 -0.00456 0.01428; energy -160025.172977
O1 -0.00173 0.00064 -0.00154
O2 -0.00008 0.00002 0.00092
O3 0.00003 0.00014 -0.00070
O4 0.00013 -0.01166 0.04501
O5 -0.00136 0.00293 0.00475
O6 -0.00003 -0.00072 0.00050
O7 -0.00098 -0.00062 -0.00016
O8 0.00159 -0.00002 -0.00248
O9 -0.00008 0.00021 0.00299
O10 -0.00002 0.00129 0.00147
O11 0.00097 -0.00245 0.00025
O12 -0.00089 -0.00222 0.00180
O13 -0.00124 0.00252 0.00340
O14 -0.00930 0.00692 0.00342
O15 -0.00118 -0.00553 0.00662
O16 -0.00047 -0.00053 0.00222
O17 -0.00073 0.00075 0.00039
O18 0.00002 0.00031 0.00490
O19 -0.00105 -0.00012 0.00610
O20 0.00035 0.00126 0.00335
O21 0.00385 -0.00276 0.01161
O22 0.00124 0.00186 0.00254
O23 -0.00030 -0.00349 0.00467
O24 -0.00175 -0.00069 0.00348
O25 -0.00277 0.00196 0.00098
O26 -0.02431 0.01160 -0.00125
O27 0.00022 -0.00101 0.00019
O28 -0.00040 0.00014 -0.00041
O29 0.02599 -0.05082 -0.33909
O30 -0.00097 -0.00086 -0.00135
O31 0.00028 -0.00300 -0.00195
O32 0.00193 0.00259 -0.00233
O33 -0.00064 -0.00114 -0.00298
O34 -0.00113 0.00293 -0.00512
O35 0.00276 -0.00133 -0.00210
O36 0.00084 -0.00195 -0.00378
Se1 0.00098 0.00535 -0.00216
Se2 0.00083 -0.00021 -0.00167
Se3 0.00052 -0.00160 -0.00554
Se4 0.00207 -0.00423 0.00553
Se5 -0.00052 0.00039 -0.00625
Se6 0.00059 0.00371 -0.01201
Se7 0.00416 -0.00110 0.00106
Se8 0.00247 -0.00269 -0.00447
Se9 -0.00207 0.00286 0.00238
Se10 0.00039 0.00208 0.00251
Se11 0.00575 0.06451 0.27432
Se12 0.00085 -0.00316 -0.00168
Sr1 0.00071 0.00033 0.00258
Sr2 -0.00064 -0.00025 -0.00197
Sr3 -0.00506 0.00209 -0.00801
Sr4 0.00102 -0.00978 0.01101
Ba1 0.00033 0.00067 -0.00334
Ba2 -0.00211 -0.00297 0.00172
Ba3 -0.00207 -0.00164 0.00321
Ba4 -0.00018 -0.00239 -0.00455
Ba5 0.00051 -0.00442 0.00256
Ba6 -0.00470 0.00047 0.00653
Pb1 0.00740 0.00281 -0.00639
Pb2 0.00000 0.00198 -0.00173

O29 moved by 0.00063 0.00456 -0.01428; energy -160025.172896
O1 -0.00156 -0.00029 0.00326
O2 0.00133 -0.00127 -0.00189
O3 -0.00202 0.00346 0.00039
O4 -0.00020 0.01558 -0.04872
O5 0.00017 -0.00007 -0.00108
O6 -0.00117 -0.00069 0.00035
O7 0.00032 0.00172 0.00197
O8 -0.00164 0.00084 0.00357
O9 -0.00090 0.00131 0.00043
O10 0.00000 -0.00130 -0.00178
O11 0.00348 0.00048 -0.00112
O12 0.00126 0.00257 -0.00144
O13 -0.00158 -0.00073 -0.00330
O14 0.00951 -0.00682 -0.00311
O15 0.00146 0.00288 -0.00624
O16 0.00020 0.00122 -0.00169
O17 0.00158 -0.00295 -0.00606
O18 -0.00121 0.00058 -0.00423
O19 0.00041 0.00058 -0.00460
O20 0.00040 -0.00136 -0.00466
O21 -0.00301 0.00218 -0.00971
O22 -0.00173 -0.00285 -0.00187
O23 0.00507 0.00096 -0.00512
O24 0.00206 0.00254 -0.00359
O25 -0.00093 -0.00007 0.00067
O26 0.02479 -0.01248 0.00112
O27 0.00060 -0.00099 0.00084
O28 0.00011 -0.00478 0.00327
O29 -0.02676 0.06091 0.36048
O30 -0.00013 0.00197 0.00146
O31 -0.00112 0.00262 0.00069
O32 -0.00080 -0.00332 0.00124
O33 0.00055 0.00018 0.00221
O34 -0.00059 -0.00308 0.00566
O35 0.00001 0.00012 -0.00013
O36 -0.00005 0.00046 0.00476
Se1 -0.00404 -0.00577 0.00135
Se2 0.00214 -0.00226 0.00012
Se3 -0.00106 -0.00118 0.00113
Se4 0.00223 0.00458 -0.00849
Se5 -0.00454 -0.00180 0.00453
Se6 0.00017 -0.00121 0.00889
Se7 -0.00506 0.00721 0.00028
Se8 0.00022 0.00212 0.00632
Se9 0.00028 -0.00035 -0.00125
Se10 -0.00057 -0.00010 -0.00185
Se11 -0.00446 -0.07738 -0.29348
Se12 0.00156 0.00403 -0.00026
Sr1 -0.00070 -0.00046 -0.00290
Sr2 0.00017 -0.00019 0.00267
Sr3 0.00540 -0.00242 0.00854
Sr4 -0.00049 0.00904 -0.00917
Ba1 -0.00009 0.00089 0.00283
Ba2 0.00280 0.00206 -0.00074
Ba3 0.00163 0.00235 -0.00410
Ba4 0.00002 0.00166 0.00416
Ba5 -0.00092 0.00449 -0.00239
Ba6 0.00449 -0.00017 -0.00680
Pb1 -0.00740 -0.00318 0.00668
Pb2 0.00028 -0.00209 0.00188

O30 moved by 0.01500 0.00000 0.00000; energy -160025.172433
O1 -0.00353 -0.00083 0.00093
O2 -0.00084 -0.00005 -0.00063
O3 0.00001 0.00174 -0.00020
O4 0.00077 0.00013 -0.00031
O5 -0.00243 0.00145 0.00174
O6 0.00339 -0.00201 -0.00143
O7 -0.00228 0.00043 -0.00039
O8 -0.00027 0.00071 -0.00088
O9 0.00043 0.00036 0.00058
O10 0.00186 0.00038 -0.00084
O11 0.00140 -0.00156 -0.00140
O12 -0.00088 0.00143 0.00026
O13 0.00158 0.00023 -0.00048
O14 0.00084 -0.00015 0.00055
O15 0.00027 -0.00183 -0.00191
O16 -0.00356 0.00130 -0.00082
O17 0.00091 -0.00147 -0.00209
O18 0.00258 -0.00081 -0.00030
O19 -0.00105 0.00037 0.00175
O20 0.00659 0.00318 -0.00847
O21 0.00468 -0.00410 -0.00752
O22 -0.00188 -0.00351 0.00012
O23 0.00115 0.00045 0.00298
O24 -0.00134 0.00195 -0.00027
O25 -0.00606 0.00428 0.00211
O26 0.00386 -0.00407 0.00335
O27 -0.01010 -0.03321 0.01540
O28 0.00144 -0.00499 0.00226
O29 0.00184 -0.00049 -0.00080
O30 -0.38872 0.13389 0.01935
O31 0.00736 -0.00193 -0.00001
O32 -0.00056 -0.00404 0.00017
O33 -0.00260 -0.01784 -0.03209
O34 -0.00081 0.00511 -0.00146
O35 0.01236 0.00335 0.00036
O36 0.00695 -0.00039 0.00082
Se1 -0.00097 -0.00036 0.00104
Se2 -0.00167 -0.00053 -0.00025
Se3 0.00103 -0.00298 -0.00172
Se4 0.00304 -0.00157 0.00063
Se5 0.00170 -0.00248 -0.00139
Se6 -0.00066 0.00331 0.00312
Se7 -0.00059 0.00521 -0.00082
Se8 -0.00011 0.00217 0.00528
Se9 -0.01326 0.00399 0.00233
Se10 0.38648 -0.08364 -0.00322
Se11 -0.00445 0.00065 0.00053
Se12 0.00685 0.00570 -0.00213
Sr1 -0.00120 0.00913 0.00295
Sr2 -0.00527 0.00140 -0.00672
Sr3 -0.00135 0.00011 0.00023
Sr4 -0.00007 -0.00059 0.00084
Ba1 0.00075 0.00125 0.00039
Ba2 -0.00409 -0.00480 0.00660
Ba3 -0.00682 -0.00376 -0.00314
Ba4 -0.00036 -0.00131 -0.00070
Ba5 0.00509 -0.00302 -0.00425
Ba6 0.00329 0.00812 0.00004
Pb1 0.00233 0.00097 0.00032
Pb2 -0.00306 -0.01443 0.00960

O30 moved by -0.01500 0.00000 0.00000; energy -160025.172599
O1 0.00019 0.00115 0.00078
O2 0.00209 -0.00121 -0.00035
O3 -0.00200 0.00187 -0.00015
O4 -0.00086 0.00351 -0.00143
O5 0.00123 0.00143 0.00193
O6 -0.00456 0.00060 0.00225
O7 0.00162 0.00067 0.00214
O8 0.00018 0.00011 0.00194
O9 -0.00141 0.00114 0.00281
O10 -0.00186 -0.00039 0.00054
O11 0.00304 -0.00042 0.00052
O12 0.00124 -0.00112 0.00009
O13 -0.00441 0.00160 0.00060
O14 -0.00058 0.00019 -0.00022
O15 0.00000 -0.00079 0.00228
O16 0.00332 -0.00059 0.00138
O17 -0.00005 -0.00075 -0.00358
O18 -0.00378 0.00170 0.00095
O19 0.00040 0.00005 -0.00035
O20 -0.00587 -0.00330 0.00719
O21 -0.00391 0.00365 0.00940
O22 0.00136 0.00242 0.00054
O23 0.00359 -0.00293 -0.00346
O24 0.00166 -0.00014 0.00013
O25 0.00236 -0.00242 -0.00045
O26 -0.00349 0.00338 -0.00360
O27 0.01059 0.03073 -0.01411
O28 -0.00174 0.00031 0.00064
O29 -0.00201 0.00108 0.00041
O30 0.35770 -0.11922 -0.01745
O31 -0.00810 0.00157 -0.00114
O32 0.00174 0.00328 -0.00119
O33 0.00237 0.01664 0.03077
O34 -0.00102 -0.00535 0.00206
O35 -0.00965 -0.00462 -0.00260
O36 -0.00615 -0.00112 0.00016
Se1 -0.00207 0.00000 -0.00179
Se2 0.00463 -0.00194 -0.00125
Se3 -0.00156 0.00022 -0.00269
Se4 0.00135 0.00200 -0.00356
Se5 -0.00667 0.00108 -0.00021
Se6 0.00140 -0.00079 -0.00615
Se7 -0.00027 0.00093 0.00212
Se8 0.00280 -0.00277 -0.00345
Se9 0.01140 -0.00143 -0.00126
Se10 -0.35590 0.07299 0.00233
Se11 0.00466 -0.00437 0.00099
Se12 -0.00440 -0.00471 0.00015
Sr1 0.00121 -0.00923 -0.00325
Sr2 0.00480 -0.00185 0.00737
Sr3 0.00166 -0.00045 0.00031
Sr4 0.00064 -0.00032 0.00089
Ba1 -0.00051 0.00035 -0.00087
Ba2 0.00480 0.00388 -0.00556
Ba3 0.00697 0.00490 0.00167
Ba4 0.00019 0.00062 0.00031
Ba5 -0.00560 0.00304 0.00427
Ba6 -0.00363 -0.00769 -0.00037
Pb1 -0.00230 -0.00138 0.00002
Pb2 0.00318 0.01423 -0.00944

O30 moved by -0.00214 0.01485 -0.00001; energy -160025.174060
O1 -0.00062 0.00228 -0.00095
O2 0.00101 -0.00008 -0.00064
O3 -0.00112 0.00330 -0.00036
O4 -0.00056 0.00382 -0.00209
O5 -0.00028 0.00051 0.00143
O6 -0.00282 0.00047 0.00170
O7 0.00036 0.00202 0.00258
O8 0.00017 -0.00023 -0.00105
O9 -0.00068 0.00164 0.00281
O10 0.00015 -0.00017 -0.00034
O11 0.00169 0.00003 0.00019
O12 0.00031 0.00062 0.00064
O13 -0.00129 -0.00052 -0.00068
O14 -0.00027 0.00139 0.00032
O15 -0.00010 -0.00357 0.00071
O16 -0.00032 0.00010 -0.00106
O17 0.00059 0.00043 -0.00232
O18 -0.00215 0.00150 0.00154
O19 0.00023 0.00055 0.00220
O20 0.00182 0.00132 -0.00487
O21 -0.00366 -0.00029 0.00881
O22 -0.00031 0.00343 0.00174
O23 0.00445 -0.00367 -0.00084
O24 0.00192 -0.00031 0.00403
O25 -0.00275 0.00269 0.00093
O26 -0.00409 0.00064 -0.00485
O27 -0.03454 0.01698 -0.01115
O28 -0.00094 0.00155 0.00093
O29 -0.00281 0.00085 -0.00156
O30 0.17407 -0.14435 -0.01200
O31 -0.00013 -0.00170 0.00044
O32 0.00013 0.00684 0.00067
O33 -0.02028 0.00111 0.01538
O34 0.00319 0.00132 -0.00171
O35 0.00355 -0.00080 -0.00106
O36 -0.00150 -0.00377 0.00047
Se1 -0.00108 -0.00150 -0.00173
Se2 0.00292 -0.00276 -0.00126
Se3 -0.00071 -0.00214 -0.00145
Se4 0.00144 -0.00216 0.00117
Se5 -0.00557 0.00412 -0.00430
Se6 0.00110 0.00125 -0.00661
Se7 -0.00063 -0.00086 0.00117
Se8 0.00177 0.00175 0.00379
Se9 0.00080 0.00473 -0.00047
Se10 -0.12072 0.09433 0.00226
Se11 0.00351 -0.00329 0.00284
Se12 0.00103 -0.00623 -0.00182
Sr1 0.00099 -0.00728 -0.00265
Sr2 0.00213 -0.00022 0.00478
Sr3 0.00001 -0.00009 0.00031
Sr4 0.00057 -0.00336 0.00061
Ba1 -0.00002 -0.00084 -0.00176
Ba2 0.00174 0.00347 -0.00081
Ba3 0.00070 0.00223 -0.00097
Ba4 0.00022 -0.00190 -0.00068
Ba5 -0.00084 0.00762 0.00523
Ba6 0.00025 0.01100 0.00044
Pb1 -0.00003 -0.00024 0.00186
Pb2 -0.00202 0.00639 0.00005

O30 moved by 0.00214 -0.01485 0.00001; energy -160025.174038
O1 -0.00270 -0.00191 0.00261
O2 0.00024 -0.00117 -0.00033
O3 -0.00087 0.00035 0.00000
O4 0.00046 -0.00014 0.00032
O5 -0.00092 0.00233 0.00224
O6 0.00160 -0.00185 -0.00084
O7 -0.00100 -0.00089 -0.00081
O8 -0.00024 0.00103 0.00206
O9 -0.00030 -0.00012 0.00061
O10 -0.00016 0.00015 0.00003
O11 0.00274 -0.00199 -0.00106
O12 0.00005 -0.00027 -0.00026
O13 -0.00152 0.00232 0.00079
O14 0.00055 -0.00134 0.00003
O15 0.00036 0.00093 -0.00034
O16 0.00005 0.00061 0.00157
O17 0.00029 -0.00263 -0.00334
O18 0.00093 -0.00061 -0.00089
O19 -0.00086 -0.00011 -0.00074
O20 -0.00105 -0.00141 0.00352
O21 0.00436 -0.00022 -0.00689
O22 -0.00022 -0.00441 -0.00102
O23 0.00037 0.00114 0.00031
O24 -0.00154 0.00210 -0.00403
O25 -0.00100 -0.00075 0.00075
O26 0.00434 -0.00134 0.00450
O27 0.03658 -0.01951 0.01253
O28 0.00066 -0.00617 0.00194
O29 0.00256 -0.00027 0.00113
O30 -0.18257 0.14487 0.01194
O31 -0.00074 0.00138 -0.00167
O32 0.00102 -0.00738 -0.00165
O33 0.02056 -0.00184 -0.01622
O34 -0.00488 -0.00151 0.00225
O35 -0.00082 -0.00033 -0.00115
O36 0.00224 0.00223 0.00055
Se1 -0.00195 0.00109 0.00097
Se2 0.00006 0.00025 -0.00026
Se3 0.00018 -0.00065 -0.00295
Se4 0.00292 0.00255 -0.00404
Se5 0.00049 -0.00540 0.00255
Se6 -0.00033 0.00125 0.00350
Se7 -0.00027 0.00693 0.00013
Se8 0.00092 -0.00232 -0.00192
Se9 -0.00255 -0.00226 0.00153
Se10 0.12668 -0.09315 -0.00195
Se11 -0.00323 -0.00044 -0.00128
Se12 0.00144 0.00704 -0.00022
Sr1 -0.00098 0.00702 0.00236
Sr2 -0.00260 -0.00027 -0.00407
Sr3 0.00028 -0.00025 0.00024
Sr4 0.00002 0.00237 0.00112
Ba1 0.00026 0.00240 0.00123
Ba2 -0.00101 -0.00429 0.00177
Ba3 -0.00054 -0.00093 -0.00046
Ba4 -0.00039 0.00119 0.00027
Ba5 0.00039 -0.00739 -0.00501
Ba6 -0.00064 -0.00923 -0.00070
Pb1 0.00007 -0.00017 -0.00148
Pb2 0.00218 -0.00659 0.00025

O30 moved by -0.00063 -0.00456 0.01428; energy -160025.174732
O1 -0.00137 -0.00020 0.00140
O2 0.00073 -0.00109 0.00077
O3 -0.00092 0.00203 -0.00021
O4 0.00050 0.00038 0.00018
O5 -0.00130 0.00105 0.00628
O6 -0.00153 0.00014 0.00136
O7 -0.00050 0.00240 0.00133
O8 0.00017 0.00020 0.00200
O9 -0.00043 0.00157 0.00327
O10 0.00125 -0.00360 0.00521
O11 0.00144 -0.00050 0.00011
O12 -0.00037 0.00143 0.00187
O13 -0.00237 0.00121 0.00200
O14 0.00039 -0.00036 -0.00022
O15 -0.00005 0.00000 0.00205
O16 0.00107 -0.00199 0.00354
O17 0.00035 -0.00186 -0.00318
O18 -0.00152 0.00094 0.00079
O19 0.00095 0.00209 0.00471
O20 -0.00503 -0.00346 0.01072
O21 -0.00124 0.00259 0.00182
O22 0.00022 -0.00197 0.00004
O23 0.00418 -0.00067 -0.00108
O24 0.00088 0.00303 -0.00105
O25 0.00063 -0.00279 -0.00007
O26 0.00441 -0.00434 0.00231
O27 0.02533 -0.01095 -0.00239
O28 0.00035 -0.00350 0.00075
O29 0.00073 -0.00033 -0.00129
O30 -0.00454 0.02526 -0.07351
O31 -0.00319 0.00006 -0.00529
O32 0.00106 -0.00234 -0.00226
O33 -0.03149 0.01223 -0.00148
O34 -0.00396 -0.00265 0.00047
O35 0.00178 0.00002 -0.00470
O36 0.00214 0.00106 -0.00157
Se1 -0.00095 -0.00159 -0.00151
Se2 0.00186 -0.00219 -0.00162
Se3 -0.00003 0.00039 -0.00721
Se4 0.00181 0.00211 -0.00337
Se5 -0.00762 -0.00351 -0.00009
Se6 0.00109 -0.00035 -0.00283
Se7 -0.00059 0.00403 0.00105
Se8 0.00178 -0.00008 -0.00768
Se9 -0.00193 -0.00008 0.00595
Se10 0.01349 -0.02142 0.05184
Se11 -0.00321 0.00037 0.00106
Se12 -0.00069 0.00343 -0.00029
Sr1 0.00026 -0.00156 0.00246
Sr2 -0.00058 0.00043 -0.00153
Sr3 -0.00025 -0.00049 -0.00156
Sr4 0.00020 0.00027 0.00249
Ba1 0.00035 -0.00001 -0.00157
Ba2 0.00234 0.00076 -0.00225
Ba3 0.00021 -0.00034 0.00132
Ba4 -0.00028 0.00080 -0.00144
Ba5 -0.00038 0.00105 0.00833
Ba6 -0.00052 -0.00101 0.00509
Pb1 0.00055 0.00100 -0.00360
Pb2 0.00429 0.00289 0.00228

O30 moved by 0.00063 0.00456 -0.01428; energy -160025.174733
O1 -0.00198 0.00056 0.00031
O2 0.00054 -0.00017 -0.00175
O3 -0.00108 0.00160 -0.00013
O4 -0.00060 0.00328 -0.00192
O5 0.00012 0.00181 -0.00264
O6 0.00029 -0.00153 -0.00050
O7 -0.00013 -0.00130 0.00046
O8 -0.00025 0.00061 -0.00096
O9 -0.00055 -0.00005 0.00014
O10 -0.00130 0.00360 -0.00553
O11 0.00300 -0.00147 -0.00098
O12 0.00075 -0.00113 -0.00152
O13 -0.00049 0.00063 -0.00188
O14 -0.00012 0.00040 0.00055
O15 0.00031 -0.00259 -0.00168
O16 -0.00131 0.00270 -0.00305
O17 0.00051 -0.00035 -0.00251
O18 0.00032 -0.00005 -0.00016
O19 -0.00154 -0.00159 -0.00319
O20 0.00568 0.00329 -0.01189
O21 0.00199 -0.00308 -0.00001
O22 -0.00072 0.00097 0.00062
O23 0.00067 -0.00185 0.00053
O24 -0.00051 -0.00119 0.00093
O25 -0.00428 0.00467 0.00171
O26 -0.00416 0.00367 -0.00257
O27 -0.02407 0.00880 0.00316
O28 -0.00066 -0.00113 0.00213
O29 -0.00092 0.00092 0.00092
O30 0.00604 -0.02381 0.07409
O31 0.00222 -0.00038 0.00402
O32 0.00013 0.00167 0.00125
O33 0.03181 -0.01352 0.00083
O34 0.00225 0.00248 0.00010
O35 0.00097 -0.00119 0.00247
O36 -0.00142 -0.00259 0.00260
Se1 -0.00208 0.00122 0.00075
Se2 0.00114 -0.00029 0.00010
Se3 -0.00054 -0.00316 0.00283
Se4 0.00260 -0.00172 0.00047
Se5 0.00244 0.00212 -0.00149
Se6 -0.00031 0.00283 -0.00022
Se7 -0.00029 0.00205 0.00028
Se8 0.00092 -0.00056 0.00948
Se9 0.00023 0.00257 -0.00487
Se10 -0.01640 0.02406 -0.05127
Se11 0.00346 -0.00410 0.00043
Se12 0.00307 -0.00259 -0.00169
Sr1 -0.00023 0.00131 -0.00280
Sr2 0.00016 -0.00090 0.00230
Sr3 0.00053 0.00014 0.00210
Sr4 0.00037 -0.00122 -0.00078
Ba1 -0.00011 0.00156 0.00106
Ba2 -0.00161 -0.00159 0.00319
Ba3 -0.00005 0.00162 -0.00272
Ba4 0.00010 -0.00148 0.00107
Ba5 -0.00043 -0.00122 -0.00892
Ba6 0.00028 0.00130 -0.00542
Pb1 -0.00050 -0.00141 0.00393
Pb2 -0.00427 -0.00326 -0.00178

O31 moved by 0.01500 0.00000 0.00000; energy -160025.174705
O1 -0.00118 0.00036 0.00128
O2 0.00443 -0.00134 -0.00170
O3 -0.00195 0.00229 0.00007
O4 -0.00027 0.00163 -0.00076
O5 -0.00055 0.00104 0.00358
O6 -0.00110 -0.00027 0.00298
O7 0.00067 0.00006 -0.00024
O8 0.00019 0.00055 0.00117
O9 -0.00094 0.00085 0.00232
O10 -0.00053 -0.00062 0.00072
O11 0.00295 -0.00091 -0.00032
O12 0.00027 0.00006 0.00020
O13 -0.00333 0.00112 -0.00074
O14 -0.00077 -0.00070 -0.00001
O15 -0.00041 -0.00080 0.00109
O16 0.00571 -0.00449 0.00863
O17 0.00015 -0.00014 -0.00361
O18 -0.00243 0.00071 -0.00011
O19 0.00112 -0.00006 -0.00045
O20 -0.00163 -0.00044 0.00377
O21 0.00095 0.00381 0.00331
O22 0.00052 -0.00104 0.00065
O23 0.00868 -0.00542 -0.00454
O24 0.00151 0.00091 -0.00022
O25 -0.00002 -0.00426 -0.00007
O26 -0.00008 -0.00019 0.00014
O27 0.00903 -0.00048 0.00079
O28 -0.00054 0.00096 0.00111
O29 -0.00056 -0.00024 0.00034
O30 0.00713 0.00199 -0.00202
O31 -0.08083 0.00860 0.04274
O32 0.00162 -0.00053 -0.00157
O33 0.00116 0.00036 0.00161
O34 -0.00075 -0.00107 0.00109
O35 -0.00082 -0.02083 -0.04221
O36 -0.01038 -0.00636 -0.01061
Se1 -0.00162 0.00002 0.00008
Se2 0.00403 -0.00203 -0.00252
Se3 -0.00119 0.00466 -0.00527
Se4 0.00209 0.00057 -0.00231
Se5 -0.00810 0.00000 -0.00037
Se6 0.00226 0.00011 -0.00334
Se7 -0.00007 0.00155 0.00164
Se8 0.00348 -0.00135 -0.00143
Se9 0.06226 0.01336 0.01511
Se10 -0.00619 0.00021 -0.00325
Se11 0.00045 -0.00169 0.00017
Se12 -0.00286 0.00179 -0.00028
Sr1 -0.00263 -0.00220 -0.00116
Sr2 0.00807 0.00342 -0.00162
Sr3 0.00101 -0.00019 0.00058
Sr4 0.00127 0.00238 0.00124
Ba1 -0.00087 0.00079 -0.00043
Ba2 0.00020 0.00072 -0.00101
Ba3 0.00500 0.00065 -0.00002
Ba4 0.00104 0.00057 -0.00025
Ba5 -0.00149 -0.00115 0.00062
Ba6 -0.00122 0.00020 0.00032
Pb1 -0.00066 -0.00111 -0.00087
Pb2 -0.00126 0.00357 -0.00407

O31 moved by -0.01500 0.00000 0.00000; energy -160025.174720
O1 -0.00216 -0.00001 0.00043
O2 -0.00316 0.00004 0.00076
O3 -0.00004 0.00135 -0.00041
O4 0.00016 0.00199 -0.00097
O5 -0.00065 0.00182 0.00015
O6 -0.00010 -0.00112 -0.00209
O7 -0.00133 0.00105 0.00202
O8 -0.00026 0.00026 -0.00012
O9 -0.00004 0.00068 0.00112
O10 0.00050 0.00059 -0.00100
O11 0.00148 -0.00105 -0.00055
O12 0.00008 0.00025 0.00017
O13 0.00052 0.00070 0.00088
O14 0.00104 0.00073 0.00033
O15 0.00066 -0.00180 -0.00071
O16 -0.00588 0.00510 -0.00791
O17 0.00072 -0.00210 -0.00210
O18 0.00122 0.00018 0.00075
O19 -0.00174 0.00053 0.00197
O20 0.00236 0.00032 -0.00503
O21 -0.00019 -0.00428 -0.00149
O22 -0.00104 -0.00001 0.00003
O23 -0.00388 0.00298 0.00411
O24 -0.00114 0.00096 0.00012
O25 -0.00371 0.00608 0.00171
O26 0.00037 -0.00054 -0.00039
O27 -0.00832 -0.00152 0.00016
O28 0.00028 -0.00555 0.00174
O29 0.00036 0.00081 -0.00074
O30 -0.00833 -0.00086 0.00207
O31 0.07942 -0.00856 -0.04659
O32 -0.00044 -0.00016 0.00054
O33 -0.00119 -0.00137 -0.00246
O34 -0.00099 0.00089 -0.00053
O35 0.00377 0.01915 0.03923
O36 0.01097 0.00458 0.01189
Se1 -0.00140 -0.00039 -0.00086
Se2 -0.00103 -0.00048 0.00095
Se3 0.00067 -0.00732 0.00077
Se4 0.00229 -0.00018 -0.00059
Se5 0.00299 -0.00144 -0.00136
Se6 -0.00148 0.00237 0.00027
Se7 -0.00081 0.00454 -0.00028
Se8 -0.00080 0.00078 0.00322
Se9 -0.06399 -0.01009 -0.01180
Se10 0.00595 0.00176 0.00409
Se11 -0.00019 -0.00198 0.00133
Se12 0.00527 -0.00084 -0.00171
Sr1 0.00257 0.00201 0.00086
Sr2 -0.00888 -0.00421 0.00281
Sr3 -0.00074 -0.00017 -0.00008
Sr4 -0.00067 -0.00337 0.00049
Ba1 0.00110 0.00078 -0.00010
Ba2 0.00042 -0.00157 0.00193
Ba3 -0.00488 0.00060 -0.00134
Ba4 -0.00120 -0.00126 -0.00014
Ba5 0.00117 0.00126 -0.00048
Ba6 0.00101 0.00011 -0.00065
Pb1 0.00072 0.00069 0.00117
Pb2 0.00253 -0.00376 0.00441

O31 moved by -0.00214 0.01485 -0.00001; energy -160025.174483
O1 -0.00221 0.00145 0.00088
O2 0.00108 0.00011 -0.00131
O3 -0.00105 0.00287 0.00096
O4 -0.00003 0.00248 -0.00123
O5 -0.00086 0.00100 0.00129
O6 -0.00035 -0.00057 0.00246
O7 -0.00101 0.00152 0.00293
O8 0.00008 0.00057 0.00010
O9 -0.00049 0.00175 0.00332
O10 0.00030 -0.00002 -0.00090
O11 0.00169 -0.00024 0.00032
O12 0.00010 0.00037 0.00068
O13 -0.00073 -0.00002 -0.00014
O14 -0.00337 0.00648 0.00018
O15 0.00070 -0.00337 0.00149
O16 -0.00085 0.00067 -0.00136
O17 0.00016 0.00000 -0.00351
O18 -0.00001 0.00169 0.00255
O19 -0.00128 0.00110 0.00289
O20 -0.00076 -0.00101 -0.00566
O21 0.00549 0.00223 0.00515
O22 0.00001 0.00085 0.00012
O23 -0.00423 -0.00036 0.00407
O24 -0.00153 0.00181 0.00066
O25 -0.00267 0.00089 0.00025
O26 0.00049 -0.00098 -0.00056
O27 0.00053 -0.00346 0.00088
O28 0.00185 0.00610 0.00184
O29 0.00103 0.00154 -0.00281
O30 -0.00340 -0.00145 -0.00007
O31 0.01964 -0.10935 -0.08780
O32 0.00062 0.00035 -0.00066
O33 0.00083 -0.00293 -0.00181
O34 -0.00186 0.00179 -0.00215
O35 -0.01321 0.00201 0.01781
O36 -0.00172 -0.02033 -0.03079
Se1 -0.00116 -0.00107 -0.00222
Se2 0.00214 -0.00195 -0.00363
Se3 -0.00099 -0.00205 -0.00141
Se4 0.00237 -0.00271 -0.00017
Se5 0.00115 -0.00123 -0.00209
Se6 -0.00005 0.00147 -0.00554
Se7 0.00332 -0.00292 0.00350
Se8 -0.00003 0.00118 0.00230
Se9 -0.00326 0.09314 0.10019
Se10 0.00159 0.00685 0.00284
Se11 -0.00033 -0.00153 0.00288
Se12 0.00152 -0.00091 -0.00064
Sr1 -0.00224 -0.00158 -0.00100
Sr2 0.00428 0.00950 -0.00435
Sr3 0.00020 -0.00055 -0.00168
Sr4 0.00142 -0.00540 0.00074
Ba1 -0.00034 -0.00073 -0.00107
Ba2 0.00092 0.00088 0.00162
Ba3 -0.00208 0.00531 -0.00138
Ba4 0.00040 -0.00225 -0.00045
Ba5 0.00057 0.00272 -0.00115
Ba6 -0.00054 -0.00117 0.00067
Pb1 0.00012 0.00036 -0.00045
Pb2 -0.00198 0.00913 0.00240

O31 moved by 0.00214 -0.01485 0.00001; energy -160025.174500
O1 -0.00115 -0.00109 0.00082
O2 0.00017 -0.00135 0.00033
O3 -0.00094 0.00078 -0.00130
O4 -0.00007 0.00116 -0.00052
O5 -0.00033 0.00186 0.00236
O6 -0.00086 -0.00081 -0.00159
O7 0.00035 -0.00040 -0.00115
O8 -0.00015 0.00024 0.00092
O9 -0.00049 -0.00022 0.00012
O10 -0.00032 0.00001 0.00060
O11 0.00274 -0.00172 -0.00119
O12 0.00026 -0.00004 -0.00031
O13 -0.00208 0.00182 0.00026
O14 0.00361 -0.00632 0.00016
O15 -0.00043 0.00073 -0.00111
O16 0.00055 0.00005 0.00183
O17 0.00069 -0.00219 -0.00213
O18 -0.00115 -0.00080 -0.00187
O19 0.00065 -0.00064 -0.00138
O20 0.00153 0.00090 0.00438
O21 -0.00463 -0.00271 -0.00330
O22 -0.00053 -0.00186 0.00055
O23 0.00896 -0.00214 -0.00450
O24 0.00184 0.00001 -0.00072
O25 -0.00105 0.00105 0.00142
O26 -0.00017 0.00025 0.00030
O27 0.00031 0.00146 0.00016
O28 -0.00221 -0.01086 0.00096
O29 -0.00120 -0.00095 0.00235
O30 0.00227 0.00254 0.00018
O31 -0.02016 0.10647 0.08793
O32 0.00055 -0.00103 -0.00035
O33 -0.00091 0.00196 0.00104
O34 0.00008 -0.00196 0.00266
O35 0.01602 -0.00305 -0.02050
O36 0.00264 0.01881 0.03163
Se1 -0.00186 0.00068 0.00144
Se2 0.00085 -0.00055 0.00207
Se3 0.00045 -0.00076 -0.00297
Se4 0.00202 0.00307 -0.00269
Se5 -0.00620 -0.00013 0.00036
Se6 0.00078 0.00104 0.00243
Se7 -0.00414 0.00900 -0.00224
Se8 0.00271 -0.00175 -0.00045
Se9 0.00149 -0.08952 -0.09999
Se10 -0.00177 -0.00481 -0.00218
Se11 0.00056 -0.00215 -0.00132
Se12 0.00094 0.00178 -0.00136
Sr1 0.00222 0.00138 0.00069
Sr2 -0.00490 -0.00993 0.00523
Sr3 0.00008 0.00021 0.00219
Sr4 -0.00085 0.00438 0.00101
Ba1 0.00058 0.00228 0.00054
Ba2 -0.00025 -0.00172 -0.00064
Ba3 0.00189 -0.00288 -0.00011
Ba4 -0.00058 0.00153 0.00004
Ba5 -0.00094 -0.00261 0.00128
Ba6 0.00032 0.00151 -0.00100
Pb1 -0.00006 -0.00076 0.00079
Pb2 0.00229 -0.00923 -0.00216

O31 moved by -0.00063 -0.00456 0.01428; energy -160025.172849
O1 -0.00101 0.00034 0.00116
O2 -0.00125 -0.00313 0.00403
O3 -0.00088 0.00339 0.00133
O4 -0.00084 0.00029 0.00052
O5 -0.00038 0.00145 0.00611
O6 -0.00011 0.00065 0.00423
O7 -0.00153 0.00212 0.00376
O8 0.00052 0.00004 0.00174
O9 -0.00026 0.00228 0.00547
O10 -0.00142 -0.00461 0.00617
O11 0.00115 0.00003 0.00069
O12 -0.00029 -0.00058 0.00191
O13 -0.00170 0.00100 0.00418
O14 0.00125 -0.00094 -0.00082
O15 0.00128 -0.00017 0.00149
O16 -0.00106 -0.00164 0.00442
O17 0.00060 -0.00448 -0.00462
O18 -0.00144 0.00127 0.00036
O19 -0.00155 0.00185 0.00428
O20 0.00741 -0.00284 0.01478
O21 0.00145 0.00231 -0.00024
O22 -0.00023 -0.00089 0.00013
O23 -0.00631 0.00588 0.00246
O24 0.00042 0.00371 -0.00153
O25 -0.00220 -0.00167 -0.00126
O26 -0.00126 -0.00187 0.00087
O27 0.00009 0.00169 -0.00513
O28 0.00015 -0.00273 -0.00384
O29 -0.00053 -0.00030 -0.00084
O30 0.00023 0.00214 -0.00400
O31 0.04235 -0.04192 -0.35288
O32 0.00020 -0.00086 -0.00278
O33 0.00168 -0.00134 -0.00351
O34 -0.00008 -0.00136 0.00004
O35 -0.02532 0.01276 -0.00454
O36 -0.00399 -0.01832 0.04172
Se1 -0.00036 -0.00053 -0.00340
Se2 0.00267 -0.00356 -0.00625
Se3 0.00131 0.00036 -0.00697
Se4 0.00147 0.00078 -0.00218
Se5 0.00153 -0.00543 -0.00089
Se6 0.00032 -0.00112 -0.00263
Se7 -0.00118 0.00529 0.00302
Se8 0.00272 0.00105 -0.00968
Se9 0.00074 0.06184 0.28797
Se10 -0.00089 -0.00328 0.00759
Se11 0.00197 0.00202 -0.00072
Se12 0.00084 0.00209 0.00086
Sr1 -0.00285 -0.00290 0.00103
Sr2 -0.00383 -0.00345 0.00638
Sr3 0.00001 -0.00257 -0.00336
Sr4 0.00124 -0.00559 0.00307
Ba1 -0.00038 0.00099 -0.00266
Ba2 -0.00466 0.00227 -0.00756
Ba3 0.00040 -0.00739 0.00875
Ba4 -0.00038 0.00214 -0.00143
Ba5 0.00680 0.00193 -0.00565
Ba6 0.00071 0.00057 0.00206
Pb1 0.00032 -0.00070 -0.00317
Pb2 -0.01366 0.00165 0.00993

O31 moved by 0.00063 0.00456 -0.01428; energy -160025.172767
O1 -0.00234 0.00001 0.00055
O2 0.00245 0.00185 -0.00497
O3 -0.00111 0.00022 -0.00168
O4 0.00076 0.00338 -0.00226
O5 -0.00082 0.00142 -0.00247
O6 -0.00110 -0.00207 -0.00341
O7 0.00088 -0.00102 -0.00199
O8 -0.00060 0.00078 -0.00069
O9 -0.00072 -0.00078 -0.00208
O10 0.00141 0.00459 -0.00648
O11 0.00329 -0.00200 -0.00157
O12 0.00065 0.00090 -0.00156
O13 -0.00112 0.00082 -0.00406
O14 -0.00096 0.00094 0.00114
O15 -0.00099 -0.00241 -0.00114
O16 0.00073 0.00240 -0.00398
O17 0.00027 0.00224 -0.00110
O18 0.00025 -0.00039 0.00026
O19 0.00092 -0.00139 -0.00281
O20 -0.00652 0.00262 -0.01588
O21 -0.00070 -0.00286 0.00197
O22 -0.00028 -0.00015 0.00054
O23 0.01105 -0.00832 -0.00299
O24 -0.00007 -0.00187 0.00142
O25 -0.00150 0.00359 0.00293
O26 0.00158 0.00117 -0.00111
O27 0.00083 -0.00366 0.00615
O28 -0.00043 -0.00183 0.00671
O29 0.00034 0.00089 0.00049
O30 -0.00126 -0.00103 0.00413
O31 -0.04417 0.05067 0.37503
O32 0.00097 0.00018 0.00178
O33 -0.00174 0.00040 0.00281
O34 -0.00168 0.00117 0.00056
O35 0.02832 -0.01411 0.00250
O36 0.00494 0.01718 -0.04250
Se1 -0.00268 0.00015 0.00264
Se2 0.00030 0.00111 0.00476
Se3 -0.00182 -0.00320 0.00260
Se4 0.00293 -0.00038 -0.00074
Se5 -0.00662 0.00404 -0.00077
Se6 0.00041 0.00360 -0.00038
Se7 0.00028 0.00081 -0.00163
Se8 -0.00003 -0.00166 0.01154
Se9 -0.00113 -0.06798 -0.30986
Se10 0.00059 0.00527 -0.00702
Se11 -0.00176 -0.00580 0.00219
Se12 0.00160 -0.00121 -0.00285
Sr1 0.00286 0.00272 -0.00137
Sr2 0.00252 0.00235 -0.00487
Sr3 0.00028 0.00221 0.00390
Sr4 -0.00065 0.00464 -0.00137
Ba1 0.00063 0.00059 0.00216
Ba2 0.00543 -0.00315 0.00858
Ba3 -0.00031 0.00880 -0.01012
Ba4 0.00020 -0.00281 0.00107
Ba5 -0.00730 -0.00181 0.00581
Ba6 -0.00094 -0.00022 -0.00243
Pb1 -0.00028 0.00029 0.00352
Pb2 0.01397 -0.00191 -0.00964

O32 moved by 0.01500 0.00000 0.00000; energy -160025.174687
O1 0.00320 -0.00398 -0.00357
O2 0.00002 -0.00032 0.00133
O3 0.00149 0.00034 0.00220
O4 -0.00009 0.00219 0.00038
O5 -0.00102 0.00143 0.00211
O6 0.00205 -0.00027 -0.00114
O7 -0.00184 -0.00070 0.00623
O8 0.00096 -0.00015 -0.00089
O9 -0.00015 0.00053 0.00169
O10 0.00021 0.00020 -0.00033
O11 0.00020 -0.00076 -0.00127
O12 -0.00031 -0.00047 0.00097
O13 -0.00058 0.00084 0.00009
O14 0.00753 0.00041 0.00002
O15 0.00001 -0.00130 -0.00020
O16 -0.00105 0.00094 0.00044
O17 0.00107 0.00002 -0.00051
O18 -0.00041 0.00062 0.00044
O19 -0.00038 0.00030 0.00113
O20 0.00143 -0.00069 -0.00204
O21 0.00024 -0.00141 0.00105
O22 -0.01044 -0.00479 -0.01220
O23 0.00266 -0.00110 -0.00009
O24 0.00005 -0.00006 0.00065
O25 -0.00080 -0.02225 -0.04073
O26 -0.00178 0.00005 -0.00028
O27 -0.00033 0.00184 0.00039
O28 0.00597 -0.00213 0.00260
O29 0.00199 0.00621 0.00321
O30 -0.00170 -0.00006 0.00030
O31 0.00061 0.00002 -0.00090
O32 -0.08395 0.00792 0.04015
O33 -0.00053 0.00063 -0.00072
O34 -0.00008 -0.00075 0.00032
O35 0.00349 -0.00253 -0.00117
O36 0.00110 -0.00070 0.00067
Se1 0.00056 -0.00115 -0.00262
Se2 -0.00009 0.00084 -0.00126
Se3 0.00181 -0.00195 -0.00351
Se4 -0.00195 0.00166 -0.00088
Se5 -0.00244 -0.00036 -0.00141
Se6 0.00032 0.00122 -0.00138
Se7 -0.00501 0.00258 -0.00430
Se8 0.00116 -0.00026 0.00177
Se9 -0.00347 0.00118 0.00078
Se10 0.00071 -0.00042 0.00084
Se11 0.00177 -0.00317 -0.00180
Se12 0.06156 0.01369 0.01771
Sr1 0.01123 0.00492 -0.00400
Sr2 -0.00225 -0.00209 -0.00072
Sr3 -0.00063 -0.00034 -0.00009
Sr4 0.00318 -0.00024 -0.00097
Ba1 0.00084 0.00166 -0.00080
Ba2 -0.00047 -0.00069 0.00053
Ba3 -0.00142 0.00068 -0.00038
Ba4 -0.00226 -0.00180 0.00087
Ba5 0.00046 0.00064 0.00010
Ba6 0.00576 -0.00197 0.00022
Pb1 0.00148 -0.00010 0.00093
Pb2 0.00030 0.00539 0.00001

O32 moved by -0.01500 0.00000 0.00000; energy -160025.174665
O1 -0.00652 0.00427 0.00520
O2 0.00123 -0.00095 -0.00235
O3 -0.00351 0.00334 -0.00263
O4 0.00000 0.00144 -0.00214
O5 -0.00018 0.00141 0.00152
O6 -0.00325 -0.00111 0.00195
O7 0.00120 0.00183 -0.00452
O8 -0.00105 0.00094 0.00190
O9 -0.00083 0.00099 0.00167
O10 -0.00022 -0.00019 0.00000
O11 0.00424 -0.00121 0.00036
O12 0.00069 0.00082 -0.00065
O13 -0.00223 0.00097 0.00001
O14 -0.00718 -0.00037 0.00037
O15 0.00026 -0.00130 0.00055
O16 0.00079 -0.00025 0.00007
O17 -0.00025 -0.00217 -0.00508
O18 -0.00076 0.00027 0.00020
O19 -0.00025 0.00015 0.00033
O20 -0.00067 0.00058 0.00072
O21 0.00055 0.00091 0.00075
O22 0.01011 0.00397 0.01265
O23 0.00215 -0.00141 -0.00041
O24 0.00028 0.00189 -0.00073
O25 -0.00317 0.02468 0.04312
O26 0.00212 -0.00077 0.00003
O27 0.00113 -0.00387 0.00067
O28 -0.00614 -0.00251 0.00033
O29 -0.00218 -0.00570 -0.00364
O30 0.00060 0.00118 -0.00018
O31 -0.00145 -0.00035 -0.00030
O32 0.08602 -0.00889 -0.03819
O33 0.00044 -0.00156 -0.00001
O34 -0.00170 0.00054 0.00025
O35 -0.00074 0.00141 -0.00102
O36 -0.00032 -0.00081 0.00035
Se1 -0.00359 0.00075 0.00193
Se2 0.00305 -0.00337 -0.00020
Se3 -0.00237 -0.00080 -0.00084
Se4 0.00635 -0.00123 -0.00200
Se5 -0.00264 -0.00102 -0.00028
Se6 0.00041 0.00123 -0.00167
Se7 0.00417 0.00350 0.00545
Se8 0.00152 -0.00034 0.00011
Se9 0.00171 0.00128 0.00028
Se10 -0.00090 0.00240 -0.00022
Se11 -0.00156 -0.00053 0.00333
Se12 -0.05912 -0.01370 -0.02220
Sr1 -0.01091 -0.00473 0.00321
Sr2 0.00184 0.00165 0.00141
Sr3 0.00091 0.00001 0.00065
Sr4 -0.00389 -0.00061 0.00234
Ba1 -0.00053 -0.00012 0.00037
Ba2 0.00118 -0.00018 0.00049
Ba3 0.00153 0.00057 -0.00108
Ba4 0.00200 0.00109 -0.00124
Ba5 -0.00089 -0.00056 0.00008
Ba6 -0.00602 0.00231 -0.00064
Pb1 -0.00142 -0.00029 -0.00055
Pb2 -0.00005 -0.00550 0.00011

O32 moved by -0.00214 0.01485 -0.00001; energy -160025.174437
O1 -0.00745 0.00109 0.00550
O2 0.00097 -0.00058 0.00158
O3 -0.00106 0.00094 -0.00034
O4 0.00031 0.00005 0.00084
O5 -0.00057 0.00254 0.00355
O6 0.00030 -0.00028 -0.00042
O7 -0.00137 -0.00029 -0.00462
O8 -0.00067 0.00137 0.00259
O9 -0.00081 0.00024 0.00160
O10 -0.00011 0.00015 0.00040
O11 0.00301 -0.00202 -0.00070
O12 0.00050 0.00012 -0.00067
O13 -0.00193 0.00173 0.00098
O14 -0.00210 -0.00189 -0.00077
O15 0.00024 -0.00088 0.00032
O16 -0.00027 0.00152 0.00160
O17 0.00154 -0.00377 -0.00451
O18 -0.00037 -0.00019 -0.00009
O19 -0.00032 0.00029 0.00062
O20 -0.00029 0.00097 0.00161
O21 0.00134 0.00168 -0.00155
O22 -0.00260 -0.02168 -0.03060
O23 0.00184 0.00009 -0.00022
O24 -0.00075 0.00288 -0.00252
O25 -0.01803 0.00521 0.02124
O26 0.00031 0.00102 0.00226
O27 0.00253 0.00798 0.00080
O28 0.00008 -0.00496 0.00169
O29 0.00522 0.00450 0.00423
O30 -0.00400 0.00717 -0.00012
O31 -0.00075 0.00046 -0.00090
O32 0.02083 -0.11432 -0.09533
O33 -0.00031 0.00058 -0.00119
O34 -0.00243 0.00111 0.00089
O35 -0.00001 0.00024 -0.00172
O36 0.00057 0.00099 0.00010
Se1 -0.00276 0.00146 0.00092
Se2 0.00089 -0.00073 -0.00062
Se3 0.00037 -0.00210 -0.00535
Se4 0.00522 -0.00048 -0.00263
Se5 -0.00237 -0.00375 0.00022
Se6 0.00012 0.00171 0.00005
Se7 0.00074 0.00920 0.00349
Se8 0.00168 -0.00126 -0.00123
Se9 -0.00017 -0.00011 0.00120
Se10 0.00378 -0.00494 0.00328
Se11 -0.00015 -0.00229 -0.00368
Se12 -0.00004 0.09756 0.10654
Sr1 0.00424 0.01010 -0.00462
Sr2 -0.00262 -0.00182 -0.00068
Sr3 0.00023 0.00024 -0.00039
Sr4 -0.00376 0.00732 0.00139
Ba1 0.00046 0.00217 0.00066
Ba2 -0.00017 -0.00203 -0.00033
Ba3 -0.00033 -0.00115 0.00036
Ba4 0.00096 0.00248 -0.00155
Ba5 0.00031 -0.00196 0.00002
Ba6 -0.00184 0.00414 -0.00046
Pb1 -0.00011 -0.00042 -0.00261
Pb2 0.00189 -0.00741 -0.00014

O32 moved by 0.00214 -0.01485 0.00001; energy -160025.174436
O1 0.00417 -0.00074 -0.00386
O2 0.00029 -0.00069 -0.00258
O3 -0.00092 0.00270 0.00000
O4 -0.00042 0.00362 -0.00260
O5 -0.00063 0.00031 0.00008
O6 -0.00150 -0.00113 0.00126
O7 0.00071 0.00140 0.00637
O8 0.00060 -0.00057 -0.00159
O9 -0.00017 0.00128 0.00180
O10 0.00009 -0.00016 -0.00073
O11 0.00142 0.00006 -0.00019
O12 -0.00013 0.00022 0.00101
O13 -0.00088 0.00008 -0.00088
O14 0.00241 0.00195 0.00112
O15 0.00003 -0.00173 0.00004
O16 0.00001 -0.00083 -0.00109
O17 -0.00068 0.00158 -0.00114
O18 -0.00082 0.00109 0.00074
O19 -0.00031 0.00017 0.00087
O20 0.00104 -0.00110 -0.00294
O21 -0.00059 -0.00223 0.00341
O22 0.00194 0.02062 0.03142
O23 0.00298 -0.00261 -0.00027
O24 0.00111 -0.00106 0.00248
O25 0.01427 -0.00346 -0.01915
O26 -0.00002 -0.00174 -0.00255
O27 -0.00164 -0.00985 0.00031
O28 -0.00038 0.00032 0.00120
O29 -0.00550 -0.00394 -0.00467
O30 0.00292 -0.00618 0.00024
O31 -0.00009 -0.00081 -0.00031
O32 -0.02001 0.11618 0.09264
O33 0.00024 -0.00155 0.00040
O34 0.00071 -0.00128 -0.00035
O35 0.00277 -0.00142 -0.00048
O36 0.00021 -0.00253 0.00092
Se1 -0.00026 -0.00187 -0.00167
Se2 0.00208 -0.00174 -0.00089
Se3 -0.00092 -0.00066 0.00100
Se4 -0.00085 0.00085 -0.00024
Se5 -0.00271 0.00240 -0.00195
Se6 0.00064 0.00075 -0.00315
Se7 -0.00163 -0.00315 -0.00220
Se8 0.00100 0.00067 0.00311
Se9 -0.00162 0.00263 -0.00013
Se10 -0.00402 0.00695 -0.00259
Se11 0.00040 -0.00144 0.00523
Se12 0.00249 -0.09773 -0.10725
Sr1 -0.00404 -0.01026 0.00410
Sr2 0.00217 0.00140 0.00137
Sr3 0.00005 -0.00059 0.00094
Sr4 0.00429 -0.00835 0.00024
Ba1 -0.00018 -0.00063 -0.00114
Ba2 0.00088 0.00117 0.00136
Ba3 0.00043 0.00238 -0.00182
Ba4 -0.00119 -0.00319 0.00121
Ba5 -0.00072 0.00209 0.00018
Ba6 0.00193 -0.00506 0.00016
Pb1 0.00017 0.00002 0.00299
Pb2 -0.00161 0.00737 0.00024

O32 moved by -0.00063 -0.00456 0.01428; energy -160025.172704
O1 -0.01033 0.00741 0.00451
O2 0.00103 0.00066 0.00294
O3 -0.00174 0.00047 0.00208
O4 0.00105 0.00395 0.00082
O5 -0.00043 0.00320 0.00553
O6 -0.00297 -0.00285 0.00484
O7 0.00518 -0.00357 0.01754
O8 -0.00101 0.00196 0.00339
O9 -0.00017 0.00082 0.00551
O10 -0.00037 -0.00062 0.00155
O11 0.00135 -0.00016 0.00387
O12 -0.00137 -0.00462 0.00689
O13 -0.00224 0.00163 0.00129
O14 -0.00076 0.00040 -0.00238
O15 -0.00052 -0.00315 0.00237
O16 -0.00029 0.00202 0.00182
O17 0.00181 -0.00195 -0.00577
O18 -0.00165 -0.00098 0.00131
O19 -0.00022 -0.00023 0.00241
O20 -0.00046 0.00161 0.00208
O21 -0.00017 0.00022 0.00059
O22 -0.00500 -0.01643 0.04328
O23 0.00277 -0.00113 -0.00023
O24 0.00085 -0.00027 -0.00033
O25 -0.02684 0.01538 -0.00121
O26 -0.00093 0.00064 0.00001
O27 0.00032 -0.00247 -0.00466
O28 -0.00234 0.00047 -0.00358
O29 0.00151 0.00361 -0.00183
O30 0.00125 -0.00021 -0.00124
O31 -0.00142 -0.00067 -0.00291
O32 0.03940 -0.05582 -0.38473
O33 0.00007 -0.00395 -0.00213
O34 -0.00081 0.00248 -0.00121
O35 0.00106 -0.00171 -0.00344
O36 0.00033 -0.00063 0.00000
Se1 0.00038 0.00131 -0.01218
Se2 0.00279 -0.00052 -0.00484
Se3 0.00073 -0.00371 -0.00760
Se4 0.00652 -0.00410 -0.00097
Se5 -0.00314 -0.00038 -0.00190
Se6 0.00235 0.00535 -0.00380
Se7 0.00053 -0.00105 0.00775
Se8 0.00215 -0.00065 -0.00213
Se9 -0.00035 0.00212 0.00264
Se10 -0.00106 0.00366 0.00226
Se11 -0.00008 -0.00530 -0.00012
Se12 0.00014 0.07675 0.31909
Sr1 -0.00116 -0.00196 0.00418
Sr2 -0.00266 -0.00283 0.00129
Sr3 0.00024 -0.00057 -0.00234
Sr4 -0.00771 -0.00044 0.00757
Ba1 -0.00463 0.00344 -0.00803
Ba2 0.00002 -0.00035 -0.00175
Ba3 0.00085 0.00090 0.00166
Ba4 0.00650 0.00131 -0.00599
Ba5 -0.00078 0.00243 -0.00087
Ba6 0.00071 -0.00963 0.00917
Pb1 -0.00017 -0.00303 -0.00481
Pb2 0.00183 -0.00821 0.00273

O32 moved by 0.00063 0.00456 -0.01428; energy -160025.172813
O1 0.00705 -0.00712 -0.00279
O2 0.00024 -0.00190 -0.00391
O3 -0.00023 0.00313 -0.00240
O4 -0.00116 -0.00035 -0.00255
O5 -0.00076 -0.00033 -0.00187
O6 0.00181 0.00148 -0.00404
O7 -0.00595 0.00477 -0.01595
O8 0.00094 -0.00115 -0.00236
O9 -0.00080 0.00069 -0.00211
O10 0.00036 0.00063 -0.00187
O11 0.00309 -0.00183 -0.00476
O12 0.00173 0.00497 -0.00655
O13 -0.00058 0.00019 -0.00118
O14 0.00098 -0.00036 0.00269
O15 0.00077 0.00051 -0.00201
O16 0.00003 -0.00130 -0.00130
O17 -0.00097 -0.00027 0.00004
O18 0.00045 0.00184 -0.00069
O19 -0.00040 0.00067 -0.00095
O20 0.00121 -0.00172 -0.00340
O21 0.00095 -0.00074 0.00116
O22 0.00432 0.01506 -0.04080
O23 0.00204 -0.00138 -0.00028
O24 -0.00051 0.00211 0.00021
O25 0.02291 -0.01331 0.00267
O26 0.00124 -0.00135 -0.00023
O27 0.00050 0.00040 0.00571
O28 0.00198 -0.00514 0.00649
O29 -0.00166 -0.00297 0.00152
O30 -0.00236 0.00136 0.00137
O31 0.00057 0.00034 0.00170
O32 -0.03717 0.04552 0.36024
O33 -0.00016 0.00304 0.00141
O34 -0.00095 -0.00268 0.00180
O35 0.00168 0.00054 0.00123
O36 0.00045 -0.00089 0.00102
Se1 -0.00343 -0.00168 0.01143
Se2 0.00015 -0.00193 0.00333
Se3 -0.00127 0.00090 0.00319
Se4 -0.00211 0.00451 -0.00197
Se5 -0.00195 -0.00102 0.00023
Se6 -0.00157 -0.00279 0.00078
Se7 -0.00131 0.00717 -0.00637
Se8 0.00055 0.00005 0.00400
Se9 -0.00142 0.00039 -0.00158
Se10 0.00088 -0.00167 -0.00169
Se11 0.00033 0.00162 0.00157
Se12 0.00081 -0.06666 -0.29811
Sr1 0.00200 0.00246 -0.00528
Sr2 0.00219 0.00239 -0.00056
Sr3 0.00005 0.00024 0.00288
Sr4 0.00821 -0.00046 -0.00596
Ba1 0.00481 -0.00187 0.00753
Ba2 0.00068 -0.00054 0.00275
Ba3 -0.00074 0.00031 -0.00308
Ba4 -0.00661 -0.00203 0.00563
Ba5 0.00036 -0.00236 0.00102
Ba6 -0.00090 0.00975 -0.00960
Pb1 0.00021 0.00266 0.00515
Pb2 -0.00156 0.00806 -0.00258

O33 moved by 0.01500 0.00000 0.00000; energy -160025.174687
O1 -0.00231 -0.00023 0.00073
O2 -0.00118 -0.00062 -0.00134
O3 0.00004 0.00130 -0.00008
O4 0.00069 0.00204 -0.00073
O5 -0.00270 0.00045 0.00512
O6 0.00531 -0.00489 -0.00422
O7 0.00177 0.00624 0.00445
O8 -0.00051 0.00148 0.00039
O9 0.00075 0.00021 0.00051
O10 0.00278 -0.00182 0.00263
O11 0.00027 -0.00036 -0.00055
O12 -0.00018 0.00082 0.00174
O13 0.00150 0.00131 -0.00163
O14 0.00050 0.00015 0.00032
O15 0.00026 -0.00114 0.00005
O16 -0.00060 -0.00013 0.00100
O17 0.00049 -0.00103 -0.00235
O18 0.00022 0.00041 0.00052
O19 -0.00089 0.00019 0.00113
O20 0.00106 -0.00017 -0.00100
O21 0.00142 -0.00068 -0.00014
O22 -0.00043 -0.00069 0.00025
O23 0.00172 -0.00089 0.00147
O24 -0.00059 0.00122 0.00021
O25 -0.00195 0.00126 0.00097
O26 0.00208 -0.00278 0.00005
O27 -0.01071 -0.00627 -0.00711
O28 -0.00025 -0.00343 0.00216
O29 0.00072 0.00032 -0.00077
O30 -0.00312 -0.02024 -0.03968
O31 0.00072 0.00091 0.00161
O32 0.00011 -0.00068 -0.00051
O33 -0.08332 0.01122 0.02865
O34 -0.00172 0.00128 0.00015
O35 0.00872 -0.00001 -0.00092
O36 0.00525 0.00003 0.00034
Se1 0.00016 -0.00188 -0.00305
Se2 -0.00321 0.00022 -0.00034
Se3 0.00148 -0.00199 -0.00416
Se4 0.00242 -0.00082 -0.00146
Se5 -0.00023 -0.00118 -0.00205
Se6 0.00012 0.00132 -0.00105
Se7 -0.00052 0.00344 -0.00005
Se8 -0.00027 0.00235 0.00049
Se9 -0.00468 -0.00119 -0.00343
Se10 0.05938 0.01546 0.02377
Se11 -0.00240 -0.00141 0.00120
Se12 0.00169 0.00071 -0.00089
Sr1 0.00630 -0.00305 0.00053
Sr2 -0.00002 0.00057 -0.00029
Sr3 -0.00060 -0.00047 0.00014
Sr4 -0.00113 -0.00059 0.00147
Ba1 0.00126 0.00098 0.00000
Ba2 0.00975 0.00464 -0.00369
Ba3 -0.00204 -0.00111 -0.00156
Ba4 -0.00081 -0.00059 -0.00080
Ba5 0.00831 -0.00097 0.00023
Ba6 0.00050 0.00300 0.00010
Pb1 0.00107 0.00012 0.00009
Pb2 -0.00244 -0.00235 0.00134

O33 moved by -0.01500 0.00000 0.00000; energy -160025.174683
O1 -0.00104 0.00058 0.00098
O2 0.00243 -0.00064 0.00033
O3 -0.00204 0.00230 -0.00026
O4 -0.00079 0.00161 -0.00102
O5 0.00152 0.00243 -0.00152
O6 -0.00649 0.00343 0.00499
O7 -0.00241 -0.00520 -0.00271
O8 0.00042 -0.00065 0.00066
O9 -0.00173 0.00129 0.00287
O10 -0.00283 0.00187 -0.00304
O11 0.00419 -0.00162 -0.00032
O12 0.00055 -0.00053 -0.00141
O13 -0.00432 0.00053 0.00170
O14 -0.00023 -0.00011 0.00001
O15 0.00000 -0.00147 0.00030
O16 0.00035 0.00086 -0.00052
O17 0.00037 -0.00118 -0.00333
O18 -0.00141 0.00046 0.00010
O19 0.00028 0.00025 0.00032
O20 -0.00030 0.00008 -0.00036
O21 -0.00064 0.00015 0.00192
O22 -0.00007 -0.00031 0.00041
O23 0.00309 -0.00163 -0.00201
O24 0.00094 0.00059 -0.00031
O25 -0.00173 0.00064 0.00069
O26 -0.00177 0.00211 -0.00029
O27 0.01163 0.00451 0.00783
O28 -0.00006 -0.00122 0.00073
O29 -0.00091 0.00027 0.00040
O30 0.00185 0.02178 0.04046
O31 -0.00162 -0.00120 -0.00275
O32 0.00108 0.00001 -0.00048
O33 0.08432 -0.01235 -0.02659
O34 -0.00006 -0.00150 0.00044
O35 -0.00589 -0.00116 -0.00123
O36 -0.00443 -0.00154 0.00074
Se1 -0.00321 0.00153 0.00230
Se2 0.00621 -0.00267 -0.00115
Se3 -0.00202 -0.00081 -0.00017
Se4 0.00197 0.00122 -0.00147
Se5 -0.00488 -0.00018 0.00039
Se6 0.00063 0.00118 -0.00199
Se7 -0.00035 0.00266 0.00137
Se8 0.00295 -0.00300 0.00143
Se9 0.00299 0.00365 0.00434
Se10 -0.05964 -0.01434 -0.02537
Se11 0.00265 -0.00234 0.00030
Se12 0.00069 0.00012 -0.00109
Sr1 -0.00633 0.00285 -0.00092
Sr2 -0.00037 -0.00105 0.00107
Sr3 0.00090 0.00013 0.00042
Sr4 0.00170 -0.00033 0.00023
Ba1 -0.00101 0.00060 -0.00047
Ba2 -0.00883 -0.00524 0.00436
Ba3 0.00220 0.00236 0.00011
Ba4 0.00063 -0.00010 0.00044
Ba5 -0.00999 0.00126 -0.00047
Ba6 -0.00074 -0.00263 -0.00047
Pb1 -0.00103 -0.00054 0.00027
Pb2 0.00263 0.00218 -0.00119

O33 moved by -0.00214 0.01485 -0.00001; energy -160025.174394
O1 -0.00501 0.00650 0.00106
O2 0.00093 -0.00156 -0.00098
O3 -0.00209 0.00322 -0.00018
O4 0.00011 0.00362 -0.00123
O5 -0.00122 0.00113 -0.00108
O6 -0.00850 0.00018 0.00575
O7 0.00523 0.00480 0.00565
O8 -0.00049 0.00142 0.00026
O9 -0.00141 0.00198 0.00399
O10 0.00035 -0.00076 -0.00060
O11 0.00198 0.00116 0.00184
O12 0.00071 -0.00143 0.00196
O13 -0.00050 0.00165 -0.00082
O14 -0.00060 0.00131 0.00002
O15 0.00015 -0.00106 0.00084
O16 0.00025 0.00019 -0.00034
O17 0.00046 -0.00107 -0.00341
O18 -0.00102 0.00120 0.00140
O19 -0.00035 0.00128 0.00261
O20 -0.00034 -0.00079 -0.00007
O21 -0.00003 0.00046 0.00301
O22 -0.00022 -0.00015 0.00014
O23 0.00246 -0.00115 0.00176
O24 0.00004 0.00207 0.00120
O25 -0.00117 -0.00032 0.00013
O26 -0.00089 0.00044 -0.00069
O27 -0.00292 -0.02402 -0.03246
O28 -0.00129 -0.00033 -0.00129
O29 -0.00018 0.00110 -0.00053
O30 -0.01726 0.00251 0.01831
O31 0.00026 -0.00264 -0.00252
O32 0.00173 0.00092 -0.00366
O33 0.02335 -0.11958 -0.10041
O34 0.00056 0.00670 -0.00058
O35 -0.00110 -0.00245 -0.00249
O36 0.00028 -0.00359 0.00078
Se1 -0.00137 -0.00095 -0.00506
Se2 0.00530 -0.00259 -0.00175
Se3 -0.00093 -0.00026 -0.00112
Se4 0.00545 -0.00524 0.00091
Se5 -0.00181 -0.00154 -0.00411
Se6 0.00072 0.00040 -0.00356
Se7 -0.00004 0.00034 0.00217
Se8 0.00052 -0.00033 0.00082
Se9 0.00019 0.00763 0.00369
Se10 0.00036 0.10662 0.11701
Se11 0.00078 -0.00320 0.00133
Se12 0.00062 0.00111 0.00154
Sr1 -0.00127 0.00486 0.00015
Sr2 0.00035 0.00110 0.00130
Sr3 -0.00032 -0.00181 -0.00073
Sr4 -0.00026 -0.00205 0.00207
Ba1 0.00019 0.00034 -0.00265
Ba2 0.00509 0.00984 -0.00469
Ba3 -0.00243 -0.00143 -0.00139
Ba4 -0.00007 0.00032 -0.00083
Ba5 -0.00709 0.00757 -0.00006
Ba6 0.00103 -0.00510 -0.00017
Pb1 0.00060 -0.00270 -0.00046
Pb2 0.00209 0.00411 -0.00177

O33 moved by 0.00214 -0.01485 0.00001; energy -160025.174394
O1 0.00169 -0.00628 0.00063
O2 0.00032 0.00031 -0.00001
O3 0.00012 0.00041 -0.00017
O4 -0.00021 0.00001 -0.00051
O5 0.00002 0.00172 0.00473
O6 0.00739 -0.00158 -0.00499
O7 -0.00596 -0.00371 -0.00393
O8 0.00042 -0.00063 0.00075
O9 0.00045 -0.00048 -0.00062
O10 -0.00035 0.00077 0.00029
O11 0.00244 -0.00315 -0.00276
O12 -0.00036 0.00177 -0.00162
O13 -0.00232 0.00016 0.00093
O14 0.00088 -0.00129 0.00032
O15 0.00011 -0.00156 -0.00049
O16 -0.00051 0.00052 0.00084
O17 0.00040 -0.00113 -0.00224
O18 -0.00017 -0.00032 -0.00077
O19 -0.00027 -0.00084 -0.00116
O20 0.00109 0.00069 -0.00124
O21 0.00081 -0.00099 -0.00123
O22 -0.00029 -0.00088 0.00054
O23 0.00236 -0.00137 -0.00228
O24 0.00031 -0.00026 -0.00130
O25 -0.00253 0.00223 0.00154
O26 0.00121 -0.00117 0.00045
O27 0.00360 0.02198 0.03361
O28 0.00102 -0.00432 0.00423
O29 -0.00001 -0.00052 0.00014
O30 0.01612 -0.00152 -0.01780
O31 -0.00111 0.00231 0.00132
O32 -0.00058 -0.00161 0.00272
O33 -0.02385 0.12148 0.09743
O34 -0.00229 -0.00683 0.00119
O35 0.00387 0.00131 0.00029
O36 0.00050 0.00208 0.00023
Se1 -0.00164 0.00057 0.00434
Se2 -0.00235 0.00010 0.00025
Se3 0.00040 -0.00254 -0.00327
Se4 -0.00110 0.00567 -0.00378
Se5 -0.00328 0.00018 0.00245
Se6 0.00003 0.00211 0.00052
Se7 -0.00083 0.00579 -0.00089
Se8 0.00217 -0.00027 0.00105
Se9 -0.00197 -0.00517 -0.00263
Se10 -0.00053 -0.10549 -0.11440
Se11 -0.00057 -0.00050 0.00018
Se12 0.00181 -0.00026 -0.00359
Sr1 0.00165 -0.00671 -0.00046
Sr2 -0.00078 -0.00158 -0.00057
Sr3 0.00060 0.00149 0.00129
Sr4 0.00083 0.00110 -0.00037
Ba1 0.00005 0.00123 0.00218
Ba2 -0.00421 -0.01069 0.00549
Ba3 0.00256 0.00270 -0.00004
Ba4 -0.00011 -0.00102 0.00045
Ba5 0.00659 -0.00758 0.00013
Ba6 -0.00126 0.00551 -0.00020
Pb1 -0.00053 0.00233 0.00084
Pb2 -0.00185 -0.00428 0.00195

O33 moved by -0.00063 -0.00456 0.01428; energy -160025.172886
O1 -0.00031 -0.00053 -0.00013
O2 0.00125 -0.00077 0.00407
O3 -0.00126 0.00427 -0.00199
O4 -0.00024 0.00182 -0.00120
O5 0.00280 -0.00101 0.01244
O6 -0.00996 0.00613 0.00368
O7 0.00106 0.00353 -0.00087
O8 0.00065 -0.00239 -0.00079
O9 -0.00163 0.00259 0.00493
O10 -0.00190 -0.00163 0.00338
O11 0.00130 0.00003 -0.00027
O12 0.00166 0.00250 0.00239
O13 -0.00407 -0.00130 0.00493
O14 0.00070 0.00001 0.00024
O15 -0.00021 -0.00218 0.00213
O16 -0.00146 -0.00384 0.00668
O17 0.00085 -0.00166 -0.00157
O18 -0.00130 0.00108 0.00173
O19 -0.00034 0.00154 0.00474
O20 -0.00035 -0.00040 0.00469
O21 -0.00038 0.00124 0.00381
O22 -0.00134 -0.00293 0.00196
O23 0.00258 0.00038 0.00310
O24 0.00016 0.00221 0.00158
O25 -0.00312 -0.00052 0.00151
O26 -0.00026 -0.00177 -0.00153
O27 0.00064 -0.01481 0.04838
O28 0.00087 -0.00397 0.00088
O29 -0.00069 -0.00036 -0.00279
O30 -0.02521 0.01270 -0.00111
O31 0.00119 -0.00060 -0.00366
O32 -0.00006 -0.00151 -0.00159
O33 0.02645 -0.06089 -0.36131
O34 -0.00044 -0.00131 -0.00397
O35 0.00127 -0.00012 -0.00352
O36 0.00010 0.00223 -0.00487
Se1 -0.00186 -0.00377 -0.00112
Se2 0.00609 -0.00538 -0.00041
Se3 -0.00005 0.00107 -0.01263
Se4 0.00103 0.00180 0.00035
Se5 -0.00141 -0.00311 -0.00624
Se6 0.00117 0.00104 -0.00486
Se7 -0.00109 0.00407 -0.00021
Se8 0.00334 0.00081 -0.00446
Se9 -0.00094 -0.00314 0.00758
Se10 0.00464 0.07638 0.29470
Se11 0.00059 -0.00077 0.00293
Se12 0.00375 0.00603 -0.00273
Sr1 0.00078 -0.00959 0.00989
Sr2 -0.00548 0.00201 -0.00794
Sr3 -0.00026 -0.00021 -0.00205
Sr4 0.00099 -0.00009 0.00361
Ba1 0.00002 -0.00123 -0.00461
Ba2 -0.00126 -0.00220 0.00392
Ba3 -0.00239 -0.00189 0.00052
Ba4 0.00013 -0.00045 -0.00328
Ba5 -0.00480 0.00038 0.00672
Ba6 0.00060 -0.00427 0.00231
Pb1 -0.00011 0.00181 -0.00164
Pb2 0.00755 0.00291 -0.00644

O33 moved by 0.00063 0.00456 -0.01428; energy -160025.172982
O1 -0.00306 0.00093 0.00185
O2 0.00000 -0.00050 -0.00507
O3 -0.00073 -0.00065 0.00167
O4 0.00015 0.00184 -0.00054
O5 -0.00406 0.00393 -0.00888
O6 0.00883 -0.00759 -0.00282
O7 -0.00167 -0.00238 0.00272
O8 -0.00074 0.00324 0.00186
O9 0.00066 -0.00108 -0.00153
O10 0.00193 0.00160 -0.00369
O11 0.00313 -0.00199 -0.00058
O12 -0.00132 -0.00222 -0.00203
O13 0.00129 0.00314 -0.00487
O14 -0.00043 0.00003 0.00009
O15 0.00047 -0.00043 -0.00177
O16 0.00118 0.00457 -0.00618
O17 0.00002 -0.00056 -0.00412
O18 0.00011 -0.00021 -0.00109
O19 -0.00028 -0.00108 -0.00327
O20 0.00112 0.00030 -0.00602
O21 0.00115 -0.00176 -0.00202
O22 0.00081 0.00188 -0.00129
O23 0.00224 -0.00287 -0.00360
O24 0.00019 -0.00038 -0.00168
O25 -0.00060 0.00241 0.00014
O26 0.00058 0.00106 0.00129
O27 0.00016 0.01254 -0.04538
O28 -0.00117 -0.00066 0.00197
O29 0.00050 0.00095 0.00241
O30 0.02395 -0.01142 0.00110
O31 -0.00206 0.00025 0.00238
O32 0.00124 0.00083 0.00054
O33 -0.02597 0.05044 0.33873
O34 -0.00133 0.00110 0.00457
O35 0.00142 -0.00105 0.00128
O36 0.00064 -0.00379 0.00592
Se1 -0.00115 0.00343 0.00030
Se2 -0.00311 0.00290 -0.00114
Se3 -0.00048 -0.00384 0.00828
Se4 0.00338 -0.00141 -0.00330
Se5 -0.00367 0.00170 0.00454
Se6 -0.00041 0.00146 0.00181
Se7 0.00021 0.00202 0.00156
Se8 -0.00068 -0.00139 0.00633
Se9 -0.00074 0.00568 -0.00645
Se10 -0.00587 -0.06526 -0.27335
Se11 -0.00037 -0.00295 -0.00143
Se12 -0.00129 -0.00509 0.00078
Sr1 -0.00074 0.00922 -0.01033
Sr2 0.00496 -0.00248 0.00864
Sr3 0.00054 -0.00014 0.00258
Sr4 -0.00041 -0.00088 -0.00188
Ba1 0.00022 0.00282 0.00411
Ba2 0.00252 0.00184 -0.00346
Ba3 0.00251 0.00315 -0.00193
Ba4 -0.00030 -0.00023 0.00290
Ba5 0.00437 -0.00025 -0.00662
Ba6 -0.00083 0.00463 -0.00266
Pb1 0.00018 -0.00226 0.00196
Pb2 -0.00721 -0.00309 0.00663

O34 moved by 0.01500 0.00000 0.00000; energy -160025.174761
O1 -0.01578 -0.03821 0.01287
O2 -0.00045 -0.00062 -0.00121
O3 -0.00094 0.00650 -0.00278
O4 0.00141 0.00239 -0.00118
O5 -0.00096 0.00189 0.00346
O6 -0.00196 -0.00084 0.00045
O7 0.00038 0.00083 0.00094
O8 -0.01072 -0.00333 -0.00569
O9 -0.00064 0.00064 0.00051
O10 0.00049 0.00020 -0.00044
O11 0.00329 -0.00146 0.00023
O12 0.00054 0.00023 0.00028
O13 -0.00086 0.00067 -0.00058
O14 -0.00139 0.00144 0.00159
O15 0.00061 -0.00145 0.00000
O16 -0.00028 0.00023 0.00030
O17 -0.00034 -0.00133 -0.00286
O18 0.00121 0.00087 0.00182
O19 -0.00090 0.00038 -0.00071
O20 0.00077 -0.00003 -0.00142
O21 0.00326 0.00051 -0.00074
O22 0.00023 -0.00159 -0.00093
O23 0.00064 -0.00137 -0.00007
O24 -0.00098 0.00235 -0.00290
O25 -0.00079 0.00076 0.00093
O26 0.00670 -0.00129 0.00172
O27 0.00023 0.00049 -0.00028
O28 -0.00160 -0.00229 0.00200
O29 0.00476 0.00089 -0.00011
O30 -0.00045 0.00463 -0.00189
O31 -0.00030 -0.00114 -0.00007
O32 0.00140 -0.00180 -0.00087
O33 -0.00087 0.00083 0.00045
O34 -0.07263 -0.03485 0.01604
O35 0.00245 -0.00093 -0.00065
O36 0.00155 -0.00422 0.00092
Se1 -0.00262 -0.00031 -0.00031
Se2 0.00259 -0.00188 0.00089
Se3 0.00070 -0.00150 -0.00263
Se4 0.08020 0.07380 -0.02626
Se5 -0.00162 -0.00262 0.00108
Se6 -0.00124 0.00192 -0.00066
Se7 0.00355 0.00326 -0.00052
Se8 0.00061 -0.00003 0.00171
Se9 -0.00056 0.00357 -0.00088
Se10 0.00257 -0.00304 0.00155
Se11 -0.00498 -0.00159 0.00168
Se12 0.00051 0.00148 -0.00029
Sr1 0.00111 0.00121 -0.00048
Sr2 0.00049 -0.00006 0.00074
Sr3 -0.00043 -0.00039 0.00171
Sr4 -0.00261 -0.00226 -0.00054
Ba1 0.00074 0.00092 0.00056
Ba2 0.00583 0.00010 -0.00045
Ba3 0.00860 -0.00071 0.00458
Ba4 -0.00075 -0.00085 -0.00005
Ba5 -0.00299 -0.00160 -0.00114
Ba6 -0.00514 0.00069 0.00281
Pb1 -0.00006 0.00041 -0.00286
Pb2 -0.00160 -0.00055 0.00067

O34 moved by -0.01500 0.00000 0.00000; energy -160025.174780
O1 0.01231 0.03896 -0.01131
O2 0.00170 -0.00064 0.00024
O3 -0.00106 -0.00296 0.00247
O4 -0.00154 0.00133 -0.00059
O5 -0.00022 0.00099 0.00020
O6 0.00078 -0.00057 0.00039
O7 -0.00103 0.00026 0.00081
O8 0.01061 0.00411 0.00707
O9 -0.00034 0.00087 0.00292
O10 -0.00052 -0.00020 0.00012
O11 0.00117 -0.00053 -0.00109
O12 -0.00017 0.00009 0.00008
O13 -0.00198 0.00116 0.00069
O14 0.00165 -0.00139 -0.00126
O15 -0.00034 -0.00119 0.00041
O16 0.00002 0.00047 0.00024
O17 0.00121 -0.00088 -0.00281
O18 -0.00241 0.00002 -0.00114
O19 0.00029 0.00007 0.00225
O20 -0.00003 -0.00007 0.00013
O21 -0.00250 -0.00105 0.00260
O22 -0.00075 0.00058 0.00163
O23 0.00416 -0.00114 -0.00039
O24 0.00134 -0.00054 0.00285
O25 -0.00292 0.00113 0.00074
O26 -0.00639 0.00060 -0.00201
O27 0.00058 -0.00255 0.00133
O28 0.00131 -0.00237 0.00088
O29 -0.00493 -0.00027 -0.00034
O30 -0.00066 -0.00356 0.00202
O31 -0.00054 0.00078 -0.00115
O32 -0.00022 0.00114 -0.00015
O33 0.00079 -0.00180 -0.00125
O34 0.07227 0.03569 -0.01687
O35 0.00030 -0.00025 -0.00157
O36 -0.00077 0.00266 0.00008
Se1 -0.00043 -0.00005 -0.00044
Se2 0.00036 -0.00056 -0.00244
Se3 -0.00124 -0.00128 -0.00178
Se4 -0.07696 -0.07471 0.02391
Se5 -0.00345 0.00124 -0.00284
Se6 0.00201 0.00058 -0.00247
Se7 -0.00442 0.00284 0.00184
Se8 0.00210 -0.00057 0.00014
Se9 -0.00121 -0.00105 0.00196
Se10 -0.00272 0.00509 -0.00086
Se11 0.00524 -0.00223 -0.00008
Se12 0.00193 -0.00060 -0.00171
Sr1 -0.00113 -0.00131 0.00020
Sr2 -0.00097 -0.00038 -0.00007
Sr3 0.00077 0.00008 -0.00124
Sr4 0.00324 0.00132 0.00230
Ba1 -0.00050 0.00065 -0.00109
Ba2 -0.00511 -0.00107 0.00143
Ba3 -0.00822 0.00183 -0.00561
Ba4 0.00059 0.00015 -0.00035
Ba5 0.00258 0.00173 0.00134
Ba6 0.00447 -0.00025 -0.00295
Pb1 0.00000 -0.00084 0.00316
Pb2 0.00189 0.00042 -0.00056

O34 moved by -0.00214 0.01485 -0.00001; energy -160025.172870
O1 -0.02932 0.02707 -0.01259
O2 0.00203 0.00006 0.00138
O3 0.00091 0.01277 -0.00542
O4 0.00110 -0.00156 -0.00035
O5 0.00046 -0.00064 0.00370
O6 -0.00386 0.00309 0.00026
O7 -0.00038 0.00228 0.00157
O8 -0.00395 -0.01970 -0.02382
O9 -0.00070 0.00120 -0.00026
O10 -0.00133 0.00000 0.00079
O11 -0.00083 0.00140 -0.00254
O12 0.00013 0.00222 -0.00022
O13 -0.00115 -0.00131 0.00021
O14 0.00135 -0.00140 0.00218
O15 -0.00092 0.00019 -0.00295
O16 -0.00013 -0.00044 -0.00079
O17 0.00084 0.00022 -0.00093
O18 -0.00156 0.00006 -0.00295
O19 -0.00050 0.00024 -0.00457
O20 0.00077 0.00028 -0.00190
O21 -0.00195 -0.00109 -0.00114
O22 -0.00019 -0.00009 0.00056
O23 0.00374 -0.00151 -0.00310
O24 0.00179 0.00033 -0.00306
O25 -0.00237 0.00254 0.00141
O26 -0.00041 -0.00317 0.00060
O27 0.00332 0.00777 -0.00178
O28 0.00009 0.00013 0.00353
O29 -0.00002 -0.00252 0.00211
O30 0.00457 0.00214 -0.00140
O31 -0.00141 0.00171 -0.00148
O32 -0.00017 0.00096 0.00256
O33 0.00144 0.00625 0.00055
O34 -0.02760 -0.33677 0.15064
O35 -0.00062 0.00235 -0.00121
O36 -0.00315 0.00523 -0.00006
Se1 0.00069 -0.00282 -0.00022
Se2 0.00493 -0.00613 0.00287
Se3 -0.00093 -0.00086 -0.00258
Se4 0.06079 0.30881 -0.10979
Se5 -0.00425 -0.00012 0.00501
Se6 0.00073 -0.00019 0.00165
Se7 -0.00172 0.00298 -0.00282
Se8 0.00176 0.00147 0.00105
Se9 0.00055 -0.00589 0.00242
Se10 -0.00637 -0.00682 0.00168
Se11 0.00019 0.00443 -0.00163
Se12 0.00131 -0.00192 -0.00299
Sr1 0.00250 -0.01150 -0.00279
Sr2 0.00063 -0.00200 0.00191
Sr3 -0.00295 -0.00140 0.00576
Sr4 -0.00377 -0.00419 -0.00216
Ba1 0.00057 -0.00005 0.00072
Ba2 0.00221 0.00019 -0.01000
Ba3 0.00380 0.00611 0.00415
Ba4 -0.00084 -0.00080 -0.00012
Ba5 -0.00280 -0.00171 -0.00321
Ba6 -0.00377 0.01061 -0.00157
Pb1 0.00756 0.00337 0.01003
Pb2 -0.00084 -0.00187 0.00311

O34 moved by 0.00214 -0.01485 0.00001; energy -160025.172975
O1 0.02541 -0.02575 0.01380
O2 -0.00079 -0.00132 -0.00238
O3 -0.00287 -0.00910 0.00505
O4 -0.00118 0.00516 -0.00138
O5 -0.00167 0.00350 -0.00004
O6 0.00266 -0.00449 0.00057
O7 -0.00028 -0.00117 0.00018
O8 0.00379 0.02000 0.02469
O9 -0.00027 0.00031 0.00363
O10 0.00133 0.00001 -0.00112
O11 0.00525 -0.00336 0.00162
O12 0.00023 -0.00189 0.00056
O13 -0.00166 0.00314 -0.00011
O14 -0.00107 0.00138 -0.00190
O15 0.00117 -0.00279 0.00329
O16 -0.00013 0.00115 0.00130
O17 0.00002 -0.00245 -0.00478
O18 0.00036 0.00081 0.00358
O19 -0.00011 0.00022 0.00602
O20 -0.00001 -0.00039 0.00059
O21 0.00271 0.00058 0.00291
O22 -0.00032 -0.00098 0.00010
O23 0.00107 -0.00097 0.00259
O24 -0.00142 0.00155 0.00290
O25 -0.00133 -0.00066 0.00026
O26 0.00073 0.00246 -0.00082
O27 -0.00254 -0.00989 0.00286
O28 -0.00038 -0.00483 -0.00061
O29 -0.00020 0.00309 -0.00245
O30 -0.00575 -0.00102 0.00154
O31 0.00057 -0.00203 0.00028
O32 0.00134 -0.00167 -0.00355
O33 -0.00155 -0.00730 -0.00128
O34 0.02177 0.31458 -0.13625
O35 0.00337 -0.00353 -0.00100
O36 0.00399 -0.00678 0.00109
Se1 -0.00370 0.00244 -0.00051
Se2 -0.00197 0.00368 -0.00437
Se3 0.00040 -0.00191 -0.00181
Se4 -0.05164 -0.28654 0.09386
Se5 -0.00084 -0.00134 -0.00667
Se6 0.00003 0.00269 -0.00468
Se7 0.00081 0.00325 0.00417
Se8 0.00092 -0.00209 0.00081
Se9 -0.00233 0.00842 -0.00139
Se10 0.00626 0.00885 -0.00109
Se11 0.00004 -0.00810 0.00307
Se12 0.00113 0.00285 0.00098
Sr1 -0.00249 0.01131 0.00246
Sr2 -0.00111 0.00155 -0.00122
Sr3 0.00323 0.00106 -0.00520
Sr4 0.00434 0.00328 0.00383
Ba1 -0.00033 0.00163 -0.00118
Ba2 -0.00143 -0.00128 0.01083
Ba3 -0.00360 -0.00497 -0.00549
Ba4 0.00067 0.00012 -0.00023
Ba5 0.00240 0.00179 0.00339
Ba6 0.00335 -0.01028 0.00129
Pb1 -0.00749 -0.00372 -0.00965
Pb2 0.00114 0.00171 -0.00300

O34 moved by -0.00063 -0.00456 0.01428; energy -160025.173449
O1 0.01922 -0.01554 -0.00078
O2 0.00063 -0.00034 0.00080
O3 -0.00249 -0.00427 0.00170
O4 -0.00120 0.00319 -0.00255
O5 0.00043 0.00366 0.00386
O6 0.00044 -0.00064 0.00038
O7 -0.00022 -0.00037 0.00004
O8 -0.00847 -0.02414 0.03941
O9 -0.00047 0.00038 0.00379
O10 -0.00085 0.00019 0.00029
O11 0.00415 -0.00314 0.00088
O12 0.00031 -0.00090 0.00079
O13 -0.00345 0.00224 0.00179
O14 -0.00050 0.00388 -0.00066
O15 0.00087 -0.00418 0.00445
O16 -0.00016 -0.00052 0.00255
O17 0.00068 -0.00017 -0.00140
O18 0.00048 0.00084 0.00512
O19 0.00029 -0.00044 0.00937
O20 -0.00012 0.00033 0.00219
O21 0.00372 -0.00042 0.00527
O22 -0.00051 0.00027 0.00107
O23 0.00145 -0.00234 0.00348
O24 -0.00290 -0.00217 0.00787
O25 -0.00187 0.00035 0.00074
O26 0.00008 0.00059 -0.00257
O27 -0.00202 -0.00770 0.00157
O28 0.00028 -0.00144 -0.00126
O29 -0.00077 0.00134 -0.00625
O30 -0.00384 -0.00244 0.00010
O31 0.00064 -0.00288 -0.00132
O32 0.00078 -0.00002 -0.00273
O33 -0.00057 -0.00353 -0.00532
O34 0.02702 0.23474 -0.18346
O35 0.00255 -0.00183 -0.00166
O36 0.00178 -0.00279 -0.00218
Se1 -0.00308 0.00178 -0.00054
Se2 0.00085 0.00110 -0.00326
Se3 0.00006 -0.00138 -0.00477
Se4 -0.04054 -0.18520 0.12546
Se5 -0.00072 0.00293 -0.01009
Se6 -0.00001 0.00325 -0.00721
Se7 0.00003 -0.00167 0.00233
Se8 0.00272 -0.00152 -0.00121
Se9 -0.00239 0.00412 0.00204
Se10 0.00396 0.00783 0.00469
Se11 0.00106 -0.00293 0.00741
Se12 0.00177 0.00080 -0.00020
Sr1 -0.00149 0.00668 0.00285
Sr2 -0.00067 0.00073 -0.00247
Sr3 0.00471 0.00327 -0.00694
Sr4 0.00235 0.00099 0.00408
Ba1 0.00001 0.00045 -0.00305
Ba2 -0.00034 -0.00565 0.00789
Ba3 -0.00060 -0.00181 0.00365
Ba4 -0.00017 -0.00115 -0.00228
Ba5 0.00071 0.00004 0.00341
Ba6 0.00538 -0.00518 0.00491
Pb1 -0.00982 0.00061 -0.00914
Pb2 0.00082 0.00210 -0.00295

O34 moved by 0.00063 0.00456 -0.01428; energy -160025.173383
O1 -0.02262 0.01608 0.00267
O2 0.00063 -0.00092 -0.00176
O3 0.00050 0.00784 -0.00200
O4 0.00110 0.00043 0.00083
O5 -0.00162 -0.00078 -0.00017
O6 -0.00162 -0.00076 0.00046
O7 -0.00044 0.00147 0.00172
O8 0.00883 0.02614 -0.03978
O9 -0.00050 0.00115 -0.00036
O10 0.00083 -0.00020 -0.00060
O11 0.00030 0.00116 -0.00175
O12 0.00006 0.00122 -0.00043
O13 0.00064 -0.00044 -0.00167
O14 0.00078 -0.00382 0.00098
O15 -0.00060 0.00154 -0.00407
O16 -0.00011 0.00120 -0.00201
O17 0.00019 -0.00204 -0.00427
O18 -0.00166 0.00007 -0.00444
O19 -0.00093 0.00090 -0.00786
O20 0.00087 -0.00043 -0.00349
O21 -0.00289 -0.00010 -0.00345
O22 0.00000 -0.00130 -0.00040
O23 0.00336 -0.00018 -0.00396
O24 0.00320 0.00399 -0.00786
O25 -0.00183 0.00154 0.00092
O26 0.00022 -0.00131 0.00232
O27 0.00280 0.00561 -0.00052
O28 -0.00057 -0.00321 0.00413
O29 0.00051 -0.00075 0.00582
O30 0.00270 0.00352 0.00000
O31 -0.00148 0.00251 0.00008
O32 0.00039 -0.00067 0.00171
O33 0.00048 0.00260 0.00450
O34 -0.03191 -0.25128 0.19054
O35 0.00019 0.00066 -0.00057
O36 -0.00100 0.00130 0.00315
Se1 0.00004 -0.00215 -0.00022
Se2 0.00210 -0.00356 0.00170
Se3 -0.00059 -0.00138 0.00034
Se4 0.04721 0.20089 -0.13420
Se5 -0.00436 -0.00426 0.00834
Se6 0.00076 -0.00074 0.00411
Se7 -0.00091 0.00775 -0.00100
Se8 -0.00004 0.00093 0.00304
Se9 0.00060 -0.00163 -0.00092
Se10 -0.00411 -0.00578 -0.00395
Se11 -0.00077 -0.00076 -0.00592
Se12 0.00066 0.00011 -0.00180
Sr1 0.00148 -0.00681 -0.00314
Sr2 0.00020 -0.00116 0.00316
Sr3 -0.00447 -0.00363 0.00746
Sr4 -0.00174 -0.00190 -0.00233
Ba1 0.00023 0.00109 0.00252
Ba2 0.00113 0.00461 -0.00709
Ba3 0.00117 0.00290 -0.00451
Ba4 0.00000 0.00044 0.00188
Ba5 -0.00114 0.00004 -0.00323
Ba6 -0.00566 0.00549 -0.00514
Pb1 0.00993 -0.00100 0.00939
Pb2 -0.00053 -0.00222 0.00308

O35 moved by 0.01500 0.00000 0.00000; energy -160025.172676
O1 -0.00074 -0.00006 0.00132
O2 0.00305 -0.00111 -0.00010
O3 -0.00258 0.00308 -0.00007
O4 -0.00117 -0.00087 -0.00077
O5 0.00203 0.00255 0.00066
O6 -0.00173 0.00095 0.00374
O7 0.00453 -0.00465 -0.00973
O8 0.00045 -0.00005 0.00109
O9 -0.00106 0.00107 0.00268
O10 -0.00178 0.00026 0.00003
O11 0.00559 -0.00259 -0.00156
O12 0.00065 0.00063 -0.00162
O13 -0.00283 0.00129 0.00021
O14 -0.00232 -0.00089 0.00032
O15 -0.00085 0.00058 0.00121
O16 0.00286 -0.00121 0.00232
O17 0.00044 -0.00104 -0.00461
O18 -0.00195 0.00015 -0.00071
O19 0.00062 -0.00008 -0.00025
O20 -0.00358 -0.00130 0.00067
O21 -0.00182 0.00140 -0.00084
O22 0.00081 -0.00293 0.00116
O23 0.00595 -0.00248 -0.00185
O24 0.00141 0.00110 -0.00038
O25 0.00488 -0.00371 0.00790
O26 -0.00170 0.00044 0.00036
O27 0.00529 -0.00097 0.00071
O28 0.00169 0.00433 -0.00112
O29 -0.00073 -0.00315 0.00011
O30 0.01047 0.00440 0.00220
O31 -0.00269 -0.01514 -0.03341
O32 0.00269 -0.00145 -0.00109
O33 0.00722 -0.00192 -0.00063
O34 0.00020 -0.00193 0.00097
O35 -0.34857 0.13050 0.01886
O36 -0.01341 -0.03023 0.01227
Se1 -0.00253 0.00142 0.00526
Se2 0.00556 -0.00285 -0.00126
Se3 -0.00144 0.00086 -0.00258
Se4 0.00194 0.00185 -0.00245
Se5 -0.00569 -0.00047 -0.00027
Se6 0.00131 0.00007 -0.00059
Se7 0.00092 0.00097 0.00359
Se8 0.00267 -0.00115 -0.00055
Se9 0.34045 -0.08429 0.00905
Se10 -0.01176 0.00476 0.00221
Se11 0.00283 0.00201 -0.00012
Se12 -0.00482 0.00338 -0.00099
Sr1 -0.00709 -0.00438 -0.00250
Sr2 -0.00439 -0.00394 0.00596
Sr3 0.00095 0.00016 0.00060
Sr4 0.00495 0.00659 0.00124
Ba1 -0.00161 0.00083 -0.00033
Ba2 -0.00366 0.00138 -0.00557
Ba3 -0.00102 0.00844 0.00247
Ba4 0.00195 0.00056 -0.00029
Ba5 0.00236 -0.00508 0.00196
Ba6 -0.00058 0.00050 0.00024
Pb1 -0.00080 -0.00001 -0.00067
Pb2 0.00820 -0.00657 -0.01449

O35 moved by -0.01500 0.00000 0.00000; energy -160025.172495
O1 -0.00261 0.00042 0.00038
O2 -0.00180 -0.00016 -0.00087
O3 0.00063 0.00058 -0.00020
O4 0.00108 0.00457 -0.00097
O5 -0.00322 0.00031 0.00299
O6 0.00060 -0.00238 -0.00292
O7 -0.00520 0.00570 0.01142
O8 -0.00052 0.00088 -0.00006
O9 0.00011 0.00048 0.00079
O10 0.00176 -0.00028 -0.00035
O11 -0.00114 0.00062 0.00068
O12 -0.00029 -0.00030 0.00198
O13 0.00001 0.00053 -0.00010
O14 0.00260 0.00096 0.00000
O15 0.00111 -0.00319 -0.00082
O16 -0.00314 0.00192 -0.00182
O17 0.00043 -0.00117 -0.00109
O18 0.00075 0.00075 0.00136
O19 -0.00125 0.00055 0.00174
O20 0.00433 0.00116 -0.00195
O21 0.00261 -0.00190 0.00265
O22 -0.00132 0.00189 -0.00049
O23 -0.00116 -0.00001 0.00137
O24 -0.00106 0.00074 0.00029
O25 -0.00864 0.00554 -0.00616
O26 0.00202 -0.00114 -0.00062
O27 -0.00450 -0.00103 0.00037
O28 -0.00193 -0.00894 0.00398
O29 0.00054 0.00380 -0.00050
O30 -0.01154 -0.00320 -0.00205
O31 0.00191 0.01508 0.03281
O32 -0.00154 0.00075 0.00008
O33 -0.00739 0.00099 -0.00018
O34 -0.00195 0.00179 -0.00042
O35 0.37930 -0.14590 -0.02190
O36 0.01463 0.02914 -0.01150
Se1 -0.00048 -0.00183 -0.00607
Se2 -0.00271 0.00038 -0.00037
Se3 0.00090 -0.00365 -0.00180
Se4 0.00244 -0.00150 -0.00044
Se5 0.00062 -0.00093 -0.00145
Se6 -0.00055 0.00241 -0.00249
Se7 -0.00181 0.00510 -0.00225
Se8 0.00001 0.00056 0.00238
Se9 -0.37108 0.10013 -0.00742
Se10 0.01166 -0.00284 -0.00158
Se11 -0.00261 -0.00579 0.00163
Se12 0.00725 -0.00247 -0.00103
Sr1 0.00707 0.00431 0.00223
Sr2 0.00393 0.00354 -0.00530
Sr3 -0.00066 -0.00053 -0.00008
Sr4 -0.00426 -0.00764 0.00049
Ba1 0.00184 0.00073 -0.00018
Ba2 0.00436 -0.00227 0.00663
Ba3 0.00114 -0.00729 -0.00392
Ba4 -0.00210 -0.00126 -0.00010
Ba5 -0.00262 0.00537 -0.00197
Ba6 0.00036 -0.00019 -0.00059
Pb1 0.00085 -0.00040 0.00101
Pb2 -0.00777 0.00652 0.01472

O35 moved by -0.00214 0.01485 -0.00001; energy -160025.173820
O1 -0.00205 0.00154 0.00119
O2 0.00059 -0.00214 -0.00120
O3 0.00152 0.00113 0.00534
O4 0.00012 0.00528 0.00008
O5 -0.00070 0.00203 0.00034
O6 0.00145 -0.00302 -0.00005
O7 -0.00507 0.00162 0.00980
O8 0.00007 0.00177 0.00102
O9 -0.00011 0.00087 0.00336
O10 0.00015 -0.00045 -0.00120
O11 0.00022 0.00061 0.00090
O12 -0.00015 -0.00200 0.00116
O13 -0.00102 0.00139 0.00008
O14 0.00127 0.00261 -0.00152
O15 0.00030 -0.00078 0.00062
O16 0.00086 -0.00095 0.00202
O17 0.00057 -0.00186 -0.00461
O18 -0.00077 0.00135 0.00109
O19 -0.00051 0.00110 0.00194
O20 0.00018 -0.00130 -0.00021
O21 0.00119 0.00030 0.00226
O22 -0.00078 0.00188 -0.00084
O23 0.00036 -0.00005 0.00085
O24 -0.00011 0.00240 -0.00009
O25 -0.00907 0.00257 -0.00697
O26 -0.00054 0.00147 -0.00001
O27 -0.00094 -0.00361 0.00037
O28 0.00523 -0.00075 -0.00041
O29 -0.00040 0.00706 0.00100
O30 0.00182 0.00033 0.00067
O31 -0.02005 0.00158 0.01718
O32 -0.00164 0.00037 -0.00148
O33 -0.00050 -0.00207 -0.00040
O34 -0.00137 0.00306 -0.00020
O35 0.19410 -0.17253 -0.00777
O36 -0.03646 0.02483 -0.01284
Se1 -0.00048 -0.00046 -0.00597
Se2 -0.00146 0.00407 -0.00513
Se3 0.00032 0.00102 -0.00146
Se4 0.00180 -0.00361 -0.00118
Se5 -0.00128 -0.00234 -0.00148
Se6 0.00068 0.00011 -0.00249
Se7 -0.00120 0.00026 0.00371
Se8 0.00091 -0.00097 0.00092
Se9 -0.13790 0.10612 0.00015
Se10 0.00115 0.00392 0.00050
Se11 0.00005 -0.00727 -0.00056
Se12 0.00485 -0.00131 0.00030
Sr1 0.00086 0.00170 -0.00043
Sr2 0.00146 0.00372 -0.00113
Sr3 0.00003 -0.00176 -0.00116
Sr4 0.00052 0.01104 0.00214
Ba1 0.00014 0.00072 -0.00022
Ba2 0.00320 -0.00048 0.00457
Ba3 0.00121 -0.00647 -0.00353
Ba4 -0.00039 -0.00015 0.00148
Ba5 -0.00012 0.00905 -0.00354
Ba6 0.00009 -0.00283 -0.00051
Pb1 0.00024 -0.00204 -0.00054
Pb2 -0.00244 0.01232 0.00411

O35 moved by 0.00214 -0.01485 0.00001; energy -160025.173847
O1 -0.00131 -0.00120 0.00051
O2 0.00065 0.00090 0.00022
O3 -0.00355 0.00252 -0.00579
O4 -0.00021 -0.00166 -0.00186
O5 -0.00050 0.00083 0.00331
O6 -0.00266 0.00165 0.00091
O7 0.00449 -0.00051 -0.00817
O8 -0.00016 -0.00096 0.00000
O9 -0.00086 0.00066 0.00005
O10 -0.00017 0.00046 0.00088
O11 0.00425 -0.00260 -0.00180
O12 0.00052 0.00235 -0.00082
O13 -0.00179 0.00042 0.00002
O14 -0.00104 -0.00260 0.00188
O15 -0.00004 -0.00186 -0.00027
O16 -0.00116 0.00170 -0.00156
O17 0.00030 -0.00034 -0.00103
O18 -0.00041 -0.00048 -0.00045
O19 -0.00011 -0.00065 -0.00049
O20 0.00060 0.00122 -0.00112
O21 -0.00041 -0.00085 -0.00046
O22 0.00028 -0.00294 0.00154
O23 0.00446 -0.00247 -0.00136
O24 0.00046 -0.00060 0.00001
O25 0.00546 -0.00072 0.00880
O26 0.00089 -0.00221 -0.00024
O27 0.00179 0.00164 0.00066
O28 -0.00560 -0.00389 0.00331
O29 0.00022 -0.00661 -0.00142
O30 -0.00292 0.00074 -0.00054
O31 0.01881 -0.00208 -0.01828
O32 0.00286 -0.00105 0.00051
O33 0.00045 0.00111 -0.00034
O34 -0.00039 -0.00326 0.00077
O35 -0.18297 0.17180 0.00597
O36 0.03602 -0.02554 0.01340
Se1 -0.00256 0.00008 0.00527
Se2 0.00443 -0.00664 0.00367
Se3 -0.00086 -0.00386 -0.00291
Se4 0.00261 0.00402 -0.00170
Se5 -0.00381 0.00099 -0.00021
Se6 0.00007 0.00242 -0.00056
Se7 0.00036 0.00584 -0.00242
Se8 0.00177 0.00038 0.00096
Se9 0.12882 -0.10239 0.00116
Se10 -0.00135 -0.00193 0.00016
Se11 0.00014 0.00360 0.00212
Se12 -0.00245 0.00222 -0.00234
Sr1 -0.00091 -0.00193 0.00010
Sr2 -0.00195 -0.00422 0.00186
Sr3 0.00025 0.00143 0.00173
Sr4 0.00034 -0.01398 -0.00064
Ba1 0.00009 0.00085 -0.00029
Ba2 -0.00249 -0.00037 -0.00357
Ba3 -0.00110 0.00777 0.00207
Ba4 0.00023 -0.00055 -0.00190
Ba5 -0.00016 -0.00892 0.00352
Ba6 -0.00033 0.00320 0.00015
Pb1 -0.00019 0.00165 0.00091
Pb2 0.00280 -0.01260 -0.00388

O35 moved by -0.00063 -0.00456 0.01428; energy -160025.174699
O1 -0.00119 0.00016 0.00064
O2 0.00153 -0.00184 0.00133
O3 0.00025 0.00439 -0.00017
O4 -0.00015 0.00114 -0.00086
O5 -0.00248 0.00001 0.00814
O6 0.00196 -0.00029 0.00017
O7 -0.00344 0.00455 0.00373
O8 0.00029 0.00011 0.00066
O9 0.00110 0.00325 0.00593
O10 0.00013 -0.00309 0.00355
O11 0.00074 0.00011 0.00048
O12 -0.00046 0.00059 0.00208
O13 -0.00173 0.00072 0.00137
O14 0.00027 -0.00069 0.00015
O15 -0.00063 0.00068 0.00249
O16 0.00359 -0.00470 0.00752
O17 0.00048 -0.00152 -0.00201
O18 -0.00181 0.00095 0.00083
O19 -0.00011 0.00109 0.00255
O20 -0.00186 -0.00116 0.00392
O21 -0.00074 0.00313 0.00070
O22 0.00048 -0.00264 0.00129
O23 0.00214 -0.00032 0.00037
O24 0.00063 0.00170 -0.00011
O25 0.00649 -0.00428 0.00480
O26 0.00060 -0.00269 -0.00019
O27 0.00153 0.00065 -0.00192
O28 -0.00403 -0.00380 0.00058
O29 -0.00007 -0.00132 -0.00152
O30 -0.00080 0.00054 -0.00376
O31 -0.03322 0.01357 -0.00437
O32 0.00102 -0.00107 -0.00269
O33 -0.00034 -0.00119 -0.00315
O34 -0.00038 -0.00095 -0.00017
O35 -0.00715 0.03635 -0.07387
O36 0.02398 -0.01684 -0.00113
Se1 -0.00028 -0.00182 -0.00333
Se2 -0.00389 -0.00394 -0.00136
Se3 0.00043 0.00251 -0.00891
Se4 0.00175 0.00057 -0.00122
Se5 -0.00308 -0.00234 -0.00173
Se6 0.00140 -0.00104 -0.00296
Se7 -0.00063 0.00495 -0.00047
Se8 0.00228 0.00180 -0.00473
Se9 0.02314 -0.02206 0.05498
Se10 -0.00117 0.00049 0.00496
Se11 -0.00032 0.00061 0.00144
Se12 -0.00299 0.00337 0.00105
Sr1 -0.00047 -0.00187 0.00184
Sr2 0.00065 0.00039 -0.00089
Sr3 0.00045 -0.00156 -0.00132
Sr4 0.00065 -0.00471 0.00676
Ba1 -0.00069 0.00102 -0.00266
Ba2 -0.00157 0.00094 -0.00291
Ba3 -0.00002 0.00054 0.00259
Ba4 0.00066 0.00115 -0.00344
Ba5 0.00050 -0.00256 0.00638
Ba6 -0.00018 0.00110 0.00168
Pb1 0.00006 -0.00050 -0.00198
Pb2 -0.00329 -0.00235 -0.00117

O35 moved by 0.00063 0.00456 -0.01428; energy -160025.174726
O1 -0.00215 0.00018 0.00106
O2 -0.00025 0.00057 -0.00231
O3 -0.00226 -0.00078 -0.00015
O4 0.00004 0.00249 -0.00087
O5 0.00133 0.00288 -0.00453
O6 -0.00320 -0.00109 0.00073
O7 0.00282 -0.00348 -0.00197
O8 -0.00036 0.00070 0.00038
O9 -0.00212 -0.00178 -0.00257
O10 -0.00016 0.00311 -0.00388
O11 0.00371 -0.00209 -0.00136
O12 0.00083 -0.00028 -0.00173
O13 -0.00111 0.00110 -0.00126
O14 0.00000 0.00073 0.00017
O15 0.00088 -0.00327 -0.00210
O16 -0.00381 0.00537 -0.00696
O17 0.00038 -0.00069 -0.00368
O18 0.00061 -0.00007 -0.00020
O19 -0.00051 -0.00064 -0.00108
O20 0.00260 0.00106 -0.00525
O21 0.00149 -0.00362 0.00107
O22 -0.00099 0.00159 -0.00061
O23 0.00271 -0.00220 -0.00088
O24 -0.00028 0.00013 0.00001
O25 -0.01007 0.00610 -0.00307
O26 -0.00031 0.00199 -0.00004
O27 -0.00065 -0.00263 0.00294
O28 0.00369 -0.00084 0.00227
O29 -0.00013 0.00190 0.00113
O30 -0.00028 0.00057 0.00387
O31 0.03196 -0.01354 0.00310
O32 0.00015 0.00039 0.00167
O33 0.00033 0.00022 0.00242
O34 -0.00137 0.00075 0.00074
O35 0.00747 -0.03799 0.07152
O36 -0.02365 0.01553 0.00240
Se1 -0.00277 0.00146 0.00256
Se2 0.00697 0.00150 -0.00027
Se3 -0.00097 -0.00525 0.00453
Se4 0.00264 -0.00017 -0.00169
Se5 -0.00204 0.00095 0.00004
Se6 -0.00063 0.00352 -0.00010
Se7 -0.00025 0.00115 0.00180
Se8 0.00043 -0.00241 0.00659
Se9 -0.02247 0.02387 -0.05370
Se10 0.00090 0.00151 -0.00430
Se11 0.00057 -0.00430 0.00006
Se12 0.00542 -0.00248 -0.00303
Sr1 0.00042 0.00166 -0.00218
Sr2 -0.00115 -0.00089 0.00164
Sr3 -0.00017 0.00123 0.00185
Sr4 -0.00003 0.00379 -0.00509
Ba1 0.00094 0.00055 0.00216
Ba2 0.00223 -0.00180 0.00384
Ba3 0.00012 0.00076 -0.00399
Ba4 -0.00083 -0.00184 0.00306
Ba5 -0.00044 0.00313 -0.00688
Ba6 -0.00004 -0.00075 -0.00202
Pb1 -0.00001 0.00009 0.00231
Pb2 0.00378 0.00234 0.00180

O36 moved by 0.01500 0.00000 0.00000; energy -160025.174773
O1 -0.00060 -0.00016 0.00131
O2 0.00244 -0.00020 0.00098
O3 -0.00244 0.00185 0.00038
O4 -0.00021 0.00338 -0.00169
O5 0.00228 0.00222 0.00014
O6 -0.00212 0.00070 0.00186
O7 0.00048 -0.00092 0.00053
O8 0.00008 -0.00055 0.00106
O9 -0.00126 0.00053 0.00167
O10 -0.00118 0.00145 -0.00305
O11 0.00329 -0.00117 -0.00034
O12 0.00068 -0.00094 -0.00112
O13 -0.00316 0.00080 0.00020
O14 -0.00124 -0.00011 0.00020
O15 -0.00002 -0.00143 0.00020
O16 0.00034 0.00023 0.00004
O17 0.00028 -0.00123 -0.00405
O18 -0.00167 0.00045 -0.00041
O19 0.00009 0.00025 -0.00005
O20 -0.00022 0.00010 -0.00216
O21 0.00001 0.00018 0.00254
O22 0.00010 -0.00044 0.00043
O23 0.00298 -0.00150 -0.00089
O24 0.00068 0.00112 -0.00033
O25 -0.00081 0.00049 0.00149
O26 0.00027 0.00376 -0.00209
O27 0.00190 -0.00049 0.00023
O28 -0.00009 0.00245 -0.00121
O29 -0.00093 0.00162 0.00067
O30 0.00600 -0.00040 0.00193
O31 -0.01108 -0.00389 -0.00714
O32 0.00129 -0.00005 -0.00044
O33 0.00478 0.00009 -0.00023
O34 0.00028 -0.00351 0.00071
O35 -0.01259 -0.03941 0.01105
O36 -0.07272 -0.03645 0.01757
Se1 -0.00223 0.00086 0.00034
Se2 0.00546 -0.00103 -0.00192
Se3 -0.00189 -0.00072 -0.00127
Se4 0.00252 0.00249 -0.00287
Se5 -0.00329 -0.00042 -0.00006
Se6 0.00135 0.00114 -0.00196
Se7 0.00067 0.00238 0.00235
Se8 0.00225 -0.00223 0.00292
Se9 0.07824 0.07612 -0.02477
Se10 -0.00522 0.00134 0.00116
Se11 0.00273 -0.00596 0.00194
Se12 0.00013 0.00031 -0.00094
Sr1 -0.00294 -0.00188 -0.00159
Sr2 -0.00086 -0.00048 0.00185
Sr3 0.00088 -0.00001 0.00068
Sr4 0.00142 0.00076 0.00050
Ba1 -0.00055 0.00028 -0.00009
Ba2 0.00864 -0.00165 0.00541
Ba3 0.00553 0.00123 -0.00166
Ba4 0.00054 -0.00022 0.00064
Ba5 -0.00483 0.00048 0.00288
Ba6 -0.00290 -0.00151 -0.00143
Pb1 -0.00172 -0.00070 0.00080
Pb2 0.00017 0.00057 -0.00292

O36 moved by -0.01500 0.00000 0.00000; energy -160025.174768
O1 -0.00275 0.00052 0.00039
O2 -0.00118 -0.00106 -0.00199
O3 0.00045 0.00178 -0.00071
O4 0.00014 0.00033 -0.00007
O5 -0.00347 0.00067 0.00346
O6 0.00093 -0.00212 -0.00100
O7 -0.00114 0.00200 0.00125
O8 -0.00016 0.00138 -0.00002
O9 0.00029 0.00099 0.00173
O10 0.00115 -0.00144 0.00269
O11 0.00116 -0.00080 -0.00054
O12 -0.00031 0.00123 0.00145
O13 0.00036 0.00103 -0.00012
O14 0.00150 0.00015 0.00014
O15 0.00028 -0.00119 0.00014
O16 -0.00061 0.00050 0.00044
O17 0.00058 -0.00098 -0.00165
O18 0.00048 0.00043 0.00104
O19 -0.00071 0.00020 0.00151
O20 0.00096 -0.00021 0.00079
O21 0.00075 -0.00072 -0.00073
O22 -0.00061 -0.00058 0.00024
O23 0.00186 -0.00101 0.00038
O24 -0.00033 0.00071 0.00024
O25 -0.00292 0.00143 0.00017
O26 0.00005 -0.00443 0.00183
O27 -0.00105 -0.00157 0.00083
O28 -0.00020 -0.00702 0.00406
O29 0.00073 -0.00102 -0.00103
O30 -0.00710 0.00148 -0.00178
O31 0.01027 0.00359 0.00557
O32 -0.00012 -0.00062 -0.00056
O33 -0.00490 -0.00108 -0.00047
O34 -0.00203 0.00336 -0.00013
O35 0.01546 0.03784 -0.01312
O36 0.07211 0.03391 -0.01516
Se1 -0.00081 -0.00121 -0.00109
Se2 -0.00250 -0.00144 0.00040
Se3 0.00135 -0.00206 -0.00307
Se4 0.00187 -0.00212 -0.00003
Se5 -0.00181 -0.00096 -0.00163
Se6 -0.00059 0.00136 -0.00110
Se7 -0.00154 0.00369 -0.00100
Se8 0.00042 0.00162 -0.00100
Se9 -0.07886 -0.07232 0.02529
Se10 0.00499 0.00073 -0.00059
Se11 -0.00255 0.00218 -0.00047
Se12 0.00232 0.00057 -0.00107
Sr1 0.00290 0.00170 0.00125
Sr2 0.00033 -0.00001 -0.00109
Sr3 -0.00059 -0.00033 -0.00013
Sr4 -0.00082 -0.00177 0.00119
Ba1 0.00078 0.00128 -0.00040
Ba2 -0.00821 0.00088 -0.00481
Ba3 -0.00543 0.00009 0.00025
Ba4 -0.00070 -0.00049 -0.00100
Ba5 0.00485 -0.00049 -0.00292
Ba6 0.00267 0.00181 0.00105
Pb1 0.00177 0.00027 -0.00043
Pb2 0.00023 -0.00069 0.00309

O36 moved by -0.00214 0.01485 -0.00001; energy -160025.172963
O1 -0.00367 0.00312 0.00074
O2 -0.00033 -0.00100 -0.00375
O3 -0.00076 0.00431 0.00186
O4 0.00291 0.01071 -0.00323
O5 -0.00292 0.00059 -0.00018
O6 0.00060 -0.00204 0.00249
O7 -0.00108 0.00188 0.00393
O8 -0.00103 0.00227 -0.00037
O9 -0.00008 0.00210 0.00364
O10 0.00159 -0.00064 -0.00310
O11 0.00170 0.00062 0.00014
O12 0.00025 0.00062 0.00041
O13 -0.00008 0.00063 -0.00279
O14 -0.00313 0.00383 0.00001
O15 0.00013 -0.00211 -0.00086
O16 -0.00117 0.00183 -0.00285
O17 0.00022 -0.00066 -0.00476
O18 0.00083 0.00113 0.00221
O19 0.00008 0.00057 -0.00050
O20 0.00018 -0.00005 -0.00594
O21 0.00147 -0.00233 0.00278
O22 -0.00030 0.00153 -0.00005
O23 0.00265 -0.00349 -0.00008
O24 -0.00116 0.00091 0.00092
O25 -0.00488 0.00332 -0.00123
O26 0.00536 0.00121 -0.00161
O27 0.00157 -0.00433 0.00102
O28 0.00174 0.00860 -0.00380
O29 0.00141 0.00712 0.00070
O30 -0.00113 -0.00226 0.00075
O31 -0.00427 -0.01973 -0.02482
O32 0.00054 0.00139 0.00020
O33 0.00005 -0.00327 0.00187
O34 -0.00448 0.00593 -0.00030
O35 -0.02573 0.02539 -0.01403
O36 -0.02218 -0.31553 0.13692
Se1 -0.00143 -0.00259 -0.00236
Se2 0.00025 -0.00146 -0.00426
Se3 0.00008 -0.00282 0.00095
Se4 0.00363 -0.00698 0.00048
Se5 -0.00211 0.00109 -0.00074
Se6 -0.00029 0.00177 -0.00193
Se7 0.00300 -0.00186 0.00430
Se8 -0.00036 0.00035 0.00675
Se9 0.05288 0.28799 -0.09463
Se10 -0.00002 0.00725 -0.00199
Se11 -0.00625 -0.00972 0.00218
Se12 0.00340 -0.00218 -0.00086
Sr1 -0.00404 -0.00383 -0.00313
Sr2 -0.00333 -0.00146 0.00582
Sr3 0.00102 -0.00195 0.00183
Sr4 0.00278 -0.01187 -0.00175
Ba1 -0.00063 0.00032 -0.00021
Ba2 0.00400 0.00514 0.00527
Ba3 0.00183 0.00146 -0.01102
Ba4 0.00036 -0.00120 0.00074
Ba5 -0.00365 0.01050 -0.00139
Ba6 -0.00272 -0.00157 -0.00348
Pb1 -0.00097 -0.00199 0.00323
Pb2 0.00766 0.00345 0.00988

O36 moved by 0.00214 -0.01485 0.00001; energy -160025.172881
O1 0.00031 -0.00276 0.00095
O2 0.00159 -0.00025 0.00279
O3 -0.00123 -0.00064 -0.00224
O4 -0.00296 -0.00693 0.00143
O5 0.00174 0.00226 0.00387
O6 -0.00180 0.00070 -0.00161
O7 0.00043 -0.00075 -0.00219
O8 0.00095 -0.00148 0.00138
O9 -0.00090 -0.00056 -0.00020
O10 -0.00162 0.00059 0.00286
O11 0.00274 -0.00258 -0.00102
O12 0.00012 -0.00026 -0.00005
O13 -0.00274 0.00117 0.00290
O14 0.00340 -0.00379 0.00034
O15 0.00013 -0.00051 0.00123
O16 0.00091 -0.00115 0.00339
O17 0.00065 -0.00154 -0.00088
O18 -0.00200 -0.00024 -0.00155
O19 -0.00070 -0.00011 0.00198
O20 0.00057 -0.00006 0.00466
O21 -0.00068 0.00181 -0.00098
O22 -0.00021 -0.00258 0.00074
O23 0.00215 0.00097 -0.00041
O24 0.00149 0.00091 -0.00099
O25 0.00120 -0.00144 0.00293
O26 -0.00497 -0.00193 0.00133
O27 -0.00075 0.00239 0.00000
O28 -0.00207 -0.01330 0.00670
O29 -0.00158 -0.00643 -0.00112
O30 0.00003 0.00337 -0.00066
O31 0.00351 0.01991 0.02377
O32 0.00064 -0.00206 -0.00119
O33 -0.00012 0.00234 -0.00269
O34 0.00266 -0.00608 0.00085
O35 0.02903 -0.02753 0.01231
O36 0.02702 0.33603 -0.14972
Se1 -0.00161 0.00218 0.00162
Se2 0.00275 -0.00114 0.00271
Se3 -0.00062 0.00006 -0.00538
Se4 0.00076 0.00734 -0.00333
Se5 -0.00296 -0.00246 -0.00097
Se6 0.00104 0.00072 -0.00115
Se7 -0.00387 0.00793 -0.00300
Se8 0.00305 -0.00087 -0.00493
Se9 -0.05940 -0.30739 0.10874
Se10 -0.00017 -0.00532 0.00272
Se11 0.00640 0.00594 -0.00060
Se12 -0.00099 0.00308 -0.00116
Sr1 0.00406 0.00364 0.00286
Sr2 0.00286 0.00100 -0.00514
Sr3 -0.00073 0.00161 -0.00129
Sr4 -0.00221 0.01095 0.00349
Ba1 0.00087 0.00124 -0.00032
Ba2 -0.00338 -0.00593 -0.00436
Ba3 -0.00179 -0.00001 0.00976
Ba4 -0.00053 0.00049 -0.00116
Ba5 0.00342 -0.01039 0.00149
Ba6 0.00248 0.00193 0.00312
Pb1 0.00101 0.00159 -0.00287
Pb2 -0.00739 -0.00365 -0.00979

O36 moved by -0.00063 -0.00456 0.01428; energy -160025.173400
O1 -0.00050 -0.00107 0.00031
O2 0.00170 -0.00025 0.00428
O3 -0.00058 0.00270 -0.00283
O4 -0.00245 -0.00477 0.00018
O5 0.00267 0.00127 0.00617
O6 -0.00124 0.00313 -0.00040
O7 -0.00013 0.00088 -0.00133
O8 0.00102 -0.00228 -0.00018
O9 -0.00025 0.00169 0.00314
O10 -0.00304 -0.00308 0.00765
O11 0.00220 -0.00158 -0.00053
O12 -0.00007 0.00095 0.00091
O13 -0.00237 -0.00017 0.00377
O14 0.00116 0.00008 0.00013
O15 0.00011 -0.00215 0.00246
O16 0.00060 -0.00250 0.00451
O17 0.00044 -0.00150 -0.00078
O18 -0.00060 0.00073 0.00159
O19 -0.00081 0.00061 0.00357
O20 0.00100 -0.00073 0.00795
O21 0.00141 0.00196 0.00289
O22 -0.00013 -0.00157 0.00094
O23 0.00036 0.00009 0.00147
O24 -0.00066 0.00111 0.00039
O25 0.00007 -0.00120 0.00214
O26 -0.00309 -0.00332 -0.00007
O27 -0.00074 0.00040 -0.00118
O28 -0.00165 -0.00835 0.00327
O29 -0.00062 -0.00279 -0.00507
O30 -0.00061 0.00151 -0.00239
O31 -0.00925 -0.02592 0.03966
O32 0.00070 -0.00126 -0.00134
O33 -0.00065 0.00057 -0.00640
O34 0.00052 -0.00215 -0.00236
O35 0.02231 -0.01647 -0.00297
O36 0.03130 0.25031 -0.18956
Se1 -0.00097 0.00015 0.00042
Se2 0.00196 -0.00591 0.00087
Se3 -0.00065 0.00061 -0.00784
Se4 0.00071 0.00308 0.00002
Se5 -0.00116 -0.00192 -0.00296
Se6 0.00070 0.00124 -0.00407
Se7 -0.00104 0.00537 -0.00181
Se8 0.00316 0.00327 -0.00826
Se9 -0.04581 -0.19935 0.13314
Se10 0.00079 -0.00011 0.00701
Se11 0.00413 0.00491 0.00503
Se12 -0.00035 0.00241 -0.00116
Sr1 0.00203 0.00134 0.00303
Sr2 0.00437 0.00322 -0.00684
Sr3 -0.00029 0.00077 -0.00254
Sr4 -0.00119 0.00625 0.00384
Ba1 0.00004 -0.00001 -0.00232
Ba2 -0.00075 -0.00272 0.00431
Ba3 -0.00073 -0.00441 0.00690
Ba4 -0.00020 -0.00065 -0.00297
Ba5 0.00535 -0.00528 0.00504
Ba6 0.00082 0.00018 0.00314
Pb1 0.00070 0.00194 -0.00284
Pb2 -0.00976 0.00072 -0.00915

O36 moved by 0.00063 0.00456 -0.01428; energy -160025.173435
O1 -0.00285 0.00142 0.00140
O2 -0.00046 -0.00103 -0.00530
O3 -0.00142 0.00092 0.00250
O4 0.00239 0.00853 -0.00194
O5 -0.00393 0.00159 -0.00253
O6 0.00004 -0.00456 0.00125
O7 -0.00052 0.00023 0.00311
O8 -0.00111 0.00312 0.00124
O9 -0.00073 -0.00017 0.00027
O10 0.00307 0.00309 -0.00807
O11 0.00224 -0.00038 -0.00035
O12 0.00043 -0.00062 -0.00055
O13 -0.00045 0.00200 -0.00367
O14 -0.00090 -0.00005 0.00020
O15 0.00016 -0.00044 -0.00211
O16 -0.00087 0.00322 -0.00401
O17 0.00042 -0.00073 -0.00492
O18 -0.00060 0.00015 -0.00097
O19 0.00018 -0.00015 -0.00211
O20 -0.00022 0.00062 -0.00929
O21 -0.00065 -0.00249 -0.00113
O22 -0.00038 0.00054 -0.00028
O23 0.00445 -0.00258 -0.00199
O24 0.00102 0.00073 -0.00050
O25 -0.00378 0.00310 -0.00049
O26 0.00345 0.00264 -0.00016
O27 0.00158 -0.00236 0.00219
O28 0.00135 0.00376 -0.00044
O29 0.00043 0.00336 0.00474
O30 -0.00048 -0.00040 0.00250
O31 0.00797 0.02439 -0.03948
O32 0.00048 0.00058 0.00034
O33 0.00062 -0.00152 0.00568
O34 -0.00227 0.00194 0.00297
O35 -0.01951 0.01511 0.00057
O36 -0.02740 -0.23549 0.18410
Se1 -0.00207 -0.00054 -0.00118
Se2 0.00101 0.00346 -0.00240
Se3 0.00013 -0.00339 0.00347
Se4 0.00370 -0.00268 -0.00296
Se5 -0.00392 0.00052 0.00129
Se6 0.00005 0.00124 0.00103
Se7 0.00018 0.00073 0.00316
Se8 -0.00048 -0.00392 0.01017
Se9 0.04177 0.18656 -0.12624
Se10 -0.00104 0.00206 -0.00633
Se11 -0.00395 -0.00870 -0.00361
Se12 0.00278 -0.00152 -0.00084
Sr1 -0.00205 -0.00154 -0.00337
Sr2 -0.00481 -0.00366 0.00756
Sr3 0.00058 -0.00113 0.00309
Sr4 0.00179 -0.00724 -0.00214
Ba1 0.00021 0.00158 0.00183
Ba2 0.00100 0.00199 -0.00387
Ba3 0.00076 0.00581 -0.00813
Ba4 0.00002 -0.00002 0.00261
Ba5 -0.00571 0.00540 -0.00499
Ba6 -0.00104 0.00018 -0.00350
Pb1 -0.00065 -0.00237 0.00319
Pb2 0.00999 -0.00089 0.00936

Se1 moved by 0.01500 0.00000 0.00000; energy -160025.171322
O1 -0.00774 0.00302 -0.00295
O2 0.00062 -0.00092 -0.00061
O3 -0.00651 0.00161 0.00041
O4 0.00309 -0.00719 0.00288
O5 -0.00114 0.01002 0.00293
O6 -0.01315 -0.00125 -0.00089
O7 0.06034 0.00769 0.00494
O8 -0.00411 0.00012 -0.00016
O9 -0.00468 0.00128 0.00181
O10 0.00038 0.00208 -0.00136
O11 0.36283 -0.06685 0.02177
O12 0.07586 0.06758 -0.02269
O13 -0.00144 0.00057 -0.00030
O14 -0.00132 0.00020 0.00050
O15 0.00462 -0.00357 0.00113
O16 0.00021 0.00280 0.00234
O17 -0.00106 -0.00194 -0.00126
O18 0.00354 -0.00190 -0.00576
O19 -0.00441 0.00262 0.00659
O20 0.00049 0.00033 -0.00078
O21 0.00233 0.00044 0.00181
O22 0.00067 -0.00172 0.00158
O23 -0.00048 -0.00039 0.00049
O24 -0.00053 0.00061 0.00170
O25 -0.00097 0.00094 0.00152
O26 0.00577 0.00027 -0.00166
O27 0.00103 -0.00112 0.00098
O28 -0.00155 -0.00249 0.00132
O29 0.00040 -0.00024 0.00229
O30 0.00001 0.00108 0.00085
O31 -0.00054 0.00017 0.00071
O32 0.00269 -0.00131 0.00130
O33 0.00167 -0.00009 -0.00056
O34 -0.00198 0.00199 -0.00076
O35 0.00031 0.00033 0.00044
O36 -0.00033 -0.00077 0.00105
Se1 -0.53586 0.01191 -0.00682
Se2 0.02085 -0.00712 -0.00188
Se3 -0.00089 -0.00537 -0.00445
Se4 0.00720 -0.00111 -0.00076
Se5 -0.00103 -0.00223 -0.00621
Se6 -0.01171 0.00454 0.00047
Se7 0.00058 0.00259 -0.00024
Se8 0.00028 -0.00167 0.00169
Se9 0.00075 0.00054 -0.00119
Se10 -0.00079 0.00031 -0.00044
Se11 -0.00451 0.00263 -0.00363
Se12 0.00076 0.00130 -0.00271
Sr1 0.00989 0.00631 0.02148
Sr2 0.00038 -0.00021 -0.00002
Sr3 0.01149 0.00954 0.00537
Sr4 0.00455 0.00329 -0.00977
Ba1 0.01666 0.01267 -0.01543
Ba2 0.00234 -0.00171 0.00123
Ba3 0.00149 0.00083 -0.00072
Ba4 0.00128 -0.00577 0.00634
Ba5 -0.00200 -0.00907 -0.00085
Ba6 -0.00180 -0.00030 -0.00008
Pb1 0.00594 -0.03513 -0.00135
Pb2 -0.00078 -0.00076 -0.00162

Se1 moved by -0.01500 0.00000 0.00000; energy -160025.171519
O1 0.00434 -0.00260 0.00462
O2 0.00070 -0.00036 -0.00036
O3 0.00447 0.00205 -0.00080
O4 -0.00324 0.01094 -0.00472
O5 -0.00003 -0.00705 0.00075
O6 0.01184 -0.00025 0.00170
O7 -0.06039 -0.00727 -0.00468
O8 0.00400 0.00071 0.00118
O9 0.00355 0.00026 0.00157
O10 -0.00044 -0.00208 0.00104
O11 -0.32852 0.05307 -0.02227
O12 -0.07589 -0.06762 0.02327
O13 -0.00140 0.00126 0.00042
O14 0.00156 -0.00016 -0.00016
O15 -0.00435 0.00087 -0.00081
O16 -0.00044 -0.00202 -0.00183
O17 0.00189 -0.00029 -0.00438
O18 -0.00481 0.00278 0.00644
O19 0.00378 -0.00211 -0.00505
O20 0.00025 -0.00042 -0.00052
O21 -0.00159 -0.00098 -0.00006
O22 -0.00115 0.00067 -0.00090
O23 0.00528 -0.00209 -0.00097
O24 0.00088 0.00123 -0.00176
O25 -0.00273 0.00095 0.00015
O26 -0.00546 -0.00093 0.00140
O27 -0.00018 -0.00087 0.00005
O28 0.00123 -0.00215 0.00154
O29 -0.00060 0.00080 -0.00269
O30 -0.00108 0.00004 -0.00072
O31 -0.00032 -0.00051 -0.00193
O32 -0.00146 0.00061 -0.00228
O33 -0.00170 -0.00085 -0.00020
O34 0.00022 -0.00213 0.00130
O35 0.00236 -0.00148 -0.00266
O36 0.00109 -0.00075 -0.00004
Se1 0.50262 0.00075 0.00694
Se2 -0.01798 0.00467 0.00039
Se3 0.00024 0.00246 0.00006
Se4 -0.00277 0.00145 -0.00210
Se5 -0.00405 0.00081 0.00444
Se6 0.01257 -0.00192 -0.00327
Se7 -0.00144 0.00349 0.00155
Se8 0.00243 0.00105 0.00015
Se9 -0.00248 0.00196 0.00229
Se10 0.00057 0.00165 0.00108
Se11 0.00475 -0.00637 0.00518
Se12 0.00167 -0.00040 0.00069
Sr1 -0.00983 -0.00636 -0.02120
Sr2 -0.00086 -0.00025 0.00072
Sr3 -0.01124 -0.01005 -0.00493
Sr4 -0.00379 -0.00417 0.01148
Ba1 -0.01623 -0.01087 0.01444
Ba2 -0.00166 0.00087 -0.00023
Ba3 -0.00134 0.00039 -0.00071
Ba4 -0.00129 0.00509 -0.00668
Ba5 0.00170 0.00890 0.00094
Ba6 0.00154 0.00062 -0.00024
Pb1 -0.00586 0.03435 0.00162
Pb2 0.00107 0.00061 0.00175

Se1 moved by -0.00214 0.01485 -0.00001; energy -160025.171323
O1 0.00210 -0.00161 0.00414
O2 -0.00044 -0.00313 0.00028
O3 0.00001 0.00821 0.00024
O4 -0.00371 -0.00525 0.00266
O5 -0.00135 -0.00729 0.00115
O6 0.00363 0.00365 0.00075
O7 0.00491 0.09881 0.10784
O8 0.00184 -0.00072 0.00199
O9 -0.00239 0.00696 -0.00091
O10 0.00220 -0.00723 0.00105
O11 -0.12364 0.08591 -0.00779
O12 0.06241 0.30950 -0.10620
O13 0.00037 -0.00267 -0.00050
O14 0.00134 0.00167 0.00251
O15 -0.00017 -0.00069 -0.00574
O16 -0.00104 -0.00512 0.00039
O17 0.00304 -0.00049 -0.00107
O18 -0.00308 0.00544 -0.00042
O19 0.00190 -0.00033 -0.00563
O20 0.00055 -0.00296 -0.00095
O21 -0.00015 -0.00147 -0.00181
O22 -0.00229 -0.00045 0.00436
O23 0.00348 -0.00281 -0.00176
O24 0.00045 0.00262 -0.00089
O25 -0.00260 -0.00036 0.00216
O26 0.00447 -0.00633 0.00157
O27 0.00020 -0.00062 0.00015
O28 0.00051 -0.00262 0.00269
O29 0.00012 0.00108 0.00541
O30 -0.00082 -0.00084 -0.00196
O31 -0.00021 -0.00106 -0.00141
O32 -0.00064 0.00130 0.00129
O33 -0.00198 -0.00151 -0.00451
O34 -0.00085 -0.00304 0.00162
O35 0.00311 -0.00072 -0.00297
O36 0.00153 -0.00297 0.00010
Se1 0.07151 -0.53051 0.00839
Se2 -0.00602 -0.01136 -0.00081
Se3 0.00195 0.01056 -0.00473
Se4 0.00011 0.00228 -0.00398
Se5 -0.00318 0.00052 0.00449
Se6 0.00386 -0.00453 0.00916
Se7 -0.00123 0.00279 -0.00186
Se8 0.00068 0.00807 -0.00004
Se9 -0.00283 0.00217 0.00145
Se10 -0.00045 0.00162 0.00277
Se11 -0.00417 0.01165 -0.01086
Se12 0.00213 0.00238 -0.00411
Sr1 0.00058 -0.01079 -0.00792
Sr2 0.00003 0.00146 0.00007
Sr3 0.00732 0.00303 0.00598
Sr4 -0.00025 -0.00685 -0.00209
Ba1 0.00894 -0.01256 0.00118
Ba2 0.00195 0.00408 0.00211
Ba3 0.00088 0.00120 -0.00122
Ba4 -0.01242 0.00202 -0.01606
Ba5 -0.00675 0.02610 0.01741
Ba6 -0.00089 0.00025 -0.00283
Pb1 -0.01438 0.03018 0.00429
Pb2 -0.00022 0.00334 0.00135

Se1 moved by 0.00214 -0.01485 0.00001; energy -160025.171417
O1 -0.00543 0.00190 -0.00242
O2 0.00167 0.00190 -0.00124
O3 -0.00202 -0.00461 -0.00057
O4 0.00359 0.00888 -0.00442
O5 0.00014 0.01014 0.00257
O6 -0.00488 -0.00499 0.00008
O7 -0.00507 -0.09807 -0.10387
O8 -0.00192 0.00151 -0.00099
O9 0.00123 -0.00543 0.00425
O10 -0.00218 0.00721 -0.00135
O11 0.13506 -0.08888 0.00664
O12 -0.05666 -0.28671 0.09327
O13 -0.00318 0.00449 0.00063
O14 -0.00106 -0.00165 -0.00216
O15 0.00040 -0.00200 0.00615
O16 0.00078 0.00584 0.00015
O17 -0.00216 -0.00170 -0.00461
O18 0.00189 -0.00460 0.00106
O19 -0.00252 0.00072 0.00709
O20 0.00020 0.00286 -0.00032
O21 0.00091 0.00093 0.00359
O22 0.00175 -0.00061 -0.00368
O23 0.00136 0.00030 0.00127
O24 -0.00010 -0.00081 0.00079
O25 -0.00112 0.00227 -0.00047
O26 -0.00424 0.00563 -0.00184
O27 0.00063 -0.00132 0.00089
O28 -0.00080 -0.00205 0.00022
O29 -0.00032 -0.00053 -0.00593
O30 -0.00031 0.00195 0.00205
O31 -0.00064 0.00073 0.00020
O32 0.00182 -0.00203 -0.00222
O33 0.00187 0.00060 0.00371
O34 -0.00090 0.00284 -0.00106
O35 -0.00039 -0.00039 0.00077
O36 -0.00072 0.00151 0.00088
Se1 -0.08718 0.50920 0.00214
Se2 0.00921 0.00876 -0.00078
Se3 -0.00248 -0.01337 0.00024
Se4 0.00424 -0.00183 0.00111
Se5 -0.00191 -0.00190 -0.00618
Se6 -0.00307 0.00718 -0.01225
Se7 0.00035 0.00334 0.00316
Se8 0.00202 -0.00867 0.00185
Se9 0.00107 0.00026 -0.00038
Se10 0.00026 0.00031 -0.00210
Se11 0.00445 -0.01568 0.01269
Se12 0.00031 -0.00149 0.00205
Sr1 -0.00075 0.01061 0.00741
Sr2 -0.00051 -0.00192 0.00060
Sr3 -0.00719 -0.00332 -0.00554
Sr4 0.00090 0.00607 0.00371
Ba1 -0.00872 0.01399 -0.00156
Ba2 -0.00124 -0.00500 -0.00109
Ba3 -0.00078 0.00002 -0.00018
Ba4 0.01219 -0.00277 0.01561
Ba5 0.00619 -0.02565 -0.01688
Ba6 0.00070 0.00011 0.00252
Pb1 0.01473 -0.03061 -0.00400
Pb2 0.00051 -0.00351 -0.00125

Se1 moved by -0.00063 -0.00456 0.01428; energy -160025.171080
O1 -0.00228 0.00175 0.00265
O2 0.00231 0.00295 -0.00147
O3 0.00275 -0.00267 0.00550
O4 0.00239 0.00595 0.00436
O5 -0.00027 0.00568 0.00444
O6 0.00166 -0.00178 0.00481
O7 0.01152 0.08035 0.32295
O8 0.00043 0.00122 0.00215
O9 -0.00324 0.00140 0.00990
O10 -0.00196 0.00373 0.00158
O11 0.02016 -0.02226 0.05206
O12 -0.04737 -0.19460 0.13047
O13 -0.00261 0.00222 0.00077
O14 0.00057 0.00085 -0.00477
O15 -0.00086 -0.00482 0.00289
O16 0.00098 0.00489 -0.00170
O17 -0.00098 -0.00102 -0.00790
O18 -0.00022 -0.00414 0.00075
O19 -0.00060 -0.00101 0.00295
O20 0.00008 0.00217 -0.00131
O21 -0.00083 -0.00371 -0.00482
O22 0.00222 0.00490 -0.00792
O23 0.00267 -0.00136 -0.00066
O24 0.00064 0.00001 -0.00155
O25 -0.00104 0.00121 -0.00383
O26 -0.00276 0.00051 -0.00015
O27 0.00007 -0.00155 -0.00175
O28 -0.00021 0.00029 -0.00255
O29 -0.00011 0.00260 -0.00311
O30 0.00083 -0.00017 -0.00082
O31 -0.00003 -0.00162 -0.00401
O32 -0.00140 0.00016 -0.01287
O33 -0.00215 -0.00508 -0.00148
O34 -0.00073 0.00078 -0.00014
O35 0.00632 -0.00525 -0.00485
O36 0.00078 -0.00190 0.00084
Se1 0.01206 0.14699 -0.54699
Se2 0.00027 0.00246 -0.01672
Se3 -0.00323 -0.01355 0.00089
Se4 0.00188 -0.00168 -0.00186
Se5 -0.00387 -0.00024 -0.00089
Se6 0.00166 0.01318 0.00618
Se7 -0.00072 0.00145 0.00662
Se8 0.00251 -0.00350 0.00103
Se9 -0.00449 0.00447 0.00193
Se10 -0.00052 0.00292 0.00307
Se11 0.00145 -0.01288 0.00752
Se12 -0.00065 -0.00339 0.01055
Sr1 0.02427 0.00166 0.00995
Sr2 -0.00058 -0.00101 0.00318
Sr3 0.00057 0.00262 -0.00443
Sr4 -0.01486 -0.00940 0.02308
Ba1 -0.02044 0.00221 0.00780
Ba2 -0.00135 -0.00175 -0.00353
Ba3 0.00082 0.00085 0.00325
Ba4 0.01357 -0.00879 0.01908
Ba5 0.00061 0.01042 -0.01452
Ba6 0.00056 -0.00146 0.00400
Pb1 0.00323 -0.00378 -0.00585
Pb2 0.00050 0.00148 0.00523

Se1 moved by 0.00063 0.00456 -0.01428; energy -160025.171129
O1 -0.00106 -0.00140 -0.00089
O2 -0.00102 -0.00422 0.00048
O3 -0.00472 0.00626 -0.00580
O4 -0.00251 -0.00240 -0.00599
O5 -0.00091 -0.00285 -0.00080
O6 -0.00282 0.00039 -0.00397
O7 -0.01330 -0.06945 -0.29769
O8 -0.00047 -0.00040 -0.00110
O9 0.00233 0.00008 -0.00653
O10 0.00193 -0.00373 -0.00191
O11 -0.01716 0.02108 -0.05288
O12 0.05023 0.21141 -0.13620
O13 -0.00021 -0.00039 -0.00067
O14 -0.00028 -0.00080 0.00509
O15 0.00111 0.00225 -0.00258
O16 -0.00122 -0.00415 0.00217
O17 0.00186 -0.00119 0.00222
O18 -0.00105 0.00500 -0.00030
O19 0.00001 0.00144 -0.00155
O20 0.00067 -0.00228 -0.00001
O21 0.00161 0.00320 0.00661
O22 -0.00275 -0.00595 0.00860
O23 0.00216 -0.00115 0.00016
O24 -0.00029 0.00184 0.00144
O25 -0.00266 0.00066 0.00547
O26 0.00304 -0.00120 -0.00008
O27 0.00075 -0.00046 0.00277
O28 -0.00008 -0.00495 0.00543
O29 -0.00008 -0.00196 0.00271
O30 -0.00193 0.00128 0.00094
O31 -0.00082 0.00128 0.00280
O32 0.00253 -0.00084 0.01172
O33 0.00205 0.00410 0.00073
O34 -0.00102 -0.00097 0.00072
O35 -0.00356 0.00405 0.00263
O36 0.00000 0.00036 0.00019
Se1 -0.01508 -0.17433 0.52872
Se2 0.00276 -0.00487 0.01526
Se3 0.00262 0.01072 -0.00522
Se4 0.00248 0.00208 -0.00107
Se5 -0.00123 -0.00115 -0.00076
Se6 -0.00092 -0.01078 -0.00921
Se7 -0.00017 0.00465 -0.00530
Se8 0.00019 0.00290 0.00084
Se9 0.00270 -0.00194 -0.00087
Se10 0.00033 -0.00092 -0.00241
Se11 -0.00124 0.00887 -0.00593
Se12 0.00307 0.00433 -0.01247
Sr1 -0.02394 -0.00176 -0.01032
Sr2 0.00010 0.00056 -0.00247
Sr3 -0.00036 -0.00299 0.00493
Sr4 0.01520 0.00839 -0.02108
Ba1 0.02083 -0.00069 -0.00822
Ba2 0.00203 0.00086 0.00452
Ba3 -0.00071 0.00037 -0.00468
Ba4 -0.01384 0.00822 -0.01954
Ba5 -0.00100 -0.01034 0.01459
Ba6 -0.00076 0.00176 -0.00436
Pb1 -0.00322 0.00370 0.00617
Pb2 -0.00021 -0.00162 -0.00507

Se2 moved by 0.01500 0.00000 0.00000; energy -160025.171349
O1 -0.00035 -0.00042 0.00052
O2 -0.00441 0.00232 -0.00366
O3 0.06891 0.05075 -0.01743
O4 0.00018 0.00406 -0.00209
O5 -0.00325 0.00195 0.00221
O6 0.35898 -0.05973 0.00721
O7 -0.00484 0.00107 0.00182
O8 0.00032 0.00421 0.00098
O9 0.05903 0.00871 0.01053
O10 0.00263 -0.00599 0.00233
O11 -0.01013 -0.00148 -0.00163
O12 -0.00504 -0.00059 0.00091
O13 0.00148 0.00133 -0.00047
O14 0.00139 -0.00028 0.00046
O15 -0.00060 -0.00129 0.00060
O16 -0.00120 0.00199 -0.00055
O17 0.00199 -0.00147 -0.00306
O18 -0.00169 0.00094 0.00139
O19 0.00128 0.00015 0.00059
O20 0.00049 -0.00045 0.00116
O21 0.00022 0.00006 0.00182
O22 -0.00191 -0.00022 -0.00023
O23 0.00298 -0.00077 0.00047
O24 0.00108 0.00046 0.00001
O25 -0.00328 0.00124 0.00098
O26 0.00000 -0.00057 -0.00036
O27 -0.00007 -0.00120 0.00215
O28 0.00112 -0.00365 0.00193
O29 -0.00018 0.00068 -0.00077
O30 -0.00369 0.00154 0.00061
O31 0.00212 0.00086 0.00110
O32 -0.00097 -0.00116 0.00054
O33 -0.00474 0.00268 0.00522
O34 0.00021 0.00351 0.00084
O35 0.00554 -0.00296 -0.00739
O36 0.00437 -0.00141 0.00099
Se1 0.01794 -0.00509 -0.00240
Se2 -0.52472 0.00547 -0.00523
Se3 0.00444 -0.00330 -0.00208
Se4 -0.00109 -0.00456 -0.00193
Se5 -0.00314 -0.00110 -0.00144
Se6 0.00198 0.00059 -0.00304
Se7 -0.00146 0.00420 0.00046
Se8 -0.00006 0.00201 -0.00131
Se9 -0.01434 0.00304 0.00092
Se10 0.00169 -0.00112 -0.00460
Se11 -0.00014 -0.00330 0.00179
Se12 0.00222 -0.00019 -0.00145
Sr1 0.01649 0.01147 -0.01476
Sr2 -0.00133 -0.00072 0.00023
Sr3 -0.00130 -0.00753 -0.00164
Sr4 0.00239 -0.00556 0.00843
Ba1 0.01158 0.00681 0.02272
Ba2 0.00182 -0.02057 -0.00013
Ba3 -0.00034 -0.00032 -0.00142
Ba4 0.00306 0.00335 -0.00940
Ba5 0.01328 0.01192 0.00565
Ba6 0.00024 0.00018 0.00020
Pb1 0.00142 -0.00094 0.00019
Pb2 0.00144 0.00039 0.00055

Se2 moved by -0.01500 0.00000 0.00000; energy -160025.171139
O1 -0.00308 0.00080 0.00117
O2 0.00571 -0.00363 0.00273
O3 -0.07080 -0.04588 0.01634
O4 -0.00023 -0.00040 0.00034
O5 0.00206 0.00090 0.00146
O6 -0.39282 0.07019 -0.00547
O7 0.00433 0.00002 -0.00003
O8 -0.00044 -0.00348 0.00004
O9 -0.06061 -0.00647 -0.00579
O10 -0.00262 0.00597 -0.00262
O11 0.01468 -0.00037 0.00079
O12 0.00546 0.00087 -0.00051
O13 -0.00430 0.00044 0.00059
O14 -0.00112 0.00032 -0.00012
O15 0.00088 -0.00132 -0.00022
O16 0.00094 -0.00132 0.00109
O17 -0.00116 -0.00073 -0.00260
O18 0.00058 -0.00007 -0.00074
O19 -0.00196 0.00030 0.00090
O20 0.00027 0.00035 -0.00248
O21 0.00057 -0.00058 -0.00002
O22 0.00142 -0.00082 0.00093
O23 0.00181 -0.00174 -0.00098
O24 -0.00076 0.00137 -0.00009
O25 -0.00039 0.00066 0.00068
O26 0.00033 -0.00016 0.00010
O27 0.00090 -0.00079 -0.00115
O28 -0.00145 -0.00100 0.00097
O29 0.00000 -0.00011 0.00036
O30 0.00261 -0.00045 -0.00051
O31 -0.00294 -0.00118 -0.00227
O32 0.00217 0.00050 -0.00158
O33 0.00468 -0.00370 -0.00607
O34 -0.00202 -0.00380 -0.00027
O35 -0.00273 0.00180 0.00516
O36 -0.00359 -0.00004 0.00007
Se1 -0.02089 0.00469 0.00162
Se2 0.56080 -0.02196 0.00225
Se3 -0.00503 0.00058 -0.00234
Se4 0.00564 0.00513 -0.00099
Se5 -0.00192 -0.00027 -0.00026
Se6 -0.00125 0.00191 -0.00006
Se7 0.00060 0.00189 0.00084
Se8 0.00277 -0.00258 0.00316
Se9 0.01252 -0.00065 -0.00013
Se10 -0.00189 0.00313 0.00534
Se11 0.00035 -0.00039 -0.00026
Se12 0.00020 0.00111 -0.00054
Sr1 -0.01671 -0.01186 0.01493
Sr2 0.00089 0.00027 0.00046
Sr3 0.00148 0.00741 0.00226
Sr4 -0.00197 0.00460 -0.00673
Ba1 -0.01139 -0.00532 -0.02379
Ba2 -0.00104 0.01990 0.00117
Ba3 0.00045 0.00156 -0.00001
Ba4 -0.00339 -0.00410 0.00904
Ba5 -0.01364 -0.01159 -0.00537
Ba6 -0.00045 0.00015 -0.00055
Pb1 -0.00133 0.00045 0.00015
Pb2 -0.00119 -0.00054 -0.00042

Se2 moved by -0.00214 0.01485 -0.00001; energy -160025.171156
O1 -0.00390 -0.00283 0.00180
O2 0.00414 -0.00207 0.00234
O3 0.04195 0.31111 -0.12531
O4 0.00305 -0.00598 0.00022
O5 0.00040 -0.00016 0.00267
O6 -0.13686 0.09010 -0.00150
O7 0.00001 0.00656 -0.00156
O8 -0.00156 -0.00628 0.00072
O9 0.00446 0.11312 0.11335
O10 -0.00445 -0.00758 0.00394
O11 0.00716 0.00289 0.00034
O12 0.00136 0.00612 0.00107
O13 0.00164 -0.00388 0.00107
O14 -0.00085 -0.00082 0.00168
O15 0.00056 -0.00301 -0.00023
O16 0.00003 -0.00165 0.00106
O17 -0.00046 0.00005 0.00002
O18 0.00128 0.00013 -0.00124
O19 -0.00176 -0.00033 -0.00273
O20 0.00010 0.00055 0.00356
O21 0.00059 -0.00121 0.00005
O22 0.00053 -0.00084 0.00125
O23 0.00255 -0.00253 -0.00160
O24 -0.00012 0.00117 0.00006
O25 -0.00090 0.00277 0.00227
O26 0.00228 -0.00392 -0.00012
O27 0.00061 0.00041 -0.00076
O28 -0.00301 -0.00200 0.00644
O29 0.00030 -0.00244 0.00010
O30 0.00058 -0.00099 -0.00142
O31 -0.00155 -0.00112 -0.00356
O32 0.00289 0.00057 0.00043
O33 0.00205 -0.00204 -0.00577
O34 -0.00169 -0.00561 0.00099
O35 -0.00082 0.00489 -0.00147
O36 0.00003 -0.00076 -0.00449
Se1 -0.01024 -0.01032 0.00002
Se2 0.09744 -0.54111 0.01358
Se3 -0.00264 0.00037 -0.00365
Se4 0.00562 0.01563 -0.00761
Se5 -0.00302 0.00005 0.00125
Se6 -0.00184 0.00200 -0.00059
Se7 0.00084 0.00521 -0.00300
Se8 -0.00082 0.01019 -0.00730
Se9 0.00351 -0.00425 0.01098
Se10 -0.00096 0.00213 0.00507
Se11 -0.00121 0.00582 -0.00117
Se12 0.00062 0.00019 -0.00272
Sr1 0.00630 -0.01350 0.00369
Sr2 -0.00075 -0.00067 -0.00121
Sr3 -0.00479 0.02030 0.01670
Sr4 -0.01205 0.00180 -0.01468
Ba1 0.00004 -0.00830 -0.00958
Ba2 -0.00869 0.02258 0.00268
Ba3 -0.00020 0.00363 0.00008
Ba4 -0.00065 -0.00596 -0.00302
Ba5 0.00939 0.00676 0.00545
Ba6 0.00002 0.00190 -0.00099
Pb1 0.00207 0.00317 0.00242
Pb2 0.00137 -0.00005 -0.00012

Se2 moved by 0.00214 -0.01485 0.00001; energy -160025.171095
O1 0.00061 0.00316 -0.00011
O2 -0.00289 0.00086 -0.00332
O3 -0.04755 -0.33044 0.14086
O4 -0.00321 0.00968 -0.00198
O5 -0.00160 0.00304 0.00101
O6 0.12911 -0.09102 0.00281
O7 -0.00049 -0.00551 0.00340
O8 0.00152 0.00715 0.00026
O9 -0.00587 -0.11174 -0.11333
O10 0.00441 0.00761 -0.00425
O11 -0.00266 -0.00494 -0.00122
O12 -0.00100 -0.00578 -0.00072
O13 -0.00443 0.00570 -0.00094
O14 0.00113 0.00085 -0.00137
O15 -0.00032 0.00034 0.00063
O16 -0.00030 0.00236 -0.00053
O17 0.00132 -0.00224 -0.00575
O18 -0.00244 0.00070 0.00187
O19 0.00115 0.00075 0.00425
O20 0.00064 -0.00063 -0.00478
O21 0.00019 0.00068 0.00173
O22 -0.00106 -0.00017 -0.00061
O23 0.00228 0.00002 0.00112
O24 0.00046 0.00061 -0.00017
O25 -0.00282 -0.00085 -0.00062
O26 -0.00199 0.00321 -0.00015
O27 0.00022 -0.00239 0.00180
O28 0.00274 -0.00264 -0.00359
O29 -0.00050 0.00302 -0.00053
O30 -0.00171 0.00210 0.00154
O31 0.00071 0.00080 0.00236
O32 -0.00173 -0.00127 -0.00143
O33 -0.00215 0.00115 0.00506
O34 -0.00005 0.00544 -0.00045
O35 0.00356 -0.00604 -0.00074
O36 0.00076 -0.00070 0.00546
Se1 0.00697 0.01009 -0.00072
Se2 -0.08411 0.56117 -0.02815
Se3 0.00214 -0.00318 -0.00076
Se4 -0.00128 -0.01527 0.00481
Se5 -0.00206 -0.00139 -0.00298
Se6 0.00258 0.00055 -0.00248
Se7 -0.00173 0.00090 0.00437
Se8 0.00350 -0.01060 0.00895
Se9 -0.00532 0.00661 -0.00991
Se10 0.00078 -0.00017 -0.00443
Se11 0.00145 -0.00959 0.00274
Se12 0.00181 0.00068 0.00073
Sr1 -0.00634 0.01347 -0.00411
Sr2 0.00026 0.00020 0.00188
Sr3 0.00521 -0.02094 -0.01655
Sr4 0.01275 -0.00271 0.01653
Ba1 0.00038 0.00987 0.00930
Ba2 0.00921 -0.02342 -0.00165
Ba3 0.00031 -0.00239 -0.00148
Ba4 0.00042 0.00512 0.00274
Ba5 -0.00964 -0.00672 -0.00522
Ba6 -0.00025 -0.00155 0.00069
Pb1 -0.00205 -0.00352 -0.00211
Pb2 -0.00106 -0.00009 0.00023

Se2 moved by -0.00063 -0.00456 0.01428; energy -160025.171007
O1 0.00166 0.00448 0.00064
O2 -0.00090 0.00168 0.00006
O3 -0.04184 -0.24739 0.17145
O4 -0.00336 0.00694 0.00127
O5 -0.00028 0.00252 0.00372
O6 0.00860 -0.02331 0.05479
O7 -0.00467 0.00073 0.00907
O8 0.00131 0.00503 0.00366
O9 0.01379 0.07921 0.27650
O10 0.00239 0.00464 0.00301
O11 0.00399 -0.00198 0.00373
O12 0.00149 -0.00348 0.00555
O13 -0.00312 0.00091 0.00029
O14 -0.00021 0.00097 -0.00487
O15 0.00128 -0.00323 0.00127
O16 -0.00052 0.00152 -0.00067
O17 -0.00122 -0.00049 -0.01365
O18 0.00542 -0.00396 -0.00338
O19 -0.00298 -0.00448 0.00004
O20 0.00046 0.00191 -0.00355
O21 0.00109 -0.00228 -0.00291
O22 0.00050 0.00220 -0.00405
O23 0.00320 -0.00227 -0.00149
O24 -0.00029 0.00012 -0.00265
O25 -0.00147 0.00193 -0.00378
O26 -0.00188 0.00105 0.00031
O27 0.00105 -0.00127 -0.00065
O28 0.00270 0.00322 -0.00790
O29 -0.00088 0.00247 -0.00073
O30 -0.00017 0.00054 -0.00050
O31 -0.00195 -0.00295 -0.00637
O32 -0.00050 -0.00050 -0.00496
O33 0.00008 -0.00115 0.00093
O34 0.00085 0.00499 -0.00120
O35 0.00131 -0.00636 -0.00229
O36 -0.00094 -0.00423 0.00248
Se1 -0.00165 0.00316 -0.01645
Se2 0.01600 0.20134 -0.53767
Se3 0.00023 -0.00383 -0.00311
Se4 -0.00293 -0.01687 0.00275
Se5 -0.00279 0.00115 0.00142
Se6 -0.00387 0.00556 0.00003
Se7 -0.00092 -0.00130 0.01244
Se8 0.00207 -0.00710 0.00577
Se9 -0.00023 0.01366 0.00878
Se10 -0.00144 0.00151 0.00088
Se11 0.00171 -0.00597 0.00146
Se12 0.00046 -0.00196 0.00467
Sr1 -0.01896 0.00241 0.00501
Sr2 -0.00019 -0.00102 0.00396
Sr3 0.00011 0.01193 -0.01322
Sr4 0.01548 -0.00913 0.02107
Ba1 0.02401 0.00080 0.01105
Ba2 0.00269 -0.00434 -0.00471
Ba3 0.00015 0.00163 0.00395
Ba4 -0.01345 -0.01065 0.02018
Ba5 0.00019 0.00190 -0.00427
Ba6 -0.00052 -0.00068 0.00321
Pb1 -0.00172 -0.00010 -0.00571
Pb2 0.00158 0.00017 0.00532

Se2 moved by 0.00063 0.00456 -0.01428; energy -160025.171010
O1 -0.00503 -0.00411 0.00107
O2 0.00215 -0.00294 -0.00108
O3 0.03831 0.23108 -0.16288
O4 0.00327 -0.00328 -0.00301
O5 -0.00094 0.00034 -0.00007
O6 -0.00804 0.02093 -0.05407
O7 0.00396 0.00040 -0.00727
O8 -0.00140 -0.00422 -0.00263
O9 -0.01383 -0.08776 -0.29359
O10 -0.00238 -0.00450 -0.00344
O11 0.00041 -0.00002 -0.00461
O12 -0.00113 0.00382 -0.00523
O13 0.00031 0.00090 -0.00020
O14 0.00047 -0.00091 0.00522
O15 -0.00101 0.00063 -0.00092
O16 0.00025 -0.00081 0.00119
O17 0.00212 -0.00172 0.00802
O18 -0.00661 0.00487 0.00403
O19 0.00237 0.00495 0.00143
O20 0.00029 -0.00204 0.00223
O21 -0.00032 0.00176 0.00470
O22 -0.00103 -0.00323 0.00473
O23 0.00161 -0.00024 0.00099
O24 0.00065 0.00172 0.00255
O25 -0.00225 -0.00005 0.00545
O26 0.00220 -0.00177 -0.00055
O27 -0.00022 -0.00074 0.00170
O28 -0.00295 -0.00784 0.01073
O29 0.00069 -0.00187 0.00034
O30 -0.00095 0.00058 0.00062
O31 0.00110 0.00260 0.00516
O32 0.00166 -0.00019 0.00397
O33 -0.00020 0.00023 -0.00162
O34 -0.00263 -0.00520 0.00179
O35 0.00152 0.00518 0.00028
O36 0.00173 0.00266 -0.00142
Se1 -0.00145 -0.00358 0.01562
Se2 -0.01407 -0.17286 0.54787
Se3 -0.00074 0.00105 -0.00127
Se4 0.00739 0.01730 -0.00567
Se5 -0.00230 -0.00254 -0.00312
Se6 0.00465 -0.00308 -0.00309
Se7 0.00005 0.00734 -0.01114
Se8 0.00062 0.00665 -0.00394
Se9 -0.00154 -0.01105 -0.00774
Se10 0.00126 0.00047 -0.00027
Se11 -0.00150 0.00225 0.00004
Se12 0.00198 0.00285 -0.00668
Sr1 0.01879 -0.00249 -0.00542
Sr2 -0.00030 0.00058 -0.00325
Sr3 0.00017 -0.01230 0.01377
Sr4 -0.01475 0.00803 -0.01920
Ba1 -0.02402 0.00072 -0.01149
Ba2 -0.00196 0.00327 0.00574
Ba3 -0.00004 -0.00041 -0.00539
Ba4 0.01344 0.01000 -0.02074
Ba5 -0.00061 -0.00184 0.00444
Ba6 0.00029 0.00101 -0.00357
Pb1 0.00179 -0.00028 0.00605
Pb2 -0.00129 -0.00031 -0.00519

Se3 moved by 0.01500 0.00000 0.00000; energy -160025.171200
O1 -0.00072 0.00061 0.00211
O2 0.38262 -0.07453 0.00910
O3 -0.00200 0.00337 -0.00084
O4 -0.00085 0.00157 -0.00036
O5 0.05915 0.00941 0.00798
O6 -0.00543 0.00212 -0.00274
O7 -0.00038 0.00028 0.00286
O8 0.00185 0.00025 0.00050
O9 -0.00312 0.00121 0.00198
O10 -0.00530 -0.00043 0.00014
O11 0.00442 0.00094 -0.00093
O12 0.00272 -0.00566 0.00246
O13 -0.01351 -0.00010 -0.00141
O14 -0.00286 0.00104 0.00072
O15 0.00032 0.00040 -0.00106
O16 0.07358 0.05816 -0.02139
O17 -0.00409 0.00213 0.00299
O18 -0.00076 0.00021 0.00004
O19 0.00035 0.00415 0.00035
O20 -0.00329 0.00073 -0.00117
O21 0.00023 0.00006 0.00034
O22 0.00370 -0.00143 0.00050
O23 0.00381 -0.00167 -0.00077
O24 0.00101 0.00427 0.00048
O25 0.00193 -0.00045 -0.00443
O26 -0.00091 0.00022 0.00074
O27 0.00157 -0.00237 0.00133
O28 -0.00048 -0.00264 0.00308
O29 -0.00036 0.00060 0.00072
O30 0.00075 0.00028 0.00030
O31 -0.00138 -0.00104 0.00073
O32 0.00266 0.00060 0.00092
O33 0.00173 -0.00090 -0.00021
O34 0.00011 -0.00063 0.00050
O35 0.00019 -0.00016 -0.00029
O36 -0.00125 -0.00064 0.00005
Se1 -0.00208 0.00195 -0.00277
Se2 0.00625 -0.00300 -0.00058
Se3 -0.55379 0.01089 -0.00329
Se4 0.00134 -0.00003 -0.00216
Se5 -0.00511 -0.00543 -0.00068
Se6 0.00000 0.00003 -0.00048
Se7 0.00118 0.00103 -0.00444
Se8 0.01938 -0.00461 0.00074
Se9 -0.00016 0.00074 -0.00025
Se10 -0.00124 0.00230 -0.00016
Se11 0.00172 -0.00226 -0.00067
Se12 -0.01086 0.00225 0.00053
Sr1 -0.00135 -0.00072 -0.00048
Sr2 0.01657 0.01258 -0.01553
Sr3 0.00128 -0.00065 0.00035
Sr4 0.00139 -0.00037 0.00081
Ba1 0.00136 -0.02028 -0.00087
Ba2 0.01168 0.00587 0.02455
Ba3 0.00038 0.00073 -0.00041
Ba4 0.01358 0.01075 0.00537
Ba5 0.00371 0.00383 -0.00951
Ba6 -0.00050 -0.00059 -0.00102
Pb1 -0.00158 -0.00934 -0.00082
Pb2 0.00083 -0.00567 0.00644

Se3 moved by -0.01500 0.00000 0.00000; energy -160025.171368
O1 -0.00259 -0.00026 -0.00038
O2 -0.34969 0.06128 -0.01062
O3 0.00001 0.00029 0.00047
O4 0.00072 0.00207 -0.00140
O5 -0.05974 -0.00719 -0.00577
O6 0.00418 -0.00347 0.00353
O7 -0.00028 0.00082 -0.00109
O8 -0.00188 0.00055 0.00052
O9 0.00213 0.00032 0.00141
O10 0.00523 0.00047 -0.00050
O11 0.00001 -0.00281 0.00005
O12 -0.00239 0.00602 -0.00215
O13 0.01057 0.00183 0.00148
O14 0.00311 -0.00098 -0.00036
O15 -0.00010 -0.00303 0.00142
O16 -0.07413 -0.05841 0.02249
O17 0.00493 -0.00427 -0.00855
O18 -0.00045 0.00069 0.00060
O19 -0.00094 -0.00362 0.00112
O20 0.00390 -0.00081 -0.00011
O21 0.00053 -0.00058 0.00147
O22 -0.00421 0.00032 0.00013
O23 0.00108 -0.00087 0.00028
O24 -0.00062 -0.00234 -0.00058
O25 -0.00569 0.00235 0.00612
O26 0.00116 -0.00093 -0.00100
O27 -0.00071 0.00038 -0.00030
O28 0.00019 -0.00202 -0.00017
O29 0.00015 -0.00002 -0.00112
O30 -0.00185 0.00081 -0.00018
O31 0.00049 0.00068 -0.00192
O32 -0.00152 -0.00131 -0.00197
O33 -0.00178 -0.00006 -0.00055
O34 -0.00184 0.00044 0.00007
O35 0.00253 -0.00101 -0.00193
O36 0.00200 -0.00087 0.00094
Se1 -0.00095 -0.00236 0.00204
Se2 -0.00322 0.00047 -0.00091
Se3 0.52121 0.00012 0.00026
Se4 0.00302 0.00042 -0.00073
Se5 -0.00013 0.00387 -0.00098
Se6 0.00078 0.00245 -0.00259
Se7 -0.00205 0.00504 0.00565
Se8 -0.01674 0.00401 0.00109
Se9 -0.00159 0.00174 0.00132
Se10 0.00104 -0.00032 0.00082
Se11 -0.00145 -0.00145 0.00221
Se12 0.01337 -0.00125 -0.00227
Sr1 0.00132 0.00054 0.00018
Sr2 -0.01677 -0.01278 0.01570
Sr3 -0.00101 0.00036 0.00019
Sr4 -0.00078 -0.00058 0.00091
Ba1 -0.00120 0.02163 0.00034
Ba2 -0.01091 -0.00666 -0.02296
Ba3 -0.00027 0.00050 -0.00103
Ba4 -0.01383 -0.01167 -0.00586
Ba5 -0.00398 -0.00369 0.00967
Ba6 0.00027 0.00093 0.00066
Pb1 0.00173 0.00863 0.00109
Pb2 -0.00035 0.00556 -0.00629

Se3 moved by -0.00214 0.01485 -0.00001; energy -160025.171246
O1 -0.00299 -0.00121 -0.00219
O2 -0.12985 0.08910 -0.00357
O3 -0.00078 -0.00023 0.00111
O4 0.00068 -0.00015 -0.00086
O5 0.00480 0.10462 0.11960
O6 0.00295 -0.00234 0.00358
O7 -0.00032 0.00106 0.00494
O8 -0.00143 0.00050 -0.00198
O9 0.00056 -0.00049 0.00289
O10 0.00122 0.00569 0.00070
O11 0.00676 -0.00830 0.00084
O12 -0.00412 -0.00835 0.00476
O13 0.00281 0.00501 0.00060
O14 0.00138 -0.00142 -0.00157
O15 0.00176 -0.00630 0.00044
O16 0.06207 0.31679 -0.13060
O17 0.00260 -0.00280 -0.00896
O18 0.00108 -0.00266 -0.00005
O19 -0.00069 -0.00567 0.00061
O20 -0.00040 0.00515 -0.00402
O21 0.00046 -0.00349 -0.00014
O22 -0.00088 0.00001 -0.00512
O23 0.00099 -0.00407 0.00087
O24 -0.00036 -0.00424 0.00033
O25 -0.00529 0.00647 -0.00015
O26 0.00232 -0.00012 -0.00172
O27 -0.00162 -0.00022 0.00446
O28 0.00023 -0.00054 -0.00014
O29 0.00001 -0.00059 -0.00080
O30 -0.00232 -0.00038 0.00151
O31 0.00564 0.00017 0.00138
O32 -0.00029 -0.00129 -0.00339
O33 -0.00087 0.00063 0.00250
O34 -0.00112 0.00052 0.00042
O35 0.00378 0.00211 0.00380
O36 0.00129 -0.00213 0.00227
Se1 -0.00531 0.01081 -0.00908
Se2 -0.00113 0.00053 -0.00291
Se3 0.07563 -0.53885 0.01910
Se4 0.00276 0.00004 0.00024
Se5 -0.00033 0.01369 -0.00600
Se6 -0.00076 0.00740 -0.00194
Se7 -0.00133 0.00399 0.00604
Se8 -0.00599 -0.00960 0.00140
Se9 -0.00272 0.00190 -0.00283
Se10 0.00110 0.00238 -0.00306
Se11 -0.00209 -0.00079 0.00137
Se12 0.00615 -0.00514 0.00966
Sr1 -0.00061 -0.00039 -0.00170
Sr2 0.00617 -0.01418 0.00507
Sr3 0.00154 0.00261 0.00168
Sr4 0.00115 -0.00089 0.00086
Ba1 -0.00904 0.02572 0.00192
Ba2 -0.00067 -0.00970 -0.01001
Ba3 0.00006 0.00292 -0.00116
Ba4 0.00893 0.00600 0.00516
Ba5 -0.00006 -0.00451 -0.00375
Ba6 -0.00042 0.00301 0.00091
Pb1 -0.00445 0.02176 0.01636
Pb2 -0.01866 0.00045 -0.01971

Se3 moved by 0.00214 -0.01485 0.00001; energy -160025.171380
O1 -0.00040 0.00156 0.00385
O2 0.13789 -0.09105 0.00217
O3 -0.00121 0.00385 -0.00146
O4 -0.00076 0.00385 -0.00091
O5 -0.00555 -0.10196 -0.11296
O6 -0.00415 0.00089 -0.00274
O7 -0.00033 0.00002 -0.00327
O8 0.00133 0.00035 0.00298
O9 -0.00153 0.00199 0.00049
O10 -0.00123 -0.00571 -0.00101
O11 -0.00234 0.00633 -0.00174
O12 0.00451 0.00866 -0.00442
O13 -0.00569 -0.00313 -0.00050
O14 -0.00108 0.00144 0.00191
O15 -0.00146 0.00368 -0.00007
O16 -0.05767 -0.29452 0.11603
O17 -0.00173 0.00053 0.00325
O18 -0.00226 0.00354 0.00070
O19 0.00006 0.00610 0.00091
O20 0.00099 -0.00522 0.00263
O21 0.00032 0.00298 0.00197
O22 0.00036 -0.00111 0.00584
O23 0.00379 0.00158 -0.00135
O24 0.00070 0.00606 -0.00039
O25 0.00160 -0.00462 0.00182
O26 -0.00202 -0.00054 0.00147
O27 0.00244 -0.00178 -0.00341
O28 -0.00053 -0.00412 0.00301
O29 -0.00020 0.00119 0.00042
O30 0.00121 0.00149 -0.00136
O31 -0.00648 -0.00050 -0.00260
O32 0.00145 0.00058 0.00237
O33 0.00079 -0.00161 -0.00320
O34 -0.00063 -0.00065 0.00016
O35 -0.00102 -0.00330 -0.00600
O36 -0.00050 0.00059 -0.00122
Se1 0.00227 -0.01138 0.00854
Se2 0.00407 -0.00297 0.00141
Se3 -0.08790 0.51552 -0.01084
Se4 0.00164 0.00030 -0.00312
Se5 -0.00471 -0.01504 0.00421
Se6 0.00152 -0.00488 -0.00117
Se7 0.00044 0.00214 -0.00472
Se8 0.00889 0.00889 0.00042
Se9 0.00094 0.00063 0.00390
Se10 -0.00129 -0.00041 0.00365
Se11 0.00232 -0.00298 0.00015
Se12 -0.00369 0.00618 -0.01168
Sr1 0.00064 0.00025 0.00142
Sr2 -0.00659 0.01359 -0.00427
Sr3 -0.00124 -0.00299 -0.00113
Sr4 -0.00059 -0.00007 0.00087
Ba1 0.00948 -0.02421 -0.00246
Ba2 0.00120 0.00880 0.01078
Ba3 0.00006 -0.00170 -0.00031
Ba4 -0.00927 -0.00664 -0.00561
Ba5 -0.00030 0.00474 0.00381
Ba6 0.00019 -0.00268 -0.00129
Pb1 0.00440 -0.02195 -0.01570
Pb2 0.01885 -0.00064 0.01977

Se3 moved by -0.00063 -0.00456 0.01428; energy -160025.170992
O1 -0.00045 -0.00023 0.00003
O2 0.01356 -0.02173 0.05309
O3 -0.00100 0.00242 -0.00099
O4 0.00073 0.00129 -0.00081
O5 0.01007 0.08464 0.30591
O6 -0.00207 0.00118 0.00074
O7 -0.00019 0.00199 -0.00233
O8 -0.00149 -0.00370 -0.00122
O9 -0.00017 0.00160 0.00356
O10 0.00137 -0.00362 0.00521
O11 0.00179 -0.00405 -0.00088
O12 0.00289 0.00409 0.00378
O13 0.00043 -0.00001 0.00435
O14 0.00033 -0.00015 -0.00025
O15 -0.00090 0.00101 0.00407
O16 -0.05142 -0.21519 0.15171
O17 0.00062 -0.00198 -0.00132
O18 -0.00160 0.00137 0.00109
O19 -0.00163 0.00425 0.00660
O20 -0.00238 0.00069 0.00765
O21 -0.00023 0.00284 0.00211
O22 -0.00161 -0.00418 0.00266
O23 0.00460 0.00333 -0.00093
O24 0.00181 0.00585 -0.00100
O25 -0.00146 -0.00326 0.00102
O26 0.00399 -0.00471 -0.00218
O27 0.00237 0.00405 -0.00783
O28 0.00021 -0.00280 0.00028
O29 0.00034 -0.00137 -0.00400
O30 0.00035 0.00163 -0.00516
O31 -0.00507 0.00014 -0.00614
O32 -0.00060 -0.00337 -0.00623
O33 -0.00185 -0.00003 -0.01160
O34 -0.00129 -0.00067 -0.00248
O35 0.00037 -0.00080 -0.00922
O36 0.00112 0.00281 -0.00460
Se1 -0.00244 -0.00656 0.00465
Se2 0.00199 -0.00300 -0.00147
Se3 0.01908 0.15852 -0.55286
Se4 0.00157 0.00207 0.00148
Se5 -0.00668 -0.01835 0.00140
Se6 0.00177 -0.00076 -0.00347
Se7 -0.00173 0.00364 0.00120
Se8 0.00077 0.00270 -0.01429
Se9 -0.00053 -0.00188 0.00781
Se10 -0.00075 -0.00244 0.01174
Se11 -0.00310 0.00058 0.00285
Se12 0.00253 0.01254 0.00675
Sr1 0.00043 -0.00085 0.00432
Sr2 -0.02000 0.00176 0.00564
Sr3 -0.00118 -0.00084 -0.00370
Sr4 0.00110 0.00058 0.00489
Ba1 0.00272 -0.00282 -0.00606
Ba2 0.02514 0.00017 0.01251
Ba3 -0.00023 -0.00086 0.00235
Ba4 0.00032 0.00178 -0.00487
Ba5 -0.01435 -0.00966 0.02129
Ba6 -0.00011 0.00116 0.00413
Pb1 0.00083 0.01760 -0.01584
Pb2 0.02128 -0.00845 0.02485

Se3 moved by 0.00063 0.00456 -0.01428; energy -160025.171059
O1 -0.00288 0.00058 0.00169
O2 -0.01403 0.02149 -0.05400
O3 -0.00099 0.00121 0.00065
O4 -0.00084 0.00235 -0.00092
O5 -0.01242 -0.07169 -0.28035
O6 0.00088 -0.00258 0.00014
O7 -0.00047 -0.00085 0.00411
O8 0.00142 0.00449 0.00227
O9 -0.00079 -0.00008 -0.00015
O10 -0.00137 0.00360 -0.00550
O11 0.00262 0.00213 0.00002
O12 -0.00255 -0.00387 -0.00332
O13 -0.00322 0.00185 -0.00424
O14 -0.00003 0.00018 0.00058
O15 0.00115 -0.00362 -0.00373
O16 0.05365 0.23522 -0.15991
O17 0.00028 -0.00025 -0.00441
O18 0.00039 -0.00047 -0.00046
O19 0.00103 -0.00379 -0.00513
O20 0.00317 -0.00082 -0.00899
O21 0.00100 -0.00338 -0.00033
O22 0.00110 0.00319 -0.00202
O23 0.00025 -0.00587 0.00043
O24 -0.00143 -0.00399 0.00088
O25 -0.00231 0.00514 0.00046
O26 -0.00368 0.00396 0.00194
O27 -0.00157 -0.00606 0.00890
O28 -0.00051 -0.00183 0.00259
O29 -0.00054 0.00195 0.00362
O30 -0.00145 -0.00055 0.00526
O31 0.00424 -0.00048 0.00492
O32 0.00178 0.00270 0.00522
O33 0.00174 -0.00093 0.01077
O34 -0.00047 0.00046 0.00305
O35 0.00239 -0.00035 0.00699
O36 -0.00032 -0.00434 0.00561
Se1 -0.00058 0.00601 -0.00536
Se2 0.00096 0.00052 -0.00006
Se3 -0.01939 -0.19162 0.53522
Se4 0.00281 -0.00165 -0.00438
Se5 0.00151 0.01693 -0.00307
Se6 -0.00100 0.00325 0.00043
Se7 0.00084 0.00246 0.00015
Se8 0.00196 -0.00324 0.01620
Se9 -0.00125 0.00437 -0.00673
Se10 0.00055 0.00448 -0.01106
Se11 0.00331 -0.00428 -0.00134
Se12 -0.00013 -0.01175 -0.00873
Sr1 -0.00041 0.00065 -0.00465
Sr2 0.01974 -0.00228 -0.00486
Sr3 0.00145 0.00049 0.00424
Sr4 -0.00053 -0.00154 -0.00317
Ba1 -0.00249 0.00457 0.00553
Ba2 -0.02414 -0.00098 -0.01155
Ba3 0.00033 0.00211 -0.00377
Ba4 -0.00050 -0.00246 0.00448
Ba5 0.01374 0.00971 -0.02092
Ba6 -0.00011 -0.00082 -0.00448
Pb1 -0.00075 -0.01812 0.01608
Pb2 -0.02115 0.00846 -0.02486

Se4 moved by 0.01500 0.00000 0.00000; energy -160025.171403
O1 0.33862 -0.07690 0.01401
O2 0.00144 -0.00041 0.00023
O3 0.00258 -0.00594 0.00360
O4 -0.00501 0.00203 -0.00047
O5 0.00112 0.00051 0.00217
O6 0.00349 -0.00044 0.00014
O7 -0.00292 0.00090 0.00144
O8 0.06274 0.00734 0.00691
O9 -0.00011 0.00085 0.00452
O10 -0.00079 -0.00051 0.00060
O11 -0.00408 0.00136 -0.00396
O12 -0.00088 0.00165 -0.00039
O13 -0.00249 0.00148 0.00123
O14 0.00453 -0.00215 -0.00649
O15 -0.00239 -0.00017 -0.00129
O16 0.00061 -0.00074 -0.00022
O17 0.00265 -0.00024 -0.00174
O18 -0.00222 0.00121 0.00056
O19 0.00267 0.00025 0.00166
O20 0.00005 0.00018 0.00038
O21 -0.00106 -0.00110 0.00205
O22 -0.00094 -0.00052 0.00183
O23 0.00351 -0.00156 0.00009
O24 0.00106 -0.00014 0.00107
O25 -0.00466 0.00182 0.00125
O26 -0.01215 -0.00042 -0.00180
O27 0.00098 0.00093 0.00085
O28 0.00445 -0.00297 0.00298
O29 -0.00385 0.00082 -0.00027
O30 0.00026 -0.00006 -0.00052
O31 -0.00052 -0.00002 -0.00133
O32 -0.00355 0.00210 0.00459
O33 0.00017 0.00283 -0.00054
O34 0.07788 0.06805 -0.02069
O35 0.00113 -0.00104 -0.00173
O36 0.00074 0.00074 -0.00057
Se1 0.00344 -0.00152 -0.00092
Se2 -0.00188 0.00178 -0.00539
Se3 -0.00109 -0.00094 -0.00274
Se4 -0.51866 0.00762 -0.01273
Se5 -0.00327 0.00024 -0.00128
Se6 0.00109 -0.00049 -0.00168
Se7 -0.01387 0.00550 0.00147
Se8 0.00316 -0.00050 -0.00075
Se9 -0.00141 0.00043 0.00175
Se10 -0.00114 -0.00152 0.00060
Se11 0.02025 -0.00843 0.00024
Se12 0.00282 -0.00127 -0.00522
Sr1 0.00237 -0.01955 -0.00118
Sr2 -0.00077 -0.00082 -0.00030
Sr3 0.00355 0.00253 -0.00961
Sr4 0.01169 0.00912 0.00619
Ba1 -0.00136 0.00018 -0.00068
Ba2 -0.00172 -0.00732 -0.00089
Ba3 0.00094 -0.00464 0.00576
Ba4 0.00118 -0.00013 -0.00022
Ba5 0.00123 -0.00057 0.00019
Ba6 0.01702 0.01196 -0.01527
Pb1 0.01250 0.00846 0.03197
Pb2 0.00085 0.00009 0.00053

Se4 moved by -0.01500 0.00000 0.00000; energy -160025.171183
O1 -0.37254 0.09030 -0.01232
O2 -0.00021 -0.00086 -0.00122
O3 -0.00455 0.00946 -0.00385
O4 0.00495 0.00160 -0.00125
O5 -0.00237 0.00235 0.00148
O6 -0.00468 -0.00102 0.00071
O7 0.00227 0.00018 0.00032
O8 -0.06343 -0.00589 -0.00445
O9 -0.00086 0.00068 -0.00112
O10 0.00079 0.00051 -0.00091
O11 0.00859 -0.00337 0.00314
O12 0.00124 -0.00136 0.00076
O13 -0.00026 0.00033 -0.00112
O14 -0.00418 0.00218 0.00680
O15 0.00267 -0.00246 0.00167
O16 -0.00089 0.00144 0.00074
O17 -0.00175 -0.00195 -0.00388
O18 0.00106 -0.00033 0.00009
O19 -0.00336 0.00021 -0.00020
O20 0.00072 -0.00028 -0.00169
O21 0.00187 0.00060 -0.00028
O22 0.00042 -0.00053 -0.00119
O23 0.00130 -0.00093 -0.00059
O24 -0.00075 0.00197 -0.00116
O25 0.00097 0.00006 0.00039
O26 0.01251 -0.00023 0.00160
O27 -0.00019 -0.00300 0.00019
O28 -0.00477 -0.00162 -0.00007
O29 0.00381 -0.00026 -0.00010
O30 -0.00143 0.00119 0.00063
O31 -0.00031 -0.00033 0.00011
O32 0.00475 -0.00284 -0.00569
O33 -0.00028 -0.00385 -0.00022
O34 -0.07928 -0.06798 0.02107
O35 0.00163 -0.00014 -0.00049
O36 0.00009 -0.00225 0.00158
Se1 -0.00653 0.00121 0.00015
Se2 0.00485 -0.00422 0.00383
Se3 0.00058 -0.00183 -0.00165
Se4 0.55388 -0.02119 0.00882
Se5 -0.00181 -0.00163 -0.00043
Se6 -0.00035 0.00302 -0.00139
Se7 0.01293 0.00048 -0.00042
Se8 -0.00050 -0.00011 0.00258
Se9 -0.00038 0.00209 -0.00067
Se10 0.00106 0.00362 0.00002
Se11 -0.01987 0.00466 0.00126
Se12 -0.00039 0.00220 0.00330
Sr1 -0.00234 0.01964 0.00091
Sr2 0.00029 0.00036 0.00100
Sr3 -0.00342 -0.00293 0.01016
Sr4 -0.01106 -0.00989 -0.00437
Ba1 0.00163 0.00140 0.00015
Ba2 0.00231 0.00668 0.00199
Ba3 -0.00099 0.00586 -0.00725
Ba4 -0.00138 -0.00056 -0.00018
Ba5 -0.00162 0.00063 -0.00001
Ba6 -0.01744 -0.01186 0.01538
Pb1 -0.01244 -0.00899 -0.03234
Pb2 -0.00056 -0.00024 -0.00040

Se4 moved by -0.00214 0.01485 -0.00001; energy -160025.171393
O1 -0.14740 0.10383 0.00023
O2 0.00012 -0.00190 -0.00251
O3 -0.00589 -0.00567 0.00396
O4 -0.00013 0.00842 -0.00024
O5 -0.00275 0.00216 -0.00229
O6 0.00435 -0.00696 0.00193
O7 -0.00001 -0.00087 0.00127
O8 0.00222 0.09282 0.09638
O9 -0.00032 0.00145 0.00748
O10 0.00122 -0.00200 -0.00061
O11 0.00653 -0.00165 0.00292
O12 0.00019 -0.00222 0.00113
O13 0.00072 0.00094 -0.00154
O14 -0.00235 0.00479 -0.00051
O15 0.00177 -0.00270 0.00248
O16 -0.00058 0.00137 0.00075
O17 -0.00018 -0.00201 -0.00564
O18 0.00086 0.00180 0.00281
O19 -0.00237 0.00123 0.00315
O20 0.00044 -0.00102 -0.00108
O21 0.00309 0.00007 0.00308
O22 0.00004 0.00077 -0.00014
O23 0.00106 -0.00189 0.00139
O24 -0.00192 0.00104 0.00410
O25 -0.00068 -0.00085 -0.00044
O26 0.00461 0.00351 0.00010
O27 -0.00048 -0.00661 0.00151
O28 -0.00073 -0.00225 -0.00522
O29 -0.00187 0.00627 -0.00291
O30 -0.00243 -0.00198 0.00121
O31 -0.00004 -0.00304 -0.00081
O32 0.00261 -0.00114 -0.00578
O33 -0.00108 -0.00655 -0.00055
O34 0.05872 0.28713 -0.08952
O35 0.00305 -0.00410 -0.00172
O36 0.00261 -0.00780 0.00157
Se1 -0.00347 0.00185 -0.00172
Se2 -0.00286 0.01326 -0.01355
Se3 -0.00038 -0.00159 -0.00026
Se4 0.09958 -0.51054 0.00151
Se5 -0.00093 0.00104 -0.00500
Se6 -0.00021 0.00204 -0.00460
Se7 0.00329 -0.00261 0.01191
Se8 -0.00109 0.00034 0.00171
Se9 -0.00163 0.00957 -0.00052
Se10 0.00247 0.01255 -0.00339
Se11 -0.00760 -0.01205 0.00092
Se12 0.00029 0.00154 0.00318
Sr1 -0.01076 0.02225 0.00348
Sr2 -0.00066 0.00246 0.00114
Sr3 -0.00026 -0.00606 -0.00247
Sr4 0.00832 0.00267 0.00654
Ba1 -0.00091 0.00085 -0.00277
Ba2 -0.00619 0.02479 0.01847
Ba3 -0.01256 0.00278 -0.01702
Ba4 0.00093 0.00022 -0.00076
Ba5 0.00178 0.00411 0.00215
Ba6 0.00886 -0.01266 0.00085
Pb1 0.00047 -0.01343 -0.01473
Pb2 0.00051 0.00221 -0.00096

Se4 moved by 0.00214 -0.01485 0.00001; energy -160025.171304
O1 0.13617 -0.10223 0.00174
O2 0.00117 0.00063 0.00156
O3 0.00388 0.00931 -0.00426
O4 0.00003 -0.00474 -0.00150
O5 0.00158 0.00066 0.00599
O6 -0.00547 0.00552 -0.00105
O7 -0.00066 0.00200 0.00052
O8 -0.00286 -0.09159 -0.09718
O9 -0.00066 0.00010 -0.00394
O10 -0.00127 0.00193 0.00032
O11 -0.00211 -0.00024 -0.00380
O12 0.00016 0.00257 -0.00077
O13 -0.00351 0.00082 0.00164
O14 0.00260 -0.00471 0.00084
O15 -0.00155 0.00013 -0.00220
O16 0.00031 -0.00071 -0.00024
O17 0.00106 -0.00017 -0.00003
O18 -0.00208 -0.00089 -0.00218
O19 0.00174 -0.00072 -0.00176
O20 0.00032 0.00090 -0.00025
O21 -0.00232 -0.00060 -0.00129
O22 -0.00055 -0.00180 0.00083
O23 0.00376 -0.00062 -0.00191
O24 0.00228 0.00081 -0.00421
O25 -0.00305 0.00276 0.00210
O26 -0.00426 -0.00428 -0.00033
O27 0.00131 0.00460 -0.00050
O28 0.00045 -0.00233 0.00802
O29 0.00185 -0.00569 0.00258
O30 0.00135 0.00306 -0.00111
O31 -0.00081 0.00268 -0.00045
O32 -0.00143 0.00050 0.00481
O33 0.00101 0.00561 -0.00027
O34 -0.06610 -0.31003 0.10307
O35 -0.00033 0.00292 -0.00053
O36 -0.00187 0.00629 -0.00057
Se1 0.00049 -0.00228 0.00095
Se2 0.00578 -0.01539 0.01167
Se3 -0.00017 -0.00114 -0.00416
Se4 -0.08145 0.53178 -0.01579
Se5 -0.00417 -0.00242 0.00338
Se6 0.00098 0.00040 0.00156
Se7 -0.00419 0.00854 -0.01054
Se8 0.00378 -0.00086 0.00015
Se9 -0.00014 -0.00707 0.00165
Se10 -0.00267 -0.01053 0.00413
Se11 0.00760 0.00843 0.00065
Se12 0.00215 -0.00066 -0.00519
Sr1 0.01052 -0.02231 -0.00374
Sr2 0.00018 -0.00290 -0.00041
Sr3 0.00049 0.00557 0.00310
Sr4 -0.00756 -0.00367 -0.00472
Ba1 0.00111 0.00068 0.00222
Ba2 0.00703 -0.02601 -0.01783
Ba3 0.01273 -0.00150 0.01565
Ba4 -0.00108 -0.00091 0.00035
Ba5 -0.00220 -0.00397 -0.00199
Ba6 -0.00907 0.01311 -0.00130
Pb1 -0.00011 0.01300 0.01537
Pb2 -0.00021 -0.00235 0.00114

Se4 moved by -0.00063 -0.00456 0.01428; energy -160025.171173
O1 0.02024 -0.02420 0.05481
O2 0.00180 -0.00130 -0.00118
O3 0.00177 0.00551 0.00489
O4 0.00228 -0.00290 0.00579
O5 -0.00208 -0.00253 0.00087
O6 -0.00321 0.00050 0.00039
O7 0.00003 0.00163 0.00305
O8 0.00700 0.06552 0.28954
O9 -0.00052 0.00303 -0.00117
O10 0.00013 -0.00147 0.00021
O11 0.00114 0.00186 0.00093
O12 0.00025 0.00142 -0.00041
O13 0.00371 -0.00373 -0.00276
O14 0.00063 -0.00421 0.00112
O15 -0.00075 0.00262 -0.00649
O16 -0.00051 0.00008 -0.00206
O17 -0.00072 -0.00443 -0.00859
O18 -0.00087 0.00179 -0.00476
O19 -0.00244 0.00015 -0.01093
O20 0.00123 -0.00159 -0.00498
O21 -0.00097 0.00002 -0.00496
O22 0.00030 -0.00100 -0.00136
O23 0.00312 -0.00062 -0.00498
O24 0.00262 0.00632 -0.00825
O25 -0.00145 0.00069 0.00041
O26 0.00157 -0.00225 0.00521
O27 0.00176 0.00309 -0.00100
O28 -0.00116 -0.00564 0.00395
O29 -0.00294 0.00094 0.00831
O30 0.00194 0.00417 -0.00118
O31 -0.00135 0.00180 -0.00090
O32 0.00084 -0.00137 0.00090
O33 0.00026 0.00336 0.00222
O34 -0.05191 -0.20677 0.13085
O35 -0.00008 0.00064 -0.00064
O36 -0.00167 0.00291 0.00223
Se1 -0.00068 -0.00306 -0.00103
Se2 0.00266 -0.01180 0.00574
Se3 -0.00085 0.00016 0.00063
Se4 0.01010 0.17827 -0.51959
Se5 -0.00422 -0.00439 0.01054
Se6 -0.00024 -0.00218 0.00558
Se7 0.00011 0.01474 0.00865
Se8 -0.00196 0.00372 0.00285
Se9 0.00053 -0.00209 0.00037
Se10 -0.00304 -0.01047 0.00312
Se11 0.00029 0.00261 -0.01572
Se12 -0.00028 0.00091 -0.00041
Sr1 0.00253 -0.00365 -0.00581
Sr2 -0.00010 0.00136 0.00432
Sr3 -0.01350 -0.00808 0.02093
Sr4 0.00109 0.00270 -0.00405
Ba1 0.00056 -0.00107 0.00416
Ba2 0.00163 0.00894 -0.01441
Ba3 0.01425 -0.00804 0.01931
Ba4 0.00078 -0.00029 0.00397
Ba5 -0.00210 -0.00134 -0.00398
Ba6 -0.02103 0.00133 0.00779
Pb1 0.03392 -0.00131 0.01383
Pb2 -0.00046 -0.00101 0.00412

Se4 moved by 0.00063 0.00456 -0.01428; energy -160025.171173
O1 -0.02208 0.02354 -0.05320
O2 -0.00054 0.00003 0.00020
O3 -0.00373 -0.00177 -0.00535
O4 -0.00240 0.00658 -0.00758
O5 0.00089 0.00539 0.00278
O6 0.00202 -0.00192 0.00044
O7 -0.00071 -0.00053 -0.00130
O8 -0.00595 -0.07399 -0.31197
O9 -0.00046 -0.00157 0.00457
O10 -0.00015 0.00148 -0.00055
O11 0.00328 -0.00382 -0.00187
O12 0.00011 -0.00109 0.00076
O13 -0.00655 0.00558 0.00287
O14 -0.00027 0.00427 -0.00059
O15 0.00100 -0.00523 0.00686
O16 0.00025 0.00063 0.00258
O17 0.00158 0.00220 0.00293
O18 -0.00035 -0.00092 0.00541
O19 0.00188 0.00033 0.01250
O20 -0.00048 0.00149 0.00367
O21 0.00172 -0.00053 0.00677
O22 -0.00082 -0.00005 0.00205
O23 0.00169 -0.00186 0.00450
O24 -0.00225 -0.00448 0.00815
O25 -0.00228 0.00121 0.00126
O26 -0.00129 0.00154 -0.00547
O27 -0.00095 -0.00512 0.00206
O28 0.00088 0.00095 -0.00101
O29 0.00268 -0.00032 -0.00868
O30 -0.00307 -0.00307 0.00131
O31 0.00050 -0.00213 -0.00031
O32 0.00030 0.00070 -0.00184
O33 -0.00036 -0.00431 -0.00298
O34 0.04764 0.19061 -0.12470
O35 0.00283 -0.00182 -0.00157
O36 0.00246 -0.00443 -0.00120
Se1 -0.00232 0.00269 0.00030
Se2 0.00034 0.00958 -0.00732
Se3 0.00031 -0.00293 -0.00503
Se4 -0.00568 -0.15190 0.53466
Se5 -0.00086 0.00296 -0.01229
Se6 0.00101 0.00468 -0.00866
Se7 -0.00097 -0.00854 -0.00737
Se8 0.00468 -0.00434 -0.00099
Se9 -0.00232 0.00461 0.00070
Se10 0.00292 0.01252 -0.00250
Se11 -0.00012 -0.00640 0.01719
Se12 0.00273 0.00000 -0.00164
Sr1 -0.00251 0.00330 0.00552
Sr2 -0.00038 -0.00182 -0.00364
Sr3 0.01399 0.00780 -0.02066
Sr4 -0.00045 -0.00362 0.00580
Ba1 -0.00034 0.00266 -0.00466
Ba2 -0.00096 -0.00979 0.01551
Ba3 -0.01405 0.00914 -0.02066
Ba4 -0.00094 -0.00039 -0.00436
Ba5 0.00170 0.00145 0.00416
Ba6 0.02067 -0.00095 -0.00822
Pb1 -0.03426 0.00087 -0.01335
Pb2 0.00076 0.00085 -0.00400

Se5 moved by 0.01500 0.00000 0.00000; energy -160025.171125
O1 -0.00034 -0.00007 0.00181
O2 0.00430 -0.00015 -0.00081
O3 -0.00046 0.00174 0.00009
O4 -0.00147 0.00187 -0.00137
O5 -0.00033 0.00166 0.00395
O6 -0.00010 -0.00022 0.00111
O7 -0.00051 0.00087 0.00182
O8 0.00211 -0.00068 0.00172
O9 0.00116 0.00073 0.00137
O10 -0.00102 0.00189 -0.00072
O11 0.00137 -0.00047 0.00035
O12 -0.00050 0.00009 0.00072
O13 -0.00804 0.00446 -0.00368
O14 0.00101 -0.00088 -0.00023
O15 -0.00460 -0.00176 0.00098
O16 0.00298 -0.00537 0.00271
O17 0.00062 0.00246 -0.00272
O18 -0.01294 -0.00087 -0.00106
O19 0.05898 0.00917 0.01168
O20 -0.00255 0.00038 0.00094
O21 -0.00374 -0.00017 0.00130
O22 0.00007 0.00062 -0.00052
O23 0.38881 -0.08852 0.01612
O24 0.07751 0.06428 -0.02033
O25 -0.00140 -0.00014 0.00051
O26 -0.00132 -0.00015 0.00034
O27 0.00441 -0.00110 0.00267
O28 0.00047 -0.00047 0.00176
O29 -0.00172 -0.00078 0.00152
O30 0.00360 -0.00191 -0.00581
O31 -0.00598 0.00277 0.00441
O32 0.00068 -0.00015 -0.00106
O33 0.00227 0.00060 0.00124
O34 0.00005 -0.00169 0.00173
O35 -0.00179 0.00025 -0.00152
O36 -0.00035 -0.00043 0.00204
Se1 0.00002 -0.00061 -0.00182
Se2 0.00086 -0.00182 -0.00123
Se3 -0.00277 0.00044 -0.00599
Se4 0.00146 0.00173 -0.00276
Se5 -0.56150 0.02298 -0.00957
Se6 0.01843 -0.00365 -0.00289
Se7 -0.00192 0.00061 0.00059
Se8 0.00647 -0.00254 0.00017
Se9 0.00094 -0.00097 -0.00361
Se10 -0.01340 0.00352 0.00043
Se11 0.00108 -0.00268 -0.00022
Se12 0.00016 -0.00040 -0.00010
Sr1 -0.00029 -0.00106 -0.00101
Sr2 0.00250 -0.02165 -0.00068
Sr3 0.01186 0.00601 0.02364
Sr4 0.00062 -0.00016 0.00098
Ba1 -0.00153 -0.00667 -0.00157
Ba2 -0.00096 -0.00098 0.00033
Ba3 0.01796 0.01337 -0.01760
Ba4 0.00112 -0.00076 -0.00004
Ba5 0.00074 0.00011 0.00012
Ba6 0.00116 -0.00467 0.00597
Pb1 0.00405 0.00268 -0.01102
Pb2 0.01173 0.00930 0.00479

Se5 moved by -0.01500 0.00000 0.00000; energy -160025.171361
O1 -0.00300 0.00041 -0.00011
O2 -0.00304 -0.00105 -0.00019
O3 -0.00151 0.00189 -0.00043
O4 0.00134 0.00179 -0.00040
O5 -0.00087 0.00119 -0.00030
O6 -0.00107 -0.00117 -0.00025
O7 -0.00016 0.00024 -0.00005
O8 -0.00215 0.00147 -0.00066
O9 -0.00208 0.00078 0.00203
O10 0.00100 -0.00184 0.00037
O11 0.00299 -0.00149 -0.00123
O12 0.00084 0.00024 -0.00037
O13 0.00513 -0.00256 0.00371
O14 -0.00067 0.00090 0.00057
O15 0.00480 -0.00081 -0.00068
O16 -0.00324 0.00617 -0.00229
O17 0.00028 -0.00460 -0.00294
O18 0.01162 0.00165 0.00167
O19 -0.05919 -0.00937 -0.01146
O20 0.00328 -0.00047 -0.00225
O21 0.00437 -0.00032 0.00048
O22 -0.00063 -0.00165 0.00119
O23 -0.35235 0.07298 -0.01684
O24 -0.07744 -0.06281 0.02047
O25 -0.00233 0.00209 0.00116
O26 0.00158 -0.00058 -0.00057
O27 -0.00356 -0.00095 -0.00166
O28 -0.00072 -0.00410 0.00112
O29 0.00149 0.00135 -0.00188
O30 -0.00477 0.00301 0.00595
O31 0.00511 -0.00305 -0.00553
O32 0.00048 -0.00052 0.00007
O33 -0.00238 -0.00156 -0.00203
O34 -0.00178 0.00149 -0.00116
O35 0.00452 -0.00139 -0.00067
O36 0.00113 -0.00108 -0.00100
Se1 -0.00300 0.00024 0.00109
Se2 0.00208 -0.00068 -0.00029
Se3 0.00221 -0.00326 0.00165
Se4 0.00292 -0.00133 -0.00014
Se5 0.52443 -0.01032 0.00909
Se6 -0.01773 0.00615 -0.00015
Se7 0.00093 0.00537 0.00074
Se8 -0.00370 0.00188 0.00171
Se9 -0.00271 0.00343 0.00460
Se10 0.01325 -0.00142 0.00046
Se11 -0.00082 -0.00106 0.00172
Se12 0.00231 0.00127 -0.00191
Sr1 0.00030 0.00089 0.00069
Sr2 -0.00301 0.02090 0.00133
Sr3 -0.01147 -0.00624 -0.02248
Sr4 -0.00006 -0.00079 0.00074
Ba1 0.00188 0.00798 0.00097
Ba2 0.00163 0.00009 0.00070
Ba3 -0.01763 -0.01189 0.01567
Ba4 -0.00132 0.00009 -0.00035
Ba5 -0.00113 -0.00001 0.00005
Ba6 -0.00122 0.00501 -0.00627
Pb1 -0.00373 -0.00296 0.01129
Pb2 -0.01145 -0.00961 -0.00474

Se5 moved by -0.00214 0.01485 -0.00001; energy -160025.171311
O1 -0.00271 -0.00058 0.00263
O2 0.00525 -0.00698 0.00128
O3 -0.00122 0.00191 -0.00044
O4 0.00115 0.00102 0.00040
O5 -0.00062 0.00326 0.00798
O6 -0.00081 -0.00205 -0.00165
O7 -0.00026 -0.00044 0.00008
O8 -0.00139 0.00185 0.00217
O9 -0.00224 0.00017 -0.00218
O10 0.00017 -0.00263 0.00099
O11 0.00371 -0.00033 -0.00187
O12 0.00126 -0.00185 -0.00031
O13 0.00353 -0.00120 0.00373
O14 -0.00141 -0.00211 0.00105
O15 0.00156 0.00410 0.00096
O16 -0.00607 -0.00686 0.00459
O17 -0.00051 -0.00728 -0.00306
O18 0.00336 0.00464 0.00067
O19 0.00969 0.09454 0.09638
O20 0.00105 -0.00146 0.00023
O21 -0.00087 0.00555 -0.00150
O22 0.00209 -0.00758 0.00148
O23 -0.13871 0.09888 -0.00590
O24 0.06139 0.30820 -0.10503
O25 0.00033 -0.00292 0.00033
O26 0.00280 0.00199 0.00096
O27 -0.00030 -0.00146 -0.00576
O28 -0.00107 -0.00766 0.00254
O29 0.00278 0.00081 0.00093
O30 -0.00291 0.00539 -0.00067
O31 0.00109 -0.00106 -0.00637
O32 0.00090 -0.00339 -0.00102
O33 -0.00087 -0.00157 -0.00343
O34 -0.00293 0.00046 0.00385
O35 0.00207 -0.00233 -0.00326
O36 0.00076 0.00100 -0.00039
Se1 -0.00323 0.00083 0.00056
Se2 0.00117 -0.00052 0.00143
Se3 -0.00449 0.01188 -0.01564
Se4 0.00323 0.00184 -0.00448
Se5 0.08451 -0.52996 0.01493
Se6 -0.00635 -0.00798 -0.00160
Se7 0.00206 0.01408 -0.00301
Se8 -0.00159 0.00178 -0.00096
Se9 -0.00135 0.00215 0.00549
Se10 0.00398 -0.00402 0.01100
Se11 -0.00161 -0.00148 -0.00123
Se12 0.00003 0.00874 -0.00193
Sr1 -0.00055 0.00290 0.00086
Sr2 -0.01122 0.02404 0.00358
Sr3 -0.00097 -0.01048 -0.00904
Sr4 0.00069 0.00147 0.00053
Ba1 -0.00653 0.02674 0.01782
Ba2 -0.00052 -0.00059 -0.00191
Ba3 0.00790 -0.01336 0.00171
Ba4 0.00196 0.00375 0.00157
Ba5 0.00078 0.00014 -0.00008
Ba6 -0.01240 0.00212 -0.01572
Pb1 -0.00354 -0.00953 -0.00025
Pb2 0.00799 0.00345 0.00599

Se5 moved by 0.00214 -0.01485 0.00001; energy -160025.171415
O1 -0.00065 0.00094 -0.00090
O2 -0.00407 0.00574 -0.00230
O3 -0.00077 0.00176 0.00009
O4 -0.00124 0.00261 -0.00211
O5 -0.00058 -0.00046 -0.00447
O6 -0.00042 0.00067 0.00246
O7 -0.00039 0.00156 0.00169
O8 0.00133 -0.00109 -0.00106
O9 0.00124 0.00139 0.00554
O10 -0.00018 0.00261 -0.00132
O11 0.00069 -0.00159 0.00100
O12 -0.00087 0.00224 0.00064
O13 -0.00635 0.00296 -0.00362
O14 0.00166 0.00218 -0.00070
O15 -0.00130 -0.00674 -0.00058
O16 0.00585 0.00755 -0.00412
O17 0.00136 0.00507 -0.00255
O18 -0.00460 -0.00370 -0.00003
O19 -0.00988 -0.09442 -0.09278
O20 -0.00028 0.00134 -0.00157
O21 0.00148 -0.00606 0.00323
O22 -0.00257 0.00654 -0.00078
O23 0.15125 -0.10244 0.00503
O24 -0.05578 -0.28385 0.09191
O25 -0.00402 0.00482 0.00136
O26 -0.00250 -0.00273 -0.00118
O27 0.00112 -0.00059 0.00687
O28 0.00078 0.00302 0.00036
O29 -0.00296 -0.00021 -0.00133
O30 0.00181 -0.00432 0.00079
O31 -0.00191 0.00068 0.00513
O32 0.00027 0.00272 0.00006
O33 0.00078 0.00060 0.00266
O34 0.00115 -0.00066 -0.00327
O35 0.00071 0.00116 0.00106
O36 0.00002 -0.00254 0.00140
Se1 0.00021 -0.00127 -0.00130
Se2 0.00181 -0.00201 -0.00293
Se3 0.00400 -0.01498 0.01163
Se4 0.00117 -0.00146 0.00152
Se5 -0.10287 0.50753 -0.00542
Se6 0.00733 0.01039 -0.00152
Se7 -0.00292 -0.00801 0.00423
Se8 0.00425 -0.00233 0.00283
Se9 -0.00044 0.00037 -0.00442
Se10 -0.00416 0.00616 -0.01037
Se11 0.00184 -0.00222 0.00274
Se12 0.00240 -0.00784 -0.00012
Sr1 0.00056 -0.00308 -0.00120
Sr2 0.01100 -0.02458 -0.00294
Sr3 0.00108 0.01014 0.00939
Sr4 -0.00012 -0.00243 0.00116
Ba1 0.00663 -0.02482 -0.01796
Ba2 0.00126 -0.00026 0.00297
Ba3 -0.00782 0.01447 -0.00301
Ba4 -0.00214 -0.00450 -0.00195
Ba5 -0.00121 -0.00004 0.00028
Ba6 0.01212 -0.00183 0.01531
Pb1 0.00373 0.00936 0.00041
Pb2 -0.00788 -0.00352 -0.00597

Se5 moved by -0.00063 -0.00456 0.01428; energy -160025.171332
O1 -0.00288 0.00020 -0.00558
O2 -0.00206 0.00014 -0.00029
O3 -0.00136 0.00115 -0.00213
O4 0.00119 0.00356 -0.00476
O5 -0.00105 0.00429 0.00004
O6 0.00056 -0.00151 -0.00013
O7 0.00046 -0.00114 -0.00261
O8 -0.00202 0.00105 -0.01051
O9 -0.00221 -0.00337 0.00112
O10 0.00019 0.00098 -0.00023
O11 0.00820 -0.00643 -0.00298
O12 0.00054 -0.00141 0.00101
O13 -0.00253 0.00243 0.00149
O14 0.00211 0.00328 -0.00102
O15 0.00185 -0.00591 0.00597
O16 0.00267 0.00253 0.00542
O17 0.00073 0.00258 -0.00048
O18 0.00154 -0.00063 0.00466
O19 0.02471 0.07719 0.28709
O20 0.00042 0.00073 0.00247
O21 -0.00248 -0.00009 0.00855
O22 -0.00225 0.00326 0.00190
O23 0.01880 -0.02467 0.05273
O24 -0.04740 -0.18835 0.12417
O25 -0.00298 0.00212 0.00137
O26 0.00362 0.00225 -0.00783
O27 -0.00051 -0.00424 0.00225
O28 0.00115 0.00172 -0.00055
O29 -0.00128 0.00005 -0.00616
O30 -0.00078 -0.00411 0.00029
O31 0.00008 -0.00127 0.00030
O32 -0.00006 0.00154 -0.00108
O33 -0.00115 -0.00355 -0.00609
O34 0.00153 0.00575 -0.00819
O35 0.00200 -0.00065 -0.00144
O36 0.00109 -0.00110 -0.00138
Se1 -0.00620 0.00393 0.00057
Se2 0.00107 0.00054 0.00148
Se3 0.00137 -0.01067 0.00302
Se4 0.00154 -0.00451 0.00971
Se5 0.00616 0.15228 -0.50980
Se6 0.00080 0.00495 -0.01648
Se7 -0.00324 -0.00828 0.00398
Se8 0.00106 -0.00266 -0.00087
Se9 -0.00250 0.00168 0.00140
Se10 0.00016 0.01167 0.00825
Se11 -0.00207 -0.00246 0.00731
Se12 0.00242 -0.00283 -0.00092
Sr1 0.00026 0.00184 0.00412
Sr2 0.00257 -0.00307 -0.00508
Sr3 0.02247 0.00158 0.00766
Sr4 -0.00015 -0.00089 0.00418
Ba1 0.00150 0.00977 -0.01574
Ba2 0.00101 -0.00242 0.00450
Ba3 -0.02087 0.00152 0.00828
Ba4 -0.00198 -0.00183 -0.00435
Ba5 0.00057 -0.00028 0.00414
Ba6 0.01402 -0.00835 0.02086
Pb1 -0.02095 -0.01350 0.03211
Pb2 0.00052 0.00363 -0.00573

Se5 moved by 0.00063 0.00456 -0.01428; energy -160025.171383
O1 -0.00048 0.00013 0.00725
O2 0.00330 -0.00140 -0.00067
O3 -0.00063 0.00246 0.00178
O4 -0.00128 0.00008 0.00301
O5 -0.00014 -0.00139 0.00362
O6 -0.00175 0.00011 0.00097
O7 -0.00111 0.00225 0.00438
O8 0.00193 -0.00024 0.01145
O9 0.00121 0.00486 0.00229
O10 -0.00021 -0.00098 -0.00008
O11 -0.00375 0.00442 0.00210
O12 -0.00018 0.00172 -0.00064
O13 -0.00028 -0.00063 -0.00133
O14 -0.00181 -0.00324 0.00134
O15 -0.00160 0.00327 -0.00556
O16 -0.00296 -0.00200 -0.00479
O17 0.00014 -0.00479 -0.00519
O18 -0.00269 0.00153 -0.00401
O19 -0.02571 -0.06780 -0.26415
O20 0.00036 -0.00082 -0.00378
O21 0.00331 -0.00045 -0.00678
O22 0.00173 -0.00429 -0.00124
O23 -0.01572 0.02319 -0.05310
O24 0.05011 0.20619 -0.12994
O25 -0.00073 -0.00020 0.00030
O26 -0.00326 -0.00294 0.00756
O27 0.00133 0.00229 -0.00128
O28 -0.00143 -0.00633 0.00340
O29 0.00110 0.00053 0.00575
O30 -0.00039 0.00520 -0.00037
O31 -0.00089 0.00091 -0.00159
O32 0.00123 -0.00224 0.00006
O33 0.00107 0.00262 0.00532
O34 -0.00330 -0.00594 0.00876
O35 0.00076 -0.00052 -0.00077
O36 -0.00030 -0.00040 0.00238
Se1 0.00314 -0.00429 -0.00133
Se2 0.00189 -0.00301 -0.00299
Se3 -0.00194 0.00767 -0.00737
Se4 0.00286 0.00494 -0.01254
Se5 -0.01153 -0.17940 0.49211
Se6 0.00002 -0.00241 0.01347
Se7 0.00230 0.01432 -0.00264
Se8 0.00161 0.00208 0.00271
Se9 0.00071 0.00081 -0.00029
Se10 -0.00036 -0.00978 -0.00755
Se11 0.00227 -0.00125 -0.00578
Se12 0.00003 0.00372 -0.00107
Sr1 -0.00025 -0.00199 -0.00441
Sr2 -0.00306 0.00281 0.00575
Sr3 -0.02189 -0.00187 -0.00720
Sr4 0.00072 -0.00005 -0.00244
Ba1 -0.00124 -0.00823 0.01513
Ba2 -0.00029 0.00152 -0.00350
Ba3 0.02113 -0.00034 -0.00963
Ba4 0.00179 0.00112 0.00395
Ba5 -0.00100 0.00037 -0.00397
Ba6 -0.01434 0.00880 -0.02129
Pb1 0.02074 0.01306 -0.03143
Pb2 -0.00030 -0.00380 0.00585

Se6 moved by 0.01500 0.00000 0.00000; energy -160025.171368
O1 -0.00283 0.00060 0.00167
O2 0.00048 -0.00087 -0.00077
O3 -0.00134 0.00151 0.00144
O4 0.00108 0.00045 -0.00006
O5 -0.00074 0.00175 0.00125
O6 -0.00358 0.00030 0.00096
O7 0.00179 0.00152 0.00236
O8 -0.00095 -0.00045 0.00183
O9 -0.00500 0.00391 0.00741
O10 0.00079 0.00326 0.00037
O11 0.00607 -0.00239 -0.00575
O12 0.00414 -0.00067 0.00040
O13 -0.00009 0.00053 -0.00048
O14 -0.00465 0.00279 -0.00295
O15 0.07405 0.05734 -0.02196
O16 0.00010 0.00208 -0.00098
O17 -0.00218 -0.00067 -0.00254
O18 0.34996 -0.06154 0.01028
O19 -0.00384 0.00098 0.00019
O20 0.00100 0.00380 -0.00103
O21 0.05955 0.00843 0.00866
O22 0.00231 -0.00637 0.00266
O23 -0.00958 -0.00217 -0.00168
O24 -0.00505 0.00044 0.00029
O25 0.00036 0.00277 0.00035
O26 0.00145 -0.00061 0.00011
O27 -0.00035 -0.00124 0.00104
O28 -0.00115 -0.00081 0.00079
O29 0.00163 -0.00013 -0.00003
O30 -0.00155 0.00112 0.00093
O31 0.00142 -0.00031 -0.00062
O32 0.00054 -0.00061 0.00146
O33 -0.00029 -0.00016 0.00054
O34 -0.00249 0.00002 -0.00015
O35 0.00228 -0.00015 0.00013
O36 0.00135 -0.00129 0.00072
Se1 -0.01370 0.00151 0.00087
Se2 0.00310 -0.00323 -0.00575
Se3 -0.00067 -0.00259 -0.00114
Se4 0.00290 -0.00029 -0.00223
Se5 0.01556 -0.00499 -0.00100
Se6 -0.52127 -0.00014 -0.00406
Se7 0.00427 0.00134 0.00081
Se8 -0.00108 -0.00487 0.00106
Se9 -0.00170 0.00102 -0.00018
Se10 0.00147 0.00058 -0.00113
Se11 -0.00102 -0.00056 0.00027
Se12 0.00066 0.00262 -0.00342
Sr1 0.00107 0.00003 -0.00020
Sr2 0.00092 -0.00076 0.00042
Sr3 0.01666 0.01234 -0.01506
Sr4 -0.00103 -0.00109 0.00052
Ba1 0.01386 0.01211 0.00542
Ba2 0.00068 -0.00032 0.00081
Ba3 0.01134 0.00683 0.02274
Ba4 0.00124 -0.02118 -0.00077
Ba5 -0.00059 -0.00071 -0.00075
Ba6 0.00365 0.00390 -0.00975
Pb1 0.00054 -0.00584 0.00654
Pb2 -0.00156 -0.00890 -0.00086

Se6 moved by -0.01500 0.00000 0.00000; energy -160025.171196
O1 -0.00049 -0.00025 0.00004
O2 0.00079 -0.00040 -0.00021
O3 -0.00066 0.00212 -0.00182
O4 -0.00121 0.00320 -0.00168
O5 -0.00044 0.00111 0.00239
O6 0.00240 -0.00172 -0.00014
O7 -0.00241 -0.00039 -0.00055
O8 0.00092 0.00128 -0.00083
O9 0.00405 -0.00248 -0.00412
O10 -0.00085 -0.00336 -0.00068
O11 -0.00157 0.00042 0.00485
O12 -0.00377 0.00107 0.00001
O13 -0.00281 0.00133 0.00058
O14 0.00498 -0.00281 0.00333
O15 -0.07349 -0.05901 0.02174
O16 -0.00032 -0.00135 0.00150
O17 0.00306 -0.00156 -0.00312
O18 -0.38285 0.07441 -0.00906
O19 0.00335 -0.00054 0.00126
O20 -0.00028 -0.00398 -0.00027
O21 -0.05938 -0.00831 -0.00542
O22 -0.00280 0.00530 -0.00195
O23 0.01451 -0.00024 0.00121
O24 0.00546 0.00134 -0.00034
O25 -0.00405 -0.00097 0.00132
O26 -0.00114 -0.00008 -0.00037
O27 0.00121 -0.00074 0.00000
O28 0.00086 -0.00388 0.00211
O29 -0.00186 0.00071 -0.00036
O30 0.00052 -0.00002 -0.00081
O31 -0.00232 -0.00002 -0.00059
O32 0.00064 -0.00007 -0.00248
O33 0.00022 -0.00079 -0.00130
O34 0.00076 -0.00021 0.00073
O35 0.00043 -0.00102 -0.00237
O36 -0.00060 -0.00022 0.00029
Se1 0.01059 -0.00199 -0.00188
Se2 -0.00013 0.00078 0.00434
Se3 0.00011 -0.00017 -0.00325
Se4 0.00147 0.00071 -0.00066
Se5 -0.02060 0.00361 -0.00067
Se6 0.55409 -0.01115 -0.00039
Se7 -0.00520 0.00481 0.00048
Se8 0.00392 0.00444 0.00076
Se9 -0.00003 0.00148 0.00125
Se10 -0.00170 0.00139 0.00176
Se11 0.00125 -0.00317 0.00124
Se12 0.00177 -0.00168 0.00140
Sr1 -0.00110 -0.00019 -0.00011
Sr2 -0.00137 0.00025 0.00027
Sr3 -0.01664 -0.01294 0.01613
Sr4 0.00164 0.00016 0.00119
Ba1 -0.01354 -0.01032 -0.00582
Ba2 0.00004 -0.00055 0.00019
Ba3 -0.01129 -0.00569 -0.02476
Ba4 -0.00133 0.02070 0.00042
Ba5 0.00017 0.00081 0.00093
Ba6 -0.00403 -0.00361 0.00942
Pb1 -0.00068 0.00540 -0.00621
Pb2 0.00176 0.00905 0.00106

Se6 moved by -0.00214 0.01485 -0.00001; energy -160025.171376
O1 0.00073 0.00289 0.00576
O2 0.00229 -0.00373 -0.00087
O3 -0.00062 0.00361 -0.00174
O4 -0.00208 0.00261 0.00306
O5 -0.00053 -0.00180 0.00076
O6 0.00062 -0.00212 -0.00132
O7 -0.00119 -0.00038 -0.00201
O8 0.00601 0.00073 0.00249
O9 0.00168 -0.00089 -0.00438
O10 -0.00054 -0.00514 0.00019
O11 -0.00123 0.00458 -0.00142
O12 -0.00043 0.00074 -0.00532
O13 -0.00280 -0.00193 0.00116
O14 0.00370 -0.00157 0.00334
O15 0.05758 0.29381 -0.11563
O16 0.00146 -0.00464 0.00051
O17 0.00147 -0.00234 -0.00163
O18 -0.13794 0.09090 -0.00226
O19 -0.00091 0.00539 -0.00254
O20 0.00001 -0.00593 -0.00082
O21 0.00539 0.10303 0.11545
O22 -0.00458 -0.00902 0.00494
O23 0.00670 0.00279 0.00031
O24 0.00138 0.00663 0.00081
O25 0.00272 -0.00637 0.00214
O26 -0.00160 -0.00130 0.00130
O27 0.00112 -0.00302 0.00055
O28 0.00007 -0.00436 0.00274
O29 -0.00093 0.00143 0.00262
O30 0.00163 0.00074 -0.00154
O31 -0.00180 -0.00011 -0.00308
O32 0.00059 0.00019 0.00365
O33 0.00006 -0.00137 -0.00100
O34 0.00001 -0.00144 0.00201
O35 0.00010 -0.00197 -0.00411
O36 0.00014 -0.00020 0.00063
Se1 0.00340 -0.00590 0.01031
Se2 0.00061 -0.00033 0.00462
Se3 -0.00141 0.00474 -0.00257
Se4 0.00035 0.00082 -0.00480
Se5 -0.01008 -0.00990 -0.00034
Se6 0.08815 -0.51586 0.00728
Se7 -0.00302 0.00478 -0.00152
Se8 0.00353 0.01405 -0.00414
Se9 -0.00033 0.00115 0.00221
Se10 -0.00231 0.00211 0.00094
Se11 0.00130 -0.00046 -0.00256
Se12 -0.00258 0.01164 -0.00992
Sr1 0.00088 -0.00049 -0.00017
Sr2 0.00115 0.00259 0.00174
Sr3 0.00645 -0.01398 0.00490
Sr4 -0.00035 -0.00081 -0.00071
Ba1 0.00931 0.00708 0.00516
Ba2 0.00035 0.00187 0.00010
Ba3 -0.00079 -0.00863 -0.01099
Ba4 -0.00944 0.02462 0.00200
Ba5 -0.00052 0.00291 0.00121
Ba6 -0.00002 -0.00452 -0.00391
Pb1 -0.01868 0.00034 -0.01958
Pb2 -0.00423 0.02171 0.01597

Se6 moved by 0.00214 -0.01485 0.00001; energy -160025.171247
O1 -0.00410 -0.00252 -0.00408
O2 -0.00105 0.00247 -0.00012
O3 -0.00137 0.00003 0.00140
O4 0.00199 0.00106 -0.00482
O5 -0.00067 0.00466 0.00287
O6 -0.00184 0.00073 0.00216
O7 0.00055 0.00151 0.00378
O8 -0.00610 0.00007 -0.00145
O9 -0.00266 0.00245 0.00783
O10 0.00053 0.00515 -0.00054
O11 0.00566 -0.00652 0.00054
O12 0.00081 -0.00036 0.00564
O13 0.00002 0.00373 -0.00107
O14 -0.00343 0.00166 -0.00300
O15 -0.06197 -0.31803 0.13109
O16 -0.00176 0.00534 0.00000
O17 -0.00061 0.00015 -0.00402
O18 0.12996 -0.08933 0.00333
O19 0.00045 -0.00497 0.00410
O20 0.00075 0.00584 -0.00053
O21 -0.00506 -0.10335 -0.11663
O22 0.00404 0.00800 -0.00425
O23 -0.00182 -0.00535 -0.00080
O24 -0.00104 -0.00478 -0.00090
O25 -0.00639 0.00827 -0.00045
O26 0.00193 0.00058 -0.00158
O27 -0.00031 0.00098 0.00050
O28 -0.00036 -0.00028 0.00015
O29 0.00074 -0.00081 -0.00308
O30 -0.00272 0.00031 0.00165
O31 0.00097 -0.00026 0.00189
O32 0.00058 -0.00085 -0.00456
O33 -0.00015 0.00041 0.00023
O34 -0.00178 0.00128 -0.00148
O35 0.00269 0.00080 0.00194
O36 0.00064 -0.00137 0.00037
Se1 -0.00646 0.00539 -0.01104
Se2 0.00237 -0.00217 -0.00615
Se3 0.00088 -0.00753 -0.00179
Se4 0.00404 -0.00046 0.00191
Se5 0.00479 0.00863 -0.00132
Se6 -0.07567 0.53895 -0.02303
Se7 0.00218 0.00129 0.00282
Se8 -0.00087 -0.01468 0.00608
Se9 -0.00145 0.00141 -0.00116
Se10 0.00211 -0.00009 -0.00029
Se11 -0.00108 -0.00326 0.00414
Se12 0.00501 -0.01055 0.00771
Sr1 -0.00086 0.00033 -0.00016
Sr2 -0.00164 -0.00301 -0.00106
Sr3 -0.00622 0.01378 -0.00446
Sr4 0.00090 -0.00016 0.00240
Ba1 -0.00891 -0.00558 -0.00561
Ba2 0.00035 -0.00274 0.00094
Ba3 0.00108 0.00988 0.00979
Ba4 0.00906 -0.02525 -0.00236
Ba5 0.00009 -0.00279 -0.00100
Ba6 -0.00027 0.00472 0.00367
Pb1 0.01883 -0.00071 0.02000
Pb2 0.00461 -0.02208 -0.01616

Se6 moved by -0.00063 -0.00456 0.01428; energy -160025.171009
O1 -0.00271 -0.00006 -0.00726
O2 -0.00036 0.00028 0.00029
O3 -0.00063 0.00131 -0.00132
O4 0.00194 0.00690 -0.00926
O5 -0.00122 0.00455 0.00306
O6 -0.00043 -0.00087 0.00001
O7 -0.00151 -0.00248 -0.00483
O8 -0.00469 0.00071 -0.00499
O9 -0.00034 -0.00009 0.00328
O10 0.00160 0.00489 -0.00109
O11 0.00268 -0.00518 -0.00006
O12 -0.00117 -0.00354 0.00253
O13 0.00075 0.00552 -0.00063
O14 -0.00135 0.00190 0.00045
O15 -0.05353 -0.23627 0.16030
O16 -0.00115 0.00266 0.00417
O17 0.00073 -0.00027 -0.00099
O18 0.01386 -0.02164 0.05381
O19 -0.00310 0.00099 0.00907
O20 -0.00096 0.00397 0.00521
O21 0.01234 0.07270 0.28273
O22 0.00247 0.00351 0.00384
O23 0.00420 -0.00219 0.00404
O24 0.00154 -0.00268 0.00530
O25 -0.00226 -0.00216 0.00037
O26 0.00105 0.00075 -0.00533
O27 0.00120 -0.00152 0.00057
O28 -0.00016 -0.00173 0.00061
O29 -0.00187 0.00074 -0.01134
O30 0.00329 -0.00377 -0.00199
O31 -0.00188 -0.00425 -0.00236
O32 0.00073 0.00106 -0.00373
O33 0.00039 -0.00213 -0.00420
O34 -0.00016 0.00349 -0.00482
O35 0.00259 -0.00099 -0.00194
O36 -0.00002 -0.00132 -0.00226
Se1 -0.00019 0.01200 0.00736
Se2 0.00020 -0.00064 -0.00028
Se3 0.00111 -0.00339 -0.00417
Se4 0.00257 -0.00294 0.00581
Se5 -0.00314 0.00226 -0.01612
Se6 0.01941 0.19170 -0.53853
Se7 0.00009 0.00129 -0.00003
Se8 -0.00271 -0.01792 0.00317
Se9 -0.00150 0.00310 0.00346
Se10 -0.00329 0.00341 0.00243
Se11 -0.00053 -0.00535 0.01214
Se12 0.00028 -0.00575 0.00398
Sr1 0.00082 0.00098 0.00387
Sr2 -0.00155 -0.00089 -0.00362
Sr3 -0.01978 0.00190 0.00548
Sr4 0.00070 -0.00121 0.00535
Ba1 0.00053 0.00289 -0.00493
Ba2 0.00007 -0.00193 0.00356
Ba3 0.02456 0.00116 0.01131
Ba4 0.00253 -0.00412 -0.00598
Ba5 -0.00021 0.00103 0.00438
Ba6 -0.01408 -0.00950 0.02084
Pb1 0.02131 -0.00873 0.02514
Pb2 0.00093 0.01784 -0.01589

Se6 moved by 0.00063 0.00456 -0.01428; energy -160025.171048
O1 -0.00065 0.00039 0.00897
O2 0.00163 -0.00156 -0.00126
O3 -0.00136 0.00230 0.00099
O4 -0.00202 -0.00323 0.00748
O5 0.00002 -0.00166 0.00061
O6 -0.00080 -0.00053 0.00083
O7 0.00085 0.00357 0.00660
O8 0.00459 0.00010 0.00603
O9 -0.00067 0.00162 0.00018
O10 -0.00164 -0.00493 0.00079
O11 0.00182 0.00322 -0.00064
O12 0.00153 0.00382 -0.00213
O13 -0.00360 -0.00367 0.00074
O14 0.00161 -0.00187 -0.00015
O15 0.05131 0.21433 -0.15123
O16 0.00090 -0.00197 -0.00363
O17 0.00011 -0.00195 -0.00469
O18 -0.01333 0.02150 -0.05324
O19 0.00244 -0.00051 -0.00756
O20 0.00170 -0.00408 -0.00651
O21 -0.01043 -0.08329 -0.30282
O22 -0.00296 -0.00445 -0.00326
O23 0.00059 -0.00033 -0.00454
O24 -0.00120 0.00453 -0.00542
O25 -0.00142 0.00401 0.00128
O26 -0.00073 -0.00144 0.00510
O27 -0.00036 -0.00046 0.00046
O28 -0.00014 -0.00293 0.00227
O29 0.00171 -0.00015 0.01102
O30 -0.00438 0.00491 0.00210
O31 0.00103 0.00393 0.00112
O32 0.00045 -0.00178 0.00270
O33 -0.00048 0.00118 0.00343
O34 -0.00161 -0.00366 0.00539
O35 0.00014 -0.00017 -0.00029
O36 0.00081 -0.00018 0.00327
Se1 -0.00281 -0.01227 -0.00814
Se2 0.00278 -0.00183 -0.00128
Se3 -0.00166 0.00063 -0.00026
Se4 0.00183 0.00333 -0.00871
Se5 -0.00199 -0.00369 0.01436
Se6 -0.01888 -0.15888 0.54870
Se7 -0.00094 0.00482 0.00136
Se8 0.00548 0.01735 -0.00134
Se9 -0.00026 -0.00063 -0.00239
Se10 0.00311 -0.00145 -0.00176
Se11 0.00077 0.00157 -0.01065
Se12 0.00214 0.00682 -0.00602
Sr1 -0.00081 -0.00113 -0.00418
Sr2 0.00109 0.00044 0.00432
Sr3 0.01985 -0.00217 -0.00502
Sr4 -0.00014 0.00029 -0.00361
Ba1 -0.00029 -0.00135 0.00442
Ba2 0.00064 0.00103 -0.00256
Ba3 -0.02473 0.00001 -0.01270
Ba4 -0.00268 0.00324 0.00561
Ba5 -0.00022 -0.00095 -0.00422
Ba6 0.01404 0.00989 -0.02138
Pb1 -0.02110 0.00816 -0.02466
Pb2 -0.00067 -0.01788 0.01612

Se7 moved by 0.01500 0.00000 0.00000; energy -160025.171155
O1 0.00242 -0.00219 -0.00540
O2 -0.00055 -0.00012 0.00057
O3 0.00030 0.00050 0.00030
O4 -0.00053 0.00161 0.00080
O5 -0.00079 0.00175 0.00274
O6 0.00066 -0.00100 0.00071
O7 -0.00191 -0.00028 0.00196
O8 0.00246 0.00141 0.00215
O9 0.00112 0.00039 0.00147
O10 0.00092 -0.00046 -0.00011
O11 0.00075 -0.00069 -0.00028
O12 -0.00149 0.00047 -0.00041
O13 -0.00081 0.00140 0.00078
O14 0.39216 -0.07105 0.00668
O15 -0.00094 0.00037 -0.00065
O16 -0.00088 0.00036 0.00066
O17 0.06055 0.00602 0.00435
O18 -0.00569 0.00344 -0.00290
O19 -0.00020 -0.00018 0.00256
O20 0.00203 -0.00011 -0.00081
O21 -0.00228 0.00027 0.00127
O22 -0.00554 -0.00123 0.00103
O23 0.00530 -0.00078 -0.00079
O24 0.00279 -0.00507 0.00241
O25 -0.01431 0.00034 -0.00040
O26 -0.00300 0.00065 0.00044
O27 0.00059 0.00124 -0.00069
O28 0.06992 0.04587 -0.01555
O29 -0.00481 0.00351 0.00551
O30 -0.00072 0.00036 -0.00017
O31 -0.00003 0.00369 -0.00014
O32 -0.00407 0.00020 0.00042
O33 -0.00013 -0.00008 -0.00094
O34 0.00311 -0.00083 0.00070
O35 0.00278 -0.00119 -0.00143
O36 0.00153 0.00293 0.00107
Se1 -0.00050 -0.00085 -0.00084
Se2 0.00044 -0.00009 -0.00094
Se3 0.00136 -0.00205 -0.00367
Se4 -0.01118 0.00209 -0.00074
Se5 -0.00398 0.00160 -0.00308
Se6 0.00514 -0.00072 -0.00139
Se7 -0.55979 0.02350 -0.00218
Se8 0.00072 -0.00072 0.00033
Se9 -0.00429 -0.00367 0.00006
Se10 -0.00034 -0.00048 0.00135
Se11 0.00190 -0.00400 -0.00426
Se12 0.02054 -0.00444 -0.00302
Sr1 0.00225 -0.00516 0.00742
Sr2 -0.00156 -0.00781 -0.00161
Sr3 -0.00099 -0.00067 0.00016
Sr4 0.01702 0.01133 -0.01427
Ba1 0.00342 0.00454 -0.00948
Ba2 -0.00005 -0.00137 -0.00020
Ba3 0.00144 -0.01973 -0.00140
Ba4 0.01139 0.00578 0.02333
Ba5 0.00013 0.00007 0.00046
Ba6 0.01334 0.01182 0.00528
Pb1 0.00137 0.00026 0.00066
Pb2 0.00150 -0.00073 0.00009

Se7 moved by -0.01500 0.00000 0.00000; energy -160025.171333
O1 -0.00584 0.00253 0.00711
O2 0.00173 -0.00113 -0.00155
O3 -0.00225 0.00313 -0.00067
O4 0.00044 0.00204 -0.00251
O5 -0.00043 0.00111 0.00091
O6 -0.00185 -0.00040 0.00012
O7 0.00123 0.00137 -0.00016
O8 -0.00257 -0.00062 -0.00118
O9 -0.00206 0.00112 0.00193
O10 -0.00091 0.00046 -0.00021
O11 0.00365 -0.00128 -0.00060
O12 0.00183 -0.00013 0.00075
O13 -0.00199 0.00043 -0.00066
O14 -0.35927 0.05921 -0.00717
O15 0.00120 -0.00295 0.00100
O16 0.00060 0.00033 -0.00015
O17 -0.05907 -0.00895 -0.01135
O18 0.00444 -0.00251 0.00350
O19 -0.00043 0.00062 -0.00107
O20 -0.00122 0.00001 -0.00051
O21 0.00304 -0.00078 0.00052
O22 0.00497 0.00023 -0.00040
O23 -0.00049 -0.00168 0.00028
O24 -0.00246 0.00691 -0.00254
O25 0.01049 0.00144 0.00202
O26 0.00329 -0.00134 -0.00067
O27 0.00019 -0.00324 0.00173
O28 -0.07033 -0.05175 0.01916
O29 0.00460 -0.00286 -0.00580
O30 -0.00040 0.00077 0.00029
O31 -0.00077 -0.00395 -0.00107
O32 0.00510 -0.00087 -0.00145
O33 0.00004 -0.00086 0.00019
O34 -0.00486 0.00058 -0.00018
O35 0.00005 -0.00001 -0.00077
O36 -0.00069 -0.00434 -0.00006
Se1 -0.00252 0.00045 0.00008
Se2 0.00251 -0.00239 -0.00056
Se3 -0.00186 -0.00073 -0.00070
Se4 0.01563 -0.00159 -0.00187
Se5 -0.00113 -0.00301 0.00139
Se6 -0.00433 0.00317 -0.00165
Se7 0.52583 -0.00338 0.00488
Se8 0.00195 0.00011 0.00152
Se9 0.00236 0.00599 0.00104
Se10 0.00016 0.00243 -0.00071
Se11 -0.00167 0.00024 0.00568
Se12 -0.01820 0.00536 0.00105
Sr1 -0.00208 0.00501 -0.00770
Sr2 0.00119 0.00713 0.00222
Sr3 0.00124 0.00032 0.00039
Sr4 -0.01620 -0.01205 0.01551
Ba1 -0.00302 -0.00291 0.00895
Ba2 0.00075 0.00049 0.00121
Ba3 -0.00141 0.02076 -0.00007
Ba4 -0.01151 -0.00639 -0.02316
Ba5 -0.00056 0.00003 -0.00028
Ba6 -0.01363 -0.01171 -0.00573
Pb1 -0.00128 -0.00066 -0.00031
Pb2 -0.00125 0.00066 0.00004

Se7 moved by -0.00214 0.01485 -0.00001; energy -160025.171125
O1 -0.00385 0.00564 0.00050
O2 0.00249 -0.00090 -0.00204
O3 -0.00387 0.00214 0.00484
O4 0.00015 0.00323 -0.00216
O5 -0.00040 0.00050 0.00100
O6 -0.00160 -0.00153 0.00196
O7 0.00199 0.00148 0.00182
O8 -0.00116 -0.00055 -0.00244
O9 -0.00138 0.00189 0.00460
O10 -0.00030 0.00030 -0.00004
O11 0.00318 0.00081 0.00100
O12 0.00098 -0.00019 0.00113
O13 -0.00129 -0.00036 -0.00131
O14 -0.12981 0.09046 -0.00247
O15 0.00030 -0.00332 0.00098
O16 0.00031 -0.00130 -0.00018
O17 0.00575 0.11196 0.11284
O18 0.00292 -0.00105 0.00315
O19 -0.00058 0.00081 0.00487
O20 -0.00108 -0.00057 -0.00415
O21 0.00139 -0.00187 0.00173
O22 0.00095 0.00540 0.00124
O23 0.00541 -0.00602 0.00074
O24 -0.00425 -0.00668 0.00405
O25 0.00300 0.00490 0.00160
O26 0.00132 -0.00191 -0.00161
O27 0.00357 -0.00885 0.00163
O28 0.04694 0.32856 -0.13998
O29 0.00201 -0.00133 -0.00565
O30 0.00160 -0.00301 0.00008
O31 -0.00198 -0.00691 -0.00036
O32 0.00070 0.00571 -0.00303
O33 0.00036 -0.00320 -0.00005
O34 -0.00125 -0.00013 -0.00468
O35 -0.00089 -0.00357 -0.00015
O36 -0.00042 -0.00628 0.00123
Se1 -0.00211 -0.00042 -0.00211
Se2 0.00278 0.00091 -0.00447
Se3 -0.00248 -0.00068 -0.00126
Se4 0.00662 -0.00521 0.00901
Se5 -0.00469 0.00959 -0.00887
Se6 -0.00203 0.00305 -0.00298
Se7 0.08485 -0.55861 0.02808
Se8 0.00087 0.00041 0.00304
Se9 0.00256 0.01671 -0.00572
Se10 -0.00143 0.00871 -0.00166
Se11 -0.00076 -0.00070 0.00552
Se12 -0.00724 -0.00977 -0.00068
Sr1 -0.01247 0.00218 -0.01577
Sr2 -0.00529 0.02043 0.01707
Sr3 -0.00035 -0.00060 -0.00127
Sr4 0.00670 -0.01403 0.00482
Ba1 -0.00041 -0.00472 -0.00315
Ba2 0.00010 0.00257 0.00127
Ba3 -0.00881 0.02364 0.00144
Ba4 -0.00031 -0.00946 -0.00975
Ba5 -0.00008 0.00178 -0.00077
Ba6 0.00931 0.00693 0.00513
Pb1 0.00122 -0.00019 0.00000
Pb2 0.00222 0.00324 0.00235

Se7 moved by 0.00214 -0.01485 0.00001; energy -160025.171136
O1 0.00051 -0.00532 0.00120
O2 -0.00126 -0.00031 0.00108
O3 0.00185 0.00147 -0.00516
O4 -0.00024 0.00041 0.00040
O5 -0.00080 0.00238 0.00268
O6 0.00040 0.00014 -0.00109
O7 -0.00263 -0.00036 -0.00007
O8 0.00107 0.00134 0.00345
O9 0.00041 -0.00040 -0.00114
O10 0.00029 -0.00025 -0.00026
O11 0.00127 -0.00280 -0.00187
O12 -0.00061 0.00049 -0.00074
O13 -0.00156 0.00218 0.00140
O14 0.13665 -0.09091 0.00235
O15 -0.00004 0.00069 -0.00062
O16 -0.00056 0.00205 0.00067
O17 -0.00445 -0.11403 -0.11505
O18 -0.00411 0.00188 -0.00251
O19 -0.00004 -0.00038 -0.00348
O20 0.00181 0.00050 0.00279
O21 -0.00061 0.00133 0.00005
O22 -0.00146 -0.00645 -0.00055
O23 -0.00063 0.00352 -0.00127
O24 0.00461 0.00848 -0.00415
O25 -0.00677 -0.00292 0.00006
O26 -0.00097 0.00119 0.00136
O27 -0.00267 0.00680 -0.00057
O28 -0.04357 -0.31045 0.12697
O29 -0.00220 0.00185 0.00521
O30 -0.00267 0.00411 0.00006
O31 0.00109 0.00652 -0.00082
O32 0.00030 -0.00635 0.00194
O33 -0.00044 0.00225 -0.00067
O34 -0.00052 -0.00012 0.00529
O35 0.00359 0.00243 -0.00205
O36 0.00119 0.00474 -0.00019
Se1 -0.00093 0.00008 0.00135
Se2 0.00020 -0.00339 0.00289
Se3 0.00195 -0.00215 -0.00314
Se4 -0.00219 0.00574 -0.01191
Se5 -0.00039 -0.01116 0.00737
Se6 0.00276 -0.00051 -0.00008
Se7 -0.09616 0.54237 -0.01380
Se8 0.00182 -0.00105 -0.00116
Se9 -0.00427 -0.01418 0.00670
Se10 0.00123 -0.00668 0.00225
Se11 0.00098 -0.00299 -0.00399
Se12 0.00991 0.01053 -0.00137
Sr1 0.01236 -0.00238 0.01533
Sr2 0.00468 -0.02059 -0.01599
Sr3 0.00066 0.00028 0.00183
Sr4 -0.00609 0.01295 -0.00299
Ba1 0.00071 0.00643 0.00253
Ba2 0.00061 -0.00345 -0.00030
Ba3 0.00911 -0.02246 -0.00289
Ba4 -0.00004 0.00875 0.00913
Ba5 -0.00034 -0.00168 0.00090
Ba6 -0.00971 -0.00653 -0.00553
Pb1 -0.00119 -0.00022 0.00037
Pb2 -0.00190 -0.00345 -0.00218

Se7 moved by -0.00063 -0.00456 0.01428; energy -160025.170998
O1 -0.00184 -0.00561 -0.00055
O2 0.00663 -0.00504 -0.00421
O3 0.00180 0.00732 -0.00945
O4 0.00058 0.00156 -0.00206
O5 0.00010 -0.00059 -0.00198
O6 -0.00092 0.00023 -0.00463
O7 -0.00141 0.00040 -0.00360
O8 -0.00157 -0.00238 -0.00528
O9 -0.00218 0.00138 -0.00917
O10 -0.00048 -0.00079 -0.00276
O11 0.00262 0.00001 -0.00506
O12 0.00095 0.00288 -0.00422
O13 -0.00062 -0.00011 -0.00120
O14 0.00830 -0.02177 0.05469
O15 -0.00026 -0.00014 -0.00075
O16 0.00102 -0.00157 0.00135
O17 0.01346 0.08768 0.29174
O18 -0.00212 0.00275 0.00090
O19 -0.00022 0.00221 -0.00216
O20 -0.00231 -0.00477 -0.00137
O21 0.00072 0.00083 0.00279
O22 0.00106 -0.00416 0.00572
O23 0.00070 -0.00126 0.00000
O24 0.00255 0.00541 0.00322
O25 -0.00001 -0.00002 0.00502
O26 0.00056 -0.00037 -0.00068
O27 -0.00289 0.00410 0.00267
O28 -0.04004 -0.23158 0.16493
O29 0.00006 -0.00041 0.00107
O30 -0.00259 0.00197 0.00049
O31 0.00093 0.00446 0.00257
O32 -0.00369 -0.00018 0.00768
O33 -0.00084 0.00169 -0.00091
O34 -0.00223 -0.00353 0.00225
O35 0.00473 0.00372 -0.00132
O36 0.00215 0.00438 -0.00099
Se1 -0.00228 -0.00259 0.00531
Se2 0.00099 -0.00553 0.01103
Se3 -0.00454 0.00293 -0.00062
Se4 0.00289 0.01259 0.00685
Se5 -0.00183 -0.00764 0.00404
Se6 0.00086 -0.00119 -0.00245
Se7 0.01537 0.17455 -0.54817
Se8 0.00110 0.00154 0.00321
Se9 -0.00608 -0.01593 0.00471
Se10 0.00152 -0.00311 0.00102
Se11 -0.00125 -0.00133 0.00135
Se12 0.00108 0.00381 -0.01701
Sr1 0.01511 -0.00861 0.01988
Sr2 -0.00026 0.01194 -0.01304
Sr3 0.00020 -0.00098 0.00388
Sr4 -0.01862 0.00195 0.00611
Ba1 -0.01335 -0.00952 0.02025
Ba2 0.00045 0.00058 0.00518
Ba3 0.00238 -0.00316 -0.00596
Ba4 0.02402 -0.00028 0.01110
Ba5 -0.00062 -0.00080 0.00348
Ba6 0.00028 0.00204 -0.00454
Pb1 0.00147 0.00003 0.00545
Pb2 -0.00162 0.00002 -0.00582

Se7 moved by 0.00063 0.00456 -0.01428; energy -160025.171015
O1 -0.00159 0.00598 0.00205
O2 -0.00537 0.00376 0.00323
O3 -0.00383 -0.00372 0.00915
O4 -0.00068 0.00211 0.00030
O5 -0.00130 0.00345 0.00564
O6 -0.00028 -0.00166 0.00545
O7 0.00077 0.00071 0.00535
O8 0.00149 0.00321 0.00630
O9 0.00117 0.00013 0.01252
O10 0.00045 0.00078 0.00244
O11 0.00184 -0.00196 0.00417
O12 -0.00057 -0.00256 0.00457
O13 -0.00220 0.00192 0.00131
O14 -0.00978 0.02279 -0.05425
O15 0.00052 -0.00248 0.00112
O16 -0.00129 0.00227 -0.00082
O17 -0.01355 -0.07980 -0.27703
O18 0.00093 -0.00187 -0.00021
O19 -0.00040 -0.00172 0.00365
O20 0.00305 0.00465 0.00007
O21 0.00008 -0.00134 -0.00098
O22 -0.00157 0.00310 -0.00502
O23 0.00410 -0.00124 -0.00048
O24 -0.00223 -0.00372 -0.00320
O25 -0.00366 0.00194 -0.00335
O26 -0.00021 -0.00034 0.00043
O27 0.00372 -0.00610 -0.00165
O28 0.04135 0.24694 -0.17110
O29 -0.00022 0.00097 -0.00153
O30 0.00149 -0.00085 -0.00038
O31 -0.00177 -0.00480 -0.00379
O32 0.00492 -0.00052 -0.00872
O33 0.00075 -0.00266 0.00014
O34 0.00047 0.00339 -0.00172
O35 -0.00197 -0.00491 -0.00090
O36 -0.00135 -0.00587 0.00198
Se1 -0.00076 0.00222 -0.00605
Se2 0.00197 0.00312 -0.01254
Se3 0.00398 -0.00569 -0.00378
Se4 0.00150 -0.01231 -0.00971
Se5 -0.00326 0.00610 -0.00571
Se6 -0.00012 0.00369 -0.00064
Se7 -0.01526 -0.19951 0.53803
Se8 0.00159 -0.00212 -0.00136
Se9 0.00425 0.01839 -0.00361
Se10 -0.00170 0.00509 -0.00036
Se11 0.00146 -0.00239 0.00022
Se12 0.00142 -0.00286 0.01508
Sr1 -0.01526 0.00860 -0.02034
Sr2 -0.00021 -0.01236 0.01372
Sr3 0.00010 0.00061 -0.00336
Sr4 0.01937 -0.00298 -0.00429
Ba1 0.01343 0.01104 -0.02058
Ba2 0.00026 -0.00145 -0.00417
Ba3 -0.00229 0.00458 0.00451
Ba4 -0.02394 -0.00037 -0.01155
Ba5 0.00019 0.00091 -0.00330
Ba6 -0.00051 -0.00167 0.00420
Pb1 -0.00142 -0.00045 -0.00510
Pb2 0.00190 -0.00019 0.00595

Se8 moved by 0.01500 0.00000 0.00000; energy -160025.171343
O1 -0.00483 0.00099 0.00041
O2 -0.01159 -0.00184 -0.00184
O3 -0.00043 0.00360 0.00016
O4 0.00394 0.00177 0.00129
O5 -0.00458 0.00150 0.00226
O6 0.00020 -0.00157 0.00002
O7 -0.00022 0.00073 0.00031
O8 -0.00557 0.00329 0.00544
O9 -0.00033 0.00424 0.00180
O10 0.07766 0.06378 -0.02069
O11 0.00270 -0.00212 -0.00077
O12 0.00056 0.00129 -0.00067
O13 0.35324 -0.07334 0.01675
O14 0.00061 0.00048 0.00084
O15 0.00323 -0.00714 0.00274
O16 -0.00481 -0.00015 0.00113
O17 0.00202 -0.00113 -0.00316
O18 0.00308 0.00086 0.00002
O19 -0.00322 0.00064 0.00233
O20 0.05924 0.00950 0.01146
O21 0.00066 -0.00002 0.00303
O22 -0.00092 -0.00059 0.00089
O23 -0.00414 0.00222 -0.00391
O24 -0.00084 0.00276 -0.00058
O25 -0.00262 0.00145 0.00162
O26 0.00437 -0.00280 -0.00600
O27 -0.00097 -0.00095 0.00004
O28 0.00036 -0.00240 0.00171
O29 0.00224 0.00138 0.00145
O30 -0.00198 0.00078 0.00051
O31 0.00169 -0.00123 0.00057
O32 0.00042 -0.00003 0.00043
O33 -0.00164 -0.00153 0.00130
O34 -0.00162 0.00023 0.00179
O35 0.00269 -0.00082 -0.00015
O36 0.00129 -0.00234 0.00195
Se1 -0.00261 -0.00101 0.00054
Se2 0.00012 -0.00357 -0.00083
Se3 0.01782 -0.00630 -0.00361
Se4 0.00403 -0.00199 -0.00551
Se5 0.00251 -0.00287 -0.00163
Se6 -0.00211 0.00313 -0.00538
Se7 -0.00104 0.00249 0.00019
Se8 -0.52557 0.00929 -0.00905
Se9 -0.00161 0.00277 -0.00077
Se10 0.00084 0.00019 -0.00064
Se11 -0.01323 0.00055 0.00064
Se12 0.00270 0.00003 -0.00247
Sr1 0.00035 0.00024 -0.00003
Sr2 0.01140 0.00584 0.02312
Sr3 0.00292 -0.02128 -0.00073
Sr4 -0.00001 -0.00144 0.00002
Ba1 0.00136 0.00034 -0.00009
Ba2 0.01804 0.01207 -0.01589
Ba3 -0.00122 0.00008 -0.00091
Ba4 -0.00184 -0.00754 -0.00141
Ba5 0.00090 -0.00480 0.00618
Ba6 0.00081 0.00023 -0.00014
Pb1 0.01162 0.00934 0.00498
Pb2 0.00390 0.00269 -0.01105

Se8 moved by -0.01500 0.00000 0.00000; energy -160025.171143
O1 0.00149 -0.00066 0.00126
O2 0.01297 0.00068 0.00089
O3 -0.00161 -0.00006 -0.00050
O4 -0.00406 0.00194 -0.00301
O5 0.00353 0.00134 0.00142
O6 -0.00147 0.00020 0.00082
O7 -0.00042 0.00036 0.00143
O8 0.00551 -0.00254 -0.00451
O9 -0.00067 -0.00280 0.00160
O10 -0.07740 -0.06342 0.02015
O11 0.00177 0.00011 -0.00012
O12 -0.00015 -0.00097 0.00103
O13 -0.38769 0.08819 -0.01643
O14 -0.00036 -0.00046 -0.00052
O15 -0.00298 0.00442 -0.00227
O16 0.00461 0.00081 -0.00054
O17 -0.00122 -0.00108 -0.00250
O18 -0.00427 -0.00004 0.00064
O19 0.00261 -0.00021 -0.00085
O20 -0.05890 -0.00895 -0.01151
O21 0.00012 -0.00048 -0.00123
O22 0.00043 -0.00044 -0.00020
O23 0.00904 -0.00481 0.00348
O24 0.00119 -0.00098 0.00051
O25 -0.00100 0.00043 0.00004
O26 -0.00399 0.00210 0.00574
O27 0.00183 -0.00105 0.00102
O28 -0.00068 -0.00226 0.00117
O29 -0.00240 -0.00078 -0.00181
O30 0.00093 0.00034 -0.00041
O31 -0.00258 0.00092 -0.00182
O32 0.00077 -0.00066 -0.00144
O33 0.00159 0.00060 -0.00210
O34 -0.00013 -0.00041 -0.00125
O35 0.00004 -0.00034 -0.00206
O36 -0.00054 0.00084 -0.00094
Se1 -0.00046 0.00066 -0.00128
Se2 0.00296 0.00121 -0.00071
Se3 -0.01830 0.00352 -0.00082
Se4 0.00037 0.00241 0.00271
Se5 -0.00767 0.00156 -0.00010
Se6 0.00289 -0.00058 0.00225
Se7 0.00019 0.00363 0.00113
Se8 0.56024 -0.02394 0.00969
Se9 -0.00016 -0.00028 0.00185
Se10 -0.00107 0.00182 0.00131
Se11 0.01341 -0.00439 0.00063
Se12 -0.00032 0.00087 0.00044
Sr1 -0.00033 -0.00039 -0.00028
Sr2 -0.01198 -0.00641 -0.02304
Sr3 -0.00260 0.02123 0.00131
Sr4 0.00059 0.00050 0.00171
Ba1 -0.00109 0.00119 -0.00041
Ba2 -0.01755 -0.01320 0.01739
Ba3 0.00137 0.00116 -0.00054
Ba4 0.00156 0.00710 0.00112
Ba5 -0.00148 0.00489 -0.00605
Ba6 -0.00107 0.00011 -0.00021
Pb1 -0.01157 -0.00959 -0.00456
Pb2 -0.00389 -0.00296 0.01127

Se8 moved by -0.00214 0.01485 -0.00001; energy -160025.171404
O1 -0.00101 -0.00157 -0.00132
O2 0.00462 0.00351 -0.00014
O3 -0.00191 -0.00356 0.00089
O4 -0.00076 0.00143 -0.00724
O5 -0.00169 0.00723 -0.00051
O6 -0.00212 -0.00286 0.00128
O7 -0.00001 -0.00251 0.00032
O8 0.00145 -0.00044 -0.00522
O9 -0.00142 -0.00541 0.00143
O10 0.05597 0.28467 -0.09206
O11 0.00439 -0.00486 -0.00096
O12 0.00250 -0.00690 0.00130
O13 -0.15023 0.10215 -0.00527
O14 -0.00005 -0.00135 -0.00187
O15 -0.00585 -0.00849 0.00456
O16 0.00131 0.00577 0.00101
O17 -0.00128 -0.00173 -0.00666
O18 0.00410 -0.00592 0.00213
O19 0.00035 -0.00117 0.00166
O20 0.00992 0.09462 0.09289
O21 0.00037 0.00163 0.00720
O22 0.00080 -0.00259 -0.00012
O23 0.00735 -0.00331 0.00343
O24 0.00035 -0.00170 0.00111
O25 -0.00032 0.00155 -0.00060
O26 -0.00221 0.00453 -0.00085
O27 0.00160 -0.00179 0.00176
O28 -0.00037 -0.00229 0.00117
O29 -0.00091 -0.00078 -0.00324
O30 0.00211 0.00293 0.00110
O31 -0.00179 0.00132 0.00097
O32 0.00065 -0.00135 -0.00131
O33 0.00282 0.00002 0.00076
O34 -0.00051 0.00169 -0.00061
O35 0.00034 -0.00135 0.00064
O36 -0.00164 -0.00019 0.00406
Se1 -0.00271 0.00811 -0.00125
Se2 0.00396 0.00985 -0.00434
Se3 -0.00722 -0.01051 -0.00221
Se4 0.00175 0.00107 0.00351
Se5 -0.00544 0.00134 -0.00276
Se6 -0.00389 0.01484 -0.01535
Se7 -0.00077 0.00383 0.00281
Se8 0.10163 -0.50845 0.00548
Se9 0.00014 0.00290 -0.00244
Se10 -0.00183 0.00136 -0.00166
Se11 0.00418 -0.00706 0.01148
Se12 -0.00051 0.00153 -0.00007
Sr1 0.00041 0.00188 -0.00046
Sr2 -0.00118 -0.01054 -0.00879
Sr3 -0.01108 0.02417 0.00357
Sr4 -0.00027 0.00252 0.00191
Ba1 0.00217 0.00493 0.00151
Ba2 0.00825 -0.01429 0.00279
Ba3 -0.00085 0.00044 -0.00319
Ba4 -0.00659 0.02522 0.01750
Ba5 -0.01244 0.00206 -0.01540
Ba6 0.00089 0.00026 -0.00037
Pb1 0.00806 0.00325 0.00621
Pb2 -0.00356 -0.00965 -0.00016

Se8 moved by 0.00214 -0.01485 0.00001; energy -160025.171324
O1 -0.00237 0.00192 0.00300
O2 -0.00332 -0.00482 -0.00083
O3 -0.00008 0.00717 -0.00126
O4 0.00067 0.00228 0.00543
O5 0.00067 -0.00438 0.00423
O6 0.00095 0.00143 -0.00046
O7 -0.00064 0.00360 0.00140
O8 -0.00156 0.00130 0.00627
O9 0.00046 0.00693 0.00191
O10 -0.06126 -0.30719 0.10476
O11 0.00004 0.00289 0.00006
O12 -0.00217 0.00723 -0.00096
O13 0.13969 -0.09927 0.00575
O14 0.00035 0.00138 0.00224
O15 0.00606 0.00589 -0.00415
O16 -0.00158 -0.00505 -0.00051
O17 0.00217 -0.00052 0.00103
O18 -0.00522 0.00678 -0.00145
O19 -0.00098 0.00164 -0.00015
O20 -0.00959 -0.09439 -0.09633
O21 0.00041 -0.00209 -0.00525
O22 -0.00134 0.00150 0.00083
O23 -0.00253 0.00086 -0.00392
O24 -0.00001 0.00355 -0.00119
O25 -0.00334 0.00030 0.00226
O26 0.00253 -0.00520 0.00061
O27 -0.00078 -0.00019 -0.00076
O28 0.00007 -0.00240 0.00171
O29 0.00073 0.00139 0.00286
O30 -0.00320 -0.00179 -0.00102
O31 0.00092 -0.00161 -0.00226
O32 0.00052 0.00065 0.00030
O33 -0.00292 -0.00099 -0.00151
O34 -0.00125 -0.00185 0.00118
O35 0.00241 0.00018 -0.00288
O36 0.00244 -0.00131 -0.00306
Se1 -0.00033 -0.00848 0.00056
Se2 -0.00100 -0.01229 0.00291
Se3 0.00647 0.00782 -0.00213
Se4 0.00266 -0.00070 -0.00640
Se5 0.00039 -0.00278 0.00103
Se6 0.00461 -0.01202 0.01189
Se7 -0.00012 0.00232 -0.00152
Se8 -0.08566 0.52888 -0.01482
Se9 -0.00192 -0.00040 0.00357
Se10 0.00163 0.00060 0.00232
Se11 -0.00397 0.00318 -0.00995
Se12 0.00293 -0.00057 -0.00194
Sr1 -0.00039 -0.00203 0.00018
Sr2 0.00089 0.01009 0.00967
Sr3 0.01112 -0.02441 -0.00298
Sr4 0.00085 -0.00345 -0.00016
Ba1 -0.00193 -0.00332 -0.00202
Ba2 -0.00751 0.01353 -0.00191
Ba3 0.00093 0.00076 0.00170
Ba4 0.00655 -0.02627 -0.01825
Ba5 0.01208 -0.00191 0.01563
Ba6 -0.00110 0.00008 0.00000
Pb1 -0.00782 -0.00373 -0.00576
Pb2 0.00371 0.00926 0.00048

Se8 moved by -0.00063 -0.00456 0.01428; energy -160025.171390
O1 -0.00107 0.00011 0.00052
O2 0.00273 -0.00172 0.00385
O3 0.00027 0.00582 -0.00212
O4 -0.00098 -0.00145 0.00094
O5 -0.00353 0.00163 0.00951
O6 0.00135 0.00256 -0.00075
O7 -0.00097 0.00245 0.00032
O8 0.00042 -0.00068 0.00149
O9 -0.00020 0.00444 0.00407
O10 -0.04996 -0.20521 0.12968
O11 0.00110 0.00017 0.00010
O12 -0.00180 0.00393 0.00176
O13 0.01685 -0.02357 0.05292
O14 0.00129 -0.00079 -0.00038
O15 0.00296 0.00104 0.00524
O16 0.00159 -0.00422 0.00600
O17 -0.00127 -0.00521 -0.00345
O18 -0.00328 0.00121 0.00050
O19 -0.00030 0.00100 0.00387
O20 0.02571 0.06799 0.26420
O21 -0.00007 0.00256 -0.00089
O22 0.00011 -0.00207 0.00115
O23 0.00128 0.00028 0.00113
O24 0.00038 0.00189 -0.00012
O25 0.00411 -0.00446 -0.00171
O26 -0.00001 -0.00500 0.00030
O27 0.00162 0.00074 -0.00336
O28 -0.00050 -0.00296 -0.00051
O29 -0.00121 -0.00281 -0.00590
O30 0.00289 0.00314 -0.00763
O31 -0.00240 0.00047 -0.01155
O32 0.00137 -0.00204 -0.00400
O33 -0.00124 -0.00071 -0.00633
O34 -0.00019 -0.00045 -0.00159
O35 0.00019 -0.00053 -0.00750
O36 0.00281 0.00509 -0.00797
Se1 -0.00033 -0.00346 -0.00031
Se2 -0.00125 -0.01252 0.00251
Se3 0.00009 0.00226 -0.01721
Se4 0.00060 0.00064 -0.00062
Se5 -0.00281 -0.00307 -0.00263
Se6 0.00205 -0.00781 0.00365
Se7 -0.00085 0.00481 0.00290
Se8 0.01031 0.17835 -0.49201
Se9 -0.00155 -0.00349 0.01163
Se10 -0.00226 0.00039 0.00685
Se11 0.00040 0.00894 0.00864
Se12 -0.00344 0.00455 -0.00004
Sr1 -0.00043 -0.00051 0.00314
Sr2 0.02180 0.00147 0.00781
Sr3 0.00296 -0.00321 -0.00514
Sr4 0.00054 0.00144 0.00511
Ba1 -0.00176 -0.00068 -0.00439
Ba2 -0.02073 0.00051 0.00941
Ba3 0.00070 -0.00134 0.00329
Ba4 0.00128 0.00868 -0.01556
Ba5 0.01402 -0.00859 0.02119
Ba6 0.00068 -0.00015 0.00388
Pb1 0.00047 0.00352 -0.00562
Pb2 -0.02055 -0.01335 0.03168

Se8 moved by 0.00063 0.00456 -0.01428; energy -160025.171326
O1 -0.00231 0.00024 0.00118
O2 -0.00152 0.00044 -0.00483
O3 -0.00228 -0.00224 0.00179
O4 0.00089 0.00506 -0.00262
O5 0.00228 0.00126 -0.00582
O6 -0.00258 -0.00395 0.00160
O7 0.00032 -0.00133 0.00146
O8 -0.00055 0.00151 -0.00040
O9 -0.00078 -0.00293 -0.00066
O10 0.04758 0.18921 -0.12432
O11 0.00335 -0.00216 -0.00098
O12 0.00217 -0.00362 -0.00139
O13 -0.01793 0.02437 -0.05294
O14 -0.00102 0.00083 0.00072
O15 -0.00268 -0.00349 -0.00498
O16 -0.00185 0.00495 -0.00552
O17 0.00215 0.00303 -0.00223
O18 0.00209 -0.00033 0.00012
O19 -0.00036 -0.00055 -0.00239
O20 -0.02457 -0.07703 -0.28696
O21 0.00084 -0.00312 0.00269
O22 -0.00062 0.00105 -0.00049
O23 0.00353 -0.00278 -0.00168
O24 -0.00003 -0.00006 0.00002
O25 -0.00783 0.00639 0.00337
O26 0.00040 0.00431 -0.00035
O27 -0.00080 -0.00272 0.00439
O28 0.00021 -0.00168 0.00340
O29 0.00102 0.00338 0.00552
O30 -0.00403 -0.00206 0.00777
O31 0.00156 -0.00081 0.01042
O32 -0.00020 0.00136 0.00299
O33 0.00114 -0.00023 0.00559
O34 -0.00157 0.00025 0.00217
O35 0.00257 -0.00060 0.00532
O36 -0.00201 -0.00660 0.00898
Se1 -0.00272 0.00309 -0.00045
Se2 0.00428 0.01010 -0.00406
Se3 -0.00068 -0.00508 0.01276
Se4 0.00381 -0.00024 -0.00232
Se5 -0.00226 0.00167 0.00095
Se6 -0.00126 0.01054 -0.00676
Se7 -0.00002 0.00129 -0.00160
Se8 -0.00732 -0.15322 0.50985
Se9 -0.00023 0.00595 -0.01062
Se10 0.00209 0.00158 -0.00622
Se11 -0.00017 -0.01257 -0.00718
Se12 0.00590 -0.00367 -0.00195
Sr1 0.00044 0.00034 -0.00347
Sr2 -0.02257 -0.00197 -0.00703
Sr3 -0.00265 0.00268 0.00570
Sr4 0.00003 -0.00240 -0.00341
Ba1 0.00201 0.00226 0.00390
Ba2 0.02129 -0.00133 -0.00850
Ba3 -0.00061 0.00260 -0.00472
Ba4 -0.00147 -0.00935 0.01528
Ba5 -0.01435 0.00857 -0.02094
Ba6 -0.00090 0.00050 -0.00423
Pb1 -0.00035 -0.00391 0.00597
Pb2 0.02110 0.01323 -0.03189

Se9 moved by 0.01500 0.00000 0.00000; energy -160025.171201
O1 -0.00194 -0.00027 0.00023
O2 -0.00102 0.00014 -0.00026
O3 0.00359 0.00113 0.00137
O4 0.00055 0.00383 -0.00055
O5 -0.00208 0.00057 0.00301
O6 0.00373 -0.00287 -0.00625
O7 -0.00449 0.00305 0.00606
O8 -0.00015 0.00057 -0.00020
O9 0.00171 0.00160 0.00276
O10 0.00091 -0.00106 0.00095
O11 -0.00060 -0.00009 0.00000
O12 -0.00050 0.00017 0.00170
O13 -0.00030 0.00059 0.00039
O14 0.00420 0.00033 -0.00011
O15 0.00089 -0.00241 -0.00030
O16 -0.00266 0.00149 -0.00121
O17 0.00080 -0.00102 -0.00003
O18 0.00024 0.00067 0.00105
O19 -0.00065 0.00046 0.00178
O20 0.00342 -0.00003 0.00028
O21 0.00216 -0.00117 0.00125
O22 -0.00132 0.00100 -0.00025
O23 0.00127 -0.00068 0.00093
O24 -0.00062 0.00041 0.00071
O25 -0.00822 0.00332 -0.00274
O26 0.00104 -0.00100 -0.00070
O27 -0.00458 -0.00075 0.00088
O28 0.00342 -0.00996 0.00512
O29 0.00014 0.00367 -0.00035
O30 -0.01291 0.00043 -0.00167
O31 0.06299 0.00621 0.00456
O32 -0.00201 0.00003 0.00006
O33 -0.00395 0.00007 -0.00049
O34 -0.00057 0.00140 -0.00079
O35 0.37243 -0.09072 0.01185
O36 0.07876 0.06705 -0.02023
Se1 0.00009 -0.00194 -0.00468
Se2 -0.01191 0.00134 0.00028
Se3 0.00046 -0.00315 -0.00235
Se4 0.00169 -0.00064 -0.00024
Se5 -0.00070 -0.00089 -0.00251
Se6 -0.00047 0.00169 -0.00209
Se7 -0.00376 0.00600 -0.00394
Se8 0.00061 0.00064 0.00050
Se9 -0.55273 0.02268 -0.00975
Se10 0.01991 -0.00555 -0.00015
Se11 -0.00105 -0.00449 0.00106
Se12 0.00622 -0.00094 -0.00153
Sr1 0.01135 0.00933 0.00508
Sr2 0.00331 0.00251 -0.00953
Sr3 -0.00039 -0.00077 -0.00038
Sr4 0.00263 -0.02020 -0.00020
Ba1 0.00141 0.00099 -0.00027
Ba2 0.00139 -0.00568 0.00704
Ba3 -0.00190 -0.00649 -0.00221
Ba4 -0.00159 -0.00096 -0.00060
Ba5 0.01713 0.01208 -0.01546
Ba6 0.00130 -0.00042 -0.00008
Pb1 0.00073 -0.00004 0.00064
Pb2 0.01257 0.00872 0.03255

Se9 moved by -0.01500 0.00000 0.00000; energy -160025.171382
O1 -0.00143 0.00063 0.00148
O2 0.00225 -0.00140 -0.00072
O3 -0.00555 0.00242 -0.00174
O4 -0.00061 -0.00010 -0.00120
O5 0.00085 0.00227 0.00067
O6 -0.00500 0.00147 0.00711
O7 0.00382 -0.00189 -0.00420
O8 0.00006 0.00025 0.00124
O9 -0.00272 -0.00011 0.00060
O10 -0.00090 0.00106 -0.00127
O11 0.00502 -0.00186 -0.00086
O12 0.00086 0.00016 -0.00132
O13 -0.00251 0.00121 -0.00029
O14 -0.00394 -0.00023 0.00043
O15 -0.00061 -0.00022 0.00067
O16 0.00238 -0.00078 0.00171
O17 0.00005 -0.00121 -0.00564
O18 -0.00141 0.00022 -0.00039
O19 0.00001 -0.00001 -0.00030
O20 -0.00260 -0.00008 -0.00158
O21 -0.00132 0.00066 0.00056
O22 0.00080 -0.00200 0.00090
O23 0.00348 -0.00182 -0.00143
O24 0.00095 0.00142 -0.00080
O25 0.00445 -0.00139 0.00436
O26 -0.00065 0.00026 0.00045
O27 0.00537 -0.00121 0.00012
O28 -0.00373 0.00541 -0.00234
O29 -0.00031 -0.00301 -0.00004
O30 0.01176 0.00061 0.00174
O31 -0.06324 -0.00718 -0.00721
O32 0.00317 -0.00069 -0.00106
O33 0.00371 -0.00100 -0.00029
O34 -0.00123 -0.00160 0.00136
O35 -0.33910 0.07651 -0.01407
O36 -0.07834 -0.06881 0.02142
Se1 -0.00313 0.00153 0.00384
Se2 0.01495 -0.00370 -0.00153
Se3 -0.00098 0.00034 -0.00205
Se4 0.00272 0.00102 -0.00266
Se5 -0.00435 -0.00049 0.00083
Se6 0.00120 0.00080 -0.00099
Se7 0.00288 0.00007 0.00530
Se8 0.00207 -0.00123 0.00136
Se9 0.52012 -0.00622 0.01186
Se10 -0.02026 0.00758 0.00082
Se11 0.00117 0.00065 0.00048
Se12 -0.00374 0.00178 -0.00046
Sr1 -0.01140 -0.00967 -0.00548
Sr2 -0.00363 -0.00291 0.01021
Sr3 0.00067 0.00043 0.00092
Sr4 -0.00207 0.01900 0.00188
Ba1 -0.00114 0.00057 -0.00023
Ba2 -0.00053 0.00482 -0.00598
Ba3 0.00213 0.00748 0.00068
Ba4 0.00139 0.00025 0.00023
Ba5 -0.01735 -0.01174 0.01517
Ba6 -0.00155 0.00079 -0.00028
Pb1 -0.00068 -0.00037 -0.00029
Pb2 -0.01230 -0.00874 -0.03170

Se9 moved by -0.00214 0.01485 -0.00001; energy -160025.171323
O1 0.00002 -0.00333 0.00027
O2 0.00211 0.00070 0.00202
O3 -0.00158 0.00179 -0.00671
O4 -0.00095 -0.00376 0.00015
O5 0.00211 0.00178 0.00401
O6 -0.00305 0.00401 -0.00024
O7 0.00169 -0.00029 -0.00443
O8 0.00035 -0.00245 0.00035
O9 -0.00112 -0.00018 -0.00110
O10 -0.00212 0.00010 0.00401
O11 0.00342 -0.00279 -0.00170
O12 0.00048 0.00144 -0.00031
O13 -0.00277 0.00028 0.00172
O14 0.00502 -0.00622 0.00165
O15 -0.00031 -0.00024 0.00069
O16 0.00154 -0.00108 0.00263
O17 0.00060 -0.00044 0.00281
O18 -0.00113 -0.00082 -0.00172
O19 -0.00025 -0.00073 0.00034
O20 -0.00168 0.00089 0.00184
O21 -0.00179 0.00051 -0.00326
O22 -0.00024 -0.00292 0.00128
O23 0.00450 -0.00116 -0.00184
O24 0.00143 -0.00102 -0.00052
O25 0.00248 0.00020 0.00419
O26 -0.00175 -0.00286 0.00105
O27 0.00030 0.00558 0.00116
O28 -0.00505 -0.00984 0.00555
O29 -0.00115 -0.00580 -0.00031
O30 0.00387 0.00448 0.00027
O31 0.00245 0.09167 0.09684
O32 0.00092 -0.00178 -0.00014
O33 -0.00198 0.00551 -0.00316
O34 0.00138 -0.00714 0.00136
O35 -0.13656 0.10182 -0.00192
O36 0.06558 0.30921 -0.10220
Se1 -0.00246 0.00092 0.00381
Se2 0.00524 -0.00668 0.01036
Se3 -0.00087 -0.00054 -0.00529
Se4 0.00145 0.00852 -0.00255
Se5 -0.00497 -0.00012 -0.00007
Se6 0.00028 0.00100 0.00043
Se7 -0.00472 0.01722 -0.01185
Se8 0.00296 0.00143 -0.00330
Se9 0.08282 -0.53024 0.01494
Se10 -0.00758 -0.00933 0.00045
Se11 0.00270 0.00966 -0.00305
Se12 -0.00080 0.00254 -0.00233
Sr1 0.00785 0.00310 0.00543
Sr2 -0.00058 -0.00594 -0.00248
Sr3 -0.00027 0.00251 0.00103
Sr4 -0.01023 0.02177 0.00445
Ba1 0.00111 0.00135 -0.00080
Ba2 -0.01233 0.00169 -0.01588
Ba3 -0.00662 0.02620 0.01763
Ba4 -0.00108 -0.00025 -0.00267
Ba5 0.00874 -0.01290 0.00122
Ba6 0.00188 0.00418 0.00190
Pb1 0.00039 0.00207 -0.00090
Pb2 0.00031 -0.01326 -0.01509

Se9 moved by 0.00214 -0.01485 0.00001; energy -160025.171376
O1 -0.00335 0.00369 0.00147
O2 -0.00083 -0.00200 -0.00298
O3 -0.00042 0.00177 0.00644
O4 0.00085 0.00743 -0.00188
O5 -0.00330 0.00110 -0.00034
O6 0.00186 -0.00546 0.00109
O7 -0.00234 0.00135 0.00616
O8 -0.00042 0.00328 0.00072
O9 0.00013 0.00167 0.00450
O10 0.00208 -0.00012 -0.00431
O11 0.00105 0.00082 0.00083
O12 -0.00011 -0.00113 0.00066
O13 -0.00007 0.00155 -0.00158
O14 -0.00483 0.00629 -0.00135
O15 0.00058 -0.00233 -0.00031
O16 -0.00177 0.00174 -0.00203
O17 0.00027 -0.00181 -0.00862
O18 -0.00009 0.00171 0.00234
O19 -0.00037 0.00120 0.00116
O20 0.00243 -0.00105 -0.00306
O21 0.00254 -0.00099 0.00502
O22 -0.00027 0.00187 -0.00061
O23 0.00028 -0.00129 0.00135
O24 -0.00105 0.00292 0.00040
O25 -0.00617 0.00161 -0.00253
O26 0.00204 0.00218 -0.00128
O27 0.00053 -0.00761 -0.00012
O28 0.00478 0.00517 -0.00271
O29 0.00094 0.00637 -0.00002
O30 -0.00501 -0.00331 -0.00017
O31 -0.00275 -0.09243 -0.09624
O32 0.00028 0.00108 -0.00089
O33 0.00172 -0.00645 0.00233
O34 -0.00310 0.00695 -0.00077
O35 0.14719 -0.10424 -0.00056
O36 -0.05918 -0.28799 0.09023
Se1 -0.00059 -0.00128 -0.00456
Se2 -0.00225 0.00437 -0.01193
Se3 0.00033 -0.00217 0.00086
Se4 0.00294 -0.00813 -0.00040
Se5 -0.00011 -0.00133 -0.00163
Se6 0.00049 0.00145 -0.00348
Se7 0.00389 -0.01145 0.01352
Se8 -0.00027 -0.00204 0.00508
Se9 -0.09833 0.51187 -0.00247
Se10 0.00761 0.01121 0.00015
Se11 -0.00247 -0.01341 0.00447
Se12 0.00317 -0.00158 0.00035
Sr1 -0.00803 -0.00321 -0.00583
Sr2 0.00017 0.00565 0.00309
Sr3 0.00056 -0.00286 -0.00052
Sr4 0.01106 -0.02281 -0.00277
Ba1 -0.00089 0.00021 0.00032
Ba2 0.01297 -0.00261 0.01682
Ba3 0.00660 -0.02463 -0.01870
Ba4 0.00095 -0.00042 0.00233
Ba5 -0.00917 0.01289 -0.00094
Ba6 -0.00210 -0.00389 -0.00224
Pb1 -0.00034 -0.00249 0.00120
Pb2 -0.00032 0.01314 0.01493

Se9 moved by -0.00063 -0.00456 0.01428; energy -160025.171154
O1 -0.00313 0.00141 0.00131
O2 0.00037 0.00073 -0.00558
O3 -0.00200 -0.00149 0.00224
O4 0.00133 0.00595 -0.00242
O5 -0.00193 0.00170 -0.00404
O6 -0.00018 -0.00495 0.00119
O7 -0.00004 -0.00049 0.00221
O8 -0.00097 0.00237 0.00022
O9 -0.00163 -0.00252 -0.00406
O10 0.00242 0.00539 -0.00836
O11 0.00265 -0.00125 -0.00087
O12 0.00075 -0.00030 -0.00153
O13 -0.00070 0.00152 -0.00470
O14 -0.00248 0.00123 0.00015
O15 -0.00026 -0.00159 -0.00213
O16 -0.00100 0.00428 -0.00643
O17 0.00041 0.00124 -0.00570
O18 0.00057 -0.00023 -0.00037
O19 0.00054 -0.00131 -0.00358
O20 -0.00181 -0.00015 -0.01241
O21 -0.00110 -0.00423 -0.00004
O22 -0.00019 0.00073 -0.00025
O23 0.00755 -0.00593 -0.00306
O24 0.00031 -0.00057 0.00034
O25 -0.00292 0.00379 0.00227
O26 0.00268 0.00326 -0.00138
O27 0.00278 -0.00576 0.00724
O28 0.00259 0.00122 0.00662
O29 0.00022 0.00413 0.00240
O30 0.00087 -0.00135 0.00540
O31 0.00564 0.07405 0.31179
O32 0.00097 0.00075 0.00168
O33 -0.00281 0.00013 0.00811
O34 -0.00295 0.00358 0.00199
O35 0.02154 -0.02389 0.05293
O36 -0.04807 -0.19133 0.12538
Se1 -0.00303 0.00026 0.00026
Se2 0.00198 0.01031 0.00727
Se3 -0.00090 -0.00483 0.00493
Se4 0.00363 -0.00317 -0.00161
Se5 -0.00587 0.00335 0.00107
Se6 -0.00020 0.00280 0.00130
Se7 0.00069 -0.00777 0.00719
Se8 -0.00034 -0.00395 0.01236
Se9 0.00695 0.15337 -0.53533
Se10 0.00015 0.00555 -0.01610
Se11 -0.00290 -0.01338 0.00360
Se12 0.00203 -0.00243 -0.00167
Sr1 0.00073 0.00307 -0.00509
Sr2 -0.01409 -0.00818 0.02127
Sr3 0.00028 0.00142 0.00425
Sr4 0.00281 -0.00384 -0.00482
Ba1 0.00098 0.00083 0.00391
Ba2 0.01446 -0.00897 0.02046
Ba3 0.00136 0.00996 -0.01573
Ba4 0.00037 -0.00223 0.00422
Ba5 -0.02098 0.00116 0.00813
Ba6 -0.00202 -0.00123 -0.00425
Pb1 -0.00059 -0.00113 0.00424
Pb2 0.03447 -0.00114 0.01359

Se9 moved by 0.00063 0.00456 -0.01428; energy -160025.171195
O1 -0.00022 -0.00105 0.00039
O2 0.00091 -0.00198 0.00460
O3 0.00000 0.00515 -0.00265
O4 -0.00140 -0.00225 0.00065
O5 0.00075 0.00116 0.00769
O6 -0.00111 0.00353 -0.00055
O7 -0.00058 0.00158 -0.00051
O8 0.00088 -0.00156 0.00080
O9 0.00066 0.00406 0.00746
O10 -0.00246 -0.00541 0.00805
O11 0.00181 -0.00073 -0.00002
O12 -0.00038 0.00065 0.00187
O13 -0.00211 0.00028 0.00479
O14 0.00273 -0.00117 0.00020
O15 0.00051 -0.00103 0.00251
O16 0.00075 -0.00358 0.00694
O17 0.00046 -0.00340 0.00002
O18 -0.00177 0.00111 0.00101
O19 -0.00116 0.00176 0.00506
O20 0.00250 0.00003 0.01102
O21 0.00186 0.00371 0.00186
O22 -0.00032 -0.00177 0.00093
O23 -0.00272 0.00339 0.00255
O24 0.00004 0.00239 -0.00042
O25 -0.00077 -0.00190 -0.00054
O26 -0.00233 -0.00398 0.00112
O27 -0.00193 0.00374 -0.00615
O28 -0.00291 -0.00599 -0.00362
O29 -0.00041 -0.00354 -0.00279
O30 -0.00193 0.00245 -0.00527
O31 -0.00759 -0.06513 -0.28954
O32 0.00023 -0.00142 -0.00267
O33 0.00279 -0.00112 -0.00889
O34 0.00118 -0.00376 -0.00143
O35 -0.02031 0.02373 -0.05505
O36 0.05135 0.20577 -0.12993
Se1 -0.00002 -0.00064 -0.00097
Se2 0.00097 -0.01289 -0.00876
Se3 0.00035 0.00205 -0.00932
Se4 0.00078 0.00355 -0.00128
Se5 0.00076 -0.00471 -0.00277
Se6 0.00096 -0.00030 -0.00436
Se7 -0.00159 0.01361 -0.00582
Se8 0.00302 0.00340 -0.01046
Se9 -0.00876 -0.17683 0.51841
Se10 -0.00029 -0.00350 0.01680
Se11 0.00306 0.00959 -0.00205
Se12 0.00038 0.00333 -0.00035
Sr1 -0.00079 -0.00326 0.00475
Sr2 0.01340 0.00767 -0.02030
Sr3 0.00001 -0.00176 -0.00370
Sr4 -0.00225 0.00308 0.00652
Ba1 -0.00075 0.00073 -0.00441
Ba2 -0.01384 0.00822 -0.01954
Ba3 -0.00121 -0.00875 0.01420
Ba4 -0.00052 0.00151 -0.00461
Ba5 0.02069 -0.00110 -0.00788
Ba6 0.00177 0.00156 0.00389
Pb1 0.00063 0.00073 -0.00388
Pb2 -0.03379 0.00102 -0.01359

Se10 moved by 0.01500 0.00000 0.00000; energy -160025.171358
O1 0.00104 0.00050 0.00062
O2 0.00183 -0.00094 -0.00019
O3 -0.00169 0.00179 0.00034
O4 -0.00098 0.00315 -0.00139
O5 0.00105 0.00111 0.00173
O6 -0.00181 -0.00022 0.00165
O7 0.00130 0.00051 0.00073
O8 0.00028 0.00001 0.00235
O9 -0.00074 0.00109 0.00263
O10 -0.00163 -0.00019 0.00010
O11 0.00276 -0.00046 0.00027
O12 0.00110 -0.00019 0.00034
O13 -0.00340 0.00159 0.00052
O14 -0.00012 -0.00022 -0.00014
O15 -0.00022 -0.00098 0.00179
O16 0.00152 -0.00046 0.00043
O17 0.00022 -0.00087 -0.00356
O18 -0.00329 0.00121 0.00052
O19 0.00211 0.00113 0.00189
O20 -0.00345 -0.00215 0.00425
O21 -0.00353 0.00181 0.00549
O22 0.00113 0.00312 0.00084
O23 0.00660 -0.00374 -0.00659
O24 0.00395 0.00014 0.00071
O25 0.00063 -0.00089 0.00011
O26 -0.00437 0.00236 -0.00294
O27 0.06775 0.04637 -0.01290
O28 0.00005 -0.00011 0.00005
O29 -0.00261 0.00060 0.00030
O30 0.35448 -0.06498 0.00973
O31 -0.00644 0.00064 -0.00138
O32 0.00137 0.00368 -0.00019
O33 0.05918 0.00891 0.01131
O34 0.00177 -0.00610 0.00275
O35 -0.01031 -0.00098 -0.00285
O36 -0.00468 -0.00144 0.00104
Se1 -0.00219 -0.00064 -0.00099
Se2 0.00326 -0.00187 -0.00231
Se3 -0.00140 -0.00036 -0.00260
Se4 0.00111 0.00265 -0.00385
Se5 -0.01589 0.00144 -0.00059
Se6 0.00196 -0.00074 -0.00543
Se7 -0.00070 0.00169 0.00190
Se8 0.00229 -0.00189 -0.00181
Se9 0.01926 -0.00354 0.00012
Se10 -0.52208 0.01223 -0.01182
Se11 0.00444 -0.00339 0.00061
Se12 -0.00335 -0.00449 -0.00142
Sr1 -0.00165 -0.00793 -0.00248
Sr2 0.00255 -0.00523 0.00827
Sr3 0.00116 -0.00012 0.00055
Sr4 0.00143 -0.00101 0.00089
Ba1 -0.00019 -0.00005 -0.00092
Ba2 0.00384 0.00350 -0.00922
Ba3 0.01377 0.01290 0.00510
Ba4 0.00011 0.00028 0.00021
Ba5 0.01148 0.00562 0.02256
Ba6 0.00177 -0.01904 -0.00099
Pb1 -0.00154 -0.00094 -0.00020
Pb2 0.01966 0.01612 -0.01596

Se10 moved by -0.01500 0.00000 0.00000; energy -160025.171197
O1 -0.00439 -0.00020 0.00108
O2 -0.00059 -0.00031 -0.00078
O3 -0.00028 0.00185 -0.00068
O4 0.00089 0.00046 -0.00034
O5 -0.00228 0.00176 0.00193
O6 0.00069 -0.00118 -0.00080
O7 -0.00201 0.00059 0.00103
O8 -0.00036 0.00081 -0.00133
O9 -0.00022 0.00043 0.00078
O10 0.00164 0.00018 -0.00041
O11 0.00165 -0.00152 -0.00117
O12 -0.00077 0.00052 0.00001
O13 0.00061 0.00022 -0.00042
O14 0.00041 0.00025 0.00047
O15 0.00047 -0.00165 -0.00145
O16 -0.00184 0.00118 0.00009
O17 0.00066 -0.00135 -0.00212
O18 0.00211 -0.00034 0.00011
O19 -0.00271 -0.00066 -0.00036
O20 0.00425 0.00207 -0.00563
O21 0.00431 -0.00237 -0.00376
O22 -0.00171 -0.00426 -0.00016
O23 -0.00172 0.00124 0.00608
O24 -0.00361 0.00175 -0.00076
O25 -0.00444 0.00283 0.00155
O26 0.00473 -0.00313 0.00272
O27 -0.06685 -0.04712 0.01324
O28 -0.00029 -0.00452 0.00283
O29 0.00243 -0.00004 -0.00069
O30 -0.38790 0.07830 -0.00864
O31 0.00571 -0.00100 0.00019
O32 -0.00024 -0.00444 -0.00081
O33 -0.05982 -0.00913 -0.01069
O34 -0.00352 0.00589 -0.00214
O35 0.01312 -0.00012 0.00062
O36 0.00553 -0.00012 0.00000
Se1 -0.00082 0.00028 0.00025
Se2 -0.00032 -0.00062 0.00077
Se3 0.00087 -0.00244 -0.00180
Se4 0.00331 -0.00223 0.00094
Se5 0.01076 -0.00293 -0.00136
Se6 -0.00121 0.00327 0.00243
Se7 -0.00020 0.00444 -0.00058
Se8 0.00038 0.00133 0.00370
Se9 -0.02091 0.00601 0.00094
Se10 0.55467 -0.02464 0.01090
Se11 -0.00426 -0.00028 0.00089
Se12 0.00596 0.00557 -0.00062
Sr1 0.00155 0.00800 0.00226
Sr2 -0.00319 0.00477 -0.00761
Sr3 -0.00090 -0.00021 -0.00002
Sr4 -0.00084 0.00002 0.00083
Ba1 0.00043 0.00162 0.00042
Ba2 -0.00330 -0.00443 0.01025
Ba3 -0.01358 -0.01144 -0.00642
Ba4 -0.00028 -0.00099 -0.00060
Ba5 -0.01197 -0.00560 -0.02295
Ba6 -0.00194 0.01959 0.00068
Pb1 0.00163 0.00055 0.00052
Pb2 -0.01955 -0.01654 0.01655

Se10 moved by -0.00214 0.01485 -0.00001; energy -160025.171182
O1 0.00182 -0.00476 0.00207
O2 -0.00058 -0.00127 0.00095
O3 -0.00046 -0.00011 -0.00032
O4 0.00007 -0.00012 -0.00004
O5 -0.00164 0.00260 0.00419
O6 0.00148 -0.00094 -0.00133
O7 -0.00186 -0.00007 -0.00293
O8 0.00006 0.00081 0.00448
O9 -0.00030 -0.00019 0.00089
O10 0.00084 -0.00007 0.00026
O11 0.00243 -0.00241 -0.00197
O12 -0.00004 0.00057 0.00014
O13 0.00024 0.00218 0.00133
O14 0.00233 -0.00336 0.00013
O15 0.00041 -0.00073 -0.00056
O16 -0.00369 0.00092 0.00410
O17 0.00095 -0.00373 -0.00246
O18 0.00026 -0.00094 -0.00098
O19 -0.00116 -0.00090 -0.00210
O20 0.00432 0.00151 -0.00227
O21 0.00182 0.00005 -0.00342
O22 -0.00139 -0.00584 0.00107
O23 0.00020 0.00403 -0.00054
O24 -0.00019 0.00071 -0.00503
O25 -0.00512 0.00070 0.00288
O26 0.00329 -0.00179 0.00238
O27 0.03718 0.31082 -0.11573
O28 0.00296 -0.01004 0.00261
O29 0.00072 -0.00103 0.00048
O30 -0.13432 0.09366 -0.00168
O31 -0.00025 0.00541 -0.00312
O32 -0.00091 -0.00704 0.00017
O33 0.00600 0.10642 0.10515
O34 -0.00529 -0.00764 0.00415
O35 0.00683 0.00292 -0.00012
O36 0.00142 0.00567 0.00133
Se1 -0.00209 0.00046 0.00184
Se2 -0.00088 -0.00028 0.00019
Se3 0.00119 0.00005 -0.00515
Se4 -0.00020 0.01112 -0.00971
Se5 0.00179 -0.00581 0.00884
Se6 -0.00024 0.00257 0.00186
Se7 -0.00184 0.01071 -0.00142
Se8 0.00040 0.00017 0.00074
Se9 -0.01037 -0.00921 0.00145
Se10 0.09978 -0.53949 0.01041
Se11 -0.00204 -0.00027 -0.00053
Se12 0.00633 0.01549 -0.00745
Sr1 -0.00505 0.02275 0.01767
Sr2 -0.01211 0.00159 -0.01604
Sr3 0.00097 0.00016 0.00027
Sr4 0.00171 0.00261 0.00252
Ba1 -0.00023 0.00367 0.00053
Ba2 -0.00016 -0.00607 -0.00221
Ba3 0.01021 0.00727 0.00497
Ba4 0.00011 0.00087 -0.00103
Ba5 -0.00043 -0.00899 -0.00883
Ba6 -0.00925 0.02252 0.00222
Pb1 -0.00100 -0.00025 -0.00146
Pb2 0.00493 -0.01764 0.00614

Se10 moved by 0.00214 -0.01485 0.00001; energy -160025.171042
O1 -0.00513 0.00510 -0.00033
O2 0.00185 0.00000 -0.00196
O3 -0.00155 0.00368 -0.00001
O4 -0.00017 0.00378 -0.00169
O5 0.00043 0.00029 -0.00059
O6 -0.00266 -0.00051 0.00216
O7 0.00123 0.00115 0.00474
O8 -0.00013 0.00003 -0.00336
O9 -0.00067 0.00169 0.00250
O10 -0.00087 0.00008 -0.00060
O11 0.00203 0.00044 0.00111
O12 0.00040 -0.00030 0.00020
O13 -0.00308 -0.00034 -0.00123
O14 -0.00208 0.00341 0.00019
O15 -0.00015 -0.00187 0.00094
O16 0.00346 -0.00021 -0.00359
O17 -0.00009 0.00151 -0.00325
O18 -0.00148 0.00183 0.00162
O19 0.00055 0.00137 0.00360
O20 -0.00361 -0.00166 0.00102
O21 -0.00105 -0.00052 0.00525
O22 0.00089 0.00481 -0.00042
O23 0.00460 -0.00651 0.00005
O24 0.00055 0.00118 0.00489
O25 0.00148 0.00114 -0.00123
O26 -0.00298 0.00112 -0.00262
O27 -0.03940 -0.33723 0.13234
O28 -0.00333 0.00544 0.00026
O29 -0.00091 0.00163 -0.00086
O30 0.12631 -0.09191 0.00236
O31 -0.00046 -0.00579 0.00198
O32 0.00212 0.00641 -0.00123
O33 -0.00651 -0.10738 -0.10875
O34 0.00351 0.00748 -0.00357
O35 -0.00404 -0.00414 -0.00209
O36 -0.00065 -0.00718 -0.00033
Se1 -0.00095 -0.00079 -0.00262
Se2 0.00384 -0.00215 -0.00170
Se3 -0.00173 -0.00282 0.00081
Se4 0.00457 -0.01053 0.00660
Se5 -0.00691 0.00429 -0.01054
Se6 0.00101 -0.00009 -0.00494
Se7 0.00097 -0.00466 0.00280
Se8 0.00229 -0.00081 0.00110
Se9 0.00837 0.01184 -0.00036
Se10 -0.08987 0.56524 -0.02301
Se11 0.00229 -0.00349 0.00203
Se12 -0.00397 -0.01460 0.00556
Sr1 0.00519 -0.02328 -0.01842
Sr2 0.01176 -0.00202 0.01688
Sr3 -0.00068 -0.00049 0.00025
Sr4 -0.00115 -0.00351 -0.00082
Ba1 0.00047 -0.00209 -0.00100
Ba2 0.00080 0.00505 0.00332
Ba3 -0.00992 -0.00609 -0.00634
Ba4 -0.00029 -0.00155 0.00068
Ba5 0.00018 0.00909 0.00921
Ba6 0.00884 -0.02212 -0.00254
Pb1 0.00101 -0.00017 0.00176
Pb2 -0.00457 0.01771 -0.00622

Se10 moved by -0.00063 -0.00456 0.01428; energy -160025.171125
O1 -0.00380 0.00025 0.00070
O2 0.00047 0.00017 -0.00549
O3 -0.00037 0.00044 0.00071
O4 0.00009 0.00227 -0.00123
O5 -0.00226 0.00227 -0.00887
O6 0.00526 -0.00490 -0.00288
O7 -0.00243 -0.00389 -0.00037
O8 -0.00065 0.00225 -0.00170
O9 0.00020 -0.00112 -0.00213
O10 0.00077 0.00273 -0.00475
O11 0.00333 -0.00211 -0.00149
O12 -0.00027 -0.00058 -0.00252
O13 -0.00083 0.00198 -0.00471
O14 -0.00146 0.00145 0.00043
O15 0.00039 -0.00120 -0.00169
O16 0.00324 0.00530 -0.00779
O17 -0.00031 0.00099 -0.00343
O18 -0.00042 0.00032 -0.00035
O19 -0.00075 -0.00234 -0.00546
O20 -0.00043 0.00014 -0.00600
O21 0.00060 -0.00189 0.00152
O22 0.00138 0.00433 -0.00131
O23 0.00335 -0.00661 -0.00051
O24 -0.00082 -0.00222 0.00154
O25 0.00101 0.00336 -0.00042
O26 -0.00064 0.00181 0.00026
O27 -0.03255 -0.24312 0.15979
O28 -0.00321 0.00249 0.00363
O29 0.00029 0.00129 0.00195
O30 0.00592 -0.02064 0.05176
O31 -0.00346 -0.00003 0.00802
O32 0.00148 0.00427 0.00218
O33 0.01669 0.07597 0.27696
O34 0.00140 0.00431 0.00369
O35 0.00249 -0.00121 0.00359
O36 0.00134 -0.00481 0.00622
Se1 -0.00201 0.00189 0.00241
Se2 -0.00266 0.00240 0.00069
Se3 -0.00108 -0.00523 0.00906
Se4 0.00330 -0.00684 0.00293
Se5 -0.00275 0.01099 0.00730
Se6 -0.00093 0.00140 -0.00010
Se7 0.00098 -0.00092 0.00137
Se8 0.00063 -0.00236 0.00705
Se9 -0.00023 0.00493 -0.01619
Se10 0.00533 0.19780 -0.52276
Se11 0.00028 -0.00348 -0.00054
Se12 -0.00415 -0.01563 0.00376
Sr1 -0.00011 0.01184 -0.01524
Sr2 0.01341 -0.00841 0.02080
Sr3 0.00100 0.00044 0.00388
Sr4 -0.00092 -0.00104 -0.00340
Ba1 0.00024 0.00186 0.00442
Ba2 -0.01373 -0.01105 0.02101
Ba3 0.00051 0.00299 -0.00493
Ba4 -0.00043 -0.00125 0.00333
Ba5 0.02407 -0.00007 0.01080
Ba6 0.00218 -0.00346 -0.00523
Pb1 0.00008 -0.00147 0.00492
Pb2 -0.01808 0.00294 0.00479

Se10 moved by 0.00063 0.00456 -0.01428; energy -160025.171104
O1 0.00046 0.00010 0.00098
O2 0.00079 -0.00141 0.00452
O3 -0.00162 0.00320 -0.00106
O4 -0.00019 0.00138 -0.00052
O5 0.00109 0.00059 0.01259
O6 -0.00648 0.00353 0.00372
O7 0.00179 0.00501 0.00212
O8 0.00057 -0.00147 0.00273
O9 -0.00118 0.00263 0.00553
O10 -0.00080 -0.00273 0.00444
O11 0.00111 0.00014 0.00061
O12 0.00064 0.00091 0.00287
O13 -0.00202 -0.00017 0.00483
O14 0.00174 -0.00143 -0.00009
O15 -0.00013 -0.00142 0.00207
O16 -0.00346 -0.00458 0.00829
O17 0.00118 -0.00319 -0.00223
O18 -0.00080 0.00056 0.00099
O19 0.00013 0.00279 0.00695
O20 0.00115 -0.00026 0.00473
O21 0.00014 0.00138 0.00034
O22 -0.00191 -0.00539 0.00201
O23 0.00155 0.00411 0.00022
O24 0.00117 0.00401 -0.00159
O25 -0.00473 -0.00147 0.00209
O26 0.00094 -0.00252 -0.00055
O27 0.03241 0.22228 -0.15120
O28 0.00292 -0.00714 -0.00074
O29 -0.00051 -0.00071 -0.00235
O30 -0.00527 0.02076 -0.05184
O31 0.00255 -0.00028 -0.00921
O32 -0.00031 -0.00495 -0.00318
O33 -0.01609 -0.08676 -0.29881
O34 -0.00313 -0.00435 -0.00322
O35 0.00022 0.00004 -0.00579
O36 -0.00056 0.00330 -0.00523
Se1 -0.00103 -0.00228 -0.00317
Se2 0.00566 -0.00490 -0.00220
Se3 0.00055 0.00241 -0.01349
Se4 0.00110 0.00738 -0.00586
Se5 -0.00233 -0.01229 -0.00904
Se6 0.00170 0.00109 -0.00300
Se7 -0.00187 0.00703 -0.00008
Se8 0.00207 0.00175 -0.00522
Se9 -0.00161 -0.00248 0.01719
Se10 -0.00697 -0.16618 0.53720
Se11 -0.00003 -0.00025 0.00207
Se12 0.00662 0.01657 -0.00579
Sr1 0.00011 -0.01205 0.01496
Sr2 -0.01373 0.00781 -0.01995
Sr3 -0.00071 -0.00077 -0.00335
Sr4 0.00151 0.00011 0.00512
Ba1 0.00000 -0.00031 -0.00494
Ba2 0.01462 0.01023 -0.02019
Ba3 -0.00041 -0.00179 0.00350
Ba4 0.00025 0.00055 -0.00373
Ba5 -0.02476 0.00013 -0.01056
Ba6 -0.00238 0.00362 0.00490
Pb1 -0.00004 0.00109 -0.00457
Pb2 0.01833 -0.00298 -0.00482

Se11 moved by 0.01500 0.00000 0.00000; energy -160025.171198
O1 -0.01342 -0.00029 -0.00088
O2 -0.00208 0.00015 -0.00027
O3 -0.00085 0.00401 -0.00156
O4 0.06732 0.04825 -0.01378
O5 -0.00452 0.00353 0.00649
O6 -0.00087 -0.00093 0.00012
O7 0.00050 0.00465 0.00119
O8 -0.00615 0.00124 -0.00026
O9 -0.00071 0.00100 0.00099
O10 0.00378 -0.00085 0.00054
O11 0.00480 -0.00286 -0.00117
O12 0.00162 0.00390 0.00068
O13 0.00271 -0.00157 -0.00627
O14 -0.00115 0.00050 0.00138
O15 0.00184 -0.00213 0.00036
O16 -0.00048 0.00068 0.00189
O17 0.00016 -0.00078 -0.00191
O18 0.00062 0.00012 0.00062
O19 -0.00418 -0.00189 0.00571
O20 0.00277 0.00083 0.00043
O21 0.00207 -0.00059 0.00081
O22 0.00069 -0.00087 0.00051
O23 0.00038 -0.00056 0.00023
O24 -0.00147 0.00073 0.00020
O25 -0.00128 0.00148 0.00156
O26 0.38732 -0.07817 0.00887
O27 -0.00052 0.00037 -0.00002
O28 -0.00087 -0.00236 0.00195
O29 0.05967 0.00888 0.00993
O30 -0.00512 0.00333 -0.00279
O31 -0.00010 -0.00058 0.00124
O32 0.00228 -0.00038 -0.00065
O33 -0.00257 -0.00015 0.00011
O34 -0.00602 -0.00073 0.00079
O35 0.00409 -0.00021 -0.00135
O36 0.00303 -0.00674 0.00293
Se1 -0.00624 -0.00530 -0.00075
Se2 0.00125 -0.00263 0.00047
Se3 0.00132 -0.00341 -0.00616
Se4 0.02219 -0.00457 -0.00187
Se5 -0.00158 -0.00232 -0.00362
Se6 -0.00076 0.00230 -0.00194
Se7 0.00137 0.00243 -0.00087
Se8 -0.01196 0.00195 0.00147
Se9 -0.00200 0.00368 -0.00186
Se10 0.00427 -0.00059 0.00019
Se11 -0.55453 0.02360 -0.00976
Se12 0.00052 -0.00001 -0.00163
Sr1 0.00113 -0.00057 -0.00012
Sr2 0.00081 -0.00019 0.00064
Sr3 0.00308 -0.00517 0.00821
Sr4 -0.00125 -0.00856 -0.00154
Ba1 0.00031 0.00142 0.00015
Ba2 0.01400 0.01162 0.00621
Ba3 0.00371 0.00461 -0.01047
Ba4 -0.00040 -0.00118 -0.00087
Ba5 0.00161 -0.01938 -0.00078
Ba6 0.01164 0.00583 0.02288
Pb1 0.01969 0.01628 -0.01633
Pb2 -0.00146 -0.00083 -0.00028

Se11 moved by -0.01500 0.00000 0.00000; energy -160025.171358
O1 0.01001 0.00057 0.00259
O2 0.00332 -0.00140 -0.00069
O3 -0.00120 -0.00040 0.00121
O4 -0.06749 -0.04584 0.01274
O5 0.00331 -0.00063 -0.00276
O6 -0.00035 -0.00046 0.00072
O7 -0.00111 -0.00346 0.00057
O8 0.00595 -0.00041 0.00126
O9 -0.00028 0.00052 0.00242
O10 -0.00379 0.00078 -0.00091
O11 -0.00026 0.00084 0.00029
O12 -0.00120 -0.00346 -0.00033
O13 -0.00560 0.00339 0.00639
O14 0.00135 -0.00046 -0.00105
O15 -0.00152 -0.00050 0.00000
O16 0.00022 0.00002 -0.00134
O17 0.00069 -0.00144 -0.00376
O18 -0.00180 0.00075 0.00002
O19 0.00351 0.00232 -0.00416
O20 -0.00204 -0.00095 -0.00179
O21 -0.00126 0.00006 0.00100
O22 -0.00118 -0.00017 0.00017
O23 0.00439 -0.00193 -0.00072
O24 0.00179 0.00110 -0.00031
O25 -0.00240 0.00043 0.00012
O26 -0.35471 0.06523 -0.01006
O27 0.00135 -0.00232 0.00104
O28 0.00056 -0.00230 0.00092
O29 -0.05931 -0.00902 -0.01171
O30 0.00398 -0.00217 0.00287
O31 -0.00075 0.00023 -0.00245
O32 -0.00105 -0.00030 -0.00035
O33 0.00248 -0.00078 -0.00087
O34 0.00420 0.00059 -0.00026
O35 -0.00135 -0.00091 -0.00087
O36 -0.00226 0.00526 -0.00196
Se1 0.00302 0.00475 0.00004
Se2 0.00174 0.00013 -0.00199
Se3 -0.00185 0.00060 0.00170
Se4 -0.01792 0.00499 -0.00101
Se5 -0.00349 0.00090 0.00188
Se6 0.00151 0.00022 -0.00113
Se7 -0.00221 0.00368 0.00221
Se8 0.01469 -0.00244 0.00064
Se9 0.00021 -0.00121 0.00294
Se10 -0.00442 0.00252 0.00047
Se11 0.52200 -0.01292 0.01281
Se12 0.00189 0.00090 -0.00038
Sr1 -0.00114 0.00045 -0.00019
Sr2 -0.00126 -0.00028 0.00007
Sr3 -0.00264 0.00484 -0.00763
Sr4 0.00193 0.00738 0.00316
Ba1 -0.00008 0.00015 -0.00065
Ba2 -0.01337 -0.01273 -0.00531
Ba3 -0.00344 -0.00332 0.00900
Ba4 0.00023 0.00048 0.00048
Ba5 -0.00209 0.01927 0.00091
Ba6 -0.01179 -0.00541 -0.02266
Pb1 -0.01946 -0.01642 0.01621
Pb2 0.00171 0.00066 0.00043

Se11 moved by -0.00214 0.01485 -0.00001; energy -160025.171030
O1 0.00372 0.00373 0.00183
O2 0.00151 -0.00202 -0.00178
O3 0.00218 -0.00598 0.00102
O4 0.04004 0.33785 -0.13291
O5 0.00084 0.00170 -0.00253
O6 0.00162 -0.00409 0.00039
O7 -0.00185 -0.00619 0.00161
O8 -0.00006 0.00603 -0.00209
O9 0.00003 -0.00185 0.00213
O10 -0.00039 -0.00025 -0.00510
O11 -0.00110 -0.00118 0.00162
O12 -0.00096 -0.00515 0.00093
O13 -0.00361 0.00618 -0.00024
O14 0.00219 -0.00018 -0.00156
O15 -0.00346 -0.00075 0.00403
O16 0.00014 0.00092 -0.00050
O17 0.00062 -0.00204 -0.00364
O18 -0.00182 -0.00019 0.00179
O19 0.00367 0.00182 -0.00091
O20 -0.00048 -0.00119 -0.00351
O21 -0.00065 0.00088 0.00331
O22 -0.00048 -0.00006 0.00031
O23 0.00407 0.00000 0.00103
O24 0.00103 0.00083 0.00041
O25 -0.00166 -0.00047 -0.00071
O26 -0.12677 0.09215 -0.00254
O27 0.00054 -0.00295 0.00134
O28 0.00041 -0.00419 0.00127
O29 0.00633 0.10735 0.10839
O30 0.00259 -0.00093 0.00256
O31 -0.00033 0.00021 0.00326
O32 -0.00097 -0.00094 -0.00435
O33 0.00078 -0.00182 0.00028
O34 0.00018 0.00631 0.00111
O35 0.00482 -0.00551 0.00007
O36 -0.00400 -0.00832 0.00436
Se1 0.00364 0.01485 -0.00693
Se2 0.00008 0.00648 -0.00291
Se3 -0.00090 -0.00005 0.00121
Se4 -0.00704 -0.01036 -0.00056
Se5 -0.00348 -0.00019 -0.00104
Se6 0.00184 0.00268 -0.00454
Se7 -0.00278 0.00396 0.00160
Se8 0.00571 -0.00531 0.01063
Se9 -0.00326 0.01197 -0.00751
Se10 -0.00228 0.00262 -0.00095
Se11 0.08968 -0.56609 0.02422
Se12 0.00065 0.00105 0.00123
Sr1 0.00144 0.00296 0.00152
Sr2 0.00058 0.00009 0.00037
Sr3 -0.01186 0.00165 -0.01624
Sr4 -0.00492 0.02269 0.01909
Ba1 0.00032 0.00199 -0.00112
Ba2 0.01033 0.00625 0.00612
Ba3 -0.00040 -0.00488 -0.00352
Ba4 -0.00043 0.00252 0.00055
Ba5 -0.00917 0.02238 0.00246
Ba6 -0.00049 -0.00888 -0.00930
Pb1 0.00485 -0.01799 0.00643
Pb2 -0.00085 -0.00011 -0.00153

Se11 moved by 0.00214 -0.01485 0.00001; energy -160025.171195
O1 -0.00712 -0.00332 -0.00013
O2 -0.00023 0.00075 0.00081
O3 -0.00411 0.00955 -0.00135
O4 -0.03706 -0.30983 0.11558
O5 -0.00203 0.00112 0.00616
O6 -0.00280 0.00269 0.00047
O7 0.00116 0.00725 0.00021
O8 -0.00017 -0.00517 0.00304
O9 -0.00100 0.00337 0.00131
O10 0.00036 0.00019 0.00483
O11 0.00548 -0.00073 -0.00248
O12 0.00131 0.00547 -0.00055
O13 0.00079 -0.00438 0.00034
O14 -0.00194 0.00026 0.00191
O15 0.00368 -0.00188 -0.00366
O16 -0.00042 -0.00024 0.00100
O17 0.00025 -0.00015 -0.00202
O18 0.00061 0.00108 -0.00112
O19 -0.00425 -0.00133 0.00233
O20 0.00122 0.00107 0.00218
O21 0.00142 -0.00143 -0.00146
O22 -0.00003 -0.00093 0.00038
O23 0.00076 -0.00253 -0.00152
O24 -0.00068 0.00099 -0.00048
O25 -0.00206 0.00238 0.00236
O26 0.13401 -0.09352 0.00174
O27 0.00029 0.00095 -0.00031
O28 -0.00069 -0.00040 0.00159
O29 -0.00609 -0.10675 -0.10592
O30 -0.00368 0.00199 -0.00244
O31 -0.00053 -0.00058 -0.00457
O32 0.00212 0.00028 0.00331
O33 -0.00086 0.00085 -0.00106
O34 -0.00192 -0.00651 -0.00054
O35 -0.00212 0.00435 -0.00232
O36 0.00481 0.00678 -0.00336
Se1 -0.00660 -0.01521 0.00606
Se2 0.00289 -0.00891 0.00133
Se3 0.00035 -0.00270 -0.00560
Se4 0.01165 0.01062 -0.00236
Se5 -0.00161 -0.00116 -0.00064
Se6 -0.00107 -0.00019 0.00142
Se7 0.00192 0.00210 -0.00029
Se8 -0.00299 0.00485 -0.00878
Se9 0.00150 -0.00967 0.00879
Se10 0.00205 -0.00060 0.00162
Se11 -0.09960 0.53865 -0.00948
Se12 0.00179 -0.00020 -0.00321
Sr1 -0.00142 -0.00316 -0.00181
Sr2 -0.00107 -0.00055 0.00035
Sr3 0.01203 -0.00202 0.01662
Sr4 0.00536 -0.02327 -0.01693
Ba1 -0.00007 -0.00044 0.00058
Ba2 -0.00980 -0.00708 -0.00519
Ba3 0.00057 0.00625 0.00199
Ba4 0.00026 -0.00323 -0.00098
Ba5 0.00893 -0.02234 -0.00232
Ba6 0.00010 0.00922 0.00875
Pb1 -0.00487 0.01737 -0.00587
Pb2 0.00117 -0.00002 0.00171

Se11 moved by -0.00063 -0.00456 0.01428; energy -160025.171121
O1 -0.00050 -0.00044 0.00555
O2 0.00083 -0.00075 -0.00116
O3 -0.00407 0.00666 0.00200
O4 -0.03227 -0.22163 0.15112
O5 -0.00035 -0.00022 0.00239
O6 -0.00222 0.00076 0.00068
O7 0.00057 0.00516 0.00357
O8 -0.00300 0.00053 0.00912
O9 -0.00123 0.00283 0.00108
O10 -0.00101 -0.00310 0.00140
O11 0.00510 0.00144 -0.00169
O12 0.00184 0.00504 -0.00149
O13 -0.00056 -0.00446 -0.00041
O14 0.00601 -0.00420 -0.00315
O15 0.00345 0.00362 -0.00784
O16 0.00013 0.00046 -0.00163
O17 0.00113 -0.00299 -0.00666
O18 -0.00075 0.00122 -0.00469
O19 -0.00108 0.00044 -0.00466
O20 -0.00007 -0.00262 -0.00688
O21 -0.00130 0.00058 -0.00987
O22 -0.00072 -0.00126 -0.00236
O23 0.00302 -0.00017 -0.00502
O24 0.00096 0.00365 -0.00465
O25 -0.00075 -0.00017 -0.00022
O26 0.00521 -0.02064 0.05179
O27 0.00056 -0.00055 0.00017
O28 0.00048 -0.00371 0.00234
O29 0.01579 0.08667 0.29809
O30 -0.00133 0.00271 0.00048
O31 -0.00104 0.00170 -0.00283
O32 -0.00153 -0.00480 -0.00174
O33 0.00037 0.00053 0.00178
O34 0.00008 -0.00415 0.00602
O35 -0.00077 -0.00051 -0.00124
O36 0.00265 0.00351 0.00401
Se1 -0.00691 -0.01632 0.00440
Se2 0.00292 -0.00522 -0.00001
Se3 -0.00159 -0.00123 -0.00073
Se4 0.00289 0.00390 -0.01811
Se5 -0.00327 -0.00274 0.00531
Se6 -0.00044 -0.00254 0.00976
Se7 -0.00462 0.00672 0.00209
Se8 0.00115 0.01134 0.00913
Se9 0.00021 -0.00593 0.00496
Se10 0.00005 -0.00062 -0.00098
Se11 0.00710 0.16546 -0.53629
Se12 0.00072 0.00253 0.00179
Sr1 -0.00122 -0.00066 -0.00442
Sr2 0.00062 0.00037 0.00397
Sr3 0.01366 -0.00823 0.02054
Sr4 0.00019 0.01149 -0.01422
Ba1 -0.00022 -0.00012 0.00328
Ba2 0.00081 0.00196 -0.00372
Ba3 -0.01419 -0.01004 0.01997
Ba4 0.00004 0.00074 0.00450
Ba5 0.00206 -0.00343 -0.00499
Ba6 0.02444 0.00010 0.01051
Pb1 -0.01825 0.00270 0.00507
Pb2 0.00021 -0.00137 0.00481

Se11 moved by 0.00063 0.00456 -0.01428; energy -160025.171104
O1 -0.00282 0.00080 -0.00386
O2 0.00045 -0.00051 0.00018
O3 0.00208 -0.00304 -0.00235
O4 0.03317 0.24416 -0.16046
O5 -0.00081 0.00306 0.00120
O6 0.00101 -0.00214 0.00016
O7 -0.00122 -0.00406 -0.00181
O8 0.00298 0.00027 -0.00812
O9 0.00025 -0.00133 0.00231
O10 0.00099 0.00314 -0.00176
O11 -0.00064 -0.00340 0.00081
O12 -0.00146 -0.00468 0.00183
O13 -0.00234 0.00628 0.00032
O14 -0.00572 0.00422 0.00348
O15 -0.00324 -0.00625 0.00823
O16 -0.00039 0.00025 0.00213
O17 -0.00026 0.00079 0.00099
O18 -0.00044 -0.00036 0.00532
O19 0.00049 0.00003 0.00610
O20 0.00082 0.00253 0.00556
O21 0.00205 -0.00110 0.01160
O22 0.00020 0.00022 0.00303
O23 0.00182 -0.00232 0.00451
O24 -0.00060 -0.00182 0.00455
O25 -0.00295 0.00208 0.00189
O26 -0.00664 0.02091 -0.05185
O27 0.00028 -0.00144 0.00087
O28 -0.00077 -0.00095 0.00055
O29 -0.01668 -0.07623 -0.27742
O30 0.00024 -0.00161 -0.00032
O31 0.00019 -0.00200 0.00162
O32 0.00269 0.00410 0.00075
O33 -0.00043 -0.00147 -0.00253
O34 -0.00183 0.00395 -0.00542
O35 0.00350 -0.00066 -0.00096
O36 -0.00190 -0.00516 -0.00290
Se1 0.00383 0.01590 -0.00512
Se2 0.00007 0.00274 -0.00150
Se3 0.00104 -0.00154 -0.00363
Se4 0.00157 -0.00346 0.01529
Se5 -0.00183 0.00136 -0.00698
Se6 0.00119 0.00509 -0.01279
Se7 0.00371 -0.00060 -0.00079
Se8 0.00153 -0.01202 -0.00724
Se9 -0.00199 0.00828 -0.00385
Se10 -0.00026 0.00261 0.00162
Se11 -0.00544 -0.19886 0.52409
Se12 0.00171 -0.00163 -0.00379
Sr1 0.00122 0.00049 0.00410
Sr2 -0.00110 -0.00084 -0.00327
Sr3 -0.01352 0.00803 -0.02015
Sr4 0.00039 -0.01239 0.01591
Ba1 0.00046 0.00169 -0.00378
Ba2 -0.00010 -0.00281 0.00472
Ba3 0.01412 0.01121 -0.02121
Ba4 -0.00021 -0.00143 -0.00487
Ba5 -0.00250 0.00371 0.00515
Ba6 -0.02440 0.00028 -0.01091
Pb1 0.01834 -0.00322 -0.00456
Pb2 0.00009 0.00119 -0.00469

Se12 moved by 0.01500 0.00000 0.00000; energy -160025.171515
O1 -0.00266 0.00108 0.00240
O2 0.00483 -0.00297 -0.00659
O3 -0.00237 0.00164 -0.00028
O4 0.00055 0.00170 -0.00041
O5 0.00137 0.00215 0.00278
O6 -0.00203 -0.00052 0.00076
O7 0.00173 -0.00040 0.00266
O8 -0.00014 0.00075 0.00184
O9 -0.00196 -0.00006 0.00325
O10 -0.00071 -0.00031 0.00156
O11 0.00310 -0.00099 0.00025
O12 0.00108 -0.00103 0.00142
O13 -0.00428 0.00175 0.00078
O14 -0.01229 -0.00044 -0.00112
O15 0.00043 0.00107 0.00228
O16 0.00435 -0.00184 0.00123
O17 -0.00360 -0.00060 -0.00266
O18 -0.00067 0.00018 0.00019
O19 -0.00019 0.00059 0.00060
O20 -0.00371 0.00228 0.00514
O21 -0.00018 0.00823 0.00198
O22 0.07583 0.06729 -0.02278
O23 0.00240 -0.00161 -0.00061
O24 0.00060 0.00299 -0.00125
O25 0.32882 -0.05306 0.02283
O26 0.00069 0.00016 0.00065
O27 0.00360 -0.01013 0.00437
O28 -0.00561 -0.00259 0.00209
O29 0.00156 0.00067 -0.00037
O30 0.00507 0.00113 -0.00147
O31 -0.00447 -0.00047 -0.00128
O32 0.06062 0.00742 0.00491
O33 0.00046 -0.00099 0.00212
O34 -0.00158 -0.00010 0.00084
O35 -0.00464 0.00220 -0.00488
O36 -0.00071 0.00128 -0.00051
Se1 -0.00197 0.00066 -0.00207
Se2 0.00249 -0.00168 -0.00166
Se3 -0.01243 0.00178 -0.00044
Se4 0.00378 -0.00052 -0.00320
Se5 -0.00363 -0.00204 -0.00007
Se6 -0.00012 -0.00260 -0.00379
Se7 0.01898 -0.00283 -0.00056
Se8 0.00285 -0.00180 -0.00436
Se9 0.00407 -0.00001 0.00120
Se10 -0.00476 0.00553 -0.00411
Se11 -0.00056 -0.00252 0.00000
Se12 -0.50281 -0.00049 -0.00828
Sr1 0.00409 0.00362 -0.01078
Sr2 0.01113 0.00964 0.00554
Sr3 0.00076 -0.00015 -0.00010
Sr4 0.01011 0.00580 0.02190
Ba1 0.00133 -0.00466 0.00623
Ba2 0.00176 -0.00021 0.00049
Ba3 0.00207 -0.00069 0.00002
Ba4 0.01628 0.01131 -0.01491
Ba5 -0.00187 -0.00041 0.00016
Ba6 -0.00202 -0.00869 -0.00102
Pb1 -0.00090 -0.00088 -0.00152
Pb2 0.00604 -0.03462 -0.00140

Se12 moved by -0.01500 0.00000 0.00000; energy -160025.171328
O1 -0.00061 -0.00073 -0.00069
O2 -0.00351 0.00171 0.00557
O3 0.00039 0.00198 -0.00005
O4 -0.00067 0.00195 -0.00134
O5 -0.00253 0.00074 0.00093
O6 0.00086 -0.00088 0.00008
O7 -0.00243 0.00153 -0.00093
O8 0.00008 0.00007 -0.00080
O9 0.00101 0.00160 0.00012
O10 0.00069 0.00030 -0.00191
O11 0.00134 -0.00097 -0.00113
O12 -0.00074 0.00136 -0.00106
O13 0.00148 0.00005 -0.00069
O14 0.01268 0.00057 0.00148
O15 -0.00022 -0.00377 -0.00191
O16 -0.00462 0.00263 -0.00067
O17 0.00462 -0.00164 -0.00299
O18 -0.00059 0.00073 0.00044
O19 -0.00042 -0.00015 0.00086
O20 0.00446 -0.00244 -0.00652
O21 0.00093 -0.00886 -0.00019
O22 -0.07595 -0.06797 0.02323
O23 0.00243 -0.00091 0.00011
O24 -0.00021 -0.00116 0.00116
O25 -0.36239 0.06677 -0.02156
O26 -0.00040 -0.00088 -0.00092
O27 -0.00271 0.00804 -0.00324
O28 0.00537 -0.00210 0.00084
O29 -0.00181 -0.00009 -0.00002
O30 -0.00617 -0.00008 0.00160
O31 0.00365 0.00012 0.00008
O32 -0.06005 -0.00741 -0.00441
O33 -0.00054 0.00006 -0.00287
O34 -0.00015 -0.00008 -0.00026
O35 0.00744 -0.00343 0.00270
O36 0.00149 -0.00284 0.00155
Se1 -0.00106 -0.00104 0.00133
Se2 0.00047 -0.00077 0.00015
Se3 0.01180 -0.00467 -0.00422
Se4 0.00057 0.00091 0.00028
Se5 -0.00148 0.00067 -0.00162
Se6 0.00100 0.00524 0.00071
Se7 -0.01977 0.00891 0.00184
Se8 -0.00017 0.00124 0.00629
Se9 -0.00589 0.00256 -0.00016
Se10 0.00455 -0.00353 0.00472
Se11 0.00081 -0.00118 0.00152
Se12 0.53545 -0.01164 0.00543
Sr1 -0.00426 -0.00385 0.01048
Sr2 -0.01156 -0.00993 -0.00475
Sr3 -0.00047 -0.00019 0.00064
Sr4 -0.00959 -0.00686 -0.02077
Ba1 -0.00125 0.00621 -0.00679
Ba2 -0.00108 -0.00066 0.00050
Ba3 -0.00194 0.00189 -0.00145
Ba4 -0.01665 -0.01225 0.01501
Ba5 0.00148 0.00052 -0.00001
Ba6 0.00168 0.00929 0.00076
Pb1 0.00095 0.00048 0.00186
Pb2 -0.00578 0.03485 0.00160

Se12 moved by -0.00214 0.01485 -0.00001; energy -160025.171421
O1 0.00009 -0.00002 -0.00102
O2 -0.00187 0.00442 -0.00123
O3 -0.00035 0.00153 0.00105
O4 -0.00026 0.00215 -0.00125
O5 -0.00112 0.00024 -0.00086
O6 0.00059 0.00096 0.00275
O7 -0.00156 0.00224 0.00260
O8 0.00018 -0.00050 -0.00029
O9 0.00212 0.00136 0.00347
O10 0.00026 0.00172 -0.00099
O11 0.00149 -0.00230 0.00087
O12 -0.00183 0.00025 0.00419
O13 -0.00037 -0.00064 -0.00146
O14 0.00440 0.00430 0.00051
O15 -0.00077 -0.00680 0.00029
O16 -0.00041 0.00106 -0.00571
O17 -0.00132 0.00510 -0.00538
O18 -0.00163 -0.00209 0.00108
O19 -0.00014 -0.00268 0.00041
O20 0.00258 -0.00055 -0.00700
O21 -0.00035 -0.00897 0.00016
O22 0.05658 0.28631 -0.09275
O23 0.00418 -0.00483 -0.00083
O24 0.00235 -0.00630 0.00114
O25 -0.13462 0.08882 -0.00632
O26 -0.00009 -0.00176 -0.00211
O27 -0.00322 -0.00804 0.00406
O28 0.00093 0.00407 0.00182
O29 -0.00201 -0.00079 -0.00429
O30 0.00384 -0.00543 0.00177
O31 0.00146 -0.00128 0.00090
O32 0.00529 0.09838 0.10435
O33 0.00018 0.00034 0.00535
O34 0.00024 -0.00236 -0.00009
O35 0.00512 -0.00230 0.00216
O36 0.00041 -0.00370 0.00185
Se1 -0.00061 0.00175 -0.00343
Se2 0.00070 -0.00153 -0.00326
Se3 0.00318 -0.00733 0.00853
Se4 0.00024 0.00118 -0.00054
Se5 -0.00322 0.00767 -0.00177
Se6 0.00258 0.01323 -0.00397
Se7 -0.00817 -0.00690 0.00066
Se8 0.00072 0.00090 0.00626
Se9 -0.00292 0.00327 -0.00203
Se10 -0.00444 0.01482 -0.01160
Se11 -0.00024 -0.00118 0.00318
Se12 0.08686 -0.50897 -0.00349
Sr1 -0.00061 -0.00663 -0.00300
Sr2 0.00708 0.00292 0.00617
Sr3 0.00041 0.00153 0.00002
Sr4 0.00104 -0.01116 -0.00671
Ba1 -0.01217 0.00321 -0.01606
Ba2 0.00119 0.00016 -0.00003
Ba3 0.00165 0.00518 0.00088
Ba4 0.00876 -0.01356 0.00111
Ba5 -0.00103 0.00011 -0.00261
Ba6 -0.00651 0.02586 0.01678
Pb1 -0.00034 0.00322 0.00149
Pb2 -0.01455 0.03033 0.00425

Se12 moved by 0.00214 -0.01485 0.00001; energy -160025.171319
O1 -0.00341 0.00032 0.00271
O2 0.00311 -0.00563 0.00026
O3 -0.00166 0.00211 -0.00143
O4 0.00016 0.00146 -0.00050
O5 -0.00007 0.00264 0.00453
O6 -0.00181 -0.00234 -0.00192
O7 0.00090 -0.00109 -0.00091
O8 -0.00026 0.00130 0.00131
O9 -0.00311 0.00015 -0.00007
O10 -0.00028 -0.00171 0.00068
O11 0.00297 0.00032 -0.00177
O12 0.00221 0.00009 -0.00385
O13 -0.00248 0.00247 0.00157
O14 -0.00408 -0.00432 -0.00017
O15 0.00103 0.00417 0.00006
O16 0.00017 -0.00028 0.00619
O17 0.00237 -0.00732 -0.00023
O18 0.00046 0.00295 -0.00045
O19 -0.00049 0.00313 0.00103
O20 -0.00183 0.00051 0.00572
O21 0.00114 0.00847 0.00157
O22 -0.06249 -0.30981 0.10672
O23 0.00062 0.00232 0.00031
O24 -0.00204 0.00815 -0.00126
O25 0.12393 -0.08592 0.00825
O26 0.00043 0.00104 0.00189
O27 0.00407 0.00607 -0.00300
O28 -0.00121 -0.00870 0.00105
O29 0.00184 0.00133 0.00393
O30 -0.00485 0.00652 -0.00163
O31 -0.00231 0.00095 -0.00209
O32 -0.00461 -0.09869 -0.10758
O33 -0.00026 -0.00126 -0.00599
O34 -0.00202 0.00211 0.00069
O35 -0.00240 0.00120 -0.00439
O36 0.00036 0.00219 -0.00083
Se1 -0.00243 -0.00212 0.00274
Se2 0.00228 -0.00098 0.00176
Se3 -0.00375 0.00440 -0.01289
Se4 0.00413 -0.00073 -0.00237
Se5 -0.00187 -0.00906 0.00012
Se6 -0.00183 -0.01070 0.00100
Se7 0.00707 0.01312 0.00072
Se8 0.00198 -0.00152 -0.00441
Se9 0.00120 -0.00083 0.00307
Se10 0.00418 -0.01253 0.01193
Se11 0.00046 -0.00249 -0.00168
Se12 -0.07180 0.53080 -0.00977
Sr1 0.00054 0.00631 0.00279
Sr2 -0.00740 -0.00343 -0.00537
Sr3 -0.00012 -0.00186 0.00054
Sr4 -0.00028 0.01023 0.00863
Ba1 0.01247 -0.00159 0.01561
Ba2 -0.00047 -0.00103 0.00101
Ba3 -0.00154 -0.00391 -0.00232
Ba4 -0.00891 0.01299 -0.00163
Ba5 0.00057 -0.00003 0.00274
Ba6 0.00642 -0.02587 -0.01749
Pb1 0.00038 -0.00361 -0.00111
Pb2 0.01454 -0.03046 -0.00406

Se12 moved by -0.00063 -0.00456 0.01428; energy -160025.171109
O1 0.00325 -0.00445 -0.00289
O2 0.00107 -0.00519 0.00012
O3 -0.00107 0.00443 -0.00415
O4 -0.00038 0.00130 -0.00313
O5 -0.00182 -0.00203 -0.00388
O6 -0.00017 0.00012 -0.00450
O7 -0.00228 0.00105 -0.01134
O8 0.00035 -0.00105 -0.00289
O9 -0.00192 0.00085 -0.00336
O10 0.00045 -0.00092 -0.00164
O11 0.00303 -0.00069 -0.00508
O12 0.00267 0.00559 -0.00808
O13 -0.00117 0.00081 -0.00035
O14 0.00238 -0.00106 0.00457
O15 0.00121 0.00320 -0.00173
O16 -0.00112 -0.00320 0.00303
O17 -0.00239 -0.00042 0.00538
O18 0.00105 0.00403 -0.00065
O19 -0.00061 0.00246 0.00010
O20 0.00006 -0.00127 0.00164
O21 0.00070 0.00403 0.00353
O22 -0.05033 -0.21180 0.13673
O23 0.00121 0.00004 0.00047
O24 -0.00177 0.00465 0.00171
O25 0.01768 -0.02114 0.05328
O26 0.00153 -0.00108 -0.00100
O27 0.00288 0.00323 0.00564
O28 0.00356 -0.00677 0.00705
O29 -0.00219 -0.00428 -0.00131
O30 -0.00343 0.00140 0.00002
O31 0.00001 0.00064 0.00100
O32 0.01348 0.06974 0.29797
O33 -0.00006 0.00177 -0.00329
O34 -0.00048 -0.00121 0.00060
O35 0.00075 0.00099 0.00063
O36 0.00054 0.00012 0.00007
Se1 -0.00337 -0.00407 0.01109
Se2 0.00122 -0.00283 0.00519
Se3 0.00105 0.01064 0.00547
Se4 -0.00139 0.00339 -0.00004
Se5 -0.00139 -0.00389 -0.00076
Se6 -0.00251 -0.01086 0.00148
Se7 -0.00173 0.00663 -0.01537
Se8 0.00003 0.00016 0.00084
Se9 -0.00118 -0.00064 0.00016
Se10 0.00126 -0.00976 0.00703
Se11 -0.00031 0.00004 0.00350
Se12 0.01479 0.17463 -0.53002
Sr1 -0.01489 -0.00895 0.02180
Sr2 0.00026 0.00259 -0.00431
Sr3 -0.00019 -0.00096 0.00308
Sr4 0.02419 0.00121 0.01101
Ba1 0.01389 -0.00779 0.01910
Ba2 0.00112 -0.00019 0.00446
Ba3 -0.00162 -0.00069 -0.00473
Ba4 -0.02082 0.00112 0.00778
Ba5 0.00044 -0.00155 0.00427
Ba6 0.00068 0.01054 -0.01467
Pb1 0.00038 0.00134 0.00531
Pb2 0.00339 -0.00400 -0.00593

Se12 moved by 0.00063 0.00456 -0.01428; energy -160025.171101
O1 -0.00662 0.00484 0.00460
O2 0.00026 0.00395 -0.00091
O3 -0.00092 -0.00080 0.00381
O4 0.00029 0.00237 0.00139
O5 0.00062 0.00488 0.00755
O6 -0.00105 -0.00153 0.00535
O7 0.00167 0.00005 0.01325
O8 -0.00043 0.00186 0.00392
O9 0.00093 0.00066 0.00678
O10 -0.00047 0.00090 0.00134
O11 0.00140 -0.00125 0.00422
O12 -0.00229 -0.00526 0.00844
O13 -0.00168 0.00101 0.00047
O14 -0.00215 0.00109 -0.00423
O15 -0.00098 -0.00585 0.00214
O16 0.00087 0.00386 -0.00246
O17 0.00320 -0.00175 -0.01102
O18 -0.00228 -0.00314 0.00130
O19 -0.00001 -0.00199 0.00140
O20 0.00067 0.00118 -0.00287
O21 0.00006 -0.00451 -0.00172
O22 0.04732 0.19427 -0.12995
O23 0.00361 -0.00256 -0.00097
O24 0.00212 -0.00282 -0.00179
O25 -0.01995 0.02225 -0.05168
O26 -0.00122 0.00037 0.00075
O27 -0.00202 -0.00512 -0.00473
O28 -0.00388 0.00215 -0.00421
O29 0.00201 0.00490 0.00090
O30 0.00237 -0.00032 0.00008
O31 -0.00090 -0.00099 -0.00225
O32 -0.01116 -0.08022 -0.32245
O33 -0.00003 -0.00278 0.00254
O34 -0.00127 0.00104 -0.00005
O35 0.00198 -0.00215 -0.00290
O36 0.00024 -0.00164 0.00093
Se1 0.00035 0.00365 -0.01193
Se2 0.00177 0.00035 -0.00671
Se3 -0.00156 -0.01332 -0.00991
Se4 0.00580 -0.00302 -0.00284
Se5 -0.00371 0.00251 -0.00095
Se6 0.00334 0.01342 -0.00461
Se7 0.00079 -0.00060 0.01663
Se8 0.00267 -0.00075 0.00096
Se9 -0.00057 0.00313 0.00094
Se10 -0.00143 0.01203 -0.00644
Se11 0.00054 -0.00378 -0.00199
Se12 -0.01238 -0.14676 0.54551
Sr1 0.01514 0.00884 -0.02238
Sr2 -0.00066 -0.00301 0.00504
Sr3 0.00048 0.00061 -0.00256
Sr4 -0.02395 -0.00221 -0.00924
Ba1 -0.01355 0.00923 -0.01952
Ba2 -0.00041 -0.00067 -0.00346
Ba3 0.00175 0.00192 0.00332
Ba4 0.02050 -0.00178 -0.00824
Ba5 -0.00088 0.00168 -0.00409
Ba6 -0.00093 -0.01020 0.01442
Pb1 -0.00033 -0.00176 -0.00500
Pb2 -0.00306 0.00352 0.00608

Sr1 moved by 0.01500 0.00000 0.00000; energy -160025.174772
O1 0.00295 0.00094 0.00166
O2 0.00242 -0.00073 0.00012
O3 -0.01353 -0.00024 0.00656
O4 -0.00257 -0.00049 -0.00101
O5 0.00022 0.00146 0.00157
O6 0.00215 -0.00029 -0.00068
O7 0.00269 -0.00295 -0.00856
O8 0.00094 0.00169 0.00195
O9 -0.00234 0.00208 0.00911
O10 -0.00133 -0.00117 0.00009
O11 0.00815 -0.00287 -0.00192
O12 0.00011 0.00519 -0.00575
O13 -0.00175 0.00096 0.00010
O14 -0.00458 0.00260 -0.00110
O15 -0.00016 -0.00225 -0.00005
O16 0.00012 0.00099 0.00011
O17 0.00079 -0.00079 -0.00889
O18 -0.00213 0.00032 -0.00042
O19 0.00077 0.00049 0.00062
O20 -0.00047 -0.00020 -0.00047
O21 -0.00038 -0.00070 0.00026
O22 -0.00099 -0.00394 0.00439
O23 0.00295 -0.00120 -0.00007
O24 0.00096 0.00207 -0.00025
O25 -0.00664 0.00272 0.00276
O26 -0.00021 -0.00013 -0.00016
O27 0.00527 0.00202 0.00276
O28 0.01153 0.00097 0.00554
O29 -0.00151 -0.00045 0.00024
O30 -0.00179 0.00138 0.00053
O31 -0.00303 -0.00281 -0.00459
O32 0.01145 0.00526 0.00041
O33 0.00628 -0.00102 0.00053
O34 0.00026 0.00259 -0.00037
O35 -0.00569 -0.00073 -0.00194
O36 -0.00253 -0.00529 0.00109
Se1 0.00833 0.00188 0.02584
Se2 0.01814 0.00765 -0.01720
Se3 -0.00160 -0.00221 -0.00207
Se4 0.00447 -0.01022 -0.00201
Se5 -0.00284 -0.00130 -0.00079
Se6 0.00147 0.00228 -0.00030
Se7 0.00173 -0.00916 0.01281
Se8 0.00168 0.00016 0.00063
Se9 0.01054 0.01099 0.00495
Se10 -0.00166 -0.00449 -0.00162
Se11 0.00125 -0.00026 0.00004
Se12 0.00540 0.00045 -0.01658
Sr1 -0.07202 -0.00234 -0.00768
Sr2 -0.00296 0.00120 0.00190
Sr3 0.00270 -0.00172 -0.00139
Sr4 0.01644 0.00086 -0.00006
Ba1 -0.00623 -0.00029 -0.00144
Ba2 -0.00191 0.00196 -0.00004
Ba3 0.00057 0.00041 0.00000
Ba4 0.00468 -0.00005 0.00041
Ba5 0.00594 -0.00597 0.00066
Ba6 -0.00249 0.00238 -0.00001
Pb1 -0.00373 0.00367 -0.00060
Pb2 0.00370 -0.00138 0.00035

Sr1 moved by -0.01500 0.00000 0.00000; energy -160025.174768
O1 -0.00626 -0.00057 0.00005
O2 -0.00117 -0.00053 -0.00110
O3 0.01164 0.00379 -0.00683
O4 0.00248 0.00418 -0.00073
O5 -0.00142 0.00139 0.00208
O6 -0.00308 -0.00094 0.00125
O7 -0.00468 0.00421 0.01006
O8 -0.00099 -0.00088 -0.00095
O9 0.00138 -0.00059 -0.00567
O10 0.00132 0.00116 -0.00040
O11 -0.00386 0.00088 0.00093
O12 0.00022 -0.00489 0.00617
O13 -0.00106 0.00086 0.00000
O14 0.00487 -0.00257 0.00143
O15 0.00041 -0.00036 0.00041
O16 -0.00039 -0.00030 0.00041
O17 0.00007 -0.00142 0.00323
O18 0.00093 0.00057 0.00107
O19 -0.00139 -0.00003 0.00086
O20 0.00122 0.00010 -0.00084
O21 0.00115 0.00018 0.00155
O22 0.00047 0.00290 -0.00369
O23 0.00187 -0.00130 -0.00042
O24 -0.00061 -0.00024 0.00016
O25 0.00292 -0.00081 -0.00111
O26 0.00050 -0.00059 -0.00009
O27 -0.00449 -0.00394 -0.00165
O28 -0.01127 -0.00581 -0.00195
O29 0.00132 0.00105 -0.00064
O30 0.00062 -0.00026 -0.00041
O31 0.00217 0.00245 0.00332
O32 -0.01070 -0.00631 -0.00093
O33 -0.00636 0.00009 -0.00127
O34 -0.00198 -0.00278 0.00095
O35 0.00847 -0.00047 -0.00029
O36 0.00331 0.00374 -0.00007
Se1 -0.01139 -0.00235 -0.02703
Se2 -0.01506 -0.00990 0.01541
Se3 0.00107 -0.00055 -0.00232
Se4 -0.00024 0.01060 -0.00087
Se5 -0.00224 -0.00009 -0.00092
Se6 -0.00070 0.00021 -0.00277
Se7 -0.00261 0.01530 -0.01148
Se8 0.00100 -0.00075 0.00122
Se9 -0.01221 -0.00835 -0.00382
Se10 0.00154 0.00634 0.00221
Se11 -0.00102 -0.00348 0.00148
Se12 -0.00295 0.00042 0.01460
Sr1 0.07296 0.00230 0.00712
Sr2 0.00246 -0.00166 -0.00122
Sr3 -0.00243 0.00136 0.00190
Sr4 -0.01593 -0.00189 0.00186
Ba1 0.00646 0.00185 0.00096
Ba2 0.00258 -0.00286 0.00106
Ba3 -0.00047 0.00082 -0.00144
Ba4 -0.00486 -0.00064 -0.00081
Ba5 -0.00636 0.00615 -0.00050
Ba6 0.00229 -0.00203 -0.00035
Pb1 0.00381 -0.00404 0.00099
Pb2 -0.00338 0.00125 -0.00021

Sr1 moved by -0.00214 0.01485 -0.00001; energy -160025.174647
O1 0.00484 0.01248 0.00083
O2 0.00094 -0.00035 0.00066
O3 0.00384 0.01194 -0.00491
O4 -0.00052 0.00117 -0.00154
O5 -0.00014 -0.00075 0.00323
O6 -0.00704 0.00709 -0.00099
O7 -0.00071 0.00895 0.00470
O8 0.00267 -0.00424 -0.00628
O9 -0.00197 0.00355 0.00354
O10 -0.00017 -0.00106 0.00103
O11 -0.00293 0.00687 0.00121
O12 0.00102 0.00327 0.00210
O13 -0.00133 -0.00041 -0.00019
O14 0.00231 -0.00031 0.00141
O15 -0.00084 -0.00080 -0.00168
O16 0.00001 0.00013 -0.00103
O17 0.00109 0.00035 0.00119
O18 -0.00069 0.00063 0.00040
O19 0.00006 0.00001 -0.00218
O20 0.00067 0.00065 -0.00168
O21 0.00018 -0.00162 0.00036
O22 -0.00051 -0.00137 0.00318
O23 0.00309 -0.00282 -0.00197
O24 0.00025 -0.00105 0.00036
O25 -0.00565 0.00481 0.00227
O26 0.00008 -0.00328 -0.00027
O27 0.00115 -0.00158 -0.00880
O28 -0.00216 0.00320 0.00073
O29 -0.00002 -0.00121 -0.00037
O30 0.00873 -0.00542 -0.00298
O31 -0.00213 -0.00157 -0.00362
O32 0.00368 0.00964 0.00092
O33 -0.00405 0.00581 -0.00879
O34 0.00021 -0.01169 0.00387
O35 -0.00192 0.00064 -0.00263
O36 -0.00096 -0.00408 0.00057
Se1 0.00339 -0.01031 -0.00515
Se2 0.01062 -0.01435 0.00090
Se3 -0.00070 -0.00169 -0.00317
Se4 -0.01743 0.02101 0.00035
Se5 -0.00346 0.00225 0.00200
Se6 0.00033 0.00072 -0.00072
Se7 -0.00576 0.00644 -0.00977
Se8 0.00161 0.00163 0.00118
Se9 0.00690 0.00437 0.00507
Se10 -0.00779 0.02382 0.01985
Se11 -0.00056 0.00091 0.00119
Se12 0.00434 -0.00550 -0.00983
Sr1 0.00804 -0.08848 0.01302
Sr2 0.00145 -0.00320 0.00323
Sr3 -0.00091 -0.00102 0.00273
Sr4 -0.00065 -0.00500 0.00174
Ba1 -0.00017 -0.00064 -0.00351
Ba2 0.00277 0.00914 -0.00389
Ba3 0.00017 0.00514 -0.00134
Ba4 -0.00046 -0.00047 -0.00261
Ba5 -0.00723 0.00506 -0.00452
Ba6 0.00230 0.00993 -0.00473
Pb1 0.00393 0.00496 0.01059
Pb2 -0.00183 -0.00230 0.00474

Sr1 moved by 0.00214 -0.01485 0.00001; energy -160025.174648
O1 -0.00792 -0.01431 0.00066
O2 0.00031 -0.00089 -0.00162
O3 -0.00574 -0.00838 0.00452
O4 0.00042 0.00244 -0.00019
O5 -0.00105 0.00361 0.00046
O6 0.00596 -0.00833 0.00167
O7 -0.00001 -0.00781 -0.00301
O8 -0.00275 0.00509 0.00738
O9 0.00099 -0.00205 -0.00016
O10 0.00015 0.00108 -0.00134
O11 0.00728 -0.00891 -0.00226
O12 -0.00063 -0.00287 -0.00176
O13 -0.00150 0.00223 0.00031
O14 -0.00202 0.00029 -0.00107
O15 0.00111 -0.00184 0.00205
O16 -0.00027 0.00059 0.00155
O17 -0.00024 -0.00258 -0.00683
O18 -0.00050 0.00023 0.00023
O19 -0.00068 0.00042 0.00366
O20 0.00009 -0.00074 0.00038
O21 0.00059 0.00110 0.00141
O22 -0.00001 0.00030 -0.00247
O23 0.00172 0.00031 0.00146
O24 0.00010 0.00286 -0.00046
O25 0.00192 -0.00288 -0.00060
O26 0.00025 0.00257 0.00003
O27 -0.00035 -0.00022 0.00984
O28 0.00196 -0.00789 0.00227
O29 -0.00018 0.00178 -0.00003
O30 -0.00977 0.00650 0.00307
O31 0.00128 0.00124 0.00241
O32 -0.00271 -0.01045 -0.00165
O33 0.00360 -0.00506 0.00790
O34 -0.00195 0.01152 -0.00329
O35 0.00465 -0.00178 0.00042
O36 0.00175 0.00260 0.00044
Se1 -0.00630 0.00988 0.00457
Se2 -0.00774 0.01181 -0.00232
Se3 0.00017 -0.00111 -0.00125
Se4 0.02202 -0.02094 -0.00332
Se5 -0.00163 -0.00362 -0.00369
Se6 0.00043 0.00181 -0.00232
Se7 0.00492 -0.00016 0.01106
Se8 0.00109 -0.00224 0.00067
Se9 -0.00864 -0.00190 -0.00397
Se10 0.00750 -0.02148 -0.01883
Se11 0.00078 -0.00461 0.00032
Se12 -0.00187 0.00638 0.00770
Sr1 -0.00808 0.08861 -0.01335
Sr2 -0.00191 0.00271 -0.00255
Sr3 0.00121 0.00073 -0.00220
Sr4 0.00126 0.00410 -0.00003
Ba1 0.00040 0.00220 0.00306
Ba2 -0.00201 -0.00999 0.00483
Ba3 -0.00003 -0.00390 -0.00006
Ba4 0.00028 -0.00024 0.00222
Ba5 0.00671 -0.00497 0.00464
Ba6 -0.00258 -0.00962 0.00446
Pb1 -0.00395 -0.00535 -0.01037
Pb2 0.00209 0.00212 -0.00459

Sr1 moved by -0.00063 -0.00456 0.01428; energy -160025.174635
O1 -0.00364 -0.00262 0.00714
O2 0.00036 0.00059 -0.00353
O3 0.00355 -0.00379 0.00523
O4 -0.00051 -0.00137 0.00123
O5 -0.00071 0.00071 -0.00039
O6 0.00528 -0.00454 0.00834
O7 -0.00216 -0.00140 0.00722
O8 -0.00059 0.00165 0.00468
O9 0.00134 -0.00175 -0.00544
O10 0.00064 0.00263 -0.00210
O11 -0.00301 -0.00326 0.00429
O12 -0.00227 0.00415 -0.00445
O13 -0.00151 0.00078 -0.00105
O14 -0.00598 0.00351 -0.00184
O15 0.00039 -0.00149 -0.00133
O16 0.00035 0.00112 -0.00207
O17 -0.00044 -0.00101 -0.01145
O18 -0.00039 0.00042 -0.00176
O19 -0.00024 -0.00171 -0.00284
O20 0.00016 -0.00081 -0.00373
O21 0.00050 -0.00115 -0.00166
O22 0.00141 0.00574 -0.00655
O23 0.00283 -0.00212 -0.00136
O24 0.00048 0.00298 -0.00253
O25 0.00506 -0.00217 -0.00219
O26 0.00019 0.00027 0.00148
O27 0.00072 -0.01542 0.00268
O28 0.00582 -0.00089 0.01077
O29 0.00060 0.00208 0.00299
O30 -0.00035 0.00033 0.00308
O31 -0.00063 -0.00045 0.00153
O32 -0.00520 -0.00896 0.00254
O33 0.00128 -0.00163 0.01239
O34 -0.00162 0.00065 0.00141
O35 0.00075 -0.00152 0.00116
O36 -0.00029 -0.00241 0.00260
Se1 0.01634 -0.00175 0.00851
Se2 -0.01677 0.00371 0.00531
Se3 -0.00035 -0.00275 0.00207
Se4 0.00699 -0.00198 -0.00661
Se5 -0.00304 -0.00067 0.00278
Se6 0.00026 0.00131 0.00214
Se7 0.00831 -0.01085 0.01887
Se8 0.00135 -0.00122 0.00410
Se9 0.00074 0.00557 -0.00400
Se10 0.00015 0.01147 -0.01528
Se11 0.00026 -0.00124 -0.00307
Se12 -0.01032 -0.00201 0.02341
Sr1 -0.00337 0.03922 -0.08271
Sr2 0.00089 0.00350 0.00607
Sr3 0.00015 0.00358 0.00197
Sr4 -0.00170 0.00152 -0.00845
Ba1 -0.00019 -0.00200 0.01471
Ba2 -0.00010 -0.00771 0.00068
Ba3 0.00060 -0.00142 -0.00014
Ba4 0.00020 -0.00268 0.00764
Ba5 0.00197 -0.00511 -0.00281
Ba6 -0.00105 -0.00736 -0.00026
Pb1 -0.00190 0.00800 -0.00091
Pb2 -0.00159 0.00370 0.00146

Sr1 moved by 0.00063 0.00456 -0.01428; energy -160025.174641
O1 0.00033 0.00293 -0.00544
O2 0.00091 -0.00187 0.00255
O3 -0.00547 0.00747 -0.00568
O4 0.00041 0.00501 -0.00299
O5 -0.00049 0.00214 0.00403
O6 -0.00596 0.00374 -0.00837
O7 0.00138 0.00249 -0.00560
O8 0.00052 -0.00085 -0.00369
O9 -0.00234 0.00328 0.00884
O10 -0.00066 -0.00264 0.00177
O11 0.00724 0.00104 -0.00594
O12 0.00270 -0.00377 0.00479
O13 -0.00130 0.00104 0.00115
O14 0.00622 -0.00349 0.00218
O15 -0.00013 -0.00112 0.00168
O16 -0.00061 -0.00044 0.00260
O17 0.00127 -0.00122 0.00579
O18 -0.00081 0.00048 0.00240
O19 -0.00038 0.00218 0.00432
O20 0.00059 0.00069 0.00242
O21 0.00027 0.00064 0.00347
O22 -0.00189 -0.00675 0.00726
O23 0.00198 -0.00038 0.00087
O24 -0.00013 -0.00112 0.00244
O25 -0.00872 0.00406 0.00386
O26 0.00013 -0.00098 -0.00173
O27 0.00007 0.01346 -0.00141
O28 -0.00534 -0.00394 -0.00705
O29 -0.00078 -0.00149 -0.00337
O30 -0.00078 0.00078 -0.00295
O31 -0.00020 0.00013 -0.00271
O32 0.00554 0.00759 -0.00273
O33 -0.00137 0.00082 -0.01311
O34 -0.00012 -0.00087 -0.00082
O35 0.00202 0.00036 -0.00336
O36 0.00109 0.00092 -0.00159
Se1 -0.01962 0.00129 -0.00916
Se2 0.01996 -0.00625 -0.00678
Se3 -0.00021 0.00001 -0.00646
Se4 -0.00271 0.00247 0.00372
Se5 -0.00204 -0.00073 -0.00448
Se6 0.00050 0.00117 -0.00520
Se7 -0.00899 0.01689 -0.01742
Se8 0.00134 0.00062 -0.00224
Se9 -0.00258 -0.00312 0.00501
Se10 -0.00031 -0.00960 0.01579
Se11 -0.00003 -0.00248 0.00458
Se12 0.01253 0.00282 -0.02522
Sr1 0.00322 -0.03877 0.08209
Sr2 -0.00134 -0.00390 -0.00536
Sr3 0.00013 -0.00393 -0.00142
Sr4 0.00228 -0.00245 0.01010
Ba1 0.00044 0.00356 -0.01534
Ba2 0.00081 0.00688 0.00036
Ba3 -0.00049 0.00263 -0.00132
Ba4 -0.00037 0.00198 -0.00801
Ba5 -0.00239 0.00519 0.00302
Ba6 0.00083 0.00764 -0.00012
Pb1 0.00197 -0.00841 0.00131
Pb2 0.00187 -0.00382 -0.00135

Sr2 moved by 0.01500 0.00000 0.00000; energy -160025.174770
O1 -0.00088 0.00018 0.00121
O2 0.00328 -0.00029 -0.00093
O3 -0.00070 0.00224 0.00010
O4 -0.00063 0.00102 -0.00131
O5 -0.00236 0.00293 0.00933
O6 0.00108 -0.00075 0.00110
O7 -0.00110 0.00053 0.00094
O8 0.00083 0.00059 0.00048
O9 0.00021 0.00120 0.00166
O10 -0.00040 0.00515 -0.00546
O11 0.00175 -0.00051 -0.00042
O12 -0.00117 -0.00088 0.00037
O13 0.00296 0.00052 -0.00158
O14 -0.00104 0.00090 0.00046
O15 -0.00239 -0.00374 0.00006
O16 -0.01156 -0.00135 0.00505
O17 0.00651 -0.00159 -0.00211
O18 -0.00076 0.00065 0.00031
O19 -0.00003 0.00127 0.00214
O20 0.00350 -0.00445 -0.00625
O21 -0.00073 -0.00079 0.00127
O22 -0.00308 -0.00477 0.00091
O23 0.00676 -0.00041 0.00005
O24 0.00121 0.00348 -0.00075
O25 -0.00894 0.00172 0.00050
O26 -0.00135 -0.00071 -0.00072
O27 0.00912 0.00281 0.00322
O28 0.00390 0.00088 0.00407
O29 -0.00084 -0.00028 -0.00084
O30 -0.00560 0.00222 -0.00001
O31 0.00826 0.00587 -0.00195
O32 -0.00146 -0.00305 -0.00399
O33 0.00013 0.00012 -0.00567
O34 -0.00015 0.00090 0.00017
O35 -0.00277 0.00054 0.00002
O36 -0.00021 -0.00397 0.00427
Se1 -0.00090 0.00017 -0.00058
Se2 0.00037 -0.00192 -0.00096
Se3 0.01633 0.00734 -0.01937
Se4 0.00166 -0.00030 -0.00148
Se5 0.00030 -0.01152 -0.00124
Se6 0.00152 0.00283 -0.00237
Se7 -0.00185 -0.00213 -0.00107
Se8 0.01305 0.00040 0.02517
Se9 0.00258 0.00138 -0.01372
Se10 0.00278 -0.01067 0.01099
Se11 0.00114 -0.00087 0.00202
Se12 0.01252 0.00934 0.00281
Sr1 -0.00270 0.00122 0.00132
Sr2 -0.07237 -0.00295 -0.00424
Sr3 -0.00243 0.00253 0.00015
Sr4 0.00284 -0.00118 0.00076
Ba1 -0.00208 0.00314 -0.00064
Ba2 -0.00595 -0.00165 -0.00065
Ba3 -0.00222 0.00259 -0.00050
Ba4 0.00584 -0.00618 0.00037
Ba5 0.00427 0.00022 0.00051
Ba6 0.00032 0.00028 0.00049
Pb1 0.00277 -0.00209 -0.00189
Pb2 0.02082 0.00184 -0.00157

Sr2 moved by -0.01500 0.00000 0.00000; energy -160025.174782
O1 -0.00248 0.00017 0.00048
O2 -0.00228 -0.00112 0.00018
O3 -0.00128 0.00139 -0.00046
O4 0.00054 0.00262 -0.00044
O5 0.00115 -0.00005 -0.00571
O6 -0.00228 -0.00065 -0.00026
O7 0.00045 0.00057 0.00082
O8 -0.00092 0.00021 0.00055
O9 -0.00118 0.00032 0.00175
O10 0.00041 -0.00513 0.00509
O11 0.00268 -0.00147 -0.00045
O12 0.00153 0.00122 -0.00002
O13 -0.00561 0.00132 0.00181
O14 0.00137 -0.00087 -0.00012
O15 0.00264 0.00109 0.00030
O16 0.01098 0.00216 -0.00449
O17 -0.00564 -0.00065 -0.00358
O18 -0.00041 0.00024 0.00033
O19 -0.00063 -0.00081 -0.00062
O20 -0.00143 0.00416 0.00518
O21 0.00151 0.00026 0.00054
O22 0.00257 0.00377 -0.00024
O23 -0.00201 -0.00212 -0.00056
O24 -0.00090 -0.00163 0.00064
O25 0.00520 0.00020 0.00117
O26 0.00167 -0.00001 0.00046
O27 -0.00873 -0.00467 -0.00280
O28 -0.00414 -0.00558 -0.00125
O29 0.00066 0.00087 0.00044
O30 0.00446 -0.00111 0.00015
O31 -0.00869 -0.00585 0.00023
O32 0.00264 0.00239 0.00302
O33 -0.00022 -0.00106 0.00490
O34 -0.00161 -0.00108 0.00039
O35 0.00554 -0.00171 -0.00222
O36 0.00099 0.00245 -0.00327
Se1 -0.00213 -0.00055 -0.00016
Se2 0.00259 -0.00058 -0.00055
Se3 -0.01701 -0.01035 0.01527
Se4 0.00273 0.00070 -0.00140
Se5 -0.00521 0.01014 -0.00048
Se6 -0.00077 -0.00031 -0.00071
Se7 0.00091 0.00835 0.00245
Se8 -0.01032 -0.00091 -0.02289
Se9 -0.00436 0.00115 0.01477
Se10 -0.00295 0.01261 -0.01035
Se11 -0.00093 -0.00284 -0.00050
Se12 -0.01018 -0.00857 -0.00487
Sr1 0.00272 -0.00138 -0.00161
Sr2 0.07103 0.00241 0.00501
Sr3 0.00269 -0.00289 0.00035
Sr4 -0.00229 0.00022 0.00096
Ba1 0.00236 -0.00156 0.00011
Ba2 0.00666 0.00078 0.00162
Ba3 0.00230 -0.00137 -0.00091
Ba4 -0.00602 0.00540 -0.00075
Ba5 -0.00469 -0.00013 -0.00032
Ba6 -0.00052 0.00005 -0.00083
Pb1 -0.00270 0.00172 0.00225
Pb2 -0.02046 -0.00191 0.00160

Sr2 moved by -0.00214 0.01485 -0.00001; energy -160025.174648
O1 -0.00145 -0.00137 -0.00112
O2 -0.00637 0.00743 -0.00197
O3 -0.00075 0.00177 -0.00108
O4 -0.00028 0.00171 -0.00185
O5 -0.00212 0.00430 0.00371
O6 -0.00031 -0.00053 0.00151
O7 -0.00039 0.00094 0.00056
O8 -0.00018 0.00001 -0.00208
O9 -0.00025 -0.00106 0.00280
O10 0.00086 0.00319 0.00154
O11 0.00251 -0.00227 -0.00061
O12 0.00010 -0.00090 0.00142
O13 -0.00638 0.00929 0.00139
O14 0.00856 -0.00580 -0.00251
O15 -0.00083 -0.00193 -0.00058
O16 0.00357 0.01145 -0.00410
O17 -0.00291 0.00244 -0.01089
O18 -0.00095 -0.00258 0.00016
O19 0.00336 -0.00473 -0.00750
O20 0.00050 0.00821 0.00212
O21 0.00039 -0.00116 0.00089
O22 -0.00166 -0.00366 0.00040
O23 0.01080 0.01492 0.00234
O24 0.00137 -0.01112 0.00358
O25 -0.00550 0.00315 -0.00008
O26 0.00065 -0.00017 -0.00032
O27 -0.00083 0.00465 0.00031
O28 0.00090 -0.00343 -0.00815
O29 -0.00029 -0.00131 -0.00068
O30 0.00178 0.00060 0.00092
O31 0.00223 0.00931 -0.00015
O32 -0.00097 -0.00184 -0.00340
O33 0.00074 0.00091 0.00320
O34 -0.00082 -0.00198 0.00074
O35 -0.00173 0.00268 0.00032
O36 0.00025 -0.00155 0.00312
Se1 -0.00159 0.00146 -0.00061
Se2 0.00115 -0.00164 -0.00173
Se3 0.00994 -0.01468 -0.00097
Se4 0.00169 0.00286 0.00101
Se5 -0.02409 0.02230 0.00205
Se6 -0.00028 0.00374 -0.00125
Se7 -0.00759 0.02309 0.01926
Se8 0.00565 -0.00980 -0.00354
Se9 0.00129 -0.00417 -0.00722
Se10 -0.00547 0.00366 -0.00950
Se11 0.00001 -0.00168 0.00130
Se12 0.00926 0.00376 0.00323
Sr1 0.00179 -0.00300 0.00267
Sr2 0.00741 -0.08856 0.01369
Sr3 0.00322 0.00464 0.00786
Sr4 -0.00159 -0.00145 0.00435
Ba1 0.00233 0.01064 -0.00437
Ba2 0.00010 -0.00189 -0.00284
Ba3 0.00295 0.01046 -0.00580
Ba4 -0.00684 0.00440 -0.00458
Ba5 -0.00056 0.00006 -0.00213
Ba6 -0.00016 0.00447 -0.00095
Pb1 -0.00163 -0.00165 0.00414
Pb2 -0.00061 -0.00661 0.00197

Sr2 moved by 0.00214 -0.01485 0.00001; energy -160025.174656
O1 -0.00190 0.00172 0.00284
O2 0.00748 -0.00888 0.00119
O3 -0.00125 0.00185 0.00073
O4 0.00018 0.00195 0.00010
O5 0.00093 -0.00143 -0.00002
O6 -0.00088 -0.00088 -0.00069
O7 -0.00026 0.00016 0.00119
O8 0.00010 0.00082 0.00312
O9 -0.00074 0.00256 0.00057
O10 -0.00089 -0.00326 -0.00185
O11 0.00194 0.00031 -0.00029
O12 0.00027 0.00121 -0.00108
O13 0.00366 -0.00743 -0.00114
O14 -0.00835 0.00587 0.00287
O15 0.00109 -0.00066 0.00093
O16 -0.00396 -0.01069 0.00468
O17 0.00414 -0.00627 0.00530
O18 -0.00027 0.00346 0.00047
O19 -0.00396 0.00514 0.00891
O20 0.00034 -0.00834 -0.00339
O21 0.00038 0.00066 0.00092
O22 0.00114 0.00259 0.00029
O23 -0.00623 -0.01511 -0.00259
O24 -0.00104 0.01293 -0.00368
O25 0.00182 -0.00128 0.00175
O26 -0.00033 -0.00052 0.00007
O27 0.00160 -0.00660 0.00062
O28 -0.00118 -0.00135 0.01109
O29 0.00009 0.00190 0.00031
O30 -0.00289 0.00056 -0.00080
O31 -0.00290 -0.00954 -0.00131
O32 0.00214 0.00114 0.00239
O33 -0.00081 -0.00184 -0.00399
O34 -0.00093 0.00181 -0.00016
O35 0.00449 -0.00387 -0.00255
O36 0.00054 0.00006 -0.00214
Se1 -0.00145 -0.00183 -0.00013
Se2 0.00181 -0.00082 0.00025
Se3 -0.01040 0.01199 -0.00352
Se4 0.00270 -0.00248 -0.00392
Se5 0.01880 -0.02334 -0.00367
Se6 0.00105 -0.00126 -0.00181
Se7 0.00680 -0.01730 -0.01828
Se8 -0.00310 0.00927 0.00525
Se9 -0.00309 0.00669 0.00842
Se10 0.00525 -0.00186 0.01017
Se11 0.00022 -0.00206 0.00019
Se12 -0.00686 -0.00282 -0.00527
Sr1 -0.00180 0.00287 -0.00297
Sr2 -0.00778 0.08750 -0.01307
Sr3 -0.00288 -0.00497 -0.00723
Sr4 0.00219 0.00053 -0.00264
Ba1 -0.00214 -0.00910 0.00393
Ba2 0.00062 0.00102 0.00380
Ba3 -0.00278 -0.00920 0.00429
Ba4 0.00676 -0.00509 0.00425
Ba5 0.00014 0.00005 0.00231
Ba6 -0.00009 -0.00415 0.00058
Pb1 0.00166 0.00119 -0.00378
Pb2 0.00084 0.00641 -0.00182

Sr2 moved by -0.00063 -0.00456 0.01428; energy -160025.174663
O1 -0.00148 -0.00070 -0.00057
O2 0.00671 -0.00572 0.00843
O3 -0.00067 0.00250 -0.00208
O4 -0.00007 0.00175 -0.00235
O5 0.00137 -0.00152 -0.00511
O6 -0.00095 0.00048 -0.00243
O7 -0.00060 -0.00025 -0.00187
O8 0.00024 -0.00131 -0.00289
O9 -0.00071 0.00088 0.00001
O10 -0.00291 0.00407 -0.00415
O11 0.00235 -0.00170 -0.00146
O12 0.00091 0.00256 -0.00150
O13 -0.00907 0.00074 0.00478
O14 0.00027 -0.00016 0.00291
O15 -0.00074 -0.00395 0.00243
O16 0.00507 -0.00614 0.00740
O17 0.00143 -0.00189 0.00891
O18 -0.00026 0.00114 0.00169
O19 -0.00139 0.00161 0.00534
O20 -0.00211 -0.00213 0.00869
O21 0.00099 0.00116 0.00351
O22 -0.00087 -0.00220 0.00240
O23 -0.00020 -0.00448 0.00567
O24 -0.00059 0.00211 0.00085
O25 -0.00236 -0.00028 0.00276
O26 0.00010 -0.00035 -0.00183
O27 0.00407 0.00142 0.00771
O28 0.00037 -0.01608 0.00192
O29 -0.00010 -0.00016 -0.00263
O30 -0.00751 0.00370 -0.00136
O31 -0.00365 -0.00815 0.00286
O32 0.00022 -0.00079 0.00119
O33 -0.00092 -0.00013 -0.00909
O34 -0.00057 0.00196 -0.00214
O35 0.00801 -0.00235 -0.00289
O36 0.00187 0.00522 -0.00603
Se1 -0.00190 -0.00103 0.00243
Se2 0.00158 -0.00257 0.00268
Se3 -0.01980 0.00432 0.00422
Se4 0.00177 0.00008 0.00196
Se5 0.00290 -0.00383 -0.00620
Se6 0.00056 0.00171 -0.00507
Se7 0.00005 0.01297 -0.01335
Se8 0.02108 -0.00308 0.00674
Se9 -0.01114 -0.00108 0.02315
Se10 0.00876 -0.01356 0.01835
Se11 0.00033 -0.00194 0.00413
Se12 0.00270 0.00495 -0.00507
Sr1 0.00116 0.00368 0.00558
Sr2 -0.00073 0.03894 -0.07916
Sr3 -0.00067 0.00536 -0.00048
Sr4 -0.00091 0.00203 0.00212
Ba1 -0.00011 -0.00671 -0.00028
Ba2 -0.00025 -0.00337 0.01581
Ba3 -0.00113 -0.00672 -0.00033
Ba4 0.00196 -0.00516 -0.00306
Ba5 0.00018 -0.00212 0.00742
Ba6 0.00048 -0.00177 0.00059
Pb1 0.00029 0.00430 0.00135
Pb2 -0.00341 0.00376 -0.01258

Sr2 moved by 0.00063 0.00456 -0.01428; energy -160025.174648
O1 -0.00185 0.00104 0.00227
O2 -0.00595 0.00382 -0.00853
O3 -0.00133 0.00114 0.00173
O4 -0.00003 0.00189 0.00061
O5 -0.00254 0.00437 0.00877
O6 -0.00026 -0.00186 0.00328
O7 -0.00006 0.00137 0.00364
O8 -0.00032 0.00211 0.00391
O9 -0.00027 0.00065 0.00341
O10 0.00283 -0.00412 0.00385
O11 0.00208 -0.00026 0.00059
O12 -0.00054 -0.00223 0.00187
O13 0.00647 0.00131 -0.00394
O14 0.00003 0.00019 -0.00259
O15 0.00101 0.00134 -0.00206
O16 -0.00544 0.00679 -0.00677
O17 -0.00056 -0.00043 -0.01463
O18 -0.00093 -0.00025 -0.00104
O19 0.00075 -0.00114 -0.00381
O20 0.00300 0.00205 -0.00990
O21 -0.00022 -0.00168 -0.00172
O22 0.00034 0.00114 -0.00172
O23 0.00496 0.00201 -0.00617
O24 0.00092 -0.00024 -0.00096
O25 -0.00137 0.00218 -0.00111
O26 0.00022 -0.00037 0.00159
O27 -0.00396 -0.00325 -0.00757
O28 -0.00065 0.01147 0.00081
O29 -0.00009 0.00074 0.00223
O30 0.00647 -0.00258 0.00148
O31 0.00361 0.00847 -0.00490
O32 0.00094 0.00009 -0.00223
O33 0.00087 -0.00079 0.00833
O34 -0.00118 -0.00216 0.00271
O35 -0.00532 0.00118 0.00066
O36 -0.00112 -0.00676 0.00702
Se1 -0.00113 0.00065 -0.00318
Se2 0.00141 0.00006 -0.00421
Se3 0.01903 -0.00704 -0.00866
Se4 0.00261 0.00033 -0.00485
Se5 -0.00788 0.00234 0.00450
Se6 0.00020 0.00079 0.00201
Se7 -0.00096 -0.00679 0.01482
Se8 -0.01816 0.00258 -0.00498
Se9 0.00958 0.00366 -0.02226
Se10 -0.00915 0.01560 -0.01786
Se11 -0.00010 -0.00176 -0.00261
Se12 -0.00020 -0.00400 0.00312
Sr1 -0.00117 -0.00389 -0.00591
Sr2 0.00043 -0.03995 0.08014
Sr3 0.00095 -0.00570 0.00097
Sr4 0.00149 -0.00299 -0.00037
Ba1 0.00035 0.00822 -0.00027
Ba2 0.00094 0.00249 -0.01466
Ba3 0.00124 0.00801 -0.00107
Ba4 -0.00215 0.00448 0.00263
Ba5 -0.00060 0.00222 -0.00726
Ba6 -0.00070 0.00213 -0.00092
Pb1 -0.00023 -0.00469 -0.00103
Pb2 0.00369 -0.00395 0.01281

Sr3 moved by 0.01500 0.00000 0.00000; energy -160025.174780
O1 -0.00584 0.00130 0.00196
O2 0.00044 -0.00043 -0.00050
O3 0.00306 0.00506 0.00250
O4 0.00911 0.00550 0.00245
O5 -0.00172 0.00091 0.00219
O6 -0.00184 0.00019 0.00072
O7 -0.00238 -0.00218 -0.00265
O8 0.00823 0.00609 -0.00032
O9 0.00559 0.00034 0.00245
O10 0.00106 0.00255 -0.00084
O11 -0.00484 -0.00023 -0.00078
O12 -0.00264 -0.00413 0.00076
O13 0.00300 0.00179 0.00036
O14 0.00181 -0.00003 0.00085
O15 -0.01104 -0.00308 0.00496
O16 -0.00264 -0.00205 0.00014
O17 0.00113 -0.00067 -0.00288
O18 0.00229 0.00094 -0.00035
O19 0.00156 -0.00399 -0.00509
O20 0.00069 0.00098 0.00070
O21 -0.00135 0.00123 0.00842
O22 -0.00161 -0.00157 0.00053
O23 0.00661 -0.00168 -0.00204
O24 -0.00025 0.00604 -0.00529
O25 -0.00231 0.00143 0.00085
O26 -0.00486 0.00131 -0.00022
O27 -0.00017 -0.00179 0.00008
O28 0.00014 -0.00190 0.00173
O29 0.00008 0.00088 -0.00549
O30 -0.00206 0.00020 -0.00052
O31 0.00045 0.00002 -0.00065
O32 -0.00019 -0.00036 -0.00045
O33 -0.00080 -0.00105 -0.00101
O34 -0.00148 -0.00330 0.00407
O35 0.00218 -0.00058 -0.00074
O36 0.00113 0.00023 0.00040
Se1 0.00989 0.00885 0.00350
Se2 0.00013 -0.00655 -0.00255
Se3 0.00088 0.00017 -0.00303
Se4 0.00569 0.00030 -0.01569
Se5 0.00910 -0.00008 0.02296
Se6 0.01710 0.01017 -0.01896
Se7 -0.00155 0.00239 0.00045
Se8 0.00401 -0.01112 0.00055
Se9 -0.00142 0.00075 0.00049
Se10 0.00094 0.00197 0.00158
Se11 0.00296 -0.01349 0.01145
Se12 0.00183 0.00081 -0.00121
Sr1 0.00258 -0.00077 -0.00026
Sr2 -0.00278 0.00249 0.00026
Sr3 -0.07115 -0.00284 -0.00441
Sr4 -0.00243 0.00083 0.00232
Ba1 0.00606 -0.00497 0.00031
Ba2 -0.00189 0.00155 0.00070
Ba3 -0.00624 -0.00060 -0.00183
Ba4 -0.00232 0.00199 -0.00056
Ba5 0.00020 0.00016 0.00074
Ba6 0.00436 0.00034 0.00024
Pb1 0.02062 0.00163 -0.00137
Pb2 0.00286 -0.00200 -0.00201

Sr3 moved by -0.01500 0.00000 0.00000; energy -160025.174771
O1 0.00248 -0.00094 -0.00027
O2 0.00080 -0.00084 -0.00048
O3 -0.00510 -0.00138 -0.00278
O4 -0.00876 -0.00198 -0.00358
O5 0.00052 0.00196 0.00146
O6 0.00058 -0.00158 0.00012
O7 0.00172 0.00326 0.00437
O8 -0.00873 -0.00564 0.00185
O9 -0.00657 0.00121 0.00097
O10 -0.00104 -0.00257 0.00054
O11 0.00931 -0.00176 -0.00011
O12 0.00300 0.00442 -0.00039
O13 -0.00576 0.00006 -0.00025
O14 -0.00154 0.00007 -0.00051
O15 0.01161 0.00036 -0.00462
O16 0.00238 0.00278 0.00039
O17 -0.00027 -0.00155 -0.00279
O18 -0.00324 0.00009 0.00077
O19 -0.00351 0.00464 0.00632
O20 0.00010 -0.00109 -0.00205
O21 0.00214 -0.00176 -0.00658
O22 0.00110 0.00052 0.00015
O23 -0.00197 -0.00084 0.00141
O24 0.00057 -0.00424 0.00526
O25 -0.00138 0.00047 0.00082
O26 0.00521 -0.00203 -0.00004
O27 0.00100 -0.00019 0.00095
O28 -0.00044 -0.00275 0.00116
O29 -0.00028 -0.00030 0.00511
O30 0.00095 0.00091 0.00065
O31 -0.00130 -0.00036 -0.00057
O32 0.00136 -0.00032 -0.00056
O33 0.00070 0.00010 0.00026
O34 -0.00028 0.00312 -0.00348
O35 0.00057 -0.00059 -0.00147
O36 -0.00034 -0.00175 0.00062
Se1 -0.01284 -0.00909 -0.00420
Se2 0.00291 0.00396 0.00098
Se3 -0.00141 -0.00297 -0.00136
Se4 -0.00128 0.00006 0.01281
Se5 -0.01423 -0.00140 -0.02509
Se6 -0.01619 -0.00744 0.01560
Se7 0.00068 0.00373 0.00086
Se8 -0.00150 0.01052 0.00131
Se9 -0.00036 0.00175 0.00057
Se10 -0.00112 0.00000 -0.00094
Se11 -0.00276 0.00981 -0.00992
Se12 0.00060 0.00009 -0.00079
Sr1 -0.00255 0.00063 -0.00005
Sr2 0.00234 -0.00292 0.00047
Sr3 0.07230 0.00258 0.00488
Sr4 0.00299 -0.00178 -0.00061
Ba1 -0.00581 0.00662 -0.00082
Ba2 0.00263 -0.00241 0.00029
Ba3 0.00635 0.00182 0.00043
Ba4 0.00212 -0.00270 0.00019
Ba5 -0.00064 -0.00007 -0.00057
Ba6 -0.00460 0.00000 -0.00060
Pb1 -0.02065 -0.00212 0.00181
Pb2 -0.00259 0.00181 0.00213

Sr3 moved by -0.00214 0.01485 -0.00001; energy -160025.174652
O1 -0.00480 0.00347 0.00229
O2 0.00030 -0.00365 -0.00064
O3 0.00001 0.00083 -0.00980
O4 -0.00124 0.00743 -0.00098
O5 -0.00060 0.00051 0.00180
O6 0.00790 -0.00654 -0.00229
O7 -0.00189 -0.00093 -0.00202
O8 0.00244 0.00980 0.00122
O9 -0.00416 0.00577 -0.00642
O10 0.00121 -0.01201 0.00348
O11 -0.00145 0.00125 -0.00135
O12 -0.00122 -0.00294 0.00023
O13 0.00723 0.01468 0.00239
O14 0.00042 0.00021 0.00127
O15 0.00399 0.00970 -0.00425
O16 -0.00109 -0.00031 -0.00049
O17 0.00069 -0.00291 -0.00172
O18 -0.00744 0.00868 -0.00134
O19 -0.00028 0.00852 0.00346
O20 0.00403 -0.00497 -0.00882
O21 -0.00113 0.00260 0.00275
O22 -0.00034 -0.00156 0.00159
O23 -0.00269 0.00707 0.00091
O24 0.00105 0.00418 0.00164
O25 -0.00157 -0.00034 0.00068
O26 0.00251 -0.00037 0.00074
O27 0.00018 -0.00112 -0.00046
O28 0.00010 -0.00235 0.00054
O29 0.00067 0.00166 0.00342
O30 -0.00006 0.00072 -0.00014
O31 -0.00056 -0.00059 -0.00321
O32 0.00052 0.00006 -0.00081
O33 -0.00023 -0.00209 -0.00089
O34 -0.00103 -0.00091 0.00294
O35 0.00160 -0.00213 -0.00310
O36 0.00044 -0.00267 0.00095
Se1 0.00657 0.00309 0.00390
Se2 -0.00575 0.01922 0.01818
Se3 -0.00094 0.00112 -0.00192
Se4 0.00442 -0.00526 -0.00936
Se5 0.00191 -0.01025 -0.00517
Se6 0.01048 -0.01213 -0.00021
Se7 -0.00077 0.00262 -0.00034
Se8 -0.01998 0.02233 0.00374
Se9 -0.00140 0.00393 0.00301
Se10 -0.00020 0.00119 0.00089
Se11 -0.00524 0.00102 -0.00910
Se12 0.00116 0.00209 -0.00125
Sr1 -0.00190 -0.00109 0.00335
Sr2 0.00279 0.00457 0.00784
Sr3 0.00766 -0.08772 0.01373
Sr4 0.00210 -0.00343 0.00369
Ba1 -0.00674 0.00552 -0.00470
Ba2 0.00319 0.00938 -0.00449
Ba3 -0.00021 -0.00085 -0.00401
Ba4 0.00219 0.00952 -0.00439
Ba5 -0.00024 0.00437 -0.00066
Ba6 -0.00046 0.00017 -0.00240
Pb1 -0.00068 -0.00669 0.00206
Pb2 -0.00149 -0.00147 0.00401

Sr3 moved by 0.00214 -0.01485 0.00001; energy -160025.174655
O1 0.00143 -0.00310 -0.00058
O2 0.00098 0.00240 -0.00033
O3 -0.00201 0.00293 0.00941
O4 0.00121 -0.00382 -0.00066
O5 -0.00061 0.00234 0.00184
O6 -0.00904 0.00512 0.00310
O7 0.00124 0.00205 0.00378
O8 -0.00271 -0.00910 0.00006
O9 0.00282 -0.00265 0.00973
O10 -0.00120 0.01203 -0.00379
O11 0.00587 -0.00319 0.00047
O12 0.00159 0.00331 0.00012
O13 -0.00981 -0.01517 -0.00253
O14 -0.00015 -0.00015 -0.00092
O15 -0.00360 -0.01238 0.00456
O16 0.00083 0.00097 0.00102
O17 0.00019 0.00071 -0.00392
O18 0.00639 -0.00761 0.00179
O19 -0.00042 -0.00803 -0.00203
O20 -0.00330 0.00490 0.00758
O21 0.00191 -0.00312 -0.00098
O22 -0.00017 0.00054 -0.00091
O23 0.00740 -0.00962 -0.00155
O24 -0.00069 -0.00228 -0.00175
O25 -0.00214 0.00224 0.00100
O26 -0.00218 -0.00040 -0.00099
O27 0.00065 -0.00088 0.00149
O28 -0.00040 -0.00230 0.00235
O29 -0.00088 -0.00110 -0.00379
O30 -0.00104 0.00037 0.00025
O31 -0.00029 0.00023 0.00198
O32 0.00065 -0.00073 -0.00018
O33 0.00015 0.00113 0.00010
O34 -0.00073 0.00070 -0.00234
O35 0.00114 0.00096 0.00087
O36 0.00034 0.00113 0.00005
Se1 -0.00957 -0.00350 -0.00461
Se2 0.00863 -0.02138 -0.01936
Se3 0.00039 -0.00388 -0.00248
Se4 0.00001 0.00563 0.00633
Se5 -0.00686 0.00881 0.00361
Se6 -0.00980 0.01454 -0.00276
Se7 -0.00011 0.00346 0.00162
Se8 0.02288 -0.02327 -0.00196
Se9 -0.00037 -0.00142 -0.00192
Se10 0.00001 0.00081 -0.00021
Se11 0.00550 -0.00456 0.01060
Se12 0.00128 -0.00120 -0.00076
Sr1 0.00188 0.00090 -0.00364
Sr2 -0.00331 -0.00504 -0.00724
Sr3 -0.00748 0.08800 -0.01311
Sr4 -0.00151 0.00245 -0.00198
Ba1 0.00688 -0.00397 0.00414
Ba2 -0.00254 -0.01028 0.00558
Ba3 0.00031 0.00206 0.00262
Ba4 -0.00231 -0.01020 0.00393
Ba5 -0.00016 -0.00426 0.00086
Ba6 0.00024 0.00016 0.00205
Pb1 0.00078 0.00633 -0.00174
Pb2 0.00180 0.00137 -0.00390

Sr3 moved by -0.00063 -0.00456 0.01428; energy -160025.174659
O1 0.00502 -0.00159 -0.00091
O2 0.00096 0.00007 0.00088
O3 -0.00051 -0.01203 0.00053
O4 0.00433 0.00406 0.00722
O5 0.00001 0.00286 0.00445
O6 -0.00047 -0.00089 0.00319
O7 -0.00068 0.00012 0.00261
O8 -0.00408 -0.00824 0.00480
O9 0.00051 0.00011 0.01355
O10 -0.00075 0.00114 0.00076
O11 0.00174 -0.00222 0.00151
O12 -0.00041 -0.00149 0.00224
O13 -0.00395 -0.00234 0.00598
O14 -0.00021 0.00118 -0.00269
O15 0.00546 -0.00776 0.00719
O16 -0.00101 -0.00230 0.00250
O17 0.00022 -0.00101 -0.00455
O18 0.00598 -0.00400 0.00835
O19 -0.00293 -0.00188 0.00997
O20 -0.00069 0.00132 0.00389
O21 0.00233 -0.00320 -0.00605
O22 0.00047 0.00188 -0.00135
O23 -0.00550 -0.00168 0.00366
O24 -0.00266 0.00504 -0.00405
O25 -0.00172 0.00023 -0.00020
O26 -0.00685 0.00278 -0.00155
O27 0.00039 -0.00107 -0.00096
O28 0.00019 -0.00165 -0.00048
O29 -0.00101 0.00061 -0.00889
O30 -0.00061 0.00057 -0.00165
O31 -0.00015 -0.00187 -0.00400
O32 0.00032 -0.00116 -0.00326
O33 -0.00005 -0.00092 -0.00281
O34 0.00064 0.00591 -0.00623
O35 0.00155 -0.00145 -0.00253
O36 0.00070 0.00131 -0.00192
Se1 -0.00010 0.00426 -0.00450
Se2 0.00197 0.00866 -0.01500
Se3 -0.00009 -0.00093 -0.00575
Se4 -0.00829 -0.00221 0.02136
Se5 0.01694 -0.00356 0.00506
Se6 -0.01888 0.00692 0.00493
Se7 -0.00036 0.00175 0.00412
Se8 0.00666 -0.00331 -0.00441
Se9 -0.00130 0.00112 0.00394
Se10 0.00011 0.00089 0.00369
Se11 0.00916 -0.01645 0.01893
Se12 0.00083 -0.00039 0.00181
Sr1 -0.00120 0.00244 0.00108
Sr2 -0.00104 0.00531 -0.00036
Sr3 -0.00053 0.03953 -0.07945
Sr4 0.00146 0.00333 0.00662
Ba1 0.00219 -0.00405 -0.00307
Ba2 -0.00083 -0.00782 0.00085
Ba3 -0.00053 -0.00231 0.01443
Ba4 -0.00032 -0.00778 -0.00017
Ba5 0.00038 -0.00191 0.00083
Ba6 0.00027 -0.00199 0.00717
Pb1 -0.00350 0.00367 -0.01258
Pb2 0.00040 0.00441 0.00127

Sr3 moved by 0.00063 0.00456 -0.01428; energy -160025.174652
O1 -0.00832 0.00194 0.00263
O2 0.00029 -0.00133 -0.00185
O3 -0.00150 0.01562 -0.00072
O4 -0.00371 -0.00057 -0.00807
O5 -0.00120 0.00001 -0.00078
O6 -0.00075 -0.00050 -0.00233
O7 0.00004 0.00100 -0.00081
O8 0.00319 0.00839 -0.00295
O9 -0.00149 0.00152 -0.01011
O10 0.00075 -0.00118 -0.00106
O11 0.00273 0.00024 -0.00237
O12 0.00079 0.00184 -0.00189
O13 0.00118 0.00411 -0.00587
O14 0.00050 -0.00116 0.00302
O15 -0.00509 0.00519 -0.00693
O16 0.00074 0.00300 -0.00199
O17 0.00065 -0.00122 -0.00114
O18 -0.00667 0.00552 -0.00858
O19 0.00217 0.00231 -0.00860
O20 0.00146 -0.00144 -0.00525
O21 -0.00158 0.00269 0.00784
O22 -0.00098 -0.00292 0.00202
O23 0.01009 -0.00105 -0.00489
O24 0.00308 -0.00316 0.00395
O25 -0.00198 0.00167 0.00186
O26 0.00711 -0.00350 0.00130
O27 0.00044 -0.00092 0.00199
O28 -0.00048 -0.00301 0.00336
O29 0.00078 -0.00005 0.00850
O30 -0.00049 0.00055 0.00177
O31 -0.00071 0.00155 0.00279
O32 0.00085 0.00046 0.00225
O33 -0.00003 -0.00002 0.00206
O34 -0.00236 -0.00607 0.00683
O35 0.00118 0.00029 0.00032
O36 0.00008 -0.00280 0.00293
Se1 -0.00300 -0.00468 0.00370
Se2 0.00103 -0.01121 0.01334
Se3 -0.00045 -0.00184 0.00135
Se4 0.01247 0.00253 -0.02407
Se5 -0.02226 0.00209 -0.00666
Se6 0.01988 -0.00448 -0.00796
Se7 -0.00054 0.00439 -0.00279
Se8 -0.00408 0.00282 0.00627
Se9 -0.00046 0.00136 -0.00287
Se10 -0.00031 0.00107 -0.00304
Se11 -0.00873 0.01267 -0.01725
Se12 0.00160 0.00129 -0.00380
Sr1 0.00121 -0.00258 -0.00141
Sr2 0.00058 -0.00576 0.00110
Sr3 0.00065 -0.03932 0.07970
Sr4 -0.00087 -0.00423 -0.00488
Ba1 -0.00193 0.00560 0.00261
Ba2 0.00153 0.00689 0.00012
Ba3 0.00066 0.00354 -0.01601
Ba4 0.00014 0.00714 -0.00018
Ba5 -0.00080 0.00198 -0.00068
Ba6 -0.00049 0.00233 -0.00751
Pb1 0.00356 -0.00404 0.01282
Pb2 -0.00012 -0.00458 -0.00112

Sr4 moved by 0.01500 0.00000 0.00000; energy -160025.174773
O1 -0.00878 0.00006 0.00002
O2 -0.00090 -0.00076 -0.00123
O3 0.01009 0.00529 0.00322
O4 0.00483 0.00479 0.00131
O5 -0.00136 0.00099 0.00118
O6 -0.00532 0.00187 -0.00082
O7 0.01095 0.00650 0.00133
O8 -0.00263 -0.00221 -0.00342
O9 -0.00014 0.00109 -0.00435
O10 0.00078 0.00115 -0.00036
O11 -0.00255 0.00078 0.00150
O12 -0.00055 -0.00326 0.00421
O13 -0.00087 0.00095 0.00023
O14 0.00263 0.00021 -0.00060
O15 0.00039 -0.00067 0.00003
O16 -0.00041 -0.00060 0.00003
O17 -0.00144 0.00025 0.00457
O18 0.00120 0.00034 0.00093
O19 -0.00116 0.00008 0.00092
O20 0.00146 0.00021 -0.00077
O21 0.00121 -0.00022 0.00065
O22 -0.00030 0.00453 -0.00565
O23 0.00206 -0.00120 -0.00020
O24 -0.00116 -0.00025 0.00020
O25 0.00423 -0.00091 -0.00052
O26 -0.00102 0.00046 0.00033
O27 -0.00212 -0.00335 0.00038
O28 -0.01274 -0.00437 0.00811
O29 0.00621 -0.00028 0.00068
O30 -0.00090 0.00078 0.00003
O31 0.00053 0.00112 0.00086
O32 0.00479 -0.00399 -0.00972
O33 -0.00146 -0.00123 0.00006
O34 -0.00380 -0.00459 0.00086
O35 0.00596 0.00016 -0.00031
O36 0.00150 0.00194 -0.00016
Se1 0.00264 -0.00016 -0.01599
Se2 0.00367 -0.01346 0.01132
Se3 0.00082 -0.00035 -0.00096
Se4 0.01352 0.00979 0.00292
Se5 -0.00220 -0.00024 -0.00115
Se6 -0.00096 0.00042 -0.00141
Se7 0.01611 0.01179 -0.01561
Se8 0.00105 -0.00090 0.00099
Se9 0.00155 -0.00917 -0.00003
Se10 0.00103 0.00261 -0.00039
Se11 -0.00151 -0.00723 -0.00112
Se12 0.01108 0.00260 0.02561
Sr1 0.01622 0.00133 -0.00114
Sr2 0.00233 -0.00176 -0.00128
Sr3 -0.00256 0.00126 0.00184
Sr4 -0.07249 -0.00286 -0.00640
Ba1 0.00489 0.00107 0.00035
Ba2 0.00088 -0.00064 0.00123
Ba3 -0.00218 0.00304 -0.00127
Ba4 -0.00643 -0.00142 -0.00142
Ba5 -0.00261 0.00225 0.00027
Ba6 0.00604 -0.00592 0.00041
Pb1 0.00356 -0.00152 0.00045
Pb2 -0.00364 0.00377 -0.00075

Sr4 moved by -0.01500 0.00000 0.00000; energy -160025.174769
O1 0.00539 0.00032 0.00169
O2 0.00216 -0.00051 0.00025
O3 -0.01263 -0.00149 -0.00427
O4 -0.00488 -0.00121 -0.00313
O5 0.00017 0.00187 0.00247
O6 0.00410 -0.00326 0.00166
O7 -0.01117 -0.00504 -0.00006
O8 0.00256 0.00305 0.00449
O9 -0.00083 0.00043 0.00774
O10 -0.00080 -0.00115 0.00004
O11 0.00701 -0.00276 -0.00237
O12 0.00091 0.00359 -0.00388
O13 -0.00195 0.00086 -0.00013
O14 -0.00262 -0.00034 0.00120
O15 -0.00012 -0.00194 0.00033
O16 0.00016 0.00130 0.00049
O17 0.00229 -0.00244 -0.01028
O18 -0.00239 0.00054 -0.00029
O19 0.00054 0.00038 0.00055
O20 -0.00071 -0.00032 -0.00054
O21 -0.00043 -0.00029 0.00116
O22 -0.00019 -0.00554 0.00626
O23 0.00274 -0.00131 -0.00030
O24 0.00150 0.00209 -0.00030
O25 -0.00778 0.00282 0.00229
O26 0.00140 -0.00119 -0.00059
O27 0.00294 0.00132 0.00065
O28 0.01234 -0.00021 -0.00529
O29 -0.00641 0.00084 -0.00110
O30 -0.00018 0.00033 0.00009
O31 -0.00141 -0.00145 -0.00204
O32 -0.00229 0.00314 0.00896
O33 0.00137 0.00027 -0.00081
O34 0.00205 0.00444 -0.00030
O35 -0.00325 -0.00135 -0.00191
O36 -0.00075 -0.00344 0.00116
Se1 -0.00569 -0.00018 0.01521
Se2 -0.00070 0.01095 -0.01285
Se3 -0.00136 -0.00242 -0.00343
Se4 -0.00923 -0.00954 -0.00587
Se5 -0.00288 -0.00115 -0.00055
Se6 0.00171 0.00207 -0.00166
Se7 -0.01711 -0.00592 0.01720
Se8 0.00164 0.00031 0.00087
Se9 -0.00316 0.01167 0.00110
Se10 -0.00124 -0.00060 0.00103
Se11 0.00167 0.00363 0.00270
Se12 -0.00862 -0.00161 -0.02717
Sr1 -0.01615 -0.00141 0.00075
Sr2 -0.00279 0.00133 0.00200
Sr3 0.00287 -0.00160 -0.00128
Sr4 0.07214 0.00179 0.00837
Ba1 -0.00465 0.00049 -0.00085
Ba2 -0.00015 -0.00024 -0.00022
Ba3 0.00232 -0.00179 -0.00018
Ba4 0.00627 0.00072 0.00100
Ba5 0.00216 -0.00216 -0.00008
Ba6 -0.00627 0.00617 -0.00075
Pb1 -0.00354 0.00110 -0.00012
Pb2 0.00390 -0.00395 0.00084

Sr4 moved by -0.00214 0.01485 -0.00001; energy -160025.174639
O1 -0.00496 0.00137 -0.00068
O2 0.00053 -0.00042 -0.00040
O3 -0.00308 0.00739 -0.00100
O4 0.00074 0.00103 -0.01022
O5 -0.00080 0.00007 0.00132
O6 0.00154 -0.00096 0.00166
O7 0.00296 0.01065 0.00204
O8 -0.00174 -0.00101 -0.00250
O9 0.00019 0.00223 0.00568
O10 0.00006 -0.00195 0.00025
O11 -0.00155 0.00284 0.00099
O12 -0.00007 -0.00066 0.00298
O13 -0.00073 -0.00065 -0.00165
O14 -0.00646 0.00763 -0.00105
O15 0.00027 -0.00155 -0.00111
O16 -0.00111 0.00088 -0.00161
O17 -0.00104 0.00170 -0.00100
O18 -0.00028 0.00070 0.00145
O19 -0.00002 0.00091 -0.00029
O20 0.00075 -0.00025 -0.00358
O21 0.00084 -0.00244 0.00227
O22 0.00056 0.00251 0.00227
O23 0.00250 -0.00257 -0.00050
O24 0.00002 -0.00016 0.00114
O25 -0.00691 0.00888 0.00267
O26 0.00937 -0.00630 -0.00312
O27 -0.00005 -0.00161 -0.00016
O28 0.00457 0.00792 -0.00325
O29 -0.00374 0.00489 -0.00847
O30 -0.00064 -0.00236 -0.00009
O31 0.00228 -0.00485 -0.00747
O32 0.00030 0.00801 0.00339
O33 0.00004 -0.00196 -0.00054
O34 -0.00224 -0.00346 0.00036
O35 0.00762 0.01393 -0.00091
O36 0.00147 -0.01238 0.00408
Se1 0.00156 -0.00611 -0.00906
Se2 -0.00388 0.00195 -0.01114
Se3 -0.00032 -0.00195 -0.00141
Se4 0.00996 0.00336 0.00306
Se5 -0.00229 0.00124 -0.00059
Se6 -0.00005 0.00097 -0.00248
Se7 0.00881 -0.01000 0.00225
Se8 0.00043 0.00263 0.00377
Se9 -0.02071 0.02239 0.00242
Se10 -0.00076 0.00374 0.00076
Se11 -0.00750 0.02058 0.01989
Se12 0.00600 -0.00961 -0.00593
Sr1 -0.00096 -0.00466 0.00072
Sr2 -0.00131 -0.00112 0.00282
Sr3 0.00181 -0.00311 0.00316
Sr4 0.00835 -0.08917 0.01399
Ba1 -0.00025 0.00067 -0.00266
Ba2 0.00044 0.00407 -0.00015
Ba3 0.00242 0.01016 -0.00504
Ba4 -0.00037 -0.00177 -0.00350
Ba5 0.00226 0.00984 -0.00455
Ba6 -0.00702 0.00518 -0.00472
Pb1 -0.00193 -0.00239 0.00483
Pb2 0.00411 0.00507 0.01060

Sr4 moved by 0.00214 -0.01485 0.00001; energy -160025.174656
O1 0.00163 -0.00105 0.00238
O2 0.00072 -0.00082 -0.00057
O3 0.00100 -0.00372 0.00053
O4 -0.00081 0.00243 0.00847
O5 -0.00040 0.00280 0.00237
O6 -0.00276 -0.00038 -0.00082
O7 -0.00341 -0.00942 -0.00055
O8 0.00166 0.00180 0.00352
O9 -0.00115 -0.00069 -0.00231
O10 -0.00008 0.00196 -0.00056
O11 0.00602 -0.00484 -0.00188
O12 0.00043 0.00101 -0.00266
O13 -0.00209 0.00247 0.00177
O14 0.00661 -0.00776 0.00155
O15 -0.00001 -0.00108 0.00147
O16 0.00084 -0.00016 0.00212
O17 0.00191 -0.00391 -0.00465
O18 -0.00090 0.00016 -0.00083
O19 -0.00060 -0.00047 0.00176
O20 0.00001 0.00017 0.00227
O21 -0.00007 0.00192 -0.00050
O22 -0.00109 -0.00362 -0.00158
O23 0.00233 0.00007 -0.00001
O24 0.00033 0.00196 -0.00123
O25 0.00329 -0.00691 -0.00084
O26 -0.00912 0.00562 0.00290
O27 0.00088 -0.00034 0.00118
O28 -0.00495 -0.01250 0.00617
O29 0.00391 -0.00601 0.00821
O30 -0.00048 0.00347 0.00020
O31 -0.00313 0.00448 0.00619
O32 0.00094 -0.00873 -0.00433
O33 -0.00012 0.00102 -0.00021
O34 0.00047 0.00323 0.00022
O35 -0.00515 -0.01291 -0.00108
O36 -0.00070 0.01085 -0.00307
Se1 -0.00464 0.00575 0.00845
Se2 0.00681 -0.00460 0.00964
Se3 -0.00022 -0.00086 -0.00301
Se4 -0.00560 -0.00293 -0.00599
Se5 -0.00281 -0.00262 -0.00110
Se6 0.00081 0.00156 -0.00056
Se7 -0.00960 0.01617 -0.00103
Se8 0.00226 -0.00324 -0.00193
Se9 0.01875 -0.01957 -0.00128
Se10 0.00058 -0.00177 -0.00010
Se11 0.00782 -0.02466 -0.01875
Se12 -0.00369 0.01056 0.00376
Sr1 0.00094 0.00444 -0.00102
Sr2 0.00081 0.00062 -0.00212
Sr3 -0.00154 0.00280 -0.00261
Sr4 -0.00772 0.08794 -0.01224
Ba1 0.00049 0.00090 0.00215
Ba2 0.00024 -0.00496 0.00113
Ba3 -0.00236 -0.00896 0.00367
Ba4 0.00020 0.00108 0.00306
Ba5 -0.00263 -0.00971 0.00464
Ba6 0.00689 -0.00484 0.00443
Pb1 0.00200 0.00202 -0.00451
Pb2 -0.00375 -0.00524 -0.01034

Sr4 moved by -0.00063 -0.00456 0.01428; energy -160025.174653
O1 -0.00232 -0.00076 0.00311
O2 0.00084 -0.00067 -0.00256
O3 0.00418 0.00346 0.00832
O4 0.00031 -0.01262 0.00102
O5 -0.00048 0.00054 -0.00074
O6 -0.00670 0.00282 -0.00157
O7 -0.00525 -0.00735 0.00308
O8 -0.00026 0.00011 0.00262
O9 -0.00133 0.00089 -0.00695
O10 0.00030 0.00204 -0.00264
O11 0.00908 -0.00409 -0.00347
O12 0.00181 0.00639 -0.00673
O13 -0.00098 0.00003 -0.00106
O14 0.00556 -0.00437 0.00889
O15 0.00061 -0.00052 -0.00215
O16 0.00013 0.00017 -0.00124
O17 0.00228 -0.00364 -0.00995
O18 -0.00087 0.00168 -0.00271
O19 -0.00053 -0.00052 -0.00234
O20 0.00044 -0.00201 -0.00423
O21 0.00028 -0.00097 -0.00130
O22 -0.00278 0.00341 -0.00427
O23 0.00230 -0.00138 -0.00135
O24 0.00083 0.00355 -0.00198
O25 -0.00687 -0.00106 0.00636
O26 0.00037 -0.00057 0.00288
O27 -0.00005 -0.00418 0.00263
O28 0.00432 -0.00797 0.00701
O29 0.00123 -0.00100 0.01251
O30 -0.00052 0.00118 0.00166
O31 -0.00099 0.00108 0.00359
O32 -0.00114 -0.00227 0.00598
O33 0.00064 0.00130 0.00279
O34 -0.00157 -0.00177 0.00238
O35 -0.00065 -0.00335 0.00519
O36 -0.00037 0.00003 0.00161
Se1 -0.01283 -0.00256 0.02383
Se2 0.01005 -0.01513 0.01732
Se3 -0.00039 -0.00131 0.00147
Se4 0.00390 0.00456 -0.00593
Se5 -0.00253 -0.00161 0.00232
Se6 0.00032 -0.00014 0.00272
Se7 -0.01896 0.00805 0.00666
Se8 0.00084 -0.00026 0.00456
Se9 0.00404 -0.00102 -0.00463
Se10 0.00004 0.00161 -0.00349
Se11 0.00035 0.00870 -0.01468
Se12 0.01931 -0.00103 0.00777
Sr1 -0.00201 0.00190 -0.00939
Sr2 -0.00023 0.00353 0.00203
Sr3 0.00125 0.00352 0.00598
Sr4 -0.00292 0.03816 -0.08135
Ba1 0.00042 -0.00154 0.00756
Ba2 0.00090 -0.00245 0.00110
Ba3 -0.00040 -0.00671 -0.00058
Ba4 -0.00042 -0.00313 0.01491
Ba5 -0.00115 -0.00742 0.00003
Ba6 0.00206 -0.00497 -0.00311
Pb1 -0.00170 0.00354 0.00159
Pb2 -0.00180 0.00812 -0.00107

Sr4 moved by 0.00063 0.00456 -0.01428; energy -160025.174623
O1 -0.00106 0.00111 -0.00142
O2 0.00042 -0.00061 0.00159
O3 -0.00695 0.00034 -0.00952
O4 -0.00037 0.01624 -0.00300
O5 -0.00072 0.00232 0.00439
O6 0.00553 -0.00420 0.00241
O7 0.00543 0.00914 -0.00214
O8 0.00017 0.00069 -0.00163
O9 0.00038 0.00065 0.01035
O10 -0.00031 -0.00207 0.00232
O11 -0.00469 0.00213 0.00258
O12 -0.00148 -0.00609 0.00706
O13 -0.00183 0.00178 0.00116
O14 -0.00580 0.00381 -0.00769
O15 -0.00035 -0.00208 0.00251
O16 -0.00039 0.00053 0.00177
O17 -0.00139 0.00142 0.00429
O18 -0.00033 -0.00077 0.00336
O19 -0.00009 0.00099 0.00382
O20 0.00031 0.00189 0.00292
O21 0.00050 0.00046 0.00312
O22 0.00219 -0.00450 0.00497
O23 0.00251 -0.00112 0.00086
O24 -0.00048 -0.00172 0.00190
O25 0.00337 0.00322 -0.00392
O26 -0.00003 -0.00015 -0.00315
O27 0.00088 0.00220 -0.00159
O28 -0.00469 0.00326 -0.00402
O29 -0.00141 0.00144 -0.01295
O30 -0.00058 -0.00007 -0.00154
O31 0.00012 -0.00141 -0.00477
O32 0.00244 0.00160 -0.00684
O33 -0.00074 -0.00226 -0.00357
O34 -0.00020 0.00156 -0.00181
O35 0.00335 0.00223 -0.00740
O36 0.00114 -0.00151 -0.00062
Se1 0.01002 0.00228 -0.02477
Se2 -0.00728 0.01271 -0.01898
Se3 -0.00015 -0.00145 -0.00587
Se4 0.00057 -0.00412 0.00309
Se5 -0.00255 0.00022 -0.00403
Se6 0.00046 0.00261 -0.00580
Se7 0.01787 -0.00188 -0.00539
Se8 0.00184 -0.00032 -0.00270
Se9 -0.00570 0.00342 0.00570
Se10 -0.00023 0.00037 0.00415
Se11 -0.00016 -0.01232 0.01634
Se12 -0.01663 0.00202 -0.00988
Sr1 0.00201 -0.00208 0.00915
Sr2 -0.00025 -0.00397 -0.00135
Sr3 -0.00098 -0.00391 -0.00547
Sr4 0.00366 -0.03972 0.08338
Ba1 -0.00018 0.00311 -0.00808
Ba2 -0.00019 0.00160 -0.00008
Ba3 0.00051 0.00789 -0.00089
Ba4 0.00023 0.00243 -0.01517
Ba5 0.00073 0.00758 0.00018
Ba6 -0.00229 0.00532 0.00271
Pb1 0.00176 -0.00397 -0.00122
Pb2 0.00207 -0.00827 0.00114

Ba1 moved by 0.01500 0.00000 0.00000; energy -160025.174683
O1 0.00035 0.00015 0.00171
O2 0.00399 -0.00007 -0.00047
O3 -0.00194 0.00710 -0.00642
O4 -0.00146 0.00055 -0.00052
O5 0.00020 0.00225 0.00293
O6 0.00416 -0.00107 0.00055
O7 -0.00246 0.00134 0.00790
O8 0.00108 0.00107 0.00047
O9 0.00868 -0.00474 -0.00399
O10 -0.00275 -0.00310 -0.00021
O11 0.00528 -0.00170 -0.00165
O12 -0.00440 -0.00411 0.00441
O13 -0.00171 0.00099 0.00006
O14 -0.00378 0.00092 0.00186
O15 -0.00241 -0.00550 0.00101
O16 0.00103 0.00329 -0.00071
O17 0.00890 0.00405 -0.00208
O18 -0.00780 0.00048 0.00009
O19 0.00573 -0.00135 0.00076
O20 -0.00096 -0.00072 -0.00003
O21 -0.00182 -0.00296 -0.00259
O22 0.00787 0.00423 0.00136
O23 0.00107 -0.00007 -0.00001
O24 0.00569 0.00344 -0.00007
O25 -0.00606 0.00345 0.00002
O26 -0.00012 -0.00009 -0.00025
O27 0.00127 0.00016 0.00025
O28 -0.00019 -0.00498 0.00466
O29 -0.00081 0.00021 -0.00003
O30 0.00008 0.00050 0.00031
O31 -0.00141 -0.00078 -0.00138
O32 0.00128 0.00008 -0.00530
O33 0.00109 -0.00024 -0.00036
O34 -0.00026 0.00046 0.00037
O35 -0.00035 -0.00081 -0.00212
O36 -0.00027 -0.00162 0.00012
Se1 0.01483 0.01099 -0.01758
Se2 0.01299 0.00031 0.02570
Se3 0.00111 -0.01057 -0.00234
Se4 0.00069 -0.00105 -0.00144
Se5 -0.00428 -0.00752 -0.00168
Se6 0.01400 0.01231 0.00301
Se7 0.00276 0.00297 -0.01331
Se8 0.00256 0.00196 -0.00029
Se9 0.00038 0.00245 0.00188
Se10 -0.00041 0.00059 0.00032
Se11 0.00031 -0.00164 0.00049
Se12 0.00252 -0.01180 0.00955
Sr1 -0.00633 -0.00128 -0.00116
Sr2 -0.00247 0.00171 0.00064
Sr3 0.00608 -0.00624 0.00078
Sr4 0.00506 -0.00016 0.00149
Ba1 -0.08421 -0.00022 -0.00569
Ba2 -0.00247 0.00243 0.00053
Ba3 0.00299 -0.00036 -0.00103
Ba4 0.01982 0.00120 -0.00139
Ba5 0.00279 -0.00159 -0.00180
Ba6 -0.00305 0.00165 0.00169
Pb1 -0.00376 0.00330 0.00013
Pb2 0.00128 -0.00028 0.00086

Ba1 moved by -0.01500 0.00000 0.00000; energy -160025.174682
O1 -0.00370 0.00020 -0.00001
O2 -0.00282 -0.00122 -0.00050
O3 -0.00003 -0.00346 0.00602
O4 0.00136 0.00311 -0.00123
O5 -0.00143 0.00062 0.00076
O6 -0.00519 -0.00033 0.00041
O7 0.00180 -0.00022 -0.00617
O8 -0.00115 -0.00025 0.00057
O9 -0.00836 0.00598 0.00775
O10 0.00273 0.00305 -0.00012
O11 -0.00103 -0.00036 0.00092
O12 0.00424 0.00457 -0.00387
O13 -0.00108 0.00083 0.00005
O14 0.00409 -0.00089 -0.00151
O15 0.00266 0.00289 -0.00065
O16 -0.00134 -0.00257 0.00121
O17 -0.00776 -0.00599 -0.00395
O18 0.00653 0.00045 0.00056
O19 -0.00638 0.00178 0.00073
O20 0.00172 0.00060 -0.00127
O21 0.00259 0.00245 0.00441
O22 -0.00879 -0.00517 -0.00114
O23 0.00380 -0.00246 -0.00049
O24 -0.00530 -0.00174 -0.00014
O25 0.00233 -0.00156 0.00166
O26 0.00043 -0.00062 0.00000
O27 -0.00045 -0.00215 0.00078
O28 -0.00010 0.00033 -0.00180
O29 0.00062 0.00037 -0.00037
O30 -0.00118 0.00060 -0.00020
O31 0.00057 0.00044 0.00015
O32 -0.00010 -0.00076 0.00429
O33 -0.00118 -0.00071 -0.00040
O34 -0.00150 -0.00063 0.00019
O35 0.00310 -0.00036 -0.00011
O36 0.00106 0.00009 0.00090
Se1 -0.01806 -0.01159 0.01714
Se2 -0.00998 -0.00269 -0.02673
Se3 -0.00145 0.00778 -0.00207
Se4 0.00369 0.00143 -0.00146
Se5 -0.00087 0.00627 0.00000
Se6 -0.01340 -0.01006 -0.00619
Se7 -0.00368 0.00318 0.01460
Se8 0.00012 -0.00253 0.00213
Se9 -0.00216 0.00006 -0.00080
Se10 0.00021 0.00139 0.00034
Se11 -0.00008 -0.00209 0.00103
Se12 -0.00007 0.01271 -0.01158
Sr1 0.00636 0.00113 0.00083
Sr2 0.00197 -0.00217 0.00008
Sr3 -0.00579 0.00581 -0.00023
Sr4 -0.00448 -0.00079 0.00024
Ba1 0.08409 0.00196 0.00484
Ba2 0.00315 -0.00334 0.00044
Ba3 -0.00290 0.00157 -0.00041
Ba4 -0.01993 -0.00179 0.00089
Ba5 -0.00320 0.00171 0.00200
Ba6 0.00285 -0.00131 -0.00201
Pb1 0.00385 -0.00369 0.00018
Pb2 -0.00097 0.00014 -0.00072

Ba1 moved by -0.00214 0.01485 -0.00001; energy -160025.174588
O1 -0.00106 0.00050 0.00242
O2 0.01014 0.01587 0.00138
O3 -0.00085 0.00373 0.00163
O4 -0.00041 0.00099 0.00027
O5 0.00252 -0.00504 -0.00544
O6 -0.00479 0.00639 0.00307
O7 -0.00145 0.00307 0.00241
O8 0.00070 -0.00145 0.00255
O9 -0.00276 0.00895 0.00518
O10 -0.00134 -0.00174 -0.00079
O11 -0.00327 0.00558 -0.00257
O12 0.00146 0.01138 -0.00270
O13 -0.00131 -0.00234 0.00007
O14 -0.00322 0.00316 0.00182
O15 -0.00106 -0.00468 0.00054
O16 0.00084 -0.01204 0.00452
O17 0.00330 0.00873 -0.00084
O18 -0.00318 0.00143 -0.00060
O19 -0.00537 0.00538 -0.00503
O20 0.00017 -0.00167 -0.00043
O21 -0.00088 -0.00267 -0.00207
O22 -0.00257 0.00387 -0.00035
O23 0.01035 -0.00764 -0.00249
O24 -0.00013 0.00127 -0.00459
O25 0.00080 -0.00015 0.00202
O26 -0.00074 -0.00207 0.00049
O27 0.00034 -0.00336 0.00124
O28 -0.00032 -0.00360 0.00463
O29 -0.00023 0.00093 -0.00015
O30 -0.00019 -0.00099 -0.00126
O31 -0.00028 -0.00159 -0.00076
O32 0.00138 0.00114 0.00347
O33 -0.00002 -0.00091 -0.00260
O34 -0.00083 -0.00100 -0.00032
O35 0.00166 -0.00060 -0.00072
O36 -0.00001 -0.00116 -0.00045
Se1 0.00781 -0.01334 0.00037
Se2 0.00576 -0.00964 -0.00691
Se3 -0.02132 0.02209 0.00011
Se4 0.00181 0.00039 -0.00340
Se5 -0.00948 0.02482 0.01599
Se6 0.00947 0.00759 0.00301
Se7 0.00278 -0.00197 -0.00945
Se8 0.00076 0.00344 0.00085
Se9 -0.00086 0.00166 0.00058
Se10 -0.00087 0.00380 0.00229
Se11 0.00070 -0.00058 0.00030
Se12 -0.00437 0.00374 -0.01109
Sr1 -0.00014 -0.00147 -0.00349
Sr2 0.00244 0.00971 -0.00414
Sr3 -0.00639 0.00462 -0.00380
Sr4 -0.00011 -0.00059 -0.00167
Ba1 0.01107 -0.09695 0.00695
Ba2 0.00354 0.00565 0.00920
Ba3 -0.00212 -0.00029 0.00317
Ba4 -0.00148 -0.00551 0.00061
Ba5 -0.00161 -0.00061 0.00277
Ba6 0.00173 -0.00290 0.00289
Pb1 0.00395 0.01325 -0.00723
Pb2 -0.00047 0.00543 -0.00147

Ba1 moved by 0.00214 -0.01485 0.00001; energy -160025.174566
O1 -0.00229 -0.00017 -0.00074
O2 -0.00896 -0.01512 -0.00220
O3 -0.00115 -0.00018 -0.00194
O4 0.00031 0.00263 -0.00202
O5 -0.00370 0.00784 0.00902
O6 0.00370 -0.00778 -0.00210
O7 0.00080 -0.00196 -0.00061
O8 -0.00079 0.00226 -0.00156
O9 0.00189 -0.00746 -0.00171
O10 0.00132 0.00179 0.00045
O11 0.00760 -0.00776 0.00188
O12 -0.00128 -0.01103 0.00315
O13 -0.00154 0.00416 0.00002
O14 0.00351 -0.00314 -0.00149
O15 0.00130 0.00199 -0.00015
O16 -0.00111 0.01271 -0.00400
O17 -0.00223 -0.01077 -0.00510
O18 0.00198 -0.00057 0.00124
O19 0.00508 -0.00634 0.00668
O20 0.00059 0.00158 -0.00087
O21 0.00165 0.00213 0.00384
O22 0.00196 -0.00487 0.00088
O23 -0.00559 0.00516 0.00203
O24 0.00054 0.00025 0.00435
O25 -0.00452 0.00210 -0.00035
O26 0.00108 0.00137 -0.00076
O27 0.00049 0.00139 -0.00018
O28 0.00002 -0.00103 -0.00177
O29 0.00004 -0.00036 -0.00026
O30 -0.00090 0.00210 0.00139
O31 -0.00057 0.00126 -0.00043
O32 -0.00018 -0.00180 -0.00448
O33 -0.00007 -0.00002 0.00186
O34 -0.00092 0.00080 0.00087
O35 0.00108 -0.00055 -0.00147
O36 0.00079 -0.00034 0.00147
Se1 -0.01079 0.01308 -0.00123
Se2 -0.00294 0.00723 0.00524
Se3 0.02053 -0.02448 -0.00445
Se4 0.00259 0.00004 0.00054
Se5 0.00452 -0.02662 -0.01812
Se6 -0.00881 -0.00508 -0.00613
Se7 -0.00368 0.00809 0.01086
Se8 0.00194 -0.00405 0.00101
Se9 -0.00092 0.00081 0.00046
Se10 0.00069 -0.00183 -0.00166
Se11 -0.00050 -0.00312 0.00122
Se12 0.00676 -0.00302 0.00909
Sr1 0.00016 0.00133 0.00312
Sr2 -0.00285 -0.01014 0.00475
Sr3 0.00678 -0.00494 0.00439
Sr4 0.00068 -0.00035 0.00338
Ba1 -0.01080 0.09836 -0.00722
Ba2 -0.00278 -0.00651 -0.00807
Ba3 0.00226 0.00154 -0.00462
Ba4 0.00126 0.00473 -0.00098
Ba5 0.00117 0.00064 -0.00259
Ba6 -0.00197 0.00328 -0.00321
Pb1 -0.00399 -0.01369 0.00769
Pb2 0.00072 -0.00559 0.00156

Ba1 moved by -0.00063 -0.00456 0.01428; energy -160025.174603
O1 -0.00214 0.00170 -0.00244
O2 -0.00272 -0.00429 0.00478
O3 -0.00324 0.00710 -0.00552
O4 0.00058 0.00518 -0.00275
O5 -0.00151 0.00415 0.00676
O6 -0.00609 0.00010 0.00944
O7 0.00121 -0.00148 -0.00632
O8 -0.00042 0.00068 -0.00143
O9 -0.00005 -0.00127 0.00800
O10 -0.00052 -0.00243 0.00228
O11 0.00486 -0.00445 0.00954
O12 0.00255 -0.00376 0.00569
O13 -0.00131 0.00164 0.00146
O14 0.00632 -0.00174 -0.00267
O15 -0.00033 -0.00291 0.00254
O16 -0.00100 0.00196 0.00123
O17 -0.00375 -0.00893 -0.00260
O18 -0.00108 -0.00034 0.00257
O19 0.00124 -0.00208 0.01221
O20 0.00098 0.00163 0.00206
O21 0.00006 0.00012 0.00331
O22 0.00393 0.00303 0.00595
O23 0.00267 -0.00174 0.00241
O24 -0.00129 -0.00943 0.00617
O25 -0.00780 0.00493 -0.00091
O26 -0.00002 -0.00038 -0.00175
O27 0.00060 0.00200 -0.00210
O28 0.00119 0.00403 -0.00584
O29 -0.00058 -0.00059 -0.00356
O30 -0.00011 -0.00032 -0.00128
O31 -0.00054 -0.00049 -0.00317
O32 -0.00025 -0.00004 -0.00886
O33 0.00008 -0.00266 -0.00478
O34 -0.00017 0.00117 -0.00197
O35 0.00136 -0.00054 -0.00355
O36 0.00071 -0.00049 -0.00121
Se1 -0.02014 0.00221 0.00800
Se2 0.02144 -0.00464 0.00919
Se3 0.00553 -0.00578 -0.00807
Se4 0.00206 -0.00222 0.00276
Se5 -0.00147 0.00909 -0.01603
Se6 0.00179 0.00434 -0.00584
Se7 -0.01037 0.00066 0.02363
Se8 0.00157 0.00008 -0.00253
Se9 -0.00102 0.00049 0.00439
Se10 -0.00047 0.00081 0.00458
Se11 0.00030 -0.00303 0.00422
Se12 0.00892 -0.01382 0.01613
Sr1 -0.00056 -0.00286 0.01492
Sr2 -0.00122 -0.00745 0.00040
Sr3 0.00219 -0.00529 -0.00269
Sr4 0.00057 -0.00269 0.00871
Ba1 -0.00103 0.03672 -0.08742
Ba2 -0.00019 0.00558 -0.00017
Ba3 -0.00141 0.00338 0.00072
Ba4 -0.00244 0.00168 -0.00968
Ba5 -0.00031 0.00410 0.00206
Ba6 0.00144 0.00446 0.00740
Pb1 0.00009 -0.01174 0.00068
Pb2 0.00124 -0.00316 0.00093

Ba1 moved by 0.00063 0.00456 -0.01428; energy -160025.174617
O1 -0.00122 -0.00132 0.00415
O2 0.00391 0.00315 -0.00574
O3 0.00120 -0.00352 0.00520
O4 -0.00068 -0.00152 0.00102
O5 0.00029 -0.00126 -0.00306
O6 0.00512 -0.00125 -0.00775
O7 -0.00184 0.00257 0.00810
O8 0.00033 0.00014 0.00249
O9 -0.00075 0.00280 -0.00445
O10 0.00051 0.00244 -0.00259
O11 -0.00083 0.00191 -0.00961
O12 -0.00235 0.00403 -0.00520
O13 -0.00150 0.00017 -0.00135
O14 -0.00612 0.00178 0.00300
O15 0.00058 0.00025 -0.00216
O16 0.00071 -0.00122 -0.00074
O17 0.00526 0.00733 -0.00369
O18 -0.00015 0.00121 -0.00194
O19 -0.00185 0.00238 -0.01075
O20 -0.00023 -0.00174 -0.00338
O21 0.00070 -0.00067 -0.00156
O22 -0.00503 -0.00395 -0.00592
O23 0.00217 -0.00078 -0.00292
O24 0.00173 0.01106 -0.00656
O25 0.00415 -0.00303 0.00258
O26 0.00033 -0.00033 0.00151
O27 0.00022 -0.00402 0.00314
O28 -0.00153 -0.00872 0.00871
O29 0.00039 0.00119 0.00317
O30 -0.00098 0.00143 0.00139
O31 -0.00031 0.00014 0.00194
O32 0.00146 -0.00063 0.00786
O33 -0.00016 0.00169 0.00401
O34 -0.00160 -0.00134 0.00253
O35 0.00138 -0.00064 0.00133
O36 0.00006 -0.00104 0.00223
Se1 0.01682 -0.00249 -0.00878
Se2 -0.01818 0.00220 -0.01078
Se3 -0.00594 0.00290 0.00366
Se4 0.00235 0.00258 -0.00567
Se5 -0.00365 -0.01035 0.01441
Se6 -0.00095 -0.00175 0.00283
Se7 0.00970 0.00554 -0.02250
Se8 0.00112 -0.00068 0.00440
Se9 -0.00075 0.00203 -0.00332
Se10 0.00027 0.00118 -0.00392
Se11 -0.00006 -0.00069 -0.00272
Se12 -0.00667 0.01480 -0.01827
Sr1 0.00055 0.00270 -0.01510
Sr2 0.00074 0.00706 0.00034
Sr3 -0.00191 0.00497 0.00318
Sr4 0.00001 0.00175 -0.00700
Ba1 0.00128 -0.03550 0.08675
Ba2 0.00089 -0.00646 0.00111
Ba3 0.00152 -0.00217 -0.00212
Ba4 0.00226 -0.00242 0.00938
Ba5 -0.00012 -0.00399 -0.00191
Ba6 -0.00168 -0.00419 -0.00779
Pb1 -0.00003 0.01124 -0.00039
Pb2 -0.00095 0.00304 -0.00077

Ba2 moved by 0.01500 0.00000 0.00000; energy -160025.174664
O1 -0.00279 0.00120 0.00105
O2 0.00518 -0.00050 0.00011
O3 0.00013 0.00464 -0.00089
O4 -0.00259 -0.00253 -0.00017
O5 0.00975 -0.00226 -0.00371
O6 0.00314 0.00036 0.00049
O7 -0.00180 -0.00004 0.00145
O8 0.00490 -0.00087 0.00070
O9 0.00025 0.00198 0.00286
O10 -0.00475 -0.00394 0.00419
O11 0.00146 0.00024 -0.00039
O12 -0.00263 -0.00249 -0.00004
O13 0.00058 0.00158 -0.00085
O14 0.00083 -0.00005 0.00040
O15 -0.00164 -0.00271 0.00020
O16 -0.00093 0.00607 -0.00629
O17 0.00157 -0.00086 -0.00283
O18 -0.00099 0.00063 0.00035
O19 0.00034 0.00056 0.00043
O20 -0.00214 0.00071 0.00767
O21 -0.00018 -0.00027 0.00099
O22 -0.00096 -0.00138 -0.00008
O23 0.00440 -0.00134 0.00043
O24 0.00072 0.00139 -0.00003
O25 -0.00353 0.00105 0.00018
O26 -0.00670 -0.00074 -0.00042
O27 0.00021 -0.00385 0.00404
O28 0.00073 -0.00123 0.00121
O29 -0.00222 -0.00254 -0.00378
O30 -0.00501 0.00131 0.00217
O31 -0.00053 0.00041 -0.00573
O32 -0.00024 -0.00099 -0.00109
O33 0.00909 0.00541 0.00017
O34 0.00457 0.00261 0.00065
O35 -0.00263 0.00171 -0.00255
O36 0.00902 0.00414 0.00177
Se1 0.00049 0.00170 -0.00145
Se2 0.00282 -0.01008 -0.00106
Se3 0.01101 -0.00074 0.02416
Se4 0.00022 -0.00685 -0.00242
Se5 -0.00383 -0.00177 -0.00057
Se6 0.00070 0.00130 -0.00180
Se7 -0.00084 0.00274 0.00063
Se8 0.01924 0.01034 -0.01717
Se9 0.00006 -0.01139 0.01142
Se10 0.00349 0.00100 -0.01439
Se11 0.01388 0.01042 0.00577
Se12 0.00264 0.00149 0.00019
Sr1 -0.00223 0.00201 -0.00007
Sr2 -0.00654 -0.00140 -0.00092
Sr3 -0.00213 0.00239 -0.00024
Sr4 0.00080 -0.00030 0.00151
Ba1 -0.00267 0.00358 -0.00004
Ba2 -0.08688 -0.00539 -0.00554
Ba3 -0.00294 0.00193 0.00120
Ba4 0.00285 -0.00215 -0.00219
Ba5 0.01960 0.00107 -0.00066
Ba6 0.00287 -0.00071 -0.00041
Pb1 0.00623 -0.00734 0.00081
Pb2 0.00658 0.00072 0.00053

Ba2 moved by -0.01500 0.00000 0.00000; energy -160025.174650
O1 -0.00062 -0.00082 0.00065
O2 -0.00410 -0.00077 -0.00121
O3 -0.00208 -0.00102 0.00056
O4 0.00250 0.00618 -0.00158
O5 -0.01237 0.00536 0.00698
O6 -0.00425 -0.00177 0.00035
O7 0.00115 0.00116 0.00030
O8 -0.00498 0.00173 0.00034
O9 -0.00119 -0.00048 0.00051
O10 0.00522 0.00380 -0.00469
O11 0.00296 -0.00223 -0.00049
O12 0.00300 0.00286 0.00040
O13 -0.00320 0.00033 0.00080
O14 -0.00055 0.00009 -0.00005
O15 0.00191 0.00008 0.00017
O16 0.00064 -0.00538 0.00687
O17 -0.00069 -0.00134 -0.00283
O18 -0.00019 0.00025 0.00030
O19 -0.00097 -0.00012 0.00104
O20 0.00290 -0.00083 -0.00894
O21 0.00096 -0.00025 0.00082
O22 0.00044 0.00035 0.00075
O23 0.00041 -0.00116 -0.00093
O24 -0.00037 0.00043 -0.00006
O25 -0.00018 0.00086 0.00150
O26 0.00709 -0.00002 0.00016
O27 0.00062 0.00185 -0.00298
O28 -0.00102 -0.00342 0.00168
O29 0.00203 0.00312 0.00337
O30 0.00388 -0.00020 -0.00207
O31 -0.00032 -0.00075 0.00451
O32 0.00141 0.00031 0.00009
O33 -0.00949 -0.00667 -0.00054
O34 -0.00638 -0.00266 0.00003
O35 0.00539 -0.00288 0.00033
O36 -0.00784 -0.00575 -0.00029
Se1 -0.00352 -0.00210 0.00071
Se2 -0.00004 0.00761 -0.00043
Se3 -0.01158 -0.00214 -0.02905
Se4 0.00424 0.00710 -0.00050
Se5 -0.00124 0.00040 -0.00113
Se6 0.00006 0.00120 -0.00127
Se7 -0.00004 0.00337 0.00067
Se8 -0.01636 -0.01071 0.01871
Se9 -0.00186 0.01389 -0.01033
Se10 -0.00365 0.00095 0.01506
Se11 -0.01350 -0.01388 -0.00414
Se12 -0.00020 -0.00060 -0.00220
Sr1 0.00227 -0.00217 -0.00025
Sr2 0.00606 0.00094 0.00164
Sr3 0.00238 -0.00274 0.00080
Sr4 -0.00023 -0.00065 0.00021
Ba1 0.00295 -0.00198 -0.00043
Ba2 0.08815 0.00438 0.00687
Ba3 0.00302 -0.00070 -0.00267
Ba4 -0.00304 0.00143 0.00178
Ba5 -0.02008 -0.00108 0.00094
Ba6 -0.00307 0.00106 0.00006
Pb1 -0.00616 0.00704 -0.00047
Pb2 -0.00630 -0.00086 -0.00042

Ba2 moved by -0.00214 0.01485 -0.00001; energy -160025.174635
O1 0.00630 -0.00598 -0.00087
O2 -0.00345 0.00656 0.00252
O3 0.00017 -0.01004 0.00402
O4 -0.00138 -0.00175 -0.00082
O5 -0.00374 0.00841 0.00471
O6 0.00878 0.00942 0.00176
O7 -0.00007 -0.00112 0.00054
O8 -0.00087 0.00540 -0.00672
O9 0.00229 -0.00455 -0.00482
O10 0.00137 0.01150 -0.00321
O11 0.00305 -0.00530 -0.00056
O12 -0.00094 -0.00172 -0.00039
O13 -0.00750 0.00946 -0.00206
O14 0.00079 -0.00141 -0.00142
O15 0.00047 -0.00293 0.00244
O16 0.00033 0.00252 0.00217
O17 0.00048 -0.00163 -0.00511
O18 -0.00017 -0.00107 0.00005
O19 -0.00011 -0.00181 0.00317
O20 -0.00104 0.00239 0.00160
O21 0.00025 0.00022 0.00089
O22 -0.00063 -0.00085 -0.00066
O23 0.00277 -0.00107 0.00120
O24 0.00024 0.00011 -0.00065
O25 -0.00160 0.00081 0.00103
O26 -0.00313 0.00068 -0.00098
O27 0.00023 -0.00239 0.00372
O28 -0.00024 -0.00488 0.00217
O29 -0.00151 -0.00160 -0.00311
O30 -0.00422 0.00371 0.00183
O31 0.00072 0.00120 0.00347
O32 0.00046 -0.00189 -0.00087
O33 0.00341 0.00955 0.00132
O34 -0.00111 0.00049 -0.00474
O35 0.00376 -0.00073 0.00067
O36 -0.00203 0.00388 -0.00037
Se1 -0.00309 0.00391 -0.00025
Se2 -0.01863 0.01996 0.00084
Se3 0.00438 -0.00988 -0.00772
Se4 -0.00450 0.02580 0.01613
Se5 -0.00289 -0.00080 -0.00306
Se6 0.00045 0.00357 -0.00230
Se7 -0.00130 0.00598 0.00260
Se8 0.01128 -0.01397 0.00119
Se9 -0.00620 0.00454 -0.00975
Se10 0.00333 -0.00401 -0.01011
Se11 0.01026 0.00481 0.00577
Se12 0.00123 0.00094 -0.00070
Sr1 0.00268 0.00952 -0.00444
Sr2 -0.00054 -0.00170 -0.00306
Sr3 0.00246 0.00959 -0.00403
Sr4 0.00003 0.00399 0.00010
Ba1 0.00335 0.00687 0.00812
Ba2 0.00798 -0.08974 0.00831
Ba3 0.00179 -0.00253 0.00248
Ba4 -0.00145 -0.00112 0.00259
Ba5 -0.00162 -0.00494 0.00084
Ba6 -0.00209 -0.00082 0.00368
Pb1 -0.00857 0.00632 -0.00580
Pb2 -0.00046 0.00011 -0.00335

Ba2 moved by 0.00214 -0.01485 0.00001; energy -160025.174650
O1 -0.00959 0.00630 0.00255
O2 0.00459 -0.00783 -0.00363
O3 -0.00216 0.01369 -0.00437
O4 0.00129 0.00546 -0.00095
O5 0.00245 -0.00553 -0.00112
O6 -0.00991 -0.01253 -0.00103
O7 -0.00059 0.00222 0.00121
O8 0.00055 -0.00331 0.00759
O9 -0.00328 0.00611 0.00830
O10 -0.00120 -0.01153 0.00280
O11 0.00141 0.00333 -0.00031
O12 0.00131 0.00201 0.00076
O13 0.00480 -0.00745 0.00199
O14 -0.00052 0.00144 0.00174
O15 -0.00020 0.00033 -0.00206
O16 -0.00059 -0.00173 -0.00169
O17 0.00039 -0.00060 -0.00058
O18 -0.00104 0.00195 0.00061
O19 -0.00050 0.00228 -0.00165
O20 0.00180 -0.00250 -0.00295
O21 0.00052 -0.00073 0.00093
O22 0.00012 -0.00020 0.00133
O23 0.00203 -0.00141 -0.00168
O24 0.00011 0.00173 0.00057
O25 -0.00210 0.00107 0.00062
O26 0.00346 -0.00136 0.00073
O27 0.00060 0.00038 -0.00266
O28 -0.00006 0.00022 0.00069
O29 0.00132 0.00221 0.00273
O30 0.00311 -0.00259 -0.00171
O31 -0.00159 -0.00156 -0.00468
O32 0.00072 0.00120 -0.00016
O33 -0.00371 -0.01067 -0.00181
O34 -0.00071 -0.00039 0.00544
O35 -0.00101 -0.00049 -0.00289
O36 0.00289 -0.00542 0.00151
Se1 0.00004 -0.00427 -0.00051
Se2 0.02183 -0.02278 -0.00241
Se3 -0.00476 0.00703 0.00348
Se4 0.00877 -0.02500 -0.01860
Se5 -0.00219 -0.00062 0.00132
Se6 0.00032 -0.00107 -0.00078
Se7 0.00042 0.00013 -0.00126
Se8 -0.00866 0.01326 0.00078
Se9 0.00448 -0.00187 0.01082
Se10 -0.00350 0.00598 0.01067
Se11 -0.00992 -0.00853 -0.00419
Se12 0.00120 -0.00001 -0.00128
Sr1 -0.00274 -0.00970 0.00422
Sr2 0.00006 0.00122 0.00382
Sr3 -0.00211 -0.00990 0.00449
Sr4 0.00058 -0.00493 0.00166
Ba1 -0.00316 -0.00532 -0.00874
Ba2 -0.00734 0.08885 -0.00761
Ba3 -0.00166 0.00372 -0.00393
Ba4 0.00130 0.00048 -0.00299
Ba5 0.00125 0.00511 -0.00069
Ba6 0.00184 0.00114 -0.00401
Pb1 0.00849 -0.00675 0.00607
Pb2 0.00075 -0.00027 0.00350

Ba2 moved by -0.00063 -0.00456 0.01428; energy -160025.174597
O1 -0.00100 -0.00027 0.00407
O2 -0.00535 0.00074 0.00871
O3 -0.00162 0.00311 0.00050
O4 -0.00046 0.00039 0.00131
O5 0.00019 0.00028 0.00802
O6 -0.00371 -0.00365 0.00581
O7 0.00006 0.00222 0.00368
O8 0.00036 -0.00125 0.01200
O9 -0.00117 0.00242 0.00618
O10 0.00303 -0.00433 0.00497
O11 0.00178 0.00072 0.00096
O12 -0.00047 -0.00211 0.00246
O13 0.00380 -0.00469 0.00893
O14 0.00039 -0.00081 -0.00104
O15 0.00113 0.00169 -0.00186
O16 -0.00313 0.00625 -0.00572
O17 0.00058 -0.00325 -0.00710
O18 -0.00115 0.00034 -0.00096
O19 -0.00050 0.00041 -0.00098
O20 0.00304 -0.00176 -0.00990
O21 -0.00014 -0.00083 -0.00200
O22 0.00002 -0.00026 -0.00134
O23 0.00190 0.00033 -0.00361
O24 0.00085 0.00203 -0.00219
O25 -0.00185 0.00128 -0.00112
O26 -0.00050 -0.00121 0.00190
O27 0.00187 0.00541 -0.00649
O28 0.00006 0.00074 -0.00113
O29 -0.00027 0.00037 0.00198
O30 0.00677 -0.00088 -0.00325
O31 -0.00219 0.00023 -0.00927
O32 0.00072 -0.00061 -0.00284
O33 -0.00612 -0.00987 0.00121
O34 -0.00223 -0.01051 0.00618
O35 -0.00485 0.00233 -0.00418
O36 0.00559 0.00266 0.00705
Se1 -0.00051 0.00003 -0.00380
Se2 0.00689 -0.00500 -0.00584
Se3 0.01981 -0.00560 0.00816
Se4 0.00305 0.01019 -0.01626
Se5 -0.00252 -0.00293 0.00304
Se6 0.00063 0.00017 0.00168
Se7 -0.00080 0.00283 0.00491
Se8 -0.01892 0.00291 0.01067
Se9 0.00695 -0.01351 0.01838
Se10 -0.01082 -0.00152 0.02378
Se11 0.00128 0.00124 -0.00322
Se12 0.00109 -0.00030 0.00261
Sr1 -0.00116 -0.00751 -0.00008
Sr2 -0.00068 -0.00302 0.01556
Sr3 -0.00017 -0.00816 0.00048
Sr4 0.00101 -0.00239 0.00148
Ba1 -0.00059 0.00698 -0.00081
Ba2 -0.00038 0.03437 -0.09003
Ba3 0.00164 0.00485 0.00679
Ba4 -0.00021 0.00375 0.00172
Ba5 -0.00245 0.00204 -0.00919
Ba6 -0.00160 0.00292 0.00114
Pb1 0.00230 -0.00638 -0.00269
Pb2 0.00070 -0.00364 0.01059

Ba2 moved by 0.00063 0.00456 -0.01428; energy -160025.174579
O1 -0.00239 0.00063 -0.00236
O2 0.00635 -0.00228 -0.01056
O3 -0.00035 0.00049 -0.00082
O4 0.00038 0.00330 -0.00307
O5 -0.00156 0.00256 -0.00450
O6 0.00257 0.00212 -0.00497
O7 -0.00071 -0.00110 -0.00191
O8 -0.00047 0.00222 -0.01095
O9 0.00021 -0.00092 -0.00282
O10 -0.00290 0.00440 -0.00543
O11 0.00265 -0.00269 -0.00184
O12 0.00083 0.00244 -0.00211
O13 -0.00620 0.00710 -0.00963
O14 -0.00013 0.00086 0.00138
O15 -0.00088 -0.00430 0.00220
O16 0.00293 -0.00550 0.00621
O17 0.00028 0.00106 0.00145
O18 -0.00005 0.00053 0.00159
O19 -0.00011 0.00003 0.00242
O20 -0.00232 0.00167 0.00858
O21 0.00091 0.00029 0.00379
O22 -0.00053 -0.00076 0.00201
O23 0.00293 -0.00286 0.00310
O24 -0.00049 -0.00022 0.00210
O25 -0.00186 0.00064 0.00279
O26 0.00086 0.00050 -0.00214
O27 -0.00100 -0.00737 0.00755
O28 -0.00036 -0.00536 0.00402
O29 0.00009 0.00024 -0.00232
O30 -0.00781 0.00199 0.00338
O31 0.00130 -0.00058 0.00805
O32 0.00046 -0.00006 0.00185
O33 0.00533 0.00828 -0.00133
O34 0.00038 0.01050 -0.00533
O35 0.00754 -0.00350 0.00196
O36 -0.00421 -0.00431 -0.00536
Se1 -0.00252 -0.00041 0.00304
Se2 -0.00404 0.00262 0.00433
Se3 -0.02065 0.00278 -0.01247
Se4 0.00138 -0.00992 0.01326
Se5 -0.00260 0.00158 -0.00472
Se6 0.00013 0.00233 -0.00474
Se7 -0.00006 0.00325 -0.00361
Se8 0.02191 -0.00359 -0.00878
Se9 -0.00855 0.01593 -0.01716
Se10 0.01042 0.00340 -0.02295
Se11 -0.00115 -0.00504 0.00468
Se12 0.00135 0.00117 -0.00461
Sr1 0.00116 0.00728 -0.00027
Sr2 0.00021 0.00256 -0.01501
Sr3 0.00046 0.00789 0.00010
Sr4 -0.00044 0.00141 0.00021
Ba1 0.00084 -0.00542 0.00037
Ba2 0.00113 -0.03480 0.09120
Ba3 -0.00150 -0.00355 -0.00818
Ba4 0.00003 -0.00446 -0.00209
Ba5 0.00203 -0.00191 0.00928
Ba6 0.00137 -0.00256 -0.00152
Pb1 -0.00223 0.00594 0.00310
Pb2 -0.00041 0.00348 -0.01044

Ba3 moved by 0.01500 0.00000 0.00000; energy -160025.174657
O1 -0.00570 0.00247 -0.00059
O2 0.00022 -0.00044 -0.00046
O3 -0.00012 0.00290 -0.00041
O4 -0.00026 -0.00102 0.00262
O5 -0.00117 0.00143 0.00191
O6 0.00009 -0.00077 0.00064
O7 -0.00115 -0.00010 0.00029
O8 -0.00014 0.00098 -0.00461
O9 0.00064 0.00099 0.00170
O10 0.00054 0.00049 -0.00015
O11 0.00055 -0.00090 -0.00111
O12 -0.00051 -0.00070 -0.00024
O13 0.00059 0.00082 0.00073
O14 0.00378 0.00108 0.00024
O15 -0.00065 0.00443 -0.00642
O16 -0.00191 -0.00104 0.00027
O17 0.00113 0.00013 -0.00164
O18 0.00412 0.00057 0.00102
O19 -0.00283 0.00100 0.00902
O20 0.00104 0.00030 -0.00096
O21 0.01223 -0.00420 -0.00423
O22 -0.00307 -0.00322 0.00011
O23 0.00420 -0.00066 -0.00102
O24 -0.00509 -0.00287 0.00450
O25 -0.00259 0.00220 0.00089
O26 -0.00426 0.00039 0.00200
O27 -0.00212 -0.00535 0.00122
O28 0.00094 0.00051 0.00070
O29 0.00931 0.00646 -0.00001
O30 -0.00748 0.00021 -0.00022
O31 0.00451 -0.00148 -0.00043
O32 -0.00089 -0.00095 0.00008
O33 -0.00217 -0.00330 -0.00394
O34 0.00733 0.00491 0.00107
O35 0.00032 0.00042 -0.00090
O36 0.00590 0.00180 0.00074
Se1 -0.00011 0.00086 0.00083
Se2 0.00109 -0.00156 -0.00077
Se3 0.00006 -0.00134 -0.00246
Se4 0.00317 -0.01244 0.00942
Se5 0.01516 0.00970 -0.01862
Se6 0.01171 0.00200 0.02533
Se7 0.00108 -0.00580 0.00034
Se8 0.00004 -0.00139 0.00121
Se9 -0.00293 -0.00565 -0.00041
Se10 0.01350 0.01301 0.00523
Se11 0.00367 -0.00182 -0.01396
Se12 0.00322 0.00236 -0.00209
Sr1 0.00053 0.00010 0.00050
Sr2 -0.00248 0.00235 -0.00018
Sr3 -0.00615 -0.00133 -0.00102
Sr4 -0.00198 0.00161 0.00096
Ba1 0.00307 -0.00100 -0.00223
Ba2 -0.00262 0.00088 0.00245
Ba3 -0.08774 -0.00417 -0.00710
Ba4 -0.00291 0.00241 -0.00002
Ba5 0.00275 -0.00084 -0.00015
Ba6 0.01975 0.00130 -0.00103
Pb1 0.00647 0.00058 0.00066
Pb2 0.00633 -0.00733 0.00071

Ba3 moved by -0.01500 0.00000 0.00000; energy -160025.174658
O1 0.00233 -0.00212 0.00230
O2 0.00102 -0.00082 -0.00052
O3 -0.00187 0.00072 0.00006
O4 0.00017 0.00467 -0.00439
O5 -0.00003 0.00144 0.00174
O6 -0.00129 -0.00063 0.00019
O7 0.00050 0.00120 0.00146
O8 0.00006 -0.00017 0.00563
O9 -0.00162 0.00051 0.00170
O10 -0.00055 -0.00048 -0.00018
O11 0.00390 -0.00108 0.00022
O12 0.00088 0.00102 0.00059
O13 -0.00340 0.00100 -0.00062
O14 -0.00359 -0.00103 0.00010
O15 0.00094 -0.00703 0.00673
O16 0.00164 0.00175 0.00024
O17 -0.00030 -0.00233 -0.00400
O18 -0.00515 0.00031 -0.00025
O19 0.00220 -0.00053 -0.00758
O20 -0.00027 -0.00039 -0.00035
O21 -0.01002 0.00344 0.00642
O22 0.00255 0.00214 0.00055
O23 0.00041 -0.00194 0.00068
O24 0.00495 0.00483 -0.00442
O25 -0.00109 -0.00028 0.00079
O26 0.00461 -0.00111 -0.00223
O27 0.00294 0.00336 -0.00019
O28 -0.00128 -0.00515 0.00216
O29 -0.00920 -0.00556 -0.00077
O30 0.00631 0.00094 0.00035
O31 -0.00536 0.00110 -0.00079
O32 0.00206 0.00025 -0.00108
O33 0.00208 0.00236 0.00320
O34 -0.00949 -0.00500 -0.00096
O35 0.00249 -0.00161 -0.00131
O36 -0.00507 -0.00345 0.00015
Se1 -0.00294 -0.00123 -0.00157
Se2 0.00188 -0.00092 -0.00073
Se3 -0.00059 -0.00144 -0.00193
Se4 0.00125 0.01283 -0.01233
Se5 -0.02043 -0.01132 0.01723
Se6 -0.01091 0.00060 -0.02790
Se7 -0.00177 0.01190 0.00095
Se8 0.00264 0.00078 0.00064
Se9 0.00110 0.00829 0.00151
Se10 -0.01385 -0.01129 -0.00469
Se11 -0.00348 -0.00186 0.01545
Se12 -0.00079 -0.00143 0.00007
Sr1 -0.00051 -0.00025 -0.00081
Sr2 0.00204 -0.00279 0.00086
Sr3 0.00644 0.00100 0.00153
Sr4 0.00252 -0.00256 0.00078
Ba1 -0.00282 0.00259 0.00174
Ba2 0.00335 -0.00175 -0.00142
Ba3 0.08728 0.00553 0.00533
Ba4 0.00270 -0.00315 -0.00041
Ba5 -0.00319 0.00093 0.00032
Ba6 -0.01992 -0.00086 0.00058
Pb1 -0.00641 -0.00100 -0.00031
Pb2 -0.00606 0.00707 -0.00058

Ba3 moved by -0.00214 0.01485 -0.00001; energy -160025.174651
O1 0.00071 0.00008 0.00264
O2 0.00107 -0.00214 -0.00077
O3 -0.00108 -0.00072 0.00058
O4 -0.00024 0.00045 0.00230
O5 -0.00073 0.00190 0.00180
O6 0.00006 -0.00213 -0.00115
O7 -0.00046 -0.00099 0.00054
O8 0.00112 0.00180 0.00458
O9 -0.00045 0.00026 -0.00056
O10 0.00006 -0.00081 -0.00077
O11 0.00247 -0.00111 -0.00023
O12 -0.00019 -0.00015 -0.00082
O13 -0.00103 0.00107 0.00149
O14 0.00943 0.01203 0.00164
O15 0.00059 0.00078 0.00214
O16 0.00019 -0.00129 0.00250
O17 0.00324 -0.00649 -0.00944
O18 -0.00456 0.00764 0.00344
O19 -0.00173 0.00267 0.00304
O20 0.00056 -0.00210 0.00173
O21 -0.00267 0.00670 0.00385
O22 -0.00139 -0.00236 -0.00024
O23 -0.00380 0.00712 -0.00219
O24 0.00139 0.01244 -0.00301
O25 -0.00104 -0.00337 0.00070
O26 -0.00350 0.00279 0.00164
O27 -0.00093 -0.00464 0.00059
O28 0.00100 -0.01420 0.00568
O29 0.00355 0.01047 0.00125
O30 -0.00385 0.00155 -0.00080
O31 -0.00099 0.00347 -0.00768
O32 0.00085 -0.00201 -0.00083
O33 -0.00146 -0.00240 -0.00332
O34 -0.00338 0.00457 -0.00072
O35 0.00928 -0.00671 -0.00281
O36 0.00020 -0.00046 -0.00463
Se1 -0.00150 0.00027 -0.00010
Se2 0.00061 0.00168 0.00117
Se3 -0.00021 0.00093 -0.00295
Se4 -0.00316 0.00331 -0.01172
Se5 0.00746 -0.01425 -0.00070
Se6 0.00487 -0.00717 -0.00722
Se7 -0.02079 0.02464 0.00225
Se8 0.00099 -0.00037 -0.00124
Se9 -0.00744 0.02645 0.01769
Se10 0.00994 0.00767 0.00528
Se11 0.00352 -0.00686 -0.00957
Se12 -0.00034 0.00453 -0.00086
Sr1 -0.00029 0.00438 -0.00095
Sr2 0.00202 0.00950 -0.00388
Sr3 -0.00015 -0.00162 -0.00320
Sr4 0.00303 0.00915 -0.00352
Ba1 -0.00127 -0.00005 0.00254
Ba2 0.00207 -0.00354 0.00372
Ba3 0.00779 -0.08882 0.00737
Ba4 0.00320 0.00576 0.00830
Ba5 -0.00216 -0.00092 0.00393
Ba6 -0.00158 -0.00489 0.00060
Pb1 -0.00058 -0.00001 -0.00327
Pb2 -0.00833 0.00648 -0.00584

Ba3 moved by 0.00214 -0.01485 0.00001; energy -160025.174633
O1 -0.00407 0.00032 -0.00093
O2 0.00020 0.00089 -0.00022
O3 -0.00091 0.00436 -0.00091
O4 0.00014 0.00322 -0.00407
O5 -0.00046 0.00095 0.00184
O6 -0.00126 0.00073 0.00201
O7 -0.00019 0.00210 0.00125
O8 -0.00118 -0.00097 -0.00356
O9 -0.00053 0.00128 0.00397
O10 -0.00008 0.00080 0.00044
O11 0.00197 -0.00085 -0.00064
O12 0.00056 0.00050 0.00117
O13 -0.00178 0.00073 -0.00140
O14 -0.00923 -0.01027 -0.00119
O15 -0.00033 -0.00348 -0.00173
O16 -0.00047 0.00198 -0.00200
O17 -0.00235 0.00423 0.00369
O18 0.00349 -0.00675 -0.00267
O19 0.00111 -0.00222 -0.00152
O20 0.00018 0.00199 -0.00308
O21 0.00354 -0.00724 -0.00198
O22 0.00087 0.00136 0.00090
O23 0.00848 -0.00981 0.00188
O24 -0.00122 -0.01058 0.00301
O25 -0.00268 0.00526 0.00096
O26 0.00382 -0.00352 -0.00189
O27 0.00175 0.00258 0.00047
O28 -0.00130 0.00953 -0.00279
O29 -0.00353 -0.00972 -0.00192
O30 0.00274 -0.00048 0.00092
O31 0.00038 -0.00509 0.00662
O32 0.00033 0.00134 -0.00016
O33 0.00137 0.00142 0.00254
O34 0.00154 -0.00473 0.00116
O35 -0.00660 0.00557 0.00062
O36 0.00064 -0.00135 0.00551
Se1 -0.00154 -0.00068 -0.00067
Se2 0.00236 -0.00416 -0.00270
Se3 -0.00034 -0.00371 -0.00143
Se4 0.00751 -0.00309 0.00883
Se5 -0.01247 0.01298 -0.00111
Se6 -0.00427 0.00974 0.00400
Se7 0.01969 -0.01820 -0.00089
Se8 0.00169 -0.00020 0.00313
Se9 0.00580 -0.02437 -0.01703
Se10 -0.01024 -0.00569 -0.00470
Se11 -0.00332 0.00315 0.01118
Se12 0.00278 -0.00365 -0.00113
Sr1 0.00027 -0.00455 0.00060
Sr2 -0.00255 -0.00999 0.00466
Sr3 0.00045 0.00130 0.00368
Sr4 -0.00239 -0.01007 0.00515
Ba1 0.00149 0.00156 -0.00304
Ba2 -0.00138 0.00270 -0.00269
Ba3 -0.00761 0.09005 -0.00851
Ba4 -0.00332 -0.00644 -0.00857
Ba5 0.00177 0.00104 -0.00377
Ba6 0.00131 0.00516 -0.00093
Pb1 0.00063 -0.00038 0.00359
Pb2 0.00875 -0.00660 0.00604

Ba3 moved by -0.00063 -0.00456 0.01428; energy -160025.174576
O1 -0.00785 0.00309 -0.00223
O2 0.00008 -0.00072 -0.00176
O3 -0.00079 0.00484 -0.00275
O4 0.00137 0.00819 -0.00791
O5 -0.00112 0.00088 -0.00106
O6 -0.00033 -0.00154 -0.00079
O7 -0.00020 0.00027 -0.00147
O8 -0.00176 0.00082 -0.00813
O9 -0.00034 -0.00140 -0.00258
O10 0.00066 0.00113 -0.00231
O11 0.00223 -0.00067 -0.00240
O12 0.00045 0.00040 -0.00150
O13 -0.00194 0.00252 -0.00330
O14 -0.00302 -0.00285 0.00555
O15 -0.00293 0.00455 -0.00576
O16 0.00088 0.00335 -0.00176
O17 -0.00027 0.00059 0.00168
O18 -0.00634 0.00208 0.01034
O19 0.00238 -0.00150 -0.00849
O20 0.00018 0.00015 -0.00234
O21 0.00137 -0.00139 0.00724
O22 -0.00090 -0.00279 0.00262
O23 0.00717 -0.00747 0.00947
O24 0.00308 -0.00350 0.00522
O25 -0.00228 0.00266 0.00224
O26 0.00740 -0.00179 -0.00344
O27 -0.00001 -0.00246 0.00271
O28 -0.00079 -0.00101 0.00209
O29 -0.00543 -0.00843 0.00072
O30 -0.00126 -0.00030 0.00207
O31 0.00000 -0.00196 0.01086
O32 0.00096 0.00132 0.00228
O33 -0.00023 -0.00042 0.00174
O34 0.00371 0.00345 0.00614
O35 0.00209 -0.00104 0.00210
O36 -0.00088 -0.01133 0.00614
Se1 -0.00165 -0.00091 0.00324
Se2 0.00111 -0.00144 0.00351
Se3 -0.00002 -0.00247 0.00101
Se4 0.00985 -0.01447 0.01624
Se5 -0.02310 0.00261 0.00886
Se6 0.02076 -0.00291 0.00872
Se7 0.00508 -0.00082 -0.00443
Se8 0.00140 -0.00257 0.00480
Se9 -0.00008 0.01137 -0.01418
Se10 0.00117 0.00417 -0.00359
Se11 -0.01040 -0.00426 0.02402
Se12 0.00222 0.00067 -0.00442
Sr1 0.00073 -0.00196 0.00050
Sr2 -0.00055 -0.00830 0.00052
Sr3 -0.00030 -0.00295 0.01561
Sr4 -0.00087 -0.00783 0.00098
Ba1 0.00000 0.00489 0.00164
Ba2 0.00191 0.00372 0.00796
Ba3 -0.00074 0.03499 -0.09132
Ba4 -0.00081 0.00584 -0.00082
Ba5 -0.00169 0.00278 0.00144
Ba6 -0.00235 0.00213 -0.00936
Pb1 0.00057 -0.00376 0.01068
Pb2 0.00240 -0.00623 -0.00286

Ba3 moved by 0.00063 0.00456 -0.01428; energy -160025.174602
O1 0.00455 -0.00273 0.00393
O2 0.00118 -0.00053 0.00080
O3 -0.00120 -0.00125 0.00240
O4 -0.00151 -0.00458 0.00614
O5 -0.00007 0.00200 0.00473
O6 -0.00085 0.00013 0.00162
O7 -0.00046 0.00082 0.00322
O8 0.00171 0.00001 0.00916
O9 -0.00063 0.00289 0.00597
O10 -0.00068 -0.00111 0.00199
O11 0.00221 -0.00132 0.00152
O12 -0.00009 -0.00009 0.00186
O13 -0.00090 -0.00067 0.00341
O14 0.00324 0.00301 -0.00522
O15 0.00313 -0.00721 0.00616
O16 -0.00114 -0.00265 0.00230
O17 0.00112 -0.00278 -0.00731
O18 0.00539 -0.00091 -0.00882
O19 -0.00298 0.00194 0.00999
O20 0.00057 -0.00024 0.00107
O21 -0.00041 0.00089 -0.00529
O22 0.00040 0.00176 -0.00194
O23 -0.00278 0.00437 -0.00916
O24 -0.00288 0.00526 -0.00517
O25 -0.00142 -0.00076 -0.00057
O26 -0.00716 0.00108 0.00318
O27 0.00083 0.00044 -0.00166
O28 0.00048 -0.00361 0.00077
O29 0.00593 0.00965 -0.00175
O30 0.00011 0.00141 -0.00197
O31 -0.00083 0.00147 -0.01209
O32 0.00020 -0.00201 -0.00330
O33 0.00013 -0.00056 -0.00256
O34 -0.00606 -0.00351 -0.00625
O35 0.00069 -0.00014 -0.00433
O36 0.00176 0.00963 -0.00541
Se1 -0.00139 0.00056 -0.00398
Se2 0.00184 -0.00102 -0.00501
Se3 -0.00051 -0.00031 -0.00542
Se4 -0.00564 0.01495 -0.01928
Se5 0.01772 -0.00391 -0.01059
Se6 -0.01970 0.00547 -0.01187
Se7 -0.00584 0.00683 0.00573
Se8 0.00132 0.00194 -0.00297
Se9 -0.00174 -0.00875 0.01535
Se10 -0.00127 -0.00210 0.00429
Se11 0.01084 0.00063 -0.02269
Se12 0.00021 0.00023 0.00242
Sr1 -0.00072 0.00183 -0.00078
Sr2 0.00008 0.00777 0.00013
Sr3 0.00058 0.00262 -0.01493
Sr4 0.00145 0.00695 0.00079
Ba1 0.00024 -0.00331 -0.00217
Ba2 -0.00123 -0.00467 -0.00700
Ba3 0.00082 -0.03421 0.08972
Ba4 0.00062 -0.00654 0.00037
Ba5 0.00127 -0.00270 -0.00123
Ba6 0.00212 -0.00182 0.00910
Pb1 -0.00052 0.00336 -0.01036
Pb2 -0.00214 0.00611 0.00293

Ba4 moved by 0.01500 0.00000 0.00000; energy -160025.174682
O1 -0.00341 -0.00005 -0.00014
O2 -0.00650 -0.00063 -0.00073
O3 -0.00103 -0.00087 0.00307
O4 0.00082 0.00298 -0.00114
O5 -0.00280 -0.00128 -0.00168
O6 -0.00456 0.00021 0.00210
O7 0.00036 0.00098 -0.00391
O8 -0.00103 -0.00020 -0.00024
O9 0.00779 0.00573 0.00273
O10 0.00546 0.00267 -0.00006
O11 -0.00196 0.00152 -0.00126
O12 0.00871 0.00481 0.00165
O13 -0.00280 0.00211 0.00029
O14 0.00473 -0.00034 0.00023
O15 0.00134 0.00161 -0.00077
O16 -0.00267 -0.00384 0.00109
O17 0.00814 -0.00631 -0.00892
O18 0.00285 0.00103 0.00033
O19 -0.00165 -0.00043 0.00135
O20 0.00644 -0.00161 -0.00065
O21 0.00122 0.00055 0.00197
O22 -0.00428 -0.00494 0.00437
O23 0.00208 -0.00117 -0.00025
O24 -0.00256 -0.00213 -0.00009
O25 0.00139 0.00032 -0.00052
O26 0.00079 -0.00040 0.00013
O27 -0.00099 -0.00229 0.00088
O28 -0.00108 0.00292 -0.00475
O29 0.00104 0.00053 -0.00018
O30 -0.00082 0.00082 -0.00007
O31 0.00069 0.00048 -0.00066
O32 -0.00154 0.00043 0.00655
O33 -0.00076 -0.00056 -0.00021
O34 -0.00155 -0.00095 -0.00011
O35 0.00340 -0.00061 -0.00025
O36 0.00101 -0.00022 0.00060
Se1 -0.00024 -0.01243 0.01019
Se2 0.00472 -0.00134 -0.01476
Se3 0.01352 0.00991 0.00246
Se4 0.00348 0.00139 -0.00011
Se5 -0.00131 0.00154 -0.00205
Se6 0.00157 -0.00791 -0.00166
Se7 0.01099 0.00454 0.02660
Se8 -0.00032 -0.00726 0.00009
Se9 -0.00237 0.00002 0.00054
Se10 0.00009 0.00122 0.00005
Se11 -0.00020 -0.00226 0.00074
Se12 0.01778 0.01186 -0.01854
Sr1 0.00477 0.00024 0.00045
Sr2 0.00569 -0.00619 0.00085
Sr3 -0.00206 0.00179 0.00054
Sr4 -0.00607 -0.00168 -0.00013
Ba1 0.01997 0.00221 -0.00132
Ba2 0.00331 -0.00140 0.00020
Ba3 -0.00274 0.00352 -0.00065
Ba4 -0.08402 -0.00169 -0.00513
Ba5 -0.00318 0.00153 0.00192
Ba6 0.00288 -0.00150 -0.00209
Pb1 0.00114 -0.00042 0.00096
Pb2 -0.00369 0.00342 0.00006

Ba4 moved by -0.01500 0.00000 0.00000; energy -160025.174683
O1 0.00005 0.00040 0.00186
O2 0.00783 -0.00067 -0.00026
O3 -0.00096 0.00449 -0.00339
O4 -0.00091 0.00068 -0.00060
O5 0.00161 0.00413 0.00532
O6 0.00333 -0.00160 -0.00129
O7 -0.00101 0.00013 0.00567
O8 0.00094 0.00101 0.00128
O9 -0.00905 -0.00449 0.00104
O10 -0.00552 -0.00254 -0.00015
O11 0.00641 -0.00349 0.00037
O12 -0.00794 -0.00458 -0.00083
O13 -0.00007 -0.00027 -0.00018
O14 -0.00463 0.00037 -0.00002
O15 -0.00103 -0.00424 0.00116
O16 0.00241 0.00454 -0.00056
O17 -0.00857 0.00437 0.00290
O18 -0.00397 -0.00013 0.00031
O19 0.00103 0.00090 0.00012
O20 -0.00566 0.00154 -0.00066
O21 -0.00041 -0.00107 -0.00020
O22 0.00429 0.00377 -0.00388
O23 0.00271 -0.00133 -0.00025
O24 0.00292 0.00401 0.00001
O25 -0.00491 0.00166 0.00204
O26 -0.00047 -0.00030 -0.00037
O27 0.00183 0.00028 0.00016
O28 0.00077 -0.00759 0.00769
O29 -0.00123 0.00006 -0.00022
O30 -0.00027 0.00029 0.00019
O31 -0.00155 -0.00083 -0.00057
O32 0.00272 -0.00113 -0.00753
O33 0.00067 -0.00040 -0.00055
O34 -0.00022 0.00077 0.00068
O35 -0.00065 -0.00056 -0.00197
O36 -0.00023 -0.00131 0.00042
Se1 -0.00281 0.01205 -0.01091
Se2 -0.00172 -0.00118 0.01326
Se3 -0.01389 -0.01244 -0.00675
Se4 0.00093 -0.00100 -0.00279
Se5 -0.00376 -0.00295 0.00036
Se6 -0.00100 0.01042 -0.00140
Se7 -0.01190 0.00147 -0.02577
Se8 0.00308 0.00652 0.00175
Se9 0.00061 0.00249 0.00053
Se10 -0.00029 0.00076 0.00060
Se11 0.00043 -0.00147 0.00077
Se12 -0.01515 -0.01074 0.01622
Sr1 -0.00477 -0.00039 -0.00077
Sr2 -0.00617 0.00583 -0.00016
Sr3 0.00238 -0.00212 -0.00003
Sr4 0.00663 0.00073 0.00188
Ba1 -0.01978 -0.00076 0.00092
Ba2 -0.00258 0.00054 0.00081
Ba3 0.00288 -0.00225 -0.00074
Ba4 0.08419 0.00082 0.00508
Ba5 0.00273 -0.00143 -0.00178
Ba6 -0.00311 0.00181 0.00172
Pb1 -0.00110 0.00000 -0.00062
Pb2 0.00393 -0.00358 0.00011

Ba4 moved by -0.00214 0.01485 -0.00001; energy -160025.174573
O1 -0.00138 0.00014 0.00121
O2 -0.00195 0.00039 -0.00141
O3 -0.00116 0.00051 0.00303
O4 -0.00012 -0.00056 -0.00018
O5 -0.00186 -0.00095 -0.00111
O6 -0.00398 0.00245 0.00209
O7 0.00045 0.00201 0.00486
O8 0.00011 -0.00102 0.00033
O9 0.00226 0.01047 0.00388
O10 -0.00036 0.00065 -0.00458
O11 0.00488 -0.00214 0.00074
O12 -0.00204 0.00452 -0.00037
O13 0.00659 -0.00550 -0.00222
O14 -0.00415 0.00711 0.00273
O15 0.00112 -0.01367 0.00444
O16 -0.00130 -0.00295 0.00059
O17 -0.00191 0.00712 0.00060
O18 0.00899 0.01484 0.00202
O19 -0.00053 -0.00141 0.00095
O20 -0.00503 0.00654 -0.00660
O21 0.00348 -0.00667 -0.00629
O22 0.00117 0.01068 -0.00262
O23 0.00254 -0.00450 -0.00022
O24 -0.00115 -0.00087 -0.00066
O25 -0.00723 0.00772 -0.00149
O26 0.00051 -0.00190 -0.00146
O27 0.00006 -0.00179 0.00166
O28 0.00000 -0.00033 0.00320
O29 -0.00007 -0.00017 -0.00243
O30 -0.00148 -0.00117 0.00069
O31 0.00033 -0.00202 0.00147
O32 -0.00055 0.00217 0.00099
O33 -0.00018 0.00018 -0.00032
O34 -0.00128 -0.00051 -0.00068
O35 0.00198 -0.00023 0.00048
O36 0.00044 -0.00165 -0.00008
Se1 -0.00706 0.00327 -0.01046
Se2 0.00473 -0.00625 -0.01099
Se3 0.00891 0.00493 0.00239
Se4 0.00222 0.00064 -0.00137
Se5 -0.00314 0.00306 -0.00093
Se6 -0.02041 0.02431 0.00072
Se7 0.00402 -0.00543 -0.00533
Se8 -0.00572 0.02559 0.01820
Se9 -0.00127 0.00141 -0.00146
Se10 0.00051 0.00225 -0.00014
Se11 -0.00066 0.00096 0.00274
Se12 0.01050 -0.01282 -0.00015
Sr1 -0.00038 -0.00020 -0.00267
Sr2 -0.00687 0.00454 -0.00376
Sr3 0.00275 0.00973 -0.00413
Sr4 0.00013 -0.00189 -0.00241
Ba1 -0.00121 -0.00430 0.00053
Ba2 -0.00185 -0.00137 0.00440
Ba3 0.00318 0.00669 0.00785
Ba4 0.01067 -0.09787 0.00685
Ba5 0.00164 -0.00306 0.00312
Ba6 -0.00149 -0.00043 0.00250
Pb1 -0.00055 0.00530 -0.00132
Pb2 0.00415 0.01343 -0.00746

Ba4 moved by 0.00214 -0.01485 0.00001; energy -160025.174582
O1 -0.00197 0.00019 0.00047
O2 0.00321 -0.00162 0.00044
O3 -0.00083 0.00310 -0.00335
O4 0.00002 0.00420 -0.00159
O5 0.00067 0.00384 0.00480
O6 0.00277 -0.00383 -0.00124
O7 -0.00112 -0.00093 -0.00309
O8 -0.00019 0.00182 0.00066
O9 -0.00344 -0.00913 -0.00021
O10 0.00028 -0.00034 0.00442
O11 -0.00043 0.00011 -0.00162
O12 0.00249 -0.00423 0.00086
O13 -0.00935 0.00729 0.00229
O14 0.00431 -0.00709 -0.00252
O15 -0.00085 0.01108 -0.00407
O16 0.00105 0.00372 -0.00009
O17 0.00267 -0.00931 -0.00634
O18 -0.01012 -0.01596 -0.00152
O19 -0.00010 0.00185 0.00051
O20 0.00544 -0.00524 0.00512
O21 -0.00273 0.00621 0.00816
O22 -0.00151 -0.01175 0.00321
O23 0.00230 0.00200 -0.00027
O24 0.00151 0.00266 0.00058
O25 0.00364 -0.00562 0.00296
O26 -0.00020 0.00119 0.00119
O27 0.00077 -0.00017 -0.00062
O28 -0.00029 -0.00424 -0.00035
O29 -0.00012 0.00073 0.00203
O30 0.00035 0.00227 -0.00055
O31 -0.00116 0.00169 -0.00265
O32 0.00171 -0.00286 -0.00203
O33 0.00009 -0.00112 -0.00043
O34 -0.00048 0.00031 0.00124
O35 0.00076 -0.00091 -0.00268
O36 0.00035 0.00015 0.00111
Se1 0.00406 -0.00347 0.00970
Se2 -0.00173 0.00375 0.00937
Se3 -0.00936 -0.00772 -0.00674
Se4 0.00217 -0.00022 -0.00149
Se5 -0.00195 -0.00443 -0.00077
Se6 0.02142 -0.02219 -0.00385
Se7 -0.00474 0.01147 0.00680
Se8 0.00828 -0.02577 -0.01592
Se9 -0.00050 0.00106 0.00249
Se10 -0.00069 -0.00029 0.00078
Se11 0.00089 -0.00467 -0.00120
Se12 -0.00813 0.01360 -0.00174
Sr1 0.00040 0.00003 0.00237
Sr2 0.00629 -0.00502 0.00440
Sr3 -0.00253 -0.01010 0.00475
Sr4 0.00043 0.00092 0.00419
Ba1 0.00151 0.00594 -0.00106
Ba2 0.00253 0.00047 -0.00338
Ba3 -0.00313 -0.00548 -0.00940
Ba4 -0.01087 0.09733 -0.00748
Ba5 -0.00205 0.00312 -0.00297
Ba6 0.00129 0.00082 -0.00285
Pb1 0.00064 -0.00570 0.00171
Pb2 -0.00378 -0.01354 0.00746

Ba4 moved by -0.00063 -0.00456 0.01428; energy -160025.174607
O1 -0.00169 0.00023 -0.00159
O2 0.00019 -0.00141 0.00178
O3 0.00037 0.00822 -0.00743
O4 0.00014 0.00485 -0.00349
O5 -0.00091 0.00184 0.00429
O6 0.00567 -0.00246 -0.00243
O7 -0.00120 0.00084 -0.00749
O8 -0.00015 0.00010 -0.00204
O9 -0.00545 -0.00778 0.00267
O10 -0.00156 -0.01018 0.00632
O11 -0.00377 0.00300 -0.00218
O12 0.00494 0.00359 0.00642
O13 -0.00118 0.00044 0.00272
O14 -0.00555 0.00061 0.00842
O15 -0.00071 0.00027 0.00118
O16 -0.00058 -0.00121 0.00260
O17 0.00066 -0.00314 0.00329
O18 -0.00389 -0.00332 0.00558
O19 0.00030 0.00192 0.00347
O20 0.00191 -0.00220 0.01083
O21 -0.00050 0.00244 0.00579
O22 0.00227 -0.00438 0.00572
O23 0.00249 -0.00051 0.00116
O24 -0.00034 -0.00152 0.00240
O25 0.00120 -0.00195 0.01001
O26 0.00059 -0.00123 -0.00146
O27 0.00104 0.00235 -0.00138
O28 -0.00233 0.00301 -0.00397
O29 0.00002 -0.00187 -0.00459
O30 -0.00072 0.00053 -0.00157
O31 -0.00080 0.00009 -0.00258
O32 0.00210 -0.00236 -0.00772
O33 -0.00053 -0.00137 -0.00375
O34 -0.00055 0.00019 -0.00144
O35 0.00092 0.00091 -0.00441
O36 0.00111 0.00049 -0.00174
Se1 0.00636 -0.01454 0.01689
Se2 -0.00866 -0.00378 0.02245
Se3 0.00106 0.00162 -0.00656
Se4 0.00206 -0.00058 0.00241
Se5 -0.00231 -0.00032 -0.00432
Se6 0.00606 -0.00304 -0.00739
Se7 0.01922 -0.00038 0.01073
Se8 0.00246 0.00936 -0.01432
Se9 -0.00105 -0.00114 0.00476
Se10 0.00008 -0.00018 0.00380
Se11 -0.00026 -0.00205 0.00501
Se12 -0.01715 0.00275 0.00741
Sr1 0.00029 -0.00231 0.00771
Sr2 0.00182 -0.00536 -0.00257
Sr3 -0.00084 -0.00746 0.00028
Sr4 -0.00027 -0.00326 0.01582
Ba1 -0.00225 0.00285 -0.00983
Ba2 -0.00112 0.00235 0.00191
Ba3 -0.00048 0.00664 -0.00133
Ba4 -0.00104 0.03603 -0.08743
Ba5 0.00136 0.00441 0.00770
Ba6 -0.00021 0.00421 0.00182
Pb1 0.00112 -0.00332 0.00101
Pb2 0.00021 -0.01152 0.00063

Ba4 moved by 0.00063 0.00456 -0.01428; energy -160025.174609
O1 -0.00166 0.00013 0.00329
O2 0.00110 0.00015 -0.00274
O3 -0.00232 -0.00457 0.00710
O4 -0.00024 -0.00117 0.00175
O5 -0.00028 0.00105 -0.00058
O6 -0.00681 0.00106 0.00328
O7 0.00052 0.00025 0.00925
O8 0.00007 0.00072 0.00308
O9 0.00382 0.00868 0.00135
O10 0.00144 0.01037 -0.00634
O11 0.00816 -0.00497 0.00130
O12 -0.00399 -0.00339 -0.00542
O13 -0.00168 0.00140 -0.00261
O14 0.00558 -0.00082 -0.00894
O15 0.00100 -0.00292 -0.00079
O16 0.00033 0.00196 -0.00210
O17 0.00003 0.00091 -0.00911
O18 0.00275 0.00409 -0.00495
O19 -0.00092 -0.00146 -0.00197
O20 -0.00117 0.00226 -0.01212
O21 0.00130 -0.00298 -0.00404
O22 -0.00263 0.00341 -0.00519
O23 0.00231 -0.00199 -0.00166
O24 0.00069 0.00335 -0.00249
O25 -0.00449 0.00442 -0.00916
O26 -0.00029 0.00052 0.00121
O27 -0.00022 -0.00434 0.00240
O28 0.00209 -0.00762 0.00682
O29 -0.00022 0.00248 0.00420
O30 -0.00037 0.00057 0.00168
O31 -0.00005 -0.00044 0.00133
O32 -0.00096 0.00169 0.00670
O33 0.00044 0.00041 0.00299
O34 -0.00120 -0.00036 0.00200
O35 0.00183 -0.00211 0.00218
O36 -0.00032 -0.00203 0.00276
Se1 -0.00922 0.01408 -0.01750
Se2 0.01142 0.00120 -0.02378
Se3 -0.00168 -0.00448 0.00211
Se4 0.00233 0.00095 -0.00531
Se5 -0.00277 -0.00107 0.00261
Se6 -0.00543 0.00565 0.00433
Se7 -0.02038 0.00645 -0.00934
Se8 0.00027 -0.01008 0.01609
Se9 -0.00075 0.00367 -0.00367
Se10 -0.00028 0.00216 -0.00314
Se11 0.00049 -0.00168 -0.00350
Se12 0.01987 -0.00195 -0.00938
Sr1 -0.00029 0.00215 -0.00801
Sr2 -0.00228 0.00489 0.00331
Sr3 0.00112 0.00706 0.00021
Sr4 0.00086 0.00231 -0.01423
Ba1 0.00250 -0.00125 0.00924
Ba2 0.00182 -0.00320 -0.00094
Ba3 0.00060 -0.00541 -0.00004
Ba4 0.00086 -0.03638 0.08721
Ba5 -0.00176 -0.00424 -0.00749
Ba6 -0.00002 -0.00389 -0.00214
Pb1 -0.00107 0.00288 -0.00070
Pb2 0.00008 0.01147 -0.00044

Ba5 moved by 0.01500 0.00000 0.00000; energy -160025.174662
O1 -0.00213 0.00032 0.00081
O2 -0.00333 0.00014 0.00122
O3 -0.00333 -0.00234 0.00047
O4 0.00108 0.00474 -0.00167
O5 0.00867 0.00651 0.00192
O6 -0.00778 -0.00083 0.00021
O7 0.00556 -0.00051 0.00165
O8 -0.00115 -0.00020 0.00115
O9 -0.00260 -0.00210 -0.00189
O10 0.00828 0.00488 0.00056
O11 0.00094 -0.00020 -0.00015
O12 0.00546 0.00274 0.00084
O13 -0.00536 0.00321 -0.00087
O14 -0.00024 0.00015 0.00017
O15 0.00098 -0.00013 0.00015
O16 -0.00015 -0.00295 0.00421
O17 -0.00027 -0.00114 -0.00263
O18 0.00005 0.00037 0.00054
O19 -0.00097 -0.00021 0.00003
O20 0.00140 0.00059 -0.00643
O21 0.00128 0.00006 0.00103
O22 0.00037 0.00010 0.00038
O23 0.00096 -0.00148 -0.00102
O24 -0.00040 0.00017 -0.00045
O25 0.00019 0.00067 0.00147
O26 0.00357 0.00059 -0.00009
O27 -0.00048 0.00439 -0.00587
O28 -0.00176 -0.00358 0.00186
O29 0.00050 0.00154 0.00100
O30 0.00488 0.00070 0.00044
O31 -0.00176 0.00042 0.00691
O32 0.00127 0.00028 -0.00087
O33 0.00979 -0.00621 -0.00641
O34 -0.00366 -0.00314 0.00016
O35 0.00377 -0.00024 -0.00031
O36 -0.00470 -0.00496 0.00483
Se1 -0.00340 -0.00693 -0.00177
Se2 0.01487 0.01019 0.00389
Se3 0.00356 -0.00070 -0.01659
Se4 0.00362 0.00242 -0.00268
Se5 -0.00161 0.00045 0.00039
Se6 0.00000 0.00089 -0.00166
Se7 -0.00009 0.00323 0.00031
Se8 0.00254 -0.01251 0.01197
Se9 0.01626 0.01266 -0.01676
Se10 0.01165 0.00244 0.02719
Se11 0.00205 -0.01074 0.00039
Se12 -0.00046 -0.00061 -0.00072
Sr1 0.00615 -0.00628 0.00045
Sr2 0.00425 0.00007 0.00105
Sr3 0.00057 -0.00015 0.00092
Sr4 -0.00208 0.00166 0.00044
Ba1 0.00310 -0.00020 -0.00054
Ba2 0.02022 0.00103 -0.00058
Ba3 0.00303 -0.00093 -0.00263
Ba4 -0.00303 0.00109 0.00179
Ba5 -0.08671 -0.00227 -0.00707
Ba6 -0.00294 0.00286 -0.00005
Pb1 -0.00226 0.00201 0.00056
Pb2 -0.00822 -0.00205 -0.00166

Ba5 moved by -0.01500 0.00000 0.00000; energy -160025.174671
O1 -0.00119 0.00003 0.00090
O2 0.00461 -0.00141 -0.00217
O3 0.00133 0.00597 -0.00082
O4 -0.00121 -0.00109 -0.00009
O5 -0.00955 -0.00335 0.00134
O6 0.00650 -0.00053 0.00064
O7 -0.00622 0.00158 0.00010
O8 0.00108 0.00100 -0.00010
O9 0.00162 0.00362 0.00531
O10 -0.00869 -0.00480 -0.00134
O11 0.00357 -0.00180 -0.00073
O12 -0.00504 -0.00254 -0.00060
O13 0.00252 -0.00140 0.00099
O14 0.00050 -0.00012 0.00016
O15 -0.00072 -0.00249 0.00021
O16 -0.00012 0.00366 -0.00372
O17 0.00114 -0.00106 -0.00305
O18 -0.00125 0.00050 0.00009
O19 0.00036 0.00067 0.00143
O20 -0.00064 -0.00069 0.00512
O21 -0.00051 -0.00058 0.00077
O22 -0.00088 -0.00113 0.00030
O23 0.00386 -0.00103 0.00051
O24 0.00075 0.00165 0.00036
O25 -0.00389 0.00123 0.00020
O26 -0.00333 -0.00129 -0.00016
O27 0.00133 -0.00636 0.00684
O28 0.00146 -0.00105 0.00101
O29 -0.00073 -0.00095 -0.00136
O30 -0.00581 0.00040 -0.00017
O31 0.00090 -0.00074 -0.00816
O32 -0.00009 -0.00096 -0.00013
O33 -0.00851 0.00499 0.00598
O34 0.00190 0.00291 0.00039
O35 -0.00122 -0.00101 -0.00177
O36 0.00498 0.00358 -0.00364
Se1 0.00030 0.00669 0.00105
Se2 -0.01205 -0.01292 -0.00551
Se3 -0.00413 -0.00204 0.01216
Se4 0.00077 -0.00200 -0.00023
Se5 -0.00348 -0.00183 -0.00207
Se6 0.00076 0.00162 -0.00140
Se7 -0.00078 0.00287 0.00101
Se8 0.00017 0.01191 -0.01014
Se9 -0.01822 -0.01039 0.01815
Se10 -0.01179 -0.00036 -0.02604
Se11 -0.00165 0.00702 0.00110
Se12 0.00289 0.00149 -0.00129
Sr1 -0.00615 0.00602 -0.00075
Sr2 -0.00471 -0.00053 -0.00034
Sr3 -0.00027 -0.00019 -0.00038
Sr4 0.00269 -0.00259 0.00126
Ba1 -0.00289 0.00175 0.00002
Ba2 -0.01946 -0.00179 0.00148
Ba3 -0.00291 0.00218 0.00122
Ba4 0.00288 -0.00179 -0.00215
Ba5 0.08576 0.00251 0.00695
Ba6 0.00268 -0.00256 -0.00034
Pb1 0.00227 -0.00242 -0.00019
Pb2 0.00853 0.00191 0.00178

Ba5 moved by -0.00214 0.01485 -0.00001; energy -160025.174645
O1 -0.00128 -0.00281 0.00088
O2 -0.00234 0.00226 0.00101
O3 -0.00254 -0.00184 0.00026
O4 0.00093 -0.00986 0.00294
O5 0.00326 0.00956 0.00259
O6 -0.00350 0.00012 -0.00038
O7 -0.00314 0.00431 -0.00795
O8 0.00017 -0.00084 0.00041
O9 -0.00189 -0.00125 -0.00119
O10 -0.00258 0.00452 -0.00104
O11 0.01177 -0.00929 -0.00301
O12 0.00053 -0.00011 -0.00551
O13 0.00050 0.00075 0.00127
O14 0.00032 -0.00122 -0.00014
O15 0.00019 -0.00358 0.00107
O16 -0.00003 -0.00099 0.00337
O17 0.00037 -0.00068 -0.00309
O18 -0.00002 -0.00099 -0.00125
O19 -0.00121 -0.00165 0.00181
O20 0.00082 0.00126 0.00355
O21 0.00033 -0.00049 -0.00145
O22 -0.00023 -0.00120 -0.00038
O23 0.00257 -0.00119 0.00014
O24 -0.00014 0.00056 -0.00082
O25 -0.00161 0.00120 0.00209
O26 0.00742 0.01174 0.00268
O27 0.00066 0.00084 0.00248
O28 -0.00025 -0.00352 0.00260
O29 0.00261 -0.00483 -0.00648
O30 -0.00426 0.00760 0.00337
O31 -0.00142 0.00224 0.00102
O32 0.00108 -0.00237 0.00143
O33 -0.00240 0.00773 0.00318
O34 -0.00213 -0.00163 -0.00042
O35 -0.00421 0.00751 -0.00168
O36 0.00148 0.01038 -0.00224
Se1 -0.01007 0.02517 0.01787
Se2 0.01114 0.00553 0.00369
Se3 0.00290 -0.00556 -0.01132
Se4 0.00140 0.00382 -0.00148
Se5 -0.00261 -0.00078 -0.00135
Se6 -0.00032 0.00404 0.00034
Se7 -0.00048 0.00477 0.00038
Se8 -0.00364 0.00265 -0.00939
Se9 0.00848 -0.01153 0.00110
Se10 0.00369 -0.00741 -0.00605
Se11 -0.01939 0.01918 0.00254
Se12 0.00099 0.00062 -0.00272
Sr1 -0.00682 0.00496 -0.00450
Sr2 -0.00071 -0.00024 -0.00200
Sr3 0.00018 0.00416 -0.00048
Sr4 0.00278 0.00930 -0.00352
Ba1 -0.00193 0.00007 0.00364
Ba2 -0.00144 -0.00555 0.00121
Ba3 -0.00126 -0.00030 0.00202
Ba4 0.00179 -0.00341 0.00317
Ba5 0.00978 -0.08875 0.00745
Ba6 0.00300 0.00598 0.00838
Pb1 0.00302 0.01255 -0.00535
Pb2 -0.00035 -0.00153 -0.00479

Ba5 moved by 0.00214 -0.01485 0.00001; energy -160025.174642
O1 -0.00209 0.00316 0.00081
O2 0.00361 -0.00354 -0.00199
O3 0.00055 0.00540 -0.00059
O4 -0.00104 0.01349 -0.00468
O5 -0.00426 -0.00656 0.00080
O6 0.00229 -0.00155 0.00122
O7 0.00278 -0.00454 0.00989
O8 -0.00024 0.00167 0.00062
O9 0.00091 0.00273 0.00457
O10 0.00248 -0.00449 0.00060
O11 -0.00740 0.00735 0.00216
O12 -0.00011 0.00016 0.00576
O13 -0.00333 0.00112 -0.00115
O14 -0.00003 0.00126 0.00046
O15 0.00008 0.00097 -0.00068
O16 -0.00024 0.00171 -0.00287
O17 0.00050 -0.00154 -0.00259
O18 -0.00117 0.00187 0.00191
O19 0.00057 0.00211 -0.00028
O20 -0.00005 -0.00135 -0.00486
O21 0.00045 -0.00001 0.00326
O22 -0.00029 0.00015 0.00105
O23 0.00224 -0.00129 -0.00062
O24 0.00049 0.00128 0.00073
O25 -0.00208 0.00067 -0.00043
O26 -0.00723 -0.01071 -0.00279
O27 0.00016 -0.00292 -0.00141
O28 -0.00005 -0.00116 0.00028
O29 -0.00279 0.00536 0.00601
O30 0.00326 -0.00650 -0.00313
O31 0.00058 -0.00258 -0.00221
O32 0.00008 0.00168 -0.00248
O33 0.00241 -0.00870 -0.00387
O34 0.00037 0.00148 0.00097
O35 0.00685 -0.00886 -0.00036
O36 -0.00087 -0.01187 0.00334
Se1 0.00717 -0.02596 -0.01905
Se2 -0.00828 -0.00800 -0.00526
Se3 -0.00346 0.00281 0.00702
Se4 0.00300 -0.00344 -0.00140
Se5 -0.00247 -0.00065 -0.00039
Se6 0.00108 -0.00155 -0.00344
Se7 -0.00041 0.00135 0.00094
Se8 0.00629 -0.00342 0.01124
Se9 -0.01018 0.01415 -0.00013
Se10 -0.00404 0.00946 0.00655
Se11 0.01940 -0.02255 -0.00097
Se12 0.00143 0.00031 0.00075
Sr1 0.00694 -0.00510 0.00425
Sr2 0.00023 -0.00021 0.00268
Sr3 0.00008 -0.00450 0.00098
Sr4 -0.00227 -0.01028 0.00533
Ba1 0.00220 0.00152 -0.00417
Ba2 0.00210 0.00460 -0.00019
Ba3 0.00135 0.00147 -0.00345
Ba4 -0.00198 0.00276 -0.00354
Ba5 -0.01013 0.08891 -0.00705
Ba6 -0.00317 -0.00563 -0.00860
Pb1 -0.00289 -0.01294 0.00560
Pb2 0.00065 0.00141 0.00485

Ba5 moved by -0.00063 -0.00456 0.01428; energy -160025.174621
O1 -0.00136 0.00082 0.00263
O2 0.00626 -0.00198 -0.00335
O3 -0.00125 0.00051 0.00201
O4 -0.00068 0.00297 -0.00013
O5 -0.00612 -0.00561 0.00305
O6 -0.00122 -0.00131 0.00251
O7 0.00050 -0.00102 0.01287
O8 0.00045 0.00171 0.00303
O9 -0.00071 0.00088 0.00379
O10 0.00468 0.00379 0.00525
O11 0.00173 -0.00021 0.00221
O12 -0.00095 -0.01028 0.00538
O13 -0.00657 0.00398 -0.00194
O14 -0.00039 0.00001 -0.00106
O15 0.00058 0.00093 -0.00262
O16 0.00048 0.00737 -0.00772
O17 -0.00004 -0.00182 -0.00590
O18 -0.00028 -0.00045 -0.00088
O19 0.00011 -0.00010 -0.00239
O20 0.00102 0.00090 -0.01134
O21 0.00054 -0.00220 -0.00292
O22 0.00036 0.00075 -0.00186
O23 0.00259 -0.00128 -0.00244
O24 0.00041 0.00103 -0.00180
O25 -0.00264 0.00287 -0.00208
O26 -0.00222 -0.00323 0.00448
O27 -0.00163 0.00398 -0.00431
O28 0.00052 0.00108 -0.00034
O29 -0.00071 0.00181 0.00415
O30 -0.00377 0.00286 0.00931
O31 0.00053 -0.00206 -0.00780
O32 0.00038 0.00016 -0.00203
O33 0.00032 -0.00254 0.00581
O34 -0.00143 -0.00270 0.00271
O35 0.00453 -0.00653 0.00511
O36 0.00313 -0.00483 0.00589
Se1 0.00041 0.00897 -0.01523
Se2 0.00265 0.00163 -0.00475
Se3 -0.01060 -0.00506 0.02088
Se4 0.00241 0.00090 -0.00475
Se5 -0.00257 -0.00093 0.00320
Se6 -0.00018 0.00138 0.00247
Se7 -0.00010 0.00176 0.00393
Se8 0.00850 -0.01421 0.01990
Se9 -0.01994 0.00318 0.00885
Se10 0.01952 -0.00206 0.00979
Se11 0.00516 -0.00537 -0.00416
Se12 0.00152 -0.00209 0.00286
Sr1 0.00213 -0.00541 -0.00316
Sr2 -0.00008 -0.00232 0.00769
Sr3 0.00072 -0.00212 0.00103
Sr4 -0.00012 -0.00809 0.00076
Ba1 -0.00131 0.00339 0.00123
Ba2 -0.00157 0.00160 -0.00864
Ba3 -0.00002 0.00469 0.00109
Ba4 0.00134 0.00362 0.00727
Ba5 -0.00259 0.03326 -0.08660
Ba6 -0.00068 0.00633 -0.00086
Pb1 -0.00132 -0.00867 0.00084
Pb2 -0.00044 -0.00463 0.01905

Ba5 moved by 0.00063 0.00456 -0.01428; energy -160025.174618
O1 -0.00199 -0.00047 -0.00093
O2 -0.00507 0.00073 0.00237
O3 -0.00076 0.00308 -0.00234
O4 0.00057 0.00070 -0.00164
O5 0.00563 0.00907 -0.00004
O6 -0.00003 -0.00009 -0.00169
O7 -0.00113 0.00197 -0.01114
O8 -0.00054 -0.00090 -0.00201
O9 -0.00028 0.00060 -0.00045
O10 -0.00531 -0.00367 -0.00626
O11 0.00275 -0.00179 -0.00310
O12 0.00141 0.01044 -0.00530
O13 0.00380 -0.00216 0.00205
O14 0.00066 0.00004 0.00140
O15 -0.00032 -0.00357 0.00298
O16 -0.00079 -0.00670 0.00821
O17 0.00091 -0.00037 0.00024
O18 -0.00090 0.00133 0.00151
O19 -0.00073 0.00055 0.00385
O20 -0.00023 -0.00098 0.01002
O21 0.00023 0.00166 0.00471
O22 -0.00088 -0.00177 0.00254
O23 0.00223 -0.00124 0.00195
O24 -0.00007 0.00079 0.00171
O25 -0.00108 -0.00094 0.00376
O26 0.00247 0.00264 -0.00472
O27 0.00241 -0.00601 0.00538
O28 -0.00081 -0.00573 0.00324
O29 0.00051 -0.00121 -0.00450
O30 0.00295 -0.00147 -0.00831
O31 -0.00136 0.00171 0.00660
O32 0.00079 -0.00083 0.00105
O33 -0.00024 0.00162 -0.00643
O34 -0.00032 0.00252 -0.00213
O35 -0.00217 0.00481 -0.00660
O36 -0.00251 0.00325 -0.00474
Se1 -0.00350 -0.00922 0.01459
Se2 0.00042 -0.00402 0.00329
Se3 0.01027 0.00237 -0.02545
Se4 0.00198 -0.00050 0.00186
Se5 -0.00251 -0.00043 -0.00489
Se6 0.00092 0.00114 -0.00553
Se7 -0.00077 0.00434 -0.00263
Se8 -0.00599 0.01370 -0.01819
Se9 0.01789 -0.00060 -0.00781
Se10 -0.01941 0.00408 -0.00923
Se11 -0.00482 0.00156 0.00567
Se12 0.00094 0.00295 -0.00489
Sr1 -0.00213 0.00527 0.00280
Sr2 -0.00039 0.00187 -0.00701
Sr3 -0.00043 0.00182 -0.00046
Sr4 0.00070 0.00708 0.00091
Ba1 0.00156 -0.00185 -0.00170
Ba2 0.00227 -0.00252 0.00974
Ba3 0.00014 -0.00345 -0.00255
Ba4 -0.00154 -0.00439 -0.00770
Ba5 0.00208 -0.03361 0.08674
Ba6 0.00045 -0.00600 0.00045
Pb1 0.00137 0.00833 -0.00045
Pb2 0.00072 0.00448 -0.01878

Ba6 moved by 0.01500 0.00000 0.00000; energy -160025.174667
O1 0.00091 0.00057 0.00155
O2 0.00128 -0.00070 -0.00026
O3 -0.00260 0.00054 0.00025
O4 -0.00094 0.00718 -0.00720
O5 0.00030 0.00176 0.00196
O6 -0.00097 -0.00056 0.00042
O7 0.00035 0.00117 0.00051
O8 -0.00137 0.00097 0.00807
O9 -0.00119 0.00071 0.00191
O10 -0.00059 -0.00074 -0.00056
O11 0.00425 -0.00127 0.00020
O12 0.00080 0.00077 0.00022
O13 -0.00287 0.00069 -0.00071
O14 -0.00697 -0.00015 -0.00006
O15 0.00012 -0.00462 0.00416
O16 0.00072 0.00154 0.00023
O17 -0.00167 -0.00398 -0.00644
O18 -0.00458 0.00122 0.00201
O19 0.00071 0.00086 -0.00503
O20 -0.00030 -0.00049 -0.00135
O21 0.00936 0.00453 0.00137
O22 0.00496 0.00219 0.00112
O23 -0.00152 0.00105 -0.00118
O24 0.00886 0.00571 0.00114
O25 -0.00320 0.00176 0.00112
O26 0.00542 -0.00020 0.00014
O27 0.00157 0.00192 -0.00026
O28 -0.00249 -0.00648 0.00210
O29 0.00832 -0.00516 -0.00657
O30 0.00294 0.00150 0.00010
O31 -0.00154 -0.00076 0.00001
O32 0.00648 -0.00138 0.00028
O33 0.00059 0.00077 0.00078
O34 -0.00543 -0.00445 0.00441
O35 0.00089 -0.00044 -0.00116
O36 -0.00239 -0.00376 0.00040
Se1 -0.00318 -0.00123 -0.00009
Se2 0.00183 -0.00105 -0.00111
Se3 -0.00065 -0.00175 -0.00233
Se4 0.01952 0.01185 -0.01907
Se5 -0.00136 -0.01290 0.01022
Se6 0.00423 0.00191 -0.01590
Se7 0.01312 0.01473 0.00541
Se8 0.00229 0.00084 0.00215
Se9 0.00054 0.00345 -0.00068
Se10 0.00167 -0.00788 -0.00002
Se11 0.01180 -0.00050 0.02713
Se12 -0.00060 -0.00643 -0.00242
Sr1 -0.00241 0.00203 -0.00056
Sr2 0.00018 -0.00021 0.00099
Sr3 0.00462 0.00013 0.00096
Sr4 0.00644 -0.00657 0.00146
Ba1 -0.00285 0.00223 0.00170
Ba2 0.00332 -0.00201 -0.00143
Ba3 0.01986 0.00197 -0.00169
Ba4 0.00292 -0.00131 -0.00047
Ba5 -0.00300 0.00278 0.00026
Ba6 -0.08609 -0.00233 -0.00705
Pb1 -0.00836 -0.00219 -0.00154
Pb2 -0.00210 0.00215 0.00043

Ba6 moved by -0.01500 0.00000 0.00000; energy -160025.174667
O1 -0.00407 -0.00014 0.00002
O2 -0.00002 -0.00056 -0.00070
O3 0.00061 0.00307 -0.00059
O4 0.00083 -0.00355 0.00551
O5 -0.00149 0.00111 0.00170
O6 -0.00022 -0.00084 0.00042
O7 -0.00101 -0.00007 0.00125
O8 0.00130 -0.00018 -0.00700
O9 0.00022 0.00080 0.00149
O10 0.00056 0.00075 0.00025
O11 0.00018 -0.00071 -0.00108
O12 -0.00044 -0.00045 0.00014
O13 0.00004 0.00114 0.00083
O14 0.00732 0.00014 0.00038
O15 0.00014 0.00200 -0.00377
O16 -0.00098 -0.00083 0.00029
O17 0.00254 0.00176 0.00075
O18 0.00336 -0.00033 -0.00139
O19 -0.00133 -0.00041 0.00651
O20 0.00104 0.00039 0.00006
O21 -0.00890 -0.00535 0.00083
O22 -0.00553 -0.00311 -0.00034
O23 0.00635 -0.00356 0.00067
O24 -0.00812 -0.00397 -0.00077
O25 -0.00057 0.00017 0.00055
O26 -0.00528 -0.00051 -0.00053
O27 -0.00070 -0.00391 0.00131
O28 0.00220 0.00182 0.00079
O29 -0.00987 0.00602 0.00584
O30 -0.00397 -0.00040 0.00003
O31 0.00069 0.00044 -0.00124
O32 -0.00530 0.00073 -0.00127
O33 -0.00064 -0.00173 -0.00157
O34 0.00418 0.00413 -0.00403
O35 0.00183 -0.00073 -0.00106
O36 0.00318 0.00229 0.00063
Se1 0.00015 0.00087 -0.00066
Se2 0.00114 -0.00142 -0.00041
Se3 0.00012 -0.00103 -0.00207
Se4 -0.01494 -0.01123 0.01586
Se5 -0.00374 0.01152 -0.01189
Se6 -0.00344 0.00056 0.01286
Se7 -0.01384 -0.00838 -0.00399
Se8 0.00041 -0.00144 -0.00031
Se9 -0.00231 -0.00098 0.00177
Se10 -0.00204 0.00987 0.00069
Se11 -0.01162 -0.00331 -0.02611
Se12 0.00310 0.00719 0.00039
Sr1 0.00238 -0.00221 0.00027
Sr2 -0.00066 -0.00025 -0.00030
Sr3 -0.00434 -0.00046 -0.00043
Sr4 -0.00586 0.00572 0.00026
Ba1 0.00306 -0.00066 -0.00224
Ba2 -0.00262 0.00111 0.00242
Ba3 -0.01981 -0.00085 0.00037
Ba4 -0.00307 0.00063 0.00009
Ba5 0.00261 -0.00265 -0.00004
Ba6 0.08639 0.00254 0.00700
Pb1 0.00839 0.00177 0.00191
Pb2 0.00243 -0.00229 -0.00032

Ba6 moved by -0.00214 0.01485 -0.00001; energy -160025.174647
O1 -0.00716 0.00844 0.00013
O2 0.00120 -0.00206 -0.00207
O3 -0.00109 0.00065 0.00099
O4 0.00020 0.00375 0.00105
O5 -0.00066 0.00118 -0.00053
O6 -0.00044 -0.00194 0.00013
O7 0.00018 -0.00147 0.00286
O8 -0.00104 0.00282 0.00211
O9 -0.00055 0.00119 0.00145
O10 -0.00032 -0.00036 -0.00094
O11 0.00245 -0.00071 0.00083
O12 0.00021 -0.00050 -0.00053
O13 -0.00124 0.00095 0.00043
O14 -0.00276 0.00087 -0.00063
O15 0.00024 -0.00267 0.00332
O16 -0.00008 -0.00193 0.00112
O17 -0.00096 -0.00309 -0.00569
O18 -0.00358 0.00335 0.00183
O19 0.00012 0.00152 0.00494
O20 -0.00050 -0.00193 0.00037
O21 0.00406 0.00774 0.00192
O22 0.00004 -0.00052 -0.00526
O23 0.00432 -0.00146 0.00096
O24 -0.00232 0.00541 -0.00081
O25 0.00777 -0.00739 -0.00176
O26 -0.00365 0.00671 0.00309
O27 0.00141 -0.01266 0.00431
O28 -0.00169 -0.00590 0.00187
O29 -0.00254 0.00852 0.00330
O30 0.00684 0.01080 0.00271
O31 -0.00022 -0.00143 -0.00072
O32 -0.00252 0.00476 -0.00951
O33 0.00264 -0.00554 -0.00658
O34 0.00036 0.01102 -0.00254
O35 0.00179 -0.00357 -0.00107
O36 -0.00085 -0.00233 -0.00018
Se1 -0.00173 -0.00005 -0.00213
Se2 0.00146 0.00045 -0.00104
Se3 -0.00096 0.00140 -0.00030
Se4 0.01149 -0.01270 -0.00077
Se5 -0.00748 0.00242 -0.01116
Se6 0.00357 -0.00294 -0.01076
Se7 0.00933 0.00981 0.00514
Se8 0.00127 -0.00035 0.00047
Se9 -0.00169 0.00489 0.00049
Se10 -0.01937 0.02165 0.00207
Se11 0.00406 -0.01034 -0.00546
Se12 -0.00748 0.02620 0.01766
Sr1 0.00256 0.00972 -0.00462
Sr2 -0.00017 0.00410 -0.00037
Sr3 -0.00033 -0.00019 -0.00206
Sr4 -0.00663 0.00454 -0.00355
Ba1 0.00202 -0.00232 0.00309
Ba2 -0.00094 -0.00130 0.00323
Ba3 -0.00169 -0.00442 -0.00003
Ba4 -0.00217 -0.00108 0.00372
Ba5 0.00284 0.00585 0.00851
Ba6 0.00976 -0.08854 0.00695
Pb1 -0.00049 -0.00169 -0.00461
Pb2 0.00306 0.01266 -0.00535

Ba6 moved by 0.00214 -0.01485 0.00001; energy -160025.174642
O1 0.00392 -0.00790 0.00140
O2 0.00005 0.00080 0.00108
O3 -0.00090 0.00300 -0.00133
O4 -0.00029 -0.00002 -0.00283
O5 -0.00054 0.00166 0.00418
O6 -0.00078 0.00054 0.00073
O7 -0.00082 0.00258 -0.00105
O8 0.00096 -0.00201 -0.00111
O9 -0.00043 0.00033 0.00196
O10 0.00031 0.00035 0.00061
O11 0.00197 -0.00124 -0.00169
O12 0.00015 0.00084 0.00090
O13 -0.00157 0.00085 -0.00033
O14 0.00303 -0.00081 0.00097
O15 0.00002 0.00003 -0.00293
O16 -0.00019 0.00262 -0.00062
O17 0.00183 0.00091 0.00005
O18 0.00237 -0.00244 -0.00118
O19 -0.00076 -0.00109 -0.00346
O20 0.00127 0.00182 -0.00173
O21 -0.00349 -0.00840 0.00015
O22 -0.00061 -0.00024 0.00604
O23 0.00050 -0.00109 -0.00146
O24 0.00275 -0.00361 0.00084
O25 -0.01141 0.00925 0.00340
O26 0.00386 -0.00741 -0.00346
O27 -0.00057 0.01069 -0.00328
O28 0.00140 0.00132 0.00099
O29 0.00225 -0.00792 -0.00376
O30 -0.00782 -0.01143 -0.00273
O31 -0.00063 0.00107 -0.00051
O32 0.00341 -0.00412 0.00833
O33 -0.00275 0.00464 0.00590
O34 -0.00194 -0.01124 0.00302
O35 0.00097 0.00240 -0.00114
O36 0.00164 0.00078 0.00121
Se1 -0.00130 -0.00036 0.00135
Se2 0.00152 -0.00295 -0.00048
Se3 0.00042 -0.00418 -0.00407
Se4 -0.00717 0.01298 -0.00202
Se5 0.00244 -0.00363 0.00946
Se6 -0.00278 0.00542 0.00759
Se7 -0.01010 -0.00371 -0.00377
Se8 0.00142 -0.00022 0.00143
Se9 -0.00009 -0.00238 0.00057
Se10 0.01939 -0.02001 -0.00148
Se11 -0.00368 0.00655 0.00712
Se12 0.00978 -0.02489 -0.01923
Sr1 -0.00249 -0.00985 0.00422
Sr2 -0.00028 -0.00455 0.00110
Sr3 0.00061 -0.00016 0.00261
Sr4 0.00710 -0.00550 0.00521
Ba1 -0.00176 0.00385 -0.00362
Ba2 0.00166 0.00048 -0.00223
Ba3 0.00185 0.00572 -0.00142
Ba4 0.00196 0.00036 -0.00409
Ba5 -0.00332 -0.00576 -0.00846
Ba6 -0.01005 0.08881 -0.00753
Pb1 0.00052 0.00125 0.00502
Pb2 -0.00285 -0.01283 0.00558

Ba6 moved by -0.00063 -0.00456 0.01428; energy -160025.174616
O1 0.00190 -0.00518 0.00629
O2 0.00093 -0.00152 -0.00168
O3 -0.00033 0.00521 -0.00197
O4 -0.00204 0.00684 -0.00575
O5 -0.00044 -0.00049 -0.00198
O6 -0.00112 -0.00072 -0.00081
O7 -0.00053 0.00104 -0.00068
O8 0.00090 -0.00147 -0.00668
O9 -0.00097 0.00003 -0.00138
O10 0.00023 0.00013 -0.00192
O11 0.00145 0.00091 -0.00336
O12 0.00081 0.00141 -0.00202
O13 -0.00123 0.00090 -0.00214
O14 -0.00042 -0.00059 0.00228
O15 0.00078 0.00574 -0.00777
O16 0.00032 0.00262 -0.00254
O17 0.00023 -0.00094 -0.00068
O18 0.00510 -0.00092 -0.00254
O19 0.00029 0.00116 -0.00994
O20 0.00080 -0.00037 -0.00377
O21 -0.00586 -0.00792 0.00279
O22 -0.00147 -0.01081 0.00579
O23 -0.00280 0.00182 -0.00224
O24 0.00548 0.00458 0.00605
O25 -0.00239 0.00176 0.00349
O26 -0.00332 0.00170 0.00830
O27 -0.00020 0.00013 0.00129
O28 -0.00039 -0.00359 0.00362
O29 0.00009 -0.00180 0.00584
O30 -0.00287 -0.00242 0.00466
O31 0.00008 0.00114 0.00192
O32 0.00139 -0.00176 0.01151
O33 -0.00065 0.00102 0.00393
O34 0.00201 -0.00409 0.00554
O35 0.00168 0.00006 0.00067
O36 -0.00017 -0.00337 0.00293
Se1 -0.00125 -0.00269 0.00351
Se2 0.00182 -0.00253 0.00253
Se3 -0.00082 -0.00127 0.00180
Se4 -0.01659 0.00203 0.00690
Se5 0.00480 -0.01469 0.01827
Se6 -0.01015 -0.00252 0.02173
Se7 0.00062 0.00582 -0.00340
Se8 0.00132 -0.00056 0.00497
Se9 -0.00067 0.00195 -0.00277
Se10 0.00484 -0.00242 -0.00459
Se11 0.01944 -0.00495 0.01034
Se12 0.00320 0.00948 -0.01596
Sr1 -0.00041 -0.00763 -0.00021
Sr2 0.00034 -0.00222 0.00108
Sr3 0.00030 -0.00227 0.00763
Sr4 0.00242 -0.00582 -0.00209
Ba1 0.00157 0.00483 0.00726
Ba2 0.00027 0.00363 0.00233
Ba3 -0.00187 0.00269 -0.00995
Ba4 -0.00152 0.00228 0.00125
Ba5 -0.00077 0.00622 -0.00054
Ba6 -0.00240 0.03377 -0.08690
Pb1 -0.00054 -0.00476 0.01903
Pb2 -0.00120 -0.00862 0.00069

Ba6 moved by 0.00063 0.00456 -0.01428; energy -160025.174622
O1 -0.00486 0.00609 -0.00532
O2 0.00032 0.00026 0.00071
O3 -0.00166 -0.00159 0.00161
O4 0.00199 -0.00315 0.00397
O5 -0.00076 0.00337 0.00565
O6 -0.00008 -0.00069 0.00164
O7 -0.00012 0.00005 0.00241
O8 -0.00100 0.00229 0.00769
O9 -0.00001 0.00147 0.00477
O10 -0.00025 -0.00011 0.00159
O11 0.00300 -0.00290 0.00248
O12 -0.00044 -0.00110 0.00238
O13 -0.00159 0.00093 0.00225
O14 0.00074 0.00063 -0.00193
O15 -0.00048 -0.00833 0.00816
O16 -0.00058 -0.00189 0.00306
O17 0.00065 -0.00124 -0.00493
O18 -0.00623 0.00179 0.00319
O19 -0.00095 -0.00072 0.01143
O20 -0.00005 0.00028 0.00248
O21 0.00593 0.00679 -0.00034
O22 0.00087 0.00993 -0.00484
O23 0.00756 -0.00433 0.00174
O24 -0.00453 -0.00288 -0.00546
O25 -0.00136 0.00017 -0.00181
O26 0.00335 -0.00269 -0.00943
O27 0.00105 -0.00215 -0.00023
O28 0.00011 -0.00102 -0.00076
O29 -0.00045 0.00236 -0.00639
O30 0.00183 0.00340 -0.00455
O31 -0.00092 -0.00147 -0.00312
O32 -0.00023 0.00124 -0.01248
O33 0.00057 -0.00199 -0.00473
O34 -0.00360 0.00397 -0.00511
O35 0.00106 -0.00122 -0.00288
O36 0.00095 0.00184 -0.00192
Se1 -0.00182 0.00235 -0.00424
Se2 0.00115 0.00006 -0.00403
Se3 0.00029 -0.00152 -0.00621
Se4 0.02126 -0.00173 -0.00975
Se5 -0.00970 0.01322 -0.01984
Se6 0.01071 0.00494 -0.02462
Se7 -0.00159 0.00019 0.00466
Se8 0.00137 -0.00006 -0.00312
Se9 -0.00111 0.00055 0.00384
Se10 -0.00515 0.00449 0.00525
Se11 -0.01951 0.00120 -0.00874
Se12 -0.00072 -0.00870 0.01385
Sr1 0.00042 0.00753 -0.00006
Sr2 -0.00081 0.00173 -0.00041
Sr3 -0.00002 0.00193 -0.00707
Sr4 -0.00184 0.00485 0.00386
Ba1 -0.00130 -0.00319 -0.00772
Ba2 0.00043 -0.00452 -0.00131
Ba3 0.00198 -0.00143 0.00843
Ba4 0.00135 -0.00295 -0.00167
Ba5 0.00036 -0.00612 0.00077
Ba6 0.00227 -0.03298 0.08659
Pb1 0.00061 0.00436 -0.01882
Pb2 0.00149 0.00840 -0.00061

Pb1 moved by 0.01500 0.00000 0.00000; energy -160025.174840
O1 0.00647 -0.00130 -0.00285
O2 0.00006 0.00010 -0.00038
O3 -0.00433 -0.00162 -0.00016
O4 -0.01406 -0.00059 0.00557
O5 0.00523 0.00147 0.00203
O6 -0.00048 -0.00042 0.00042
O7 -0.00018 0.00236 0.00327
O8 -0.00148 -0.00210 -0.01485
O9 -0.00243 -0.00041 0.00219
O10 -0.00313 -0.00416 0.00020
O11 0.00682 0.00394 0.00027
O12 0.00106 0.00428 -0.00126
O13 -0.00932 0.00106 -0.00016
O14 -0.00186 -0.00028 -0.00103
O15 0.00507 0.00824 -0.00743
O16 0.00444 0.00360 0.00220
O17 -0.00048 -0.00192 -0.00401
O18 -0.00688 0.00441 -0.00141
O19 0.01344 0.00856 0.00708
O20 -0.00166 -0.00249 -0.00435
O21 0.00126 0.00007 -0.00710
O22 0.00085 0.00072 0.00005
O23 -0.00377 0.00088 0.00249
O24 -0.00048 -0.00389 0.00601
O25 -0.00098 0.00031 0.00094
O26 -0.00306 -0.00298 0.00350
O27 0.00112 -0.00032 0.00074
O28 -0.00065 -0.00354 0.00071
O29 -0.00264 0.00192 0.00795
O30 0.00177 0.00084 0.00081
O31 -0.00112 -0.00018 -0.00033
O32 0.00203 -0.00028 -0.00061
O33 0.00101 0.00025 -0.00025
O34 -0.00088 0.00751 -0.00771
O35 0.00054 -0.00048 -0.00108
O36 -0.00136 -0.00200 0.00074
Se1 0.00455 -0.01403 -0.00115
Se2 0.00286 0.00105 -0.00182
Se3 -0.00196 -0.00605 -0.00289
Se4 0.01464 0.00242 0.03597
Se5 0.00134 -0.00379 -0.02357
Se6 0.00100 -0.01757 0.01473
Se7 0.00087 0.00447 0.00269
Se8 0.01291 0.00932 0.00493
Se9 -0.00018 0.00171 0.00008
Se10 -0.00168 -0.00026 -0.00008
Se11 0.01964 0.00570 -0.01497
Se12 0.00029 -0.00005 -0.00083
Sr1 -0.00379 0.00333 -0.00129
Sr2 0.00248 -0.00150 0.00033
Sr3 0.02082 0.00213 -0.00188
Sr4 0.00384 -0.00192 -0.00126
Ba1 -0.00371 0.00423 0.00077
Ba2 0.00653 -0.00822 0.00070
Ba3 0.00649 0.00093 0.00025
Ba4 0.00105 -0.00079 0.00087
Ba5 -0.00245 0.00271 -0.00059
Ba6 -0.00848 -0.00154 -0.00171
Pb1 -0.06340 -0.00607 -0.00406
Pb2 -0.00365 0.00226 0.00256

Pb1 moved by -0.01500 0.00000 0.00000; energy -160025.174846
O1 -0.00945 0.00167 0.00482
O2 0.00126 -0.00137 -0.00061
O3 0.00234 0.00519 -0.00020
O4 0.01402 0.00435 -0.00746
O5 -0.00640 0.00128 0.00157
O6 -0.00068 -0.00097 0.00042
O7 -0.00054 -0.00124 -0.00144
O8 0.00256 0.00274 0.01588
O9 0.00146 0.00190 0.00122
O10 0.00312 0.00421 -0.00053
O11 -0.00259 -0.00579 -0.00115
O12 -0.00076 -0.00390 0.00157
O13 0.00646 0.00081 0.00029
O14 0.00215 0.00030 0.00135
O15 -0.00526 -0.01082 0.00743
O16 -0.00466 -0.00294 -0.00177
O17 0.00135 -0.00028 -0.00167
O18 0.00567 -0.00353 0.00206
O19 -0.01352 -0.00768 -0.00615
O20 0.00242 0.00242 0.00309
O21 -0.00049 -0.00060 0.00891
O22 -0.00137 -0.00176 0.00062
O23 0.00862 -0.00341 -0.00298
O24 0.00083 0.00572 -0.00613
O25 -0.00273 0.00159 0.00072
O26 0.00306 0.00220 -0.00358
O27 -0.00029 -0.00166 0.00029
O28 0.00037 -0.00111 0.00218
O29 0.00242 -0.00132 -0.00842
O30 -0.00287 0.00027 -0.00069
O31 0.00026 -0.00016 -0.00089
O32 -0.00087 -0.00041 -0.00039
O33 -0.00109 -0.00119 -0.00050
O34 -0.00083 -0.00768 0.00820
O35 0.00219 -0.00068 -0.00114
O36 0.00214 0.00050 0.00027
Se1 -0.00726 0.01368 0.00039
Se2 0.00011 -0.00350 0.00029
Se3 0.00135 0.00338 -0.00139
Se4 -0.01030 -0.00181 -0.03811
Se5 -0.00644 0.00244 0.02187
Se6 -0.00021 0.02013 -0.01784
Se7 -0.00178 0.00165 -0.00137
Se8 -0.01028 -0.01007 -0.00314
Se9 -0.00159 0.00077 0.00100
Se10 0.00149 0.00223 0.00073
Se11 -0.01951 -0.00977 0.01683
Se12 0.00215 0.00095 -0.00117
Sr1 0.00375 -0.00354 0.00092
Sr2 -0.00299 0.00103 0.00036
Sr3 -0.02045 -0.00236 0.00229
Sr4 -0.00325 0.00103 0.00300
Ba1 0.00390 -0.00269 -0.00124
Ba2 -0.00585 0.00723 0.00031
Ba3 -0.00638 0.00029 -0.00167
Ba4 -0.00120 0.00009 -0.00125
Ba5 0.00208 -0.00261 0.00073
Ba6 0.00828 0.00190 0.00133
Pb1 0.06211 0.00530 0.00434
Pb2 0.00397 -0.00241 -0.00242

Pb1 moved by -0.00214 0.01485 -0.00001; energy -160025.174795
O1 -0.00918 0.01199 0.00254
O2 0.01038 -0.00782 -0.00387
O3 -0.00155 0.00188 -0.00148
O4 0.00386 0.01444 -0.00586
O5 -0.00162 -0.00984 -0.01083
O6 -0.00139 -0.00470 -0.00010
O7 0.00505 -0.00634 -0.00985
O8 0.00399 0.01039 0.00789
O9 -0.00030 -0.00108 0.00127
O10 -0.00139 -0.00395 -0.00030
O11 0.02189 0.00924 0.00230
O12 0.00297 -0.01645 0.00608
O13 -0.00386 0.00221 -0.00142
O14 0.00020 0.00019 0.00070
O15 0.00028 0.00440 0.00185
O16 0.00086 -0.00021 -0.01127
O17 0.00019 -0.00297 -0.00280
O18 0.00181 0.00042 0.00201
O19 0.00281 0.01346 0.00715
O20 -0.00086 -0.00172 -0.00459
O21 0.00119 0.00202 0.00612
O22 -0.00018 -0.00302 0.00127
O23 -0.00234 0.00336 0.00198
O24 0.00001 -0.00061 0.00437
O25 -0.00134 -0.00028 -0.00077
O26 -0.01361 0.00434 0.00343
O27 0.00059 -0.00147 -0.00046
O28 -0.00071 -0.00221 0.00041
O29 -0.00197 0.00394 0.00289
O30 0.00029 0.00063 0.00129
O31 -0.00121 0.00026 -0.00107
O32 0.00047 -0.00054 -0.00350
O33 0.00012 -0.00305 0.00092
O34 -0.00026 0.00240 0.00347
O35 0.00169 -0.00242 -0.00200
O36 0.00016 -0.00245 0.00210
Se1 -0.03693 0.02743 0.00249
Se2 0.00061 0.00166 0.00050
Se3 -0.00886 0.01970 0.02238
Se4 0.00893 -0.01202 -0.01144
Se5 -0.00033 -0.00926 -0.01407
Se6 -0.00530 0.00355 -0.01296
Se7 -0.00018 0.00291 0.00064
Se8 0.00903 0.00320 0.00616
Se9 -0.00083 0.00349 0.00039
Se10 -0.00061 0.00104 -0.00100
Se11 0.01353 -0.01826 0.00187
Se12 0.00068 0.00384 0.00159
Sr1 0.00440 0.00513 0.01058
Sr2 -0.00249 -0.00172 0.00438
Sr3 -0.00098 -0.00676 0.00267
Sr4 -0.00153 -0.00269 0.00426
Ba1 0.00417 0.01426 -0.00779
Ba2 -0.00758 0.00619 -0.00444
Ba3 -0.00009 0.00088 -0.00442
Ba4 -0.00047 0.00517 -0.00186
Ba5 0.00226 0.01272 -0.00434
Ba6 -0.00086 -0.00133 -0.00538
Pb1 0.00340 -0.06945 0.00528
Pb2 0.00298 -0.00415 0.00462

Pb1 moved by 0.00214 -0.01485 0.00001; energy -160025.174811
O1 0.00600 -0.01155 -0.00056
O2 -0.00924 0.00661 0.00295
O3 -0.00043 0.00181 0.00111
O4 -0.00407 -0.01072 0.00417
O5 0.00058 0.01214 0.01475
O6 0.00015 0.00330 0.00093
O7 -0.00567 0.00740 0.01151
O8 -0.00390 -0.00969 -0.00675
O9 -0.00067 0.00262 0.00215
O10 0.00138 0.00391 0.00000
O11 -0.01756 -0.00891 -0.00292
O12 -0.00262 0.01676 -0.00571
O13 0.00107 -0.00043 0.00153
O14 0.00007 -0.00013 -0.00035
O15 -0.00014 -0.00688 -0.00167
O16 -0.00111 0.00073 0.01188
O17 0.00067 0.00078 -0.00282
O18 -0.00303 0.00055 -0.00137
O19 -0.00318 -0.01282 -0.00605
O20 0.00162 0.00160 0.00328
O21 -0.00039 -0.00252 -0.00435
O22 -0.00033 0.00201 -0.00057
O23 0.00719 -0.00592 -0.00250
O24 0.00034 0.00249 -0.00454
O25 -0.00236 0.00217 0.00246
O26 0.01392 -0.00525 -0.00359
O27 0.00024 -0.00053 0.00149
O28 0.00041 -0.00242 0.00248
O29 0.00179 -0.00336 -0.00327
O30 -0.00138 0.00045 -0.00119
O31 0.00037 -0.00061 -0.00016
O32 0.00070 -0.00011 0.00251
O33 -0.00022 0.00209 -0.00173
O34 -0.00152 -0.00270 -0.00287
O35 0.00107 0.00125 -0.00024
O36 0.00062 0.00091 -0.00110
Se1 0.03351 -0.02739 -0.00316
Se2 0.00238 -0.00418 -0.00200
Se3 0.00845 -0.02280 -0.02734
Se4 -0.00475 0.01252 0.00831
Se5 -0.00481 0.00794 0.01261
Se6 0.00600 -0.00130 0.00994
Se7 -0.00071 0.00315 0.00062
Se8 -0.00639 -0.00372 -0.00434
Se9 -0.00095 -0.00098 0.00070
Se10 0.00041 0.00098 0.00170
Se11 -0.01324 0.01465 -0.00046
Se12 0.00176 -0.00295 -0.00363
Sr1 -0.00432 -0.00530 -0.01077
Sr2 0.00206 0.00130 -0.00372
Sr3 0.00120 0.00636 -0.00213
Sr4 0.00208 0.00168 -0.00252
Ba1 -0.00384 -0.01268 0.00717
Ba2 0.00842 -0.00703 0.00553
Ba3 0.00019 0.00036 0.00300
Ba4 0.00026 -0.00590 0.00142
Ba5 -0.00277 -0.01265 0.00462
Ba6 0.00066 0.00169 0.00498
Pb1 -0.00328 0.06718 -0.00494
Pb2 -0.00272 0.00406 -0.00448

Pb1 moved by -0.00063 -0.00456 0.01428; energy -160025.174807
O1 -0.01388 -0.00134 -0.00036
O2 0.00009 -0.00008 0.00305
O3 -0.00201 -0.00293 0.00286
O4 0.00425 -0.00536 0.00503
O5 -0.00034 0.00667 0.01679
O6 -0.00010 0.00028 0.00235
O7 -0.00205 0.00233 0.00659
O8 -0.00502 -0.00085 0.00986
O9 0.00058 0.00334 0.00605
O10 -0.00066 -0.00143 0.00234
O11 -0.00374 -0.00126 0.00742
O12 -0.00107 0.00219 0.00090
O13 -0.00193 -0.00037 0.00323
O14 0.00009 0.00006 -0.00253
O15 -0.00101 0.00411 -0.00121
O16 -0.00130 -0.01403 0.00222
O17 0.00045 -0.00173 -0.00634
O18 -0.00743 0.00503 -0.00225
O19 -0.00362 -0.00931 -0.00674
O20 0.00020 -0.00015 0.00194
O21 -0.00010 -0.00056 -0.00983
O22 0.00016 0.00204 -0.00276
O23 0.01157 -0.00529 -0.00497
O24 0.00184 0.01009 -0.01095
O25 -0.00070 -0.00104 -0.00043
O26 0.01367 -0.00053 0.00154
O27 0.00086 -0.00026 -0.00183
O28 -0.00029 -0.00261 -0.00082
O29 0.00192 -0.00260 -0.00884
O30 -0.00087 0.00214 -0.00362
O31 -0.00110 -0.00103 -0.00411
O32 0.00120 -0.00289 -0.00535
O33 -0.00027 -0.00038 -0.00279
O34 -0.00397 0.00750 -0.00650
O35 0.00055 -0.00084 -0.00327
O36 0.00120 0.00289 -0.00202
Se1 0.00748 -0.00370 -0.00605
Se2 0.00166 -0.00015 -0.00623
Se3 0.00160 0.00782 -0.02078
Se4 0.02985 -0.00625 0.01006
Se5 -0.01405 0.00042 0.03575
Se6 0.00803 -0.01597 0.01987
Se7 -0.00017 0.00287 0.00574
Se8 0.00257 0.00424 -0.00454
Se9 -0.00052 -0.00043 0.00440
Se10 -0.00014 -0.00052 0.00498
Se11 -0.02130 0.00629 0.00704
Se12 -0.00015 0.00048 0.00360
Sr1 -0.00178 0.00800 -0.00134
Sr2 -0.00174 0.00385 0.00135
Sr3 -0.00281 0.00324 -0.01249
Sr4 0.00081 0.00486 0.00285
Ba1 -0.00081 -0.01078 0.00023
Ba2 0.00287 -0.00741 -0.00268
Ba3 0.00001 -0.00272 0.00983
Ba4 0.00068 -0.00334 0.00069
Ba5 -0.00042 -0.00932 0.00049
Ba6 -0.00080 -0.00408 0.01892
Pb1 -0.00001 0.02513 -0.06304
Pb2 0.00195 0.00568 0.00668

Pb1 moved by 0.00063 0.00456 -0.01428; energy -160025.174798
O1 0.01061 0.00185 0.00278
O2 0.00119 -0.00119 -0.00406
O3 0.00002 0.00655 -0.00320
O4 -0.00444 0.00891 -0.00664
O5 -0.00084 -0.00399 -0.01311
O6 -0.00109 -0.00168 -0.00152
O7 0.00137 -0.00120 -0.00476
O8 0.00519 0.00165 -0.00852
O9 -0.00157 -0.00184 -0.00267
O10 0.00063 0.00140 -0.00266
O11 0.00804 -0.00060 -0.00833
O12 0.00139 -0.00179 -0.00059
O13 -0.00093 0.00219 -0.00315
O14 0.00018 -0.00003 0.00287
O15 0.00093 -0.00663 0.00112
O16 0.00107 0.01478 -0.00189
O17 0.00042 -0.00048 0.00065
O18 0.00629 -0.00416 0.00289
O19 0.00383 0.01047 0.00736
O20 0.00054 0.00003 -0.00331
O21 0.00090 0.00007 0.01163
O22 -0.00068 -0.00311 0.00343
O23 -0.00683 0.00280 0.00447
O24 -0.00152 -0.00829 0.01082
O25 -0.00299 0.00295 0.00209
O26 -0.01342 -0.00050 -0.00130
O27 -0.00004 -0.00171 0.00286
O28 -0.00001 -0.00205 0.00371
O29 -0.00208 0.00315 0.00844
O30 -0.00025 -0.00101 0.00375
O31 0.00025 0.00071 0.00290
O32 -0.00003 0.00218 0.00434
O33 0.00019 -0.00055 0.00207
O34 0.00213 -0.00773 0.00709
O35 0.00219 -0.00032 0.00107
O36 -0.00041 -0.00440 0.00305
Se1 -0.01030 0.00319 0.00528
Se2 0.00131 -0.00233 0.00473
Se3 -0.00218 -0.01050 0.01659
Se4 -0.02501 0.00669 -0.01311
Se5 0.00922 -0.00171 -0.03777
Se6 -0.00747 0.01858 -0.02312
Se7 -0.00070 0.00325 -0.00443
Se8 0.00020 -0.00479 0.00647
Se9 -0.00125 0.00292 -0.00334
Se10 -0.00003 0.00247 -0.00435
Se11 0.02123 -0.00984 -0.00559
Se12 0.00258 0.00044 -0.00559
Sr1 0.00177 -0.00815 0.00095
Sr2 0.00127 -0.00434 -0.00062
Sr3 0.00309 -0.00361 0.01313
Sr4 -0.00023 -0.00579 -0.00115
Ba1 0.00105 0.01243 -0.00068
Ba2 -0.00219 0.00657 0.00363
Ba3 0.00010 0.00395 -0.01129
Ba4 -0.00085 0.00267 -0.00105
Ba5 0.00001 0.00934 -0.00037
Ba6 0.00057 0.00442 -0.01912
Pb1 -0.00074 -0.02640 0.06363
Pb2 -0.00168 -0.00590 -0.00656

Pb2 moved by 0.01500 0.00000 0.00000; energy -160025.174848
O1 -0.00249 0.00028 0.00088
O2 -0.00565 0.00335 -0.00223
O3 -0.00151 0.00061 -0.00090
O4 0.00066 0.00249 -0.00065
O5 0.00028 0.00177 -0.00618
O6 -0.00260 -0.00099 -0.00077
O7 0.00113 0.00062 0.00076
O8 -0.00073 0.00039 0.00080
O9 -0.00141 -0.00006 0.00054
O10 -0.00067 -0.00480 0.00593
O11 0.00310 -0.00163 -0.00033
O12 0.00130 0.00140 -0.00010
O13 -0.00762 0.00306 0.00278
O14 0.00022 0.00029 0.00017
O15 0.00467 0.00198 0.00220
O16 0.00521 0.00988 -0.00703
O17 -0.00152 -0.00225 -0.00236
O18 -0.00123 0.00118 0.00044
O19 -0.00235 -0.00224 -0.00300
O20 0.01359 0.00786 0.00621
O21 0.00620 -0.00012 0.00115
O22 0.00069 0.00354 -0.00106
O23 -0.00547 -0.00115 -0.00048
O24 -0.00295 -0.00330 0.00033
O25 0.00294 0.00577 0.00155
O26 0.00248 -0.00008 0.00062
O27 -0.01363 -0.00346 0.00707
O28 -0.00347 -0.00571 0.00147
O29 0.00095 0.00101 -0.00008
O30 -0.00351 -0.00198 0.00351
O31 -0.00290 -0.00252 -0.01598
O32 0.00080 0.00145 0.00182
O33 -0.00257 0.00114 0.00782
O34 -0.00262 -0.00135 0.00052
O35 0.00917 -0.00209 -0.00509
O36 0.00034 0.00683 -0.00741
Se1 -0.00244 -0.00069 -0.00021
Se2 0.00281 0.00017 0.00126
Se3 0.00032 -0.02027 0.01412
Se4 0.00290 0.00067 -0.00191
Se5 0.00908 0.00907 0.00321
Se6 -0.00125 -0.00351 -0.00233
Se7 0.00094 0.00531 -0.00040
Se8 0.00525 -0.00343 -0.02178
Se9 0.01157 0.00328 0.03725
Se10 0.01956 0.00879 -0.01568
Se11 -0.00147 -0.00310 0.00036
Se12 0.00697 -0.01341 -0.00176
Sr1 0.00354 -0.00158 -0.00230
Sr2 0.02036 0.00197 -0.00169
Sr3 0.00289 -0.00143 0.00026
Sr4 -0.00346 0.00298 -0.00022
Ba1 0.00123 0.00034 0.00080
Ba2 0.00679 -0.00012 0.00146
Ba3 0.00626 -0.00706 -0.00053
Ba4 -0.00387 0.00312 0.00079
Ba5 -0.00860 -0.00168 -0.00142
Ba6 -0.00240 0.00283 -0.00082
Pb1 -0.00380 0.00213 0.00265
Pb2 -0.06203 -0.00557 -0.00405

Pb2 moved by -0.01500 0.00000 0.00000; energy -160025.174837
O1 -0.00084 0.00007 0.00082
O2 0.00692 -0.00461 0.00125
O3 -0.00049 0.00302 0.00055
O4 -0.00076 0.00114 -0.00110
O5 -0.00148 0.00110 0.00983
O6 0.00139 -0.00040 0.00163
O7 -0.00177 0.00049 0.00099
O8 0.00065 0.00041 0.00024
O9 0.00042 0.00157 0.00287
O10 0.00065 0.00480 -0.00621
O11 0.00135 -0.00035 -0.00055
O12 -0.00093 -0.00107 0.00047
O13 0.00476 -0.00122 -0.00268
O14 0.00001 -0.00026 0.00016
O15 -0.00446 -0.00455 -0.00175
O16 -0.00503 -0.00921 0.00791
O17 0.00238 0.00006 -0.00332
O18 -0.00003 -0.00028 0.00021
O19 0.00172 0.00266 0.00443
O20 -0.01339 -0.00839 -0.00697
O21 -0.00546 -0.00028 0.00071
O22 -0.00113 -0.00463 0.00177
O23 0.01031 -0.00140 -0.00004
O24 0.00329 0.00507 -0.00041
O25 -0.00644 -0.00399 0.00012
O26 -0.00216 -0.00064 -0.00088
O27 0.01440 0.00135 -0.00588
O28 0.00318 0.00112 0.00142
O29 -0.00115 -0.00044 -0.00033
O30 0.00273 0.00316 -0.00356
O31 0.00088 0.00236 0.01476
O32 0.00045 -0.00214 -0.00290
O33 0.00250 -0.00211 -0.00850
O34 0.00087 0.00115 0.00005
O35 -0.00680 0.00091 0.00260
O36 0.00040 -0.00837 0.00850
Se1 -0.00060 0.00031 -0.00055
Se2 0.00018 -0.00266 -0.00278
Se3 -0.00087 0.01744 -0.01848
Se4 0.00149 -0.00026 -0.00099
Se5 -0.01410 -0.01031 -0.00485
Se6 0.00207 0.00591 -0.00085
Se7 -0.00181 0.00076 0.00173
Se8 -0.00254 0.00280 0.02363
Se9 -0.01329 -0.00099 -0.03693
Se10 -0.01965 -0.00646 0.01598
Se11 0.00170 -0.00060 0.00116
Se12 -0.00486 0.01428 -0.00022
Sr1 -0.00355 0.00137 0.00196
Sr2 -0.02092 -0.00253 0.00252
Sr3 -0.00257 0.00111 0.00029
Sr4 0.00408 -0.00387 0.00200
Ba1 -0.00101 0.00123 -0.00132
Ba2 -0.00608 -0.00075 -0.00047
Ba3 -0.00613 0.00841 -0.00091
Ba4 0.00374 -0.00379 -0.00122
Ba5 0.00815 0.00175 0.00163
Ba6 0.00213 -0.00249 0.00050
Pb1 0.00382 -0.00253 -0.00232
Pb2 0.06367 0.00578 0.00425

Pb2 moved by -0.00214 0.01485 -0.00001; energy -160025.174806
O1 -0.00138 -0.00166 -0.00002
O2 0.00307 -0.00075 0.00120
O3 -0.00155 0.00189 -0.00122
O4 0.00013 0.00137 -0.00184
O5 0.00018 0.00370 0.00709
O6 -0.00054 -0.00055 0.00094
O7 -0.00044 0.00032 -0.00213
O8 -0.00084 0.00085 0.00007
O9 -0.00073 -0.00113 0.00169
O10 -0.00018 -0.00158 0.00434
O11 0.00273 -0.00222 -0.00207
O12 0.00026 -0.00236 0.00109
O13 -0.00620 0.00558 0.00230
O14 -0.00061 -0.00399 -0.00034
O15 0.00109 -0.00169 -0.01145
O16 0.00016 0.00590 0.00214
O17 0.00062 -0.00297 -0.00329
O18 0.00928 -0.00680 -0.00312
O19 -0.00156 -0.00142 -0.00319
O20 0.00324 0.01300 0.00615
O21 -0.00080 -0.01096 -0.01201
O22 0.00254 -0.01711 0.00623
O23 -0.00006 0.00009 -0.00172
O24 -0.00121 -0.00299 -0.00021
O25 0.01794 0.00883 0.00332
O26 0.00099 -0.00025 0.00113
O27 0.00444 0.01152 -0.00452
O28 -0.00072 -0.00232 0.00016
O29 0.00009 -0.00227 0.00116
O30 -0.01429 0.00547 0.00350
O31 0.00340 0.00994 0.00664
O32 0.00593 -0.00719 -0.01113
O33 -0.00193 0.00317 0.00271
O34 -0.00111 -0.00176 0.00189
O35 -0.00632 0.01111 0.00026
O36 0.00103 0.00185 0.00366
Se1 -0.00206 0.00322 0.00225
Se2 0.00176 -0.00134 -0.00073
Se3 -0.00588 0.00118 -0.01368
Se4 0.00227 0.00243 -0.00161
Se5 0.00518 0.00273 0.00442
Se6 -0.00832 0.02270 0.02363
Se7 -0.00133 0.00599 0.00191
Se8 0.00362 -0.00895 -0.01255
Se9 0.00606 -0.01106 -0.00921
Se10 0.01323 -0.01550 0.00153
Se11 -0.00040 -0.00185 -0.00062
Se12 -0.03381 0.02765 0.00176
Sr1 -0.00178 -0.00223 0.00323
Sr2 -0.00130 -0.00676 0.00275
Sr3 -0.00215 -0.00170 0.00434
Sr4 0.00461 0.00475 0.01146
Ba1 -0.00023 0.00634 -0.00187
Ba2 0.00022 -0.00019 -0.00322
Ba3 -0.00802 0.00721 -0.00575
Ba4 0.00388 0.01313 -0.00761
Ba5 -0.00099 -0.00147 -0.00506
Ba6 0.00245 0.01286 -0.00472
Pb1 0.00289 -0.00434 0.00473
Pb2 0.00348 -0.06742 0.00523

Pb2 moved by 0.00214 -0.01485 0.00001; energy -160025.174800
O1 -0.00199 0.00201 0.00174
O2 -0.00179 -0.00060 -0.00218
O3 -0.00044 0.00171 0.00086
O4 -0.00022 0.00229 0.00010
O5 -0.00139 -0.00085 -0.00339
O6 -0.00066 -0.00087 -0.00012
O7 -0.00021 0.00075 0.00388
O8 0.00075 -0.00002 0.00097
O9 -0.00024 0.00262 0.00166
O10 0.00016 0.00153 -0.00459
O11 0.00171 0.00024 0.00117
O12 0.00010 0.00267 -0.00076
O13 0.00334 -0.00371 -0.00218
O14 0.00092 0.00402 0.00069
O15 -0.00085 -0.00074 0.01172
O16 -0.00030 -0.00534 -0.00143
O17 0.00023 0.00074 -0.00239
O18 -0.01036 0.00764 0.00370
O19 0.00093 0.00189 0.00467
O20 -0.00274 -0.01329 -0.00708
O21 0.00142 0.01101 0.01355
O22 -0.00304 0.01609 -0.00557
O23 0.00485 -0.00255 0.00122
O24 0.00155 0.00487 0.00010
O25 -0.02153 -0.00924 -0.00192
O26 -0.00068 -0.00044 -0.00136
O27 -0.00350 -0.01358 0.00550
O28 0.00042 -0.00239 0.00275
O29 -0.00026 0.00287 -0.00150
O30 0.01319 -0.00416 -0.00348
O31 -0.00442 -0.01017 -0.00796
O32 -0.00479 0.00656 0.01022
O33 0.00183 -0.00411 -0.00348
O34 -0.00065 0.00160 -0.00131
O35 0.00890 -0.01237 -0.00275
O36 -0.00023 -0.00325 -0.00268
Se1 -0.00097 -0.00358 -0.00297
Se2 0.00122 -0.00110 -0.00074
Se3 0.00541 -0.00370 0.00923
Se4 0.00214 -0.00205 -0.00129
Se5 -0.01022 -0.00418 -0.00607
Se6 0.00896 -0.01988 -0.02612
Se7 0.00044 0.00015 -0.00062
Se8 -0.00087 0.00828 0.01416
Se9 -0.00763 0.01346 0.01051
Se10 -0.01349 0.01737 -0.00077
Se11 0.00063 -0.00191 0.00209
Se12 0.03663 -0.02717 -0.00384
Sr1 0.00183 0.00213 -0.00355
Sr2 0.00089 0.00636 -0.00206
Sr3 0.00240 0.00132 -0.00377
Sr4 -0.00411 -0.00568 -0.00987
Ba1 0.00051 -0.00474 0.00141
Ba2 0.00049 -0.00070 0.00421
Ba3 0.00800 -0.00602 0.00423
Ba4 -0.00414 -0.01384 0.00735
Ba5 0.00054 0.00154 0.00529
Ba6 -0.00259 -0.01250 0.00426
Pb1 -0.00281 0.00387 -0.00439
Pb2 -0.00325 0.06913 -0.00510

Pb2 moved by -0.00063 -0.00456 0.01428; energy -160025.174803
O1 -0.00250 -0.00009 -0.00133
O2 -0.00625 0.00396 -0.00307
O3 -0.00113 0.00154 -0.00243
O4 0.00041 0.00254 -0.00323
O5 -0.00111 0.00110 -0.00887
O6 -0.00064 -0.00065 -0.00228
O7 0.00028 -0.00196 -0.00396
O8 -0.00071 -0.00047 -0.00299
O9 -0.00047 0.00015 -0.00179
O10 0.00169 0.00921 -0.01104
O11 0.00336 -0.00298 -0.00170
O12 0.00060 0.00275 -0.00291
O13 0.00783 -0.00315 -0.00467
O14 0.00063 0.00100 0.00211
O15 -0.00108 -0.01576 0.00234
O16 -0.00095 0.00566 -0.00067
O17 0.00151 0.00150 0.00154
O18 -0.00116 0.00099 0.00390
O19 -0.00047 0.00015 0.00340
O20 -0.00379 -0.01031 -0.00727
O21 0.00064 0.00517 0.01586
O22 -0.00147 0.00143 0.00111
O23 0.00193 -0.00254 0.00295
O24 -0.00046 -0.00049 0.00245
O25 -0.00766 0.00058 0.00872
O26 -0.00015 0.00121 -0.00381
O27 0.00478 -0.00810 0.00627
O28 -0.00117 -0.00707 0.00446
O29 -0.00033 0.00037 -0.00264
O30 0.01303 0.00067 0.00126
O31 -0.00563 -0.00143 0.00843
O32 -0.00111 0.00141 0.00513
O33 0.00194 -0.00334 -0.00903
O34 -0.00007 0.00355 -0.00226
O35 -0.01091 -0.00230 -0.00311
O36 -0.00262 0.00687 -0.00629
Se1 -0.00288 -0.00018 0.00421
Se2 0.00175 -0.00143 0.00432
Se3 0.00757 -0.01867 0.01935
Se4 0.00255 -0.00147 0.00242
Se5 -0.00140 0.00379 -0.00638
Se6 0.00229 0.01038 -0.02037
Se7 -0.00026 0.00414 -0.00483
Se8 -0.01042 0.00073 0.03786
Se9 0.02630 -0.00521 0.01219
Se10 -0.02119 0.00901 0.00667
Se11 0.00006 -0.00335 0.00545
Se12 0.00998 -0.00292 -0.00664
Sr1 0.00052 0.00523 0.00186
Sr2 -0.00318 0.00321 -0.01251
Sr3 -0.00137 0.00394 0.00124
Sr4 -0.00147 0.00759 -0.00024
Ba1 0.00089 -0.00224 0.00059
Ba2 0.00030 -0.00377 0.01107
Ba3 0.00261 -0.00639 -0.00384
Ba4 -0.00101 -0.01200 0.00023
Ba5 -0.00089 -0.00420 0.01902
Ba6 -0.00034 -0.00912 0.00029
Pb1 0.00186 0.00561 0.00679
Pb2 0.00096 0.02616 -0.06333

Pb2 moved by 0.00063 0.00456 -0.01428; energy -160025.174803
O1 -0.00085 0.00043 0.00302
O2 0.00745 -0.00521 0.00209
O3 -0.00086 0.00209 0.00207
O4 -0.00050 0.00109 0.00148
O5 -0.00012 0.00173 0.01253
O6 -0.00057 -0.00073 0.00311
O7 -0.00094 0.00309 0.00573
O8 0.00063 0.00127 0.00402
O9 -0.00050 0.00137 0.00520
O10 -0.00168 -0.00918 0.01076
O11 0.00107 0.00100 0.00083
O12 -0.00024 -0.00239 0.00327
O13 -0.01058 0.00495 0.00477
O14 -0.00037 -0.00096 -0.00177
O15 0.00130 0.01310 -0.00179
O16 0.00102 -0.00506 0.00164
O17 -0.00063 -0.00370 -0.00718
O18 -0.00006 -0.00010 -0.00322
O19 -0.00014 0.00032 -0.00186
O20 0.00371 0.00951 0.00681
O21 0.00012 -0.00550 -0.01408
O22 0.00099 -0.00254 -0.00039
O23 0.00292 0.00003 -0.00343
O24 0.00083 0.00234 -0.00255
O25 0.00410 0.00121 -0.00702
O26 0.00048 -0.00195 0.00355
O27 -0.00386 0.00620 -0.00537
O28 0.00087 0.00242 -0.00159
O29 0.00014 0.00020 0.00221
O30 -0.01406 0.00076 -0.00162
O31 0.00453 0.00110 -0.00996
O32 0.00231 -0.00212 -0.00620
O33 -0.00206 0.00241 0.00827
O34 -0.00169 -0.00374 0.00281
O35 0.01358 0.00097 0.00018
O36 0.00349 -0.00834 0.00728
Se1 -0.00016 -0.00022 -0.00497
Se2 0.00122 -0.00106 -0.00583
Se3 -0.00791 0.01579 -0.02357
Se4 0.00183 0.00187 -0.00531
Se5 -0.00376 -0.00523 0.00461
Se6 -0.00148 -0.00798 0.01709
Se7 -0.00062 0.00197 0.00614
Se8 0.01286 -0.00143 -0.03569
Se9 -0.02851 0.00766 -0.01097
Se10 0.02130 -0.00719 -0.00595
Se11 0.00015 -0.00034 -0.00391
Se12 -0.00776 0.00396 0.00466
Sr1 -0.00051 -0.00542 -0.00215
Sr2 0.00271 -0.00363 0.01311
Sr3 0.00164 -0.00425 -0.00073
Sr4 0.00207 -0.00854 0.00204
Ba1 -0.00065 0.00377 -0.00113
Ba2 0.00041 0.00290 -0.01005
Ba3 -0.00247 0.00759 0.00246
Ba4 0.00085 0.01122 -0.00067
Ba5 0.00048 0.00430 -0.01899
Ba6 0.00010 0.00953 -0.00058
Pb1 -0.00179 -0.00595 -0.00644
Pb2 0.00013 -0.02545 0.06321
```

The force constants are Φ(iα, jβ) = −ΔF(jβ)/Δu(iα), with the forces at rest taken off. In the first cell the force on O1 changes by -0.37775 eV/Å along its shift, so its spring that way is 0.37775/0.015 = 25.183 eV/Å² from this one sense. The two senses are averaged, and symmetry supplies the other atoms.

An exact Φ is symmetric, and each row sums to zero over the atoms, since moving the whole crystal costs nothing. The raw one is asymmetric by 0.0012 eV/Å² in root mean square and 0.021 at most, and its sums miss zero by up to 0.00015. Both faults were taken out. That repair, weighted by the masses and applied to a mode's eigenvector, measures the mode's noise, which is taken as no less than the root-mean-square asymmetry divided by the mode's mean mass, weighted by the squared displacements. For the lowest mode its size is 0.000136 eV/Å²/amu, which is worth 521.47 × √0.000136 = 6.1 cm⁻¹. A mode whose frequency is under its own noise can't be told from zero.

Each site's own block of Φ gives the springs that hold it when all other atoms stand still, and the frequencies at which it would rattle alone:

| Site | Atoms | Principal springs (eV/Å²) | Lone frequencies (cm⁻¹) |
| --- | --- | --- | --- |
| O1 | 1 | 4.90 5.85 28.89 | 288 315 701 |
| O2 | 1 | 5.49 6.01 28.49 | 305 320 696 |
| O3 | 1 | 3.50 4.98 31.00 | 244 291 726 |
| O4 | 1 | 3.58 4.84 30.40 | 247 287 719 |
| O5 | 1 | 4.90 5.30 28.81 | 289 300 700 |
| O6 | 1 | 5.26 5.81 28.95 | 299 314 702 |
| O7 | 1 | 5.35 6.08 29.81 | 302 321 712 |
| O8 | 1 | 4.90 5.82 28.94 | 289 315 701 |
| O9 | 1 | 5.23 5.78 28.77 | 298 314 699 |
| O10 | 1 | 4.38 4.68 27.60 | 273 282 685 |
| O11 | 1 | 5.46 6.06 27.20 | 305 321 680 |
| O12 | 1 | 4.29 4.65 28.05 | 270 281 690 |
| O13 | 1 | 5.34 6.24 29.45 | 301 326 707 |
| O14 | 1 | 5.27 5.81 28.95 | 299 314 702 |
| O15 | 1 | 3.45 4.27 29.67 | 242 269 710 |
| O16 | 1 | 3.46 4.27 29.66 | 242 269 710 |
| O17 | 1 | 5.21 5.78 28.77 | 298 313 699 |
| O18 | 1 | 5.48 6.01 28.51 | 305 320 696 |
| O19 | 1 | 5.30 6.13 27.13 | 300 323 679 |
| O20 | 1 | 5.29 6.13 27.13 | 300 323 679 |
| O21 | 1 | 4.91 5.30 28.78 | 289 300 699 |
| O22 | 1 | 4.29 4.65 28.05 | 270 281 690 |
| O23 | 1 | 5.33 6.25 29.45 | 301 326 708 |
| O24 | 1 | 4.38 4.68 27.61 | 273 282 685 |
| O25 | 1 | 5.46 6.05 27.19 | 305 321 680 |
| O26 | 1 | 4.93 5.28 28.52 | 289 300 696 |
| O27 | 1 | 3.58 4.84 30.39 | 247 287 719 |
| O28 | 1 | 3.50 4.99 30.99 | 244 291 726 |
| O29 | 1 | 5.35 6.06 28.66 | 302 321 698 |
| O30 | 1 | 4.92 5.27 28.53 | 289 299 696 |
| O31 | 1 | 4.91 5.81 28.92 | 289 314 701 |
| O32 | 1 | 5.34 6.08 29.81 | 301 322 712 |
| O33 | 1 | 5.36 6.06 28.66 | 302 321 698 |
| O34 | 1 | 4.34 4.70 27.98 | 272 283 690 |
| O35 | 1 | 4.88 5.86 28.90 | 288 316 701 |
| O36 | 1 | 4.34 4.70 27.97 | 272 283 690 |
| Se1 | 1 | 34.36 35.14 37.73 | 344 348 360 |
| Se2 | 1 | 35.41 36.46 38.89 | 349 354 366 |
| Se3 | 1 | 35.01 35.91 38.17 | 347 352 363 |
| Se4 | 1 | 34.34 35.72 37.47 | 344 351 359 |
| Se5 | 1 | 34.11 34.69 37.11 | 343 346 357 |
| Se6 | 1 | 35.01 35.92 38.15 | 347 352 362 |
| Se7 | 1 | 35.41 36.46 38.88 | 349 354 366 |
| Se8 | 1 | 34.11 34.69 37.10 | 343 346 357 |
| Se9 | 1 | 34.33 35.71 37.47 | 344 351 359 |
| Se10 | 1 | 35.11 35.99 38.65 | 348 352 365 |
| Se11 | 1 | 35.12 35.99 38.66 | 348 352 365 |
| Se12 | 1 | 34.35 35.14 37.72 | 344 348 360 |
| Sr1 | 1 | 4.38 5.35 6.62 | 117 129 143 |
| Sr2 | 1 | 4.40 5.11 6.55 | 117 126 143 |
| Sr3 | 1 | 4.39 5.11 6.54 | 117 126 142 |
| Sr4 | 1 | 4.37 5.35 6.62 | 117 129 143 |
| Ba1 | 1 | 5.33 6.04 6.81 | 103 109 116 |
| Ba2 | 1 | 5.22 6.25 6.64 | 102 111 115 |
| Ba3 | 1 | 5.22 6.25 6.64 | 102 111 115 |
| Ba4 | 1 | 5.33 6.03 6.82 | 103 109 116 |
| Ba5 | 1 | 5.18 6.05 6.48 | 101 109 113 |
| Ba6 | 1 | 5.18 6.05 6.48 | 101 109 113 |
| Pb1 | 1 | 3.72 4.56 4.91 | 70 77 80 |
| Pb2 | 1 | 3.73 4.56 4.91 | 70 77 80 |

#### The modes

Dividing Φ by the square roots of the two masses gives the dynamical matrix, whose eigenvalues are the squared frequencies. Three are the crystal's rigid translations, which leaves 177 optical modes. The matrix was first split by the point group's representations, so that each mode has a label however close two frequencies lie. By symmetry the optical modes are 177A, allowed in both Raman and infrared spectra.

For the highest mode the eigenvalue is 2.4288 eV/Å²/amu, and 521.47 × √2.4288 = 812.7 cm⁻¹. These are transverse frequencies, without the field of a long polar wave. The number of atoms that take part is the inverse of the sum of the squares of their shares of the kinetic energy.

| Mode | cm⁻¹ | THz | Symmetry | Allowed in | Atoms taking part | Kinetic energy and motion |
| --- | --- | --- | --- | --- | --- | --- |
| 1 | 19.6 | 0.59 | A | Raman and infrared | 15.6 | O 57%, Se 21% |
| 2 | 41.2 | 1.23 | A | Raman and infrared | 6.4 | Pb 54%, O 17% |
| 3 | 45.2 | 1.35 | A | Raman and infrared | 23.6 | O 30%, Sr 22%, Pb 18% |
| 4 | 49.9 | 1.50 | A | Raman and infrared | 2.8 | Pb 84% |
| 5 | 56.1 | 1.68 | A | Raman and infrared | 4.1 | Pb 70% |
| 6 | 56.7 | 1.70 | A | Raman and infrared | 5.6 | Pb 58% |
| 7 | 59.9 | 1.80 | A | Raman and infrared | 11.4 | Pb 34%, Ba 26%, Se 15% |
| 8 | 62.9 | 1.88 | A | Raman and infrared | 18.6 | Ba 41%, Se 26%, O 23% |
| 9 | 64.9 | 1.95 | A | Raman and infrared | 8.4 | Pb 46%, Ba 22%, Se 15% |
| 10 | 66.5 | 1.99 | A | Raman and infrared | 21.1 | Se 24%, O 24%, Sr 19% |
| 11 | 68.7 | 2.06 | A | Raman and infrared | 15.8 | Ba 51%, Se 21% |
| 12 | 71.4 | 2.14 | A | Raman and infrared | 20.4 | Sr 30%, O 22%, Ba 21% |
| 13 | 72.9 | 2.18 | A | Raman and infrared | 21.5 | Se 31%, O 22%, Pb 21% |
| 14 | 73.2 | 2.19 | A | Raman and infrared | 14.3 | Ba 35%, Se 34%, O 23% |
| 15 | 74.4 | 2.23 | A | Raman and infrared | 11.5 | Ba 52%, Se 18% |
| 16 | 75.0 | 2.25 | A | Raman and infrared | 21.3 | Ba 40%, Se 36%, O 17% |
| 17 | 76.8 | 2.30 | A | Raman and infrared | 11.7 | Ba 63%, Se 18% |
| 18 | 77.6 | 2.33 | A | Raman and infrared | 15.3 | Ba 42%, Se 33%, O 18% |
| 19 | 79.8 | 2.39 | A | Raman and infrared | 20.2 | Ba 37%, Se 29%, O 18% |
| 20 | 82.0 | 2.46 | A | Raman and infrared | 17.4 | Ba 42%, Sr 22%, Se 19% |
| 21 | 83.2 | 2.49 | A | Raman and infrared | 33.6 | Se 40%, O 25%, Ba 17% |
| 22 | 84.1 | 2.52 | A | Raman and infrared | 22.8 | Sr 32%, Se 23%, Ba 22% |
| 23 | 85.4 | 2.56 | A | Raman and infrared | 22.8 | Sr 30%, Se 25%, Ba 21% |
| 24 | 87.1 | 2.61 | A | Raman and infrared | 22.1 | Ba 39%, Se 33%, O 16% |
| 25 | 87.6 | 2.63 | A | Raman and infrared | 20.9 | Sr 33%, Ba 24%, Se 23% |
| 26 | 89.8 | 2.69 | A | Raman and infrared | 17.2 | Ba 38%, Se 26%, Sr 18% |
| 27 | 92.5 | 2.77 | A | Raman and infrared | 17.3 | Ba 35%, Se 24%, Sr 24% |
| 28 | 94.1 | 2.82 | A | Raman and infrared | 24.1 | Se 43%, Ba 26%, O 24%; shifts SeO₃ groups |
| 29 | 95.7 | 2.87 | A | Raman and infrared | 19.3 | Ba 39%, Se 29%, O 17% |
| 30 | 96.6 | 2.90 | A | Raman and infrared | 27.8 | Se 53%, O 27%; shifts SeO₃ groups |
| 31 | 97.8 | 2.93 | A | Raman and infrared | 25.0 | Se 32%, Sr 24%, O 20% |
| 32 | 102.6 | 3.08 | A | Raman and infrared | 18.5 | Sr 33%, Se 31%, Ba 17% |
| 33 | 103.5 | 3.10 | A | Raman and infrared | 24.8 | Se 32%, O 32%, Ba 27% |
| 34 | 104.8 | 3.14 | A | Raman and infrared | 24.6 | Se 42%, O 28%, Ba 23%; shifts SeO₃ groups |
| 35 | 105.3 | 3.16 | A | Raman and infrared | 15.2 | O 36%, Se 34%, Ba 23% |
| 36 | 105.6 | 3.17 | A | Raman and infrared | 26.6 | Se 38%, Ba 23%, O 22% |
| 37 | 111.5 | 3.34 | A | Raman and infrared | 24.1 | Ba 34%, Se 30%, Sr 20% |
| 38 | 111.7 | 3.35 | A | Raman and infrared | 33.9 | Se 34%, O 33%, Ba 21% |
| 39 | 111.9 | 3.36 | A | Raman and infrared | 18.9 | Ba 36%, Sr 24%, O 21% |
| 40 | 113.3 | 3.40 | A | Raman and infrared | 17.1 | Ba 35%, Se 32%, O 21% |
| 41 | 113.4 | 3.40 | A | Raman and infrared | 27.8 | O 29%, Se 28%, Ba 23% |
| 42 | 114.4 | 3.43 | A | Raman and infrared | 23.1 | Se 50%, O 25%; shifts SeO₃ groups |
| 43 | 115.2 | 3.45 | A | Raman and infrared | 30.2 | Se 38%, O 25%, Ba 23% |
| 44 | 115.9 | 3.47 | A | Raman and infrared | 23.1 | Ba 37%, Se 28%, O 22% |
| 45 | 118.0 | 3.54 | A | Raman and infrared | 22.1 | Ba 40%, Se 31%, O 25% |
| 46 | 120.6 | 3.62 | A | Raman and infrared | 20.4 | Se 44%, O 26%, Ba 26%; shifts SeO₃ groups |
| 47 | 122.5 | 3.67 | A | Raman and infrared | 22.6 | Ba 30%, Se 27%, O 26% |
| 48 | 122.7 | 3.68 | A | Raman and infrared | 24.5 | Se 34%, Ba 29%, O 20% |
| 49 | 124.9 | 3.75 | A | Raman and infrared | 23.6 | Se 42%, O 25%, Ba 22%; shifts SeO₃ groups |
| 50 | 128.5 | 3.85 | A | Raman and infrared | 32.7 | Se 40%, O 34%, Ba 19% |
| 51 | 130.3 | 3.91 | A | Raman and infrared | 28.4 | Se 38%, O 30%, Ba 20%; shifts SeO₃ groups |
| 52 | 133.0 | 3.99 | A | Raman and infrared | 25.4 | Ba 36%, Se 31%, O 23% |
| 53 | 133.9 | 4.01 | A | Raman and infrared | 30.9 | Se 39%, O 25%, Ba 19% |
| 54 | 134.5 | 4.03 | A | Raman and infrared | 25.3 | Se 57%, O 30%; shifts SeO₃ groups |
| 55 | 135.7 | 4.07 | A | Raman and infrared | 26.0 | Se 44%, O 30%; shifts SeO₃ groups |
| 56 | 136.0 | 4.08 | A | Raman and infrared | 22.0 | Se 43%, O 26%, Ba 21%; shifts SeO₃ groups |
| 57 | 138.4 | 4.15 | A | Raman and infrared | 19.9 | Se 55%, O 34%; shifts SeO₃ groups |
| 58 | 138.6 | 4.15 | A | Raman and infrared | 22.9 | Se 57%, O 26%; shifts SeO₃ groups |
| 59 | 139.9 | 4.19 | A | Raman and infrared | 41.3 | O 56%, Se 34% |
| 60 | 142.3 | 4.27 | A | Raman and infrared | 30.0 | Se 49%, O 29%; shifts SeO₃ groups |
| 61 | 142.8 | 4.28 | A | Raman and infrared | 28.3 | Se 41%, O 27%, Ba 21%; shifts SeO₃ groups |
| 62 | 143.9 | 4.31 | A | Raman and infrared | 29.4 | Se 38%, O 32% |
| 63 | 144.7 | 4.34 | A | Raman and infrared | 27.3 | Se 42%, O 30%, Ba 23%; shifts SeO₃ groups |
| 64 | 145.5 | 4.36 | A | Raman and infrared | 18.3 | Sr 34%, Se 25%, O 23% |
| 65 | 147.5 | 4.42 | A | Raman and infrared | 23.0 | Se 37%, O 29%, Sr 19% |
| 66 | 149.3 | 4.47 | A | Raman and infrared | 16.6 | Se 35%, Sr 33%, O 25% |
| 67 | 151.2 | 4.53 | A | Raman and infrared | 17.7 | Sr 36%, O 32%, Se 24% |
| 68 | 151.6 | 4.55 | A | Raman and infrared | 24.3 | Se 60%, O 27%; shifts SeO₃ groups |
| 69 | 152.1 | 4.56 | A | Raman and infrared | 12.9 | Se 33%, Sr 33%, O 22% |
| 70 | 155.4 | 4.66 | A | Raman and infrared | 34.6 | O 65%, Se 16%; turns SeO₃ groups |
| 71 | 157.6 | 4.73 | A | Raman and infrared | 25.9 | O 49%, Se 23%, Sr 23% |
| 72 | 160.9 | 4.82 | A | Raman and infrared | 23.3 | O 53%, Sr 24%, Se 19% |
| 73 | 161.8 | 4.85 | A | Raman and infrared | 36.3 | O 75%; turns SeO₃ groups |
| 74 | 164.6 | 4.94 | A | Raman and infrared | 14.1 | Sr 43%, O 28%, Se 19% |
| 75 | 166.6 | 5.00 | A | Raman and infrared | 14.2 | O 82%; turns SeO₃ groups |
| 76 | 169.7 | 5.09 | A | Raman and infrared | 24.7 | O 55%, Sr 22%, Se 18%; turns SeO₃ groups |
| 77 | 173.5 | 5.20 | A | Raman and infrared | 31.9 | O 77%; turns SeO₃ groups |
| 78 | 177.5 | 5.32 | A | Raman and infrared | 29.8 | O 86%; turns SeO₃ groups |
| 79 | 178.3 | 5.35 | A | Raman and infrared | 29.7 | O 83%; turns SeO₃ groups |
| 80 | 179.2 | 5.37 | A | Raman and infrared | 30.8 | O 85%; turns SeO₃ groups |
| 81 | 181.2 | 5.43 | A | Raman and infrared | 29.8 | O 85%; turns SeO₃ groups |
| 82 | 185.2 | 5.55 | A | Raman and infrared | 22.1 | O 83%; turns SeO₃ groups |
| 83 | 186.4 | 5.59 | A | Raman and infrared | 35.0 | O 81%; turns SeO₃ groups |
| 84 | 188.0 | 5.63 | A | Raman and infrared | 17.8 | O 90%; turns SeO₃ groups |
| 85 | 189.1 | 5.67 | A | Raman and infrared | 36.3 | O 77%, Se 16%; turns SeO₃ groups |
| 86 | 190.9 | 5.72 | A | Raman and infrared | 22.8 | O 87%; turns SeO₃ groups |
| 87 | 191.6 | 5.74 | A | Raman and infrared | 14.9 | O 86%; turns SeO₃ groups |
| 88 | 191.6 | 5.74 | A | Raman and infrared | 17.7 | O 86%; turns SeO₃ groups |
| 89 | 194.2 | 5.82 | A | Raman and infrared | 24.7 | O 89%; turns SeO₃ groups |
| 90 | 195.4 | 5.86 | A | Raman and infrared | 22.9 | O 92%; turns SeO₃ groups |
| 91 | 196.6 | 5.89 | A | Raman and infrared | 20.5 | O 94%; turns SeO₃ groups |
| 92 | 200.0 | 5.99 | A | Raman and infrared | 23.4 | O 91%; turns SeO₃ groups |
| 93 | 205.0 | 6.14 | A | Raman and infrared | 19.0 | O 88%; turns SeO₃ groups |
| 94 | 205.5 | 6.16 | A | Raman and infrared | 15.6 | O 92%; turns SeO₃ groups |
| 95 | 209.0 | 6.27 | A | Raman and infrared | 16.1 | O 93%; turns SeO₃ groups |
| 96 | 209.7 | 6.29 | A | Raman and infrared | 29.7 | O 95%; turns SeO₃ groups |
| 97 | 212.8 | 6.38 | A | Raman and infrared | 17.9 | O 92%; turns SeO₃ groups |
| 98 | 213.9 | 6.41 | A | Raman and infrared | 23.5 | O 93%; turns SeO₃ groups |
| 99 | 214.5 | 6.43 | A | Raman and infrared | 19.0 | O 89%; turns SeO₃ groups |
| 100 | 218.4 | 6.55 | A | Raman and infrared | 23.1 | O 92%; turns SeO₃ groups |
| 101 | 220.4 | 6.61 | A | Raman and infrared | 25.3 | O 93%; turns SeO₃ groups |
| 102 | 223.7 | 6.71 | A | Raman and infrared | 19.1 | O 95%; turns SeO₃ groups |
| 103 | 225.8 | 6.77 | A | Raman and infrared | 32.5 | O 92%; turns SeO₃ groups |
| 104 | 226.6 | 6.79 | A | Raman and infrared | 23.5 | O 95%; turns SeO₃ groups |
| 105 | 227.1 | 6.81 | A | Raman and infrared | 22.9 | O 94%; turns SeO₃ groups |
| 106 | 349.8 | 10.49 | A | Raman and infrared | 13.4 | O 90%; bends SeO₃ groups |
| 107 | 354.2 | 10.62 | A | Raman and infrared | 11.6 | O 90%; bends SeO₃ groups |
| 108 | 358.2 | 10.74 | A | Raman and infrared | 17.1 | O 89%; bends SeO₃ groups |
| 109 | 358.8 | 10.76 | A | Raman and infrared | 18.8 | O 90%; bends SeO₃ groups |
| 110 | 365.4 | 10.95 | A | Raman and infrared | 10.9 | O 90%; bends SeO₃ groups |
| 111 | 368.6 | 11.05 | A | Raman and infrared | 20.9 | O 91%; bends SeO₃ groups |
| 112 | 369.0 | 11.06 | A | Raman and infrared | 10.2 | O 91%; bends SeO₃ groups |
| 113 | 374.0 | 11.21 | A | Raman and infrared | 11.0 | O 91%; bends SeO₃ groups |
| 114 | 375.8 | 11.26 | A | Raman and infrared | 14.5 | O 92%; bends SeO₃ groups |
| 115 | 376.7 | 11.29 | A | Raman and infrared | 19.8 | O 90%; bends SeO₃ groups |
| 116 | 377.9 | 11.33 | A | Raman and infrared | 26.4 | O 90%; bends SeO₃ groups |
| 117 | 380.2 | 11.40 | A | Raman and infrared | 20.6 | O 91%; bends SeO₃ groups |
| 118 | 383.1 | 11.48 | A | Raman and infrared | 28.9 | O 91%; bends SeO₃ groups |
| 119 | 383.4 | 11.49 | A | Raman and infrared | 28.6 | O 91%; bends SeO₃ groups |
| 120 | 384.8 | 11.54 | A | Raman and infrared | 24.7 | O 91%; bends SeO₃ groups |
| 121 | 386.0 | 11.57 | A | Raman and infrared | 23.2 | O 91%; bends SeO₃ groups |
| 122 | 387.9 | 11.63 | A | Raman and infrared | 16.8 | O 91%; bends SeO₃ groups |
| 123 | 389.6 | 11.68 | A | Raman and infrared | 19.9 | O 90%; bends SeO₃ groups |
| 124 | 394.3 | 11.82 | A | Raman and infrared | 15.8 | O 93%; bends SeO₃ groups |
| 125 | 395.5 | 11.86 | A | Raman and infrared | 21.6 | O 92%; bends SeO₃ groups |
| 126 | 396.9 | 11.90 | A | Raman and infrared | 24.6 | O 90%; bends SeO₃ groups |
| 127 | 404.0 | 12.11 | A | Raman and infrared | 28.4 | O 94%; bends SeO₃ groups |
| 128 | 405.0 | 12.14 | A | Raman and infrared | 24.2 | O 93%; bends SeO₃ groups |
| 129 | 407.4 | 12.21 | A | Raman and infrared | 24.5 | O 92%; bends SeO₃ groups |
| 130 | 431.8 | 12.95 | A | Raman and infrared | 34.6 | O 74%, Se 26%; bends SeO₃ groups |
| 131 | 440.0 | 13.19 | A | Raman and infrared | 31.8 | O 78%, Se 22%; bends SeO₃ groups |
| 132 | 441.8 | 13.25 | A | Raman and infrared | 25.4 | O 78%, Se 21%; bends SeO₃ groups |
| 133 | 442.7 | 13.27 | A | Raman and infrared | 16.0 | O 79%, Se 21%; bends SeO₃ groups |
| 134 | 444.6 | 13.33 | A | Raman and infrared | 26.7 | O 78%, Se 22%; bends SeO₃ groups |
| 135 | 445.6 | 13.36 | A | Raman and infrared | 23.3 | O 79%, Se 21%; bends SeO₃ groups |
| 136 | 447.5 | 13.41 | A | Raman and infrared | 17.2 | O 79%, Se 21%; bends SeO₃ groups |
| 137 | 450.0 | 13.49 | A | Raman and infrared | 24.1 | O 80%, Se 20%; bends SeO₃ groups |
| 138 | 453.5 | 13.59 | A | Raman and infrared | 16.8 | O 81%, Se 19%; bends SeO₃ groups |
| 139 | 456.8 | 13.69 | A | Raman and infrared | 20.6 | O 81%, Se 19%; bends SeO₃ groups |
| 140 | 458.1 | 13.73 | A | Raman and infrared | 22.2 | O 81%, Se 18%; bends SeO₃ groups |
| 141 | 471.9 | 14.15 | A | Raman and infrared | 42.8 | O 84%, Se 15%; bends SeO₃ groups |
| 142 | 693.7 | 20.80 | A | Raman and infrared | 16.6 | O 80%, Se 20%; stretches Se–O out of phase |
| 143 | 698.7 | 20.95 | A | Raman and infrared | 10.9 | O 81%, Se 19%; stretches Se–O out of phase |
| 144 | 709.0 | 21.26 | A | Raman and infrared | 15.3 | O 81%, Se 19%; stretches Se–O out of phase |
| 145 | 716.3 | 21.47 | A | Raman and infrared | 17.9 | O 81%, Se 19%; stretches Se–O out of phase |
| 146 | 716.4 | 21.48 | A | Raman and infrared | 17.2 | O 81%, Se 18%; stretches Se–O out of phase |
| 147 | 717.3 | 21.50 | A | Raman and infrared | 19.6 | O 81%, Se 19%; stretches Se–O out of phase |
| 148 | 721.2 | 21.62 | A | Raman and infrared | 26.6 | O 81%, Se 19%; stretches Se–O out of phase |
| 149 | 724.7 | 21.73 | A | Raman and infrared | 18.9 | O 81%, Se 19%; stretches Se–O out of phase |
| 150 | 726.2 | 21.77 | A | Raman and infrared | 20.4 | O 81%, Se 19%; stretches Se–O out of phase |
| 151 | 729.1 | 21.86 | A | Raman and infrared | 11.9 | O 82%, Se 18%; stretches Se–O out of phase |
| 152 | 729.6 | 21.87 | A | Raman and infrared | 21.5 | O 81%, Se 19%; stretches Se–O out of phase |
| 153 | 733.3 | 21.99 | A | Raman and infrared | 24.3 | O 81%, Se 19%; stretches Se–O out of phase |
| 154 | 734.9 | 22.03 | A | Raman and infrared | 22.9 | O 81%, Se 19%; stretches Se–O out of phase |
| 155 | 737.6 | 22.11 | A | Raman and infrared | 24.6 | O 82%, Se 18%; stretches Se–O out of phase |
| 156 | 739.3 | 22.17 | A | Raman and infrared | 23.6 | O 82%, Se 18%; stretches Se–O out of phase |
| 157 | 742.3 | 22.25 | A | Raman and infrared | 28.4 | O 82%, Se 18%; stretches Se–O out of phase |
| 158 | 747.1 | 22.40 | A | Raman and infrared | 31.7 | O 82%, Se 18%; stretches Se–O out of phase |
| 159 | 751.5 | 22.53 | A | Raman and infrared | 19.3 | O 82%, Se 18%; stretches Se–O out of phase |
| 160 | 753.2 | 22.58 | A | Raman and infrared | 25.2 | O 82%, Se 18%; stretches Se–O out of phase |
| 161 | 757.7 | 22.72 | A | Raman and infrared | 23.3 | O 82%, Se 18%; stretches Se–O out of phase |
| 162 | 758.0 | 22.72 | A | Raman and infrared | 13.2 | O 82%, Se 18%; stretches Se–O out of phase |
| 163 | 767.4 | 23.01 | A | Raman and infrared | 33.0 | O 83%, Se 16%; stretches Se–O |
| 164 | 772.7 | 23.16 | A | Raman and infrared | 24.6 | O 83%, Se 17%; stretches Se–O out of phase |
| 165 | 781.2 | 23.42 | A | Raman and infrared | 30.7 | O 83%, Se 17%; stretches Se–O |
| 166 | 792.3 | 23.75 | A | Raman and infrared | 23.3 | O 89%; stretches Se–O symmetrically |
| 167 | 797.5 | 23.91 | A | Raman and infrared | 15.3 | O 88%; stretches Se–O symmetrically |
| 168 | 797.6 | 23.91 | A | Raman and infrared | 22.0 | O 88%; stretches Se–O symmetrically |
| 169 | 800.5 | 24.00 | A | Raman and infrared | 22.2 | O 87%; stretches Se–O |
| 170 | 801.8 | 24.04 | A | Raman and infrared | 29.6 | O 89%; stretches Se–O symmetrically |
| 171 | 802.9 | 24.07 | A | Raman and infrared | 23.9 | O 87%; stretches Se–O |
| 172 | 805.0 | 24.13 | A | Raman and infrared | 15.4 | O 89%; stretches Se–O symmetrically |
| 173 | 806.5 | 24.18 | A | Raman and infrared | 21.2 | O 88%; stretches Se–O symmetrically |
| 174 | 809.1 | 24.26 | A | Raman and infrared | 14.2 | O 88%; stretches Se–O |
| 175 | 809.3 | 24.26 | A | Raman and infrared | 17.0 | O 89%; stretches Se–O symmetrically |
| 176 | 812.5 | 24.36 | A | Raman and infrared | 6.8 | O 89%; stretches Se–O symmetrically |
| 177 | 812.7 | 24.36 | A | Raman and infrared | 6.1 | O 88%; stretches Se–O |

The eigenvectors of the lowest and highest modes follow, weighted by mass and of unit length, with one partner of any degenerate set:

| Atom | 20 cm⁻¹ (A) | 41 cm⁻¹ (A) | 45 cm⁻¹ (A) | 813 cm⁻¹ (A) | 813 cm⁻¹ (A) |
| --- | --- | --- | --- | --- | --- |
| O1 | 0.021 -0.002 0.055 | 0.004 0.006 0.028 | -0.005 -0.041 0.007 | -0.116 0.051 -0.008 | 0.099 -0.030 -0.008 |
| O2 | -0.035 0.029 -0.045 | 0.009 -0.026 -0.003 | -0.008 0.056 -0.008 | 0.076 -0.027 -0.002 | 0.032 -0.008 -0.005 |
| O3 | -0.212 0.160 0.272 | 0.003 0.003 -0.011 | -0.004 -0.029 -0.117 | 0.014 0.237 -0.138 | -0.037 -0.511 0.319 |
| O4 | -0.138 0.081 0.085 | -0.009 0.040 0.107 | -0.083 0.062 0.163 | 0.011 0.104 -0.064 | 0.002 0.160 -0.087 |
| O5 | 0.010 -0.015 0.037 | 0.000 0.074 -0.080 | 0.010 -0.062 0.085 | -0.004 0.027 0.081 | -0.001 0.012 0.015 |
| O6 | -0.043 0.092 -0.069 | 0.003 0.009 -0.002 | -0.026 0.002 -0.024 | 0.140 -0.047 0.004 | -0.271 0.086 0.016 |
| O7 | -0.013 0.018 -0.016 | -0.004 0.041 0.020 | -0.011 0.011 -0.041 | 0.004 -0.009 -0.038 | 0.005 -0.005 0.029 |
| O8 | -0.031 0.049 -0.031 | 0.031 0.007 0.053 | -0.013 -0.033 -0.007 | 0.007 -0.042 -0.144 | -0.006 0.040 0.098 |
| O9 | 0.032 -0.111 0.147 | 0.004 0.011 -0.004 | -0.015 0.078 -0.063 | -0.007 0.066 0.182 | 0.012 -0.100 -0.247 |
| O10 | 0.035 -0.029 -0.041 | 0.013 0.014 -0.041 | 0.022 0.013 0.014 | -0.010 -0.061 0.032 | 0.015 0.102 -0.056 |
| O11 | 0.021 -0.015 0.040 | 0.003 0.035 0.041 | -0.006 -0.008 -0.028 | -0.033 0.013 0.004 | 0.017 -0.007 0.007 |
| O12 | 0.032 -0.023 -0.021 | -0.005 0.019 0.009 | 0.002 -0.008 -0.047 | -0.012 -0.057 0.035 | -0.004 -0.056 0.027 |
| O13 | 0.008 -0.036 -0.004 | 0.007 0.014 -0.016 | 0.033 0.035 0.077 | -0.041 0.015 0.000 | -0.013 0.012 -0.006 |
| O14 | -0.043 0.090 -0.068 | -0.003 -0.010 0.002 | -0.026 0.001 -0.024 | 0.275 -0.090 -0.006 | 0.131 -0.040 -0.015 |
| O15 | -0.089 0.053 0.068 | -0.063 0.071 0.156 | -0.072 0.097 0.151 | 0.003 0.020 -0.009 | -0.016 -0.109 0.066 |
| O16 | -0.089 0.052 0.066 | 0.061 -0.069 -0.152 | -0.072 0.099 0.155 | 0.012 0.084 -0.048 | 0.011 0.077 -0.048 |
| O17 | 0.032 -0.111 0.148 | -0.004 -0.008 0.001 | -0.015 0.078 -0.064 | -0.013 0.114 0.293 | -0.005 0.039 0.085 |
| O18 | -0.036 0.029 -0.045 | -0.009 0.027 0.002 | -0.008 0.056 -0.009 | 0.041 -0.016 0.002 | -0.071 0.023 0.005 |
| O19 | -0.015 -0.010 -0.044 | 0.010 -0.019 0.043 | -0.006 0.046 0.021 | -0.001 -0.006 -0.004 | 0.003 0.002 0.019 |
| O20 | -0.015 -0.009 -0.044 | -0.011 0.020 -0.042 | -0.007 0.045 0.023 | -0.002 -0.006 -0.015 | -0.002 0.002 -0.013 |
| O21 | 0.010 -0.016 0.038 | 0.000 -0.075 0.082 | 0.010 -0.061 0.083 | -0.003 0.014 0.055 | 0.002 -0.025 -0.058 |
| O22 | 0.032 -0.024 -0.021 | 0.004 -0.019 -0.010 | 0.001 -0.007 -0.047 | -0.007 -0.012 0.011 | 0.010 0.076 -0.041 |
| O23 | 0.008 -0.036 -0.003 | -0.006 -0.013 0.018 | 0.033 0.035 0.076 | -0.025 0.005 0.004 | 0.035 -0.018 0.005 |
| O24 | 0.035 -0.029 -0.040 | -0.012 -0.013 0.041 | 0.022 0.013 0.012 | -0.017 -0.111 0.059 | -0.005 -0.045 0.025 |
| O25 | 0.021 -0.015 0.040 | -0.003 -0.035 -0.043 | -0.007 -0.008 -0.028 | -0.037 0.015 -0.001 | 0.004 -0.001 -0.008 |
| O26 | -0.038 0.067 -0.062 | 0.012 0.022 0.021 | -0.027 0.016 -0.005 | 0.076 -0.028 -0.008 | 0.032 -0.003 -0.005 |
| O27 | -0.137 0.080 0.084 | 0.008 -0.039 -0.103 | -0.080 0.061 0.162 | 0.007 -0.013 0.001 | -0.008 -0.182 0.103 |
| O28 | -0.210 0.160 0.272 | 0.000 -0.006 0.005 | -0.003 -0.030 -0.118 | 0.035 0.495 -0.303 | 0.021 0.260 -0.169 |
| O29 | 0.014 -0.017 0.044 | 0.001 -0.055 0.060 | 0.019 -0.063 0.096 | -0.002 0.016 0.042 | -0.009 0.037 0.078 |
| O30 | -0.038 0.067 -0.061 | -0.012 -0.022 -0.020 | -0.027 0.015 -0.004 | 0.041 -0.020 -0.004 | -0.067 0.018 0.009 |
| O31 | -0.031 0.048 -0.031 | -0.031 -0.008 -0.053 | -0.012 -0.034 -0.005 | 0.009 -0.057 -0.173 | 0.001 -0.006 0.008 |
| O32 | -0.013 0.018 -0.016 | 0.004 -0.041 -0.021 | -0.011 0.012 -0.041 | 0.000 -0.004 -0.049 | -0.006 0.008 -0.004 |
| O33 | 0.014 -0.016 0.043 | 0.000 0.053 -0.058 | 0.018 -0.063 0.096 | 0.004 -0.010 -0.013 | 0.008 -0.037 -0.082 |
| O34 | 0.037 -0.016 -0.043 | -0.006 0.006 0.046 | 0.016 -0.032 0.005 | -0.013 -0.084 0.032 | 0.031 0.171 -0.085 |
| O35 | 0.021 -0.002 0.055 | -0.004 -0.007 -0.028 | -0.005 -0.041 0.007 | -0.152 0.059 -0.001 | -0.009 -0.007 0.011 |
| O36 | 0.037 -0.016 -0.044 | 0.006 -0.007 -0.046 | 0.015 -0.032 0.007 | -0.029 -0.170 0.077 | -0.017 -0.086 0.049 |
| Se1 | 0.044 -0.030 -0.008 | -0.003 0.066 0.057 | -0.003 -0.003 -0.084 | 0.018 0.021 0.002 | -0.004 0.027 -0.024 |
| Se2 | -0.125 0.079 0.196 | 0.003 0.019 -0.010 | -0.043 0.041 -0.102 | -0.066 -0.107 -0.020 | 0.134 0.223 -0.029 |
| Se3 | -0.073 0.036 0.042 | 0.034 0.001 -0.129 | -0.038 0.066 0.119 | -0.036 -0.036 -0.015 | -0.019 -0.033 0.014 |
| Se4 | 0.039 0.011 -0.020 | 0.017 0.008 0.111 | -0.014 -0.075 -0.011 | 0.052 0.028 0.049 | -0.053 -0.070 -0.006 |
| Se5 | 0.026 -0.054 -0.086 | -0.019 -0.039 0.097 | 0.060 0.051 0.068 | 0.017 0.042 -0.021 | -0.012 0.024 -0.018 |
| Se6 | -0.074 0.036 0.044 | -0.035 0.001 0.131 | -0.038 0.065 0.116 | -0.017 -0.008 -0.020 | 0.036 0.047 -0.003 |
| Se7 | -0.124 0.077 0.196 | -0.002 -0.019 0.005 | -0.043 0.041 -0.103 | -0.133 -0.218 0.002 | -0.067 -0.111 0.035 |
| Se8 | 0.026 -0.054 -0.087 | 0.020 0.040 -0.094 | 0.059 0.050 0.071 | 0.021 0.019 -0.005 | 0.000 -0.045 0.028 |
| Se9 | 0.039 0.011 -0.022 | -0.017 -0.010 -0.111 | -0.014 -0.076 -0.008 | 0.073 0.065 0.043 | 0.012 0.039 -0.025 |
| Se10 | -0.097 0.082 0.044 | -0.006 -0.002 -0.094 | -0.052 0.006 0.156 | -0.019 0.018 0.005 | 0.033 0.082 -0.010 |
| Se11 | -0.097 0.082 0.046 | 0.006 0.002 0.098 | -0.053 0.008 0.155 | -0.037 -0.038 0.010 | -0.016 -0.080 0.005 |
| Se12 | 0.045 -0.031 -0.009 | 0.003 -0.065 -0.059 | -0.005 -0.001 -0.082 | 0.017 0.001 0.016 | -0.006 -0.033 0.019 |
| Sr1 | 0.109 -0.003 -0.007 | 0.001 0.073 0.062 | -0.026 -0.126 -0.186 | 0.000 -0.010 0.005 | -0.002 0.006 -0.003 |
| Sr2 | 0.055 -0.127 -0.169 | -0.039 -0.015 -0.074 | 0.050 0.136 0.192 | -0.001 -0.005 0.005 | -0.001 -0.001 0.003 |
| Sr3 | 0.055 -0.127 -0.167 | 0.040 0.019 0.080 | 0.052 0.136 0.188 | -0.001 -0.003 0.002 | 0.001 0.004 -0.005 |
| Sr4 | 0.108 -0.003 -0.007 | -0.002 -0.077 -0.067 | -0.026 -0.127 -0.187 | 0.001 -0.012 0.006 | 0.002 0.002 0.000 |
| Ba1 | -0.003 -0.052 0.080 | 0.020 -0.034 0.017 | -0.050 0.133 -0.131 | 0.001 0.003 -0.008 | 0.001 0.002 -0.001 |
| Ba2 | -0.017 0.039 -0.034 | 0.020 0.071 -0.137 | 0.027 -0.040 0.140 | -0.001 0.006 -0.001 | 0.003 -0.005 0.002 |
| Ba3 | -0.017 0.038 -0.033 | -0.019 -0.073 0.141 | 0.027 -0.038 0.135 | -0.003 0.008 -0.002 | -0.001 0.000 -0.001 |
| Ba4 | -0.003 -0.052 0.081 | -0.021 0.038 -0.021 | -0.050 0.132 -0.130 | 0.000 0.001 -0.006 | -0.002 -0.003 0.006 |
| Ba5 | -0.012 0.030 -0.020 | 0.010 0.096 -0.182 | -0.022 -0.038 0.074 | 0.003 0.005 0.000 | -0.004 0.000 -0.003 |
| Ba6 | -0.013 0.029 -0.018 | -0.010 -0.097 0.184 | -0.022 -0.037 0.069 | 0.005 0.004 0.002 | 0.002 -0.003 0.003 |
| Pb1 | 0.147 -0.078 -0.115 | -0.082 0.231 0.455 | 0.133 -0.147 -0.240 | 0.000 -0.002 0.002 | 0.000 -0.002 0.000 |
| Pb2 | 0.147 -0.080 -0.118 | 0.081 -0.234 -0.461 | 0.116 -0.141 -0.228 | 0.000 0.000 0.001 | 0.000 0.003 -0.001 |

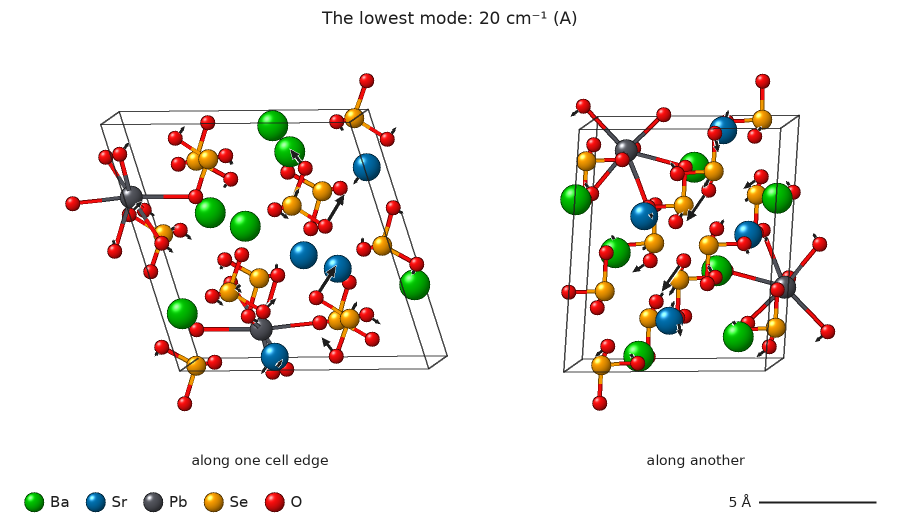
The lowest mode of ordering F1-1 (P1), at 20 cm⁻¹ (A). Its kinetic energy and motion: O 57%, Se 21%. The arrows give the atoms' displacements, much enlarged and seen along two edges of the cell. Those under 15% of the largest are left out.

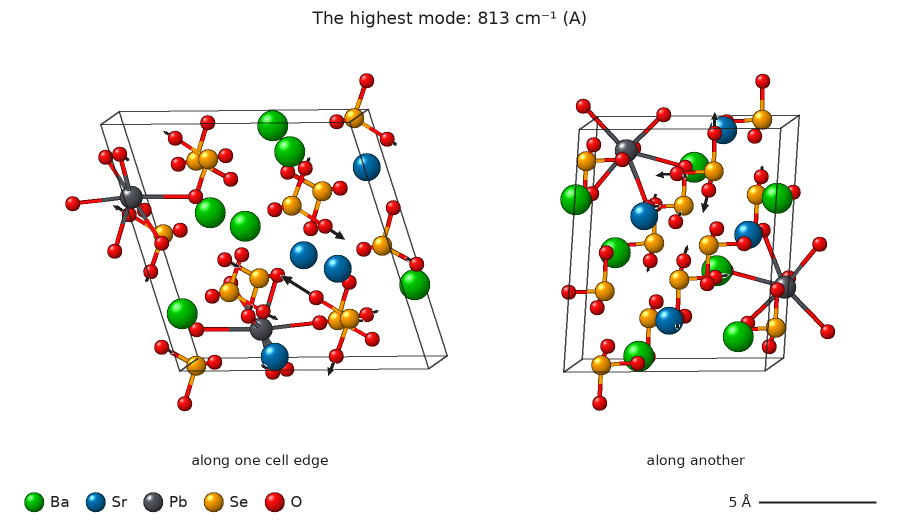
The highest mode of ordering F1-1 (P1), at 813 cm⁻¹ (A). Its kinetic energy and motion: O 88%; stretches Se–O. The arrows give the atoms' displacements, much enlarged and seen along two edges of the cell. Those under 15% of the largest are left out.

#### Convergence and error bars

To test the settings, a mode was frozen in, by 0.03 Å for the atom that moves most, in both senses. The table has its normal coordinate Q in Å √amu, and the returned forces projected on it, in eV/(Å √amu). The frequency is 521.47 times the root of (F₋ − F₊)/2Q.

| Mode | k-mesh | Cutoff (eV) | Q | F₊ | F₋ | cm⁻¹ |
| --- | --- | --- | --- | --- | --- | --- |
| 20 cm⁻¹ (A) | 3×3×2 | 500 | 0.31591 | -0.000425 | 0.000569 | 20.68 |
| 20 cm⁻¹ (A) | 4×4×4 | 500 | 0.31591 | -0.000425 | 0.000569 | 20.69 |
| 20 cm⁻¹ (A) | 3×3×2 | 650 | 0.31591 | -0.000423 | 0.000563 | 20.60 |
| 813 cm⁻¹ (A) | 3×3×2 | 500 | 0.19888 | -0.457333 | 0.510944 | 813.61 |
| 813 cm⁻¹ (A) | 4×4×4 | 500 | 0.19888 | -0.457331 | 0.510945 | 813.61 |
| 813 cm⁻¹ (A) | 3×3×2 | 650 | 0.19888 | -0.458382 | 0.510242 | 813.75 |

So the mode at 20 cm⁻¹ (A) moves by 0.00 for the finer mesh, 0.08 for the higher cutoff, 1.06 for freezing the mode in place of single atoms and 0.92 for the noise in the force constants, which add in quadrature to ±1.5 cm⁻¹.

So the mode at 813 cm⁻¹ (A) moves by 0.00 for the finer mesh, 0.15 for the higher cutoff, 0.92 for freezing the mode in place of single atoms and 0.06 for the noise in the force constants, which add in quadrature to ±1.0 cm⁻¹.

The error bars are numerical, and rounded up. They leave out the functional's own error, which is usually the larger, and all effects of temperature.

#### Against the learned potential

The search for structures calculated the same modes in its learned interatomic potential, which is neither PET-MAD nor PET-OMat, and returned the frequencies in the last column.

| Place | DFT (cm⁻¹) | Potential (cm⁻¹) |
| --- | --- | --- |
| 1 | 20 | 20 |
| 2 | 41 | 40 |
| 3 | 45 | 45 |
| 4 | 50 | 49 |
| 5 | 56 | 55 |
| 6 | 57 | 56 |
| 7 | 60 | 60 |
| 8 | 63 | 64 |
| 9 | 65 | 65 |
| 10 | 67 | 66 |
| 11 | 69 | 69 |
| 12 | 71 | 72 |
| 13 | 73 | 73 |
| 14 | 73 | 75 |
| 15 | 74 | 75 |
| 16 | 75 | 76 |
| 17 | 77 | 77 |
| 18 | 78 | 79 |
| 19 | 80 | 81 |
| 20 | 82 | 83 |
| 21 | 83 | 84 |
| 22 | 84 | 85 |
| 23 | 85 | 87 |
| 24 | 87 | 88 |
| 25 | 88 | 89 |
| 26 | 90 | 91 |
| 27 | 92 | 94 |
| 28 | 94 | 95 |
| 29 | 96 | 97 |
| 30 | 97 | 98 |
| 31 | 98 | 99 |
| 32 | 103 | 102 |
| 33 | 104 | 104 |
| 34 | 105 | 105 |
| 35 | 105 | 105 |
| 36 | 106 | 107 |
| 37 | 111 | 111 |
| 38 | 112 | 112 |
| 39 | 112 | 113 |
| 40 | 113 | 114 |
| 41 | 113 | 115 |
| 42 | 114 | 116 |
| 43 | 115 | 116 |
| 44 | 116 | 117 |
| 45 | 118 | 119 |
| 46 | 121 | 122 |
| 47 | 123 | 123 |
| 48 | 123 | 124 |
| 49 | 125 | 126 |
| 50 | 129 | 129 |
| 51 | 130 | 131 |
| 52 | 133 | 134 |
| 53 | 134 | 135 |
| 54 | 135 | 135 |
| 55 | 136 | 137 |
| 56 | 136 | 138 |
| 57 | 138 | 140 |
| 58 | 139 | 140 |
| 59 | 140 | 141 |
| 60 | 142 | 144 |
| 61 | 143 | 144 |
| 62 | 144 | 145 |
| 63 | 145 | 146 |
| 64 | 146 | 147 |
| 65 | 148 | 149 |
| 66 | 149 | 151 |
| 67 | 151 | 153 |
| 68 | 152 | 154 |
| 69 | 152 | 154 |
| 70 | 155 | 156 |
| 71 | 158 | 160 |
| 72 | 161 | 163 |
| 73 | 162 | 164 |
| 74 | 165 | 166 |
| 75 | 167 | 168 |
| 76 | 170 | 171 |
| 77 | 173 | 175 |
| 78 | 177 | 178 |
| 79 | 178 | 179 |
| 80 | 179 | 181 |
| 81 | 181 | 183 |
| 82 | 185 | 186 |
| 83 | 186 | 188 |
| 84 | 188 | 189 |
| 85 | 189 | 190 |
| 86 | 191 | 193 |
| 87 | 192 | 193 |
| 88 | 192 | 194 |
| 89 | 194 | 196 |
| 90 | 195 | 196 |
| 91 | 197 | 199 |
| 92 | 200 | 203 |
| 93 | 205 | 207 |
| 94 | 205 | 209 |
| 95 | 209 | 211 |
| 96 | 210 | 212 |
| 97 | 213 | 216 |
| 98 | 214 | 217 |
| 99 | 214 | 217 |
| 100 | 218 | 221 |
| 101 | 220 | 224 |
| 102 | 224 | 226 |
| 103 | 226 | 229 |
| 104 | 227 | 230 |
| 105 | 227 | 230 |
| 106 | 350 | 359 |
| 107 | 354 | 363 |
| 108 | 358 | 366 |
| 109 | 359 | 367 |
| 110 | 365 | 375 |
| 111 | 369 | 377 |
| 112 | 369 | 379 |
| 113 | 374 | 383 |
| 114 | 376 | 385 |
| 115 | 377 | 386 |
| 116 | 378 | 387 |
| 117 | 380 | 390 |
| 118 | 383 | 392 |
| 119 | 383 | 393 |
| 120 | 385 | 394 |
| 121 | 386 | 396 |
| 122 | 388 | 398 |
| 123 | 390 | 399 |
| 124 | 394 | 404 |
| 125 | 395 | 405 |
| 126 | 397 | 406 |
| 127 | 404 | 413 |
| 128 | 405 | 414 |
| 129 | 407 | 417 |
| 130 | 432 | 444 |
| 131 | 440 | 453 |
| 132 | 442 | 455 |
| 133 | 443 | 456 |
| 134 | 445 | 457 |
| 135 | 446 | 459 |
| 136 | 447 | 460 |
| 137 | 450 | 464 |
| 138 | 453 | 467 |
| 139 | 457 | 470 |
| 140 | 458 | 472 |
| 141 | 472 | 486 |
| 142 | 694 | 719 |
| 143 | 699 | 724 |
| 144 | 709 | 736 |
| 145 | 716 | 742 |
| 146 | 716 | 744 |
| 147 | 717 | 744 |
| 148 | 721 | 747 |
| 149 | 725 | 751 |
| 150 | 726 | 752 |
| 151 | 729 | 755 |
| 152 | 730 | 756 |
| 153 | 733 | 759 |
| 154 | 735 | 760 |
| 155 | 738 | 763 |
| 156 | 739 | 765 |
| 157 | 742 | 767 |
| 158 | 747 | 773 |
| 159 | 752 | 777 |
| 160 | 753 | 778 |
| 161 | 758 | 782 |
| 162 | 758 | 783 |
| 163 | 767 | 791 |
| 164 | 773 | 796 |
| 165 | 781 | 803 |
| 166 | 792 | 809 |
| 167 | 798 | 815 |
| 168 | 798 | 816 |
| 169 | 801 | 819 |
| 170 | 802 | 819 |
| 171 | 803 | 820 |
| 172 | 805 | 822 |
| 173 | 806 | 824 |
| 174 | 809 | 828 |
| 175 | 809 | 829 |
| 176 | 813 | 832 |
| 177 | 813 | 833 |

Paired in order of frequency, the learned potential's 177 optical modes differ from DFT's by 12 cm⁻¹ in root mean square, and by 27 at most. Above 100 cm⁻¹ the potential is 1.7% higher at the median. Its lowest is 20 cm⁻¹ and its highest 833. Each method is on its own relaxed cell.

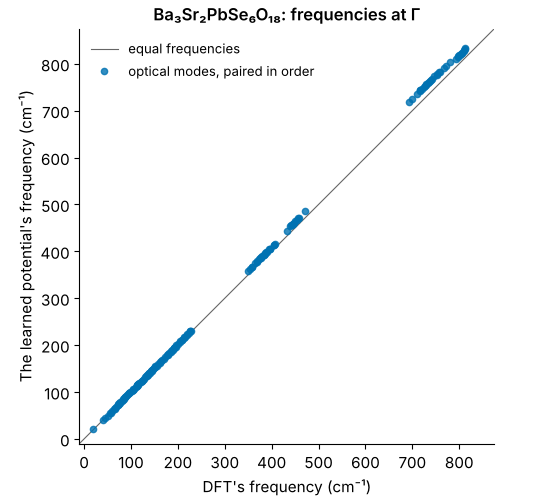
The optical frequencies at Γ of ordering F1-1 (P1), in the learned potential against DFT, paired in order of frequency and not by symmetry. An imaginary frequency is drawn as negative.

### Ordering F1-24 (P1)

#### The relaxed cell

Frequencies are curvatures of the energy at its minimum, and a low one moves a lot with a small error in the structure. So the cell and the atoms were relaxed again with the settings that give the forces: r²SCAN+rVV10 in our DFT code, with projector-augmented waves up to 500 eV and a mesh of 3×3×2 k-points through Γ. All the runs here are without spin polarisation or spin–orbit coupling. Our DFT code's steps follow, between which the energy can also shift slightly as the basis follows the cell. The aim was forces under 0.004 eV/Å and stresses under 0.01 GPa.

| Step | Energy above the lowest (meV/atom) | Largest force component (eV/Å) | Pressure (GPa) |
| --- | --- | --- | --- |
| 1 | 0.124 | 0.1365 | -0.401 |
| 2 | 0.024 | 0.0626 | -0.103 |
| 3 | 0.004 | 0.0168 | -0.010 |
| 4 | 0.003 | 0.0129 | 0.018 |
| 5 | 0.000 | 0.0040 | 0.001 |
| 6 | 0.000 | 0.0029 | -0.002 |
| 7 | 0.013 | 0.0029 | -0.002 |

The volume went from 16.186 to 16.143 Å³ per atom. The total energy at rest is -2667.0844 eV per atom, which compares only with runs of the same build and settings. The space group is P1 and the point group 1. The gap on this mesh is 4.21 eV. The primitive cell that it returned, averaged over that symmetry, has these vectors, as rows in Å. They fix the Cartesian axes x, y and z of every tensor below:

```
 8.6704  -0.0011  -0.0015
-1.5187  10.5781  -0.0046
-0.4890  -3.3843  10.5624
```

| Atom | Fractional coordinates in the primitive cell |
| --- | --- |
| O1 | 0.31742 0.45351 0.35094 |
| O2 | 0.34178 0.88653 0.97588 |
| O3 | 0.63532 0.59962 0.26155 |
| O4 | 0.86786 0.39942 0.23189 |
| O5 | 0.18841 0.05450 0.12811 |
| O6 | 0.48331 0.77069 0.19708 |
| O7 | 0.02330 0.70679 0.30443 |
| O8 | 0.47369 0.29572 0.19323 |
| O9 | 0.64346 0.61918 0.03093 |
| O10 | 0.77696 0.93846 0.08744 |
| O11 | 0.18012 0.55023 0.14870 |
| O12 | 0.04619 0.72578 0.07322 |
| O13 | 0.65796 0.12327 0.02115 |
| O14 | 0.68950 0.55884 0.63666 |
| O15 | 0.95071 0.28772 0.94853 |
| O16 | 0.20715 0.05581 0.89274 |
| O17 | 0.53182 0.70777 0.79855 |
| O18 | 0.81384 0.45205 0.86199 |
| O19 | 0.35419 0.37194 0.97121 |
| O20 | 0.81192 0.96071 0.85974 |
| O21 | 0.97245 0.28698 0.70920 |
| O22 | 0.10888 0.60295 0.75524 |
| O23 | 0.51961 0.22358 0.81535 |
| O24 | 0.38180 0.39640 0.74243 |
| O25 | 0.97567 0.78055 0.68281 |
| O26 | 0.01553 0.22759 0.29942 |
| O27 | 0.28339 0.92721 0.58762 |
| O28 | 0.53584 0.72520 0.56355 |
| O29 | 0.85773 0.38280 0.46260 |
| O30 | 0.14822 0.10784 0.52118 |
| O31 | 0.69517 0.03978 0.63284 |
| O32 | 0.13772 0.62635 0.52720 |
| O33 | 0.30694 0.94912 0.36146 |
| O34 | 0.44642 0.27384 0.42265 |
| O35 | 0.84278 0.87465 0.47539 |
| O36 | 0.72034 0.05671 0.40262 |
| Se1 | 0.00816 0.60990 0.15083 |
| Se2 | 0.65837 0.71630 0.18610 |
| Se3 | 0.17055 0.94813 0.97824 |
| Se4 | 0.48761 0.39109 0.34719 |
| Se5 | 0.34442 0.27798 0.81685 |
| Se6 | 0.98715 0.39066 0.85936 |
| Se7 | 0.51366 0.61218 0.64382 |
| Se8 | 0.82528 0.05639 0.01445 |
| Se9 | 0.67603 0.94170 0.47969 |
| Se10 | 0.31833 0.04595 0.51499 |
| Se11 | 0.84158 0.28454 0.30929 |
| Se12 | 0.14813 0.72069 0.68136 |
| Sr1 | 0.31945 0.70381 0.37571 |
| Sr2 | 0.66100 0.37093 0.04134 |
| Sr3 | 0.84034 0.62712 0.45467 |
| Sr4 | 0.17349 0.30111 0.12584 |
| Ba1 | 0.49897 0.95988 0.78980 |
| Ba2 | 0.33078 0.62589 0.95747 |
| Ba3 | 0.49794 0.03976 0.20634 |
| Ba4 | 0.66896 0.29420 0.62290 |
| Ba5 | 0.99822 0.96032 0.28647 |
| Ba6 | 0.16297 0.37121 0.54186 |
| Pb1 | 0.81928 0.69329 0.87799 |
| Pb2 | 0.98562 0.02213 0.70560 |

#### Displaced cells and force constants

Each atom that symmetry doesn't relate to an earlier one was moved by 0.015 Å, in as many directions as its site's symmetry needs, and in both senses unless symmetry turns one into the other. That takes 360 cells, where there would be 360 without symmetry. Our DFT code returned these energies in eV (at zero smearing) and forces along x, y and z in eV/Å, with the shifts in Å:

```
at rest; energy -160025.063076
O1 0.00139 -0.00075 0.00010
O2 0.00010 -0.00011 -0.00043
O3 0.00016 -0.00021 0.00014
O4 0.00029 -0.00068 -0.00039
O5 -0.00001 -0.00016 -0.00008
O6 0.00005 -0.00004 0.00026
O7 0.00021 -0.00039 -0.00001
O8 -0.00007 0.00016 -0.00006
O9 -0.00025 0.00035 0.00005
O10 -0.00002 0.00123 0.00033
O11 0.00035 -0.00005 -0.00025
O12 -0.00031 0.00014 -0.00070
O13 0.00047 -0.00039 0.00009
O14 0.00068 0.00011 0.00006
O15 -0.00072 0.00166 -0.00020
O16 -0.00068 -0.00045 0.00056
O17 0.00002 -0.00086 -0.00175
O18 -0.00097 0.00030 0.00028
O19 -0.00023 -0.00070 -0.00069
O20 0.00014 0.00017 0.00078
O21 -0.00024 0.00044 0.00084
O22 -0.00053 -0.00006 -0.00007
O23 0.00020 0.00063 -0.00031
O24 0.00016 0.00027 -0.00059
O25 -0.00042 -0.00004 0.00074
O26 0.00034 0.00010 0.00030
O27 -0.00111 -0.00058 0.00060
O28 0.00037 -0.00043 -0.00055
O29 0.00012 0.00006 0.00029
O30 -0.00073 -0.00058 0.00089
O31 0.00096 -0.00022 -0.00046
O32 -0.00026 0.00052 0.00119
O33 -0.00012 0.00017 0.00190
O34 -0.00030 -0.00080 0.00036
O35 0.00070 0.00024 0.00095
O36 -0.00019 -0.00002 0.00053
Se1 -0.00045 -0.00046 0.00120
Se2 0.00008 -0.00047 -0.00091
Se3 -0.00019 0.00104 -0.00023
Se4 -0.00148 0.00139 -0.00099
Se5 0.00002 0.00026 0.00141
Se6 0.00167 -0.00206 -0.00071
Se7 -0.00079 0.00058 0.00294
Se8 -0.00030 -0.00116 -0.00065
Se9 -0.00074 0.00052 0.00029
Se10 0.00156 0.00028 -0.00235
Se11 -0.00047 0.00029 -0.00056
Se12 0.00108 -0.00005 -0.00098
Sr1 0.00010 -0.00008 -0.00047
Sr2 0.00005 0.00013 0.00030
Sr3 -0.00027 0.00039 -0.00046
Sr4 -0.00001 0.00034 -0.00002
Ba1 0.00062 -0.00030 0.00051
Ba2 0.00124 -0.00011 0.00019
Ba3 0.00063 0.00013 -0.00020
Ba4 -0.00055 -0.00040 0.00016
Ba5 -0.00053 0.00028 -0.00090
Ba6 0.00049 0.00058 -0.00028
Pb1 -0.00075 0.00001 -0.00099
Pb2 -0.00052 -0.00008 -0.00096

O1 moved by 0.01500 0.00000 0.00000; energy -160025.060216
O1 -0.38759 0.14362 0.01576
O2 -0.00085 -0.00076 -0.00150
O3 0.00161 0.00570 -0.00211
O4 0.00638 -0.00064 -0.00009
O5 -0.00189 -0.00026 -0.00111
O6 -0.00238 -0.00113 0.00063
O7 0.00256 -0.00165 -0.00043
O8 -0.00112 -0.01533 -0.03001
O9 -0.00006 0.00069 -0.00161
O10 0.00112 0.00102 0.00014
O11 0.00735 -0.00665 0.00725
O12 0.00088 -0.00298 0.00068
O13 0.00402 -0.00174 -0.00148
O14 -0.00029 0.00167 0.00346
O15 0.00089 0.00156 0.00035
O16 -0.00127 -0.00003 0.00035
O17 -0.00042 -0.00078 -0.00110
O18 0.00097 0.00023 0.00056
O19 -0.00237 -0.00023 -0.00105
O20 0.00096 -0.00023 -0.00040
O21 0.00239 0.00157 -0.00090
O22 0.00012 0.00052 -0.00224
O23 -0.00097 0.00089 -0.00044
O24 -0.00165 0.00122 -0.00120
O25 0.00323 -0.00196 -0.00059
O26 0.01286 0.00587 0.00200
O27 -0.00219 -0.00354 0.00023
O28 -0.00136 0.00070 -0.00079
O29 0.00744 -0.00132 -0.00027
O30 -0.00265 0.00050 0.00127
O31 0.00135 -0.00080 -0.00014
O32 0.00525 -0.00492 -0.01027
O33 -0.00086 -0.00349 0.00230
O34 -0.01487 -0.03007 0.01255
O35 0.00155 -0.00013 0.00123
O36 0.00093 -0.00177 0.00120
Se1 -0.00712 0.00343 0.00059
Se2 0.00140 -0.00238 0.00139
Se3 0.00036 0.00130 0.00080
Se4 0.38064 -0.09896 0.00414
Se5 0.00108 -0.00080 0.00178
Se6 0.00027 -0.00115 -0.00026
Se7 0.00341 -0.00111 0.00265
Se8 -0.00313 -0.00044 -0.00007
Se9 -0.00089 0.00228 -0.00051
Se10 0.00447 0.00426 -0.00304
Se11 -0.01306 0.00356 0.00165
Se12 -0.00042 0.00178 0.00558
Sr1 0.00425 0.00903 0.00028
Sr2 -0.00455 -0.00393 0.00540
Sr3 -0.00771 -0.00377 -0.00265
Sr4 0.00518 -0.00429 -0.00876
Ba1 0.00123 0.00041 0.00130
Ba2 0.00329 0.00063 -0.00013
Ba3 -0.00077 0.00839 0.00247
Ba4 -0.00461 0.00122 -0.00539
Ba5 -0.00093 0.00059 -0.00081
Ba6 0.00252 -0.00584 0.00370
Pb1 -0.00284 0.00003 -0.00125
Pb2 -0.00115 0.00041 -0.00106

O1 moved by -0.01500 0.00000 0.00000; energy -160025.060317
O1 0.36178 -0.13077 -0.01456
O2 0.00105 0.00053 0.00064
O3 -0.00136 -0.00617 0.00242
O4 -0.00577 -0.00070 -0.00074
O5 0.00186 -0.00008 0.00094
O6 0.00247 0.00101 -0.00010
O7 -0.00213 0.00088 0.00040
O8 0.00087 0.01537 0.02926
O9 -0.00044 0.00002 0.00173
O10 -0.00116 0.00143 0.00052
O11 -0.00656 0.00657 -0.00779
O12 -0.00150 0.00325 -0.00207
O13 -0.00305 0.00094 0.00163
O14 0.00159 -0.00143 -0.00331
O15 -0.00233 0.00176 -0.00075
O16 -0.00008 -0.00088 0.00076
O17 0.00042 -0.00097 -0.00247
O18 -0.00292 0.00037 0.00001
O19 0.00190 -0.00115 -0.00031
O20 -0.00067 0.00055 0.00193
O21 -0.00288 -0.00069 0.00259
O22 -0.00118 -0.00065 0.00210
O23 0.00136 0.00037 -0.00018
O24 0.00198 -0.00065 0.00002
O25 -0.00408 0.00188 0.00209
O26 -0.01218 -0.00577 -0.00143
O27 -0.00002 0.00233 0.00096
O28 0.00204 -0.00159 -0.00039
O29 -0.00712 0.00141 0.00089
O30 0.00119 -0.00168 0.00051
O31 0.00056 0.00034 -0.00078
O32 -0.00575 0.00601 0.01271
O33 0.00063 0.00376 0.00149
O34 0.01383 0.02804 -0.01159
O35 -0.00016 0.00059 0.00067
O36 -0.00132 0.00170 -0.00013
Se1 0.00619 -0.00437 0.00182
Se2 -0.00123 0.00148 -0.00325
Se3 -0.00075 0.00079 -0.00124
Se4 -0.35410 0.08833 -0.00681
Se5 -0.00103 0.00132 0.00103
Se6 0.00308 -0.00298 -0.00116
Se7 -0.00486 0.00223 0.00333
Se8 0.00252 -0.00186 -0.00120
Se9 -0.00059 -0.00121 0.00109
Se10 -0.00134 -0.00364 -0.00165
Se11 0.01201 -0.00290 -0.00273
Se12 0.00255 -0.00185 -0.00749
Sr1 -0.00416 -0.00906 -0.00122
Sr2 0.00465 0.00414 -0.00476
Sr3 0.00720 0.00446 0.00170
Sr4 -0.00532 0.00486 0.00853
Ba1 0.00001 -0.00098 -0.00026
Ba2 -0.00083 -0.00086 0.00050
Ba3 0.00201 -0.00804 -0.00287
Ba4 0.00351 -0.00201 0.00564
Ba5 -0.00013 0.00000 -0.00099
Ba6 -0.00170 0.00681 -0.00408
Pb1 0.00136 -0.00002 -0.00072
Pb2 0.00012 -0.00057 -0.00085

O1 moved by -0.00213 0.01485 -0.00001; energy -160025.061613
O1 0.18609 -0.16928 -0.00683
O2 -0.00018 0.00095 0.00050
O3 0.00459 0.00027 -0.00138
O4 -0.00153 -0.00376 -0.00021
O5 0.00084 0.00160 0.00191
O6 0.00151 0.00257 -0.00139
O7 -0.00245 0.00048 -0.00090
O8 -0.02134 0.00205 0.01637
O9 -0.00006 -0.00017 -0.00152
O10 -0.00038 0.00262 0.00037
O11 -0.00721 0.00316 -0.00784
O12 -0.00104 0.00306 -0.00215
O13 -0.00173 0.00084 0.00136
O14 0.00255 -0.00215 -0.00058
O15 -0.00064 0.00086 -0.00001
O16 -0.00054 -0.00016 0.00135
O17 0.00038 -0.00086 -0.00029
O18 -0.00112 -0.00105 -0.00051
O19 0.00029 -0.00183 -0.00074
O20 -0.00006 0.00095 0.00211
O21 -0.00035 0.00090 -0.00119
O22 -0.00079 -0.00227 0.00083
O23 0.00068 0.00107 -0.00038
O24 0.00028 -0.00010 -0.00183
O25 -0.00241 0.00156 0.00204
O26 0.00407 0.00029 0.00080
O27 -0.00101 0.00340 0.00197
O28 0.00290 -0.00136 0.00514
O29 -0.00034 -0.00161 0.00018
O30 -0.00148 0.00143 0.00087
O31 0.00102 0.00112 -0.00004
O32 -0.00530 0.00138 0.01026
O33 -0.00028 0.00672 0.00277
O34 -0.03592 0.02310 -0.01252
O35 0.00027 0.00160 0.00121
O36 -0.00068 0.00317 -0.00006
Se1 0.00400 -0.00279 0.00265
Se2 -0.00101 -0.00305 0.00166
Se3 0.00019 -0.00021 -0.00190
Se4 -0.13032 0.10475 -0.00031
Se5 -0.00048 -0.00032 0.00175
Se6 0.00204 -0.00051 0.00083
Se7 -0.00368 0.00632 -0.00128
Se8 0.00103 -0.00267 -0.00146
Se9 -0.00113 -0.00322 0.00065
Se10 0.00152 -0.00556 -0.00333
Se11 0.00062 0.00391 -0.00059
Se12 0.00216 -0.00028 -0.00665
Sr1 0.00039 0.01189 0.00065
Sr2 0.00212 0.00436 -0.00151
Sr3 0.00092 0.00234 -0.00066
Sr4 -0.00149 0.00981 0.00363
Ba1 0.00054 -0.00193 -0.00112
Ba2 0.00074 -0.00022 0.00204
Ba3 0.00197 -0.00739 -0.00295
Ba4 0.00243 -0.00061 0.00455
Ba5 -0.00034 -0.00300 -0.00118
Ba6 0.00020 0.00951 -0.00289
Pb1 -0.00073 -0.00004 -0.00064
Pb2 -0.00033 -0.00165 -0.00160

O1 moved by 0.00213 -0.01485 0.00001; energy -160025.061637
O1 -0.19151 0.16737 0.00659
O2 0.00037 -0.00116 -0.00135
O3 -0.00421 -0.00072 0.00164
O4 0.00207 0.00239 -0.00056
O5 -0.00086 -0.00189 -0.00206
O6 -0.00136 -0.00264 0.00188
O7 0.00281 -0.00126 0.00085
O8 0.02157 -0.00154 -0.01659
O9 -0.00042 0.00086 0.00160
O10 0.00034 -0.00014 0.00029
O11 0.00784 -0.00324 0.00721
O12 0.00040 -0.00276 0.00073
O13 0.00266 -0.00161 -0.00117
O14 -0.00119 0.00234 0.00066
O15 -0.00080 0.00244 -0.00038
O16 -0.00081 -0.00074 -0.00021
O17 -0.00036 -0.00089 -0.00323
O18 -0.00082 0.00163 0.00107
O19 -0.00075 0.00041 -0.00061
O20 0.00034 -0.00061 -0.00053
O21 -0.00013 -0.00002 0.00287
O22 -0.00028 0.00212 -0.00096
O23 -0.00029 0.00020 -0.00023
O24 0.00003 0.00065 0.00063
O25 0.00154 -0.00163 -0.00055
O26 -0.00339 -0.00005 -0.00020
O27 -0.00122 -0.00452 -0.00073
O28 -0.00213 0.00047 -0.00615
O29 0.00055 0.00174 0.00037
O30 0.00000 -0.00256 0.00091
O31 0.00089 -0.00155 -0.00087
O32 0.00471 -0.00035 -0.00778
O33 0.00004 -0.00627 0.00104
O34 0.03653 -0.02544 0.01366
O35 0.00114 -0.00113 0.00068
O36 0.00031 -0.00318 0.00111
Se1 -0.00489 0.00186 -0.00023
Se2 0.00113 0.00211 -0.00347
Se3 -0.00057 0.00227 0.00143
Se4 0.13454 -0.10316 -0.00193
Se5 0.00053 0.00083 0.00104
Se6 0.00130 -0.00359 -0.00225
Se7 0.00210 -0.00507 0.00711
Se8 -0.00162 0.00033 0.00015
Se9 -0.00038 0.00424 -0.00006
Se10 0.00163 0.00604 -0.00140
Se11 -0.00155 -0.00335 -0.00054
Se12 0.00000 0.00019 0.00465
Sr1 -0.00047 -0.01011 -0.00137
Sr2 -0.00200 -0.00405 0.00207
Sr3 -0.00140 -0.00148 -0.00024
Sr4 0.00139 -0.00903 -0.00372
Ba1 0.00069 0.00133 0.00211
Ba2 0.00172 -0.00001 -0.00163
Ba3 -0.00071 0.00758 0.00257
Ba4 -0.00353 -0.00023 -0.00422
Ba5 -0.00070 0.00352 -0.00061
Ba6 0.00063 -0.00841 0.00254
Pb1 -0.00076 0.00005 -0.00131
Pb2 -0.00071 0.00148 -0.00034

O1 moved by -0.00066 -0.00457 0.01427; energy -160025.062440
O1 -0.00816 0.03491 -0.07857
O2 -0.00054 0.00004 0.00009
O3 -0.00348 -0.00200 -0.00022
O4 0.00116 0.00099 -0.00214
O5 -0.00017 0.00159 0.00042
O6 0.00001 -0.00095 0.00051
O7 0.00085 -0.00126 -0.00188
O8 -0.03380 0.01489 -0.00155
O9 -0.00037 -0.00008 0.00162
O10 0.00005 0.00145 0.00052
O11 0.00914 -0.00662 0.00448
O12 0.00064 -0.00266 0.00083
O13 -0.00052 0.00055 0.00084
O14 0.00304 0.00064 -0.00014
O15 0.00039 -0.00039 0.00309
O16 -0.00089 0.00002 0.00179
O17 0.00184 0.00106 0.00201
O18 -0.00096 0.00006 0.00168
O19 -0.00105 -0.00080 0.00380
O20 0.00008 0.00068 0.00215
O21 -0.00176 -0.00054 0.00567
O22 -0.00107 0.00060 0.00155
O23 -0.00001 0.00047 0.00087
O24 0.00045 -0.00241 0.00274
O25 -0.00171 0.00075 0.00144
O26 0.00018 0.00057 -0.00287
O27 -0.00104 -0.00140 0.00019
O28 0.00152 0.00193 -0.00069
O29 -0.00062 -0.00037 -0.00250
O30 0.00005 -0.00287 0.00054
O31 0.00110 -0.00064 -0.00066
O32 -0.00333 0.00427 0.00336
O33 0.00002 -0.00140 0.00053
O34 0.02396 -0.01459 -0.00250
O35 0.00105 0.00008 0.00053
O36 0.00019 -0.00073 -0.00002
Se1 -0.00490 0.00301 0.00243
Se2 0.00019 0.00189 -0.00280
Se3 0.00027 0.00029 -0.00153
Se4 0.02270 -0.02449 0.05292
Se5 0.00056 0.00200 -0.00310
Se6 0.00184 -0.00121 -0.00555
Se7 -0.00581 -0.00199 0.00266
Se8 0.00005 -0.00209 -0.00143
Se9 -0.00102 0.00099 0.00077
Se10 0.00085 0.00258 -0.00144
Se11 -0.00093 -0.00048 0.00362
Se12 0.00206 -0.00153 -0.00328
Sr1 -0.00009 -0.00207 0.00603
Sr2 0.00174 0.00086 -0.00203
Sr3 -0.00038 -0.00088 0.00168
Sr4 -0.00182 -0.00105 0.00479
Ba1 0.00083 -0.00137 -0.00070
Ba2 0.00186 0.00125 -0.00314
Ba3 0.00061 -0.00075 0.00234
Ba4 -0.00191 0.00060 -0.00222
Ba5 -0.00057 0.00130 0.00051
Ba6 -0.00029 -0.00328 0.00782
Pb1 -0.00162 0.00056 -0.00379
Pb2 -0.00048 0.00002 -0.00210

O1 moved by 0.00066 0.00457 -0.01427; energy -160025.062432
O1 0.01357 -0.03587 0.07910
O2 0.00073 -0.00025 -0.00095
O3 0.00384 0.00157 0.00051
O4 -0.00063 -0.00236 0.00136
O5 0.00016 -0.00191 -0.00055
O6 0.00009 0.00087 0.00002
O7 -0.00044 0.00048 0.00187
O8 0.03402 -0.01493 0.00145
O9 -0.00012 0.00078 -0.00151
O10 -0.00009 0.00102 0.00015
O11 -0.00854 0.00659 -0.00503
O12 -0.00127 0.00295 -0.00223
O13 0.00143 -0.00132 -0.00066
O14 -0.00164 -0.00044 0.00020
O15 -0.00186 0.00372 -0.00349
O16 -0.00045 -0.00094 -0.00067
O17 -0.00177 -0.00274 -0.00547
O18 -0.00101 0.00053 -0.00111
O19 0.00060 -0.00061 -0.00517
O20 0.00020 -0.00034 -0.00058
O21 0.00124 0.00139 -0.00393
O22 0.00000 -0.00071 -0.00169
O23 0.00043 0.00079 -0.00149
O24 -0.00012 0.00293 -0.00392
O25 0.00085 -0.00082 0.00004
O26 0.00051 -0.00037 0.00346
O27 -0.00116 0.00026 0.00100
O28 -0.00077 -0.00277 -0.00043
O29 0.00078 0.00051 0.00305
O30 -0.00148 0.00170 0.00122
O31 0.00080 0.00021 -0.00027
O32 0.00278 -0.00320 -0.00098
O33 -0.00025 0.00174 0.00326
O34 -0.02412 0.01276 0.00298
O35 0.00035 0.00040 0.00136
O36 -0.00057 0.00071 0.00107
Se1 0.00399 -0.00393 -0.00005
Se2 -0.00004 -0.00283 0.00095
Se3 -0.00066 0.00179 0.00106
Se4 -0.02822 0.02806 -0.05510
Se5 -0.00053 -0.00146 0.00591
Se6 0.00152 -0.00294 0.00411
Se7 0.00413 0.00311 0.00332
Se8 -0.00062 -0.00025 0.00013
Se9 -0.00046 0.00003 -0.00018
Se10 0.00224 -0.00206 -0.00324
Se11 0.00005 0.00105 -0.00474
Se12 0.00010 0.00141 0.00134
Sr1 0.00027 0.00186 -0.00695
Sr2 -0.00161 -0.00054 0.00258
Sr3 -0.00011 0.00171 -0.00257
Sr4 0.00146 0.00143 -0.00554
Ba1 0.00042 0.00076 0.00171
Ba2 0.00061 -0.00149 0.00351
Ba3 0.00066 0.00094 -0.00278
Ba4 0.00085 -0.00142 0.00259
Ba5 -0.00049 -0.00075 -0.00232
Ba6 0.00079 0.00395 -0.00772
Pb1 0.00011 -0.00055 0.00181
Pb2 -0.00056 -0.00018 0.00019

O2 moved by 0.01500 0.00000 0.00000; energy -160025.060446
O1 0.00043 -0.00115 -0.00074
O2 -0.34626 0.11978 0.01146
O3 0.00120 -0.00207 0.00072
O4 0.00120 -0.00081 -0.00034
O5 -0.00313 -0.01801 -0.02948
O6 0.00462 -0.00397 0.00414
O7 0.00013 -0.00009 -0.00083
O8 -0.00194 0.00039 -0.00107
O9 0.00222 -0.00030 -0.00116
O10 0.00685 0.00232 0.00056
O11 -0.00170 -0.00117 0.00032
O12 0.00018 0.00496 -0.00189
O13 0.01092 0.00340 0.00136
O14 0.00397 -0.00114 -0.00045
O15 0.00023 -0.00005 0.00034
O16 -0.01310 -0.03073 0.01705
O17 0.00578 -0.00606 -0.01018
O18 -0.00086 0.00047 0.00043
O19 -0.00088 -0.00465 -0.00054
O20 0.00734 -0.00113 0.00016
O21 -0.00006 -0.00032 0.00095
O22 -0.00183 0.00106 -0.00075
O23 -0.00186 0.00211 0.00003
O24 -0.00094 -0.00290 -0.00097
O25 -0.00174 0.00173 0.00301
O26 0.00419 -0.00117 -0.00144
O27 -0.00325 0.00023 -0.00006
O28 0.00064 -0.00038 -0.00238
O29 0.00099 -0.00026 -0.00061
O30 -0.00242 -0.00034 0.00093
O31 0.00568 0.00105 -0.00236
O32 -0.00083 0.00069 0.00162
O33 -0.00214 0.00024 0.00248
O34 -0.00137 0.00055 0.00078
O35 0.00327 0.00036 0.00209
O36 0.00184 -0.00084 0.00150
Se1 0.00078 -0.00179 0.00273
Se2 -0.00530 0.00251 -0.00116
Se3 0.34335 -0.07717 0.00606
Se4 -0.00088 0.00103 0.00011
Se5 0.00384 0.00496 0.00091
Se6 0.00189 -0.00031 -0.00139
Se7 -0.00187 0.00244 0.00839
Se8 -0.01295 0.00085 0.00209
Se9 -0.00242 0.00215 0.00065
Se10 0.00301 -0.00113 -0.00262
Se11 -0.00356 0.00102 -0.00025
Se12 0.00486 -0.00193 -0.00100
Sr1 0.00169 0.00053 -0.00068
Sr2 -0.00038 0.00004 0.00044
Sr3 -0.00156 0.00024 -0.00056
Sr4 -0.00085 0.00880 0.00237
Ba1 0.00311 -0.00448 0.00179
Ba2 0.00426 0.00895 0.00041
Ba3 0.00531 -0.00305 -0.00525
Ba4 -0.00107 -0.00043 -0.00026
Ba5 -0.00444 -0.00374 0.00418
Ba6 0.00118 0.00118 0.00035
Pb1 -0.00849 -0.00413 -0.00292
Pb2 -0.00689 0.00166 -0.00907

O2 moved by -0.01500 0.00000 0.00000; energy -160025.060302
O1 0.00233 -0.00033 0.00094
O2 0.37451 -0.13398 -0.01285
O3 -0.00089 0.00165 -0.00045
O4 -0.00062 -0.00053 -0.00044
O5 0.00323 0.01798 0.02987
O6 -0.00457 0.00386 -0.00360
O7 0.00029 -0.00070 0.00079
O8 0.00180 -0.00006 0.00095
O9 -0.00274 0.00099 0.00126
O10 -0.00690 0.00014 0.00014
O11 0.00242 0.00109 -0.00082
O12 -0.00074 -0.00465 0.00048
O13 -0.00997 -0.00412 -0.00118
O14 -0.00261 0.00135 0.00055
O15 -0.00167 0.00339 -0.00075
O16 0.01216 0.03022 -0.01619
O17 -0.00575 0.00428 0.00661
O18 -0.00107 0.00012 0.00014
O19 0.00041 0.00333 -0.00081
O20 -0.00713 0.00149 0.00133
O21 -0.00041 0.00120 0.00073
O22 0.00080 -0.00117 0.00066
O23 0.00226 -0.00083 -0.00064
O24 0.00126 0.00350 -0.00020
O25 0.00097 -0.00184 -0.00155
O26 -0.00352 0.00138 0.00205
O27 0.00102 -0.00141 0.00125
O28 0.00009 -0.00048 0.00128
O29 -0.00075 0.00039 0.00120
O30 0.00097 -0.00082 0.00084
O31 -0.00376 -0.00149 0.00143
O32 0.00034 0.00037 0.00081
O33 0.00191 0.00008 0.00131
O34 0.00078 -0.00214 -0.00006
O35 -0.00187 0.00010 -0.00019
O36 -0.00223 0.00080 -0.00045
Se1 -0.00170 0.00084 -0.00031
Se2 0.00546 -0.00344 -0.00068
Se3 -0.37268 0.09218 -0.00609
Se4 -0.00208 0.00173 -0.00210
Se5 -0.00381 -0.00451 0.00188
Se6 0.00144 -0.00385 -0.00003
Se7 0.00032 -0.00131 -0.00253
Se8 0.01245 -0.00324 -0.00340
Se9 0.00093 -0.00111 -0.00006
Se10 0.00010 0.00168 -0.00207
Se11 0.00262 -0.00046 -0.00088
Se12 -0.00283 0.00184 -0.00104
Sr1 -0.00147 -0.00068 -0.00026
Sr2 0.00048 0.00019 0.00016
Sr3 0.00101 0.00053 -0.00036
Sr4 0.00083 -0.00818 -0.00241
Ba1 -0.00169 0.00410 -0.00101
Ba2 -0.00169 -0.00921 -0.00004
Ba3 -0.00397 0.00340 0.00497
Ba4 -0.00003 -0.00038 0.00057
Ba5 0.00337 0.00435 -0.00602
Ba6 -0.00018 -0.00006 -0.00093
Pb1 0.00698 0.00426 0.00098
Pb2 0.00584 -0.00182 0.00721

O2 moved by -0.00213 0.01485 -0.00001; energy -160025.061670
O1 0.00089 0.00026 0.00065
O2 0.18068 -0.16343 -0.00339
O3 -0.00048 0.00186 -0.00105
O4 0.00023 0.00098 -0.00068
O5 -0.02246 0.00415 0.01530
O6 -0.00467 0.00084 -0.00458
O7 0.00051 -0.00124 -0.00194
O8 0.00060 0.00172 0.00154
O9 -0.00318 0.00067 -0.00097
O10 -0.00179 -0.00178 0.00024
O11 0.00192 0.00225 -0.00218
O12 0.00423 0.00169 -0.00283
O13 0.00279 -0.00023 0.00052
O14 -0.00078 0.00104 0.00131
O15 -0.00099 0.00475 -0.00071
O16 -0.03734 0.02280 -0.01562
O17 -0.00416 -0.00068 0.00558
O18 -0.00107 0.00133 0.00059
O19 -0.00088 0.00734 0.00068
O20 -0.00021 -0.00130 0.00116
O21 0.00003 0.00207 0.00185
O22 0.00130 -0.00174 0.00410
O23 -0.00088 0.00279 -0.00020
O24 -0.00001 0.00455 0.00125
O25 0.00193 -0.00292 0.00042
O26 -0.00201 0.00135 0.00161
O27 -0.00105 -0.00099 -0.00057
O28 0.00022 -0.00265 0.00034
O29 -0.00009 0.00092 0.00141
O30 0.00006 0.00003 0.00068
O31 -0.00020 0.00064 -0.00281
O32 0.00016 0.00061 0.00254
O33 0.00017 -0.00088 0.00141
O34 -0.00016 -0.00024 0.00088
O35 -0.00004 -0.00140 -0.00102
O36 0.00008 -0.00031 0.00076
Se1 -0.00155 -0.00270 0.00423
Se2 0.00386 -0.00200 0.00113
Se3 -0.12763 0.09654 -0.00060
Se4 -0.00110 0.00002 -0.00229
Se5 0.00016 -0.00645 -0.00006
Se6 0.00123 -0.00553 -0.00077
Se7 -0.00023 0.00070 -0.00237
Se8 0.00079 0.00205 -0.00111
Se9 0.00020 0.00181 0.00237
Se10 0.00102 -0.00022 -0.00179
Se11 0.00101 -0.00139 -0.00101
Se12 -0.00193 0.00494 -0.00417
Sr1 -0.00001 0.00017 0.00127
Sr2 0.00030 -0.00280 0.00014
Sr3 -0.00037 0.00055 -0.00026
Sr4 0.00090 -0.00703 -0.00186
Ba1 0.00278 0.00964 -0.00556
Ba2 0.00097 0.01486 0.00119
Ba3 0.00060 0.00828 0.00577
Ba4 -0.00028 -0.00190 -0.00051
Ba5 0.00084 0.00440 -0.00201
Ba6 0.00032 -0.00095 -0.00191
Pb1 0.00037 0.00188 -0.00167
Pb2 0.00442 0.00028 0.00558

O2 moved by 0.00213 -0.01485 0.00001; energy -160025.061678
O1 0.00190 -0.00177 -0.00045
O2 -0.17245 0.16351 0.00299
O3 0.00080 -0.00232 0.00134
O4 0.00035 -0.00236 -0.00010
O5 0.02195 -0.00464 -0.01533
O6 0.00484 -0.00093 0.00520
O7 -0.00010 0.00047 0.00194
O8 -0.00075 -0.00143 -0.00167
O9 0.00275 0.00003 0.00108
O10 0.00178 0.00428 0.00042
O11 -0.00126 -0.00239 0.00172
O12 -0.00492 -0.00140 0.00146
O13 -0.00183 -0.00059 -0.00035
O14 0.00216 -0.00084 -0.00120
O15 -0.00047 -0.00146 0.00032
O16 0.03479 -0.02308 0.01624
O17 0.00427 -0.00104 -0.00919
O18 -0.00089 -0.00072 -0.00003
O19 0.00043 -0.00889 -0.00207
O20 0.00052 0.00162 0.00041
O21 -0.00051 -0.00121 -0.00017
O22 -0.00239 0.00165 -0.00432
O23 0.00132 -0.00157 -0.00043
O24 0.00034 -0.00406 -0.00249
O25 -0.00276 0.00286 0.00109
O26 0.00272 -0.00116 -0.00103
O27 -0.00116 -0.00017 0.00178
O28 0.00051 0.00181 -0.00145
O29 0.00032 -0.00081 -0.00085
O30 -0.00151 -0.00120 0.00109
O31 0.00209 -0.00108 0.00191
O32 -0.00067 0.00044 -0.00015
O33 -0.00040 0.00123 0.00237
O34 -0.00043 -0.00138 -0.00018
O35 0.00144 0.00188 0.00291
O36 -0.00047 0.00029 0.00027
Se1 0.00067 0.00177 -0.00186
Se2 -0.00376 0.00108 -0.00300
Se3 0.12042 -0.09319 0.00035
Se4 -0.00186 0.00279 0.00032
Se5 -0.00015 0.00706 0.00291
Se6 0.00214 0.00144 -0.00064
Se7 -0.00135 0.00045 0.00830
Se8 -0.00142 -0.00435 -0.00017
Se9 -0.00169 -0.00080 -0.00179
Se10 0.00209 0.00079 -0.00290
Se11 -0.00197 0.00199 -0.00010
Se12 0.00407 -0.00514 0.00227
Sr1 0.00023 -0.00032 -0.00225
Sr2 -0.00022 0.00311 0.00045
Sr3 -0.00017 0.00023 -0.00067
Sr4 -0.00092 0.00781 0.00181
Ba1 -0.00135 -0.01022 0.00636
Ba2 0.00171 -0.01684 -0.00094
Ba3 0.00071 -0.00816 -0.00617
Ba4 -0.00082 0.00110 0.00084
Ba5 -0.00192 -0.00390 0.00025
Ba6 0.00067 0.00211 0.00138
Pb1 -0.00194 -0.00196 -0.00031
Pb2 -0.00544 -0.00039 -0.00751

O2 moved by -0.00066 -0.00457 0.01427; energy -160025.062378
O1 0.00061 -0.00028 0.00071
O2 -0.01246 0.03728 -0.08605
O3 0.00086 -0.00176 0.00096
O4 0.00042 -0.00041 -0.00035
O5 -0.03031 0.01344 -0.00316
O6 0.00498 -0.00376 0.00239
O7 0.00027 -0.00056 0.00141
O8 -0.00036 0.00194 0.00025
O9 0.00073 -0.00007 -0.00176
O10 0.00175 0.00274 -0.00172
O11 0.00040 -0.00053 -0.00005
O12 -0.00396 -0.00229 -0.00085
O13 0.00021 -0.00016 -0.00323
O14 -0.00043 0.00069 0.00049
O15 -0.00034 0.00090 -0.00087
O16 0.02701 -0.01532 0.00043
O17 -0.00229 0.00267 -0.00069
O18 -0.00081 0.00017 -0.00012
O19 0.00003 -0.00277 -0.00213
O20 -0.00077 -0.00013 -0.00220
O21 -0.00019 -0.00025 0.00047
O22 0.00028 0.00230 -0.00104
O23 0.00114 -0.00199 -0.00073
O24 0.00037 -0.00112 -0.00111
O25 0.00203 0.00053 0.00029
O26 -0.00029 0.00084 0.00114
O27 -0.00069 -0.00348 0.00416
O28 -0.00010 0.00049 0.00097
O29 0.00027 0.00089 0.00184
O30 -0.00102 -0.00096 0.00220
O31 -0.00077 -0.00191 0.00535
O32 0.00128 0.00262 0.00483
O33 -0.00103 -0.00019 0.00675
O34 -0.00093 0.00057 0.00200
O35 0.00103 0.00014 0.00312
O36 0.00109 -0.00309 0.00461
Se1 -0.00078 0.00113 -0.00059
Se2 -0.00363 0.00193 0.00008
Se3 0.02240 -0.02331 0.05240
Se4 -0.00092 -0.00006 -0.00202
Se5 -0.00088 0.00346 0.00223
Se6 0.00152 -0.00140 -0.00009
Se7 0.00014 -0.00110 0.00122
Se8 -0.00089 -0.00209 0.00378
Se9 -0.00069 0.00225 -0.00532
Se10 0.00215 0.00216 -0.00723
Se11 -0.00030 -0.00066 -0.00145
Se12 -0.00390 -0.00318 -0.00041
Sr1 0.00057 0.00093 -0.00351
Sr2 0.00002 0.00085 0.00185
Sr3 -0.00083 0.00019 -0.00250
Sr4 -0.00001 -0.00060 0.00247
Ba1 -0.00276 -0.00678 0.01308
Ba2 0.00096 -0.00323 0.00527
Ba3 0.00212 0.00222 0.01094
Ba4 -0.00060 0.00009 -0.00113
Ba5 0.00118 0.00107 -0.00308
Ba6 0.00073 -0.00040 -0.00161
Pb1 -0.00059 -0.00149 0.00193
Pb2 -0.00301 0.00085 -0.00460

O2 moved by 0.00066 0.00457 -0.01427; energy -160025.062387
O1 0.00217 -0.00122 -0.00052
O2 0.00994 -0.03828 0.08515
O3 -0.00054 0.00132 -0.00069
O4 0.00017 -0.00095 -0.00044
O5 0.02998 -0.01347 0.00287
O6 -0.00482 0.00363 -0.00186
O7 0.00014 -0.00022 -0.00144
O8 0.00019 -0.00162 -0.00039
O9 -0.00121 0.00077 0.00183
O10 -0.00174 -0.00025 0.00238
O11 0.00031 0.00042 -0.00045
O12 0.00329 0.00255 -0.00055
O13 0.00075 -0.00062 0.00340
O14 0.00180 -0.00048 -0.00036
O15 -0.00110 0.00240 0.00048
O16 -0.02883 0.01470 0.00093
O17 0.00235 -0.00443 -0.00281
O18 -0.00114 0.00042 0.00069
O19 -0.00050 0.00136 0.00077
O20 0.00112 0.00044 0.00378
O21 -0.00028 0.00112 0.00123
O22 -0.00137 -0.00245 0.00092
O23 -0.00077 0.00327 0.00013
O24 -0.00007 0.00164 -0.00007
O25 -0.00291 -0.00059 0.00124
O26 0.00102 -0.00065 -0.00057
O27 -0.00154 0.00234 -0.00297
O28 0.00083 -0.00138 -0.00207
O29 -0.00003 -0.00077 -0.00128
O30 -0.00046 -0.00019 -0.00042
O31 0.00275 0.00150 -0.00632
O32 -0.00183 -0.00163 -0.00250
O33 0.00078 0.00052 -0.00294
O34 0.00032 -0.00215 -0.00129
O35 0.00040 0.00033 -0.00121
O36 -0.00145 0.00304 -0.00354
Se1 -0.00014 -0.00206 0.00299
Se2 0.00375 -0.00286 -0.00189
Se3 -0.02041 0.02462 -0.05261
Se4 -0.00204 0.00283 0.00005
Se5 0.00096 -0.00291 0.00056
Se6 0.00182 -0.00272 -0.00134
Se7 -0.00173 0.00227 0.00465
Se8 0.00021 -0.00023 -0.00506
Se9 -0.00082 -0.00118 0.00593
Se10 0.00099 -0.00163 0.00252
Se11 -0.00068 0.00125 0.00034
Se12 0.00615 0.00310 -0.00165
Sr1 -0.00036 -0.00107 0.00257
Sr2 0.00008 -0.00058 -0.00124
Sr3 0.00030 0.00059 0.00159
Sr4 -0.00003 0.00136 -0.00248
Ba1 0.00470 0.00679 -0.01292
Ba2 0.00153 0.00306 -0.00492
Ba3 -0.00046 -0.00163 -0.01063
Ba4 -0.00050 -0.00090 0.00142
Ba5 -0.00225 -0.00056 0.00132
Ba6 0.00025 0.00157 0.00105
Pb1 -0.00096 0.00146 -0.00392
Pb2 0.00191 -0.00099 0.00259

O3 moved by 0.01500 0.00000 0.00000; energy -160025.062595
O1 0.00286 0.00387 -0.00217
O2 0.00115 -0.00061 0.00020
O3 -0.06428 -0.00544 -0.00737
O4 0.00266 -0.00756 0.00017
O5 0.00075 0.00011 -0.00015
O6 -0.00805 -0.04256 0.01531
O7 0.00621 0.00103 -0.00145
O8 -0.00074 0.00237 0.00048
O9 -0.01042 -0.00417 -0.00079
O10 -0.00017 0.00385 -0.00123
O11 0.00661 -0.00085 0.00054
O12 0.00098 0.00216 -0.00184
O13 -0.00058 -0.00039 0.00010
O14 -0.00112 -0.00003 0.00024
O15 -0.00036 0.00169 -0.00055
O16 -0.00027 -0.00050 0.00078
O17 -0.00051 -0.00066 -0.00292
O18 -0.00094 0.00027 -0.00027
O19 -0.00012 -0.00018 0.00090
O20 0.00006 0.00006 0.00001
O21 -0.00016 0.00045 0.00042
O22 -0.00024 -0.00033 0.00012
O23 -0.00055 0.00065 -0.00064
O24 0.00008 0.00023 -0.00053
O25 0.00061 0.00031 0.00222
O26 0.00194 -0.00063 0.00083
O27 -0.00069 -0.00071 0.00009
O28 0.00017 0.00081 -0.00382
O29 0.00000 -0.00096 0.00114
O30 0.00021 -0.00055 0.00105
O31 0.00009 -0.00035 -0.00041
O32 0.00193 0.00067 0.00096
O33 0.00097 -0.00045 0.00128
O34 -0.00018 0.00110 -0.00068
O35 -0.00088 0.00228 0.00273
O36 -0.00160 0.00007 0.00086
Se1 -0.00551 -0.00161 0.00459
Se2 0.06580 0.04464 -0.01459
Se3 -0.00127 0.00114 -0.00022
Se4 0.00168 -0.00259 0.00080
Se5 0.00069 0.00009 0.00083
Se6 0.00129 -0.00196 0.00007
Se7 0.00040 -0.00152 0.00475
Se8 0.00018 -0.00180 0.00036
Se9 0.00335 0.00055 -0.00035
Se10 0.00088 0.00051 -0.00165
Se11 -0.00009 0.00360 -0.00294
Se12 0.00002 0.00037 -0.00123
Sr1 -0.01225 0.00291 0.00439
Sr2 0.00532 0.00118 0.00075
Sr3 0.00921 0.00045 0.00416
Sr4 -0.00281 -0.00043 -0.00097
Ba1 0.00091 -0.00005 0.00085
Ba2 -0.00026 -0.00001 -0.00243
Ba3 0.00166 0.00162 -0.00038
Ba4 0.00036 -0.00036 0.00044
Ba5 -0.00260 -0.00160 -0.00181
Ba6 -0.00111 0.00030 0.00019
Pb1 -0.00028 0.00007 0.00003
Pb2 -0.00100 -0.00057 -0.00126

O3 moved by -0.01500 0.00000 0.00000; energy -160025.062588
O1 -0.00012 -0.00544 0.00240
O2 -0.00094 0.00038 -0.00105
O3 0.06495 0.00718 0.00575
O4 -0.00206 0.00613 -0.00097
O5 -0.00078 -0.00044 -0.00001
O6 0.00795 0.04317 -0.01501
O7 -0.00565 -0.00176 0.00138
O8 0.00060 -0.00207 -0.00063
O9 0.00992 0.00483 0.00127
O10 0.00012 -0.00144 0.00191
O11 -0.00587 0.00076 -0.00106
O12 -0.00162 -0.00181 0.00041
O13 0.00154 -0.00041 0.00007
O14 0.00248 0.00024 -0.00009
O15 -0.00109 0.00163 0.00014
O16 -0.00108 -0.00041 0.00034
O17 0.00055 -0.00107 -0.00054
O18 -0.00104 0.00034 0.00084
O19 -0.00033 -0.00121 -0.00229
O20 0.00022 0.00026 0.00156
O21 -0.00033 0.00043 0.00128
O22 -0.00084 0.00019 -0.00024
O23 0.00095 0.00061 0.00003
O24 0.00024 0.00032 -0.00064
O25 -0.00146 -0.00039 -0.00070
O26 -0.00124 0.00081 -0.00023
O27 -0.00152 -0.00043 0.00111
O28 0.00058 -0.00168 0.00275
O29 0.00024 0.00106 -0.00057
O30 -0.00168 -0.00061 0.00072
O31 0.00182 -0.00009 -0.00051
O32 -0.00245 0.00036 0.00145
O33 -0.00120 0.00079 0.00251
O34 -0.00043 -0.00276 0.00140
O35 0.00227 -0.00179 -0.00084
O36 0.00122 -0.00011 0.00019
Se1 0.00461 0.00060 -0.00210
Se2 -0.06631 -0.04814 0.01395
Se3 0.00088 0.00094 -0.00023
Se4 -0.00462 0.00541 -0.00275
Se5 -0.00065 0.00043 0.00198
Se6 0.00207 -0.00218 -0.00149
Se7 -0.00197 0.00268 0.00107
Se8 -0.00078 -0.00049 -0.00168
Se9 -0.00484 0.00047 0.00095
Se10 0.00224 0.00003 -0.00304
Se11 -0.00087 -0.00300 0.00183
Se12 0.00214 -0.00047 -0.00077
Sr1 0.01246 -0.00310 -0.00538
Sr2 -0.00521 -0.00098 -0.00014
Sr3 -0.00945 0.00023 -0.00458
Sr4 0.00279 0.00114 0.00096
Ba1 0.00032 -0.00054 0.00015
Ba2 0.00266 -0.00024 0.00281
Ba3 -0.00043 -0.00131 -0.00001
Ba4 -0.00146 -0.00044 -0.00014
Ba5 0.00159 0.00216 0.00003
Ba6 0.00210 0.00086 -0.00077
Pb1 -0.00114 -0.00001 -0.00210
Pb2 -0.00003 0.00042 -0.00067

O3 moved by -0.00213 0.01485 -0.00001; energy -160025.060330
O1 0.00702 -0.00005 -0.00073
O2 -0.00190 0.00179 -0.00163
O3 0.00241 -0.37348 0.17839
O4 -0.00699 0.00970 -0.00075
O5 0.00011 0.00174 0.00064
O6 -0.03025 0.02100 -0.01020
O7 -0.00056 -0.00324 0.00209
O8 0.00274 0.00929 0.00133
O9 -0.00193 -0.02111 -0.02510
O10 0.00178 0.00997 -0.00373
O11 -0.00088 -0.00302 0.00039
O12 0.00001 -0.00350 -0.00024
O13 -0.00232 0.00316 0.00044
O14 0.00127 -0.00016 -0.00345
O15 -0.00135 0.00132 0.00091
O16 -0.00055 0.00076 0.00039
O17 -0.00051 -0.00112 -0.00619
O18 0.00028 -0.00200 0.00007
O19 0.00033 -0.00234 0.00117
O20 0.00014 0.00089 -0.00050
O21 -0.00008 0.00051 -0.00009
O22 -0.00027 0.00050 -0.00213
O23 0.00109 0.00115 0.00097
O24 0.00004 -0.00052 -0.00174
O25 -0.00018 -0.00063 -0.00218
O26 -0.00262 0.00400 -0.00010
O27 -0.00102 -0.00052 0.00102
O28 0.00156 -0.00142 -0.00321
O29 -0.00089 0.00193 -0.00143
O30 -0.00095 0.00098 0.00160
O31 0.00145 0.00092 0.00140
O32 -0.00202 -0.00066 -0.00085
O33 -0.00078 0.00169 0.00498
O34 0.00401 0.01026 -0.00226
O35 0.00205 -0.00064 0.00325
O36 -0.00009 0.00247 0.00233
Se1 0.00090 0.00650 -0.00183
Se2 0.03118 0.35139 -0.13517
Se3 0.00132 -0.00082 -0.00029
Se4 -0.00946 -0.00630 0.00043
Se5 -0.00030 0.00067 0.00074
Se6 0.00117 -0.00032 -0.00097
Se7 -0.00183 0.00107 0.00843
Se8 0.00183 -0.00632 0.00157
Se9 -0.00169 0.00026 -0.00339
Se10 0.00163 -0.00174 -0.00450
Se11 0.00154 -0.00830 0.00311
Se12 0.00077 -0.00037 0.00187
Sr1 0.00049 0.00855 -0.00390
Sr2 0.00253 -0.00095 -0.01431
Sr3 0.00239 0.00645 0.00388
Sr4 -0.00206 -0.00056 -0.00374
Ba1 0.00100 -0.00070 0.00109
Ba2 0.00642 0.00313 0.00662
Ba3 0.00315 -0.01159 -0.00226
Ba4 0.00045 -0.00259 0.00257
Ba5 -0.00445 -0.00366 -0.00371
Ba6 -0.00047 -0.00064 0.00286
Pb1 -0.00512 -0.00260 0.00722
Pb2 -0.00155 -0.00017 -0.00117

O3 moved by 0.00213 -0.01485 0.00001; energy -160025.060460
O1 -0.00430 -0.00140 0.00093
O2 0.00208 -0.00200 0.00075
O3 -0.00336 0.34803 -0.16182
O4 0.00771 -0.01113 -0.00004
O5 -0.00015 -0.00206 -0.00081
O6 0.02964 -0.02029 0.01032
O7 0.00089 0.00243 -0.00206
O8 -0.00295 -0.00913 -0.00145
O9 0.00139 0.02123 0.02501
O10 -0.00178 -0.00744 0.00436
O11 0.00156 0.00291 -0.00087
O12 -0.00063 0.00372 -0.00114
O13 0.00326 -0.00394 -0.00028
O14 0.00009 0.00040 0.00356
O15 -0.00009 0.00200 -0.00131
O16 -0.00081 -0.00166 0.00071
O17 0.00054 -0.00060 0.00265
O18 -0.00220 0.00259 0.00050
O19 -0.00081 0.00095 -0.00253
O20 0.00015 -0.00056 0.00201
O21 -0.00040 0.00036 0.00177
O22 -0.00081 -0.00061 0.00197
O23 -0.00070 0.00010 -0.00160
O24 0.00028 0.00107 0.00055
O25 -0.00066 0.00054 0.00366
O26 0.00332 -0.00381 0.00071
O27 -0.00120 -0.00067 0.00018
O28 -0.00079 0.00062 0.00201
O29 0.00112 -0.00178 0.00202
O30 -0.00051 -0.00214 0.00018
O31 0.00047 -0.00138 -0.00236
O32 0.00149 0.00169 0.00319
O33 0.00055 -0.00138 -0.00115
O34 -0.00468 -0.01203 0.00303
O35 -0.00064 0.00102 -0.00141
O36 -0.00029 -0.00255 -0.00123
Se1 -0.00178 -0.00736 0.00412
Se2 -0.02900 -0.32706 0.11781
Se3 -0.00169 0.00289 -0.00014
Se4 0.00660 0.00914 -0.00247
Se5 0.00035 -0.00014 0.00207
Se6 0.00216 -0.00382 -0.00045
Se7 0.00026 0.00001 -0.00251
Se8 -0.00244 0.00400 -0.00283
Se9 0.00015 0.00091 0.00399
Se10 0.00148 0.00232 -0.00022
Se11 -0.00249 0.00889 -0.00426
Se12 0.00139 0.00027 -0.00379
Sr1 -0.00044 -0.00865 0.00300
Sr2 -0.00239 0.00101 0.01474
Sr3 -0.00280 -0.00577 -0.00462
Sr4 0.00204 0.00121 0.00371
Ba1 0.00024 0.00012 -0.00004
Ba2 -0.00393 -0.00331 -0.00622
Ba3 -0.00189 0.01181 0.00184
Ba4 -0.00156 0.00179 -0.00227
Ba5 0.00337 0.00427 0.00185
Ba6 0.00147 0.00178 -0.00343
Pb1 0.00360 0.00261 -0.00916
Pb2 0.00053 0.00002 -0.00071

O3 moved by -0.00066 -0.00457 0.01427; energy -160025.061035
O1 -0.00266 -0.00314 -0.00050
O2 0.00118 -0.00172 0.00040
O3 -0.00200 0.26451 -0.19941
O4 0.00303 -0.00366 -0.00348
O5 -0.00011 -0.00123 -0.00085
O6 0.02166 -0.01106 -0.00426
O7 0.00166 0.00077 -0.00531
O8 -0.00106 -0.00290 -0.00566
O9 -0.00800 -0.02529 0.04264
O10 -0.00127 -0.00364 0.00184
O11 0.00037 0.00110 -0.00223
O12 -0.00077 0.00132 -0.00217
O13 0.00136 -0.00056 -0.00011
O14 0.00090 -0.00083 0.00461
O15 -0.00130 0.00219 -0.00031
O16 -0.00057 -0.00133 0.00133
O17 0.00118 -0.00133 0.00589
O18 -0.00331 0.00186 0.00195
O19 0.00071 0.00142 0.00072
O20 0.00010 -0.00077 0.00246
O21 -0.00043 0.00121 0.00302
O22 -0.00150 -0.00170 0.00292
O23 0.00006 0.00105 0.00079
O24 0.00016 -0.00017 0.00144
O25 -0.00073 0.00017 0.00556
O26 0.00176 -0.00151 -0.00018
O27 -0.00139 -0.00010 0.00077
O28 -0.00310 -0.00342 0.00822
O29 0.00111 -0.00276 -0.00022
O30 -0.00074 -0.00126 0.00067
O31 0.00098 0.00049 0.00090
O32 0.00243 0.00111 0.00459
O33 0.00013 -0.00029 -0.00046
O34 -0.00401 -0.00972 0.00155
O35 0.00041 0.00586 0.00209
O36 0.00025 0.00096 -0.00177
Se1 -0.00061 -0.00159 0.00818
Se2 -0.02390 -0.21917 0.14490
Se3 -0.00085 0.00274 -0.00030
Se4 0.00401 0.00848 0.00452
Se5 0.00024 0.00009 -0.00043
Se6 0.00343 -0.00374 -0.00221
Se7 -0.00026 0.00479 -0.00623
Se8 -0.00064 0.00121 -0.00233
Se9 0.00124 -0.00513 0.00150
Se10 0.00199 0.00095 -0.00117
Se11 -0.00231 0.00375 0.00049
Se12 0.00156 0.00110 -0.00572
Sr1 0.00727 -0.00638 0.00325
Sr2 0.00048 -0.00700 0.00518
Sr3 -0.00027 -0.00110 0.00471
Sr4 0.00087 -0.00007 0.00326
Ba1 0.00067 -0.00081 -0.00171
Ba2 -0.00512 -0.00038 -0.00555
Ba3 -0.00074 0.00682 0.00223
Ba4 -0.00116 0.00079 -0.00310
Ba5 0.00115 0.00186 0.00214
Ba6 0.00130 0.00197 -0.00299
Pb1 0.00603 0.00591 -0.01250
Pb2 -0.00087 -0.00072 -0.00354

O3 moved by 0.00066 0.00457 -0.01427; energy -160025.060965
O1 0.00540 0.00163 0.00066
O2 -0.00098 0.00150 -0.00124
O3 0.00094 -0.28358 0.20706
O4 -0.00247 0.00238 0.00263
O5 0.00008 0.00090 0.00070
O6 -0.02164 0.01100 0.00499
O7 -0.00133 -0.00156 0.00526
O8 0.00093 0.00327 0.00547
O9 0.00781 0.02723 -0.04407
O10 0.00122 0.00608 -0.00114
O11 0.00032 -0.00121 0.00175
O12 0.00014 -0.00108 0.00081
O13 -0.00042 -0.00022 0.00029
O14 0.00046 0.00102 -0.00448
O15 -0.00015 0.00112 -0.00007
O16 -0.00078 0.00042 -0.00020
O17 -0.00116 -0.00038 -0.00937
O18 0.00139 -0.00129 -0.00137
O19 -0.00117 -0.00281 -0.00206
O20 0.00018 0.00111 -0.00088
O21 -0.00005 -0.00034 -0.00132
O22 0.00044 0.00156 -0.00306
O23 0.00034 0.00022 -0.00140
O24 0.00015 0.00069 -0.00262
O25 -0.00009 -0.00021 -0.00405
O26 -0.00108 0.00171 0.00076
O27 -0.00082 -0.00105 0.00042
O28 0.00378 0.00256 -0.00922
O29 -0.00087 0.00285 0.00075
O30 -0.00072 0.00010 0.00110
O31 0.00094 -0.00093 -0.00183
O32 -0.00289 -0.00008 -0.00221
O33 -0.00037 0.00062 0.00424
O34 0.00336 0.00798 -0.00082
O35 0.00101 -0.00536 -0.00020
O36 -0.00063 -0.00099 0.00280
Se1 -0.00022 0.00071 -0.00584
Se2 0.02462 0.23585 -0.15357
Se3 0.00046 -0.00066 -0.00017
Se4 -0.00689 -0.00560 -0.00641
Se5 -0.00019 0.00044 0.00321
Se6 -0.00010 -0.00037 0.00077
Se7 -0.00131 -0.00359 0.01207
Se8 0.00004 -0.00352 0.00100
Se9 -0.00273 0.00613 -0.00089
Se10 0.00113 -0.00039 -0.00351
Se11 0.00134 -0.00319 -0.00154
Se12 0.00057 -0.00119 0.00375
Sr1 -0.00710 0.00620 -0.00407
Sr2 -0.00031 0.00711 -0.00481
Sr3 0.00041 0.00171 -0.00478
Sr4 -0.00090 0.00072 -0.00330
Ba1 0.00057 0.00019 0.00271
Ba2 0.00762 0.00017 0.00585
Ba3 0.00198 -0.00652 -0.00262
Ba4 0.00006 -0.00157 0.00340
Ba5 -0.00219 -0.00126 -0.00393
Ba6 -0.00031 -0.00079 0.00243
Pb1 -0.00765 -0.00595 0.01054
Pb2 -0.00017 0.00054 0.00162

O4 moved by 0.01500 0.00000 0.00000; energy -160025.062597
O1 0.00746 -0.00170 0.00103
O2 0.00101 -0.00004 -0.00023
O3 0.00251 -0.00726 0.00087
O4 -0.06429 -0.01436 -0.00269
O5 0.00096 -0.00105 -0.00070
O6 0.00169 -0.00076 0.00082
O7 -0.00054 0.00173 0.00063
O8 0.00565 0.00129 -0.00148
O9 -0.00048 -0.00060 0.00110
O10 -0.00140 0.00136 0.00064
O11 0.00175 0.00513 -0.00276
O12 -0.00027 0.00230 -0.00190
O13 -0.00132 0.00176 0.00184
O14 0.00078 -0.00001 -0.00059
O15 -0.00121 0.00337 -0.00468
O16 -0.00036 -0.00044 0.00003
O17 0.00002 -0.00085 -0.00222
O18 -0.00286 0.00035 0.00037
O19 0.00201 -0.00048 -0.00141
O20 -0.00070 0.00005 0.00092
O21 -0.00053 0.00059 -0.00063
O22 -0.00069 -0.00009 -0.00003
O23 0.00165 0.00101 0.00125
O24 0.00057 -0.00003 -0.00053
O25 -0.00114 -0.00002 0.00043
O26 -0.00907 -0.04229 0.01585
O27 -0.00076 -0.00052 0.00075
O28 0.00069 -0.00034 -0.00081
O29 -0.01119 -0.00491 -0.00182
O30 0.00020 -0.00105 0.00148
O31 0.00070 -0.00025 -0.00127
O32 -0.00032 0.00094 0.00272
O33 0.00067 0.00049 0.00181
O34 0.00116 0.00061 -0.00053
O35 -0.00043 0.00028 0.00085
O36 -0.00040 0.00294 -0.00109
Se1 0.00292 -0.00477 0.00296
Se2 0.00045 0.00277 -0.00349
Se3 -0.00082 0.00125 0.00059
Se4 -0.00670 0.00115 0.00225
Se5 -0.00137 0.00082 0.00154
Se6 0.00269 -0.00455 0.00141
Se7 -0.00114 0.00073 0.00365
Se8 0.00397 -0.00124 -0.00137
Se9 -0.00013 -0.00024 0.00148
Se10 0.00054 0.00028 -0.00229
Se11 0.06840 0.05393 -0.01848
Se12 0.00178 -0.00022 -0.00150
Sr1 -0.00257 -0.00106 -0.00157
Sr2 0.01017 0.00003 0.00510
Sr3 0.00498 0.00169 0.00007
Sr4 -0.01277 0.00335 0.00519
Ba1 0.00019 -0.00074 0.00031
Ba2 -0.00038 -0.00048 0.00074
Ba3 -0.00165 -0.00175 -0.00119
Ba4 -0.00052 -0.00058 0.00153
Ba5 0.00061 0.00155 -0.00108
Ba6 -0.00062 0.00075 -0.00272
Pb1 0.00047 0.00000 -0.00066
Pb2 -0.00002 0.00022 -0.00046

O4 moved by -0.01500 0.00000 0.00000; energy -160025.062591
O1 -0.00470 0.00019 -0.00081
O2 -0.00081 -0.00018 -0.00062
O3 -0.00222 0.00691 -0.00059
O4 0.06436 0.01090 0.00391
O5 -0.00099 0.00070 0.00055
O6 -0.00159 0.00069 -0.00030
O7 0.00094 -0.00250 -0.00062
O8 -0.00592 -0.00101 0.00140
O9 -0.00002 0.00131 -0.00100
O10 0.00136 0.00111 0.00003
O11 -0.00102 -0.00516 0.00225
O12 -0.00034 -0.00196 0.00049
O13 0.00228 -0.00257 -0.00166
O14 0.00060 0.00021 0.00070
O15 -0.00025 -0.00005 0.00425
O16 -0.00099 -0.00047 0.00108
O17 0.00002 -0.00087 -0.00129
O18 0.00093 0.00025 0.00017
O19 -0.00248 -0.00091 -0.00001
O20 0.00099 0.00028 0.00064
O21 0.00004 0.00029 0.00227
O22 -0.00039 -0.00004 -0.00013
O23 -0.00125 0.00025 -0.00190
O24 -0.00025 0.00058 -0.00068
O25 0.00029 -0.00006 0.00105
O26 0.00995 0.04185 -0.01503
O27 -0.00146 -0.00063 0.00045
O28 0.00005 -0.00052 -0.00028
O29 0.01141 0.00507 0.00203
O30 -0.00167 -0.00010 0.00029
O31 0.00121 -0.00018 0.00033
O32 -0.00021 0.00008 -0.00034
O33 -0.00090 -0.00015 0.00200
O34 -0.00174 -0.00228 0.00128
O35 0.00182 0.00020 0.00104
O36 0.00002 -0.00292 0.00213
Se1 -0.00387 0.00379 -0.00060
Se2 -0.00029 -0.00373 0.00166
Se3 0.00043 0.00083 -0.00104
Se4 0.00374 0.00171 -0.00434
Se5 0.00141 -0.00029 0.00132
Se6 0.00064 0.00043 -0.00277
Se7 -0.00045 0.00043 0.00223
Se8 -0.00457 -0.00108 0.00006
Se9 -0.00136 0.00124 -0.00087
Se10 0.00258 0.00027 -0.00240
Se11 -0.06854 -0.05092 0.01613
Se12 0.00037 0.00013 -0.00044
Sr1 0.00277 0.00088 0.00060
Sr2 -0.01041 0.00035 -0.00504
Sr3 -0.00553 -0.00082 -0.00098
Sr4 0.01282 -0.00265 -0.00521
Ba1 0.00104 0.00014 0.00071
Ba2 0.00285 0.00024 -0.00034
Ba3 0.00286 0.00202 0.00075
Ba4 -0.00062 -0.00026 -0.00116
Ba5 -0.00164 -0.00104 -0.00075
Ba6 0.00169 0.00042 0.00218
Pb1 -0.00197 0.00000 -0.00129
Pb2 -0.00100 -0.00038 -0.00144

O4 moved by -0.00213 0.01485 -0.00001; energy -160025.060494
O1 0.00056 -0.00368 0.00072
O2 -0.00017 0.00154 0.00034
O3 -0.00702 0.01027 -0.00039
O4 -0.00222 -0.34345 0.16648
O5 -0.00061 0.00146 0.00306
O6 -0.00286 0.00372 -0.00015
O7 0.00285 0.00862 0.00153
O8 -0.00068 -0.00256 0.00205
O9 -0.00094 0.00220 -0.00202
O10 0.00011 0.00380 0.00203
O11 0.00611 0.00103 -0.00118
O12 0.00402 0.01218 -0.00368
O13 0.00160 -0.00093 0.00255
O14 0.00125 -0.00179 -0.00045
O15 0.00095 0.00025 -0.00329
O16 -0.00061 -0.00028 0.00095
O17 -0.00019 -0.00066 -0.00298
O18 -0.00034 0.00035 -0.00260
O19 -0.00174 -0.00185 -0.00218
O20 0.00044 0.00146 0.00288
O21 -0.00064 0.00011 -0.00362
O22 -0.00062 -0.00074 -0.00129
O23 -0.00009 0.00001 -0.00312
O24 -0.00003 0.00095 -0.00260
O25 0.00040 0.00067 0.00180
O26 -0.02842 0.02133 -0.01022
O27 -0.00106 0.00089 0.00051
O28 0.00008 -0.00040 0.00010
O29 -0.00295 -0.02242 -0.02238
O30 -0.00272 0.00139 -0.00035
O31 0.00071 0.00037 -0.00181
O32 0.00019 -0.00132 0.00274
O33 -0.00004 0.00197 0.00241
O34 0.00000 -0.00420 0.00082
O35 -0.00193 0.00353 0.00114
O36 0.00141 0.00881 -0.00331
Se1 -0.00837 -0.00852 0.00223
Se2 0.00216 -0.00875 0.00294
Se3 -0.00018 -0.00137 -0.00237
Se4 -0.00054 0.00785 -0.00382
Se5 0.00017 -0.00025 0.00376
Se6 0.00050 -0.00159 0.00488
Se7 -0.00091 0.00177 0.00330
Se8 -0.00081 -0.00204 -0.00446
Se9 0.00133 -0.00461 0.00293
Se10 0.00313 -0.00167 -0.00232
Se11 0.03379 0.32031 -0.12330
Se12 0.00083 0.00035 -0.00136
Sr1 -0.00203 -0.00101 -0.00420
Sr2 0.00199 0.00655 0.00385
Sr3 0.00186 0.00026 -0.01505
Sr4 0.00019 0.00981 -0.00361
Ba1 -0.00009 -0.00056 0.00028
Ba2 0.00018 -0.00130 0.00317
Ba3 -0.00325 -0.00389 -0.00299
Ba4 -0.00346 -0.00220 0.00614
Ba5 0.00205 -0.01158 -0.00310
Ba6 0.00611 0.00327 0.00681
Pb1 0.00048 -0.00288 0.00229
Pb2 0.00010 -0.00053 -0.00049

O4 moved by 0.00213 -0.01485 0.00001; energy -160025.060397
O1 0.00223 0.00219 -0.00054
O2 0.00037 -0.00175 -0.00121
O3 0.00720 -0.01062 0.00067
O4 0.00462 0.36619 -0.18353
O5 0.00058 -0.00176 -0.00324
O6 0.00295 -0.00379 0.00066
O7 -0.00237 -0.00925 -0.00156
O8 0.00061 0.00291 -0.00223
O9 0.00045 -0.00153 0.00210
O10 -0.00015 -0.00129 -0.00140
O11 -0.00534 -0.00117 0.00067
O12 -0.00458 -0.01172 0.00221
O13 -0.00067 0.00023 -0.00232
O14 0.00010 0.00199 0.00057
O15 -0.00244 0.00299 0.00302
O16 -0.00074 -0.00061 0.00016
O17 0.00022 -0.00106 -0.00052
O18 -0.00160 0.00021 0.00318
O19 0.00129 0.00045 0.00083
O20 -0.00017 -0.00111 -0.00129
O21 0.00016 0.00077 0.00535
O22 -0.00044 0.00061 0.00115
O23 0.00050 0.00126 0.00251
O24 0.00035 -0.00042 0.00142
O25 -0.00123 -0.00075 -0.00030
O26 0.02978 -0.02196 0.01125
O27 -0.00115 -0.00205 0.00070
O28 0.00065 -0.00047 -0.00120
O29 0.00324 0.02318 0.02310
O30 0.00128 -0.00256 0.00214
O31 0.00120 -0.00080 0.00093
O32 -0.00070 0.00235 -0.00038
O33 -0.00018 -0.00163 0.00140
O34 -0.00060 0.00266 -0.00012
O35 0.00334 -0.00306 0.00077
O36 -0.00182 -0.00892 0.00440
Se1 0.00738 0.00753 0.00024
Se2 -0.00200 0.00780 -0.00473
Se3 -0.00021 0.00341 0.00194
Se4 -0.00244 -0.00513 0.00193
Se5 -0.00013 0.00078 -0.00098
Se6 0.00284 -0.00244 -0.00634
Se7 -0.00067 -0.00061 0.00258
Se8 0.00027 -0.00042 0.00314
Se9 -0.00282 0.00565 -0.00237
Se10 -0.00002 0.00223 -0.00240
Se11 -0.03730 -0.34408 0.13769
Se12 0.00132 -0.00045 -0.00059
Sr1 0.00223 0.00088 0.00325
Sr2 -0.00202 -0.00619 -0.00342
Sr3 -0.00245 0.00072 0.01430
Sr4 -0.00004 -0.00919 0.00353
Ba1 0.00133 -0.00005 0.00072
Ba2 0.00228 0.00109 -0.00278
Ba3 0.00452 0.00411 0.00264
Ba4 0.00238 0.00140 -0.00588
Ba5 -0.00311 0.01220 0.00131
Ba6 -0.00514 -0.00216 -0.00740
Pb1 -0.00197 0.00290 -0.00426
Pb2 -0.00113 0.00036 -0.00147

O4 moved by -0.00066 -0.00457 0.01427; energy -160025.060862
O1 0.00142 0.00045 -0.00185
O2 0.00015 -0.00089 -0.00072
O3 0.00269 -0.00311 -0.00285
O4 0.00475 0.28681 -0.22037
O5 0.00015 -0.00059 -0.00251
O6 0.00134 -0.00155 -0.00020
O7 -0.00069 -0.00324 -0.00556
O8 0.00103 0.00123 -0.00533
O9 0.00045 -0.00234 -0.00018
O10 0.00034 0.00227 -0.00181
O11 -0.00351 -0.00269 -0.00086
O12 -0.00381 -0.00912 0.00071
O13 -0.00016 0.00505 0.00047
O14 -0.00134 0.00146 0.00233
O15 -0.00549 -0.00224 0.01123
O16 -0.00079 -0.00009 0.00080
O17 0.00011 -0.00037 0.00062
O18 -0.00061 -0.00132 0.00393
O19 0.00194 -0.00023 0.00198
O20 -0.00012 0.00058 0.00214
O21 0.00041 0.00011 0.00887
O22 -0.00063 -0.00057 0.00210
O23 0.00085 0.00112 0.00416
O24 0.00008 -0.00157 0.00224
O25 -0.00087 0.00063 0.00197
O26 0.02252 -0.01204 -0.00427
O27 -0.00110 -0.00129 0.00104
O28 -0.00008 -0.00010 -0.00043
O29 -0.00531 -0.02653 0.04334
O30 0.00038 -0.00226 0.00187
O31 0.00117 -0.00075 0.00125
O32 0.00082 0.00288 0.00312
O33 -0.00006 -0.00074 0.00134
O34 -0.00082 0.00035 -0.00102
O35 0.00163 0.00022 0.00111
O36 -0.00140 -0.00517 0.00202
Se1 0.00471 0.00659 0.00697
Se2 -0.00174 0.00268 -0.00007
Se3 0.00032 0.00202 0.00089
Se4 -0.00116 0.00019 0.00560
Se5 -0.00029 0.00155 -0.00260
Se6 0.00231 0.00292 -0.01027
Se7 0.00071 -0.00061 0.00116
Se8 0.00175 -0.00654 0.00046
Se9 -0.00109 0.00308 -0.00176
Se10 0.00066 0.00169 -0.00247
Se11 -0.03000 -0.23614 0.15955
Se12 0.00159 -0.00039 -0.00325
Sr1 0.00088 -0.00049 0.00265
Sr2 0.00087 -0.00169 0.00624
Sr3 0.00037 -0.00792 0.00392
Sr4 0.00741 -0.00626 0.00450
Ba1 0.00037 -0.00115 -0.00120
Ba2 0.00212 0.00142 -0.00217
Ba3 0.00239 0.00179 0.00292
Ba4 0.00349 0.00364 -0.00764
Ba5 -0.00197 0.00725 0.00155
Ba6 -0.00696 0.00081 -0.00711
Pb1 -0.00173 0.00211 -0.00492
Pb2 -0.00046 -0.00090 -0.00362

O4 moved by 0.00066 0.00457 -0.01427; energy -160025.060935
O1 0.00136 -0.00195 0.00204
O2 0.00005 0.00068 -0.00014
O3 -0.00236 0.00261 0.00318
O4 -0.00235 -0.26907 0.21166
O5 -0.00017 0.00027 0.00237
O6 -0.00124 0.00145 0.00073
O7 0.00110 0.00241 0.00560
O8 -0.00109 -0.00091 0.00522
O9 -0.00095 0.00307 0.00032
O10 -0.00039 0.00019 0.00248
O11 0.00425 0.00259 0.00041
O12 0.00325 0.00955 -0.00213
O13 0.00109 -0.00586 -0.00029
O14 0.00269 -0.00123 -0.00223
O15 0.00413 0.00556 -0.01180
O16 -0.00056 -0.00082 0.00032
O17 -0.00009 -0.00135 -0.00413
O18 -0.00134 0.00194 -0.00336
O19 -0.00245 -0.00118 -0.00335
O20 0.00040 -0.00025 -0.00058
O21 -0.00088 0.00076 -0.00722
O22 -0.00043 0.00047 -0.00226
O23 -0.00047 0.00012 -0.00481
O24 0.00024 0.00212 -0.00344
O25 0.00003 -0.00072 -0.00049
O26 -0.02172 0.01219 0.00466
O27 -0.00111 0.00014 0.00015
O28 0.00082 -0.00076 -0.00068
O29 0.00529 0.02542 -0.04114
O30 -0.00184 0.00110 -0.00011
O31 0.00074 0.00030 -0.00220
O32 -0.00135 -0.00186 -0.00079
O33 -0.00017 0.00107 0.00245
O34 0.00023 -0.00191 0.00171
O35 -0.00022 0.00024 0.00078
O36 0.00103 0.00515 -0.00099
Se1 -0.00570 -0.00761 -0.00467
Se2 0.00191 -0.00360 -0.00182
Se3 -0.00071 0.00004 -0.00136
Se4 -0.00187 0.00255 -0.00752
Se5 0.00035 -0.00103 0.00543
Se6 0.00104 -0.00709 0.00887
Se7 -0.00227 0.00175 0.00474
Se8 -0.00234 0.00424 -0.00176
Se9 -0.00040 -0.00205 0.00237
Se10 0.00245 -0.00114 -0.00221
Se11 0.02802 0.21871 -0.15328
Se12 0.00055 0.00028 0.00133
Sr1 -0.00067 0.00036 -0.00359
Sr2 -0.00151 0.00212 -0.00649
Sr3 -0.00097 0.00883 -0.00460
Sr4 -0.00738 0.00695 -0.00466
Ba1 0.00087 0.00056 0.00222
Ba2 0.00034 -0.00166 0.00254
Ba3 -0.00116 -0.00156 -0.00334
Ba4 -0.00454 -0.00441 0.00796
Ba5 0.00092 -0.00671 -0.00337
Ba6 0.00790 0.00032 0.00662
Pb1 0.00023 -0.00212 0.00294
Pb2 -0.00058 0.00077 0.00171

O5 moved by 0.01500 0.00000 0.00000; energy -160025.062458
O1 -0.00050 -0.00015 0.00002
O2 -0.00299 -0.02327 -0.03992
O3 0.00092 0.00002 0.00015
O4 0.00127 -0.00113 -0.00033
O5 -0.08258 0.01259 0.02700
O6 0.00199 -0.00210 0.00034
O7 -0.00017 0.00067 -0.00008
O8 0.00209 0.00581 0.00356
O9 0.00062 0.00043 -0.00077
O10 0.00441 0.00235 0.00012
O11 -0.00036 -0.00043 -0.00024
O12 -0.00103 0.00145 -0.00075
O13 0.00859 0.00031 -0.00002
O14 0.00152 0.00009 0.00049
O15 -0.00088 0.00061 0.00044
O16 -0.01184 -0.00593 -0.00972
O17 0.00138 -0.00138 -0.00247
O18 -0.00089 0.00070 0.00045
O19 -0.00061 -0.00107 -0.00078
O20 0.00073 0.00160 0.00343
O21 -0.00022 0.00058 0.00141
O22 -0.00118 0.00019 0.00012
O23 0.00029 0.00079 -0.00019
O24 0.00004 0.00007 -0.00070
O25 -0.00090 0.00012 0.00212
O26 0.00602 -0.00387 -0.00415
O27 -0.00158 -0.00109 0.00130
O28 0.00051 -0.00040 -0.00053
O29 0.00129 -0.00041 -0.00087
O30 -0.00265 -0.00052 0.00011
O31 0.00102 -0.00043 -0.00036
O32 -0.00070 0.00051 0.00142
O33 -0.00210 -0.00094 0.00557
O34 -0.00059 -0.00015 0.00193
O35 0.00322 0.00053 -0.00080
O36 0.00273 -0.00189 0.00333
Se1 -0.00007 -0.00138 0.00111
Se2 -0.00239 -0.00002 -0.00027
Se3 0.05950 0.01719 0.02685
Se4 0.00010 -0.00026 -0.00366
Se5 0.00033 0.00052 0.00159
Se6 0.00187 -0.00173 -0.00149
Se7 -0.00110 0.00071 0.00321
Se8 -0.00360 -0.00481 -0.00441
Se9 -0.00213 0.00291 -0.00030
Se10 0.00342 -0.00044 -0.00458
Se11 -0.00496 0.00159 -0.00009
Se12 0.00294 -0.00046 -0.00219
Sr1 0.00081 0.00029 -0.00054
Sr2 -0.00140 0.00011 0.00095
Sr3 -0.00098 0.00017 -0.00055
Sr4 0.00617 -0.00269 0.00064
Ba1 -0.00141 -0.00188 0.00181
Ba2 0.00178 0.00280 0.00047
Ba3 0.00775 -0.00106 -0.00030
Ba4 -0.00129 -0.00068 -0.00050
Ba5 0.00873 0.00524 -0.00498
Ba6 0.00163 0.00070 -0.00011
Pb1 -0.00302 -0.00205 -0.00183
Pb2 0.00049 0.00096 -0.00148

O5 moved by -0.01500 0.00000 0.00000; energy -160025.062463
O1 0.00325 -0.00134 0.00017
O2 0.00337 0.02255 0.03843
O3 -0.00061 -0.00046 0.00012
O4 -0.00068 -0.00020 -0.00046
O5 0.08165 -0.01285 -0.02995
O6 -0.00188 0.00197 0.00017
O7 0.00059 -0.00148 0.00003
O8 -0.00225 -0.00542 -0.00365
O9 -0.00110 0.00026 0.00084
O10 -0.00448 0.00011 0.00048
O11 0.00107 0.00031 -0.00026
O12 0.00043 -0.00114 -0.00068
O13 -0.00774 -0.00109 0.00013
O14 -0.00017 0.00013 -0.00036
O15 -0.00055 0.00272 -0.00085
O16 0.01035 0.00482 0.01116
O17 -0.00135 -0.00034 -0.00101
O18 -0.00105 -0.00010 0.00011
O19 0.00014 -0.00035 -0.00060
O20 -0.00039 -0.00133 -0.00197
O21 -0.00026 0.00029 0.00028
O22 0.00012 -0.00030 -0.00026
O23 0.00009 0.00047 -0.00043
O24 0.00027 0.00045 -0.00048
O25 0.00006 -0.00019 -0.00060
O26 -0.00536 0.00413 0.00482
O27 -0.00064 -0.00009 -0.00007
O28 0.00022 -0.00047 -0.00055
O29 -0.00105 0.00055 0.00147
O30 0.00119 -0.00064 0.00169
O31 0.00091 -0.00002 -0.00051
O32 0.00018 0.00054 0.00098
O33 0.00185 0.00125 -0.00172
O34 -0.00002 -0.00142 -0.00120
O35 -0.00181 -0.00008 0.00274
O36 -0.00308 0.00180 -0.00218
Se1 -0.00085 0.00045 0.00132
Se2 0.00253 -0.00089 -0.00153
Se3 -0.05981 -0.01413 -0.02502
Se4 -0.00304 0.00301 0.00167
Se5 -0.00025 0.00006 0.00121
Se6 0.00147 -0.00240 0.00007
Se7 -0.00048 0.00044 0.00264
Se8 0.00291 0.00256 0.00326
Se9 0.00065 -0.00182 0.00082
Se10 -0.00030 0.00102 -0.00018
Se11 0.00398 -0.00104 -0.00105
Se12 -0.00077 0.00033 0.00020
Sr1 -0.00059 -0.00044 -0.00042
Sr2 0.00151 0.00013 -0.00032
Sr3 0.00044 0.00060 -0.00039
Sr4 -0.00615 0.00340 -0.00061
Ba1 0.00274 0.00130 -0.00081
Ba2 0.00071 -0.00306 -0.00007
Ba3 -0.00536 0.00115 0.00025
Ba4 0.00019 -0.00013 0.00078
Ba5 -0.01000 -0.00496 0.00350
Ba6 -0.00064 0.00044 -0.00049
Pb1 0.00146 0.00204 -0.00013
Pb2 -0.00164 -0.00109 -0.00054

O5 moved by -0.00213 0.01485 -0.00001; energy -160025.062077
O1 0.00158 0.00091 0.00250
O2 -0.01720 0.00500 0.01867
O3 0.00032 0.00170 -0.00034
O4 -0.00073 0.00087 -0.00041
O5 0.02435 -0.13137 -0.11387
O6 -0.00108 0.00070 -0.00038
O7 -0.00015 0.00075 -0.00012
O8 0.00572 0.00440 0.00469
O9 -0.00028 0.00113 -0.00068
O10 -0.00026 -0.00171 0.00068
O11 -0.00306 0.00650 -0.00035
O12 0.00109 0.00634 -0.00163
O13 -0.00239 -0.00230 -0.00117
O14 0.00024 0.00086 0.00138
O15 -0.00183 0.00388 -0.00297
O16 -0.00459 -0.02559 -0.02845
O17 -0.00037 0.00008 0.00061
O18 -0.00195 0.00203 0.00016
O19 0.00088 0.00076 -0.00409
O20 0.00121 -0.00254 -0.00141
O21 -0.00015 0.00040 0.00043
O22 -0.00044 0.00104 0.00123
O23 0.00041 -0.00016 -0.00092
O24 0.00006 0.00063 -0.00074
O25 0.00009 -0.00018 0.00248
O26 -0.00796 0.00102 0.00578
O27 -0.00083 -0.00081 0.00011
O28 0.00032 -0.00023 0.00022
O29 -0.00082 0.00127 0.00278
O30 -0.00036 -0.00160 0.00050
O31 0.00036 -0.00070 -0.00056
O32 -0.00018 0.00162 0.00308
O33 -0.00079 -0.00043 -0.00127
O34 0.00033 -0.00259 0.00229
O35 0.00150 0.00085 -0.00009
O36 0.00022 -0.00073 -0.00003
Se1 0.00302 -0.00583 0.00329
Se2 0.00091 -0.00178 -0.00007
Se3 0.00040 0.11711 0.12503
Se4 -0.00177 0.00081 -0.00571
Se5 -0.00006 0.00116 0.00411
Se6 0.00215 -0.00483 0.00097
Se7 -0.00050 -0.00027 0.00054
Se8 0.00055 0.00566 0.00296
Se9 -0.00140 0.00065 0.00060
Se10 0.00080 0.00171 -0.00116
Se11 0.00342 -0.00114 -0.00165
Se12 0.00132 -0.00090 -0.00443
Sr1 0.00050 -0.00199 -0.00095
Sr2 -0.00050 -0.00156 0.00161
Sr3 -0.00072 -0.00128 -0.00154
Sr4 -0.00158 0.00560 0.00076
Ba1 0.00258 0.00288 -0.00141
Ba2 0.00230 -0.00624 0.00034
Ba3 -0.00541 0.00808 0.00016
Ba4 -0.00052 0.00017 -0.00066
Ba5 0.00398 0.01082 -0.00607
Ba6 0.00058 0.00021 -0.00294
Pb1 -0.00325 -0.00243 -0.00165
Pb2 -0.00007 0.00159 -0.00025

O5 moved by 0.00213 -0.01485 0.00001; energy -160025.062093
O1 0.00122 -0.00239 -0.00227
O2 0.01748 -0.00518 -0.02000
O3 0.00000 -0.00211 0.00061
O4 0.00128 -0.00223 -0.00037
O5 -0.02407 0.12869 0.11708
O6 0.00117 -0.00077 0.00089
O7 0.00056 -0.00151 0.00012
O8 -0.00578 -0.00405 -0.00477
O9 -0.00021 -0.00042 0.00077
O10 0.00021 0.00416 -0.00001
O11 0.00372 -0.00648 -0.00014
O12 -0.00174 -0.00610 0.00019
O13 0.00330 0.00149 0.00133
O14 0.00111 -0.00064 -0.00125
O15 0.00036 -0.00055 0.00253
O16 0.00339 0.02474 0.02955
O17 0.00040 -0.00179 -0.00409
O18 -0.00001 -0.00142 0.00040
O19 -0.00133 -0.00216 0.00265
O20 -0.00092 0.00287 0.00294
O21 -0.00033 0.00046 0.00124
O22 -0.00063 -0.00115 -0.00136
O23 -0.00001 0.00140 0.00029
O24 0.00026 -0.00009 -0.00045
O25 -0.00093 0.00011 -0.00098
O26 0.00855 -0.00083 -0.00511
O27 -0.00138 -0.00036 0.00110
O28 0.00041 -0.00063 -0.00131
O29 0.00104 -0.00114 -0.00217
O30 -0.00110 0.00043 0.00128
O31 0.00157 0.00025 -0.00036
O32 -0.00033 -0.00058 -0.00069
O33 0.00057 0.00077 0.00507
O34 -0.00091 0.00097 -0.00156
O35 -0.00009 -0.00036 0.00200
O36 -0.00062 0.00068 0.00107
Se1 -0.00388 0.00487 -0.00092
Se2 -0.00074 0.00082 -0.00174
Se3 -0.00080 -0.11454 -0.12864
Se4 -0.00121 0.00198 0.00370
Se5 0.00011 -0.00060 -0.00125
Se6 0.00120 0.00068 -0.00236
Se7 -0.00107 0.00142 0.00531
Se8 -0.00113 -0.00794 -0.00425
Se9 -0.00010 0.00039 -0.00002
Se10 0.00232 -0.00113 -0.00354
Se11 -0.00435 0.00173 0.00052
Se12 0.00084 0.00078 0.00245
Sr1 -0.00029 0.00181 -0.00002
Sr2 0.00059 0.00182 -0.00099
Sr3 0.00018 0.00204 0.00060
Sr4 0.00121 -0.00333 -0.00076
Ba1 -0.00128 -0.00346 0.00239
Ba2 0.00017 0.00595 0.00006
Ba3 0.00674 -0.00771 -0.00048
Ba4 -0.00058 -0.00096 0.00096
Ba5 -0.00522 -0.01030 0.00447
Ba6 0.00040 0.00094 0.00234
Pb1 0.00174 0.00241 -0.00033
Pb2 -0.00103 -0.00173 -0.00172

O5 moved by -0.00066 -0.00457 0.01427; energy -160025.060842
O1 0.00053 0.00046 0.00036
O2 -0.02244 0.01094 -0.00377
O3 -0.00003 -0.00014 -0.00028
O4 -0.00008 0.00183 -0.00193
O5 0.02650 -0.06354 -0.32941
O6 -0.00017 -0.00121 -0.00124
O7 0.00066 -0.00341 -0.00146
O8 0.00138 0.00308 -0.00168
O9 -0.00051 -0.00005 -0.00293
O10 -0.00035 0.00400 -0.00480
O11 0.00156 -0.00058 -0.00128
O12 0.00023 -0.00046 -0.00498
O13 0.00065 0.00015 -0.00220
O14 0.00003 0.00073 0.00140
O15 -0.00008 0.00088 -0.00087
O16 -0.00214 -0.01180 0.04835
O17 -0.00065 0.00048 0.00078
O18 -0.00076 0.00070 0.00024
O19 -0.00073 -0.00158 -0.00164
O20 0.00128 -0.00034 -0.00211
O21 0.00006 -0.00039 0.00164
O22 -0.00027 0.00124 0.00120
O23 -0.00087 -0.00076 0.00029
O24 -0.00063 -0.00163 0.00085
O25 -0.00001 0.00120 0.00322
O26 -0.00908 0.00673 0.00368
O27 -0.00218 -0.00467 0.00637
O28 0.00009 -0.00101 0.00107
O29 -0.00101 0.00177 0.00356
O30 -0.00074 -0.00076 0.00548
O31 0.00296 -0.00047 0.00410
O32 -0.00003 0.00184 0.00463
O33 0.00357 -0.00240 0.01265
O34 0.00118 0.00145 0.00251
O35 -0.00080 -0.00155 0.00709
O36 -0.00229 -0.00189 0.00403
Se1 -0.00151 0.00096 0.00336
Se2 0.00051 0.00069 0.00150
Se3 0.00525 0.07786 0.26695
Se4 -0.00184 -0.00212 -0.00179
Se5 0.00200 0.00494 -0.00007
Se6 0.00128 -0.00165 -0.00095
Se7 -0.00019 0.00020 0.00001
Se8 0.00032 -0.00533 0.00576
Se9 0.00055 0.00232 -0.00511
Se10 0.00191 0.00239 -0.01238
Se11 0.00414 -0.00361 -0.00052
Se12 0.00166 -0.00227 -0.00576
Sr1 -0.00020 0.00155 -0.00170
Sr2 0.00064 0.00037 0.00287
Sr3 -0.00058 0.00004 -0.00272
Sr4 0.00068 -0.00893 0.00886
Ba1 0.00715 0.00128 -0.00451
Ba2 0.00183 -0.00450 0.00235
Ba3 -0.00475 0.00042 0.00599
Ba4 -0.00049 -0.00033 -0.00277
Ba5 -0.00223 -0.00175 0.00304
Ba6 0.00046 -0.00143 -0.00455
Pb1 -0.00279 -0.00262 0.00072
Pb2 -0.00862 0.00270 -0.01153

O5 moved by 0.00066 0.00457 -0.01427; energy -160025.060764
O1 0.00225 -0.00196 -0.00019
O2 0.02277 -0.01128 0.00307
O3 0.00034 -0.00030 0.00055
O4 0.00066 -0.00318 0.00112
O5 -0.02706 0.07339 0.34920
O6 0.00027 0.00113 0.00176
O7 -0.00024 0.00258 0.00141
O8 -0.00156 -0.00280 0.00148
O9 0.00002 0.00074 0.00301
O10 0.00034 -0.00149 0.00543
O11 -0.00083 0.00043 0.00078
O12 -0.00085 0.00075 0.00355
O13 0.00035 -0.00093 0.00239
O14 0.00133 -0.00051 -0.00128
O15 -0.00137 0.00241 0.00050
O16 0.00086 0.01106 -0.04920
O17 0.00068 -0.00220 -0.00427
O18 -0.00118 -0.00010 0.00033
O19 0.00026 0.00018 0.00032
O20 -0.00098 0.00068 0.00374
O21 -0.00054 0.00128 0.00007
O22 -0.00080 -0.00138 -0.00134
O23 0.00127 0.00202 -0.00089
O24 0.00096 0.00219 -0.00203
O25 -0.00083 -0.00130 -0.00174
O26 0.00970 -0.00646 -0.00311
O27 -0.00003 0.00349 -0.00516
O28 0.00064 0.00014 -0.00216
O29 0.00124 -0.00164 -0.00299
O30 -0.00072 -0.00039 -0.00368
O31 -0.00107 0.00003 -0.00502
O32 -0.00048 -0.00081 -0.00226
O33 -0.00373 0.00268 -0.00874
O34 -0.00175 -0.00301 -0.00180
O35 0.00216 0.00199 -0.00517
O36 0.00187 0.00188 -0.00299
Se1 0.00058 -0.00187 -0.00092
Se2 -0.00034 -0.00163 -0.00331
Se3 -0.00471 -0.08552 -0.28630
Se4 -0.00114 0.00487 -0.00013
Se5 -0.00197 -0.00444 0.00283
Se6 0.00207 -0.00246 -0.00051
Se7 -0.00138 0.00096 0.00585
Se8 -0.00102 0.00295 -0.00710
Se9 -0.00201 -0.00130 0.00569
Se10 0.00121 -0.00185 0.00763
Se11 -0.00510 0.00418 -0.00056
Se12 0.00049 0.00219 0.00380
Sr1 0.00041 -0.00167 0.00077
Sr2 -0.00054 -0.00008 -0.00227
Sr3 0.00005 0.00076 0.00181
Sr4 -0.00073 0.00979 -0.00877
Ba1 -0.00594 -0.00185 0.00547
Ba2 0.00065 0.00425 -0.00197
Ba3 0.00601 -0.00020 -0.00631
Ba4 -0.00061 -0.00049 0.00307
Ba5 0.00064 0.00179 -0.00432
Ba6 0.00053 0.00256 0.00398
Pb1 0.00129 0.00261 -0.00271
Pb2 0.00769 -0.00284 0.00961

O6 moved by 0.01500 0.00000 0.00000; energy -160025.060031
O1 -0.00103 0.00035 0.00030
O2 0.00472 -0.00424 0.00360
O3 -0.00800 -0.03189 0.01261
O4 0.00193 -0.00340 0.00018
O5 0.00193 -0.00102 -0.00049
O6 -0.41146 0.12293 0.03009
O7 0.00753 -0.00157 -0.00059
O8 -0.00093 -0.00356 -0.00001
O9 -0.00248 -0.01319 -0.03290
O10 -0.00015 0.00565 -0.00107
O11 0.01353 0.00548 0.00191
O12 0.00592 -0.00011 -0.00010
O13 -0.00133 -0.00129 0.00045
O14 -0.00074 0.00023 -0.00010
O15 0.00031 0.00158 -0.00013
O16 0.00027 -0.00228 0.00154
O17 -0.00195 -0.00069 -0.00165
O18 0.00309 -0.00116 -0.00134
O19 -0.00197 -0.00038 -0.00146
O20 0.00019 0.00080 -0.00034
O21 0.00062 -0.00003 -0.00013
O22 0.00179 -0.00054 0.00049
O23 -0.00082 0.00016 -0.00125
O24 -0.00091 0.00143 -0.00011
O25 0.00197 0.00023 0.00031
O26 0.00112 -0.00030 0.00056
O27 -0.00056 0.00009 -0.00177
O28 -0.00142 0.00062 -0.00096
O29 0.00046 -0.00060 0.00074
O30 0.00329 -0.00228 -0.00031
O31 0.00028 -0.00022 -0.00020
O32 0.00248 0.00182 -0.00106
O33 0.00613 -0.00703 -0.00961
O34 -0.00161 -0.00414 0.00029
O35 -0.00075 0.00214 0.00411
O36 -0.00186 0.00079 0.00011
Se1 -0.01337 0.00302 0.00324
Se2 0.40335 -0.08000 -0.00903
Se3 -0.00537 0.00392 -0.00088
Se4 0.00265 0.00636 -0.00188
Se5 0.00070 0.00004 0.00240
Se6 -0.00151 -0.00117 -0.00050
Se7 0.00045 -0.00039 0.00281
Se8 0.00043 -0.00250 0.00080
Se9 0.00405 -0.00102 0.00094
Se10 -0.00010 0.00208 0.00437
Se11 -0.00069 0.00262 -0.00168
Se12 -0.00070 0.00106 0.00007
Sr1 0.00089 -0.00665 0.00469
Sr2 -0.00100 0.00805 0.00353
Sr3 -0.00466 0.00163 -0.00639
Sr4 -0.00031 -0.00013 0.00023
Ba1 0.00237 0.00013 0.00045
Ba2 0.00518 -0.00336 -0.00705
Ba3 0.00434 0.01053 -0.00026
Ba4 0.00015 0.00050 0.00073
Ba5 -0.00743 -0.00373 -0.00341
Ba6 0.00006 0.00081 -0.00075
Pb1 -0.00667 -0.00564 0.00685
Pb2 -0.00242 -0.00049 -0.00100

O6 moved by -0.01500 0.00000 0.00000; energy -160025.060187
O1 0.00381 -0.00186 -0.00010
O2 -0.00447 0.00404 -0.00448
O3 0.00800 0.03090 -0.01205
O4 -0.00135 0.00200 -0.00095
O5 -0.00194 0.00070 0.00033
O6 0.38001 -0.11006 -0.02705
O7 -0.00704 0.00076 0.00061
O8 0.00079 0.00381 -0.00013
O9 0.00187 0.01367 0.03240
O10 0.00004 -0.00323 0.00177
O11 -0.01284 -0.00569 -0.00243
O12 -0.00652 0.00040 -0.00134
O13 0.00227 0.00047 -0.00027
O14 0.00209 -0.00002 0.00021
O15 -0.00176 0.00172 -0.00027
O16 -0.00162 0.00138 -0.00043
O17 0.00197 -0.00101 -0.00186
O18 -0.00500 0.00174 0.00189
O19 0.00150 -0.00103 0.00008
O20 0.00009 -0.00046 0.00191
O21 -0.00111 0.00089 0.00180
O22 -0.00285 0.00041 -0.00062
O23 0.00122 0.00109 0.00062
O24 0.00122 -0.00090 -0.00108
O25 -0.00281 -0.00029 0.00118
O26 -0.00044 0.00050 0.00004
O27 -0.00165 -0.00125 0.00297
O28 0.00216 -0.00146 -0.00014
O29 -0.00023 0.00071 -0.00017
O30 -0.00475 0.00113 0.00210
O31 0.00159 -0.00026 -0.00081
O32 -0.00300 -0.00079 0.00345
O33 -0.00637 0.00745 0.01349
O34 0.00100 0.00249 0.00041
O35 0.00208 -0.00164 -0.00219
O36 0.00143 -0.00086 0.00089
Se1 0.01236 -0.00386 -0.00082
Se2 -0.37068 0.06723 0.00468
Se3 0.00497 -0.00187 0.00044
Se4 -0.00558 -0.00350 -0.00009
Se5 -0.00066 0.00050 0.00041
Se6 0.00484 -0.00294 -0.00090
Se7 -0.00202 0.00153 0.00307
Se8 -0.00102 0.00021 -0.00213
Se9 -0.00540 0.00205 -0.00025
Se10 0.00319 -0.00149 -0.00902
Se11 -0.00025 -0.00200 0.00056
Se12 0.00285 -0.00116 -0.00204
Sr1 -0.00096 0.00625 -0.00533
Sr2 0.00110 -0.00772 -0.00291
Sr3 0.00413 -0.00085 0.00542
Sr4 0.00028 0.00084 -0.00026
Ba1 -0.00114 -0.00073 0.00056
Ba2 -0.00280 0.00307 0.00730
Ba3 -0.00322 -0.01016 -0.00015
Ba4 -0.00125 -0.00127 -0.00040
Ba5 0.00641 0.00419 0.00155
Ba6 0.00092 0.00035 0.00019
Pb1 0.00516 0.00558 -0.00876
Pb2 0.00141 0.00033 -0.00090

O6 moved by -0.00213 0.01485 -0.00001; energy -160025.061888
O1 0.00066 0.00156 -0.00014
O2 -0.00446 0.00081 -0.00497
O3 -0.04050 0.01848 -0.01020
O4 -0.00066 0.00337 -0.00090
O5 -0.00233 0.00040 -0.00120
O6 0.16816 -0.13577 -0.01094
O7 -0.00035 -0.00218 -0.00021
O8 -0.00053 0.00686 0.00108
O9 -0.01801 -0.00157 0.01552
O10 0.00348 0.00216 -0.00148
O11 0.00423 -0.00001 0.00042
O12 -0.00175 -0.00262 -0.00080
O13 0.00174 0.00157 -0.00137
O14 0.00120 0.00060 0.00002
O15 -0.00084 0.00285 -0.00021
O16 -0.00114 0.00131 -0.00059
O17 0.00040 -0.00161 -0.00193
O18 -0.00297 0.00119 0.00145
O19 0.00034 0.00067 0.00106
O20 0.00043 -0.00073 -0.00070
O21 -0.00039 0.00126 0.00196
O22 -0.00067 -0.00056 0.00049
O23 -0.00022 0.00153 0.00038
O24 0.00027 0.00063 -0.00014
O25 -0.00083 -0.00154 0.00062
O26 -0.00017 0.00153 0.00035
O27 -0.00140 -0.00267 0.00162
O28 0.00054 -0.00089 -0.00165
O29 0.00018 0.00140 0.00054
O30 -0.00254 0.00062 0.00217
O31 0.00158 0.00009 0.00121
O32 -0.00032 0.00080 -0.00030
O33 -0.00524 0.00167 0.01033
O34 -0.00031 0.00306 0.00147
O35 0.00264 -0.00212 0.00046
O36 0.00153 -0.00103 0.00443
Se1 0.00037 0.00339 0.00111
Se2 -0.11212 0.08857 0.00062
Se3 0.00320 -0.00036 0.00154
Se4 -0.00144 -0.00512 -0.00160
Se5 0.00040 -0.00085 0.00001
Se6 0.00287 -0.00338 -0.00129
Se7 -0.00122 0.00001 0.00337
Se8 -0.00107 -0.00302 0.00178
Se9 -0.00367 0.00493 -0.00326
Se10 0.00244 0.00006 -0.00765
Se11 -0.00061 -0.00362 0.00014
Se12 0.00166 0.00140 -0.00001
Sr1 -0.00010 0.00774 -0.00192
Sr2 0.00101 -0.00614 -0.00252
Sr3 0.00258 0.00039 0.00412
Sr4 0.00015 -0.00249 -0.00035
Ba1 0.00031 -0.00013 0.00175
Ba2 0.00084 0.00702 0.00412
Ba3 0.00140 0.00642 0.00010
Ba4 -0.00068 -0.00199 -0.00122
Ba5 0.00007 0.00152 -0.00085
Ba6 0.00068 -0.00072 -0.00064
Pb1 0.00174 0.00495 -0.00424
Pb2 -0.00061 0.00031 -0.00096

O6 moved by 0.00213 -0.01485 0.00001; energy -160025.061890
O1 0.00209 -0.00303 0.00034
O2 0.00459 -0.00102 0.00402
O3 0.04210 -0.01955 0.01086
O4 0.00125 -0.00470 0.00010
O5 0.00225 -0.00073 0.00102
O6 -0.17439 0.13476 0.01137
O7 0.00074 0.00141 0.00018
O8 0.00037 -0.00642 -0.00118
O9 0.01779 0.00249 -0.01541
O10 -0.00346 0.00030 0.00212
O11 -0.00353 -0.00007 -0.00092
O12 0.00109 0.00288 -0.00059
O13 -0.00075 -0.00234 0.00151
O14 0.00015 -0.00038 0.00011
O15 -0.00061 0.00049 -0.00019
O16 -0.00022 -0.00219 0.00168
O17 -0.00037 -0.00013 -0.00156
O18 0.00100 -0.00059 -0.00086
O19 -0.00080 -0.00205 -0.00243
O20 -0.00014 0.00105 0.00223
O21 -0.00009 -0.00037 -0.00025
O22 -0.00040 0.00042 -0.00061
O23 0.00061 -0.00026 -0.00100
O24 0.00004 -0.00007 -0.00104
O25 -0.00001 0.00145 0.00087
O26 0.00087 -0.00133 0.00025
O27 -0.00082 0.00150 -0.00041
O28 0.00019 0.00003 0.00054
O29 0.00006 -0.00127 0.00004
O30 0.00105 -0.00177 -0.00039
O31 0.00031 -0.00056 -0.00215
O32 -0.00019 0.00024 0.00266
O33 0.00492 -0.00134 -0.00641
O34 -0.00030 -0.00462 -0.00072
O35 -0.00123 0.00257 0.00141
O36 -0.00188 0.00096 -0.00329
Se1 -0.00126 -0.00434 0.00127
Se2 0.11735 -0.08966 -0.00297
Se3 -0.00354 0.00241 -0.00196
Se4 -0.00150 0.00783 -0.00042
Se5 -0.00036 0.00135 0.00279
Se6 0.00048 -0.00077 -0.00014
Se7 -0.00036 0.00114 0.00249
Se8 0.00045 0.00069 -0.00304
Se9 0.00219 -0.00380 0.00379
Se10 0.00069 0.00050 0.00291
Se11 -0.00036 0.00417 -0.00126
Se12 0.00050 -0.00148 -0.00194
Sr1 0.00016 -0.00791 0.00113
Sr2 -0.00092 0.00631 0.00314
Sr3 -0.00311 0.00036 -0.00501
Sr4 -0.00015 0.00314 0.00032
Ba1 0.00092 -0.00047 -0.00071
Ba2 0.00160 -0.00712 -0.00370
Ba3 -0.00025 -0.00496 -0.00047
Ba4 -0.00042 0.00118 0.00150
Ba5 -0.00108 -0.00089 -0.00095
Ba6 0.00031 0.00186 0.00006
Pb1 -0.00321 -0.00487 0.00220
Pb2 -0.00042 -0.00047 -0.00094

O6 moved by -0.00066 -0.00457 0.01427; energy -160025.062456
O1 0.00218 -0.00308 -0.00008
O2 0.00474 -0.00417 0.00155
O3 0.02819 -0.01118 -0.00430
O4 0.00097 -0.00198 -0.00083
O5 0.00060 -0.00086 -0.00138
O6 0.01066 0.02481 -0.07880
O7 -0.00063 -0.00066 -0.00266
O8 0.00011 -0.00157 -0.00132
O9 -0.03144 0.01072 0.00058
O10 -0.00252 -0.00069 0.00027
O11 -0.00038 0.00008 -0.00358
O12 0.00093 0.00170 -0.00270
O13 0.00061 -0.00078 0.00024
O14 0.00095 -0.00010 0.00138
O15 -0.00060 0.00213 -0.00038
O16 -0.00001 -0.00218 0.00194
O17 -0.00060 -0.00120 0.00221
O18 -0.00220 0.00143 0.00132
O19 -0.00046 0.00108 -0.00037
O20 0.00013 -0.00028 0.00221
O21 -0.00017 0.00143 0.00238
O22 0.00050 -0.00256 0.00350
O23 -0.00061 0.00109 0.00021
O24 -0.00043 0.00168 0.00099
O25 -0.00057 -0.00064 0.00219
O26 0.00069 -0.00017 0.00003
O27 -0.00169 -0.00015 0.00224
O28 0.00070 -0.00337 0.00277
O29 0.00020 -0.00031 0.00031
O30 -0.00224 0.00017 0.00168
O31 0.00358 0.00227 0.00409
O32 -0.00198 -0.00071 0.00591
O33 -0.00336 0.00469 0.00446
O34 -0.00011 -0.00172 0.00001
O35 0.00349 0.00054 0.00032
O36 0.00099 0.00251 -0.00072
Se1 -0.00086 -0.00190 0.00522
Se2 -0.00188 -0.02055 0.05283
Se3 -0.00337 0.00378 0.00029
Se4 -0.00237 0.00421 -0.00041
Se5 0.00058 -0.00121 0.00046
Se6 0.00225 -0.00341 -0.00135
Se7 -0.00079 0.00259 -0.00154
Se8 -0.00066 0.00025 -0.00224
Se9 -0.00745 -0.00219 0.00166
Se10 0.00277 -0.00121 -0.00484
Se11 -0.00063 0.00110 -0.00052
Se12 0.00157 0.00162 -0.00550
Sr1 -0.00023 -0.00257 0.00615
Sr2 0.00019 -0.00092 0.00305
Sr3 -0.00172 0.00134 -0.00292
Sr4 -0.00006 0.00100 0.00138
Ba1 0.00126 0.00091 -0.00248
Ba2 0.00139 0.00025 0.00923
Ba3 0.00020 -0.00183 0.00555
Ba4 -0.00034 -0.00168 -0.00122
Ba5 -0.00035 -0.00047 0.00113
Ba6 0.00048 0.00059 -0.00156
Pb1 0.00140 0.00192 -0.00437
Pb2 -0.00158 0.00044 -0.00366

O6 moved by 0.00066 0.00457 -0.01427; energy -160025.062450
O1 0.00062 0.00157 0.00026
O2 -0.00460 0.00400 -0.00243
O3 -0.02749 0.01059 0.00429
O4 -0.00040 0.00065 0.00004
O5 -0.00064 0.00054 0.00124
O6 -0.00752 -0.02437 0.07928
O7 0.00096 -0.00011 0.00261
O8 -0.00024 0.00191 0.00120
O9 0.03141 -0.01038 -0.00041
O10 0.00253 0.00317 0.00040
O11 0.00108 -0.00019 0.00309
O12 -0.00160 -0.00143 0.00132
O13 0.00033 0.00000 -0.00006
O14 0.00043 0.00031 -0.00127
O15 -0.00085 0.00119 -0.00001
O16 -0.00135 0.00128 -0.00082
O17 0.00065 -0.00053 -0.00572
O18 0.00022 -0.00083 -0.00074
O19 0.00001 -0.00248 -0.00097
O20 0.00015 0.00061 -0.00065
O21 -0.00032 -0.00055 -0.00068
O22 -0.00159 0.00245 -0.00366
O23 0.00101 0.00018 -0.00082
O24 0.00076 -0.00115 -0.00218
O25 -0.00029 0.00055 -0.00069
O26 -0.00001 0.00038 0.00057
O27 -0.00054 -0.00098 -0.00103
O28 0.00005 0.00249 -0.00386
O29 0.00003 0.00043 0.00025
O30 0.00076 -0.00132 0.00009
O31 -0.00162 -0.00266 -0.00495
O32 0.00142 0.00171 -0.00350
O33 0.00308 -0.00431 -0.00064
O34 -0.00048 0.00015 0.00070
O35 -0.00204 -0.00009 0.00151
O36 -0.00135 -0.00252 0.00174
Se1 0.00003 0.00097 -0.00285
Se2 -0.00090 0.02025 -0.05451
Se3 0.00302 -0.00172 -0.00076
Se4 -0.00063 -0.00148 -0.00155
Se5 -0.00054 0.00174 0.00233
Se6 0.00112 -0.00072 -0.00008
Se7 -0.00080 -0.00142 0.00741
Se8 0.00008 -0.00257 0.00094
Se9 0.00585 0.00320 -0.00096
Se10 0.00037 0.00174 0.00015
Se11 -0.00031 -0.00054 -0.00058
Se12 0.00060 -0.00174 0.00353
Sr1 -0.00016 0.00196 -0.00642
Sr2 -0.00008 0.00111 -0.00248
Sr3 0.00122 -0.00057 0.00208
Sr4 0.00004 -0.00033 -0.00143
Ba1 -0.00002 -0.00151 0.00349
Ba2 0.00072 -0.00073 -0.00957
Ba3 0.00103 0.00206 -0.00594
Ba4 -0.00075 0.00085 0.00153
Ba5 -0.00065 0.00108 -0.00290
Ba6 0.00051 0.00057 0.00101
Pb1 -0.00287 -0.00185 0.00231
Pb2 0.00053 -0.00060 0.00174

O7 moved by 0.01500 0.00000 0.00000; energy -160025.062402
O1 0.00373 -0.00309 0.00014
O2 0.00001 0.00018 -0.00027
O3 0.00602 -0.00010 0.00199
O4 -0.00044 0.00187 -0.00057
O5 -0.00039 -0.00058 0.00024
O6 0.00730 0.00045 -0.00011
O7 -0.09022 0.00953 0.03371
O8 0.00084 0.00018 -0.00062
O9 0.00042 0.00111 0.00276
O10 -0.00008 0.00034 0.00101
O11 0.00068 -0.02319 -0.04443
O12 -0.01106 -0.00441 -0.01173
O13 0.00080 -0.00022 0.00029
O14 0.00318 0.00047 -0.00166
O15 -0.00187 0.00212 0.00025
O16 -0.00093 -0.00044 0.00046
O17 0.00021 -0.00104 -0.00174
O18 -0.00150 0.00037 0.00218
O19 0.00089 -0.00131 -0.00212
O20 0.00015 0.00027 0.00133
O21 -0.00068 0.00038 0.00117
O22 -0.00112 -0.00075 0.00086
O23 0.00109 0.00057 -0.00024
O24 0.00036 0.00039 -0.00075
O25 -0.00241 0.00022 0.00004
O26 -0.00052 -0.00050 0.00025
O27 -0.00128 0.00016 0.00223
O28 0.00276 -0.00198 0.00188
O29 -0.00032 0.00107 -0.00018
O30 -0.00279 -0.00005 0.00068
O31 0.00204 -0.00089 -0.00193
O32 -0.00203 -0.00085 0.00666
O33 0.00202 0.00640 0.00522
O34 0.00043 -0.00078 0.00049
O35 0.00639 -0.00432 -0.00393
O36 0.00070 -0.00066 0.00055
Se1 0.06183 0.01404 0.02581
Se2 -0.00459 -0.00024 -0.00594
Se3 0.00009 0.00096 -0.00049
Se4 -0.00430 0.00164 -0.00048
Se5 -0.00025 0.00040 0.00213
Se6 0.00396 -0.00237 -0.00220
Se7 -0.00234 0.00271 0.00241
Se8 -0.00029 -0.00090 -0.00131
Se9 -0.00515 0.00213 0.00075
Se10 0.00333 -0.00143 -0.00492
Se11 0.00007 -0.00089 -0.00005
Se12 0.00322 -0.00094 -0.00350
Sr1 0.00759 -0.00039 -0.00155
Sr2 -0.00209 -0.00176 -0.00083
Sr3 0.01103 0.00539 -0.00381
Sr4 0.00054 0.00385 0.00014
Ba1 -0.00017 -0.00055 -0.00005
Ba2 -0.00085 -0.00181 0.00151
Ba3 -0.00079 0.00002 0.00030
Ba4 -0.00139 -0.00060 0.00018
Ba5 0.00559 -0.00238 -0.00010
Ba6 0.00124 0.00120 -0.00024
Pb1 0.00039 0.00108 -0.00146
Pb2 0.00097 -0.00002 -0.00040

O7 moved by -0.01500 0.00000 0.00000; energy -160025.062402
O1 -0.00096 0.00155 0.00004
O2 0.00017 -0.00041 -0.00059
O3 -0.00585 -0.00034 -0.00178
O4 0.00104 -0.00319 -0.00025
O5 0.00036 0.00024 -0.00041
O6 -0.00728 -0.00053 0.00057
O7 0.08951 -0.00998 -0.03673
O8 -0.00098 0.00014 0.00048
O9 -0.00086 -0.00046 -0.00274
O10 0.00005 0.00213 -0.00036
O11 0.00030 0.02254 0.04320
O12 0.01029 0.00446 0.01059
O13 0.00015 -0.00057 -0.00011
O14 -0.00182 -0.00028 0.00182
O15 0.00041 0.00122 -0.00063
O16 -0.00043 -0.00049 0.00068
O17 -0.00016 -0.00069 -0.00172
O18 -0.00045 0.00023 -0.00158
O19 -0.00136 -0.00008 0.00076
O20 0.00014 0.00005 0.00023
O21 0.00020 0.00051 0.00055
O22 0.00004 0.00060 -0.00097
O23 -0.00069 0.00069 -0.00037
O24 -0.00004 0.00015 -0.00043
O25 0.00157 -0.00030 0.00148
O26 0.00120 0.00069 0.00034
O27 -0.00094 -0.00129 -0.00102
O28 -0.00199 0.00107 -0.00289
O29 0.00056 -0.00097 0.00072
O30 0.00131 -0.00110 0.00109
O31 -0.00012 0.00047 0.00103
O32 0.00150 0.00186 -0.00425
O33 -0.00226 -0.00599 -0.00139
O34 -0.00102 -0.00083 0.00022
O35 -0.00503 0.00486 0.00591
O36 -0.00106 0.00065 0.00050
Se1 -0.06267 -0.01405 -0.02100
Se2 0.00470 -0.00068 0.00427
Se3 -0.00045 0.00117 0.00002
Se4 0.00133 0.00118 -0.00149
Se5 0.00030 0.00012 0.00066
Se6 -0.00059 -0.00178 0.00073
Se7 0.00077 -0.00150 0.00340
Se8 -0.00031 -0.00142 0.00001
Se9 0.00363 -0.00113 -0.00018
Se10 -0.00020 0.00196 0.00021
Se11 -0.00102 0.00145 -0.00103
Se12 -0.00107 0.00087 0.00149
Sr1 -0.00592 0.00010 0.00102
Sr2 0.00213 0.00200 0.00145
Sr3 -0.01188 -0.00498 0.00337
Sr4 -0.00054 -0.00321 -0.00016
Ba1 0.00141 -0.00005 0.00104
Ba2 0.00340 0.00159 -0.00115
Ba3 0.00205 0.00023 -0.00068
Ba4 0.00028 -0.00021 0.00011
Ba5 -0.00661 0.00294 -0.00163
Ba6 -0.00024 -0.00004 -0.00033
Pb1 -0.00199 -0.00103 -0.00060
Pb2 -0.00201 -0.00015 -0.00156

O7 moved by -0.00213 0.01485 -0.00001; energy -160025.062164
O1 -0.00021 0.00029 -0.00066
O2 0.00042 -0.00097 -0.00088
O3 0.00070 -0.00288 0.00030
O4 0.00246 0.00814 -0.00029
O5 0.00111 0.00118 -0.00282
O6 -0.00216 -0.00209 -0.00066
O7 0.02280 -0.11955 -0.09386
O8 -0.00018 0.00100 -0.00014
O9 0.00073 -0.00221 -0.00145
O10 -0.00100 0.00296 -0.00235
O11 -0.01561 0.00283 0.02094
O12 -0.00322 -0.02144 -0.03096
O13 -0.00013 0.00106 0.00014
O14 0.00153 0.00060 -0.00110
O15 -0.00079 0.00292 0.00159
O16 -0.00052 -0.00018 0.00045
O17 -0.00061 -0.00134 -0.00196
O18 -0.00033 -0.00014 0.00237
O19 -0.00102 0.00039 0.00168
O20 0.00016 0.00015 0.00061
O21 -0.00013 0.00155 0.00266
O22 -0.00019 -0.00010 -0.00090
O23 -0.00035 0.00143 0.00061
O24 0.00004 0.00044 0.00000
O25 0.00041 -0.00120 0.00043
O26 -0.00322 0.00676 0.00034
O27 -0.00061 -0.00239 0.00240
O28 0.00029 -0.00124 -0.00083
O29 -0.00019 0.00125 -0.00044
O30 -0.00046 0.00093 0.00336
O31 0.00033 0.00090 0.00175
O32 -0.00134 -0.00021 -0.00456
O33 0.00536 0.00447 0.00625
O34 -0.00012 0.00105 -0.00005
O35 -0.00565 0.00114 0.00586
O36 -0.00191 0.00109 0.00122
Se1 -0.00167 0.09812 0.10595
Se2 0.00106 0.00578 0.00196
Se3 -0.00054 0.00195 0.00193
Se4 -0.00062 -0.00022 -0.00047
Se5 0.00040 -0.00067 -0.00070
Se6 0.00194 -0.00251 -0.00440
Se7 -0.00137 0.00096 0.00321
Se8 -0.00007 -0.00415 0.00050
Se9 0.00215 -0.00023 -0.00094
Se10 0.00125 -0.00023 -0.00684
Se11 0.00354 -0.00594 0.00224
Se12 -0.00022 0.00167 0.00056
Sr1 -0.00461 0.00824 0.00021
Sr2 -0.00248 -0.00166 -0.00074
Sr3 0.00383 0.01075 -0.00446
Sr4 0.00121 -0.00534 -0.00024
Ba1 0.00069 0.00014 -0.00014
Ba2 0.00266 0.00296 -0.00154
Ba3 0.00012 -0.00154 0.00090
Ba4 -0.00105 -0.00203 -0.00071
Ba5 -0.00298 0.00723 -0.00147
Ba6 0.00102 -0.00159 -0.00047
Pb1 -0.00001 0.00180 0.00024
Pb2 -0.00064 -0.00009 -0.00366

O7 moved by 0.00213 -0.01485 0.00001; energy -160025.062190
O1 0.00297 -0.00176 0.00084
O2 -0.00022 0.00073 0.00001
O3 -0.00037 0.00244 -0.00003
O4 -0.00194 -0.00961 -0.00057
O5 -0.00112 -0.00149 0.00259
O6 0.00222 0.00198 0.00117
O7 -0.02197 0.11615 0.09561
O8 0.00003 -0.00067 0.00001
O9 -0.00121 0.00289 0.00153
O10 0.00095 -0.00048 0.00296
O11 0.01641 -0.00282 -0.02187
O12 0.00274 0.02173 0.02942
O13 0.00106 -0.00184 0.00003
O14 -0.00017 -0.00038 0.00123
O15 -0.00066 0.00041 -0.00197
O16 -0.00083 -0.00073 0.00066
O17 0.00065 -0.00039 -0.00153
O18 -0.00162 0.00073 -0.00178
O19 0.00054 -0.00177 -0.00303
O20 0.00013 0.00017 0.00093
O21 -0.00035 -0.00066 -0.00094
O22 -0.00088 -0.00004 0.00077
O23 0.00074 -0.00016 -0.00122
O24 0.00028 0.00011 -0.00117
O25 -0.00124 0.00110 0.00107
O26 0.00388 -0.00644 0.00026
O27 -0.00159 0.00121 -0.00119
O28 0.00043 0.00037 -0.00028
O29 0.00041 -0.00111 0.00104
O30 -0.00097 -0.00208 -0.00155
O31 0.00158 -0.00133 -0.00264
O32 0.00083 0.00124 0.00694
O33 -0.00551 -0.00412 -0.00241
O34 -0.00048 -0.00263 0.00075
O35 0.00699 -0.00068 -0.00390
O36 0.00149 -0.00114 -0.00014
Se1 0.00072 -0.09799 -0.10493
Se2 -0.00089 -0.00667 -0.00378
Se3 0.00016 0.00016 -0.00234
Se4 -0.00232 0.00297 -0.00150
Se5 -0.00035 0.00118 0.00348
Se6 0.00141 -0.00163 0.00293
Se7 -0.00021 0.00019 0.00265
Se8 -0.00053 0.00180 -0.00176
Se9 -0.00363 0.00129 0.00150
Se10 0.00185 0.00080 0.00211
Se11 -0.00444 0.00648 -0.00340
Se12 0.00236 -0.00174 -0.00251
Sr1 0.00488 -0.00830 -0.00106
Sr2 0.00255 0.00188 0.00134
Sr3 -0.00458 -0.01000 0.00377
Sr4 -0.00124 0.00593 0.00023
Ba1 0.00055 -0.00073 0.00116
Ba2 -0.00014 -0.00316 0.00187
Ba3 0.00114 0.00181 -0.00129
Ba4 -0.00004 0.00121 0.00099
Ba5 0.00157 -0.00532 -0.00042
Ba6 -0.00005 0.00271 -0.00012
Pb1 -0.00155 -0.00175 -0.00226
Pb2 -0.00040 -0.00007 0.00171

O7 moved by -0.00066 -0.00457 0.01427; energy -160025.060628
O1 0.00127 -0.00175 -0.00186
O2 -0.00076 -0.00185 0.00045
O3 -0.00184 0.00240 -0.00486
O4 0.00027 -0.00203 -0.00549
O5 -0.00038 -0.00066 -0.00073
O6 -0.00047 0.00027 -0.00217
O7 0.03434 -0.04674 -0.35333
O8 -0.00056 -0.00021 -0.00211
O9 0.00108 -0.00049 -0.00255
O10 0.00055 0.00004 0.00009
O11 -0.02265 0.01265 -0.00125
O12 -0.00238 -0.01653 0.04117
O13 0.00093 -0.00026 0.00006
O14 -0.00113 -0.00182 0.00585
O15 -0.00071 0.00337 0.00184
O16 -0.00125 -0.00233 0.00252
O17 0.00180 -0.00112 0.00270
O18 -0.00052 0.00123 0.00365
O19 -0.00137 0.00094 0.00222
O20 0.00015 -0.00064 0.00225
O21 -0.00004 0.00223 0.00462
O22 -0.00195 -0.00487 0.00639
O23 -0.00067 0.00138 0.00087
O24 -0.00012 -0.00025 0.00113
O25 -0.00156 0.00068 0.00504
O26 0.00168 -0.00085 -0.00064
O27 0.00049 0.00213 0.00278
O28 -0.00024 -0.00222 0.00209
O29 0.00023 -0.00323 -0.00126
O30 -0.00187 0.00042 0.00090
O31 -0.00007 0.00152 0.00259
O32 0.00517 -0.00378 0.01805
O33 0.00121 0.00305 -0.00012
O34 -0.00034 -0.00077 0.00003
O35 -0.00881 0.00791 0.00464
O36 0.00000 0.00252 -0.00107
Se1 0.00134 0.06759 0.28947
Se2 0.00061 -0.00445 0.00569
Se3 0.00149 0.00558 -0.00194
Se4 -0.00114 0.00225 0.00077
Se5 0.00086 -0.00019 -0.00155
Se6 0.00259 -0.00401 -0.00663
Se7 0.00014 0.00186 -0.00189
Se8 -0.00087 -0.00075 -0.00146
Se9 0.00336 -0.00393 0.00080
Se10 0.00122 -0.00362 -0.00286
Se11 -0.00133 0.00266 0.00132
Se12 0.00311 0.00140 -0.01276
Sr1 -0.00730 -0.00011 0.00654
Sr2 -0.00249 -0.00264 0.00137
Sr3 -0.00237 -0.00222 0.00427
Sr4 0.00076 -0.00497 0.00211
Ba1 0.00055 -0.00043 -0.00213
Ba2 0.00751 0.00174 -0.00549
Ba3 0.00121 0.00054 0.00208
Ba4 -0.00083 -0.00058 -0.00222
Ba5 0.00069 -0.00957 0.00850
Ba6 -0.00015 0.00287 -0.00147
Pb1 -0.00784 0.00340 -0.01109
Pb2 -0.00059 -0.00272 -0.00594

O7 moved by 0.00066 0.00457 -0.01427; energy -160025.060531
O1 0.00150 0.00027 0.00205
O2 0.00097 0.00164 -0.00130
O3 0.00223 -0.00281 0.00512
O4 0.00032 0.00075 0.00467
O5 0.00035 0.00034 0.00062
O6 0.00061 -0.00035 0.00271
O7 -0.03456 0.05551 0.37608
O8 0.00041 0.00054 0.00199
O9 -0.00156 0.00119 0.00273
O10 -0.00059 0.00241 0.00061
O11 0.02359 -0.01294 0.00095
O12 0.00183 0.01711 -0.04434
O13 0.00001 -0.00053 0.00012
O14 0.00244 0.00200 -0.00570
O15 -0.00074 -0.00007 -0.00223
O16 -0.00009 0.00145 -0.00140
O17 -0.00180 -0.00060 -0.00620
O18 -0.00143 -0.00066 -0.00309
O19 0.00091 -0.00234 -0.00358
O20 0.00013 0.00098 -0.00067
O21 -0.00044 -0.00136 -0.00294
O22 0.00088 0.00472 -0.00652
O23 0.00107 -0.00012 -0.00148
O24 0.00044 0.00078 -0.00232
O25 0.00071 -0.00075 -0.00353
O26 -0.00098 0.00101 0.00123
O27 -0.00268 -0.00324 -0.00159
O28 0.00095 0.00138 -0.00321
O29 0.00001 0.00331 0.00178
O30 0.00042 -0.00159 0.00085
O31 0.00197 -0.00195 -0.00352
O32 -0.00557 0.00471 -0.01551
O33 -0.00149 -0.00278 0.00384
O34 -0.00026 -0.00083 0.00067
O35 0.01014 -0.00737 -0.00278
O36 -0.00036 -0.00254 0.00210
Se1 -0.00112 -0.07758 -0.30936
Se2 -0.00055 0.00350 -0.00760
Se3 -0.00189 -0.00355 0.00144
Se4 -0.00182 0.00053 -0.00273
Se5 -0.00082 0.00072 0.00435
Se6 0.00075 -0.00008 0.00522
Se7 -0.00169 -0.00073 0.00777
Se8 0.00028 -0.00157 0.00014
Se9 -0.00488 0.00496 -0.00017
Se10 0.00187 0.00414 -0.00177
Se11 0.00037 -0.00209 -0.00236
Se12 -0.00094 -0.00151 0.01080
Sr1 0.00759 -0.00009 -0.00738
Sr2 0.00259 0.00288 -0.00080
Sr3 0.00100 0.00231 -0.00441
Sr4 -0.00077 0.00564 -0.00216
Ba1 0.00069 -0.00018 0.00314
Ba2 -0.00509 -0.00195 0.00583
Ba3 0.00004 -0.00026 -0.00250
Ba4 -0.00026 -0.00021 0.00254
Ba5 -0.00179 0.01037 -0.01023
Ba6 0.00113 -0.00169 0.00093
Pb1 0.00644 -0.00338 0.00913
Pb2 -0.00044 0.00253 0.00402

O8 moved by 0.01500 0.00000 0.00000; energy -160025.062439
O1 0.00027 -0.02233 -0.04223
O2 -0.00177 0.00030 -0.00067
O3 -0.00053 0.00254 -0.00003
O4 0.00614 -0.00049 0.00107
O5 0.00216 0.00592 0.00351
O6 -0.00081 -0.00062 0.00023
O7 0.00112 -0.00036 -0.00046
O8 -0.08463 0.00899 0.03744
O9 -0.00058 0.00127 -0.00054
O10 0.00082 0.00052 0.00038
O11 0.00271 -0.00228 -0.00011
O12 0.00043 0.00011 -0.00048
O13 0.00601 -0.00468 -0.00404
O14 0.00015 0.00034 0.00202
O15 0.00204 0.00024 0.00197
O16 -0.00072 -0.00033 0.00190
O17 -0.00044 -0.00094 -0.00154
O18 0.00129 0.00065 -0.00103
O19 -0.00173 -0.00206 0.00501
O20 0.00130 -0.00039 -0.00083
O21 0.00003 0.00029 0.00078
O22 -0.00025 0.00011 -0.00029
O23 -0.00194 0.00080 -0.00117
O24 -0.00031 -0.00036 0.00021
O25 0.00046 -0.00016 0.00075
O26 0.00780 0.00065 -0.00001
O27 -0.00117 -0.00065 0.00053
O28 -0.00059 -0.00018 -0.00045
O29 0.00091 0.00102 0.00268
O30 -0.00066 -0.00029 0.00102
O31 0.00107 -0.00012 0.00001
O32 0.00100 -0.00009 -0.00025
O33 -0.00049 -0.00020 0.00232
O34 -0.01083 -0.00466 -0.01209
O35 0.00103 0.00041 0.00124
O36 -0.00027 -0.00094 0.00121
Se1 -0.00321 -0.00027 0.00155
Se2 0.00069 -0.00164 -0.00025
Se3 0.00143 -0.00014 -0.00286
Se4 0.06115 0.01477 0.02025
Se5 0.00214 -0.00074 -0.00101
Se6 0.00030 -0.00024 -0.00117
Se7 0.00147 0.00021 0.00176
Se8 -0.00472 0.00056 -0.00004
Se9 -0.00073 0.00082 -0.00040
Se10 0.00165 0.00013 -0.00265
Se11 -0.00517 0.00013 -0.00540
Se12 0.00074 0.00008 -0.00019
Sr1 0.00041 0.00342 -0.00036
Sr2 0.01068 0.00468 -0.00278
Sr3 -0.00232 -0.00142 -0.00155
Sr4 0.00296 0.00057 -0.00194
Ba1 0.00175 -0.00019 0.00090
Ba2 0.00187 0.00059 0.00023
Ba3 0.00674 -0.00238 0.00016
Ba4 0.00019 0.00044 -0.00041
Ba5 -0.00191 0.00023 -0.00054
Ba6 -0.00183 -0.00102 0.00099
Pb1 -0.00166 -0.00028 -0.00098
Pb2 -0.00162 -0.00033 -0.00134

O8 moved by -0.01500 0.00000 0.00000; energy -160025.062437
O1 0.00227 0.02135 0.04316
O2 0.00198 -0.00052 -0.00019
O3 0.00081 -0.00301 0.00034
O4 -0.00544 -0.00085 -0.00181
O5 -0.00218 -0.00632 -0.00370
O6 0.00091 0.00054 0.00030
O7 -0.00071 -0.00041 0.00046
O8 0.08545 -0.00897 -0.03463
O9 0.00008 -0.00056 0.00066
O10 -0.00087 0.00192 0.00029
O11 -0.00200 0.00222 -0.00036
O12 -0.00106 0.00018 -0.00093
O13 -0.00502 0.00383 0.00414
O14 0.00120 -0.00014 -0.00195
O15 -0.00351 0.00312 -0.00245
O16 -0.00063 -0.00058 -0.00080
O17 0.00047 -0.00080 -0.00199
O18 -0.00324 -0.00003 0.00156
O19 0.00127 0.00068 -0.00642
O20 -0.00102 0.00070 0.00236
O21 -0.00052 0.00058 0.00086
O22 -0.00082 -0.00023 0.00013
O23 0.00234 0.00046 0.00052
O24 0.00063 0.00094 -0.00143
O25 -0.00129 0.00007 0.00072
O26 -0.00703 -0.00046 0.00067
O27 -0.00103 -0.00049 0.00066
O28 0.00133 -0.00070 -0.00066
O29 -0.00072 -0.00085 -0.00203
O30 -0.00078 -0.00086 0.00074
O31 0.00083 -0.00031 -0.00094
O32 -0.00151 0.00111 0.00260
O33 0.00026 0.00055 0.00149
O34 0.01041 0.00328 0.01256
O35 0.00037 0.00006 0.00065
O36 -0.00013 0.00089 -0.00015
Se1 0.00231 -0.00070 0.00083
Se2 -0.00053 0.00070 -0.00161
Se3 -0.00184 0.00223 0.00242
Se4 -0.06417 -0.01286 -0.02469
Se5 -0.00209 0.00124 0.00388
Se6 0.00304 -0.00394 -0.00019
Se7 -0.00307 0.00097 0.00416
Se8 0.00414 -0.00284 -0.00123
Se9 -0.00075 0.00021 0.00099
Se10 0.00144 0.00037 -0.00204
Se11 0.00426 0.00042 0.00413
Se12 0.00140 -0.00018 -0.00174
Sr1 -0.00022 -0.00354 -0.00060
Sr2 -0.01025 -0.00407 0.00293
Sr3 0.00185 0.00222 0.00062
Sr4 -0.00430 0.00023 0.00155
Ba1 -0.00051 -0.00039 0.00015
Ba2 0.00059 -0.00083 0.00016
Ba3 -0.00552 0.00265 -0.00064
Ba4 -0.00121 -0.00127 0.00079
Ba5 0.00085 0.00035 -0.00129
Ba6 0.00273 0.00216 -0.00153
Pb1 0.00017 0.00029 -0.00096
Pb2 0.00058 0.00017 -0.00055

O8 moved by -0.00213 0.01485 -0.00001; energy -160025.062214
O1 -0.01369 0.00191 0.02107
O2 0.00057 0.00143 0.00196
O3 0.00248 0.00897 0.00014
O4 0.00060 -0.00327 -0.00026
O5 0.00520 0.00399 0.00432
O6 -0.00346 0.00610 0.00025
O7 0.00010 0.00044 -0.00007
O8 0.02067 -0.11288 -0.09245
O9 -0.00040 0.00132 -0.00090
O10 -0.00166 0.00261 0.00105
O11 -0.00122 0.00094 -0.00099
O12 -0.00010 0.00181 -0.00099
O13 -0.00585 0.00042 0.00423
O14 0.00120 0.00015 0.00234
O15 -0.00069 0.00098 -0.00053
O16 -0.00034 -0.00218 0.00247
O17 0.00016 0.00013 -0.00003
O18 -0.00042 0.00091 -0.00040
O19 -0.00127 -0.00145 -0.00641
O20 -0.00068 0.00118 0.00314
O21 -0.00061 -0.00006 0.00071
O22 -0.00063 0.00012 0.00047
O23 0.00099 -0.00034 -0.00062
O24 0.00047 0.00025 -0.00140
O25 -0.00099 0.00089 0.00155
O26 -0.00185 -0.00188 -0.00058
O27 -0.00109 0.00013 0.00034
O28 0.00033 0.00074 0.00089
O29 0.00110 -0.00251 -0.00133
O30 -0.00047 -0.00132 0.00045
O31 0.00109 -0.00011 -0.00084
O32 -0.00105 0.00155 0.00352
O33 0.00114 0.00151 -0.00096
O34 -0.00268 -0.02206 -0.03025
O35 0.00016 0.00166 0.00105
O36 -0.00124 0.00195 -0.00202
Se1 0.00044 -0.00191 0.00167
Se2 0.00409 -0.00647 0.00207
Se3 -0.00046 0.00066 -0.00457
Se4 -0.00311 0.09686 0.10269
Se5 -0.00126 0.00177 0.00278
Se6 0.00130 -0.00183 -0.00040
Se7 -0.00044 0.00001 -0.00036
Se8 0.00281 -0.00227 -0.00202
Se9 -0.00055 -0.00244 0.00158
Se10 0.00115 0.00074 -0.00012
Se11 0.00065 0.00640 0.00234
Se12 0.00150 -0.00104 -0.00307
Sr1 0.00135 -0.00556 -0.00082
Sr2 0.00365 0.01002 -0.00341
Sr3 -0.00270 -0.00126 -0.00141
Sr4 -0.00393 0.00828 0.00078
Ba1 0.00078 -0.00077 -0.00175
Ba2 0.00174 -0.00228 0.00011
Ba3 -0.00143 0.00539 -0.00035
Ba4 -0.00023 0.00100 0.00102
Ba5 -0.00099 -0.00138 0.00002
Ba6 0.00167 0.00356 -0.00179
Pb1 -0.00149 -0.00185 -0.00192
Pb2 -0.00045 0.00031 -0.00200

O8 moved by 0.00213 -0.01485 0.00001; energy -160025.062196
O1 0.01639 -0.00353 -0.02044
O2 -0.00041 -0.00167 -0.00287
O3 -0.00211 -0.00929 0.00020
O4 -0.00003 0.00193 -0.00053
O5 -0.00530 -0.00433 -0.00451
O6 0.00359 -0.00630 0.00028
O7 0.00032 -0.00123 0.00005
O8 -0.02118 0.11578 0.09079
O9 -0.00008 -0.00064 0.00097
O10 0.00166 -0.00014 -0.00041
O11 0.00194 -0.00107 0.00051
O12 -0.00053 -0.00156 -0.00040
O13 0.00687 -0.00120 -0.00412
O14 0.00016 0.00005 -0.00225
O15 -0.00074 0.00234 0.00015
O16 -0.00102 0.00130 -0.00137
O17 -0.00013 -0.00186 -0.00351
O18 -0.00153 -0.00032 0.00096
O19 0.00079 0.00005 0.00503
O20 0.00097 -0.00086 -0.00162
O21 0.00013 0.00094 0.00097
O22 -0.00044 -0.00025 -0.00063
O23 -0.00059 0.00161 -0.00001
O24 -0.00014 0.00030 0.00020
O25 0.00016 -0.00098 -0.00007
O26 0.00258 0.00211 0.00119
O27 -0.00112 -0.00129 0.00086
O28 0.00040 -0.00163 -0.00201
O29 -0.00088 0.00265 0.00192
O30 -0.00099 0.00018 0.00133
O31 0.00082 -0.00032 -0.00007
O32 0.00055 -0.00054 -0.00118
O33 -0.00140 -0.00119 0.00482
O34 0.00193 0.02046 0.03111
O35 0.00125 -0.00120 0.00085
O36 0.00088 -0.00200 0.00313
Se1 -0.00137 0.00101 0.00071
Se2 -0.00397 0.00556 -0.00386
Se3 0.00010 0.00140 0.00415
Se4 0.00018 -0.09516 -0.10353
Se5 0.00131 -0.00129 0.00003
Se6 0.00205 -0.00229 -0.00102
Se7 -0.00115 0.00116 0.00628
Se8 -0.00343 -0.00007 0.00075
Se9 -0.00094 0.00351 -0.00103
Se10 0.00196 -0.00023 -0.00462
Se11 -0.00162 -0.00587 -0.00347
Se12 0.00064 0.00095 0.00114
Sr1 -0.00114 0.00549 -0.00015
Sr2 -0.00337 -0.00975 0.00381
Sr3 0.00219 0.00208 0.00050
Sr4 0.00384 -0.00768 -0.00092
Ba1 0.00046 0.00018 0.00280
Ba2 0.00074 0.00207 0.00030
Ba3 0.00302 -0.00644 -0.00002
Ba4 -0.00083 -0.00184 -0.00067
Ba5 -0.00007 0.00193 -0.00185
Ba6 -0.00074 -0.00243 0.00128
Pb1 -0.00002 0.00188 -0.00002
Pb2 -0.00059 -0.00048 0.00010

O8 moved by -0.00066 -0.00457 0.01427; energy -160025.060500
O1 -0.02220 0.01221 -0.00167
O2 -0.00085 0.00078 -0.00041
O3 0.00003 -0.00190 -0.00491
O4 -0.00172 0.00196 -0.00530
O5 0.00163 0.00309 -0.00152
O6 0.00126 -0.00079 -0.00063
O7 -0.00037 -0.00080 -0.00208
O8 0.03563 -0.05356 -0.37999
O9 -0.00033 -0.00259 -0.00104
O10 0.00005 0.00390 -0.00104
O11 0.00018 -0.00101 -0.00229
O12 -0.00024 0.00004 -0.00089
O13 -0.00878 0.00684 0.00287
O14 0.00144 0.00131 0.00392
O15 -0.00210 0.00018 0.00230
O16 0.00067 0.00135 0.00250
O17 0.00053 0.00050 0.00212
O18 -0.00256 -0.00192 0.00415
O19 0.00536 -0.00505 0.01599
O20 -0.00117 0.00155 0.00413
O21 0.00022 0.00053 0.00457
O22 -0.00097 -0.00069 0.00168
O23 -0.00042 0.00075 0.00417
O24 -0.00119 -0.00474 0.00615
O25 -0.00151 0.00096 0.00195
O26 -0.00043 0.00040 -0.00221
O27 -0.00193 -0.00212 0.00193
O28 0.00051 0.00106 0.00133
O29 0.00154 -0.00074 -0.00254
O30 -0.00193 -0.00220 0.00177
O31 0.00148 -0.00072 0.00071
O32 -0.00149 0.00212 0.00431
O33 -0.00039 -0.00036 0.00110
O34 -0.00407 -0.01763 0.04307
O35 0.00129 0.00041 0.00121
O36 0.00045 -0.00129 0.00016
Se1 0.00000 0.00057 0.00298
Se2 -0.00069 0.00165 0.00047
Se3 -0.00036 -0.00197 -0.00126
Se4 -0.00234 0.07575 0.31552
Se5 0.00160 0.00210 -0.01022
Se6 0.00264 -0.00101 -0.00507
Se7 -0.00024 -0.00131 -0.00282
Se8 0.00402 -0.00579 -0.00066
Se9 -0.00142 0.00110 -0.00043
Se10 0.00332 0.00427 -0.00357
Se11 0.00025 -0.00359 0.00629
Se12 0.00219 -0.00053 -0.00418
Sr1 0.00105 -0.00547 0.00147
Sr2 -0.00003 -0.00131 0.00402
Sr3 -0.00288 -0.00244 0.00057
Sr4 -0.00781 0.00046 0.00743
Ba1 0.00071 -0.00285 -0.00343
Ba2 0.00068 0.00236 -0.00083
Ba3 0.00146 -0.00979 0.00925
Ba4 -0.00521 0.00237 -0.00776
Ba5 0.00018 0.00074 0.00136
Ba6 0.00717 0.00250 -0.00635
Pb1 -0.00143 0.00063 -0.00405
Pb2 -0.00048 -0.00031 -0.00427

O8 moved by 0.00066 0.00457 -0.01427; energy -160025.060600
O1 0.02474 -0.01353 0.00167
O2 0.00104 -0.00100 -0.00042
O3 0.00027 0.00139 0.00521
O4 0.00223 -0.00334 0.00452
O5 -0.00161 -0.00336 0.00145
O6 -0.00117 0.00074 0.00116
O7 0.00078 0.00002 0.00206
O8 -0.03487 0.04451 0.35643
O9 -0.00016 0.00332 0.00118
O10 -0.00011 -0.00145 0.00173
O11 0.00053 0.00089 0.00180
O12 -0.00038 0.00023 -0.00050
O13 0.00979 -0.00769 -0.00267
O14 -0.00006 -0.00108 -0.00379
O15 0.00068 0.00311 -0.00267
O16 -0.00204 -0.00230 -0.00137
O17 -0.00049 -0.00222 -0.00561
O18 0.00065 0.00254 -0.00361
O19 -0.00595 0.00375 -0.01753
O20 0.00146 -0.00122 -0.00257
O21 -0.00069 0.00034 -0.00288
O22 -0.00010 0.00057 -0.00182
O23 0.00082 0.00050 -0.00480
O24 0.00151 0.00531 -0.00735
O25 0.00068 -0.00104 -0.00046
O26 0.00108 -0.00020 0.00278
O27 -0.00029 0.00095 -0.00074
O28 0.00022 -0.00190 -0.00243
O29 -0.00133 0.00084 0.00305
O30 0.00046 0.00103 -0.00001
O31 0.00043 0.00027 -0.00165
O32 0.00098 -0.00109 -0.00195
O33 0.00017 0.00069 0.00265
O34 0.00333 0.01569 -0.04057
O35 0.00011 0.00006 0.00068
O36 -0.00082 0.00127 0.00086
Se1 -0.00092 -0.00148 -0.00060
Se2 0.00086 -0.00258 -0.00237
Se3 0.00000 0.00407 0.00074
Se4 -0.00190 -0.06400 -0.29461
Se5 -0.00157 -0.00158 0.01302
Se6 0.00068 -0.00310 0.00365
Se7 -0.00134 0.00244 0.00868
Se8 -0.00460 0.00347 -0.00067
Se9 -0.00007 -0.00007 0.00105
Se10 -0.00018 -0.00366 -0.00108
Se11 -0.00111 0.00417 -0.00733
Se12 -0.00003 0.00042 0.00223
Sr1 -0.00085 0.00532 -0.00240
Sr2 0.00091 0.00220 -0.00416
Sr3 0.00234 0.00324 -0.00145
Sr4 0.00772 0.00026 -0.00757
Ba1 0.00053 0.00228 0.00444
Ba2 0.00179 -0.00261 0.00119
Ba3 -0.00017 0.00985 -0.00974
Ba4 0.00404 -0.00317 0.00807
Ba5 -0.00123 -0.00020 -0.00315
Ba6 -0.00612 -0.00137 0.00583
Pb1 -0.00008 -0.00064 0.00206
Pb2 -0.00055 0.00017 0.00235

O9 moved by 0.01500 0.00000 0.00000; energy -160025.062438
O1 0.00160 -0.00053 0.00004
O2 0.00258 -0.00272 -0.00013
O3 -0.00996 -0.00323 -0.00979
O4 0.00004 -0.00141 0.00010
O5 0.00085 -0.00007 -0.00028
O6 -0.00221 -0.01826 -0.03842
O7 0.00082 0.00071 0.00179
O8 -0.00040 -0.00003 -0.00023
O9 -0.08463 0.00534 0.02694
O10 -0.00094 0.00172 0.00038
O11 0.00724 0.00055 -0.00045
O12 0.00456 0.00052 -0.00056
O13 -0.00038 -0.00060 0.00029
O14 -0.00271 -0.00036 -0.00254
O15 0.00021 0.00112 0.00002
O16 0.00018 -0.00024 0.00092
O17 -0.00259 -0.00179 0.00266
O18 0.00581 -0.00421 -0.00497
O19 0.00195 0.00476 0.00269
O20 -0.00032 0.00230 0.00145
O21 0.00102 -0.00009 -0.00023
O22 0.00352 -0.00208 0.00194
O23 -0.00169 0.00119 -0.00029
O24 -0.00006 0.00088 0.00118
O25 0.00355 0.00162 -0.00236
O26 0.00063 0.00023 0.00037
O27 -0.00074 -0.00012 0.00024
O28 -0.00002 -0.00046 -0.00022
O29 0.00013 0.00003 0.00046
O30 0.00023 -0.00067 0.00084
O31 0.00036 -0.00039 -0.00059
O32 0.00028 0.00008 0.00062
O33 0.00120 -0.00071 0.00031
O34 -0.00033 -0.00078 0.00013
O35 -0.00004 0.00054 0.00242
O36 -0.00099 0.00024 0.00068
Se1 -0.00360 -0.00190 -0.00260
Se2 0.05722 0.01608 0.02544
Se3 -0.00313 0.00144 -0.00025
Se4 -0.00137 0.00120 -0.00063
Se5 0.00142 -0.00149 -0.00141
Se6 -0.00320 -0.00030 -0.00079
Se7 0.00179 -0.00073 0.00084
Se8 0.00018 -0.00182 -0.00187
Se9 0.00164 0.00024 -0.00038
Se10 0.00115 0.00028 -0.00127
Se11 -0.00052 0.00050 -0.00087
Se12 -0.00169 0.00236 -0.00076
Sr1 -0.00228 -0.00196 0.00135
Sr2 0.00614 -0.00280 0.00057
Sr3 0.00052 0.00091 0.00018
Sr4 -0.00143 0.00004 0.00051
Ba1 0.00132 -0.00015 0.00031
Ba2 0.00838 -0.00080 -0.00049
Ba3 0.00113 0.00327 -0.00001
Ba4 0.00067 0.00014 0.00047
Ba5 -0.00225 -0.00107 -0.00161
Ba6 -0.00035 0.00074 -0.00059
Pb1 0.01075 0.00398 -0.00058
Pb2 -0.00121 -0.00122 -0.00094

O9 moved by -0.01500 0.00000 0.00000; energy -160025.062440
O1 0.00121 -0.00095 0.00016
O2 -0.00239 0.00255 -0.00072
O3 0.01039 0.00304 0.00978
O4 0.00051 0.00006 -0.00088
O5 -0.00087 -0.00024 0.00014
O6 0.00213 0.01858 0.03965
O7 -0.00046 -0.00144 -0.00174
O8 0.00027 0.00038 0.00011
O9 0.08525 -0.00487 -0.02417
O10 0.00088 0.00071 0.00032
O11 -0.00646 -0.00067 0.00002
O12 -0.00511 -0.00024 -0.00077
O13 0.00132 -0.00018 -0.00011
O14 0.00405 0.00056 0.00260
O15 -0.00167 0.00217 -0.00041
O16 -0.00154 -0.00065 0.00019
O17 0.00262 0.00009 -0.00621
O18 -0.00769 0.00472 0.00542
O19 -0.00241 -0.00622 -0.00408
O20 0.00060 -0.00195 0.00014
O21 -0.00151 0.00095 0.00189
O22 -0.00462 0.00200 -0.00217
O23 0.00211 0.00007 -0.00033
O24 0.00038 -0.00037 -0.00239
O25 -0.00438 -0.00167 0.00381
O26 0.00006 -0.00003 0.00023
O27 -0.00147 -0.00102 0.00094
O28 0.00076 -0.00037 -0.00092
O29 0.00010 0.00010 0.00010
O30 -0.00168 -0.00050 0.00092
O31 0.00155 -0.00006 -0.00037
O32 -0.00079 0.00095 0.00171
O33 -0.00142 0.00103 0.00346
O34 -0.00025 -0.00079 0.00056
O35 0.00144 -0.00009 -0.00058
O36 0.00062 -0.00030 0.00037
Se1 0.00278 0.00095 0.00483
Se2 -0.05731 -0.01776 -0.02935
Se3 0.00276 0.00059 -0.00022
Se4 -0.00163 0.00152 -0.00133
Se5 -0.00140 0.00204 0.00423
Se6 0.00657 -0.00380 -0.00062
Se7 -0.00335 0.00186 0.00511
Se8 -0.00077 -0.00049 0.00054
Se9 -0.00316 0.00082 0.00102
Se10 0.00196 0.00027 -0.00340
Se11 -0.00042 0.00007 -0.00023
Se12 0.00383 -0.00252 -0.00114
Sr1 0.00241 0.00179 -0.00227
Sr2 -0.00607 0.00302 -0.00005
Sr3 -0.00098 -0.00016 -0.00101
Sr4 0.00140 0.00066 -0.00057
Ba1 -0.00009 -0.00046 0.00071
Ba2 -0.00716 0.00072 0.00049
Ba3 0.00010 -0.00298 -0.00041
Ba4 -0.00176 -0.00093 -0.00013
Ba5 0.00125 0.00165 -0.00021
Ba6 0.00133 0.00042 0.00006
Pb1 -0.01198 -0.00366 -0.00180
Pb2 0.00019 0.00106 -0.00095

O9 moved by -0.00213 0.01485 -0.00001; energy -160025.062270
O1 0.00169 -0.00123 -0.00047
O2 -0.00089 0.00048 -0.00086
O3 -0.00292 -0.02162 -0.03287
O4 -0.00062 0.00115 -0.00274
O5 -0.00005 0.00061 -0.00020
O6 -0.01290 -0.00143 0.01505
O7 0.00089 -0.00298 -0.00187
O8 0.00087 0.00130 -0.00268
O9 0.01657 -0.10609 -0.08612
O10 0.00185 0.00815 -0.00076
O11 -0.00197 -0.00185 -0.00131
O12 -0.00056 -0.00254 -0.00051
O13 -0.00293 0.00541 0.00024
O14 -0.00004 -0.00089 -0.00141
O15 -0.00191 0.00280 0.00008
O16 -0.00034 0.00099 0.00038
O17 -0.00010 -0.00172 -0.00423
O18 -0.00981 0.00101 0.00669
O19 0.00482 0.00311 0.00338
O20 -0.00017 0.00065 0.00050
O21 -0.00122 0.00193 0.00315
O22 0.00070 -0.00077 -0.00092
O23 0.00032 0.00223 0.00189
O24 0.00082 -0.00131 0.00113
O25 0.00093 0.00127 -0.00074
O26 -0.00029 0.00129 0.00022
O27 -0.00112 -0.00037 0.00107
O28 0.00053 -0.00047 -0.00132
O29 0.00012 0.00014 -0.00026
O30 -0.00109 0.00017 0.00178
O31 0.00106 0.00074 0.00118
O32 -0.00048 -0.00001 0.00067
O33 -0.00069 0.00116 0.00380
O34 -0.00024 -0.00018 0.00008
O35 0.00098 0.00025 0.00320
O36 -0.00034 0.00114 0.00167
Se1 0.00056 0.00560 0.00431
Se2 0.00177 0.09703 0.10375
Se3 0.00034 -0.00003 0.00008
Se4 -0.00172 0.00167 0.00114
Se5 -0.00038 -0.00046 -0.00291
Se6 0.00502 -0.00339 -0.00169
Se7 -0.00080 0.00142 0.00370
Se8 0.00284 -0.00591 0.00182
Se9 -0.00014 -0.00028 -0.00281
Se10 0.00186 -0.00058 -0.00417
Se11 -0.00003 -0.00225 0.00068
Se12 -0.00001 0.00008 -0.00020
Sr1 0.00134 0.00262 -0.00155
Sr2 -0.00003 0.00016 0.00056
Sr3 0.00040 0.00158 0.00095
Sr4 -0.00057 -0.00130 0.00100
Ba1 0.00096 -0.00211 0.00019
Ba2 -0.00525 0.00680 -0.00013
Ba3 0.00169 -0.00436 -0.00030
Ba4 -0.00040 -0.00074 -0.00207
Ba5 -0.00288 -0.00146 -0.00142
Ba6 0.00042 0.00113 -0.00074
Pb1 0.00460 0.01433 -0.00502
Pb2 -0.00107 -0.00206 -0.00201

O9 moved by 0.00213 -0.01485 0.00001; energy -160025.062245
O1 0.00108 -0.00024 0.00067
O2 0.00109 -0.00072 0.00001
O3 0.00311 0.02111 0.03339
O4 0.00121 -0.00251 0.00200
O5 0.00003 -0.00094 0.00005
O6 0.01305 0.00122 -0.01424
O7 -0.00048 0.00221 0.00186
O8 -0.00103 -0.00098 0.00262
O9 -0.01760 0.10954 0.08477
O10 -0.00184 -0.00557 0.00147
O11 0.00271 0.00177 0.00083
O12 -0.00006 0.00282 -0.00089
O13 0.00391 -0.00630 -0.00008
O14 0.00139 0.00112 0.00152
O15 0.00049 0.00052 -0.00049
O16 -0.00102 -0.00191 0.00073
O17 0.00012 0.00000 0.00071
O18 0.00798 -0.00044 -0.00621
O19 -0.00536 -0.00454 -0.00478
O20 0.00046 -0.00035 0.00102
O21 0.00075 -0.00107 -0.00149
O22 -0.00177 0.00065 0.00079
O23 0.00006 -0.00098 -0.00255
O24 -0.00051 0.00187 -0.00234
O25 -0.00178 -0.00137 0.00223
O26 0.00099 -0.00110 0.00038
O27 -0.00109 -0.00078 0.00011
O28 0.00020 -0.00038 0.00021
O29 0.00011 -0.00001 0.00084
O30 -0.00036 -0.00134 -0.00002
O31 0.00085 -0.00119 -0.00213
O32 -0.00004 0.00104 0.00169
O33 0.00046 -0.00085 -0.00003
O34 -0.00035 -0.00142 0.00064
O35 0.00042 0.00021 -0.00133
O36 -0.00004 -0.00119 -0.00063
Se1 -0.00149 -0.00656 -0.00193
Se2 -0.00160 -0.09904 -0.10440
Se3 -0.00075 0.00212 -0.00054
Se4 -0.00124 0.00108 -0.00316
Se5 0.00044 0.00097 0.00575
Se6 -0.00170 -0.00075 0.00030
Se7 -0.00077 -0.00029 0.00218
Se8 -0.00348 0.00362 -0.00305
Se9 -0.00136 0.00133 0.00343
Se10 0.00125 0.00115 -0.00049
Se11 -0.00092 0.00285 -0.00182
Se12 0.00216 -0.00017 -0.00175
Sr1 -0.00118 -0.00280 0.00064
Sr2 0.00041 -0.00121 0.00008
Sr3 -0.00090 -0.00082 -0.00184
Sr4 0.00055 0.00197 -0.00105
Ba1 0.00029 0.00154 0.00085
Ba2 0.00771 -0.00714 0.00043
Ba3 -0.00043 0.00470 -0.00014
Ba4 -0.00070 -0.00006 0.00241
Ba5 0.00185 0.00205 -0.00039
Ba6 0.00057 0.00002 0.00019
Pb1 -0.00591 -0.01434 0.00282
Pb2 0.00002 0.00192 0.00012

O9 moved by -0.00066 -0.00457 0.01427; energy -160025.060786
O1 -0.00031 -0.00235 0.00121
O2 -0.00096 -0.00122 -0.00253
O3 0.00099 -0.01772 0.04772
O4 0.00159 -0.00301 -0.00052
O5 -0.00084 -0.00121 -0.00328
O6 -0.02691 0.01248 0.00152
O7 0.00254 -0.00075 -0.00248
O8 -0.00091 -0.00115 -0.00070
O9 0.02654 -0.04997 -0.33882
O10 0.00071 0.00076 -0.00434
O11 -0.00009 0.00038 -0.00271
O12 -0.00055 0.00426 -0.00713
O13 0.00239 -0.00145 -0.00135
O14 0.00276 0.00088 0.00574
O15 -0.00070 0.00427 -0.00259
O16 -0.00087 -0.00121 0.00049
O17 0.00375 -0.00307 0.00971
O18 -0.01189 0.00816 0.00368
O19 0.00036 0.00112 -0.00342
O20 0.00092 -0.00443 -0.00150
O21 -0.00149 0.00237 0.00396
O22 -0.00550 -0.00081 0.00400
O23 -0.00048 0.00150 -0.00039
O24 0.00152 0.00278 0.00101
O25 -0.00524 -0.00482 0.00836
O26 0.00108 0.00002 0.00048
O27 -0.00178 -0.00216 0.00270
O28 -0.00069 -0.00536 0.00644
O29 0.00063 -0.00026 0.00215
O30 -0.00182 0.00011 0.00261
O31 0.00170 0.00131 0.00395
O32 -0.00047 0.00091 0.00644
O33 -0.00139 0.00210 0.00572
O34 -0.00155 -0.00340 0.00222
O35 0.00175 0.00189 0.00586
O36 -0.00018 0.00143 0.00254
Se1 -0.00137 -0.00595 0.00812
Se2 0.00375 0.06238 0.27148
Se3 0.00122 0.00280 0.00257
Se4 0.00141 0.00725 -0.00327
Se5 -0.00045 -0.00292 0.00170
Se6 0.00689 -0.00723 0.00075
Se7 -0.00138 0.00288 -0.00772
Se8 -0.00212 0.00024 0.00267
Se9 0.00006 -0.00182 -0.00630
Se10 0.00256 0.00029 -0.00632
Se11 -0.00123 0.00166 -0.00206
Se12 0.00517 0.00126 -0.00706
Sr1 0.00696 0.00247 -0.00740
Sr2 -0.00053 -0.00471 0.01092
Sr3 -0.00652 0.00304 -0.01067
Sr4 0.00093 0.00121 0.00268
Ba1 0.00031 0.00211 -0.00059
Ba2 -0.00075 -0.00072 0.00926
Ba3 0.00159 -0.00528 0.00261
Ba4 -0.00090 -0.00290 -0.00420
Ba5 -0.00360 -0.00285 0.00025
Ba6 0.00093 -0.00039 -0.00382
Pb1 0.00412 0.00281 -0.00569
Pb2 -0.00165 0.00202 -0.00461

O9 moved by 0.00066 0.00457 -0.01427; energy -160025.060877
O1 0.00308 0.00084 -0.00103
O2 0.00117 0.00099 0.00168
O3 -0.00069 0.01698 -0.04551
O4 -0.00101 0.00167 -0.00031
O5 0.00082 0.00089 0.00314
O6 0.02682 -0.01237 -0.00109
O7 -0.00215 -0.00004 0.00240
O8 0.00077 0.00148 0.00053
O9 -0.02638 0.04236 0.31748
O10 -0.00076 0.00168 0.00505
O11 0.00076 -0.00049 0.00220
O12 -0.00012 -0.00403 0.00578
O13 -0.00147 0.00071 0.00153
O14 -0.00139 -0.00068 -0.00562
O15 -0.00075 -0.00096 0.00223
O16 -0.00047 0.00032 0.00064
O17 -0.00380 0.00144 -0.01338
O18 0.01007 -0.00767 -0.00310
O19 -0.00077 -0.00245 0.00214
O20 -0.00065 0.00481 0.00310
O21 0.00102 -0.00150 -0.00228
O22 0.00452 0.00065 -0.00414
O23 0.00087 -0.00023 -0.00021
O24 -0.00123 -0.00228 -0.00218
O25 0.00446 0.00480 -0.00694
O26 -0.00039 0.00018 0.00010
O27 -0.00043 0.00102 -0.00151
O28 0.00142 0.00453 -0.00756
O29 -0.00039 0.00037 -0.00161
O30 0.00036 -0.00127 -0.00084
O31 0.00022 -0.00175 -0.00488
O32 -0.00004 0.00012 -0.00409
O33 0.00116 -0.00177 -0.00194
O34 0.00094 0.00177 -0.00151
O35 -0.00033 -0.00140 -0.00397
O36 -0.00019 -0.00146 -0.00149
Se1 0.00054 0.00505 -0.00567
Se2 -0.00476 -0.05535 -0.25281
Se3 -0.00163 -0.00073 -0.00304
Se4 -0.00434 -0.00442 0.00135
Se5 0.00052 0.00346 0.00103
Se6 -0.00354 0.00310 -0.00222
Se7 -0.00022 -0.00171 0.01363
Se8 0.00155 -0.00256 -0.00403
Se9 -0.00155 0.00283 0.00689
Se10 0.00055 0.00026 0.00164
Se11 0.00028 -0.00109 0.00098
Se12 -0.00306 -0.00135 0.00513
Sr1 -0.00671 -0.00266 0.00650
Sr2 0.00068 0.00474 -0.01039
Sr3 0.00593 -0.00227 0.00977
Sr4 -0.00095 -0.00056 -0.00270
Ba1 0.00094 -0.00274 0.00159
Ba2 0.00318 0.00054 -0.00897
Ba3 -0.00035 0.00557 -0.00301
Ba4 -0.00020 0.00212 0.00451
Ba5 0.00255 0.00345 -0.00203
Ba6 0.00006 0.00156 0.00327
Pb1 -0.00507 -0.00228 0.00305
Pb2 0.00061 -0.00221 0.00268

O10 moved by 0.01500 0.00000 0.00000; energy -160025.062518
O1 0.00252 -0.00094 0.00016
O2 0.00696 -0.00092 0.00145
O3 0.00001 0.00153 -0.00060
O4 -0.00109 -0.00075 -0.00010
O5 0.00444 0.00026 -0.00014
O6 -0.00004 0.00343 -0.00128
O7 0.00015 -0.00139 0.00026
O8 0.00077 -0.00138 -0.00044
O9 -0.00115 0.00207 0.00132
O10 -0.07416 -0.03776 0.01854
O11 0.00139 -0.00029 0.00010
O12 0.00047 -0.00297 -0.00063
O13 -0.01515 -0.04024 0.01206
O14 -0.00056 0.00017 -0.00097
O15 -0.00074 0.00596 -0.00257
O16 0.00085 -0.00009 0.00018
O17 -0.00078 -0.00012 -0.00014
O18 -0.00174 -0.00046 0.00023
O19 0.00049 -0.00039 -0.00058
O20 -0.00958 -0.00438 -0.00660
O21 -0.00034 0.00019 -0.00034
O22 -0.00003 0.00011 -0.00024
O23 0.00109 0.00019 0.00030
O24 0.00049 0.00034 -0.00048
O25 -0.00006 -0.00031 0.00035
O26 -0.00122 0.00145 0.00177
O27 -0.00059 -0.00065 0.00038
O28 0.00024 -0.00051 -0.00065
O29 -0.00065 -0.00018 0.00014
O30 0.00130 -0.00005 0.00249
O31 0.00037 -0.00003 -0.00199
O32 -0.00005 0.00045 0.00074
O33 0.00284 0.00102 0.00006
O34 0.00020 -0.00191 -0.00103
O35 -0.00113 0.00014 0.00088
O36 -0.00144 0.00157 -0.00258
Se1 -0.00016 0.00152 -0.00002
Se2 0.00235 -0.00485 0.00019
Se3 -0.00563 0.00188 0.00053
Se4 -0.00222 0.00245 -0.00019
Se5 -0.00100 0.00016 0.00139
Se6 0.00189 -0.00266 0.00121
Se7 0.00028 0.00040 0.00252
Se8 0.08192 0.07880 -0.02900
Se9 0.00017 -0.00161 0.00244
Se10 -0.00025 0.00095 -0.00128
Se11 0.00353 0.00046 -0.00135
Se12 0.00049 0.00008 -0.00045
Sr1 -0.00121 -0.00033 0.00008
Sr2 0.00119 0.00138 -0.00019
Sr3 0.00050 0.00054 0.00006
Sr4 -0.00300 -0.00151 -0.00157
Ba1 0.00004 0.00083 -0.00281
Ba2 -0.00145 -0.00181 -0.00107
Ba3 -0.00414 0.00056 0.00283
Ba4 0.00008 -0.00020 0.00106
Ba5 0.00937 -0.00144 0.00636
Ba6 -0.00016 0.00011 -0.00010
Pb1 0.00471 0.00150 -0.00173
Pb2 -0.00138 -0.00037 0.00106

O10 moved by -0.01500 0.00000 0.00000; energy -160025.062511
O1 0.00024 -0.00055 0.00003
O2 -0.00678 0.00071 -0.00234
O3 0.00029 -0.00203 0.00089
O4 0.00166 -0.00062 -0.00070
O5 -0.00445 -0.00054 -0.00008
O6 0.00014 -0.00355 0.00180
O7 0.00027 0.00059 -0.00029
O8 -0.00091 0.00173 0.00030
O9 0.00067 -0.00140 -0.00126
O10 0.07553 0.04099 -0.01923
O11 -0.00068 0.00018 -0.00060
O12 -0.00110 0.00321 -0.00078
O13 0.01599 0.03983 -0.01200
O14 0.00192 0.00004 0.00109
O15 -0.00072 -0.00271 0.00220
O16 -0.00221 -0.00074 0.00090
O17 0.00082 -0.00159 -0.00337
O18 -0.00019 0.00105 0.00034
O19 -0.00096 -0.00102 -0.00080
O20 0.00979 0.00469 0.00855
O21 -0.00014 0.00068 0.00205
O22 -0.00105 -0.00024 0.00010
O23 -0.00067 0.00105 -0.00090
O24 -0.00017 0.00019 -0.00070
O25 -0.00080 0.00024 0.00114
O26 0.00190 -0.00124 -0.00119
O27 -0.00164 -0.00052 0.00085
O28 0.00049 -0.00036 -0.00043
O29 0.00088 0.00029 0.00042
O30 -0.00278 -0.00111 -0.00067
O31 0.00155 -0.00041 0.00112
O32 -0.00047 0.00058 0.00165
O33 -0.00308 -0.00071 0.00380
O34 -0.00080 0.00034 0.00177
O35 0.00253 0.00032 0.00104
O36 0.00108 -0.00162 0.00367
Se1 -0.00076 -0.00243 0.00242
Se2 -0.00213 0.00399 -0.00198
Se3 0.00529 0.00009 -0.00090
Se4 -0.00073 0.00031 -0.00179
Se5 0.00103 0.00038 0.00142
Se6 0.00145 -0.00144 -0.00267
Se7 -0.00186 0.00075 0.00335
Se8 -0.08371 -0.08219 0.02805
Se9 -0.00166 0.00265 -0.00191
Se10 0.00339 -0.00040 -0.00348
Se11 -0.00447 0.00012 0.00025
Se12 0.00169 -0.00018 -0.00150
Sr1 0.00143 0.00019 -0.00104
Sr2 -0.00112 -0.00104 0.00083
Sr3 -0.00104 0.00025 -0.00100
Sr4 0.00302 0.00220 0.00156
Ba1 0.00114 -0.00146 0.00383
Ba2 0.00394 0.00162 0.00148
Ba3 0.00493 -0.00019 -0.00303
Ba4 -0.00118 -0.00060 -0.00078
Ba5 -0.01013 0.00188 -0.00771
Ba6 0.00115 0.00104 -0.00047
Pb1 -0.00621 -0.00157 -0.00022
Pb2 0.00043 0.00027 -0.00309

O10 moved by -0.00213 0.01485 -0.00001; energy -160025.060670
O1 0.00102 0.00062 0.00074
O2 0.00021 -0.00286 0.00000
O3 0.00277 0.00855 -0.00176
O4 0.00061 0.00187 0.00149
O5 0.00046 -0.00300 0.00198
O6 0.00443 0.00103 -0.00081
O7 -0.00067 0.00135 -0.00080
O8 -0.00089 0.00165 0.00316
O9 0.00036 0.00697 0.00165
O10 -0.03074 -0.33335 0.15421
O11 -0.00137 0.00279 -0.00029
O12 -0.00318 0.00560 -0.00080
O13 -0.02682 0.03101 -0.01232
O14 0.00331 0.00077 0.00376
O15 0.00082 0.01242 -0.00556
O16 -0.00025 -0.00341 0.00086
O17 0.00113 -0.00289 -0.00047
O18 -0.00566 0.00745 -0.00015
O19 -0.00036 0.00102 -0.00017
O20 -0.00157 -0.01927 -0.02700
O21 -0.00077 0.00113 -0.00017
O22 -0.00237 -0.00026 0.00135
O23 -0.00262 0.00295 -0.00237
O24 0.00017 0.00243 -0.00095
O25 -0.00014 -0.00321 0.00150
O26 0.00137 -0.00097 0.00248
O27 -0.00102 -0.00010 -0.00131
O28 0.00055 -0.00166 -0.00106
O29 0.00051 0.00145 0.00252
O30 -0.00082 -0.00075 -0.00294
O31 0.00040 -0.00032 -0.00477
O32 -0.00009 0.00062 0.00073
O33 -0.00233 -0.00097 0.00042
O34 -0.00019 -0.00042 0.00085
O35 0.00115 -0.00022 -0.00229
O36 0.00145 -0.00078 -0.00220
Se1 0.00085 -0.00694 0.00302
Se2 -0.00590 -0.00796 0.00027
Se3 -0.00052 0.00713 -0.00193
Se4 -0.00159 -0.00090 -0.00326
Se5 0.00203 -0.00230 0.00169
Se6 0.00622 -0.00749 0.00293
Se7 -0.00247 0.00186 0.00231
Se8 0.06242 0.30575 -0.10602
Se9 -0.00181 0.00088 0.00536
Se10 0.00159 -0.00025 0.00006
Se11 -0.00164 -0.00046 -0.00445
Se12 0.00102 0.00190 -0.00168
Sr1 -0.00071 -0.00097 0.00164
Sr2 0.00240 -0.01206 -0.00191
Sr3 0.00079 -0.00129 0.00074
Sr4 -0.00379 -0.00371 -0.00272
Ba1 0.00564 0.00404 0.00667
Ba2 -0.00107 -0.00169 -0.00258
Ba3 -0.00219 0.01086 -0.00213
Ba4 -0.00026 -0.00150 0.00056
Ba5 0.00226 0.00590 0.00253
Ba6 -0.00020 0.00009 -0.00064
Pb1 0.00336 -0.00568 -0.01766
Pb2 -0.00527 -0.00242 0.00772

O10 moved by 0.00213 -0.01485 0.00001; energy -160025.060740
O1 0.00175 -0.00213 -0.00054
O2 0.00000 0.00265 -0.00083
O3 -0.00251 -0.00911 0.00208
O4 -0.00003 -0.00327 -0.00224
O5 -0.00050 0.00266 -0.00207
O6 -0.00440 -0.00110 0.00136
O7 0.00109 -0.00211 0.00081
O8 0.00074 -0.00135 -0.00326
O9 -0.00090 -0.00640 -0.00152
O10 0.02618 0.31365 -0.14004
O11 0.00209 -0.00291 -0.00019
O12 0.00263 -0.00537 -0.00057
O13 0.02718 -0.03066 0.01196
O14 -0.00199 -0.00056 -0.00370
O15 -0.00224 -0.00908 0.00516
O16 -0.00109 0.00247 0.00027
O17 -0.00112 0.00118 -0.00302
O18 0.00374 -0.00690 0.00072
O19 -0.00012 -0.00242 -0.00121
O20 0.00176 0.01912 0.02843
O21 0.00029 -0.00027 0.00183
O22 0.00133 0.00014 -0.00151
O23 0.00299 -0.00168 0.00171
O24 0.00014 -0.00188 -0.00025
O25 -0.00068 0.00315 -0.00003
O26 -0.00067 0.00111 -0.00194
O27 -0.00120 -0.00103 0.00249
O28 0.00018 0.00081 -0.00005
O29 -0.00027 -0.00136 -0.00198
O30 -0.00065 -0.00042 0.00471
O31 0.00151 -0.00011 0.00382
O32 -0.00043 0.00041 0.00163
O33 0.00208 0.00131 0.00334
O34 -0.00041 -0.00121 -0.00014
O35 0.00026 0.00072 0.00418
O36 -0.00180 0.00080 0.00317
Se1 -0.00176 0.00605 -0.00068
Se2 0.00613 0.00706 -0.00215
Se3 0.00013 -0.00501 0.00140
Se4 -0.00137 0.00372 0.00126
Se5 -0.00197 0.00282 0.00114
Se6 -0.00290 0.00340 -0.00434
Se7 0.00093 -0.00072 0.00357
Se8 -0.05768 -0.28631 0.09180
Se9 0.00032 0.00007 -0.00473
Se10 0.00154 0.00080 -0.00472
Se11 0.00065 0.00116 0.00336
Se12 0.00112 -0.00202 -0.00026
Sr1 0.00093 0.00080 -0.00260
Sr2 -0.00230 0.01229 0.00249
Sr3 -0.00134 0.00207 -0.00165
Sr4 0.00377 0.00442 0.00264
Ba1 -0.00440 -0.00459 -0.00566
Ba2 0.00356 0.00144 0.00297
Ba3 0.00324 -0.01059 0.00179
Ba4 -0.00084 0.00072 -0.00021
Ba5 -0.00322 -0.00541 -0.00424
Ba6 0.00119 0.00108 0.00011
Pb1 -0.00487 0.00566 0.01576
Pb2 0.00423 0.00226 -0.00962

O10 moved by -0.00066 -0.00457 0.01427; energy -160025.061207
O1 0.00122 -0.00115 0.00008
O2 -0.00034 0.00075 -0.00278
O3 -0.00216 -0.00725 0.00091
O4 0.00060 0.00023 -0.00259
O5 -0.00075 0.00098 -0.00574
O6 -0.00267 -0.00261 -0.00002
O7 0.00114 -0.00331 -0.00082
O8 0.00015 0.00054 -0.00218
O9 -0.00033 -0.00292 -0.00563
O10 0.03146 0.23990 -0.18152
O11 0.00144 -0.00139 -0.00096
O12 0.00102 -0.00200 -0.00364
O13 0.02039 -0.01706 -0.00324
O14 0.00094 0.00029 0.00136
O15 -0.00224 -0.00338 0.00133
O16 -0.00128 0.00124 -0.00113
O17 0.00057 0.00095 -0.00039
O18 -0.00077 0.00193 0.00023
O19 -0.00020 -0.00161 -0.00159
O20 -0.01338 -0.02303 0.04369
O21 -0.00013 -0.00013 0.00254
O22 -0.00149 0.00002 0.00026
O23 0.00178 -0.00092 0.00094
O24 0.00021 -0.00075 -0.00011
O25 -0.00201 0.00143 0.00195
O26 -0.00021 0.00384 -0.00050
O27 -0.00196 -0.00243 0.00379
O28 0.00034 -0.00118 0.00126
O29 0.00033 0.00085 0.00173
O30 -0.00121 -0.00063 0.00721
O31 0.00201 -0.00058 0.00702
O32 -0.00047 0.00097 0.00332
O33 0.00302 0.00034 0.00621
O34 -0.00061 0.00000 0.00112
O35 0.00107 -0.00071 0.00539
O36 -0.00359 -0.00339 0.00893
Se1 -0.00198 0.00234 0.00291
Se2 0.00415 0.00686 0.00384
Se3 0.00088 -0.00040 0.00604
Se4 -0.00078 0.00171 -0.00023
Se5 -0.00100 0.00195 0.00142
Se6 0.00228 -0.00026 -0.00284
Se7 -0.00093 0.00075 0.00109
Se8 -0.04747 -0.19104 0.12378
Se9 0.00036 0.00492 -0.00843
Se10 0.00199 0.00120 -0.00779
Se11 0.00015 -0.00412 0.00056
Se12 0.00265 -0.00100 -0.00252
Sr1 0.00068 0.00137 -0.00275
Sr2 -0.00157 0.00684 0.00337
Sr3 -0.00083 0.00133 -0.00330
Sr4 0.00189 0.00174 0.00303
Ba1 -0.00571 -0.00089 -0.00499
Ba2 0.00224 0.00017 0.00344
Ba3 0.00582 -0.00535 0.00481
Ba4 -0.00076 -0.00083 -0.00270
Ba5 -0.00007 -0.00248 0.00442
Ba6 0.00045 -0.00005 -0.00235
Pb1 -0.00096 -0.00774 0.00567
Pb2 0.00661 0.00518 -0.01285

O10 moved by 0.00066 0.00457 -0.01427; energy -160025.061153
O1 0.00155 -0.00036 0.00012
O2 0.00053 -0.00097 0.00192
O3 0.00243 0.00670 -0.00062
O4 -0.00002 -0.00158 0.00179
O5 0.00067 -0.00130 0.00555
O6 0.00273 0.00250 0.00053
O7 -0.00071 0.00250 0.00077
O8 -0.00029 -0.00022 0.00205
O9 -0.00016 0.00364 0.00565
O10 -0.03516 -0.25390 0.18854
O11 -0.00073 0.00128 0.00045
O12 -0.00165 0.00231 0.00220
O13 -0.01950 0.01648 0.00359
O14 0.00043 -0.00008 -0.00121
O15 0.00078 0.00665 -0.00168
O16 -0.00007 -0.00217 0.00228
O17 -0.00053 -0.00266 -0.00308
O18 -0.00118 -0.00131 0.00034
O19 -0.00027 0.00021 0.00022
O20 0.01423 0.02458 -0.04359
O21 -0.00035 0.00102 -0.00081
O22 0.00040 -0.00016 -0.00038
O23 -0.00137 0.00217 -0.00154
O24 0.00011 0.00130 -0.00107
O25 0.00119 -0.00154 -0.00044
O26 0.00091 -0.00361 0.00108
O27 -0.00024 0.00125 -0.00258
O28 0.00039 0.00029 -0.00234
O29 -0.00010 -0.00073 -0.00116
O30 -0.00023 -0.00050 -0.00541
O31 -0.00012 0.00015 -0.00792
O32 -0.00005 0.00006 -0.00094
O33 -0.00319 0.00000 -0.00240
O34 0.00002 -0.00159 -0.00042
O35 0.00034 0.00116 -0.00348
O36 0.00315 0.00334 -0.00776
Se1 0.00105 -0.00327 -0.00047
Se2 -0.00395 -0.00770 -0.00557
Se3 -0.00121 0.00251 -0.00652
Se4 -0.00217 0.00108 -0.00174
Se5 0.00104 -0.00143 0.00138
Se6 0.00108 -0.00386 0.00137
Se7 -0.00065 0.00042 0.00475
Se8 0.04961 0.20406 -0.13081
Se9 -0.00185 -0.00383 0.00897
Se10 0.00110 -0.00064 0.00307
Se11 -0.00110 0.00467 -0.00166
Se12 -0.00051 0.00092 0.00054
Sr1 -0.00047 -0.00150 0.00180
Sr2 0.00165 -0.00653 -0.00274
Sr3 0.00029 -0.00053 0.00237
Sr4 -0.00189 -0.00102 -0.00304
Ba1 0.00696 0.00032 0.00594
Ba2 0.00022 -0.00042 -0.00305
Ba3 -0.00462 0.00559 -0.00510
Ba4 -0.00033 0.00000 0.00298
Ba5 -0.00048 0.00290 -0.00563
Ba6 0.00053 0.00118 0.00178
Pb1 -0.00048 0.00759 -0.00782
Pb2 -0.00776 -0.00539 0.01095

O11 moved by 0.01500 0.00000 0.00000; energy -160025.060318
O1 0.00830 -0.00736 0.00762
O2 -0.00196 0.00121 -0.00006
O3 0.00638 -0.00056 0.00037
O4 0.00171 0.00533 -0.00250
O5 -0.00073 -0.00366 0.00002
O6 0.01324 0.00582 0.00198
O7 0.00043 -0.01640 -0.02916
O8 0.00227 -0.00110 -0.00054
O9 0.00656 -0.00102 -0.00055
O10 0.00102 -0.00035 0.00101
O11 -0.36339 0.12443 0.01438
O12 -0.01319 -0.02944 0.01259
O13 0.00135 -0.00075 0.00030
O14 0.00296 0.00026 0.00094
O15 -0.00251 0.00298 -0.00003
O16 -0.00202 -0.00284 0.00043
O17 0.00408 0.00029 -0.00316
O18 -0.00222 0.00183 0.00340
O19 0.00476 -0.00635 -0.01232
O20 0.00036 -0.00040 0.00100
O21 -0.00084 0.00048 0.00152
O22 -0.00232 0.00090 -0.00080
O23 0.00392 -0.00089 -0.00165
O24 0.00069 0.00082 -0.00279
O25 -0.00157 0.00015 0.00059
O26 -0.00221 -0.00101 0.00072
O27 -0.00201 0.00020 0.00070
O28 0.00167 -0.00058 0.00017
O29 0.00014 0.00040 -0.00112
O30 -0.00175 -0.00116 -0.00015
O31 0.00173 -0.00068 -0.00152
O32 -0.00229 0.00096 0.00079
O33 -0.00199 0.00001 0.00092
O34 0.00078 -0.00383 0.00152
O35 0.00407 -0.00119 -0.00075
O36 0.00095 -0.00022 0.00040
Se1 0.35267 -0.08178 0.00748
Se2 -0.01266 0.00342 0.00103
Se3 0.00293 0.00468 -0.00071
Se4 -0.00812 0.00523 -0.00148
Se5 -0.00123 0.00194 0.00785
Se6 0.00621 -0.00350 -0.00095
Se7 -0.00243 0.00145 0.00323
Se8 -0.00043 0.00044 -0.00126
Se9 -0.00347 0.00127 0.00070
Se10 0.00226 0.00047 -0.00128
Se11 0.00088 -0.00164 0.00164
Se12 0.00203 -0.00122 -0.00054
Sr1 0.00586 -0.00491 -0.00947
Sr2 -0.00717 -0.00398 -0.00196
Sr3 -0.00449 -0.00375 0.00457
Sr4 0.00473 0.00953 0.00036
Ba1 0.00017 -0.00002 0.00041
Ba2 0.00340 -0.00568 0.00306
Ba3 0.00014 0.00037 -0.00012
Ba4 -0.00227 -0.00051 0.00020
Ba5 -0.00180 0.00836 0.00158
Ba6 0.00262 0.00125 -0.00051
Pb1 -0.00642 0.00173 -0.00792
Pb2 0.00025 0.00059 -0.00016

O11 moved by -0.01500 0.00000 0.00000; energy -160025.060162
O1 -0.00561 0.00583 -0.00738
O2 0.00216 -0.00141 -0.00080
O3 -0.00610 0.00012 -0.00005
O4 -0.00106 -0.00664 0.00169
O5 0.00071 0.00340 -0.00017
O6 -0.01312 -0.00581 -0.00144
O7 0.00006 0.01593 0.02979
O8 -0.00244 0.00142 0.00042
O9 -0.00713 0.00175 0.00059
O10 -0.00105 0.00285 -0.00036
O11 0.39322 -0.13855 -0.01553
O12 0.01297 0.03016 -0.01424
O13 -0.00040 -0.00003 -0.00013
O14 -0.00160 -0.00005 -0.00082
O15 0.00111 0.00036 -0.00029
O16 0.00068 0.00198 0.00069
O17 -0.00404 -0.00201 -0.00034
O18 0.00035 -0.00127 -0.00286
O19 -0.00524 0.00489 0.01088
O20 -0.00007 0.00074 0.00056
O21 0.00039 0.00043 0.00023
O22 0.00124 -0.00105 0.00065
O23 -0.00350 0.00215 0.00102
O24 -0.00038 -0.00027 0.00160
O25 0.00073 -0.00023 0.00090
O26 0.00291 0.00124 -0.00014
O27 -0.00020 -0.00134 0.00050
O28 -0.00095 -0.00028 -0.00127
O29 0.00010 -0.00028 0.00167
O30 0.00029 0.00002 0.00193
O31 0.00019 0.00025 0.00061
O32 0.00178 0.00006 0.00158
O33 0.00177 0.00032 0.00289
O34 -0.00138 0.00223 -0.00081
O35 -0.00269 0.00168 0.00267
O36 -0.00134 0.00020 0.00066
Se1 -0.38357 0.09386 -0.00474
Se2 0.01293 -0.00444 -0.00287
Se3 -0.00333 -0.00267 0.00025
Se4 0.00518 -0.00244 -0.00052
Se5 0.00129 -0.00144 -0.00509
Se6 -0.00299 -0.00060 -0.00059
Se7 0.00086 -0.00030 0.00265
Se8 -0.00018 -0.00281 -0.00003
Se9 0.00199 -0.00025 -0.00013
Se10 0.00086 0.00007 -0.00343
Se11 -0.00184 0.00217 -0.00272
Se12 0.00012 0.00113 -0.00141
Sr1 -0.00554 0.00485 0.00871
Sr2 0.00725 0.00434 0.00261
Sr3 0.00395 0.00459 -0.00553
Sr4 -0.00464 -0.00895 -0.00040
Ba1 0.00107 -0.00058 0.00060
Ba2 -0.00077 0.00564 -0.00289
Ba3 0.00112 -0.00013 -0.00029
Ba4 0.00116 -0.00030 0.00010
Ba5 0.00075 -0.00788 -0.00340
Ba6 -0.00162 -0.00010 -0.00004
Pb1 0.00491 -0.00173 0.00601
Pb2 -0.00128 -0.00078 -0.00178

O11 moved by -0.00213 0.01485 -0.00001; energy -160025.061650
O1 -0.00611 0.00244 -0.00736
O2 -0.00072 0.00185 -0.00034
O3 -0.00151 -0.00323 0.00028
O4 0.00515 0.00031 -0.00202
O5 -0.00027 0.00670 0.00142
O6 0.00370 -0.00006 0.00068
O7 -0.02263 0.00138 0.01637
O8 -0.00261 0.00102 -0.00085
O9 -0.00060 -0.00118 0.00007
O10 -0.00040 0.00427 -0.00026
O11 0.18787 -0.16508 -0.00514
O12 -0.03709 0.02350 -0.01515
O13 -0.00005 0.00106 0.00032
O14 0.00006 -0.00116 -0.00171
O15 0.00234 0.00062 0.00578
O16 -0.00030 0.00246 0.00140
O17 -0.00101 -0.00022 -0.00419
O18 0.00147 -0.00268 -0.00009
O19 -0.00504 0.00017 0.00862
O20 0.00028 0.00146 0.00144
O21 0.00007 0.00067 0.00240
O22 -0.00048 -0.00043 -0.00115
O23 -0.00164 0.00180 0.00114
O24 -0.00012 -0.00212 0.00029
O25 0.00001 0.00068 0.00065
O26 0.00180 0.00283 -0.00145
O27 -0.00097 -0.00013 0.00123
O28 0.00042 -0.00084 -0.00061
O29 0.00025 -0.00060 -0.00146
O30 -0.00105 0.00048 0.00172
O31 0.00082 0.00061 0.00068
O32 0.00018 -0.00059 0.00103
O33 0.00068 0.00188 0.00375
O34 -0.00095 0.00208 -0.00104
O35 -0.00130 0.00148 0.00234
O36 -0.00052 0.00138 0.00050
Se1 -0.13264 0.09936 0.00186
Se2 0.00110 0.00309 -0.00098
Se3 -0.00016 -0.00416 -0.00173
Se4 0.00293 -0.00100 0.00041
Se5 0.00083 0.00019 -0.00442
Se6 -0.00130 0.00377 -0.00543
Se7 0.00001 0.00177 0.00510
Se8 -0.00061 -0.00488 -0.00056
Se9 0.00041 -0.00095 -0.00029
Se10 0.00195 -0.00105 -0.00385
Se11 -0.00146 -0.00241 0.00224
Se12 0.00078 -0.00050 -0.00058
Sr1 -0.00132 0.00900 0.00325
Sr2 0.00091 0.00190 -0.00004
Sr3 0.00145 0.00466 -0.00193
Sr4 0.00017 0.01198 0.00152
Ba1 0.00075 -0.00175 -0.00002
Ba2 0.00226 0.00985 -0.00453
Ba3 0.00078 -0.00309 -0.00048
Ba4 -0.00045 -0.00043 0.00027
Ba5 0.00077 -0.00703 -0.00337
Ba6 0.00009 0.00047 0.00158
Pb1 0.00371 0.00024 0.00527
Pb2 -0.00069 -0.00180 -0.00259

O11 moved by 0.00213 -0.01485 0.00001; energy -160025.061654
O1 0.00896 -0.00396 0.00769
O2 0.00094 -0.00210 -0.00053
O3 0.00186 0.00283 -0.00002
O4 -0.00464 -0.00165 0.00124
O5 0.00026 -0.00717 -0.00160
O6 -0.00360 -0.00006 -0.00016
O7 0.02264 -0.00236 -0.01627
O8 0.00251 -0.00070 0.00076
O9 0.00013 0.00187 0.00005
O10 0.00035 -0.00182 0.00093
O11 -0.17945 0.16590 0.00515
O12 0.03529 -0.02257 0.01330
O13 0.00099 -0.00185 -0.00015
O14 0.00130 0.00138 0.00183
O15 -0.00384 0.00272 -0.00627
O16 -0.00105 -0.00339 -0.00032
O17 0.00103 -0.00150 0.00070
O18 -0.00342 0.00329 0.00068
O19 0.00464 -0.00157 -0.01011
O20 0.00000 -0.00114 0.00010
O21 -0.00054 0.00023 -0.00070
O22 -0.00059 0.00030 0.00101
O23 0.00206 -0.00055 -0.00177
O24 0.00043 0.00268 -0.00149
O25 -0.00085 -0.00077 0.00083
O26 -0.00116 -0.00266 0.00208
O27 -0.00124 -0.00104 -0.00005
O28 0.00031 -0.00001 -0.00050
O29 -0.00002 0.00073 0.00204
O30 -0.00040 -0.00165 0.00005
O31 0.00109 -0.00106 -0.00162
O32 -0.00070 0.00163 0.00132
O33 -0.00092 -0.00157 0.00004
O34 0.00036 -0.00371 0.00177
O35 0.00272 -0.00103 -0.00046
O36 0.00014 -0.00143 0.00056
Se1 0.12505 -0.09935 0.00070
Se2 -0.00096 -0.00401 -0.00084
Se3 -0.00026 0.00629 0.00132
Se4 -0.00591 0.00379 -0.00242
Se5 -0.00079 0.00033 0.00727
Se6 0.00464 -0.00799 0.00405
Se7 -0.00159 -0.00064 0.00077
Se8 0.00002 0.00258 -0.00073
Se9 -0.00191 0.00201 0.00089
Se10 0.00116 0.00163 -0.00083
Se11 0.00054 0.00298 -0.00337
Se12 0.00136 0.00041 -0.00136
Sr1 0.00160 -0.00924 -0.00413
Sr2 -0.00087 -0.00171 0.00063
Sr3 -0.00202 -0.00393 0.00106
Sr4 0.00008 -0.01336 -0.00180
Ba1 0.00049 0.00117 0.00106
Ba2 0.00039 -0.01004 0.00469
Ba3 0.00046 0.00339 0.00006
Ba4 -0.00066 -0.00037 0.00003
Ba5 -0.00183 0.00768 0.00155
Ba6 0.00090 0.00069 -0.00217
Pb1 -0.00520 -0.00019 -0.00725
Pb2 -0.00034 0.00165 0.00070

O11 moved by -0.00066 -0.00457 0.01427; energy -160025.062400
O1 0.01030 -0.00740 0.00488
O2 0.00106 -0.00262 -0.00084
O3 0.00091 0.00147 -0.00166
O4 -0.00375 -0.00273 -0.00086
O5 0.00014 -0.00209 -0.00161
O6 -0.00017 0.00039 -0.00295
O7 -0.03470 0.01522 -0.00082
O8 0.00063 -0.00070 -0.00204
O9 -0.00092 -0.00013 -0.00269
O10 0.00034 0.00043 -0.00023
O11 -0.01013 0.03611 -0.08330
O12 0.02397 -0.01297 -0.00248
O13 0.00084 -0.00060 -0.00043
O14 0.00079 0.00005 0.00204
O15 0.00064 0.00399 -0.00059
O16 -0.00057 -0.00117 0.00054
O17 -0.00146 -0.00220 0.00343
O18 0.00141 0.00055 -0.00017
O19 -0.00297 0.00319 0.00124
O20 0.00014 -0.00035 0.00062
O21 0.00127 0.00272 0.00449
O22 -0.00022 -0.00272 0.00318
O23 -0.00101 0.00129 0.00036
O24 -0.00032 0.00109 0.00113
O25 -0.00081 -0.00006 0.00190
O26 0.00040 -0.00081 0.00053
O27 -0.00155 0.00046 0.00210
O28 0.00154 -0.00266 0.00278
O29 0.00015 -0.00028 0.00167
O30 -0.00148 -0.00034 0.00139
O31 0.00105 0.00040 0.00081
O32 -0.00107 0.00043 0.00580
O33 -0.00027 0.00180 0.00226
O34 0.00050 -0.00350 0.00165
O35 -0.00022 0.00118 0.00195
O36 -0.00012 0.00004 0.00067
Se1 0.02692 -0.02685 0.05537
Se2 -0.00032 -0.00127 0.00326
Se3 -0.00102 0.00356 0.00081
Se4 -0.00596 0.00475 0.00043
Se5 0.00088 -0.00123 -0.00069
Se6 -0.00345 -0.00454 -0.00052
Se7 -0.00098 0.00175 -0.00213
Se8 -0.00056 -0.00066 -0.00016
Se9 -0.00044 -0.00025 -0.00046
Se10 0.00208 -0.00083 -0.00340
Se11 -0.00049 0.00277 -0.00233
Se12 0.00179 0.00163 -0.00559
Sr1 -0.00121 -0.00157 0.00401
Sr2 -0.00008 -0.00112 0.00260
Sr3 0.00158 0.00111 -0.00302
Sr4 -0.00017 -0.00175 0.00627
Ba1 0.00062 -0.00002 -0.00053
Ba2 -0.00039 -0.00519 0.01074
Ba3 0.00055 0.00123 0.00134
Ba4 -0.00112 -0.00027 -0.00215
Ba5 -0.00044 -0.00054 0.00169
Ba6 0.00102 0.00190 -0.00378
Pb1 -0.00273 0.00113 -0.00408
Pb2 -0.00038 -0.00117 -0.00244

O11 moved by 0.00066 0.00457 -0.01427; energy -160025.062407
O1 -0.00742 0.00582 -0.00463
O2 -0.00089 0.00242 -0.00001
O3 -0.00055 -0.00188 0.00192
O4 0.00427 0.00138 0.00005
O5 -0.00017 0.00176 0.00146
O6 0.00027 -0.00047 0.00349
O7 0.03474 -0.01563 0.00077
O8 -0.00077 0.00102 0.00191
O9 0.00050 0.00082 0.00282
O10 -0.00038 0.00202 0.00090
O11 0.00818 -0.03688 0.08262
O12 -0.02504 0.01347 0.00131
O13 0.00011 -0.00019 0.00061
O14 0.00059 0.00016 -0.00192
O15 -0.00210 -0.00069 0.00023
O16 -0.00080 0.00025 0.00058
O17 0.00155 0.00050 -0.00698
O18 -0.00340 0.00005 0.00080
O19 0.00254 -0.00462 -0.00263
O20 0.00015 0.00068 0.00094
O21 -0.00179 -0.00189 -0.00284
O22 -0.00087 0.00261 -0.00334
O23 0.00142 -0.00003 -0.00097
O24 0.00064 -0.00056 -0.00233
O25 -0.00005 -0.00001 -0.00042
O26 0.00029 0.00100 0.00006
O27 -0.00067 -0.00160 -0.00090
O28 -0.00080 0.00178 -0.00387
O29 0.00009 0.00041 -0.00111
O30 0.00002 -0.00082 0.00037
O31 0.00087 -0.00085 -0.00175
O32 0.00054 0.00061 -0.00344
O33 0.00002 -0.00147 0.00151
O34 -0.00109 0.00188 -0.00093
O35 0.00166 -0.00072 -0.00008
O36 -0.00025 -0.00008 0.00038
Se1 -0.02531 0.02519 -0.05275
Se2 0.00040 0.00034 -0.00509
Se3 0.00066 -0.00146 -0.00128
Se4 0.00300 -0.00196 -0.00239
Se5 -0.00085 0.00177 0.00349
Se6 0.00690 0.00044 -0.00103
Se7 -0.00061 -0.00057 0.00803
Se8 -0.00004 -0.00165 -0.00115
Se9 -0.00107 0.00129 0.00106
Se10 0.00104 0.00138 -0.00128
Se11 -0.00046 -0.00220 0.00123
Se12 0.00037 -0.00175 0.00365
Sr1 0.00174 0.00171 -0.00425
Sr2 0.00013 0.00133 -0.00203
Sr3 -0.00213 -0.00038 0.00216
Sr4 0.00018 0.00248 -0.00635
Ba1 0.00062 -0.00058 0.00154
Ba2 0.00344 0.00552 -0.01116
Ba3 0.00071 -0.00095 -0.00175
Ba4 0.00003 -0.00053 0.00246
Ba5 -0.00063 0.00118 -0.00347
Ba6 -0.00004 -0.00074 0.00322
Pb1 0.00118 -0.00110 0.00203
Pb2 -0.00066 0.00103 0.00052

O12 moved by 0.01500 0.00000 0.00000; energy -160025.062569
O1 0.00257 -0.00130 0.00097
O2 0.00056 0.00460 -0.00272
O3 0.00148 0.00026 -0.00010
O4 0.00033 0.00371 -0.00273
O5 -0.00075 0.00117 0.00090
O6 0.00627 -0.00060 0.00172
O7 -0.01045 -0.00491 -0.00436
O8 0.00068 0.00049 0.00016
O9 0.00456 0.00077 0.00021
O10 0.00077 -0.00157 0.00087
O11 -0.01266 -0.03871 0.01269
O12 -0.06754 -0.03228 0.01730
O13 0.00142 -0.00072 0.00035
O14 0.00315 0.00080 0.00357
O15 -0.00241 0.00185 0.00049
O16 -0.00071 0.00151 -0.00066
O17 0.00543 -0.00061 -0.00235
O18 -0.00287 0.00200 0.00153
O19 0.00062 -0.00227 -0.00130
O20 -0.00009 -0.00120 0.00096
O21 -0.00114 0.00008 0.00064
O22 -0.00157 0.00149 -0.00311
O23 0.00137 0.00049 -0.00029
O24 0.00076 -0.00058 -0.00208
O25 -0.00265 -0.00053 0.00133
O26 -0.00104 -0.00002 0.00045
O27 -0.00128 -0.00086 0.00066
O28 0.00082 -0.00110 -0.00031
O29 -0.00009 0.00010 -0.00068
O30 -0.00181 -0.00054 0.00026
O31 0.00101 -0.00024 -0.00094
O32 -0.00071 0.00077 -0.00010
O33 -0.00037 0.00082 0.00389
O34 0.00007 -0.00073 0.00057
O35 0.00100 -0.00003 0.00030
O36 0.00024 0.00010 0.00038
Se1 0.07538 0.06893 -0.02344
Se2 -0.00484 -0.00046 0.00044
Se3 0.00273 -0.00377 0.00117
Se4 -0.00263 0.00130 -0.00116
Se5 -0.00077 0.00118 0.00236
Se6 0.00624 -0.00153 -0.00174
Se7 -0.00292 0.00160 0.00278
Se8 0.00018 0.00071 -0.00153
Se9 -0.00129 0.00082 0.00086
Se10 0.00257 0.00020 -0.00302
Se11 0.00071 -0.00043 0.00065
Se12 0.00226 -0.00240 0.00103
Sr1 -0.00043 0.00064 -0.00343
Sr2 -0.00264 -0.00154 -0.00099
Sr3 -0.00044 0.00043 0.00046
Sr4 0.00104 0.00192 -0.00032
Ba1 -0.00093 -0.00018 0.00127
Ba2 -0.00444 0.00047 0.00383
Ba3 -0.00211 -0.00145 -0.00150
Ba4 -0.00110 -0.00130 0.00027
Ba5 0.00502 0.00041 -0.00242
Ba6 0.00098 0.00058 0.00043
Pb1 0.00194 0.00137 -0.00406
Pb2 0.00060 0.00030 -0.00039

O12 moved by -0.01500 0.00000 0.00000; energy -160025.062585
O1 0.00019 -0.00018 -0.00079
O2 -0.00036 -0.00478 0.00185
O3 -0.00112 -0.00076 0.00040
O4 0.00026 -0.00498 0.00190
O5 0.00071 -0.00147 -0.00102
O6 -0.00617 0.00049 -0.00116
O7 0.01090 0.00416 0.00397
O8 -0.00082 -0.00016 -0.00027
O9 -0.00511 -0.00011 -0.00006
O10 -0.00081 0.00407 -0.00020
O11 0.01350 0.03815 -0.01299
O12 0.06561 0.03144 -0.01727
O13 -0.00048 -0.00005 -0.00017
O14 -0.00179 -0.00060 -0.00350
O15 0.00096 0.00148 -0.00087
O16 -0.00062 -0.00234 0.00175
O17 -0.00540 -0.00110 -0.00120
O18 0.00094 -0.00143 -0.00096
O19 -0.00110 0.00084 -0.00005
O20 0.00038 0.00155 0.00060
O21 0.00066 0.00080 0.00106
O22 0.00050 -0.00161 0.00293
O23 -0.00095 0.00077 -0.00033
O24 -0.00044 0.00109 0.00087
O25 0.00183 0.00046 0.00012
O26 0.00171 0.00023 0.00014
O27 -0.00094 -0.00030 0.00052
O28 -0.00009 0.00025 -0.00082
O29 0.00033 0.00003 0.00123
O30 0.00035 -0.00062 0.00150
O31 0.00090 -0.00020 0.00000
O32 0.00019 0.00026 0.00241
O33 0.00011 -0.00050 -0.00009
O34 -0.00067 -0.00086 0.00014
O35 0.00043 0.00048 0.00159
O36 -0.00061 -0.00014 0.00068
Se1 -0.07521 -0.06837 0.02510
Se2 0.00495 -0.00038 -0.00235
Se3 -0.00316 0.00578 -0.00167
Se4 -0.00031 0.00147 -0.00082
Se5 0.00080 -0.00063 0.00044
Se6 -0.00290 -0.00258 0.00030
Se7 0.00134 -0.00044 0.00314
Se8 -0.00077 -0.00305 0.00023
Se9 -0.00021 0.00022 -0.00027
Se10 0.00055 0.00036 -0.00167
Se11 -0.00164 0.00096 -0.00173
Se12 -0.00012 0.00229 -0.00292
Sr1 0.00072 -0.00076 0.00250
Sr2 0.00268 0.00180 0.00156
Sr3 -0.00016 0.00031 -0.00130
Sr4 -0.00103 -0.00131 0.00026
Ba1 0.00217 -0.00043 -0.00024
Ba2 0.00733 -0.00079 -0.00363
Ba3 0.00335 0.00168 0.00106
Ba4 -0.00001 0.00050 0.00006
Ba5 -0.00609 0.00025 0.00063
Ba6 0.00002 0.00057 -0.00097
Pb1 -0.00364 -0.00133 0.00189
Pb2 -0.00163 -0.00047 -0.00150

O12 moved by -0.00213 0.01485 -0.00001; energy -160025.060828
O1 -0.00185 0.00179 -0.00228
O2 0.00483 0.00145 -0.00170
O3 0.00193 -0.00359 0.00045
O4 0.00238 0.01093 -0.00575
O5 0.00139 0.00610 0.00126
O6 -0.00109 -0.00275 0.00077
O7 -0.00263 -0.02168 -0.02417
O8 -0.00021 0.00180 0.00035
O9 -0.00054 -0.00233 0.00350
O10 -0.00322 0.00670 -0.00052
O11 -0.02702 0.02377 -0.01094
O12 -0.02092 -0.30263 0.13237
O13 -0.00138 0.00269 0.00024
O14 -0.00088 -0.00083 -0.00578
O15 -0.00018 0.00378 0.00280
O16 0.00267 0.00815 -0.00240
O17 -0.00567 -0.00113 -0.00454
O18 0.00196 -0.00266 0.00276
O19 -0.00117 0.00066 0.00271
O20 -0.00010 0.00183 0.00004
O21 0.00049 0.00197 0.00318
O22 0.00080 -0.00086 -0.00249
O23 -0.00022 0.00201 0.00041
O24 0.00001 0.00029 -0.00008
O25 0.00083 0.00010 -0.00162
O26 -0.00285 0.00372 0.00010
O27 -0.00134 -0.00147 -0.00040
O28 -0.00007 0.00087 -0.00286
O29 -0.00001 0.00048 -0.00223
O30 0.00090 0.00004 0.00261
O31 0.00090 -0.00002 -0.00131
O32 -0.00086 0.00040 -0.00388
O33 0.00052 -0.00168 0.00341
O34 -0.00034 0.00125 -0.00019
O35 0.00133 -0.00202 0.00064
O36 -0.00146 0.00017 0.00139
Se1 0.04695 0.27759 -0.09556
Se2 -0.00011 0.00551 -0.00403
Se3 -0.00622 -0.00685 0.00091
Se4 0.00064 -0.00120 -0.00046
Se5 0.00012 -0.00179 -0.00101
Se6 -0.00106 -0.00155 -0.00500
Se7 0.00061 -0.00048 0.00673
Se8 0.00106 -0.00773 0.00120
Se9 -0.00071 0.00190 0.00032
Se10 0.00103 0.00095 -0.00272
Se11 0.00303 -0.00499 0.00320
Se12 -0.00009 0.00063 0.00420
Sr1 0.00595 0.00353 0.00698
Sr2 -0.00423 -0.00372 -0.00299
Sr3 -0.00413 -0.00138 0.00615
Sr4 0.00265 -0.01149 -0.00244
Ba1 -0.00029 -0.00193 0.00258
Ba2 -0.00031 0.01077 -0.00283
Ba3 -0.00165 -0.00147 -0.00328
Ba4 -0.00143 -0.00029 0.00028
Ba5 0.00057 0.00231 -0.00967
Ba6 0.00116 -0.00003 0.00078
Pb1 0.00882 0.00680 0.00936
Pb2 0.00072 -0.00236 0.00145

O12 moved by 0.00213 -0.01485 0.00001; energy -160025.060722
O1 0.00465 -0.00330 0.00251
O2 -0.00455 -0.00168 0.00082
O3 -0.00163 0.00321 -0.00018
O4 -0.00183 -0.01233 0.00497
O5 -0.00139 -0.00634 -0.00143
O6 0.00118 0.00267 -0.00027
O7 0.00312 0.02145 0.02432
O8 0.00008 -0.00147 -0.00047
O9 0.00008 0.00304 -0.00345
O10 0.00311 -0.00418 0.00116
O11 0.02827 -0.02476 0.01092
O12 0.02342 0.32373 -0.14782
O13 0.00232 -0.00347 -0.00009
O14 0.00224 0.00106 0.00591
O15 -0.00127 -0.00043 -0.00323
O16 -0.00396 -0.00891 0.00346
O17 0.00574 -0.00060 0.00108
O18 -0.00389 0.00329 -0.00214
O19 0.00071 -0.00204 -0.00410
O20 0.00039 -0.00155 0.00149
O21 -0.00097 -0.00107 -0.00146
O22 -0.00188 0.00069 0.00241
O23 0.00062 -0.00074 -0.00104
O24 0.00031 0.00029 -0.00110
O25 -0.00168 -0.00021 0.00312
O26 0.00353 -0.00352 0.00051
O27 -0.00087 0.00031 0.00160
O28 0.00080 -0.00175 0.00178
O29 0.00025 -0.00035 0.00284
O30 -0.00234 -0.00119 -0.00082
O31 0.00101 -0.00041 0.00039
O32 0.00034 0.00063 0.00627
O33 -0.00074 0.00200 0.00037
O34 -0.00025 -0.00286 0.00091
O35 0.00006 0.00248 0.00126
O36 0.00106 -0.00022 -0.00032
Se1 -0.05165 -0.29943 0.11117
Se2 0.00027 -0.00651 0.00228
Se3 0.00575 0.00887 -0.00130
Se4 -0.00362 0.00399 -0.00154
Se5 -0.00008 0.00228 0.00384
Se6 0.00443 -0.00270 0.00353
Se7 -0.00219 0.00164 -0.00091
Se8 -0.00165 0.00538 -0.00243
Se9 -0.00077 -0.00085 0.00026
Se10 0.00207 -0.00040 -0.00198
Se11 -0.00397 0.00553 -0.00432
Se12 0.00224 -0.00068 -0.00618
Sr1 -0.00574 -0.00373 -0.00794
Sr2 0.00434 0.00396 0.00364
Sr3 0.00360 0.00216 -0.00710
Sr4 -0.00268 0.01221 0.00243
Ba1 0.00152 0.00135 -0.00155
Ba2 0.00295 -0.01100 0.00315
Ba3 0.00289 0.00176 0.00287
Ba4 0.00033 -0.00053 0.00000
Ba5 -0.00171 -0.00152 0.00807
Ba6 -0.00018 0.00117 -0.00137
Pb1 -0.01044 -0.00659 -0.01146
Pb2 -0.00174 0.00220 -0.00337

O12 moved by -0.00066 -0.00457 0.01427; energy -160025.061180
O1 0.00359 -0.00268 0.00196
O2 -0.00249 -0.00322 -0.00074
O3 -0.00157 0.00108 -0.00140
O4 -0.00150 -0.00761 0.00184
O5 -0.00041 -0.00309 -0.00510
O6 0.00045 0.00083 -0.00201
O7 -0.00877 -0.02446 0.04100
O8 0.00012 -0.00063 -0.00048
O9 -0.00045 0.00133 -0.00739
O10 0.00095 -0.00031 -0.00238
O11 0.02283 -0.01607 -0.00319
O12 0.02996 0.24466 -0.18743
O13 0.00152 -0.00169 -0.00077
O14 0.00247 0.00132 0.00854
O15 -0.00035 0.00267 -0.00402
O16 -0.00308 -0.00682 0.00215
O17 0.00877 -0.00168 0.00432
O18 -0.00286 0.00508 -0.00046
O19 0.00016 -0.00043 -0.00340
O20 0.00038 -0.00320 -0.00016
O21 -0.00014 0.00137 0.00200
O22 -0.00278 -0.00277 0.00651
O23 0.00022 0.00018 -0.00057
O24 0.00021 0.00161 -0.00018
O25 -0.00160 -0.00149 0.00404
O26 0.00134 0.00025 0.00041
O27 -0.00097 -0.00135 0.00291
O28 0.00070 -0.00357 0.00313
O29 0.00001 -0.00021 0.00305
O30 -0.00093 -0.00022 0.00244
O31 0.00092 0.00032 0.00200
O32 0.00078 -0.00023 0.00945
O33 0.00132 0.00275 0.00434
O34 -0.00015 -0.00175 0.00117
O35 -0.00150 0.00164 0.00330
O36 -0.00132 -0.00010 0.00113
Se1 -0.04069 -0.19760 0.13650
Se2 0.00144 -0.00094 0.00653
Se3 0.00327 0.00794 0.00405
Se4 -0.00293 0.00317 -0.00168
Se5 0.00044 0.00026 0.00279
Se6 0.00308 -0.00767 0.00218
Se7 -0.00242 0.00245 -0.00424
Se8 -0.00174 0.00124 0.00128
Se9 0.00085 -0.00015 -0.00185
Se10 0.00186 0.00008 -0.00499
Se11 -0.00111 0.00292 -0.00359
Se12 0.00240 0.00315 -0.00923
Sr1 -0.00803 -0.00019 -0.00804
Sr2 0.00246 0.00179 0.00384
Sr3 0.00541 0.00475 -0.00899
Sr4 -0.00176 0.00774 0.00274
Ba1 0.00097 0.00217 -0.00141
Ba2 0.00470 -0.00608 0.00666
Ba3 0.00136 -0.00002 0.00297
Ba4 -0.00048 -0.00202 -0.00205
Ba5 -0.00084 -0.00569 0.00602
Ba6 0.00007 -0.00007 -0.00320
Pb1 -0.01291 -0.00031 -0.00753
Pb2 -0.00121 0.00156 -0.00476

O12 moved by 0.00066 0.00457 -0.01427; energy -160025.061263
O1 -0.00082 0.00118 -0.00178
O2 0.00273 0.00302 -0.00009
O3 0.00189 -0.00148 0.00165
O4 0.00207 0.00630 -0.00268
O5 0.00039 0.00274 0.00500
O6 -0.00035 -0.00091 0.00253
O7 0.00881 0.02252 -0.03961
O8 -0.00026 0.00095 0.00035
O9 0.00001 -0.00064 0.00755
O10 -0.00099 0.00275 0.00309
O11 -0.02202 0.01579 0.00253
O12 -0.02828 -0.22754 0.17843
O13 -0.00058 0.00091 0.00095
O14 -0.00113 -0.00114 -0.00851
O15 -0.00110 0.00064 0.00365
O16 0.00177 0.00602 -0.00106
O17 -0.00888 -0.00004 -0.00787
O18 0.00092 -0.00453 0.00104
O19 -0.00063 -0.00097 0.00204
O20 -0.00009 0.00355 0.00174
O21 -0.00035 -0.00050 -0.00031
O22 0.00175 0.00265 -0.00676
O23 0.00018 0.00109 -0.00005
O24 0.00010 -0.00107 -0.00100
O25 0.00075 0.00142 -0.00254
O26 -0.00066 -0.00005 0.00018
O27 -0.00124 0.00022 -0.00173
O28 0.00003 0.00273 -0.00425
O29 0.00022 0.00031 -0.00251
O30 -0.00053 -0.00095 -0.00068
O31 0.00098 -0.00075 -0.00294
O32 -0.00128 0.00125 -0.00709
O33 -0.00156 -0.00243 -0.00058
O34 -0.00045 0.00015 -0.00046
O35 0.00289 -0.00115 -0.00142
O36 0.00095 0.00008 -0.00009
Se1 0.03787 0.18093 -0.12745
Se2 -0.00134 -0.00004 -0.00834
Se3 -0.00370 -0.00592 -0.00459
Se4 -0.00003 -0.00040 -0.00028
Se5 -0.00040 0.00026 0.00001
Se6 0.00026 0.00358 -0.00362
Se7 0.00087 -0.00131 0.01017
Se8 0.00116 -0.00355 -0.00262
Se9 -0.00233 0.00117 0.00247
Se10 0.00125 0.00045 0.00033
Se11 0.00017 -0.00236 0.00252
Se12 -0.00023 -0.00330 0.00731
Sr1 0.00821 0.00002 0.00716
Sr2 -0.00239 -0.00156 -0.00327
Sr3 -0.00591 -0.00395 0.00810
Sr4 0.00176 -0.00709 -0.00279
Ba1 0.00027 -0.00279 0.00243
Ba2 -0.00214 0.00586 -0.00641
Ba3 -0.00010 0.00032 -0.00339
Ba4 -0.00062 0.00123 0.00237
Ba5 -0.00030 0.00642 -0.00762
Ba6 0.00091 0.00125 0.00266
Pb1 0.01134 0.00040 0.00528
Pb2 0.00018 -0.00175 0.00285

O13 moved by 0.01500 0.00000 0.00000; energy -160025.060298
O1 0.00492 -0.00246 -0.00131
O2 0.01054 0.00369 0.00099
O3 -0.00091 -0.00321 0.00007
O4 -0.00153 0.00019 -0.00089
O5 0.00820 -0.00187 -0.00006
O6 -0.00175 0.00095 0.00065
O7 0.00053 -0.00095 0.00031
O8 0.00544 -0.00544 -0.01133
O9 -0.00110 -0.00326 0.00089
O10 -0.01583 -0.02847 0.01124
O11 0.00122 -0.00045 0.00005
O12 0.00064 -0.00161 -0.00010
O13 -0.37557 0.14616 0.01821
O14 -0.00056 -0.00031 -0.00133
O15 0.00057 0.00751 -0.00236
O16 0.00504 -0.00011 0.00077
O17 -0.00189 -0.00049 -0.00291
O18 -0.00258 -0.00190 0.00055
O19 0.00215 -0.00188 -0.00099
O20 -0.00236 -0.01317 -0.03305
O21 -0.00028 0.00078 -0.00045
O22 0.00060 -0.00013 -0.00032
O23 0.00652 -0.00497 0.00636
O24 0.00127 -0.00238 0.00042
O25 0.00285 -0.00142 -0.00053
O26 -0.00141 0.00187 0.00343
O27 0.00120 -0.00106 0.00122
O28 -0.00051 0.00075 -0.00029
O29 -0.00070 -0.00003 0.00040
O30 0.00222 -0.00014 0.00032
O31 -0.00119 -0.00003 -0.00050
O32 0.00064 0.00008 0.00007
O33 0.00307 0.00160 -0.00056
O34 0.00027 -0.00017 -0.00192
O35 -0.00085 0.00040 0.00058
O36 -0.00210 0.00107 -0.00013
Se1 -0.00067 0.00135 0.00034
Se2 0.00286 0.00340 -0.00215
Se3 -0.01242 0.00417 0.00214
Se4 -0.00257 0.00332 0.00574
Se5 -0.00652 0.00356 0.00064
Se6 0.00223 -0.00335 0.00162
Se7 0.00013 0.00020 0.00423
Se8 0.37418 -0.10497 0.00328
Se9 0.00050 -0.00068 0.00049
Se10 -0.00048 0.00168 -0.00118
Se11 0.00449 -0.00116 0.00020
Se12 -0.00181 0.00060 -0.00043
Sr1 -0.00040 0.00015 -0.00071
Sr2 0.00484 0.00909 0.00071
Sr3 0.00041 0.00117 0.00025
Sr4 -0.00685 -0.00384 -0.00244
Ba1 0.00435 -0.00413 -0.00620
Ba2 0.00075 0.00025 0.00034
Ba3 0.00201 -0.00596 0.00286
Ba4 0.00157 0.00029 0.00013
Ba5 -0.00427 0.00193 -0.00638
Ba6 -0.00113 0.00044 -0.00005
Pb1 -0.00133 0.00894 0.00178
Pb2 -0.00664 -0.00554 0.00731

O13 moved by -0.01500 0.00000 0.00000; energy -160025.060421
O1 -0.00216 0.00097 0.00152
O2 -0.01035 -0.00398 -0.00186
O3 0.00122 0.00274 0.00020
O4 0.00207 -0.00158 0.00003
O5 -0.00813 0.00152 -0.00005
O6 0.00186 -0.00105 -0.00012
O7 -0.00012 0.00016 -0.00033
O8 -0.00559 0.00583 0.01129
O9 0.00060 0.00390 -0.00080
O10 0.01530 0.03053 -0.01036
O11 -0.00052 0.00034 -0.00054
O12 -0.00127 0.00185 -0.00128
O13 0.34911 -0.13227 -0.01655
O14 0.00193 0.00051 0.00144
O15 -0.00208 -0.00423 0.00198
O16 -0.00637 -0.00078 0.00030
O17 0.00192 -0.00124 -0.00060
O18 0.00064 0.00244 0.00003
O19 -0.00260 0.00049 -0.00038
O20 0.00253 0.01328 0.03400
O21 -0.00020 0.00010 0.00216
O22 -0.00167 -0.00002 0.00017
O23 -0.00605 0.00627 -0.00702
O24 -0.00095 0.00293 -0.00160
O25 -0.00366 0.00132 0.00200
O26 0.00203 -0.00164 -0.00282
O27 -0.00340 -0.00010 -0.00002
O28 0.00124 -0.00162 -0.00081
O29 0.00090 0.00011 0.00009
O30 -0.00368 -0.00101 0.00145
O31 0.00308 -0.00040 -0.00043
O32 -0.00116 0.00094 0.00228
O33 -0.00331 -0.00127 0.00437
O34 -0.00086 -0.00143 0.00264
O35 0.00224 0.00007 0.00131
O36 0.00174 -0.00108 0.00119
Se1 -0.00023 -0.00222 0.00204
Se2 -0.00270 -0.00428 0.00032
Se3 0.01194 -0.00203 -0.00256
Se4 -0.00042 -0.00052 -0.00768
Se5 0.00655 -0.00305 0.00219
Se6 0.00111 -0.00073 -0.00308
Se7 -0.00171 0.00098 0.00165
Se8 -0.34641 0.08879 -0.00587
Se9 -0.00198 0.00171 0.00010
Se10 0.00360 -0.00113 -0.00353
Se11 -0.00532 0.00173 -0.00119
Se12 0.00395 -0.00068 -0.00151
Sr1 0.00061 -0.00030 -0.00023
Sr2 -0.00486 -0.00872 -0.00010
Sr3 -0.00095 -0.00036 -0.00114
Sr4 0.00687 0.00444 0.00237
Ba1 -0.00318 0.00345 0.00710
Ba2 0.00172 -0.00044 0.00005
Ba3 -0.00094 0.00603 -0.00308
Ba4 -0.00268 -0.00109 0.00017
Ba5 0.00322 -0.00135 0.00452
Ba6 0.00214 0.00072 -0.00050
Pb1 -0.00018 -0.00883 -0.00374
Pb2 0.00559 0.00531 -0.00917

O13 moved by -0.00213 0.01485 -0.00001; energy -160025.061536
O1 -0.00046 0.00054 0.00155
O2 0.00233 0.00007 0.00001
O3 0.00031 0.00378 0.00113
O4 0.00271 -0.00109 0.00541
O5 -0.00050 -0.00170 -0.00007
O6 -0.00058 0.00166 0.00035
O7 0.00034 0.00117 0.00057
O8 -0.00510 0.00117 0.00904
O9 -0.00034 0.00674 0.00066
O10 -0.03680 0.03010 -0.01220
O11 -0.00013 0.00141 -0.00006
O12 -0.00077 0.00343 -0.00118
O13 0.18503 -0.18022 -0.00649
O14 0.00060 0.00099 0.00125
O15 0.00545 0.00500 -0.00307
O16 -0.00223 -0.00283 0.00051
O17 0.00070 0.00043 -0.00026
O18 -0.00099 0.00427 -0.00128
O19 -0.00270 0.00010 -0.00163
O20 -0.01824 0.00195 0.01878
O21 -0.00009 -0.00072 -0.00115
O22 -0.00087 0.00139 -0.00010
O23 -0.00675 0.00290 -0.00753
O24 -0.00053 0.00290 -0.00186
O25 -0.00226 0.00093 0.00169
O26 0.00260 -0.00228 -0.00038
O27 -0.00108 -0.00101 0.00129
O28 0.00050 0.00012 0.00000
O29 0.00066 0.00027 0.00229
O30 -0.00166 -0.00227 0.00067
O31 0.00138 -0.00117 -0.00061
O32 -0.00043 0.00142 0.00236
O33 -0.00011 0.00078 0.00025
O34 -0.00062 -0.00321 0.00145
O35 0.00128 0.00081 0.00102
O36 -0.00001 -0.00047 -0.00060
Se1 -0.00075 -0.00454 0.00151
Se2 -0.00003 -0.00622 -0.00160
Se3 0.00086 0.00367 -0.00043
Se4 -0.00065 0.00119 -0.00690
Se5 0.00451 -0.00166 0.00312
Se6 0.00228 -0.00532 0.00317
Se7 -0.00071 -0.00056 0.00160
Se8 -0.13459 0.10514 -0.00078
Se9 -0.00120 -0.00002 0.00066
Se10 0.00248 0.00175 -0.00113
Se11 -0.00403 0.00572 -0.00536
Se12 0.00231 -0.00164 -0.00154
Sr1 0.00023 -0.00154 -0.00107
Sr2 -0.00022 0.01371 0.00143
Sr3 -0.00029 -0.00141 -0.00207
Sr4 0.00094 0.00227 -0.00012
Ba1 0.00076 0.00835 0.00634
Ba2 0.00133 -0.00331 -0.00015
Ba3 0.00123 0.01004 -0.00417
Ba4 -0.00097 -0.00032 0.00171
Ba5 0.00240 0.00024 0.00318
Ba6 0.00048 0.00071 -0.00038
Pb1 0.00048 -0.00883 -0.00392
Pb2 0.00250 0.00524 -0.00490

O13 moved by 0.00213 -0.01485 0.00001; energy -160025.061542
O1 0.00320 -0.00202 -0.00134
O2 -0.00214 -0.00026 -0.00087
O3 -0.00001 -0.00417 -0.00082
O4 -0.00209 -0.00029 -0.00610
O5 0.00043 0.00140 -0.00010
O6 0.00065 -0.00171 0.00018
O7 0.00008 -0.00194 -0.00058
O8 0.00488 -0.00085 -0.00903
O9 -0.00017 -0.00593 -0.00056
O10 0.03805 -0.02858 0.01333
O11 0.00084 -0.00151 -0.00042
O12 0.00016 -0.00313 -0.00022
O13 -0.19307 0.17954 0.00639
O14 0.00075 -0.00077 -0.00113
O15 -0.00681 -0.00167 0.00264
O16 0.00086 0.00190 0.00062
O17 -0.00066 -0.00213 -0.00324
O18 -0.00093 -0.00364 0.00182
O19 0.00219 -0.00150 0.00023
O20 0.01885 -0.00143 -0.01723
O21 -0.00039 0.00158 0.00282
O22 -0.00020 -0.00149 -0.00005
O23 0.00707 -0.00162 0.00677
O24 0.00084 -0.00233 0.00066
O25 0.00141 -0.00100 -0.00020
O26 -0.00191 0.00245 0.00094
O27 -0.00113 -0.00016 -0.00008
O28 0.00023 -0.00097 -0.00108
O29 -0.00044 -0.00018 -0.00173
O30 0.00020 0.00110 0.00111
O31 0.00053 0.00072 -0.00029
O32 -0.00009 -0.00038 0.00002
O33 -0.00012 -0.00044 0.00353
O34 0.00002 0.00158 -0.00072
O35 0.00012 -0.00033 0.00089
O36 -0.00037 0.00043 0.00165
Se1 -0.00018 0.00359 0.00087
Se2 0.00023 0.00523 -0.00026
Se3 -0.00122 -0.00163 -0.00005
Se4 -0.00230 0.00161 0.00487
Se5 -0.00443 0.00217 -0.00027
Se6 0.00104 0.00120 -0.00457
Se7 -0.00086 0.00169 0.00427
Se8 0.14189 -0.10915 -0.00102
Se9 -0.00029 0.00104 -0.00009
Se10 0.00064 -0.00118 -0.00357
Se11 0.00308 -0.00504 0.00418
Se12 -0.00015 0.00152 -0.00042
Sr1 -0.00002 0.00138 0.00011
Sr2 0.00001 -0.01137 -0.00063
Sr3 -0.00025 0.00219 0.00113
Sr4 -0.00091 -0.00151 0.00009
Ba1 0.00042 -0.00882 -0.00538
Ba2 0.00115 0.00304 0.00054
Ba3 -0.00016 -0.00982 0.00398
Ba4 -0.00013 -0.00049 -0.00137
Ba5 -0.00346 0.00028 -0.00497
Ba6 0.00051 0.00044 -0.00017
Pb1 -0.00199 0.00875 0.00199
Pb2 -0.00350 -0.00535 0.00292

O13 moved by -0.00066 -0.00457 0.01427; energy -160025.062429
O1 0.00015 0.00002 0.00078
O2 -0.00031 0.00009 -0.00376
O3 0.00022 -0.00081 -0.00024
O4 0.00138 0.00196 -0.00086
O5 -0.00070 -0.00074 -0.00278
O6 0.00075 -0.00199 -0.00006
O7 0.00033 -0.00074 -0.00022
O8 -0.00292 0.00382 0.00186
O9 0.00005 -0.00110 -0.00159
O10 0.02451 -0.01536 -0.00291
O11 0.00063 -0.00021 -0.00076
O12 0.00000 -0.00052 -0.00139
O13 -0.00810 0.03917 -0.07873
O14 -0.00026 0.00038 0.00034
O15 -0.00514 -0.00136 -0.00028
O16 0.00062 0.00125 -0.00143
O17 -0.00054 0.00082 -0.00141
O18 -0.00051 -0.00060 0.00044
O19 0.00040 -0.00144 -0.00259
O20 -0.03032 0.01241 -0.00014
O21 -0.00015 0.00015 0.00213
O22 -0.00032 0.00021 0.00003
O23 0.00761 -0.00471 0.00360
O24 0.00090 -0.00209 0.00055
O25 -0.00120 0.00112 0.00148
O26 0.00293 0.00044 -0.00069
O27 0.00001 -0.00299 0.00430
O28 -0.00012 0.00074 0.00086
O29 0.00193 0.00257 0.00448
O30 -0.00102 -0.00098 0.00260
O31 0.00023 -0.00034 0.00353
O32 -0.00017 0.00132 0.00264
O33 -0.00220 -0.00139 0.00729
O34 -0.00086 -0.00016 0.00201
O35 0.00085 0.00005 0.00227
O36 0.00006 -0.00289 0.00385
Se1 -0.00080 -0.00015 0.00179
Se2 -0.00054 0.00177 0.00016
Se3 -0.00058 0.00012 0.00401
Se4 -0.00044 -0.00014 -0.00311
Se5 -0.00417 0.00316 0.00263
Se6 0.00110 0.00009 -0.00259
Se7 -0.00008 -0.00074 0.00195
Se8 0.02059 -0.02633 0.04991
Se9 -0.00041 0.00245 -0.00418
Se10 0.00204 0.00146 -0.00724
Se11 -0.00640 -0.00278 0.00006
Se12 0.00152 -0.00114 -0.00172
Sr1 0.00014 0.00001 -0.00155
Sr2 -0.00006 -0.00272 0.00680
Sr3 -0.00010 -0.00100 -0.00174
Sr4 -0.00007 -0.00097 0.00221
Ba1 0.00068 0.00016 0.00780
Ba2 0.00121 0.00092 0.00164
Ba3 -0.00085 -0.00448 0.00918
Ba4 0.00008 0.00110 -0.00335
Ba5 -0.00197 0.00134 -0.00326
Ba6 -0.00023 0.00081 -0.00260
Pb1 -0.00099 -0.00021 0.00233
Pb2 0.00163 0.00117 -0.00431

O13 moved by 0.00066 0.00457 -0.01427; energy -160025.062424
O1 0.00261 -0.00151 -0.00059
O2 0.00049 -0.00031 0.00290
O3 0.00011 0.00041 0.00051
O4 -0.00079 -0.00329 0.00004
O5 0.00060 0.00043 0.00260
O6 -0.00063 0.00189 0.00058
O7 0.00008 -0.00004 0.00019
O8 0.00275 -0.00346 -0.00196
O9 -0.00053 0.00181 0.00168
O10 -0.02416 0.01757 0.00331
O11 0.00008 0.00011 0.00026
O12 -0.00062 0.00081 -0.00001
O13 0.01173 -0.03950 0.07899
O14 0.00162 -0.00016 -0.00022
O15 0.00375 0.00469 -0.00009
O16 -0.00200 -0.00216 0.00256
O17 0.00059 -0.00254 -0.00207
O18 -0.00144 0.00121 0.00013
O19 -0.00087 0.00005 0.00123
O20 0.03092 -0.01242 0.00178
O21 -0.00033 0.00072 -0.00044
O22 -0.00075 -0.00034 -0.00017
O23 -0.00730 0.00604 -0.00425
O24 -0.00059 0.00265 -0.00174
O25 0.00033 -0.00119 0.00002
O26 -0.00220 -0.00026 0.00122
O27 -0.00224 0.00185 -0.00311
O28 0.00086 -0.00163 -0.00196
O29 -0.00166 -0.00240 -0.00385
O30 -0.00047 -0.00018 -0.00082
O31 0.00170 -0.00010 -0.00445
O32 -0.00035 -0.00029 -0.00026
O33 0.00192 0.00169 -0.00343
O34 0.00026 -0.00143 -0.00129
O35 0.00057 0.00042 -0.00037
O36 -0.00042 0.00283 -0.00279
Se1 -0.00011 -0.00078 0.00061
Se2 0.00067 -0.00274 -0.00197
Se3 0.00027 0.00193 -0.00449
Se4 -0.00251 0.00290 0.00114
Se5 0.00422 -0.00264 0.00017
Se6 0.00225 -0.00422 0.00116
Se7 -0.00149 0.00191 0.00391
Se8 -0.02367 0.02486 -0.05140
Se9 -0.00110 -0.00139 0.00477
Se10 0.00110 -0.00093 0.00252
Se11 0.00534 0.00332 -0.00105
Se12 0.00066 0.00103 -0.00024
Sr1 0.00007 -0.00015 0.00061
Sr2 0.00012 0.00295 -0.00614
Sr3 -0.00043 0.00176 0.00083
Sr4 0.00009 0.00170 -0.00222
Ba1 0.00025 -0.00105 -0.00734
Ba2 0.00126 -0.00116 -0.00127
Ba3 0.00156 0.00423 -0.00891
Ba4 -0.00118 -0.00191 0.00364
Ba5 0.00095 -0.00079 0.00151
Ba6 0.00121 0.00035 0.00203
Pb1 -0.00051 0.00016 -0.00433
Pb2 -0.00263 -0.00127 0.00231

O14 moved by 0.01500 0.00000 0.00000; energy -160025.060243
O1 0.00049 0.00100 0.00306
O2 0.00338 -0.00112 -0.00177
O3 -0.00164 0.00011 0.00040
O4 0.00037 -0.00008 -0.00232
O5 0.00083 -0.00047 -0.00082
O6 -0.00136 0.00028 0.00057
O7 0.00270 0.00083 -0.00139
O8 -0.00059 0.00063 0.00088
O9 -0.00362 -0.00087 0.00170
O10 -0.00126 0.00374 0.00135
O11 0.00263 -0.00036 -0.00013
O12 0.00215 -0.00107 0.00091
O13 -0.00078 -0.00065 -0.00104
O14 -0.37334 0.11297 0.03430
O15 0.00015 0.00005 0.00053
O16 0.00051 -0.00024 0.00040
O17 -0.00205 -0.01621 -0.03610
O18 0.00333 -0.00260 0.00463
O19 -0.00014 -0.00048 -0.00189
O20 -0.00163 0.00060 -0.00080
O21 0.00154 -0.00029 0.00041
O22 0.00441 0.00004 0.00106
O23 -0.00181 -0.00055 0.00001
O24 0.00043 0.00532 -0.00225
O25 0.01114 0.00633 0.00347
O26 0.00395 -0.00130 -0.00088
O27 0.00046 -0.00283 0.00116
O28 -0.00728 -0.03107 0.01321
O29 0.00557 -0.00667 -0.01096
O30 -0.00001 -0.00081 0.00114
O31 0.00012 -0.00364 -0.00043
O32 0.00622 -0.00040 0.00026
O33 0.00024 -0.00038 0.00246
O34 -0.00168 0.00044 0.00005
O35 -0.00166 0.00091 0.00135
O36 -0.00158 -0.00313 0.00071
Se1 -0.00169 0.00137 0.00131
Se2 0.00141 -0.00138 -0.00260
Se3 -0.00300 0.00146 0.00014
Se4 0.00222 -0.00063 -0.00134
Se5 0.00078 -0.00135 0.00330
Se6 -0.00301 0.00035 -0.00113
Se7 0.36081 -0.06894 0.00081
Se8 0.00029 -0.00225 0.00099
Se9 0.00295 0.00546 -0.00062
Se10 0.00136 0.00229 -0.00338
Se11 -0.00141 0.00172 0.00544
Se12 -0.00988 0.00261 0.00091
Sr1 -0.00472 0.00144 -0.00650
Sr2 0.00185 0.00087 0.00031
Sr3 0.00296 -0.00485 0.00211
Sr4 -0.00171 0.00023 -0.00010
Ba1 -0.00066 0.00778 0.00388
Ba2 -0.00289 -0.00361 0.00530
Ba3 0.00143 0.00060 0.00012
Ba4 0.00291 0.00831 -0.00006
Ba5 -0.00095 0.00028 -0.00178
Ba6 -0.00666 -0.00309 -0.00249
Pb1 0.00787 -0.00567 -0.01734
Pb2 -0.00044 -0.00101 -0.00049

O14 moved by -0.01500 0.00000 0.00000; energy -160025.060067
O1 0.00237 -0.00252 -0.00289
O2 -0.00321 0.00091 0.00092
O3 0.00195 -0.00057 -0.00012
O4 0.00019 -0.00127 0.00153
O5 -0.00086 0.00016 0.00068
O6 0.00147 -0.00037 -0.00005
O7 -0.00229 -0.00161 0.00136
O8 0.00047 -0.00027 -0.00093
O9 0.00313 0.00154 -0.00157
O10 0.00122 -0.00126 -0.00068
O11 -0.00192 0.00024 -0.00036
O12 -0.00278 0.00136 -0.00232
O13 0.00171 -0.00013 0.00121
O14 0.40595 -0.12573 -0.03584
O15 -0.00160 0.00327 -0.00093
O16 -0.00186 -0.00065 0.00073
O17 0.00219 0.01478 0.03326
O18 -0.00533 0.00315 -0.00404
O19 -0.00032 -0.00093 0.00051
O20 0.00193 -0.00026 0.00236
O21 -0.00205 0.00116 0.00128
O22 -0.00549 -0.00016 -0.00116
O23 0.00222 0.00183 -0.00065
O24 -0.00005 -0.00473 0.00103
O25 -0.01196 -0.00627 -0.00196
O26 -0.00326 0.00150 0.00146
O27 -0.00267 0.00171 0.00002
O28 0.00832 0.03074 -0.01460
O29 -0.00537 0.00673 0.01146
O30 -0.00144 -0.00034 0.00063
O31 0.00179 0.00328 -0.00048
O32 -0.00680 0.00145 0.00208
O33 -0.00047 0.00072 0.00134
O34 0.00112 -0.00201 0.00072
O35 0.00306 -0.00043 0.00055
O36 0.00121 0.00315 0.00036
Se1 0.00078 -0.00230 0.00110
Se2 -0.00127 0.00044 0.00075
Se3 0.00263 0.00059 -0.00061
Se4 -0.00531 0.00342 -0.00074
Se5 -0.00075 0.00185 -0.00046
Se6 0.00636 -0.00446 -0.00030
Se7 -0.39451 0.08185 0.00669
Se8 -0.00089 -0.00009 -0.00229
Se9 -0.00447 -0.00451 0.00120
Se10 0.00175 -0.00178 -0.00131
Se11 0.00049 -0.00118 -0.00662
Se12 0.01212 -0.00279 -0.00288
Sr1 0.00494 -0.00160 0.00561
Sr2 -0.00174 -0.00059 0.00030
Sr3 -0.00326 0.00590 -0.00333
Sr4 0.00167 0.00045 0.00006
Ba1 0.00190 -0.00845 -0.00288
Ba2 0.00537 0.00343 -0.00497
Ba3 -0.00017 -0.00036 -0.00055
Ba4 -0.00390 -0.00917 0.00039
Ba5 -0.00011 0.00028 -0.00003
Ba6 0.00761 0.00434 0.00197
Pb1 -0.00924 0.00576 0.01545
Pb2 -0.00058 0.00082 -0.00142

O14 moved by -0.00213 0.01485 -0.00001; energy -160025.061834
O1 0.00305 -0.00301 -0.00033
O2 -0.00159 0.00079 0.00055
O3 0.00028 -0.00056 -0.00096
O4 0.00016 -0.00266 0.00065
O5 -0.00016 0.00062 0.00090
O6 0.00038 0.00041 0.00017
O7 0.00022 -0.00002 -0.00162
O8 0.00024 0.00019 0.00110
O9 -0.00021 -0.00054 0.00025
O10 0.00022 0.00154 0.00059
O11 0.00018 -0.00125 -0.00072
O12 0.00002 -0.00051 0.00008
O13 0.00025 0.00046 0.00077
O14 0.17705 -0.14179 -0.01022
O15 -0.00120 0.00333 -0.00127
O16 -0.00090 0.00059 0.00058
O17 -0.02057 -0.00091 0.01621
O18 -0.00545 0.00022 -0.00486
O19 0.00004 -0.00137 -0.00202
O20 0.00089 0.00083 0.00209
O21 -0.00275 0.00122 -0.00057
O22 -0.00202 -0.00273 -0.00026
O23 0.00183 0.00288 -0.00207
O24 0.00339 0.00066 -0.00201
O25 0.00392 0.00104 0.00185
O26 -0.00138 0.00114 0.00165
O27 -0.00188 0.00294 0.00014
O28 -0.03953 0.01802 -0.01234
O29 -0.00465 0.00127 0.00889
O30 -0.00101 0.00074 0.00092
O31 0.00016 0.00689 0.00068
O32 -0.00091 -0.00106 0.00112
O33 0.00000 0.00143 0.00223
O34 0.00131 -0.00229 0.00392
O35 -0.00004 0.00257 0.00097
O36 -0.00014 0.00368 0.00167
Se1 0.00004 0.00130 0.00230
Se2 -0.00035 -0.00126 -0.00063
Se3 0.00092 -0.00014 -0.00083
Se4 -0.00373 0.00587 -0.00383
Se5 -0.00125 -0.00156 0.00356
Se6 0.00462 -0.00328 0.00099
Se7 -0.11665 0.08849 0.00384
Se8 0.00000 -0.00210 -0.00172
Se9 -0.00077 -0.00571 -0.00078
Se10 0.00127 -0.00326 -0.00193
Se11 0.00007 0.00012 -0.00585
Se12 0.00232 0.00373 -0.00113
Sr1 0.00306 -0.00023 0.00377
Sr2 -0.00025 0.00037 0.00152
Sr3 -0.00033 0.00840 -0.00311
Sr4 0.00010 0.00039 -0.00009
Ba1 0.00160 -0.00708 -0.00214
Ba2 0.00273 0.00323 -0.00092
Ba3 0.00041 -0.00127 -0.00153
Ba4 -0.00003 0.01180 0.00137
Ba5 -0.00028 -0.00097 -0.00125
Ba6 0.00133 0.00178 -0.00039
Pb1 -0.00396 0.01021 0.00121
Pb2 -0.00008 -0.00356 -0.00117

O14 moved by 0.00213 -0.01485 0.00001; energy -160025.061832
O1 -0.00028 0.00154 0.00055
O2 0.00180 -0.00103 -0.00142
O3 0.00004 0.00013 0.00124
O4 0.00041 0.00132 -0.00145
O5 0.00013 -0.00096 -0.00108
O6 -0.00027 -0.00050 0.00035
O7 0.00019 -0.00076 0.00159
O8 -0.00038 0.00015 -0.00120
O9 -0.00026 0.00126 -0.00017
O10 -0.00026 0.00090 0.00006
O11 0.00052 0.00116 0.00022
O12 -0.00067 0.00083 -0.00154
O13 0.00070 -0.00126 -0.00060
O14 -0.16942 0.14335 0.01057
O15 -0.00024 -0.00005 0.00090
O16 -0.00045 -0.00152 0.00055
O17 0.02025 -0.00103 -0.01963
O18 0.00357 0.00036 0.00554
O19 -0.00051 -0.00002 0.00067
O20 -0.00061 -0.00052 -0.00053
O21 0.00233 -0.00035 0.00230
O22 0.00098 0.00262 0.00012
O23 -0.00147 -0.00164 0.00149
O24 -0.00314 -0.00011 0.00084
O25 -0.00473 -0.00116 -0.00036
O26 0.00210 -0.00095 -0.00106
O27 -0.00035 -0.00412 0.00106
O28 0.03907 -0.01832 0.01085
O29 0.00496 -0.00114 -0.00845
O30 -0.00046 -0.00190 0.00085
O31 0.00177 -0.00747 -0.00161
O32 0.00041 0.00208 0.00126
O33 -0.00023 -0.00111 0.00156
O34 -0.00193 0.00074 -0.00328
O35 0.00147 -0.00213 0.00092
O36 -0.00023 -0.00376 -0.00065
Se1 -0.00096 -0.00228 0.00011
Se2 0.00050 0.00032 -0.00118
Se3 -0.00131 0.00224 0.00038
Se4 0.00077 -0.00318 0.00189
Se5 0.00132 0.00208 -0.00078
Se6 -0.00132 -0.00083 -0.00245
Se7 0.10996 -0.08722 0.00237
Se8 -0.00060 -0.00019 0.00042
Se9 -0.00073 0.00682 0.00140
Se10 0.00187 0.00383 -0.00276
Se11 -0.00103 0.00045 0.00478
Se12 -0.00018 -0.00382 -0.00081
Sr1 -0.00286 0.00011 -0.00474
Sr2 0.00035 -0.00010 -0.00095
Sr3 -0.00004 -0.00760 0.00201
Sr4 -0.00013 0.00029 0.00004
Ba1 -0.00036 0.00657 0.00314
Ba2 -0.00028 -0.00350 0.00133
Ba3 0.00084 0.00155 0.00115
Ba4 -0.00096 -0.01417 -0.00116
Ba5 -0.00078 0.00155 -0.00054
Ba6 -0.00040 -0.00070 -0.00018
Pb1 0.00251 -0.01034 -0.00315
Pb2 -0.00098 0.00345 -0.00077

O14 moved by -0.00066 -0.00457 0.01427; energy -160025.062491
O1 0.00415 -0.00033 -0.00006
O2 -0.00013 0.00083 0.00015
O3 0.00043 -0.00347 0.00393
O4 -0.00029 -0.00070 0.00151
O5 0.00037 0.00095 0.00146
O6 -0.00008 -0.00028 0.00156
O7 -0.00165 -0.00196 0.00585
O8 0.00175 0.00258 0.00421
O9 -0.00241 -0.00103 0.00484
O10 -0.00098 0.00439 0.00251
O11 0.00106 -0.00124 0.00140
O12 0.00276 -0.00470 0.00597
O13 -0.00067 0.00032 0.00049
O14 0.01347 0.02800 -0.07226
O15 -0.00005 0.00003 0.00082
O16 -0.00037 0.00038 0.00014
O17 -0.03465 0.01242 -0.00202
O18 0.00448 -0.00351 0.00235
O19 -0.00012 -0.00113 0.00020
O20 -0.00028 0.00220 0.00003
O21 0.00039 -0.00040 -0.00089
O22 0.00070 0.00146 -0.00244
O23 0.00008 0.00029 -0.00019
O24 -0.00215 -0.00066 -0.00129
O25 -0.00143 -0.00070 -0.00258
O26 -0.00116 0.00105 0.00143
O27 -0.00045 -0.00186 0.00015
O28 0.02802 -0.01294 -0.00277
O29 -0.00353 0.00515 0.00397
O30 -0.00035 -0.00061 0.00068
O31 0.00109 -0.00195 -0.00172
O32 -0.00072 0.00011 -0.00145
O33 0.00005 -0.00015 0.00213
O34 0.00068 0.00181 -0.00057
O35 0.00119 -0.00235 0.00067
O36 -0.00017 -0.00105 0.00035
Se1 0.00027 0.00378 -0.00491
Se2 0.00060 0.00159 -0.00656
Se3 -0.00069 -0.00054 -0.00077
Se4 -0.00703 -0.00150 -0.00059
Se5 0.00002 0.00142 0.00044
Se6 -0.00230 0.00067 0.00064
Se7 0.00251 -0.01809 0.05858
Se8 0.00039 -0.00379 -0.00072
Se9 -0.00128 0.00361 0.00085
Se10 0.00137 0.00100 -0.00243
Se11 0.00060 -0.00125 -0.00406
Se12 0.00033 -0.00124 0.00334
Sr1 -0.00189 0.00122 -0.00372
Sr2 0.00083 0.00144 -0.00254
Sr3 0.00009 -0.00173 0.00591
Sr4 -0.00085 0.00054 -0.00219
Ba1 0.00070 -0.00088 0.00353
Ba2 0.00217 0.00088 -0.00107
Ba3 0.00094 -0.00127 -0.00176
Ba4 -0.00063 -0.00535 0.00524
Ba5 -0.00053 -0.00007 -0.00277
Ba6 0.00041 -0.00073 0.00169
Pb1 -0.00437 -0.00148 -0.00587
Pb2 -0.00068 0.00084 0.00117

O14 moved by 0.00066 0.00457 -0.01427; energy -160025.062488
O1 -0.00142 -0.00115 0.00032
O2 0.00036 -0.00106 -0.00102
O3 -0.00013 0.00306 -0.00366
O4 0.00087 -0.00067 -0.00231
O5 -0.00039 -0.00127 -0.00162
O6 0.00017 0.00020 -0.00104
O7 0.00210 0.00120 -0.00590
O8 -0.00193 -0.00229 -0.00439
O9 0.00190 0.00172 -0.00475
O10 0.00092 -0.00187 -0.00183
O11 -0.00032 0.00112 -0.00190
O12 -0.00333 0.00494 -0.00732
O13 0.00161 -0.00111 -0.00034
O14 -0.01484 -0.02842 0.07276
O15 -0.00139 0.00327 -0.00122
O16 -0.00097 -0.00127 0.00097
O17 0.03413 -0.01374 -0.00153
O18 -0.00634 0.00406 -0.00176
O19 -0.00035 -0.00027 -0.00159
O20 0.00055 -0.00186 0.00148
O21 -0.00087 0.00127 0.00255
O22 -0.00172 -0.00157 0.00228
O23 0.00031 0.00096 -0.00044
O24 0.00243 0.00121 0.00009
O25 0.00059 0.00061 0.00406
O26 0.00187 -0.00086 -0.00082
O27 -0.00176 0.00069 0.00106
O28 -0.02775 0.01225 0.00196
O29 0.00381 -0.00508 -0.00341
O30 -0.00111 -0.00055 0.00110
O31 0.00081 0.00151 0.00080
O32 0.00028 0.00091 0.00384
O33 -0.00028 0.00048 0.00168
O34 -0.00130 -0.00343 0.00132
O35 0.00018 0.00283 0.00124
O36 -0.00022 0.00098 0.00071
Se1 -0.00119 -0.00465 0.00731
Se2 -0.00042 -0.00254 0.00472
Se3 0.00026 0.00261 0.00033
Se4 0.00418 0.00431 -0.00150
Se5 0.00002 -0.00091 0.00238
Se6 0.00562 -0.00479 -0.00203
Se7 -0.00119 0.01868 -0.05280
Se8 -0.00099 0.00144 -0.00055
Se9 -0.00017 -0.00253 -0.00029
Se10 0.00175 -0.00043 -0.00228
Se11 -0.00157 0.00185 0.00293
Se12 0.00175 0.00115 -0.00527
Sr1 0.00205 -0.00136 0.00269
Sr2 -0.00073 -0.00117 0.00316
Sr3 0.00001 0.00306 -0.00764
Sr4 0.00083 0.00014 0.00215
Ba1 0.00052 0.00036 -0.00248
Ba2 0.00027 -0.00115 0.00151
Ba3 0.00031 0.00156 0.00135
Ba4 -0.00044 0.00458 -0.00498
Ba5 -0.00053 0.00062 0.00094
Ba6 0.00052 0.00183 -0.00229
Pb1 0.00304 0.00156 0.00431
Pb2 -0.00035 -0.00099 -0.00308

O15 moved by 0.01500 0.00000 0.00000; energy -160025.062548
O1 0.00299 -0.00043 0.00147
O2 0.00105 -0.00024 -0.00003
O3 0.00052 -0.00079 -0.00063
O4 -0.00018 0.00096 -0.00493
O5 -0.00018 -0.00131 0.00022
O6 0.00108 -0.00001 0.00045
O7 -0.00094 -0.00062 -0.00013
O8 0.00270 0.00058 -0.00123
O9 0.00070 -0.00072 -0.00023
O10 -0.00005 0.00273 -0.00076
O11 -0.00146 0.00282 0.00203
O12 -0.00200 0.00045 -0.00029
O13 0.00179 0.00595 -0.00247
O14 0.00156 -0.00026 0.00069
O15 -0.06953 -0.03099 0.01329
O16 0.00031 -0.00412 0.00047
O17 0.00086 -0.00045 -0.00165
O18 -0.01227 -0.03996 0.01647
O19 0.00606 0.00014 -0.00223
O20 -0.00072 0.00106 0.00236
O21 -0.01049 -0.00562 -0.00409
O22 -0.00072 0.00343 -0.00189
O23 0.00599 -0.00034 0.00091
O24 0.00144 0.00072 -0.00133
O25 -0.00138 -0.00064 0.00095
O26 -0.00176 0.00000 0.00048
O27 -0.00074 -0.00043 0.00048
O28 0.00070 -0.00051 -0.00038
O29 -0.00032 0.00033 -0.00136
O30 -0.00055 -0.00078 0.00053
O31 0.00041 0.00007 0.00030
O32 -0.00034 0.00055 0.00022
O33 0.00004 0.00019 0.00146
O34 0.00011 -0.00095 0.00020
O35 -0.00007 0.00023 0.00023
O36 -0.00030 0.00011 0.00033
Se1 0.00505 -0.00072 -0.00001
Se2 -0.00071 0.00019 -0.00015
Se3 0.00021 0.00334 -0.00169
Se4 -0.00305 0.00193 -0.00049
Se5 -0.00541 0.00132 0.00501
Se6 0.07670 0.06626 -0.03062
Se7 -0.00179 0.00058 0.00287
Se8 0.00368 -0.00593 0.00054
Se9 -0.00019 0.00022 0.00017
Se10 0.00121 0.00044 -0.00183
Se11 0.00084 -0.00248 0.00180
Se12 0.00157 -0.00108 0.00020
Sr1 -0.00034 -0.00053 -0.00069
Sr2 -0.01005 0.00228 0.00477
Sr3 0.00013 0.00079 0.00021
Sr4 0.00952 0.00037 0.00367
Ba1 -0.00181 -0.00137 -0.00080
Ba2 -0.00153 -0.00225 -0.00093
Ba3 -0.00091 -0.00034 0.00054
Ba4 -0.00080 -0.00023 -0.00180
Ba5 0.00025 0.00024 -0.00042
Ba6 0.00013 0.00034 0.00131
Pb1 -0.00014 0.00317 -0.00098
Pb2 0.00312 0.00230 -0.00057

O15 moved by -0.01500 0.00000 0.00000; energy -160025.062563
O1 -0.00022 -0.00106 -0.00124
O2 -0.00085 0.00001 -0.00083
O3 -0.00021 0.00039 0.00093
O4 0.00078 -0.00232 0.00417
O5 0.00016 0.00096 -0.00039
O6 -0.00099 -0.00008 0.00007
O7 0.00134 -0.00016 0.00010
O8 -0.00285 -0.00027 0.00116
O9 -0.00118 0.00144 0.00031
O10 -0.00003 -0.00035 0.00143
O11 0.00215 -0.00290 -0.00252
O12 0.00137 -0.00018 -0.00112
O13 -0.00086 -0.00681 0.00266
O14 -0.00019 0.00046 -0.00057
O15 0.06926 0.03571 -0.01565
O16 -0.00166 0.00317 0.00063
O17 -0.00083 -0.00128 -0.00185
O18 0.01018 0.04101 -0.01608
O19 -0.00642 -0.00150 0.00079
O20 0.00101 -0.00075 -0.00086
O21 0.01001 0.00651 0.00615
O22 -0.00036 -0.00362 0.00177
O23 -0.00560 0.00161 -0.00158
O24 -0.00114 -0.00011 0.00011
O25 0.00055 0.00057 0.00054
O26 0.00244 0.00019 0.00015
O27 -0.00148 -0.00073 0.00071
O28 0.00003 -0.00036 -0.00072
O29 0.00056 -0.00021 0.00198
O30 -0.00092 -0.00037 0.00125
O31 0.00151 -0.00050 -0.00122
O32 -0.00018 0.00048 0.00217
O33 -0.00027 0.00014 0.00235
O34 -0.00071 -0.00066 0.00054
O35 0.00148 0.00024 0.00167
O36 -0.00008 -0.00015 0.00074
Se1 -0.00594 -0.00021 0.00241
Se2 0.00087 -0.00115 -0.00168
Se3 -0.00061 -0.00125 0.00125
Se4 0.00009 0.00086 -0.00155
Se5 0.00546 -0.00086 -0.00208
Se6 -0.07455 -0.07215 0.03019
Se7 0.00020 0.00058 0.00301
Se8 -0.00420 0.00367 -0.00178
Se9 -0.00130 0.00081 0.00041
Se10 0.00192 0.00011 -0.00287
Se11 -0.00178 0.00307 -0.00297
Se12 0.00058 0.00101 -0.00218
Sr1 0.00056 0.00037 -0.00027
Sr2 0.00974 -0.00193 -0.00405
Sr3 -0.00068 -0.00001 -0.00114
Sr4 -0.00912 0.00017 -0.00317
Ba1 0.00307 0.00081 0.00184
Ba2 0.00404 0.00202 0.00134
Ba3 0.00217 0.00062 -0.00097
Ba4 -0.00038 -0.00060 0.00210
Ba5 -0.00131 0.00033 -0.00141
Ba6 0.00090 0.00084 -0.00193
Pb1 -0.00139 -0.00308 -0.00097
Pb2 -0.00414 -0.00254 -0.00132

O15 moved by -0.00213 0.01485 -0.00001; energy -160025.060756
O1 0.00106 -0.00160 -0.00250
O2 -0.00173 0.00276 -0.00043
O3 0.00014 -0.00048 0.00070
O4 0.00206 -0.00200 -0.00414
O5 -0.00103 0.00207 -0.00029
O6 -0.00017 0.00112 0.00110
O7 0.00082 0.00095 0.00222
O8 -0.00189 -0.00077 -0.00177
O9 -0.00090 0.00156 0.00314
O10 0.00424 0.01231 -0.00086
O11 0.00191 -0.00136 0.00162
O12 0.00011 0.00219 0.00100
O13 0.00604 0.00286 -0.00108
O14 -0.00105 0.00162 -0.00134
O15 -0.02556 -0.32098 0.18654
O16 -0.00341 0.00500 0.00171
O17 -0.00060 0.00038 -0.00207
O18 -0.02854 0.02885 -0.01372
O19 -0.00119 -0.00342 0.00182
O20 0.00068 0.00777 0.00504
O21 -0.00534 -0.02527 -0.01860
O22 0.00070 0.00826 -0.00405
O23 -0.00001 -0.00175 0.00049
O24 0.00061 -0.00272 -0.00017
O25 -0.00282 0.00341 0.00033
O26 0.00133 0.00022 -0.00261
O27 -0.00150 -0.00019 0.00121
O28 0.00027 0.00106 -0.00099
O29 -0.00016 -0.00026 -0.00397
O30 -0.00091 -0.00234 0.00118
O31 0.00141 -0.00200 0.00008
O32 -0.00027 0.00091 -0.00035
O33 0.00005 0.00054 0.00121
O34 -0.00040 -0.00010 -0.00147
O35 0.00196 0.00099 0.00272
O36 -0.00022 -0.00036 -0.00044
Se1 -0.00238 0.00052 -0.00127
Se2 0.00021 -0.00210 -0.00334
Se3 0.00164 -0.00513 0.00095
Se4 -0.00128 0.00105 0.00157
Se5 0.00057 0.00556 -0.00183
Se6 0.05689 0.30313 -0.14591
Se7 0.00072 -0.00104 0.00370
Se8 -0.00674 -0.01060 -0.00183
Se9 -0.00154 0.00086 0.00018
Se10 0.00178 0.00094 -0.00223
Se11 -0.00193 0.00014 0.00490
Se12 0.00321 -0.00461 0.00162
Sr1 -0.00069 -0.00017 -0.00075
Sr2 -0.00286 0.01006 -0.00171
Sr3 0.00016 0.00047 0.00031
Sr4 0.00292 0.00576 0.00369
Ba1 -0.00124 -0.00165 -0.00262
Ba2 -0.00238 -0.00328 -0.00248
Ba3 -0.00053 -0.00128 0.00225
Ba4 0.00402 0.00241 0.00600
Ba5 0.00044 -0.00211 0.00074
Ba6 -0.00179 -0.00052 0.00502
Pb1 0.00312 -0.01591 -0.00356
Pb2 0.00203 -0.00171 -0.01465

O15 moved by 0.00213 -0.01485 0.00001; energy -160025.060796
O1 0.00171 0.00010 0.00269
O2 0.00194 -0.00300 -0.00042
O3 0.00018 0.00003 -0.00043
O4 -0.00146 0.00073 0.00325
O5 0.00101 -0.00238 0.00016
O6 0.00027 -0.00122 -0.00057
O7 -0.00040 -0.00176 -0.00228
O8 0.00175 0.00111 0.00163
O9 0.00041 -0.00088 -0.00301
O10 -0.00435 -0.00999 0.00158
O11 -0.00120 0.00117 -0.00218
O12 -0.00073 -0.00198 -0.00237
O13 -0.00520 -0.00366 0.00128
O14 0.00239 -0.00140 0.00142
O15 0.02092 0.30527 -0.17128
O16 0.00213 -0.00595 -0.00060
O17 0.00063 -0.00211 -0.00144
O18 0.02608 -0.02735 0.01375
O19 0.00068 0.00201 -0.00314
O20 -0.00043 -0.00758 -0.00348
O21 0.00475 0.02557 0.02023
O22 -0.00175 -0.00835 0.00389
O23 0.00042 0.00302 -0.00108
O24 -0.00029 0.00322 -0.00100
O25 0.00199 -0.00351 0.00116
O26 -0.00065 0.00001 0.00321
O27 -0.00070 -0.00096 -0.00002
O28 0.00046 -0.00192 -0.00012
O29 0.00039 0.00039 0.00451
O30 -0.00054 0.00120 0.00059
O31 0.00049 0.00157 -0.00100
O32 -0.00024 0.00011 0.00268
O33 -0.00028 -0.00021 0.00258
O34 -0.00019 -0.00148 0.00218
O35 -0.00058 -0.00052 -0.00086
O36 -0.00016 0.00033 0.00149
Se1 0.00142 -0.00126 0.00375
Se2 -0.00006 0.00119 0.00150
Se3 -0.00204 0.00724 -0.00145
Se4 -0.00167 0.00173 -0.00353
Se5 -0.00052 -0.00501 0.00455
Se6 -0.04953 -0.28832 0.12929
Se7 -0.00228 0.00220 0.00218
Se8 0.00622 0.00835 0.00045
Se9 0.00007 0.00017 0.00042
Se10 0.00133 -0.00040 -0.00246
Se11 0.00099 0.00036 -0.00599
Se12 -0.00107 0.00453 -0.00355
Sr1 0.00091 0.00003 -0.00016
Sr2 0.00274 -0.00980 0.00239
Sr3 -0.00070 0.00032 -0.00119
Sr4 -0.00279 -0.00520 -0.00355
Ba1 0.00249 0.00103 0.00365
Ba2 0.00485 0.00310 0.00280
Ba3 0.00179 0.00154 -0.00267
Ba4 -0.00512 -0.00318 -0.00569
Ba5 -0.00151 0.00268 -0.00255
Ba6 0.00277 0.00168 -0.00556
Pb1 -0.00463 0.01587 0.00154
Pb2 -0.00308 0.00155 0.01283

O15 moved by -0.00066 -0.00457 0.01427; energy -160025.060796
O1 0.00188 -0.00025 0.00418
O2 0.00110 -0.00140 -0.00125
O3 -0.00020 0.00094 0.00022
O4 -0.00450 -0.00403 0.01138
O5 0.00093 -0.00331 -0.00153
O6 0.00009 -0.00041 -0.00020
O7 0.00054 0.00098 0.00193
O8 0.00237 0.00039 0.00314
O9 0.00007 0.00037 -0.00318
O10 -0.00365 -0.00788 0.00045
O11 0.00016 0.00590 0.00042
O12 0.00035 0.00245 -0.00410
O13 -0.00347 -0.00501 -0.00051
O14 0.00182 -0.00127 0.00118
O15 0.02456 0.26438 -0.23000
O16 0.00032 -0.00167 -0.00247
O17 0.00052 -0.00145 -0.00173
O18 0.02408 -0.01971 0.00000
O19 0.00028 0.00046 -0.00627
O20 0.00018 -0.00325 -0.00647
O21 -0.00649 -0.01483 0.04016
O22 -0.00188 -0.00542 0.00178
O23 0.00059 0.00172 -0.00239
O24 -0.00041 0.00182 -0.00189
O25 -0.00044 0.00138 0.00118
O26 0.00029 -0.00143 0.00410
O27 -0.00184 -0.00059 0.00096
O28 0.00051 -0.00132 0.00021
O29 0.00086 -0.00053 0.00840
O30 -0.00220 0.00063 0.00229
O31 0.00155 0.00174 0.00096
O32 -0.00037 0.00028 0.00376
O33 -0.00025 0.00062 0.00405
O34 -0.00050 -0.00280 0.00329
O35 0.00073 0.00047 0.00225
O36 -0.00026 -0.00076 0.00257
Se1 0.00044 -0.00834 0.00303
Se2 0.00072 -0.00038 0.00098
Se3 -0.00191 0.00344 0.00225
Se4 -0.00159 0.00266 -0.00553
Se5 0.00086 -0.00127 0.00753
Se6 -0.04750 -0.22283 0.17016
Se7 -0.00178 0.00191 0.00217
Se8 0.00431 0.00821 0.00627
Se9 -0.00064 0.00060 -0.00167
Se10 0.00275 -0.00058 -0.00406
Se11 0.00030 0.00597 -0.01029
Se12 0.00172 0.00217 -0.00355
Sr1 -0.00029 -0.00096 -0.00265
Sr2 0.00815 -0.00613 0.00562
Sr3 -0.00018 -0.00063 -0.00359
Sr4 -0.00078 -0.00093 0.00434
Ba1 0.00139 -0.00023 0.00349
Ba2 0.00316 0.00124 0.00383
Ba3 0.00157 0.00189 -0.00237
Ba4 -0.00762 -0.00061 -0.00667
Ba5 -0.00104 0.00152 -0.00365
Ba6 0.00420 0.00393 -0.00792
Pb1 -0.00360 0.01112 0.00269
Pb2 0.00004 -0.00898 0.00273

O15 moved by 0.00066 0.00457 -0.01427; energy -160025.060729
O1 0.00091 -0.00123 -0.00397
O2 -0.00091 0.00118 0.00038
O3 0.00051 -0.00136 0.00005
O4 0.00499 0.00269 -0.01200
O5 -0.00095 0.00296 0.00134
O6 0.00001 0.00032 0.00072
O7 -0.00012 -0.00177 -0.00196
O8 -0.00247 -0.00006 -0.00326
O9 -0.00057 0.00032 0.00328
O10 0.00354 0.01021 0.00022
O11 0.00056 -0.00599 -0.00093
O12 -0.00098 -0.00218 0.00270
O13 0.00435 0.00420 0.00064
O14 -0.00047 0.00148 -0.00106
O15 -0.02951 -0.28201 0.24093
O16 -0.00168 0.00082 0.00356
O17 -0.00049 -0.00027 -0.00176
O18 -0.02621 0.02058 0.00071
O19 -0.00083 -0.00186 0.00489
O20 0.00011 0.00363 0.00795
O21 0.00638 0.01669 -0.03989
O22 0.00081 0.00529 -0.00190
O23 -0.00018 -0.00046 0.00179
O24 0.00072 -0.00131 0.00073
O25 -0.00041 -0.00144 0.00031
O26 0.00040 0.00162 -0.00350
O27 -0.00038 -0.00058 0.00025
O28 0.00022 0.00046 -0.00130
O29 -0.00063 0.00066 -0.00781
O30 0.00076 -0.00181 -0.00051
O31 0.00036 -0.00218 -0.00186
O32 -0.00015 0.00076 -0.00137
O33 0.00002 -0.00029 -0.00024
O34 -0.00009 0.00120 -0.00257
O35 0.00069 0.00000 -0.00033
O36 -0.00012 0.00070 -0.00150
Se1 -0.00136 0.00741 -0.00064
Se2 -0.00056 -0.00056 -0.00280
Se3 0.00151 -0.00139 -0.00265
Se4 -0.00138 0.00013 0.00353
Se5 -0.00077 0.00183 -0.00479
Se6 0.05372 0.23857 -0.18245
Se7 0.00021 -0.00076 0.00369
Se8 -0.00482 -0.01044 -0.00744
Se9 -0.00085 0.00046 0.00223
Se10 0.00036 0.00114 -0.00066
Se11 -0.00125 -0.00536 0.00915
Se12 0.00045 -0.00227 0.00157
Sr1 0.00050 0.00079 0.00171
Sr2 -0.00814 0.00638 -0.00488
Sr3 -0.00035 0.00138 0.00267
Sr4 0.00138 0.00142 -0.00373
Ba1 -0.00015 -0.00038 -0.00247
Ba2 -0.00067 -0.00143 -0.00344
Ba3 -0.00031 -0.00161 0.00196
Ba4 0.00658 -0.00017 0.00693
Ba5 -0.00002 -0.00093 0.00184
Ba6 -0.00327 -0.00281 0.00736
Pb1 0.00208 -0.01112 -0.00466
Pb2 -0.00105 0.00876 -0.00478

O16 moved by 0.01500 0.00000 0.00000; energy -160025.062537
O1 0.00079 -0.00070 -0.00015
O2 -0.01248 -0.03858 0.01618
O3 0.00056 -0.00002 0.00032
O4 0.00060 -0.00057 -0.00046
O5 -0.01110 -0.00576 -0.00417
O6 0.00099 -0.00037 0.00090
O7 -0.00005 -0.00027 -0.00061
O8 -0.00013 0.00049 0.00147
O9 0.00062 0.00082 0.00003
O10 0.00152 0.00184 -0.00002
O11 -0.00100 0.00013 -0.00013
O12 -0.00035 0.00351 -0.00219
O13 0.00618 -0.00114 0.00151
O14 0.00187 0.00004 0.00041
O15 0.00026 -0.00099 0.00005
O16 -0.07141 -0.03401 0.01651
O17 0.00151 -0.00258 -0.00198
O18 -0.00019 0.00035 0.00053
O19 -0.00091 0.00133 0.00023
O20 0.00570 0.00069 0.00077
O21 -0.00046 -0.00120 0.00055
O22 -0.00192 -0.00008 0.00015
O23 0.00119 0.00474 -0.00224
O24 0.00052 0.00277 -0.00172
O25 -0.00245 0.00189 0.00159
O26 0.00059 -0.00020 -0.00014
O27 -0.00194 0.00119 -0.00307
O28 0.00093 -0.00101 -0.00176
O29 0.00025 0.00005 -0.00009
O30 -0.00393 -0.00129 0.00176
O31 0.00709 0.00003 -0.00139
O32 -0.00121 0.00026 0.00087
O33 -0.00057 0.00050 0.00076
O34 -0.00043 -0.00105 0.00039
O35 0.00378 0.00157 0.00529
O36 0.00029 -0.00089 0.00089
Se1 0.00045 -0.00136 0.00219
Se2 -0.00096 -0.00056 -0.00112
Se3 0.07636 0.07227 -0.03269
Se4 -0.00096 0.00133 -0.00157
Se5 0.00217 -0.00434 0.00295
Se6 0.00212 -0.00036 -0.00154
Se7 -0.00171 0.00138 0.00379
Se8 -0.00522 -0.00039 0.00122
Se9 -0.00323 0.00184 0.00000
Se10 0.00310 -0.00275 -0.00014
Se11 -0.00096 0.00065 -0.00015
Se12 0.00559 0.00028 -0.00144
Sr1 0.00040 -0.00011 0.00012
Sr2 -0.00244 -0.00110 -0.00099
Sr3 -0.00055 -0.00063 -0.00048
Sr4 0.00410 0.00186 0.00029
Ba1 -0.00511 -0.00038 0.00364
Ba2 0.00226 0.00083 -0.00030
Ba3 -0.00023 0.00065 -0.00322
Ba4 -0.00223 -0.00026 0.00102
Ba5 -0.00064 0.00023 0.00009
Ba6 0.00140 0.00088 0.00028
Pb1 -0.00366 -0.00200 -0.00229
Pb2 0.00526 0.00057 -0.00068

O16 moved by -0.01500 0.00000 0.00000; energy -160025.062564
O1 0.00198 -0.00080 0.00034
O2 0.01279 0.03788 -0.01684
O3 -0.00025 -0.00040 -0.00005
O4 -0.00002 -0.00079 -0.00033
O5 0.01109 0.00546 0.00362
O6 -0.00090 0.00029 -0.00038
O7 0.00046 -0.00051 0.00057
O8 -0.00003 -0.00018 -0.00159
O9 -0.00111 -0.00011 0.00007
O10 -0.00155 0.00056 0.00071
O11 0.00170 -0.00024 -0.00037
O12 -0.00026 -0.00317 0.00077
O13 -0.00523 0.00035 -0.00130
O14 -0.00050 0.00017 -0.00028
O15 -0.00171 0.00433 -0.00044
O16 0.06878 0.03195 -0.01364
O17 -0.00148 0.00082 -0.00150
O18 -0.00176 0.00026 0.00005
O19 0.00043 -0.00272 -0.00156
O20 -0.00552 -0.00040 0.00084
O21 -0.00002 0.00209 0.00115
O22 0.00086 -0.00004 -0.00028
O23 -0.00078 -0.00342 0.00161
O24 -0.00018 -0.00215 0.00052
O25 0.00162 -0.00199 -0.00011
O26 0.00013 0.00039 0.00073
O27 -0.00029 -0.00233 0.00422
O28 -0.00019 0.00012 0.00064
O29 -0.00001 0.00007 0.00064
O30 0.00249 0.00015 -0.00002
O31 -0.00518 -0.00046 0.00042
O32 0.00069 0.00078 0.00150
O33 0.00033 -0.00016 0.00298
O34 -0.00017 -0.00055 0.00031
O35 -0.00238 -0.00111 -0.00344
O36 -0.00067 0.00087 0.00014
Se1 -0.00136 0.00041 0.00023
Se2 0.00113 -0.00039 -0.00070
Se3 -0.07560 -0.06860 0.03132
Se4 -0.00200 0.00145 -0.00040
Se5 -0.00216 0.00480 -0.00019
Se6 0.00123 -0.00378 0.00011
Se7 0.00012 -0.00021 0.00208
Se8 0.00459 -0.00185 -0.00262
Se9 0.00175 -0.00081 0.00065
Se10 0.00001 0.00329 -0.00450
Se11 -0.00001 -0.00006 -0.00096
Se12 -0.00345 -0.00037 -0.00053
Sr1 -0.00018 -0.00004 -0.00105
Sr2 0.00252 0.00133 0.00157
Sr3 0.00001 0.00142 -0.00042
Sr4 -0.00414 -0.00109 -0.00032
Ba1 0.00681 -0.00032 -0.00280
Ba2 0.00023 -0.00111 0.00065
Ba3 0.00157 -0.00035 0.00283
Ba4 0.00113 -0.00056 -0.00069
Ba5 -0.00047 0.00029 -0.00183
Ba6 -0.00041 0.00026 -0.00082
Pb1 0.00211 0.00201 0.00028
Pb2 -0.00658 -0.00068 -0.00158

O16 moved by -0.00213 0.01485 -0.00001; energy -160025.060889
O1 0.00190 -0.00040 0.00077
O2 -0.02800 0.02350 -0.01356
O3 0.00006 0.00096 -0.00041
O4 0.00025 -0.00053 0.00006
O5 -0.00371 -0.02498 -0.01995
O6 -0.00189 0.00149 -0.00123
O7 0.00026 -0.00013 -0.00179
O8 0.00006 -0.00161 0.00107
O9 -0.00016 0.00177 -0.00025
O10 0.00008 -0.00173 0.00124
O11 -0.00184 0.00250 -0.00028
O12 0.00158 0.00844 -0.00425
O13 -0.00001 -0.00261 0.00092
O14 0.00071 0.00120 0.00122
O15 -0.00451 0.00702 -0.00011
O16 -0.02196 -0.29431 0.15608
O17 0.00000 0.00002 0.00117
O18 -0.00330 0.00393 0.00030
O19 0.00190 0.00775 0.00114
O20 -0.00066 -0.00199 0.00469
O21 -0.00081 0.00204 0.00091
O22 0.00024 0.00163 0.00166
O23 0.00525 0.00140 -0.00085
O24 0.00378 0.01066 -0.00254
O25 0.00263 -0.00312 0.00271
O26 0.00119 -0.00137 -0.00010
O27 0.00030 -0.00176 -0.00162
O28 0.00024 -0.00070 0.00002
O29 0.00033 0.00018 -0.00081
O30 0.00070 -0.00042 -0.00177
O31 -0.00533 -0.00036 -0.00286
O32 0.00049 0.00157 0.00287
O33 -0.00046 -0.00006 -0.00243
O34 -0.00043 -0.00120 -0.00091
O35 -0.00162 -0.00139 -0.00577
O36 -0.00033 0.00181 -0.00210
Se1 0.00135 -0.00480 0.00418
Se2 0.00176 -0.00186 -0.00014
Se3 0.04722 0.27764 -0.11842
Se4 -0.00165 0.00169 -0.00103
Se5 -0.00679 -0.00697 0.00196
Se6 0.00404 -0.00803 0.00092
Se7 -0.00104 -0.00096 0.00076
Se8 -0.00008 0.00395 -0.00428
Se9 0.00093 -0.00113 0.00429
Se10 0.00033 0.00104 0.00253
Se11 -0.00080 0.00119 -0.00009
Se12 -0.00211 0.00010 -0.00399
Sr1 0.00068 0.00012 0.00046
Sr2 -0.00200 -0.00076 -0.00294
Sr3 -0.00109 0.00121 -0.00027
Sr4 0.00249 -0.00033 -0.01382
Ba1 -0.00100 0.01041 -0.00252
Ba2 0.00396 -0.01178 -0.00213
Ba3 0.00636 0.00294 0.00687
Ba4 -0.00154 -0.00241 0.00250
Ba5 -0.00380 -0.00177 0.00549
Ba6 0.00152 -0.00155 0.00189
Pb1 -0.00453 -0.00448 -0.00379
Pb2 0.00888 0.00739 0.00831

O16 moved by 0.00213 -0.01485 0.00001; energy -160025.060807
O1 0.00089 -0.00109 -0.00056
O2 0.02876 -0.02459 0.01324
O3 0.00026 -0.00139 0.00069
O4 0.00032 -0.00083 -0.00084
O5 0.00379 0.02528 0.01986
O6 0.00200 -0.00158 0.00177
O7 0.00015 -0.00064 0.00180
O8 -0.00020 0.00193 -0.00120
O9 -0.00032 -0.00106 0.00036
O10 -0.00013 0.00424 -0.00059
O11 0.00255 -0.00261 -0.00020
O12 -0.00224 -0.00822 0.00287
O13 0.00095 0.00182 -0.00077
O14 0.00065 -0.00099 -0.00112
O15 0.00299 -0.00365 -0.00030
O16 0.02358 0.31252 -0.16987
O17 0.00003 -0.00172 -0.00470
O18 0.00135 -0.00333 0.00026
O19 -0.00230 -0.00901 -0.00251
O20 0.00097 0.00233 -0.00319
O21 0.00033 -0.00122 0.00074
O22 -0.00131 -0.00173 -0.00183
O23 -0.00477 -0.00016 0.00021
O24 -0.00339 -0.00996 0.00129
O25 -0.00345 0.00306 -0.00118
O26 -0.00051 0.00156 0.00070
O27 -0.00253 0.00056 0.00288
O28 0.00050 -0.00013 -0.00112
O29 -0.00009 -0.00006 0.00139
O30 -0.00218 -0.00077 0.00356
O31 0.00729 -0.00008 0.00198
O32 -0.00101 -0.00053 -0.00048
O33 0.00022 0.00039 0.00626
O34 -0.00016 -0.00040 0.00163
O35 0.00302 0.00187 0.00767
O36 -0.00004 -0.00187 0.00317
Se1 -0.00225 0.00387 -0.00181
Se2 -0.00162 0.00092 -0.00170
Se3 -0.05142 -0.29484 0.13220
Se4 -0.00132 0.00108 -0.00096
Se5 0.00676 0.00744 0.00091
Se6 -0.00069 0.00387 -0.00227
Se7 -0.00054 0.00208 0.00514
Se8 -0.00051 -0.00632 0.00306
Se9 -0.00241 0.00217 -0.00376
Se10 0.00279 -0.00043 -0.00725
Se11 -0.00015 -0.00060 -0.00102
Se12 0.00429 -0.00032 0.00199
Sr1 -0.00047 -0.00029 -0.00144
Sr2 0.00209 0.00105 0.00353
Sr3 0.00055 -0.00044 -0.00067
Sr4 -0.00254 0.00113 0.01382
Ba1 0.00242 -0.01101 0.00350
Ba2 -0.00150 0.01160 0.00253
Ba3 -0.00511 -0.00272 -0.00729
Ba4 0.00043 0.00163 -0.00218
Ba5 0.00275 0.00233 -0.00735
Ba6 -0.00052 0.00270 -0.00245
Pb1 0.00306 0.00449 0.00187
Pb2 -0.01002 -0.00735 -0.01033

O16 moved by -0.00066 -0.00457 0.01427; energy -160025.060943
O1 0.00109 -0.00014 0.00136
O2 0.02583 -0.01731 -0.00153
O3 0.00036 -0.00072 0.00102
O4 -0.00023 -0.00042 -0.00022
O5 -0.00800 -0.02176 0.04614
O6 0.00150 -0.00144 0.00178
O7 0.00011 -0.00060 0.00250
O8 0.00117 0.00270 0.00208
O9 0.00000 -0.00025 0.00004
O10 -0.00053 0.00234 -0.00158
O11 0.00103 -0.00005 -0.00001
O12 -0.00204 -0.00569 0.00111
O13 0.00035 0.00033 -0.00230
O14 0.00041 -0.00023 -0.00075
O15 0.00027 0.00132 -0.00290
O16 0.02827 0.26412 -0.21649
O17 -0.00026 -0.00041 -0.00448
O18 0.00035 -0.00149 -0.00066
O19 -0.00063 -0.00320 -0.00626
O20 0.00005 0.00110 -0.00741
O21 0.00032 -0.00362 -0.00161
O22 -0.00027 0.00164 -0.00280
O23 -0.00233 -0.00139 -0.00139
O24 -0.00264 -0.00747 -0.00016
O25 -0.00251 0.00478 0.00017
O26 -0.00234 0.00141 0.00230
O27 -0.00376 -0.00274 0.00749
O28 0.00038 0.00108 -0.00049
O29 -0.00014 0.00070 0.00276
O30 -0.00226 -0.00206 0.00462
O31 0.01116 -0.00111 0.00520
O32 -0.00031 0.00145 0.00253
O33 0.00065 -0.00047 0.00950
O34 -0.00021 -0.00138 0.00273
O35 0.00336 0.00245 0.01086
O36 -0.00040 -0.00366 0.00482
Se1 -0.00078 0.00191 -0.00161
Se2 -0.00118 0.00064 -0.00187
Se3 -0.04594 -0.21517 0.16080
Se4 -0.00114 0.00097 -0.00352
Se5 0.00399 0.00604 0.00762
Se6 -0.00036 -0.00014 0.00265
Se7 -0.00007 0.00033 0.00457
Se8 0.00118 -0.00159 0.00719
Se9 -0.00258 0.00308 -0.00741
Se10 0.00263 0.00340 -0.01049
Se11 0.00137 -0.00090 -0.00248
Se12 0.00282 -0.00543 0.00103
Sr1 -0.00016 -0.00109 -0.00322
Sr2 0.00066 -0.00029 0.00313
Sr3 -0.00022 -0.00170 -0.00251
Sr4 0.00150 -0.00911 0.00170
Ba1 0.00335 -0.00626 0.00793
Ba2 -0.00062 0.00771 0.00293
Ba3 -0.00791 0.00022 -0.00818
Ba4 -0.00026 0.00245 -0.00179
Ba5 0.00472 0.00508 -0.00986
Ba6 0.00009 0.00186 -0.00334
Pb1 0.00163 0.00225 0.00279
Pb2 -0.01051 -0.00206 -0.00404

O16 moved by 0.00066 0.00457 -0.01427; energy -160025.061000
O1 0.00169 -0.00136 -0.00117
O2 -0.02548 0.01685 0.00051
O3 -0.00005 0.00029 -0.00075
O4 0.00081 -0.00092 -0.00059
O5 0.00760 0.02036 -0.04465
O6 -0.00140 0.00135 -0.00127
O7 0.00031 -0.00020 -0.00255
O8 -0.00132 -0.00238 -0.00224
O9 -0.00049 0.00094 0.00004
O10 0.00049 0.00016 0.00222
O11 -0.00032 -0.00006 -0.00048
O12 0.00142 0.00599 -0.00254
O13 0.00060 -0.00111 0.00246
O14 0.00095 0.00045 0.00088
O15 -0.00170 0.00195 0.00253
O16 -0.02677 -0.24571 0.20748
O17 0.00030 -0.00130 0.00099
O18 -0.00229 0.00208 0.00124
O19 0.00015 0.00173 0.00494
O20 0.00029 -0.00078 0.00902
O21 -0.00080 0.00452 0.00334
O22 -0.00079 -0.00178 0.00267
O23 0.00276 0.00265 0.00081
O24 0.00301 0.00813 -0.00103
O25 0.00168 -0.00490 0.00133
O26 0.00302 -0.00119 -0.00172
O27 0.00161 0.00158 -0.00641
O28 0.00035 -0.00194 -0.00060
O29 0.00037 -0.00057 -0.00219
O30 0.00079 0.00090 -0.00282
O31 -0.00941 0.00068 -0.00616
O32 -0.00020 -0.00042 -0.00016
O33 -0.00087 0.00080 -0.00572
O34 -0.00038 -0.00020 -0.00203
O35 -0.00198 -0.00202 -0.00904
O36 0.00001 0.00365 -0.00378
Se1 -0.00013 -0.00283 0.00404
Se2 0.00134 -0.00158 0.00006
Se3 0.04313 0.19911 -0.15212
Se4 -0.00183 0.00179 0.00157
Se5 -0.00400 -0.00556 -0.00493
Se6 0.00372 -0.00396 -0.00413
Se7 -0.00151 0.00082 0.00129
Se8 -0.00183 -0.00077 -0.00845
Se9 0.00112 -0.00205 0.00804
Se10 0.00050 -0.00289 0.00582
Se11 -0.00231 0.00146 0.00139
Se12 -0.00068 0.00535 -0.00299
Sr1 0.00037 0.00096 0.00229
Sr2 -0.00055 0.00058 -0.00252
Sr3 -0.00032 0.00250 0.00160
Sr4 -0.00157 0.00985 -0.00157
Ba1 -0.00202 0.00568 -0.00703
Ba2 0.00309 -0.00794 -0.00256
Ba3 0.00913 0.00003 0.00783
Ba4 -0.00084 -0.00328 0.00209
Ba5 -0.00574 -0.00449 0.00806
Ba6 0.00090 -0.00072 0.00278
Pb1 -0.00314 -0.00225 -0.00478
Pb2 0.00924 0.00202 0.00168

O17 moved by 0.01500 0.00000 0.00000; energy -160025.062500
O1 0.00097 -0.00042 0.00210
O2 0.00585 -0.00351 -0.00368
O3 -0.00038 -0.00084 0.00118
O4 0.00028 -0.00089 -0.00035
O5 0.00135 -0.00034 -0.00076
O6 -0.00190 0.00007 -0.00044
O7 0.00039 -0.00100 0.00173
O8 -0.00053 0.00025 0.00050
O9 -0.00286 -0.00014 0.00377
O10 -0.00083 0.00227 0.00121
O11 0.00442 -0.00053 -0.00176
O12 0.00514 -0.00489 0.00732
O13 -0.00144 0.00002 -0.00047
O14 -0.00132 -0.02108 -0.04331
O15 0.00012 0.00115 0.00021
O16 0.00083 -0.00023 0.00039
O17 -0.07696 0.01095 0.03186
O18 0.00098 -0.00554 -0.00052
O19 -0.00038 0.00037 -0.00119
O20 0.00099 0.00427 0.00258
O21 0.00074 0.00007 -0.00035
O22 0.00621 0.00083 -0.00166
O23 -0.00045 -0.00060 -0.00052
O24 -0.00019 0.00287 -0.00097
O25 0.00498 0.00064 -0.00021
O26 0.00117 0.00009 0.00047
O27 -0.00074 -0.00164 0.00139
O28 -0.00975 -0.00728 -0.00478
O29 0.00122 -0.00069 -0.00089
O30 -0.00020 -0.00037 0.00105
O31 0.00037 -0.00084 0.00003
O32 0.00086 0.00128 0.00225
O33 0.00008 0.00028 0.00261
O34 -0.00108 -0.00023 0.00097
O35 0.00026 0.00037 0.00119
O36 -0.00055 -0.00048 0.00072
Se1 -0.00174 0.00594 -0.00167
Se2 0.00213 -0.00129 -0.00356
Se3 -0.00554 0.00175 0.00007
Se4 0.00074 0.00089 -0.00297
Se5 -0.00007 -0.00114 0.00197
Se6 -0.00257 -0.00023 -0.00003
Se7 0.06145 0.01482 0.02388
Se8 0.00145 -0.00263 -0.00193
Se9 0.00004 0.00115 -0.00029
Se10 0.00135 0.00081 -0.00317
Se11 -0.00060 0.00052 -0.00005
Se12 -0.00391 -0.00271 -0.00293
Sr1 -0.00061 0.00087 -0.00194
Sr2 0.00126 0.00097 0.00018
Sr3 -0.00103 -0.00108 0.00027
Sr4 -0.00103 0.00016 -0.00023
Ba1 0.00574 -0.00232 0.00161
Ba2 0.00835 0.00379 -0.00237
Ba3 0.00149 0.00016 -0.00002
Ba4 0.00083 0.00212 0.00063
Ba5 -0.00087 -0.00045 -0.00212
Ba6 -0.00237 -0.00116 -0.00107
Pb1 -0.00025 0.00511 -0.00594
Pb2 -0.00190 -0.00023 0.00004

O17 moved by -0.01500 0.00000 0.00000; energy -160025.062505
O1 0.00180 -0.00105 -0.00185
O2 -0.00568 0.00335 0.00287
O3 0.00068 0.00038 -0.00085
O4 0.00029 -0.00048 -0.00043
O5 -0.00137 0.00004 0.00063
O6 0.00201 -0.00015 0.00100
O7 0.00002 0.00021 -0.00168
O8 0.00038 0.00009 -0.00058
O9 0.00235 0.00082 -0.00362
O10 0.00078 0.00023 -0.00053
O11 -0.00370 0.00037 0.00131
O12 -0.00569 0.00508 -0.00854
O13 0.00237 -0.00080 0.00064
O14 0.00292 0.02082 0.04262
O15 -0.00157 0.00215 -0.00061
O16 -0.00216 -0.00063 0.00071
O17 0.07598 -0.01239 -0.03789
O18 -0.00294 0.00606 0.00105
O19 -0.00008 -0.00179 -0.00021
O20 -0.00071 -0.00389 -0.00102
O21 -0.00122 0.00080 0.00200
O22 -0.00730 -0.00095 0.00143
O23 0.00085 0.00184 -0.00011
O24 0.00054 -0.00228 -0.00025
O25 -0.00592 -0.00071 0.00165
O26 -0.00049 0.00012 0.00014
O27 -0.00145 0.00048 -0.00020
O28 0.01042 0.00613 0.00398
O29 -0.00100 0.00082 0.00148
O30 -0.00125 -0.00078 0.00072
O31 0.00153 0.00038 -0.00096
O32 -0.00133 -0.00029 0.00004
O33 -0.00030 0.00005 0.00121
O34 0.00048 -0.00135 -0.00025
O35 0.00111 0.00009 0.00071
O36 0.00016 0.00041 0.00036
Se1 0.00085 -0.00675 0.00398
Se2 -0.00198 0.00037 0.00166
Se3 0.00514 0.00027 -0.00053
Se4 -0.00367 0.00186 0.00094
Se5 0.00011 0.00165 0.00088
Se6 0.00589 -0.00384 -0.00137
Se7 -0.06293 -0.01285 -0.01582
Se8 -0.00203 0.00028 0.00064
Se9 -0.00148 -0.00005 0.00086
Se10 0.00176 -0.00025 -0.00154
Se11 -0.00034 0.00006 -0.00110
Se12 0.00604 0.00261 0.00115
Sr1 0.00073 -0.00099 0.00090
Sr2 -0.00115 -0.00069 0.00041
Sr3 0.00058 0.00188 -0.00122
Sr4 0.00099 0.00052 0.00017
Ba1 -0.00447 0.00175 -0.00051
Ba2 -0.00615 -0.00428 0.00311
Ba3 -0.00024 0.00009 -0.00042
Ba4 -0.00190 -0.00297 -0.00030
Ba5 -0.00017 0.00100 0.00028
Ba6 0.00329 0.00230 0.00053
Pb1 -0.00025 -0.00518 0.00426
Pb2 0.00088 0.00004 -0.00192

O17 moved by -0.00213 0.01485 -0.00001; energy -160025.062192
O1 0.00154 -0.00075 0.00182
O2 -0.00587 -0.00018 0.00334
O3 0.00043 -0.00036 -0.00056
O4 0.00030 -0.00045 0.00018
O5 -0.00073 0.00073 0.00168
O6 0.00049 -0.00079 -0.00021
O7 0.00001 -0.00081 -0.00070
O8 -0.00008 0.00114 0.00160
O9 -0.00080 -0.00057 -0.00318
O10 0.00083 -0.00085 0.00151
O11 0.00091 0.00082 -0.00112
O12 -0.00086 0.00062 -0.00276
O13 0.00113 0.00089 0.00238
O14 -0.01434 0.00102 0.01817
O15 -0.00043 0.00305 -0.00044
O16 -0.00259 0.00014 0.00118
O17 0.02264 -0.11555 -0.09259
O18 -0.00162 0.00043 -0.00006
O19 -0.00066 0.00027 -0.00072
O20 0.00520 0.00307 0.00433
O21 -0.00026 0.00129 0.00068
O22 -0.00110 -0.00244 0.00042
O23 -0.00346 0.00816 0.00005
O24 0.00185 0.00824 -0.00135
O25 -0.00229 -0.00189 0.00032
O26 -0.00014 0.00081 0.00129
O27 -0.00230 0.00112 -0.00224
O28 -0.00310 -0.02269 -0.02947
O29 -0.00047 0.00120 0.00239
O30 -0.00128 0.00082 0.00060
O31 0.00228 0.00108 -0.00349
O32 0.00023 -0.00159 -0.00022
O33 -0.00010 0.00022 0.00115
O34 -0.00043 0.00042 0.00153
O35 0.00102 -0.00052 0.00026
O36 -0.00014 0.00058 0.00009
Se1 -0.00133 -0.00145 0.00212
Se2 -0.00094 0.00067 0.00054
Se3 0.00326 0.00069 -0.00145
Se4 -0.00093 0.00070 -0.00387
Se5 0.00437 -0.00544 0.00389
Se6 0.00201 -0.00346 -0.00040
Se7 -0.00208 0.09700 0.10635
Se8 -0.00081 -0.00093 -0.00450
Se9 -0.00102 0.00101 0.00293
Se10 0.00186 -0.00253 -0.00079
Se11 -0.00014 -0.00057 -0.00256
Se12 0.00259 0.00536 0.00134
Sr1 0.00075 0.00122 0.00070
Sr2 0.00033 -0.00162 -0.00030
Sr3 0.00077 0.00322 -0.00184
Sr4 -0.00042 -0.00113 -0.00098
Ba1 -0.00362 0.01087 -0.00059
Ba2 0.00597 0.00903 -0.00454
Ba3 0.00075 -0.00034 -0.00231
Ba4 0.00047 -0.00555 0.00031
Ba5 -0.00052 0.00088 -0.00103
Ba6 -0.00175 -0.00130 -0.00090
Pb1 -0.00403 0.00850 0.00143
Pb2 -0.00134 -0.00147 0.00061

O17 moved by 0.00213 -0.01485 0.00001; energy -160025.062232
O1 0.00123 -0.00073 -0.00160
O2 0.00599 -0.00005 -0.00414
O3 -0.00012 -0.00008 0.00085
O4 0.00028 -0.00091 -0.00095
O5 0.00069 -0.00104 -0.00181
O6 -0.00038 0.00068 0.00074
O7 0.00041 0.00002 0.00067
O8 -0.00007 -0.00080 -0.00169
O9 0.00032 0.00127 0.00329
O10 -0.00086 0.00330 -0.00083
O11 -0.00021 -0.00091 0.00064
O12 0.00020 -0.00033 0.00133
O13 -0.00016 -0.00167 -0.00217
O14 0.01570 -0.00065 -0.01846
O15 -0.00101 0.00029 0.00003
O16 0.00120 -0.00106 -0.00004
O17 -0.02210 0.11093 0.09053
O18 -0.00033 0.00020 0.00063
O19 0.00018 -0.00165 -0.00062
O20 -0.00484 -0.00271 -0.00274
O21 -0.00023 -0.00040 0.00101
O22 0.00003 0.00229 -0.00056
O23 0.00383 -0.00676 -0.00066
O24 -0.00158 -0.00778 0.00012
O25 0.00143 0.00178 0.00116
O26 0.00082 -0.00060 -0.00068
O27 0.00007 -0.00227 0.00338
O28 0.00396 0.02184 0.02821
O29 0.00069 -0.00106 -0.00179
O30 -0.00018 -0.00196 0.00117
O31 -0.00035 -0.00151 0.00250
O32 -0.00074 0.00261 0.00258
O33 -0.00013 0.00010 0.00264
O34 -0.00016 -0.00200 -0.00080
O35 0.00039 0.00097 0.00162
O36 -0.00025 -0.00063 0.00096
Se1 0.00042 0.00051 0.00028
Se2 0.00109 -0.00158 -0.00237
Se3 -0.00362 0.00140 0.00097
Se4 -0.00201 0.00206 0.00184
Se5 -0.00428 0.00591 -0.00112
Se6 0.00135 -0.00069 -0.00101
Se7 0.00050 -0.09476 -0.10155
Se8 0.00019 -0.00138 0.00317
Se9 -0.00046 0.00007 -0.00229
Se10 0.00126 0.00305 -0.00387
Se11 -0.00080 0.00114 0.00141
Se12 -0.00043 -0.00540 -0.00327
Sr1 -0.00058 -0.00134 -0.00168
Sr2 -0.00025 0.00186 0.00087
Sr3 -0.00126 -0.00241 0.00089
Sr4 0.00040 0.00179 0.00092
Ba1 0.00441 -0.00995 0.00158
Ba2 -0.00365 -0.00925 0.00508
Ba3 0.00050 0.00060 0.00187
Ba4 -0.00157 0.00467 0.00003
Ba5 -0.00053 -0.00031 -0.00078
Ba6 0.00270 0.00241 0.00034
Pb1 0.00258 -0.00843 -0.00328
Pb2 0.00031 0.00131 -0.00249

O17 moved by -0.00066 -0.00457 0.01427; energy -160025.060745
O1 0.00203 0.00073 0.00365
O2 -0.00660 0.00619 0.00128
O3 -0.00101 -0.00454 0.00644
O4 -0.00015 -0.00198 0.00139
O5 -0.00061 0.00174 0.00263
O6 0.00019 0.00001 0.00439
O7 0.00024 -0.00042 0.00443
O8 0.00018 0.00156 0.00380
O9 0.00442 -0.00112 0.01197
O10 0.00134 0.00325 0.00178
O11 -0.00153 -0.00283 0.00450
O12 -0.00120 -0.00232 0.00439
O13 -0.00066 0.00045 0.00011
O14 -0.02735 0.01404 0.00046
O15 -0.00079 0.00098 -0.00024
O16 -0.00045 0.00214 -0.00148
O17 0.03277 -0.04606 -0.33517
O18 -0.00113 -0.00312 -0.00173
O19 0.00032 -0.00369 -0.00221
O20 0.00103 0.00267 -0.00126
O21 -0.00073 -0.00050 -0.00207
O22 0.00099 0.00286 -0.00613
O23 0.00169 -0.00058 -0.00131
O24 0.00047 -0.00121 -0.00529
O25 -0.00075 0.00057 -0.00253
O26 -0.00052 0.00081 0.00170
O27 -0.00004 -0.00226 0.00023
O28 0.00128 -0.01609 0.03862
O29 -0.00100 0.00179 0.00366
O30 -0.00003 -0.00041 0.00095
O31 0.00002 -0.00096 -0.00142
O32 0.00177 -0.00005 -0.00172
O33 0.00031 -0.00017 0.00328
O34 -0.00027 0.00085 0.00205
O35 -0.00103 -0.00142 0.00151
O36 -0.00139 -0.00199 0.00204
Se1 0.00158 0.00238 -0.00386
Se2 0.00069 0.00116 -0.01130
Se3 0.00296 -0.00364 0.00021
Se4 -0.00051 -0.00088 -0.00653
Se5 -0.00138 0.00206 0.00325
Se6 0.00099 0.00012 0.00156
Se7 0.00689 0.06301 0.27500
Se8 -0.00021 -0.00422 -0.00083
Se9 0.00182 0.00556 -0.00142
Se10 0.00092 0.00121 -0.00329
Se11 0.00031 0.00015 -0.00408
Se12 -0.00034 -0.00452 0.00591
Sr1 -0.00584 0.00259 -0.00858
Sr2 0.00007 0.00235 -0.00110
Sr3 0.00640 0.00278 -0.00625
Sr4 -0.00069 0.00075 -0.00247
Ba1 0.00192 -0.00994 0.00944
Ba2 -0.00220 -0.00287 0.00505
Ba3 0.00054 -0.00219 -0.00412
Ba4 0.00046 -0.00558 0.00308
Ba5 -0.00022 -0.00051 -0.00387
Ba6 -0.00227 -0.00202 0.00122
Pb1 -0.01417 0.00311 0.00790
Pb2 0.00047 0.00027 0.00239

O17 moved by 0.00066 0.00457 -0.01427; energy -160025.060693
O1 0.00074 -0.00224 -0.00346
O2 0.00674 -0.00636 -0.00218
O3 0.00133 0.00409 -0.00615
O4 0.00073 0.00062 -0.00217
O5 0.00058 -0.00206 -0.00279
O6 -0.00009 -0.00009 -0.00386
O7 0.00017 -0.00036 -0.00446
O8 -0.00033 -0.00124 -0.00393
O9 -0.00482 0.00175 -0.01172
O10 -0.00135 -0.00074 -0.00111
O11 0.00221 0.00271 -0.00496
O12 0.00052 0.00265 -0.00584
O13 0.00160 -0.00124 0.00004
O14 0.02900 -0.01410 -0.00027
O15 -0.00066 0.00232 -0.00017
O16 -0.00089 -0.00303 0.00257
O17 -0.03312 0.05333 0.35439
O18 -0.00082 0.00373 0.00230
O19 -0.00078 0.00226 0.00080
O20 -0.00078 -0.00237 0.00274
O21 0.00025 0.00137 0.00375
O22 -0.00201 -0.00297 0.00596
O23 -0.00127 0.00179 0.00067
O24 -0.00014 0.00181 0.00407
O25 -0.00004 -0.00064 0.00403
O26 0.00121 -0.00061 -0.00110
O27 -0.00218 0.00109 0.00100
O28 -0.00058 0.01543 -0.04142
O29 0.00123 -0.00167 -0.00308
O30 -0.00143 -0.00075 0.00083
O31 0.00189 0.00052 0.00055
O32 -0.00228 0.00109 0.00413
O33 -0.00055 0.00051 0.00054
O34 -0.00033 -0.00247 -0.00133
O35 0.00245 0.00190 0.00040
O36 0.00102 0.00197 -0.00098
Se1 -0.00248 -0.00335 0.00627
Se2 -0.00053 -0.00212 0.00945
Se3 -0.00336 0.00571 -0.00064
Se4 -0.00245 0.00370 0.00457
Se5 0.00140 -0.00154 -0.00038
Se6 0.00236 -0.00424 -0.00297
Se7 -0.00773 -0.07028 -0.29109
Se8 -0.00041 0.00187 -0.00042
Se9 -0.00333 -0.00458 0.00196
Se10 0.00220 -0.00065 -0.00143
Se11 -0.00127 0.00043 0.00296
Se12 0.00240 0.00441 -0.00792
Sr1 0.00612 -0.00274 0.00764
Sr2 0.00003 -0.00206 0.00172
Sr3 -0.00698 -0.00197 0.00531
Sr4 0.00067 -0.00006 0.00245
Ba1 -0.00070 0.00950 -0.00832
Ba2 0.00409 0.00217 -0.00413
Ba3 0.00072 0.00244 0.00371
Ba4 -0.00154 0.00477 -0.00278
Ba5 -0.00084 0.00107 0.00207
Ba6 0.00324 0.00315 -0.00181
Pb1 0.01268 -0.00320 -0.00970
Pb2 -0.00151 -0.00040 -0.00433

O18 moved by 0.01500 0.00000 0.00000; energy -160025.060487
O1 0.00334 -0.00062 0.00025
O2 0.00020 -0.00018 -0.00028
O3 0.00021 0.00104 -0.00192
O4 -0.00160 -0.00030 0.00002
O5 0.00006 -0.00114 -0.00016
O6 0.00409 -0.00146 -0.00127
O7 -0.00033 0.00017 0.00060
O8 0.00219 0.00104 -0.00135
O9 0.00649 -0.00762 -0.01368
O10 -0.00080 -0.00367 -0.00106
O11 -0.00097 0.00225 0.00297
O12 -0.00223 0.00281 -0.00193
O13 -0.00113 -0.00067 0.00042
O14 0.00503 -0.00380 0.00467
O15 -0.01212 -0.02780 0.01653
O16 0.00010 -0.00271 0.00127
O17 0.00202 -0.00122 -0.00192
O18 -0.34861 0.11569 0.01004
O19 0.00681 -0.00203 -0.00195
O20 -0.00040 -0.00613 0.00103
O21 -0.00257 -0.01717 -0.03141
O22 -0.00037 0.00529 -0.00142
O23 0.01159 0.00625 0.00150
O24 0.00631 0.00068 -0.00026
O25 -0.00280 -0.00303 0.00226
O26 -0.00069 0.00004 0.00032
O27 -0.00010 -0.00074 0.00049
O28 0.00141 -0.00255 0.00037
O29 -0.00158 0.00016 0.00064
O30 0.00208 -0.00189 -0.00030
O31 -0.00082 -0.00029 -0.00155
O32 -0.00021 0.00104 0.00022
O33 0.00063 -0.00020 0.00088
O34 0.00125 -0.00107 0.00082
O35 -0.00036 -0.00019 -0.00041
O36 -0.00106 0.00089 0.00057
Se1 0.00359 -0.00399 0.00109
Se2 -0.00090 0.00050 0.00656
Se3 0.00045 0.00330 -0.00084
Se4 -0.00284 0.00203 -0.00061
Se5 -0.01195 0.00290 0.00427
Se6 0.34144 -0.08105 0.00819
Se7 -0.00614 0.00328 0.00198
Se8 0.00231 0.00573 -0.00057
Se9 -0.00019 0.00035 0.00157
Se10 -0.00091 0.00097 -0.00184
Se11 0.00060 0.00010 -0.00105
Se12 0.00225 -0.00210 0.00044
Sr1 -0.00149 -0.00027 -0.00054
Sr2 0.00335 -0.00651 0.00446
Sr3 0.00162 0.00082 -0.00076
Sr4 -0.00468 0.00241 -0.00583
Ba1 -0.00002 0.00009 0.00048
Ba2 -0.00619 -0.00496 -0.00212
Ba3 0.00014 0.00047 -0.00035
Ba4 0.00490 -0.00407 -0.00492
Ba5 0.00030 0.00089 0.00013
Ba6 -0.00363 -0.00324 0.00488
Pb1 0.00386 0.02109 -0.00020
Pb2 -0.00088 0.01040 0.00062

O18 moved by -0.01500 0.00000 0.00000; energy -160025.060643
O1 -0.00056 -0.00087 -0.00006
O2 -0.00001 -0.00004 -0.00058
O3 0.00011 -0.00148 0.00220
O4 0.00218 -0.00103 -0.00080
O5 -0.00009 0.00080 0.00001
O6 -0.00400 0.00138 0.00181
O7 0.00072 -0.00098 -0.00068
O8 -0.00233 -0.00072 0.00124
O9 -0.00700 0.00843 0.01392
O10 0.00076 0.00605 0.00169
O11 0.00160 -0.00233 -0.00343
O12 0.00157 -0.00255 0.00050
O13 0.00209 -0.00014 -0.00025
O14 -0.00363 0.00405 -0.00459
O15 0.01033 0.03059 -0.01660
O16 -0.00146 0.00177 -0.00014
O17 -0.00190 -0.00048 -0.00154
O18 0.32124 -0.10246 -0.00911
O19 -0.00719 0.00060 0.00061
O20 0.00069 0.00634 0.00052
O21 0.00202 0.01770 0.03246
O22 -0.00074 -0.00544 0.00129
O23 -0.01117 -0.00509 -0.00214
O24 -0.00598 -0.00014 -0.00097
O25 0.00195 0.00291 -0.00076
O26 0.00137 0.00015 0.00027
O27 -0.00211 -0.00043 0.00070
O28 -0.00067 0.00167 -0.00146
O29 0.00181 -0.00003 -0.00006
O30 -0.00351 0.00071 0.00206
O31 0.00273 -0.00016 0.00062
O32 -0.00031 0.00000 0.00217
O33 -0.00086 0.00052 0.00291
O34 -0.00183 -0.00053 -0.00010
O35 0.00177 0.00066 0.00230
O36 0.00068 -0.00094 0.00047
Se1 -0.00439 0.00304 0.00138
Se2 0.00102 -0.00141 -0.00833
Se3 -0.00083 -0.00119 0.00037
Se4 -0.00011 0.00076 -0.00138
Se5 0.01189 -0.00228 -0.00142
Se6 -0.31173 0.06535 -0.00999
Se7 0.00456 -0.00215 0.00388
Se8 -0.00289 -0.00795 -0.00070
Se9 -0.00130 0.00070 -0.00098
Se10 0.00401 -0.00040 -0.00284
Se11 -0.00154 0.00048 -0.00006
Se12 -0.00009 0.00202 -0.00241
Sr1 0.00172 0.00012 -0.00040
Sr2 -0.00346 0.00656 -0.00361
Sr3 -0.00216 -0.00004 -0.00015
Sr4 0.00465 -0.00171 0.00573
Ba1 0.00125 -0.00066 0.00054
Ba2 0.00868 0.00462 0.00246
Ba3 0.00111 -0.00020 -0.00005
Ba4 -0.00605 0.00321 0.00514
Ba5 -0.00136 -0.00030 -0.00191
Ba6 0.00462 0.00434 -0.00539
Pb1 -0.00571 -0.02093 -0.00180
Pb2 -0.00015 -0.01043 -0.00254

O18 moved by -0.00213 0.01485 -0.00001; energy -160025.061798
O1 0.00104 -0.00212 -0.00060
O2 0.00026 0.00095 -0.00023
O3 0.00012 -0.00270 0.00134
O4 0.00060 -0.00064 -0.00213
O5 0.00038 0.00177 0.00095
O6 -0.00197 0.00085 0.00181
O7 0.00034 -0.00092 0.00074
O8 -0.00005 0.00070 -0.00197
O9 -0.00568 0.00158 0.01015
O10 -0.00067 0.00904 0.00449
O11 0.00207 -0.00316 -0.00127
O12 0.00167 -0.00300 0.00372
O13 -0.00147 0.00332 0.00017
O14 -0.00281 0.00020 -0.00488
O15 -0.03860 0.02782 -0.01796
O16 -0.00074 0.00352 -0.00025
O17 -0.00606 -0.00153 -0.00582
O18 0.15074 -0.15086 -0.00563
O19 -0.00117 -0.00225 -0.00096
O20 -0.00057 0.01252 0.00189
O21 -0.02287 0.00600 0.01983
O22 0.00286 0.00001 -0.00162
O23 0.00493 0.00204 0.00058
O24 -0.00159 -0.00292 -0.00042
O25 0.00186 0.00387 -0.00220
O26 0.00064 0.00092 0.00037
O27 -0.00133 0.00100 0.00041
O28 -0.00032 0.00193 -0.00217
O29 0.00041 -0.00091 0.00046
O30 -0.00242 0.00090 0.00199
O31 0.00155 0.00163 0.00102
O32 -0.00002 -0.00060 -0.00042
O33 -0.00027 0.00101 0.00327
O34 0.00000 -0.00159 0.00116
O35 0.00044 0.00121 0.00193
O36 -0.00009 0.00073 0.00143
Se1 -0.00251 0.00658 -0.00139
Se2 0.00053 -0.00019 -0.00736
Se3 -0.00149 -0.00310 -0.00002
Se4 -0.00083 0.00324 0.00032
Se5 0.00097 0.00351 0.00114
Se6 -0.09170 0.08318 -0.00479
Se7 0.00217 -0.00003 0.00666
Se8 0.00047 -0.01159 -0.00316
Se9 -0.00053 -0.00091 -0.00115
Se10 0.00276 -0.00151 -0.00312
Se11 -0.00079 -0.00116 -0.00028
Se12 0.00005 -0.00078 0.00140
Sr1 0.00047 -0.00004 -0.00023
Sr2 -0.00293 0.00659 0.00139
Sr3 -0.00088 0.00071 0.00122
Sr4 0.00372 -0.00084 0.00502
Ba1 0.00169 -0.00444 0.00077
Ba2 0.00318 0.00309 0.00032
Ba3 0.00119 -0.00127 -0.00129
Ba4 -0.00286 0.00711 0.00193
Ba5 -0.00106 -0.00099 -0.00320
Ba6 0.00262 0.00495 -0.00270
Pb1 0.00474 0.00852 0.00099
Pb2 -0.00020 -0.01095 -0.00162

O18 moved by 0.00213 -0.01485 0.00001; energy -160025.061782
O1 0.00173 0.00062 0.00080
O2 -0.00005 -0.00117 -0.00062
O3 0.00020 0.00225 -0.00105
O4 -0.00003 -0.00070 0.00133
O5 -0.00039 -0.00208 -0.00109
O6 0.00204 -0.00093 -0.00128
O7 0.00006 0.00010 -0.00079
O8 -0.00009 -0.00037 0.00184
O9 0.00508 -0.00088 -0.00988
O10 0.00060 -0.00648 -0.00373
O11 -0.00136 0.00303 0.00075
O12 -0.00226 0.00322 -0.00503
O13 0.00237 -0.00405 0.00001
O14 0.00412 0.00004 0.00488
O15 0.03838 -0.02517 0.01807
O16 -0.00060 -0.00438 0.00135
O17 0.00599 -0.00021 0.00225
O18 -0.15994 0.15102 0.00557
O19 0.00067 0.00086 -0.00042
O20 0.00084 -0.01198 -0.00034
O21 0.02283 -0.00492 -0.01817
O22 -0.00386 -0.00015 0.00145
O23 -0.00454 -0.00073 -0.00119
O24 0.00188 0.00344 -0.00076
O25 -0.00266 -0.00391 0.00364
O26 0.00004 -0.00071 0.00024
O27 -0.00089 -0.00213 0.00078
O28 0.00104 -0.00276 0.00105
O29 -0.00018 0.00101 0.00013
O30 0.00095 -0.00204 -0.00021
O31 0.00037 -0.00204 -0.00194
O32 -0.00050 0.00162 0.00277
O33 0.00004 -0.00067 0.00055
O34 -0.00059 -0.00003 -0.00043
O35 0.00096 -0.00073 -0.00003
O36 -0.00029 -0.00075 -0.00035
Se1 0.00161 -0.00738 0.00375
Se2 -0.00037 -0.00075 0.00549
Se3 0.00107 0.00513 -0.00044
Se4 -0.00212 -0.00044 -0.00230
Se5 -0.00091 -0.00302 0.00165
Se6 0.10109 -0.08864 0.00315
Se7 -0.00371 0.00117 -0.00073
Se8 -0.00103 0.00915 0.00182
Se9 -0.00095 0.00192 0.00172
Se10 0.00037 0.00204 -0.00159
Se11 -0.00015 0.00171 -0.00085
Se12 0.00209 0.00070 -0.00334
Sr1 -0.00025 -0.00012 -0.00070
Sr2 0.00285 -0.00641 -0.00055
Sr3 0.00033 0.00007 -0.00211
Sr4 -0.00373 0.00147 -0.00502
Ba1 -0.00042 0.00379 0.00026
Ba2 -0.00063 -0.00322 0.00007
Ba3 0.00007 0.00153 0.00086
Ba4 0.00170 -0.00780 -0.00165
Ba5 -0.00001 0.00155 0.00136
Ba6 -0.00160 -0.00375 0.00208
Pb1 -0.00641 -0.00657 -0.00282
Pb2 -0.00085 0.01065 -0.00026

O18 moved by -0.00066 -0.00457 0.01427; energy -160025.062455
O1 0.00157 -0.00106 0.00148
O2 0.00018 -0.00011 -0.00080
O3 -0.00037 0.00016 0.00150
O4 0.00046 -0.00349 0.00286
O5 0.00002 -0.00076 -0.00046
O6 -0.00123 0.00070 0.00116
O7 0.00202 0.00199 0.00390
O8 -0.00152 -0.00092 0.00421
O9 -0.00416 0.00619 0.00311
O10 0.00020 -0.00114 -0.00101
O11 0.00295 0.00075 -0.00057
O12 0.00045 0.00339 -0.00183
O13 0.00146 -0.00296 -0.00028
O14 0.00545 -0.00394 0.00197
O15 0.02786 -0.01510 0.00065
O16 -0.00050 -0.00141 -0.00018
O17 0.00096 -0.00106 -0.00267
O18 -0.00915 0.03354 -0.07694
O19 -0.00040 -0.00105 -0.00313
O20 0.00061 -0.00270 -0.00088
O21 -0.02757 0.01249 -0.00330
O22 -0.00370 -0.00233 0.00001
O23 -0.00048 0.00055 -0.00361
O24 0.00154 0.00177 -0.00244
O25 -0.00023 -0.00003 0.00101
O26 0.00033 -0.00027 0.00133
O27 -0.00099 -0.00047 0.00084
O28 0.00112 -0.00224 0.00048
O29 -0.00057 -0.00025 0.00426
O30 -0.00096 0.00002 0.00145
O31 0.00053 0.00131 -0.00015
O32 -0.00019 0.00038 0.00263
O33 0.00004 0.00089 0.00316
O34 0.00080 -0.00319 0.00355
O35 -0.00002 0.00058 0.00150
O36 -0.00076 0.00115 0.00188
Se1 -0.00588 -0.00379 0.00199
Se2 0.00096 -0.00177 -0.00332
Se3 -0.00013 0.00156 0.00032
Se4 -0.00130 0.00291 -0.00518
Se5 -0.00055 -0.00069 0.00529
Se6 0.01542 -0.02525 0.05017
Se7 -0.00443 0.00272 0.00360
Se8 -0.00084 0.00290 0.00057
Se9 -0.00025 -0.00076 -0.00065
Se10 0.00159 -0.00039 -0.00320
Se11 -0.00021 0.00215 -0.00482
Se12 0.00070 0.00158 -0.00277
Sr1 -0.00063 0.00000 -0.00257
Sr2 0.00108 -0.00168 0.00568
Sr3 0.00036 0.00144 -0.00342
Sr4 -0.00204 0.00163 -0.00273
Ba1 0.00039 0.00063 0.00167
Ba2 0.00106 -0.00145 0.00218
Ba3 0.00052 0.00021 -0.00109
Ba4 -0.00018 0.00030 0.00880
Ba5 -0.00018 -0.00092 -0.00181
Ba6 0.00167 0.00100 -0.00203
Pb1 -0.00236 -0.00299 0.00742
Pb2 -0.00049 -0.00070 0.00120

O18 moved by 0.00066 0.00457 -0.01427; energy -160025.062451
O1 0.00118 -0.00044 -0.00128
O2 0.00002 -0.00011 -0.00006
O3 0.00068 -0.00058 -0.00122
O4 0.00013 0.00212 -0.00366
O5 -0.00005 0.00044 0.00029
O6 0.00132 -0.00078 -0.00064
O7 -0.00157 -0.00273 -0.00387
O8 0.00134 0.00122 -0.00430
O9 0.00359 -0.00544 -0.00298
O10 -0.00023 0.00364 0.00167
O11 -0.00218 -0.00087 0.00002
O12 -0.00104 -0.00310 0.00042
O13 -0.00049 0.00217 0.00043
O14 -0.00418 0.00422 -0.00189
O15 -0.02877 0.01804 -0.00122
O16 -0.00086 0.00052 0.00129
O17 -0.00092 -0.00065 -0.00081
O18 0.00957 -0.03208 0.07751
O19 -0.00013 -0.00033 0.00174
O20 -0.00031 0.00304 0.00243
O21 0.02734 -0.01187 0.00516
O22 0.00270 0.00223 -0.00016
O23 0.00088 0.00071 0.00299
O24 -0.00127 -0.00124 0.00126
O25 -0.00062 -0.00003 0.00048
O26 0.00038 0.00046 -0.00074
O27 -0.00123 -0.00069 0.00036
O28 -0.00039 0.00139 -0.00158
O29 0.00083 0.00036 -0.00370
O30 -0.00053 -0.00117 0.00034
O31 0.00139 -0.00175 -0.00075
O32 -0.00032 0.00065 -0.00025
O33 -0.00028 -0.00055 0.00064
O34 -0.00142 0.00160 -0.00285
O35 0.00143 -0.00010 0.00040
O36 0.00039 -0.00121 -0.00082
Se1 0.00486 0.00286 0.00052
Se2 -0.00079 0.00081 0.00150
Se3 -0.00026 0.00049 -0.00076
Se4 -0.00165 -0.00015 0.00319
Se5 0.00067 0.00121 -0.00250
Se6 -0.01437 0.02172 -0.05173
Se7 0.00289 -0.00159 0.00225
Se8 0.00022 -0.00526 -0.00184
Se9 -0.00124 0.00181 0.00122
Se10 0.00156 0.00094 -0.00151
Se11 -0.00076 -0.00156 0.00372
Se12 0.00148 -0.00168 0.00082
Sr1 0.00083 -0.00015 0.00162
Sr2 -0.00151 0.00144 -0.00441
Sr3 -0.00090 -0.00067 0.00250
Sr4 0.00206 -0.00096 0.00276
Ba1 0.00085 -0.00124 -0.00066
Ba2 0.00146 0.00128 -0.00177
Ba3 0.00073 0.00006 0.00069
Ba4 -0.00124 -0.00138 -0.00916
Ba5 -0.00088 0.00146 0.00000
Ba6 -0.00066 0.00020 0.00141
Pb1 0.00080 0.00284 -0.00937
Pb2 -0.00053 0.00046 -0.00314

O19 moved by 0.01500 0.00000 0.00000; energy -160025.062450
O1 -0.00075 -0.00053 -0.00078
O2 -0.00055 -0.00087 -0.00043
O3 0.00026 0.00039 0.00133
O4 0.00254 -0.00190 0.00167
O5 -0.00039 0.00089 -0.00029
O6 -0.00169 0.00029 0.00004
O7 0.00133 -0.00101 -0.00134
O8 -0.00158 -0.00110 0.00543
O9 0.00193 0.00584 0.00250
O10 0.00071 0.00121 0.00040
O11 0.00534 -0.00419 -0.00422
O12 0.00055 -0.00067 -0.00051
O13 0.00285 -0.00254 0.00018
O14 0.00076 0.00039 0.00028
O15 0.00546 0.00161 0.00063
O16 -0.00133 0.00159 0.00076
O17 -0.00014 -0.00132 -0.00133
O18 0.00598 0.00038 0.00047
O19 -0.08335 0.00983 0.04509
O20 0.00103 0.00014 0.00015
O21 0.00024 0.00172 0.00296
O22 -0.00054 -0.00089 0.00051
O23 0.00235 -0.02181 -0.04581
O24 -0.00967 -0.00305 -0.01232
O25 -0.00027 0.00037 0.00080
O26 0.00307 0.00069 -0.00139
O27 -0.00173 -0.00037 0.00065
O28 0.00028 -0.00046 -0.00061
O29 0.00053 -0.00010 0.00006
O30 -0.00127 -0.00028 0.00232
O31 0.00226 -0.00096 -0.00163
O32 -0.00031 0.00064 0.00155
O33 -0.00059 0.00005 0.00200
O34 -0.00079 -0.00135 0.00110
O35 0.00161 0.00014 0.00125
O36 0.00005 0.00007 0.00034
Se1 -0.00475 0.00118 0.00170
Se2 0.00147 -0.00176 -0.00305
Se3 0.00014 0.00007 0.00000
Se4 0.00057 0.00028 -0.00324
Se5 0.06019 0.01296 0.01954
Se6 -0.00303 -0.00281 -0.00585
Se7 -0.00069 0.00043 0.00267
Se8 -0.00290 -0.00081 -0.00023
Se9 -0.00103 0.00074 0.00094
Se10 0.00353 -0.00012 -0.00333
Se11 -0.00214 0.00227 -0.00079
Se12 0.00116 0.00025 -0.00148
Sr1 0.00115 0.00006 0.00000
Sr2 -0.00001 0.00059 -0.00233
Sr3 -0.00105 0.00015 -0.00081
Sr4 0.01168 0.00536 -0.00460
Ba1 0.00130 0.00309 0.00074
Ba2 0.00725 -0.00295 0.00054
Ba3 0.00125 0.00080 -0.00015
Ba4 -0.00298 -0.00222 0.00172
Ba5 -0.00126 0.00012 -0.00083
Ba6 0.00116 0.00130 -0.00068
Pb1 -0.00262 0.00005 -0.00028
Pb2 -0.00259 -0.00185 -0.00197

O19 moved by -0.01500 0.00000 0.00000; energy -160025.062460
O1 0.00353 -0.00097 0.00101
O2 0.00074 0.00064 -0.00044
O3 0.00005 -0.00080 -0.00104
O4 -0.00195 0.00051 -0.00238
O5 0.00037 -0.00124 0.00010
O6 0.00177 -0.00037 0.00048
O7 -0.00092 0.00024 0.00135
O8 0.00142 0.00140 -0.00551
O9 -0.00243 -0.00507 -0.00238
O10 -0.00075 0.00125 0.00027
O11 -0.00467 0.00416 0.00379
O12 -0.00117 0.00098 -0.00090
O13 -0.00191 0.00172 -0.00002
O14 0.00058 -0.00019 -0.00016
O15 -0.00702 0.00171 -0.00108
O16 0.00001 -0.00246 0.00034
O17 0.00016 -0.00042 -0.00218
O18 -0.00802 0.00023 0.00005
O19 0.08221 -0.01090 -0.04915
O20 -0.00074 0.00019 0.00138
O21 -0.00068 -0.00089 -0.00134
O22 -0.00051 0.00077 -0.00067
O23 -0.00164 0.02254 0.04436
O24 0.00982 0.00335 0.01135
O25 -0.00057 -0.00044 0.00069
O26 -0.00239 -0.00052 0.00202
O27 -0.00048 -0.00077 0.00056
O28 0.00044 -0.00043 -0.00047
O29 -0.00029 0.00022 0.00055
O30 -0.00018 -0.00086 -0.00051
O31 -0.00035 0.00052 0.00073
O32 -0.00020 0.00039 0.00083
O33 0.00035 0.00029 0.00183
O34 0.00018 -0.00028 -0.00035
O35 -0.00021 0.00034 0.00066
O36 -0.00043 -0.00012 0.00073
Se1 0.00383 -0.00215 0.00067
Se2 -0.00129 0.00080 0.00121
Se3 -0.00053 0.00200 -0.00043
Se4 -0.00353 0.00253 0.00120
Se5 -0.06025 -0.01159 -0.01437
Se6 0.00636 -0.00130 0.00459
Se7 -0.00086 0.00077 0.00320
Se8 0.00229 -0.00148 -0.00105
Se9 -0.00046 0.00030 -0.00038
Se10 -0.00038 0.00064 -0.00141
Se11 0.00120 -0.00165 -0.00037
Se12 0.00099 -0.00035 -0.00048
Sr1 -0.00094 -0.00023 -0.00097
Sr2 0.00117 -0.00040 0.00322
Sr3 0.00052 0.00063 -0.00013
Sr4 -0.01202 -0.00504 0.00507
Ba1 -0.00003 -0.00372 0.00029
Ba2 -0.00474 0.00271 -0.00008
Ba3 0.00001 -0.00052 -0.00026
Ba4 0.00197 0.00143 -0.00143
Ba5 0.00019 0.00044 -0.00100
Ba6 -0.00025 -0.00012 0.00005
Pb1 0.00113 -0.00008 -0.00167
Pb2 0.00150 0.00167 0.00006

O19 moved by -0.00213 0.01485 -0.00001; energy -160025.062196
O1 0.00215 -0.00184 -0.00018
O2 -0.00378 0.00761 -0.00034
O3 0.00066 -0.00188 0.00169
O4 0.00017 -0.00163 -0.00054
O5 -0.00032 0.00111 -0.00051
O6 0.00064 0.00132 0.00263
O7 -0.00057 0.00069 0.00219
O8 -0.00122 -0.00061 -0.00578
O9 0.00492 0.00419 0.00330
O10 0.00019 0.00301 -0.00005
O11 -0.00595 0.00061 0.00418
O12 -0.00200 0.00138 -0.00015
O13 -0.00105 0.00055 -0.00056
O14 0.00089 -0.00059 -0.00062
O15 -0.00079 -0.00094 0.00009
O16 0.00140 0.00788 0.00080
O17 0.00111 0.00032 -0.00453
O18 -0.00329 -0.00147 -0.00074
O19 0.02194 -0.11528 -0.08735
O20 0.00008 0.00100 0.00038
O21 0.00061 -0.00203 -0.00097
O22 -0.00154 0.00192 -0.00274
O23 -0.01578 0.00201 0.01872
O24 -0.00151 -0.02150 -0.03189
O25 -0.00115 0.00164 0.00060
O26 0.00128 0.00062 -0.00053
O27 -0.00103 0.00052 0.00156
O28 0.00033 0.00017 -0.00082
O29 -0.00029 -0.00049 0.00029
O30 -0.00037 -0.00035 0.00279
O31 0.00063 0.00067 0.00162
O32 -0.00015 0.00067 0.00079
O33 -0.00002 0.00127 0.00367
O34 0.00003 -0.00082 -0.00047
O35 0.00030 0.00110 0.00209
O36 -0.00030 0.00014 0.00114
Se1 0.00295 -0.00124 -0.00007
Se2 -0.00063 -0.00073 -0.00490
Se3 0.00370 -0.00510 0.00258
Se4 -0.00270 0.00308 0.00039
Se5 -0.00352 0.09582 0.10404
Se6 0.00328 0.00402 0.00222
Se7 -0.00105 0.00102 0.00513
Se8 0.00049 -0.00257 -0.00009
Se9 -0.00048 -0.00039 -0.00176
Se10 0.00202 -0.00084 -0.00521
Se11 -0.00106 0.00079 -0.00049
Se12 0.00145 -0.00303 0.00041
Sr1 0.00010 -0.00051 -0.00267
Sr2 -0.00265 0.00777 0.00148
Sr3 -0.00015 0.00085 -0.00109
Sr4 0.00444 0.01058 -0.00493
Ba1 0.00177 -0.00601 0.00026
Ba2 -0.00160 0.00816 -0.00067
Ba3 0.00107 -0.00193 -0.00047
Ba4 0.00089 0.00259 -0.00149
Ba5 -0.00100 -0.00133 -0.00184
Ba6 0.00073 0.00206 0.00056
Pb1 -0.00140 -0.00192 0.00080
Pb2 -0.00287 -0.00207 -0.00195

O19 moved by 0.00213 -0.01485 0.00001; energy -160025.062229
O1 0.00064 0.00033 0.00039
O2 0.00394 -0.00769 -0.00051
O3 -0.00033 0.00143 -0.00141
O4 0.00039 0.00027 -0.00026
O5 0.00028 -0.00141 0.00039
O6 -0.00050 -0.00139 -0.00207
O7 0.00097 -0.00147 -0.00218
O8 0.00108 0.00093 0.00567
O9 -0.00533 -0.00347 -0.00317
O10 -0.00023 -0.00052 0.00071
O11 0.00658 -0.00072 -0.00461
O12 0.00133 -0.00111 -0.00123
O13 0.00198 -0.00132 0.00072
O14 0.00047 0.00078 0.00073
O15 -0.00065 0.00424 -0.00049
O16 -0.00280 -0.00888 0.00024
O17 -0.00106 -0.00203 0.00097
O18 0.00131 0.00203 0.00130
O19 -0.02201 0.11108 0.08733
O20 0.00020 -0.00066 0.00117
O21 -0.00109 0.00290 0.00264
O22 0.00045 -0.00204 0.00255
O23 0.01620 -0.00061 -0.01971
O24 0.00198 0.02207 0.03053
O25 0.00030 -0.00170 0.00088
O26 -0.00059 -0.00041 0.00113
O27 -0.00118 -0.00166 -0.00035
O28 0.00040 -0.00104 -0.00028
O29 0.00053 0.00061 0.00029
O30 -0.00109 -0.00079 -0.00100
O31 0.00127 -0.00109 -0.00251
O32 -0.00037 0.00035 0.00157
O33 -0.00022 -0.00092 0.00016
O34 -0.00063 -0.00079 0.00120
O35 0.00110 -0.00062 -0.00019
O36 -0.00008 -0.00018 -0.00007
Se1 -0.00384 0.00034 0.00244
Se2 0.00075 -0.00020 0.00305
Se3 -0.00403 0.00714 -0.00307
Se4 -0.00026 -0.00026 -0.00237
Se5 0.00355 -0.09420 -0.10222
Se6 0.00008 -0.00809 -0.00362
Se7 -0.00052 0.00017 0.00078
Se8 -0.00107 0.00023 -0.00119
Se9 -0.00100 0.00141 0.00232
Se10 0.00111 0.00137 0.00047
Se11 0.00011 -0.00022 -0.00063
Se12 0.00071 0.00290 -0.00233
Sr1 0.00011 0.00035 0.00169
Sr2 0.00281 -0.00744 -0.00078
Sr3 -0.00038 -0.00006 0.00017
Sr4 -0.00465 -0.00988 0.00511
Ba1 -0.00053 0.00533 0.00078
Ba2 0.00371 -0.00696 0.00099
Ba3 0.00017 0.00217 0.00003
Ba4 -0.00193 -0.00337 0.00175
Ba5 -0.00005 0.00188 0.00001
Ba6 0.00022 -0.00089 -0.00116
Pb1 -0.00010 0.00194 -0.00275
Pb2 0.00182 0.00186 0.00004

O19 moved by -0.00066 -0.00457 0.01427; energy -160025.060566
O1 0.00099 -0.00054 0.00470
O2 0.00148 -0.00109 -0.00148
O3 0.00152 0.00227 0.00165
O4 -0.00055 -0.00181 0.00160
O5 0.00003 -0.00392 -0.00197
O6 -0.00070 0.00108 0.00031
O7 -0.00103 0.00140 0.00293
O8 0.00591 -0.00425 0.01681
O9 0.00118 0.00304 -0.00243
O10 -0.00004 0.00121 -0.00030
O11 -0.00922 0.00756 0.00254
O12 -0.00047 0.00302 -0.00262
O13 0.00044 -0.00143 -0.00195
O14 -0.00053 -0.00116 0.00063
O15 -0.00266 0.00464 -0.00532
O16 -0.00040 -0.00129 -0.00451
O17 -0.00077 -0.00130 -0.00248
O18 -0.00207 0.00039 -0.00204
O19 0.04436 -0.03998 -0.35873
O20 -0.00012 -0.00013 -0.00200
O21 0.00103 -0.00023 -0.00212
O22 0.00019 -0.00126 -0.00045
O23 -0.02499 0.01246 -0.00118
O24 -0.00358 -0.01687 0.03931
O25 -0.00026 0.00047 0.00074
O26 -0.00250 -0.00231 0.00498
O27 -0.00086 0.00067 0.00189
O28 -0.00038 -0.00216 0.00104
O29 0.00044 0.00005 0.00426
O30 -0.00014 0.00083 0.00392
O31 0.00009 0.00129 0.00236
O32 0.00001 0.00020 0.00257
O33 0.00013 0.00149 0.00546
O34 -0.00170 -0.00588 0.00721
O35 -0.00012 0.00098 0.00235
O36 -0.00058 -0.00082 0.00229
Se1 0.00452 -0.00531 0.00193
Se2 -0.00031 -0.00395 -0.00093
Se3 -0.00103 0.00325 0.00220
Se4 -0.00008 0.00311 -0.01278
Se5 -0.00533 0.06444 0.29380
Se6 0.00241 -0.00627 0.00665
Se7 0.00133 0.00475 0.00120
Se8 0.00024 -0.00003 0.00172
Se9 0.00006 0.00020 -0.00285
Se10 0.00230 -0.00193 -0.00728
Se11 0.00098 0.00081 -0.00467
Se12 0.00081 0.00049 -0.00175
Sr1 0.00007 -0.00252 -0.00435
Sr2 -0.00861 0.00027 0.00774
Sr3 -0.00029 -0.00008 -0.00317
Sr4 -0.00320 -0.00277 0.00627
Ba1 0.00119 -0.00560 0.00256
Ba2 0.00217 -0.01086 0.00982
Ba3 0.00004 0.00273 -0.00118
Ba4 0.00613 0.00187 -0.00617
Ba5 -0.00084 0.00039 -0.00307
Ba6 -0.00432 0.00321 -0.00852
Pb1 0.00005 0.00026 0.00224
Pb2 -0.00243 -0.00308 0.00062

O19 moved by 0.00066 0.00457 -0.01427; energy -160025.060482
O1 0.00179 -0.00095 -0.00449
O2 -0.00127 0.00081 0.00060
O3 -0.00119 -0.00265 -0.00139
O4 0.00110 0.00048 -0.00241
O5 -0.00005 0.00355 0.00177
O6 0.00081 -0.00117 0.00018
O7 0.00143 -0.00218 -0.00296
O8 -0.00594 0.00447 -0.01676
O9 -0.00172 -0.00240 0.00245
O10 0.00000 0.00126 0.00095
O11 0.00986 -0.00760 -0.00306
O12 -0.00015 -0.00273 0.00120
O13 0.00051 0.00065 0.00212
O14 0.00190 0.00138 -0.00049
O15 0.00127 -0.00131 0.00491
O16 -0.00093 0.00047 0.00561
O17 0.00080 -0.00042 -0.00097
O18 0.00017 0.00019 0.00262
O19 -0.04621 0.04779 0.38071
O20 0.00041 0.00045 0.00355
O21 -0.00148 0.00113 0.00386
O22 -0.00126 0.00112 0.00034
O23 0.02565 -0.01138 0.00076
O24 0.00404 0.01775 -0.04223
O25 -0.00058 -0.00054 0.00076
O26 0.00314 0.00247 -0.00434
O27 -0.00135 -0.00184 -0.00069
O28 0.00112 0.00132 -0.00213
O29 -0.00022 0.00008 -0.00368
O30 -0.00133 -0.00201 -0.00216
O31 0.00182 -0.00173 -0.00328
O32 -0.00054 0.00085 -0.00018
O33 -0.00036 -0.00116 -0.00166
O34 0.00110 0.00425 -0.00648
O35 0.00153 -0.00051 -0.00045
O36 0.00020 0.00077 -0.00124
Se1 -0.00545 0.00438 0.00050
Se2 0.00045 0.00297 -0.00083
Se3 0.00062 -0.00118 -0.00258
Se4 -0.00287 -0.00033 0.01080
Se5 0.00724 -0.07264 -0.31403
Se6 0.00083 0.00213 -0.00814
Se7 -0.00294 -0.00365 0.00462
Se8 -0.00083 -0.00230 -0.00301
Se9 -0.00155 0.00084 0.00343
Se10 0.00081 0.00251 0.00260
Se11 -0.00189 -0.00026 0.00356
Se12 0.00135 -0.00058 -0.00023
Sr1 0.00014 0.00235 0.00340
Sr2 0.00879 -0.00005 -0.00702
Sr3 -0.00025 0.00085 0.00226
Sr4 0.00227 0.00275 -0.00544
Ba1 0.00006 0.00500 -0.00156
Ba2 0.00026 0.01085 -0.00934
Ba3 0.00120 -0.00244 0.00079
Ba4 -0.00729 -0.00265 0.00645
Ba5 -0.00021 0.00019 0.00127
Ba6 0.00537 -0.00206 0.00796
Pb1 -0.00156 -0.00022 -0.00423
Pb2 0.00140 0.00291 -0.00256

O20 moved by 0.01500 0.00000 0.00000; energy -160025.062420
O1 0.00221 -0.00084 0.00004
O2 0.00737 0.00056 -0.00084
O3 0.00008 -0.00022 0.00008
O4 -0.00055 -0.00050 -0.00066
O5 0.00052 0.00103 0.00154
O6 0.00012 0.00026 0.00035
O7 0.00021 -0.00038 0.00000
O8 0.00109 -0.00051 -0.00161
O9 -0.00070 -0.00003 0.00074
O10 -0.00959 -0.00172 -0.01572
O11 0.00057 0.00011 -0.00019
O12 -0.00055 -0.00015 -0.00055
O13 -0.00203 -0.01928 -0.03802
O14 -0.00108 0.00060 -0.00030
O15 -0.00161 0.00206 -0.00004
O16 0.00499 -0.00046 0.00073
O17 0.00087 0.00430 0.00089
O18 -0.00152 -0.00048 0.00049
O19 0.00065 -0.00063 -0.00089
O20 -0.08747 -0.00005 0.03375
O21 -0.00083 0.00244 0.00177
O22 0.00007 -0.00041 0.00021
O23 0.00260 -0.00184 -0.00002
O24 0.00091 0.00034 -0.00028
O25 0.00409 -0.00376 -0.00221
O26 -0.00050 0.00054 0.00221
O27 0.00305 -0.00305 0.00334
O28 0.00027 0.00010 0.00084
O29 -0.00049 -0.00007 0.00019
O30 0.00493 0.00152 -0.00339
O31 -0.00160 -0.00119 0.00491
O32 0.00081 0.00013 0.00036
O33 0.00045 -0.00042 0.00110
O34 0.00007 -0.00032 -0.00003
O35 -0.00314 -0.00043 -0.00192
O36 -0.00068 -0.00004 0.00074
Se1 -0.00053 -0.00051 0.00101
Se2 0.00003 -0.00093 -0.00113
Se3 -0.00371 -0.00018 -0.00399
Se4 -0.00175 0.00140 0.00007
Se5 -0.00302 0.00050 0.00131
Se6 0.00196 -0.00236 -0.00192
Se7 0.00054 -0.00096 0.00051
Se8 0.05736 0.01575 0.02660
Se9 0.00205 -0.00125 -0.00193
Se10 -0.00206 0.00373 -0.00212
Se11 0.00224 -0.00026 -0.00101
Se12 -0.00287 0.00138 -0.00108
Sr1 -0.00060 0.00011 -0.00068
Sr2 0.00033 0.00381 0.00040
Sr3 0.00064 0.00092 -0.00012
Sr4 -0.00179 -0.00113 -0.00071
Ba1 0.01055 -0.00104 0.00034
Ba2 0.00008 -0.00030 0.00059
Ba3 -0.00209 -0.00164 0.00179
Ba4 0.00015 -0.00008 0.00003
Ba5 0.00063 0.00099 0.00008
Ba6 -0.00014 -0.00042 -0.00027
Pb1 0.00441 -0.00129 -0.00096
Pb2 0.01402 0.00659 -0.00439

O20 moved by -0.01500 0.00000 0.00000; energy -160025.062410
O1 0.00057 -0.00067 0.00015
O2 -0.00710 -0.00079 0.00005
O3 0.00024 -0.00019 0.00018
O4 0.00113 -0.00087 -0.00014
O5 -0.00061 -0.00129 -0.00162
O6 0.00001 -0.00033 0.00017
O7 0.00020 -0.00040 -0.00003
O8 -0.00123 0.00082 0.00147
O9 0.00022 0.00074 -0.00063
O10 0.00978 0.00443 0.01617
O11 0.00014 -0.00022 -0.00030
O12 -0.00009 0.00042 -0.00084
O13 0.00287 0.01894 0.03883
O14 0.00247 -0.00040 0.00042
O15 0.00013 0.00120 -0.00032
O16 -0.00623 -0.00043 0.00046
O17 -0.00083 -0.00609 -0.00441
O18 -0.00043 0.00110 0.00008
O19 -0.00112 -0.00076 -0.00046
O20 0.08877 0.00010 -0.02927
O21 0.00034 -0.00154 -0.00004
O22 -0.00116 0.00024 -0.00034
O23 -0.00220 0.00315 -0.00059
O24 -0.00060 0.00022 -0.00090
O25 -0.00488 0.00362 0.00363
O26 0.00119 -0.00035 -0.00167
O27 -0.00529 0.00194 -0.00225
O28 0.00046 -0.00099 -0.00196
O29 0.00072 0.00017 0.00035
O30 -0.00638 -0.00265 0.00512
O31 0.00350 0.00078 -0.00589
O32 -0.00133 0.00089 0.00198
O33 -0.00068 0.00076 0.00265
O34 -0.00066 -0.00127 0.00073
O35 0.00453 0.00090 0.00376
O36 0.00031 0.00004 0.00026
Se1 -0.00038 -0.00041 0.00139
Se2 0.00010 -0.00006 -0.00068
Se3 0.00341 0.00222 0.00337
Se4 -0.00122 0.00138 -0.00203
Se5 0.00308 -0.00002 0.00149
Se6 0.00140 -0.00175 0.00045
Se7 -0.00214 0.00215 0.00539
Se8 -0.05823 -0.01888 -0.03007
Se9 -0.00353 0.00225 0.00259
Se10 0.00517 -0.00323 -0.00251
Se11 -0.00322 0.00087 -0.00005
Se12 0.00505 -0.00144 -0.00086
Sr1 0.00081 -0.00025 -0.00024
Sr2 -0.00025 -0.00350 0.00019
Sr3 -0.00117 -0.00012 -0.00077
Sr4 0.00183 0.00183 0.00067
Ba1 -0.01071 0.00055 0.00026
Ba2 0.00239 0.00010 -0.00023
Ba3 0.00324 0.00189 -0.00217
Ba4 -0.00126 -0.00074 0.00029
Ba5 -0.00162 -0.00046 -0.00180
Ba6 0.00113 0.00158 -0.00027
Pb1 -0.00592 0.00127 -0.00111
Pb2 -0.01473 -0.00638 0.00191

O20 moved by -0.00213 0.01485 -0.00001; energy -160025.062387
O1 0.00089 -0.00002 0.00085
O2 -0.00221 -0.00184 -0.00124
O3 0.00007 0.00050 -0.00061
O4 0.00029 0.00055 0.00047
O5 0.00135 -0.00281 -0.00156
O6 0.00066 -0.00087 -0.00043
O7 0.00031 -0.00038 -0.00084
O8 -0.00077 0.00119 0.00187
O9 0.00190 0.00120 -0.00445
O10 -0.00321 -0.01818 -0.02864
O11 -0.00023 0.00114 -0.00042
O12 -0.00163 0.00168 -0.00379
O13 -0.01225 0.00208 0.01798
O14 0.00134 0.00077 0.00245
O15 0.00032 0.00942 -0.00120
O16 -0.00093 -0.00253 0.00088
O17 0.00390 0.00186 0.00177
O18 -0.00701 0.01164 0.00062
O19 -0.00038 0.00011 -0.00069
O20 0.01246 -0.09083 -0.08351
O21 -0.00098 0.00126 0.00126
O22 -0.00229 0.00004 0.00098
O23 -0.00100 0.00159 -0.00085
O24 0.00034 0.00183 -0.00077
O25 -0.00561 -0.00003 0.00469
O26 0.00047 0.00046 0.00257
O27 -0.00001 -0.00137 -0.00004
O28 0.00091 -0.00226 0.00080
O29 0.00012 0.00107 0.00205
O30 0.00107 0.00079 -0.00086
O31 0.00077 -0.00092 -0.00370
O32 -0.00099 0.00128 0.00298
O33 -0.00035 -0.00043 0.00142
O34 -0.00029 -0.00048 0.00091
O35 -0.00012 -0.00094 -0.00051
O36 0.00005 0.00013 -0.00024
Se1 -0.00027 -0.00334 0.00288
Se2 -0.00013 0.00058 0.00201
Se3 0.00075 0.00699 0.00266
Se4 -0.00116 0.00046 -0.00275
Se5 0.00082 -0.00112 0.00162
Se6 0.00800 -0.00813 0.00191
Se7 -0.00149 0.00080 -0.00078
Se8 0.00124 0.08695 0.09840
Se9 -0.00094 0.00139 0.00113
Se10 0.00020 0.00059 -0.00169
Se11 0.00035 -0.00092 -0.00350
Se12 0.00320 0.00031 -0.00202
Sr1 0.00011 0.00056 -0.00063
Sr2 0.00081 -0.00536 0.00062
Sr3 -0.00015 0.00022 -0.00204
Sr4 -0.00204 -0.00151 -0.00047
Ba1 -0.00488 0.00539 0.00040
Ba2 0.00091 -0.00125 0.00095
Ba3 0.00176 0.00285 -0.00149
Ba4 -0.00053 -0.00243 -0.00080
Ba5 -0.00013 0.00180 0.00020
Ba6 0.00020 -0.00094 -0.00142
Pb1 -0.00005 -0.01389 0.00183
Pb2 0.00647 0.01326 -0.00718

O20 moved by 0.00213 -0.01485 0.00001; energy -160025.062374
O1 0.00189 -0.00149 -0.00066
O2 0.00244 0.00164 0.00039
O3 0.00025 -0.00093 0.00089
O4 0.00028 -0.00193 -0.00127
O5 -0.00138 0.00251 0.00142
O6 -0.00057 0.00081 0.00097
O7 0.00010 -0.00039 0.00084
O8 0.00064 -0.00088 -0.00201
O9 -0.00244 -0.00050 0.00465
O10 0.00303 0.02063 0.02951
O11 0.00095 -0.00125 -0.00006
O12 0.00103 -0.00139 0.00245
O13 0.01320 -0.00297 -0.01744
O14 -0.00001 -0.00055 -0.00238
O15 -0.00172 -0.00606 0.00090
O16 -0.00042 0.00164 0.00024
O17 -0.00394 -0.00360 -0.00531
O18 0.00517 -0.01131 -0.00006
O19 -0.00008 -0.00152 -0.00068
O20 -0.01235 0.09295 0.08362
O21 0.00051 -0.00041 0.00037
O22 0.00127 -0.00015 -0.00115
O23 0.00141 -0.00036 0.00024
O24 -0.00002 -0.00130 -0.00042
O25 0.00485 -0.00010 -0.00328
O26 0.00022 -0.00028 -0.00200
O27 -0.00219 0.00022 0.00126
O28 -0.00018 0.00142 -0.00191
O29 0.00011 -0.00096 -0.00152
O30 -0.00255 -0.00197 0.00264
O31 0.00114 0.00048 0.00276
O32 0.00048 -0.00025 -0.00064
O33 0.00011 0.00077 0.00238
O34 -0.00031 -0.00112 -0.00021
O35 0.00153 0.00142 0.00240
O36 -0.00043 -0.00016 0.00128
Se1 -0.00064 0.00244 -0.00052
Se2 0.00028 -0.00156 -0.00389
Se3 -0.00114 -0.00497 -0.00313
Se4 -0.00180 0.00233 0.00079
Se5 -0.00080 0.00167 0.00118
Se6 -0.00478 0.00404 -0.00328
Se7 -0.00006 0.00033 0.00668
Se8 -0.00184 -0.09040 -0.09862
Se9 -0.00055 -0.00039 -0.00053
Se10 0.00293 -0.00003 -0.00301
Se11 -0.00132 0.00152 0.00243
Se12 -0.00106 -0.00044 0.00009
Sr1 0.00010 -0.00072 -0.00032
Sr2 -0.00070 0.00571 -0.00005
Sr3 -0.00038 0.00056 0.00115
Sr4 0.00204 0.00224 0.00044
Ba1 0.00612 -0.00609 0.00055
Ba2 0.00156 0.00101 -0.00059
Ba3 -0.00056 -0.00261 0.00113
Ba4 -0.00055 0.00165 0.00116
Ba5 -0.00089 -0.00127 -0.00198
Ba6 0.00078 0.00211 0.00089
Pb1 -0.00138 0.01377 -0.00384
Pb2 -0.00734 -0.01351 0.00506

O20 moved by -0.00066 -0.00457 0.01427; energy -160025.060695
O1 0.00036 0.00014 0.00154
O2 -0.00041 0.00064 -0.00307
O3 -0.00055 -0.00175 0.00158
O4 0.00049 0.00095 0.00137
O5 0.00207 -0.00117 -0.00314
O6 -0.00121 -0.00138 0.00134
O7 0.00070 -0.00048 0.00169
O8 -0.00147 0.00197 0.00341
O9 -0.00024 -0.00004 -0.00097
O10 -0.00551 -0.02035 0.04606
O11 0.00073 0.00024 -0.00013
O12 0.00029 -0.00098 -0.00093
O13 -0.02737 0.01331 -0.00044
O14 -0.00087 0.00090 -0.00110
O15 0.00056 0.00352 -0.00563
O16 -0.00115 0.00395 -0.00654
O17 0.00046 0.00151 -0.00379
O18 0.00117 -0.00201 -0.00112
O19 -0.00085 -0.00142 -0.00361
O20 0.03443 -0.05216 -0.35295
O21 0.00091 -0.00492 -0.00314
O22 0.00012 0.00296 -0.00223
O23 -0.00107 -0.00026 -0.00282
O24 -0.00022 -0.00036 -0.00114
O25 -0.00908 0.00788 0.00275
O26 0.00103 0.00143 0.00506
O27 -0.00589 -0.00040 0.00397
O28 0.00122 0.00212 0.00037
O29 0.00050 0.00167 0.00458
O30 -0.00832 -0.00617 0.01075
O31 0.00538 -0.00301 0.01222
O32 -0.00146 0.00241 0.00404
O33 -0.00053 0.00065 0.00779
O34 -0.00107 -0.00219 0.00255
O35 0.00301 0.00126 0.00665
O36 -0.00161 -0.00528 0.00760
Se1 -0.00109 -0.00024 0.00014
Se2 0.00194 0.00391 -0.00246
Se3 -0.00077 -0.00441 0.00746
Se4 -0.00040 0.00123 -0.00473
Se5 0.00139 0.00185 0.00431
Se6 -0.00048 -0.00046 0.00457
Se7 -0.00040 -0.00287 0.00301
Se8 0.00367 0.06697 0.28817
Se9 -0.00065 0.00298 -0.01032
Se10 0.00703 -0.00014 -0.00853
Se11 0.00074 -0.00231 -0.00701
Se12 0.00622 -0.00566 0.00035
Sr1 0.00046 -0.00134 -0.00359
Sr2 0.00138 -0.00626 0.00235
Sr3 -0.00062 -0.00258 -0.00422
Sr4 -0.00334 -0.00306 0.00078
Ba1 -0.00125 -0.00094 0.00942
Ba2 0.00197 0.00076 0.00236
Ba3 0.00871 0.00283 -0.00766
Ba4 -0.00080 0.00266 -0.00072
Ba5 -0.00648 0.00333 -0.01114
Ba6 -0.00019 0.00212 -0.00286
Pb1 -0.00257 -0.00126 0.00982
Pb2 0.00101 -0.00024 -0.00207

O20 moved by 0.00066 0.00457 -0.01427; energy -160025.060767
O1 0.00241 -0.00164 -0.00135
O2 0.00055 -0.00087 0.00220
O3 0.00086 0.00131 -0.00132
O4 0.00008 -0.00230 -0.00217
O5 -0.00213 0.00084 0.00293
O6 0.00131 0.00128 -0.00084
O7 -0.00028 -0.00032 -0.00175
O8 0.00133 -0.00165 -0.00355
O9 -0.00023 0.00074 0.00100
O10 0.00528 0.02248 -0.04353
O11 -0.00002 -0.00035 -0.00037
O12 -0.00092 0.00127 -0.00051
O13 0.02813 -0.01393 0.00044
O14 0.00223 -0.00069 0.00125
O15 -0.00203 -0.00026 0.00526
O16 -0.00025 -0.00489 0.00770
O17 -0.00039 -0.00318 0.00037
O18 -0.00317 0.00270 0.00170
O19 0.00039 0.00003 0.00226
O20 -0.03327 0.04385 0.33212
O21 -0.00141 0.00584 0.00488
O22 -0.00120 -0.00311 0.00212
O23 0.00149 0.00150 0.00221
O24 0.00054 0.00092 -0.00004
O25 0.00837 -0.00805 -0.00127
O26 -0.00032 -0.00122 -0.00447
O27 0.00376 -0.00079 -0.00276
O28 -0.00050 -0.00302 -0.00145
O29 -0.00026 -0.00155 -0.00401
O30 0.00694 0.00508 -0.00907
O31 -0.00359 0.00269 -0.01336
O32 0.00097 -0.00139 -0.00168
O33 0.00031 -0.00033 -0.00401
O34 0.00047 0.00061 -0.00185
O35 -0.00160 -0.00080 -0.00475
O36 0.00123 0.00527 -0.00656
Se1 0.00018 -0.00069 0.00230
Se2 -0.00177 -0.00479 0.00070
Se3 0.00049 0.00651 -0.00787
Se4 -0.00256 0.00155 0.00276
Se5 -0.00137 -0.00133 -0.00152
Se6 0.00389 -0.00367 -0.00607
Se7 -0.00117 0.00405 0.00279
Se8 -0.00568 -0.06099 -0.26767
Se9 -0.00087 -0.00193 0.01094
Se10 -0.00397 0.00071 0.00386
Se11 -0.00170 0.00286 0.00589
Se12 -0.00408 0.00557 -0.00235
Sr1 -0.00024 0.00121 0.00265
Sr2 -0.00130 0.00654 -0.00173
Sr3 0.00008 0.00339 0.00332
Sr4 0.00333 0.00377 -0.00079
Ba1 0.00250 0.00038 -0.00848
Ba2 0.00050 -0.00101 -0.00197
Ba3 -0.00740 -0.00259 0.00730
Ba4 -0.00029 -0.00350 0.00100
Ba5 0.00537 -0.00278 0.00936
Ba6 0.00117 -0.00099 0.00229
Pb1 0.00109 0.00099 -0.01179
Pb2 -0.00127 0.00066 -0.00070

O21 moved by 0.01500 0.00000 0.00000; energy -160025.062478
O1 0.00402 -0.00047 -0.00129
O2 0.00027 0.00018 -0.00028
O3 0.00024 -0.00003 -0.00001
O4 0.00001 -0.00110 0.00010
O5 0.00001 -0.00006 0.00026
O6 0.00092 -0.00007 0.00036
O7 -0.00023 -0.00035 0.00018
O8 0.00020 -0.00017 0.00030
O9 0.00102 -0.00047 -0.00148
O10 -0.00011 0.00069 0.00026
O11 -0.00026 0.00016 0.00138
O12 -0.00121 0.00073 -0.00044
O13 0.00044 -0.00024 0.00022
O14 0.00247 -0.00218 0.00008
O15 -0.01090 -0.00479 -0.00967
O16 -0.00091 -0.00107 0.00095
O17 0.00100 -0.00074 -0.00216
O18 -0.00335 -0.02290 -0.03589
O19 0.00020 0.00025 0.00099
O20 -0.00044 -0.00067 0.00172
O21 -0.07931 0.01147 0.03125
O22 -0.00130 0.00146 -0.00014
O23 0.00764 0.00141 -0.00059
O24 0.00519 0.00077 -0.00068
O25 -0.00050 -0.00188 0.00083
O26 -0.00134 0.00014 -0.00047
O27 -0.00027 -0.00067 0.00059
O28 0.00104 -0.00044 -0.00039
O29 -0.00197 -0.00084 0.00328
O30 0.00284 -0.00363 -0.00146
O31 0.00150 0.00505 0.00259
O32 -0.00049 0.00146 0.00089
O33 0.00079 -0.00011 0.00108
O34 0.00256 -0.00286 0.00344
O35 -0.00141 0.00075 -0.00002
O36 -0.00059 0.00075 0.00176
Se1 0.00165 -0.00095 -0.00018
Se2 -0.00007 -0.00043 -0.00001
Se3 -0.00020 0.00117 -0.00083
Se4 -0.00293 0.00398 -0.00184
Se5 -0.00428 -0.00150 -0.00264
Se6 0.06051 0.01296 0.01718
Se7 -0.00331 0.00100 0.00326
Se8 -0.00012 -0.00092 -0.00079
Se9 0.00099 -0.00114 -0.00178
Se10 -0.00194 0.00126 -0.00191
Se11 0.00104 -0.00035 -0.00238
Se12 0.00076 -0.00101 -0.00088
Sr1 -0.00063 -0.00043 -0.00053
Sr2 -0.00157 -0.00126 0.00133
Sr3 0.00051 0.00092 -0.00039
Sr4 0.00052 0.00108 -0.00051
Ba1 -0.00070 -0.00036 0.00098
Ba2 -0.00109 -0.00197 -0.00081
Ba3 0.00001 -0.00004 -0.00079
Ba4 0.01000 -0.00168 0.00147
Ba5 0.00040 0.00032 -0.00065
Ba6 0.00839 0.00447 -0.00298
Pb1 -0.00052 0.00517 -0.00107
Pb2 0.00482 0.00023 -0.00078

O21 moved by -0.01500 0.00000 0.00000; energy -160025.062480
O1 -0.00125 -0.00100 0.00145
O2 -0.00008 -0.00041 -0.00058
O3 0.00008 -0.00038 0.00027
O4 0.00058 -0.00022 -0.00095
O5 -0.00004 -0.00026 -0.00043
O6 -0.00081 -0.00002 0.00014
O7 0.00065 -0.00045 -0.00023
O8 -0.00034 0.00050 -0.00046
O9 -0.00151 0.00116 0.00156
O10 0.00009 0.00180 0.00039
O11 0.00097 -0.00028 -0.00192
O12 0.00059 -0.00048 -0.00096
O13 0.00053 -0.00053 -0.00005
O14 -0.00111 0.00244 0.00006
O15 0.00960 0.00834 0.00902
O16 -0.00046 0.00015 0.00018
O17 -0.00096 -0.00098 -0.00131
O18 0.00124 0.02396 0.03706
O19 -0.00072 -0.00160 -0.00228
O20 0.00073 0.00101 -0.00014
O21 0.07982 -0.01062 -0.02660
O22 0.00021 -0.00163 0.00002
O23 -0.00716 -0.00015 0.00004
O24 -0.00481 -0.00021 -0.00045
O25 -0.00034 0.00181 0.00067
O26 0.00202 0.00006 0.00103
O27 -0.00196 -0.00051 0.00061
O28 -0.00031 -0.00042 -0.00071
O29 0.00222 0.00098 -0.00277
O30 -0.00427 0.00242 0.00319
O31 0.00042 -0.00555 -0.00355
O32 -0.00003 -0.00041 0.00151
O33 -0.00103 0.00042 0.00269
O34 -0.00319 0.00132 -0.00283
O35 0.00284 -0.00029 0.00191
O36 0.00021 -0.00081 -0.00073
Se1 -0.00259 0.00006 0.00262
Se2 0.00022 -0.00051 -0.00178
Se3 -0.00019 0.00091 0.00038
Se4 -0.00004 -0.00126 -0.00009
Se5 0.00438 0.00198 0.00529
Se6 -0.05716 -0.01816 -0.02096
Se7 0.00175 0.00012 0.00259
Se8 -0.00051 -0.00146 -0.00051
Se9 -0.00250 0.00221 0.00238
Se10 0.00507 -0.00067 -0.00277
Se11 -0.00199 0.00090 0.00134
Se12 0.00140 0.00092 -0.00111
Sr1 0.00085 0.00028 -0.00039
Sr2 0.00157 0.00151 -0.00071
Sr3 -0.00106 -0.00015 -0.00051
Sr4 -0.00046 -0.00043 0.00055
Ba1 0.00194 -0.00020 0.00001
Ba2 0.00362 0.00176 0.00117
Ba3 0.00123 0.00032 0.00041
Ba4 -0.01239 0.00104 -0.00165
Ba5 -0.00145 0.00025 -0.00113
Ba6 -0.00721 -0.00309 0.00212
Pb1 -0.00102 -0.00511 -0.00092
Pb2 -0.00586 -0.00037 -0.00122

O21 moved by -0.00213 0.01485 -0.00001; energy -160025.062240
O1 0.00213 -0.00017 -0.00046
O2 -0.00067 0.00138 -0.00070
O3 0.00016 -0.00016 0.00098
O4 0.00048 -0.00092 -0.00091
O5 0.00013 -0.00018 -0.00099
O6 -0.00052 0.00071 0.00149
O7 0.00020 0.00069 0.00215
O8 -0.00026 -0.00031 -0.00019
O9 -0.00094 0.00189 0.00270
O10 -0.00025 0.00198 -0.00006
O11 0.00047 0.00013 0.00197
O12 -0.00054 0.00151 0.00068
O13 0.00081 -0.00150 -0.00056
O14 -0.00029 0.00111 -0.00062
O15 -0.00535 -0.02372 -0.02395
O16 -0.00226 0.00103 -0.00333
O17 -0.00048 -0.00009 -0.00242
O18 -0.01790 0.00655 0.01852
O19 0.00099 -0.00311 -0.00229
O20 0.00218 0.00140 -0.00446
O21 0.02194 -0.10972 -0.11619
O22 0.00022 0.00936 -0.00197
O23 -0.00185 -0.00141 -0.00134
O24 0.00023 -0.00210 -0.00047
O25 -0.00749 0.01451 0.00093
O26 0.00064 -0.00068 -0.00016
O27 -0.00341 -0.00019 0.00164
O28 0.00048 0.00135 -0.00096
O29 -0.00037 -0.00034 -0.00235
O30 -0.00454 -0.00063 0.00358
O31 0.00492 0.00230 0.00330
O32 -0.00128 0.00189 0.00194
O33 -0.00061 0.00084 0.00378
O34 -0.00005 -0.00131 -0.00023
O35 0.00243 0.00104 0.00467
O36 0.00016 -0.00203 0.00202
Se1 0.00043 -0.00134 -0.00261
Se2 0.00042 -0.00125 -0.00352
Se3 0.00005 -0.00215 0.00186
Se4 -0.00211 0.00146 -0.00074
Se5 0.00083 0.00628 0.00445
Se6 0.00293 0.10918 0.12284
Se7 0.00009 -0.00087 0.00379
Se8 -0.00007 0.00013 0.00262
Se9 -0.00160 0.00146 -0.00325
Se10 0.00397 0.00060 -0.00387
Se11 -0.00101 0.00136 0.00058
Se12 0.00919 -0.00696 0.00161
Sr1 -0.00023 -0.00147 -0.00191
Sr2 0.00156 0.00315 -0.00150
Sr3 -0.00031 -0.00166 -0.00176
Sr4 -0.00007 0.00191 0.00026
Ba1 0.00034 -0.00159 0.00163
Ba2 -0.00129 -0.00249 -0.00019
Ba3 0.00073 0.00060 -0.00066
Ba4 -0.00664 0.00622 -0.00005
Ba5 -0.00038 -0.00006 -0.00305
Ba6 0.00339 0.00827 -0.00377
Pb1 0.00071 -0.00880 0.00003
Pb2 -0.00044 -0.01307 0.00148

O21 moved by 0.00213 -0.01485 0.00001; energy -160025.062219
O1 0.00064 -0.00134 0.00066
O2 0.00088 -0.00161 -0.00015
O3 0.00016 -0.00027 -0.00072
O4 0.00011 -0.00043 0.00010
O5 -0.00016 -0.00013 0.00084
O6 0.00063 -0.00080 -0.00098
O7 0.00021 -0.00149 -0.00221
O8 0.00011 0.00064 0.00006
O9 0.00045 -0.00121 -0.00263
O10 0.00021 0.00049 0.00072
O11 0.00024 -0.00025 -0.00249
O12 -0.00008 -0.00125 -0.00209
O13 0.00013 0.00074 0.00074
O14 0.00165 -0.00092 0.00075
O15 0.00375 0.02698 0.02360
O16 0.00093 -0.00192 0.00451
O17 0.00052 -0.00164 -0.00107
O18 0.01593 -0.00607 -0.01751
O19 -0.00146 0.00171 0.00093
O20 -0.00192 -0.00107 0.00610
O21 -0.02244 0.11196 0.11473
O22 -0.00125 -0.00945 0.00189
O23 0.00229 0.00270 0.00073
O24 0.00009 0.00265 -0.00071
O25 0.00674 -0.01489 0.00055
O26 0.00005 0.00089 0.00075
O27 0.00125 -0.00095 -0.00047
O28 0.00025 -0.00223 -0.00013
O29 0.00060 0.00045 0.00292
O30 0.00314 -0.00053 -0.00186
O31 -0.00309 -0.00276 -0.00425
O32 0.00079 -0.00089 0.00038
O33 0.00039 -0.00052 -0.00001
O34 -0.00054 -0.00028 0.00096
O35 -0.00108 -0.00057 -0.00286
O36 -0.00055 0.00203 -0.00098
Se1 -0.00135 0.00044 0.00504
Se2 -0.00027 0.00031 0.00173
Se3 -0.00044 0.00425 -0.00235
Se4 -0.00085 0.00132 -0.00124
Se5 -0.00079 -0.00579 -0.00165
Se6 0.00035 -0.11397 -0.12133
Se7 -0.00168 0.00205 0.00207
Se8 -0.00054 -0.00250 -0.00395
Se9 0.00014 -0.00047 0.00386
Se10 -0.00087 -0.00008 -0.00080
Se11 0.00006 -0.00082 -0.00168
Se12 -0.00715 0.00693 -0.00353
Sr1 0.00044 0.00133 0.00099
Sr2 -0.00152 -0.00289 0.00214
Sr3 -0.00021 0.00247 0.00088
Sr4 0.00010 -0.00126 -0.00026
Ba1 0.00089 0.00099 -0.00064
Ba2 0.00378 0.00230 0.00058
Ba3 0.00052 -0.00034 0.00027
Ba4 0.00547 -0.00713 0.00026
Ba5 -0.00068 0.00062 0.00128
Ba6 -0.00227 -0.00709 0.00304
Pb1 -0.00222 0.00893 -0.00204
Pb2 -0.00048 0.01262 -0.00344

O21 moved by -0.00066 -0.00457 0.01427; energy -160025.060745
O1 -0.00071 -0.00312 0.00439
O2 0.00042 0.00039 -0.00042
O3 -0.00026 -0.00119 0.00173
O4 -0.00113 -0.00505 0.00625
O5 0.00048 -0.00048 0.00087
O6 -0.00077 0.00066 0.00165
O7 0.00054 0.00105 0.00366
O8 -0.00008 0.00020 0.00362
O9 -0.00115 0.00203 0.00309
O10 -0.00108 -0.00008 0.00171
O11 0.00099 0.00146 0.00312
O12 -0.00036 0.00187 0.00070
O13 -0.00087 -0.00216 0.00082
O14 0.00041 -0.00144 -0.00193
O15 -0.00333 -0.00932 0.04242
O16 -0.00045 -0.00081 -0.00076
O17 -0.00103 -0.00143 -0.00456
O18 -0.02600 0.01438 -0.00333
O19 0.00138 -0.00149 -0.00372
O20 0.00042 0.00040 -0.00150
O21 0.02792 -0.07888 -0.35448
O22 -0.00014 -0.00172 -0.00439
O23 -0.00057 0.00103 -0.00302
O24 -0.00063 0.00276 -0.00574
O25 0.00133 -0.00074 -0.00020
O26 0.00080 0.00005 0.00451
O27 -0.00092 0.00164 -0.00066
O28 0.00019 -0.00052 -0.00091
O29 0.00331 -0.00204 0.01065
O30 -0.00714 0.00573 0.00299
O31 0.00227 0.00352 -0.00090
O32 0.00032 -0.00232 -0.00022
O33 -0.00097 0.00181 0.00477
O34 -0.00195 -0.00239 0.00367
O35 -0.00118 0.00108 0.00029
O36 0.00089 0.00216 0.00248
Se1 0.00040 -0.00310 -0.00415
Se2 0.00088 -0.00071 -0.00418
Se3 -0.00095 0.00085 -0.00044
Se4 0.00039 0.00313 -0.00529
Se5 0.00064 -0.00361 0.00803
Se6 0.00499 0.08717 0.30038
Se7 -0.00044 0.00184 0.00531
Se8 0.00163 0.00388 -0.00151
Se9 -0.00016 -0.00311 -0.00095
Se10 0.00532 -0.00376 -0.00246
Se11 -0.00047 0.00281 -0.01079
Se12 -0.00038 0.00179 0.00068
Sr1 -0.00047 0.00003 -0.00282
Sr2 0.00718 0.00184 -0.00458
Sr3 -0.00048 0.00228 -0.00177
Sr4 -0.00584 0.00315 -0.00733
Ba1 0.00130 -0.00021 0.00285
Ba2 -0.00137 -0.00235 0.00162
Ba3 0.00095 -0.00030 -0.00295
Ba4 -0.00429 -0.00024 0.00627
Ba5 -0.00067 -0.00191 -0.00474
Ba6 0.00049 -0.00004 0.00190
Pb1 0.00114 -0.00821 0.00197
Pb2 -0.00072 -0.00822 0.00832

O21 moved by 0.00066 0.00457 -0.01427; energy -160025.060810
O1 0.00353 0.00166 -0.00423
O2 -0.00023 -0.00061 -0.00045
O3 0.00058 0.00078 -0.00146
O4 0.00170 0.00372 -0.00704
O5 -0.00050 0.00014 -0.00106
O6 0.00087 -0.00075 -0.00114
O7 -0.00013 -0.00183 -0.00368
O8 -0.00006 0.00012 -0.00375
O9 0.00066 -0.00133 -0.00301
O10 0.00104 0.00253 -0.00107
O11 -0.00027 -0.00154 -0.00361
O12 -0.00026 -0.00158 -0.00210
O13 0.00181 0.00135 -0.00067
O14 0.00095 0.00166 0.00205
O15 0.00180 0.01261 -0.04106
O16 -0.00090 -0.00008 0.00184
O17 0.00107 -0.00029 0.00107
O18 0.02392 -0.01363 0.00373
O19 -0.00187 0.00008 0.00230
O20 -0.00013 -0.00008 0.00300
O21 -0.02732 0.06944 0.33488
O22 -0.00094 0.00156 0.00428
O23 0.00093 0.00022 0.00239
O24 0.00091 -0.00224 0.00459
O25 -0.00222 0.00077 0.00171
O26 -0.00011 0.00014 -0.00394
O27 -0.00131 -0.00281 0.00188
O28 0.00055 -0.00033 -0.00018
O29 -0.00314 0.00221 -0.01018
O30 0.00576 -0.00696 -0.00122
O31 -0.00034 -0.00394 0.00005
O32 -0.00085 0.00339 0.00264
O33 0.00075 -0.00149 -0.00098
O34 0.00139 0.00077 -0.00294
O35 0.00260 -0.00061 0.00164
O36 -0.00129 -0.00225 -0.00142
Se1 -0.00131 0.00214 0.00655
Se2 -0.00072 -0.00024 0.00238
Se3 0.00056 0.00121 0.00002
Se4 -0.00337 -0.00033 0.00332
Se5 -0.00051 0.00417 -0.00518
Se6 -0.00305 -0.08147 -0.28142
Se7 -0.00115 -0.00069 0.00055
Se8 -0.00222 -0.00616 0.00027
Se9 -0.00132 0.00419 0.00149
Se10 -0.00222 0.00434 -0.00227
Se11 -0.00047 -0.00222 0.00972
Se12 0.00259 -0.00191 -0.00269
Sr1 0.00067 -0.00020 0.00186
Sr2 -0.00703 -0.00160 0.00523
Sr3 -0.00006 -0.00154 0.00084
Sr4 0.00576 -0.00248 0.00731
Ba1 -0.00005 -0.00041 -0.00183
Ba2 0.00386 0.00216 -0.00121
Ba3 0.00031 0.00058 0.00256
Ba4 0.00318 -0.00053 -0.00604
Ba5 -0.00039 0.00250 0.00294
Ba6 0.00097 0.00162 -0.00298
Pb1 -0.00266 0.00824 -0.00394
Pb2 -0.00029 0.00783 -0.01031

O22 moved by 0.01500 0.00000 0.00000; energy -160025.062607
O1 0.00202 -0.00091 -0.00048
O2 -0.00122 0.00157 0.00090
O3 0.00046 0.00009 -0.00075
O4 0.00014 -0.00079 -0.00054
O5 -0.00066 -0.00017 0.00016
O6 0.00236 0.00016 0.00155
O7 -0.00037 -0.00013 -0.00141
O8 0.00021 0.00011 -0.00051
O9 0.00380 0.00216 -0.00439
O10 0.00049 -0.00053 -0.00120
O11 -0.00144 -0.00026 -0.00003
O12 -0.00134 0.00134 -0.00272
O13 0.00160 -0.00057 0.00031
O14 0.00563 -0.00069 0.00128
O15 -0.00092 0.00284 -0.00123
O16 -0.00207 0.00013 0.00095
O17 0.00677 -0.00045 0.00023
O18 -0.00079 0.00370 -0.00197
O19 -0.00025 -0.00172 -0.00026
O20 0.00076 -0.00152 0.00094
O21 -0.00100 0.00106 0.00141
O22 -0.06176 -0.03149 0.01138
O23 0.00148 0.00026 0.00008
O24 0.00164 -0.00374 -0.00007
O25 -0.01330 -0.03790 0.01077
O26 -0.00074 0.00006 -0.00046
O27 -0.00099 0.00359 -0.00142
O28 0.00156 -0.00014 -0.00053
O29 -0.00035 0.00048 0.00180
O30 -0.00202 -0.00098 0.00114
O31 0.00167 0.00012 -0.00043
O32 -0.01066 -0.00268 -0.00524
O33 -0.00018 0.00023 0.00076
O34 0.00026 -0.00069 0.00015
O35 0.00161 -0.00015 0.00150
O36 0.00012 -0.00008 0.00060
Se1 0.00063 -0.00209 0.00295
Se2 -0.00166 0.00078 0.00172
Se3 0.00338 0.00075 -0.00149
Se4 -0.00227 0.00149 -0.00041
Se5 0.00024 0.00290 -0.00005
Se6 0.00477 -0.00532 0.00086
Se7 -0.00505 0.00010 0.00271
Se8 -0.00094 0.00012 -0.00035
Se9 -0.00165 0.00054 0.00041
Se10 0.00242 -0.00078 -0.00109
Se11 0.00045 0.00022 -0.00087
Se12 0.07317 0.06738 -0.02305
Sr1 -0.00083 -0.00055 0.00113
Sr2 -0.00121 -0.00055 0.00082
Sr3 0.00009 0.00110 -0.00229
Sr4 0.00081 0.00047 0.00038
Ba1 -0.00249 -0.00178 -0.00074
Ba2 0.00866 -0.00123 0.00485
Ba3 -0.00023 -0.00017 -0.00014
Ba4 -0.00323 -0.00188 -0.00100
Ba5 0.00024 0.00045 -0.00019
Ba6 0.00563 0.00169 -0.00086
Pb1 -0.01414 0.00143 0.00557
Pb2 0.00067 0.00264 -0.00112

O22 moved by -0.01500 0.00000 0.00000; energy -160025.062618
O1 0.00072 -0.00057 0.00069
O2 0.00140 -0.00178 -0.00178
O3 -0.00014 -0.00054 0.00106
O4 0.00044 -0.00057 -0.00024
O5 0.00064 -0.00016 -0.00033
O6 -0.00228 -0.00023 -0.00099
O7 0.00080 -0.00065 0.00145
O8 -0.00036 0.00022 0.00040
O9 -0.00433 -0.00150 0.00460
O10 -0.00053 0.00305 0.00189
O11 0.00213 0.00014 -0.00043
O12 0.00073 -0.00108 0.00136
O13 -0.00066 -0.00022 -0.00014
O14 -0.00427 0.00092 -0.00119
O15 -0.00055 0.00042 0.00085
O16 0.00072 -0.00103 0.00015
O17 -0.00674 -0.00124 -0.00380
O18 -0.00116 -0.00315 0.00255
O19 -0.00022 0.00030 -0.00112
O20 -0.00047 0.00189 0.00059
O21 0.00052 -0.00021 0.00024
O22 0.06174 0.03281 -0.01289
O23 -0.00107 0.00099 -0.00070
O24 -0.00132 0.00424 -0.00112
O25 0.01235 0.03824 -0.00945
O26 0.00143 0.00014 0.00106
O27 -0.00123 -0.00483 0.00264
O28 -0.00085 -0.00065 -0.00060
O29 0.00060 -0.00035 -0.00123
O30 0.00058 -0.00018 0.00064
O31 0.00024 -0.00057 -0.00050
O32 0.01009 0.00368 0.00798
O33 -0.00005 0.00010 0.00307
O34 -0.00087 -0.00092 0.00056
O35 -0.00019 0.00061 0.00041
O36 -0.00050 0.00004 0.00046
Se1 -0.00153 0.00118 -0.00062
Se2 0.00182 -0.00174 -0.00363
Se3 -0.00377 0.00132 0.00105
Se4 -0.00067 0.00128 -0.00158
Se5 -0.00020 -0.00236 0.00287
Se6 -0.00138 0.00125 -0.00223
Se7 0.00348 0.00096 0.00326
Se8 0.00035 -0.00247 -0.00093
Se9 0.00015 0.00050 0.00018
Se10 0.00069 0.00137 -0.00364
Se11 -0.00141 0.00035 -0.00026
Se12 -0.07217 -0.06910 0.02182
Sr1 0.00110 0.00043 -0.00215
Sr2 0.00131 0.00084 -0.00023
Sr3 -0.00071 -0.00034 0.00136
Sr4 -0.00084 0.00022 -0.00043
Ba1 0.00378 0.00119 0.00179
Ba2 -0.00591 0.00089 -0.00407
Ba3 0.00149 0.00043 -0.00028
Ba4 0.00214 0.00111 0.00134
Ba5 -0.00131 0.00011 -0.00165
Ba6 -0.00463 -0.00064 0.00027
Pb1 0.01264 -0.00140 -0.00760
Pb2 -0.00174 -0.00272 -0.00077

O22 moved by -0.00213 0.01485 -0.00001; energy -160025.060532
O1 0.00189 -0.00283 0.00021
O2 0.00139 -0.00192 0.00139
O3 -0.00014 0.00027 -0.00128
O4 0.00028 -0.00134 -0.00113
O5 0.00032 0.00095 0.00161
O6 -0.00075 -0.00064 -0.00273
O7 -0.00038 -0.00055 -0.00489
O8 0.00006 0.00037 -0.00058
O9 -0.00284 -0.00090 -0.00052
O10 0.00008 0.00130 0.00059
O11 0.00157 -0.00024 -0.00308
O12 0.00138 -0.00056 -0.00337
O13 0.00026 0.00106 0.00080
O14 0.00008 -0.00244 0.00062
O15 0.00276 0.01022 -0.00261
O16 -0.00049 0.00112 0.00284
O17 -0.00007 -0.00317 0.00036
O18 0.00427 0.00066 -0.00124
O19 -0.00105 0.00132 -0.00141
O20 -0.00027 0.00044 0.00393
O21 0.00138 0.00991 0.00222
O22 -0.02553 -0.35016 0.16013
O23 -0.00176 0.00375 -0.00031
O24 -0.00370 0.00681 -0.00125
O25 -0.03062 0.02871 -0.00888
O26 0.00156 0.00066 0.00206
O27 0.00056 0.00956 -0.00389
O28 0.00149 -0.00381 -0.00005
O29 0.00087 -0.00153 0.00215
O30 -0.00326 0.00325 0.00028
O31 0.00029 0.00113 -0.00061
O32 -0.00316 -0.01990 -0.02280
O33 -0.00018 0.00072 -0.00020
O34 -0.00148 -0.00073 0.00138
O35 -0.00170 0.00232 -0.00078
O36 -0.00016 0.00196 0.00003
Se1 -0.00199 0.00015 0.00642
Se2 0.00066 -0.00111 0.00091
Se3 -0.00117 0.00161 -0.00378
Se4 -0.00142 0.00276 -0.00136
Se5 0.00128 -0.00694 0.00330
Se6 -0.00520 -0.00995 -0.00006
Se7 -0.00070 0.00648 0.00023
Se8 -0.00031 -0.00312 -0.00293
Se9 0.00087 -0.00162 0.00095
Se10 0.00439 -0.00487 0.00060
Se11 -0.00092 0.00060 -0.00122
Se12 0.06042 0.32533 -0.11897
Sr1 -0.00317 -0.00154 0.00530
Sr2 -0.00089 -0.00090 0.00244
Sr3 0.00474 0.00397 0.00537
Sr4 0.00088 -0.00155 0.00136
Ba1 -0.00324 -0.00358 -0.00250
Ba2 0.00471 0.00524 0.00496
Ba3 -0.00009 -0.00026 -0.00020
Ba4 -0.00281 -0.00243 -0.00285
Ba5 -0.00009 -0.00029 0.00005
Ba6 0.00217 0.00122 -0.01020
Pb1 -0.00434 0.01150 -0.00316
Pb2 0.00328 -0.01645 -0.00362

O22 moved by 0.00213 -0.01485 0.00001; energy -160025.060644
O1 0.00090 0.00135 -0.00001
O2 -0.00119 0.00163 -0.00229
O3 0.00046 -0.00068 0.00154
O4 0.00029 -0.00001 0.00034
O5 -0.00035 -0.00130 -0.00180
O6 0.00085 0.00054 0.00324
O7 0.00080 -0.00023 0.00484
O8 -0.00020 -0.00005 0.00045
O9 0.00235 0.00162 0.00056
O10 -0.00013 0.00113 0.00006
O11 -0.00086 0.00016 0.00258
O12 -0.00198 0.00089 0.00191
O13 0.00068 -0.00186 -0.00062
O14 0.00128 0.00265 -0.00048
O15 -0.00428 -0.00705 0.00227
O16 -0.00086 -0.00207 -0.00168
O17 0.00010 0.00143 -0.00379
O18 -0.00630 -0.00006 0.00184
O19 0.00059 -0.00270 0.00006
O20 0.00055 -0.00014 -0.00234
O21 -0.00190 -0.00916 -0.00052
O22 0.02077 0.32679 -0.14556
O23 0.00217 -0.00250 -0.00030
O24 0.00409 -0.00630 0.00008
O25 0.02926 -0.02783 0.00996
O26 -0.00089 -0.00046 -0.00149
O27 -0.00274 -0.01067 0.00506
O28 -0.00075 0.00290 -0.00103
O29 -0.00065 0.00166 -0.00157
O30 0.00181 -0.00441 0.00149
O31 0.00161 -0.00158 -0.00031
O32 0.00258 0.02039 0.02499
O33 -0.00005 -0.00039 0.00396
O34 0.00090 -0.00086 -0.00068
O35 0.00308 -0.00183 0.00263
O36 -0.00022 -0.00199 0.00101
Se1 0.00108 -0.00114 -0.00400
Se2 -0.00050 0.00017 -0.00269
Se3 0.00075 0.00059 0.00336
Se4 -0.00155 0.00000 -0.00061
Se5 -0.00125 0.00748 -0.00053
Se6 0.00864 0.00589 -0.00142
Se7 -0.00087 -0.00528 0.00556
Se8 -0.00029 0.00084 0.00161
Se9 -0.00234 0.00265 -0.00035
Se10 -0.00128 0.00544 -0.00528
Se11 -0.00001 -0.00002 0.00011
Se12 -0.05392 -0.30219 0.10308
Sr1 0.00337 0.00138 -0.00622
Sr2 0.00101 0.00115 -0.00185
Sr3 -0.00527 -0.00315 -0.00628
Sr4 -0.00091 0.00224 -0.00140
Ba1 0.00448 0.00303 0.00347
Ba2 -0.00218 -0.00556 -0.00449
Ba3 0.00135 0.00054 -0.00018
Ba4 0.00173 0.00160 0.00317
Ba5 -0.00097 0.00086 -0.00182
Ba6 -0.00111 -0.00029 0.00944
Pb1 0.00261 -0.01150 0.00127
Pb2 -0.00431 0.01622 0.00165

O22 moved by -0.00066 -0.00457 0.01427; energy -160025.061132
O1 -0.00088 0.00046 0.00182
O2 -0.00085 0.00425 -0.00086
O3 0.00040 -0.00234 0.00303
O4 0.00035 -0.00164 0.00167
O5 0.00012 0.00076 0.00106
O6 0.00063 0.00074 0.00488
O7 0.00130 -0.00103 0.00790
O8 -0.00034 0.00060 0.00204
O9 0.00218 0.00004 0.00460
O10 -0.00026 0.00272 0.00113
O11 -0.00055 -0.00112 0.00347
O12 -0.00364 -0.00251 0.00596
O13 0.00020 -0.00089 -0.00008
O14 0.00148 0.00093 -0.00255
O15 -0.00356 -0.00523 0.00112
O16 -0.00040 0.00072 -0.00236
O17 -0.00206 0.00007 -0.00862
O18 -0.00393 -0.00179 0.00044
O19 0.00059 -0.00371 -0.00167
O20 0.00047 0.00128 -0.00203
O21 -0.00076 -0.00442 -0.00460
O22 0.02211 0.24673 -0.19021
O23 0.00123 -0.00074 -0.00099
O24 0.00150 -0.00197 -0.00341
O25 0.02257 -0.01793 -0.00184
O26 0.00035 0.00045 0.00160
O27 -0.00249 -0.00626 0.00209
O28 -0.00087 0.00113 -0.00216
O29 0.00151 0.00236 0.00247
O30 -0.00022 -0.00014 0.00123
O31 0.00147 -0.00079 -0.00062
O32 -0.00968 -0.02498 0.03984
O33 -0.00023 -0.00016 0.00416
O34 -0.00127 -0.00072 0.00067
O35 0.00212 -0.00134 0.00209
O36 -0.00011 -0.00087 0.00118
Se1 0.00106 0.00287 -0.00712
Se2 -0.00065 0.00022 -0.00614
Se3 0.00059 -0.00427 0.00160
Se4 0.00024 0.00060 -0.00259
Se5 -0.00123 0.00321 0.00308
Se6 0.00579 0.00490 0.00431
Se7 -0.00007 -0.00039 0.01015
Se8 0.00028 -0.00120 0.00081
Se9 -0.00172 0.00188 -0.00024
Se10 0.00138 0.00251 -0.00464
Se11 -0.00038 0.00030 -0.00307
Se12 -0.04241 -0.19630 0.13243
Sr1 0.00505 0.00383 -0.00799
Sr2 0.00063 0.00190 -0.00180
Sr3 -0.00762 0.00033 -0.00659
Sr4 -0.00051 0.00152 -0.00272
Ba1 0.00266 0.00069 0.00361
Ba2 0.00192 -0.00245 0.00508
Ba3 0.00065 -0.00083 -0.00215
Ba4 0.00008 -0.00027 0.00333
Ba5 -0.00082 -0.00034 -0.00358
Ba6 0.00015 -0.00483 0.00723
Pb1 0.00957 -0.00665 0.00242
Pb2 -0.00314 0.01012 0.00218

O22 moved by 0.00066 0.00457 -0.01427; energy -160025.061073
O1 0.00367 -0.00198 -0.00161
O2 0.00105 -0.00444 0.00000
O3 -0.00008 0.00190 -0.00274
O4 0.00022 0.00026 -0.00244
O5 -0.00015 -0.00109 -0.00122
O6 -0.00051 -0.00080 -0.00433
O7 -0.00090 0.00026 -0.00790
O8 0.00020 -0.00028 -0.00216
O9 -0.00261 0.00067 -0.00450
O10 0.00022 -0.00025 -0.00047
O11 0.00126 0.00100 -0.00395
O12 0.00296 0.00278 -0.00726
O13 0.00074 0.00009 0.00025
O14 -0.00012 -0.00072 0.00266
O15 0.00206 0.00843 -0.00149
O16 -0.00094 -0.00161 0.00346
O17 0.00202 -0.00179 0.00507
O18 0.00194 0.00234 0.00011
O19 -0.00105 0.00228 0.00027
O20 -0.00019 -0.00095 0.00358
O21 0.00027 0.00530 0.00621
O22 -0.02608 -0.26414 0.19699
O23 -0.00083 0.00200 0.00036
O24 -0.00119 0.00255 0.00218
O25 -0.02345 0.01803 0.00347
O26 0.00034 -0.00025 -0.00098
O27 0.00028 0.00506 -0.00085
O28 0.00160 -0.00202 0.00108
O29 -0.00127 -0.00223 -0.00187
O30 -0.00123 -0.00101 0.00055
O31 0.00045 0.00035 -0.00029
O32 0.00960 0.02724 -0.03892
O33 0.00000 0.00051 -0.00033
O34 0.00066 -0.00089 0.00006
O35 -0.00071 0.00181 -0.00018
O36 -0.00027 0.00083 -0.00011
Se1 -0.00196 -0.00375 0.00948
Se2 0.00079 -0.00115 0.00429
Se3 -0.00098 0.00631 -0.00204
Se4 -0.00321 0.00219 0.00059
Se5 0.00125 -0.00269 -0.00022
Se6 -0.00239 -0.00894 -0.00565
Se7 -0.00146 0.00158 -0.00429
Se8 -0.00087 -0.00112 -0.00210
Se9 0.00023 -0.00084 0.00082
Se10 0.00173 -0.00194 -0.00010
Se11 -0.00056 0.00030 0.00193
Se12 0.04654 0.21243 -0.14058
Sr1 -0.00488 -0.00401 0.00703
Sr2 -0.00053 -0.00161 0.00240
Sr3 0.00712 0.00046 0.00561
Sr4 0.00048 -0.00082 0.00267
Ba1 -0.00140 -0.00125 -0.00256
Ba2 0.00102 0.00208 -0.00412
Ba3 0.00060 0.00109 0.00173
Ba4 -0.00118 -0.00056 -0.00301
Ba5 -0.00023 0.00088 0.00176
Ba6 0.00092 0.00581 -0.00800
Pb1 -0.01104 0.00660 -0.00425
Pb2 0.00207 -0.01024 -0.00409

O23 moved by 0.01500 0.00000 0.00000; energy -160025.060261
O1 0.00022 -0.00042 -0.00008
O2 -0.00196 -0.00150 0.00002
O3 -0.00059 0.00059 0.00022
O4 0.00173 -0.00077 0.00033
O5 0.00009 0.00006 -0.00114
O6 -0.00097 -0.00060 -0.00081
O7 0.00110 -0.00081 -0.00101
O8 -0.00221 0.00064 -0.00066
O9 -0.00214 0.00021 -0.00079
O10 0.00086 -0.00147 0.00116
O11 0.00405 -0.00138 -0.00177
O12 0.00085 -0.00011 -0.00071
O13 0.00672 -0.00648 0.00628
O14 -0.00134 0.00149 0.00029
O15 0.00507 0.00227 0.00069
O16 0.00034 0.00477 -0.00041
O17 -0.00064 -0.00460 -0.00143
O18 0.01041 0.00677 0.00216
O19 0.00178 -0.01643 -0.03197
O20 0.00253 -0.00071 -0.00073
O21 0.00712 -0.00058 0.00005
O22 0.00074 -0.00185 0.00049
O23 -0.37054 0.11685 0.01205
O24 -0.01144 -0.03119 0.01213
O25 -0.00006 -0.00011 0.00087
O26 0.00258 0.00014 0.00041
O27 -0.00241 0.00035 -0.00029
O28 -0.00065 -0.00335 -0.00071
O29 0.00324 0.00165 -0.00199
O30 -0.00178 0.00133 0.00349
O31 0.00609 -0.00565 -0.00941
O32 0.00002 -0.00009 0.00140
O33 -0.00069 0.00027 0.00228
O34 -0.00225 0.00028 -0.00040
O35 0.00389 -0.00129 0.00043
O36 0.00028 0.00001 -0.00137
Se1 -0.00349 0.00018 0.00152
Se2 0.00080 -0.00042 0.00008
Se3 0.00067 -0.00010 0.00168
Se4 -0.00042 0.00021 -0.00045
Se5 0.35972 -0.07509 0.01110
Se6 -0.01037 0.00010 0.00151
Se7 0.00267 0.00476 0.00206
Se8 -0.00631 0.00293 -0.00063
Se9 -0.00168 0.00270 0.00578
Se10 0.00532 -0.00183 -0.00261
Se11 -0.00197 0.00144 0.00037
Se12 0.00110 0.00191 -0.00166
Sr1 0.00059 0.00058 0.00026
Sr2 0.00537 -0.00390 -0.00811
Sr3 -0.00060 0.00024 -0.00065
Sr4 -0.00484 -0.00405 0.00540
Ba1 0.00406 0.00960 0.00097
Ba2 -0.00040 0.00878 0.00319
Ba3 0.00259 0.00083 -0.00046
Ba4 0.00191 -0.00551 0.00235
Ba5 -0.00202 0.00044 -0.00092
Ba6 -0.00399 0.00215 -0.00617
Pb1 -0.00057 -0.00061 -0.00098
Pb2 -0.00817 -0.00359 -0.00270

O23 moved by -0.01500 0.00000 0.00000; energy -160025.060102
O1 0.00256 -0.00107 0.00028
O2 0.00217 0.00131 -0.00089
O3 0.00091 -0.00101 0.00007
O4 -0.00117 -0.00059 -0.00113
O5 -0.00011 -0.00039 0.00096
O6 0.00107 0.00053 0.00134
O7 -0.00068 0.00004 0.00100
O8 0.00207 -0.00034 0.00053
O9 0.00166 0.00050 0.00089
O10 -0.00090 0.00394 -0.00050
O11 -0.00337 0.00129 0.00130
O12 -0.00147 0.00040 -0.00068
O13 -0.00585 0.00566 -0.00607
O14 0.00269 -0.00127 -0.00017
O15 -0.00652 0.00104 -0.00105
O16 -0.00163 -0.00563 0.00151
O17 0.00066 0.00296 -0.00206
O18 -0.01236 -0.00607 -0.00157
O19 -0.00222 0.01534 0.03126
O20 -0.00227 0.00104 0.00229
O21 -0.00768 0.00148 0.00160
O22 -0.00180 0.00175 -0.00064
O23 0.40159 -0.12895 -0.01321
O24 0.01216 0.03220 -0.01356
O25 -0.00077 0.00002 0.00061
O26 -0.00189 0.00005 0.00018
O27 0.00023 -0.00149 0.00153
O28 0.00138 0.00253 -0.00038
O29 -0.00300 -0.00153 0.00256
O30 0.00039 -0.00251 -0.00174
O31 -0.00420 0.00516 0.00843
O32 -0.00053 0.00114 0.00097
O33 0.00048 0.00009 0.00158
O34 0.00164 -0.00189 0.00110
O35 -0.00249 0.00176 0.00144
O36 -0.00066 -0.00004 0.00243
Se1 0.00260 -0.00112 0.00085
Se2 -0.00065 -0.00054 -0.00191
Se3 -0.00107 0.00214 -0.00211
Se4 -0.00255 0.00257 -0.00153
Se5 -0.39110 0.08786 -0.00810
Se6 0.01379 -0.00431 -0.00297
Se7 -0.00426 -0.00368 0.00380
Se8 0.00573 -0.00524 -0.00067
Se9 0.00021 -0.00169 -0.00523
Se10 -0.00231 0.00239 -0.00216
Se11 0.00102 -0.00086 -0.00147
Se12 0.00104 -0.00204 -0.00029
Sr1 -0.00038 -0.00076 -0.00123
Sr2 -0.00516 0.00426 0.00891
Sr3 0.00006 0.00053 -0.00026
Sr4 0.00482 0.00478 -0.00547
Ba1 -0.00271 -0.01022 0.00004
Ba2 0.00287 -0.00908 -0.00282
Ba3 -0.00132 -0.00056 0.00006
Ba4 -0.00286 0.00490 -0.00225
Ba5 0.00095 0.00011 -0.00089
Ba6 0.00498 -0.00101 0.00567
Pb1 -0.00091 0.00058 -0.00100
Pb2 0.00713 0.00354 0.00081

O23 moved by -0.00213 0.01485 -0.00001; energy -160025.061737
O1 0.00181 -0.00033 0.00011
O2 0.00182 0.00247 -0.00238
O3 0.00028 0.00019 0.00072
O4 0.00046 -0.00123 -0.00016
O5 0.00013 -0.00094 -0.00160
O6 -0.00026 0.00086 0.00113
O7 0.00002 0.00045 0.00115
O8 0.00039 -0.00085 -0.00016
O9 0.00057 0.00204 0.00163
O10 -0.00057 0.00386 -0.00069
O11 -0.00167 0.00109 0.00089
O12 -0.00062 0.00152 -0.00074
O13 -0.00595 0.00192 -0.00611
O14 -0.00020 0.00199 0.00029
O15 -0.00251 -0.00095 -0.00004
O16 0.00320 0.00017 -0.00077
O17 -0.00108 0.00689 -0.00076
O18 0.00303 0.00155 0.00090
O19 -0.02261 -0.00040 0.01462
O20 -0.00264 0.00091 0.00017
O21 -0.00051 -0.00137 0.00079
O22 -0.00108 0.00325 -0.00060
O23 0.17989 -0.15506 -0.00099
O24 -0.03955 0.02387 -0.01452
O25 -0.00062 0.00116 0.00087
O26 0.00003 -0.00106 -0.00052
O27 0.00052 -0.00201 0.00403
O28 0.00028 0.00334 0.00083
O29 0.00018 0.00066 -0.00171
O30 0.00092 -0.00277 0.00055
O31 -0.00311 0.00010 0.00694
O32 -0.00010 0.00191 0.00178
O33 0.00032 0.00042 0.00330
O34 -0.00018 -0.00106 -0.00086
O35 -0.00071 0.00136 0.00214
O36 -0.00047 -0.00206 0.00139
Se1 0.00086 -0.00190 0.00057
Se2 0.00047 -0.00155 -0.00236
Se3 -0.00139 -0.00094 0.00230
Se4 -0.00191 0.00079 -0.00063
Se5 -0.12047 0.09122 0.00050
Se6 0.00291 0.00149 -0.00067
Se7 -0.00071 -0.00542 0.00169
Se8 0.00357 -0.00336 0.00064
Se9 -0.00012 0.00035 -0.00486
Se10 -0.00097 0.00417 -0.00483
Se11 -0.00002 0.00172 0.00111
Se12 0.00066 -0.00375 -0.00081
Sr1 -0.00005 -0.00150 -0.00197
Sr2 -0.00117 0.00857 0.00376
Sr3 -0.00008 -0.00079 -0.00102
Sr4 0.00179 0.00423 -0.00180
Ba1 0.00068 0.01552 0.00191
Ba2 0.00256 -0.00762 -0.00254
Ba3 0.00030 0.00017 0.00157
Ba4 0.00046 0.00879 -0.00454
Ba5 -0.00052 0.00010 -0.00089
Ba6 0.00333 0.00049 0.00390
Pb1 -0.00028 -0.00403 -0.00093
Pb2 0.00067 0.00139 -0.00170

O23 moved by 0.00213 -0.01485 0.00001; energy -160025.061719
O1 0.00097 -0.00118 0.00007
O2 -0.00168 -0.00271 0.00156
O3 0.00003 -0.00063 -0.00046
O4 0.00011 -0.00011 -0.00065
O5 -0.00016 0.00063 0.00146
O6 0.00036 -0.00096 -0.00061
O7 0.00039 -0.00124 -0.00119
O8 -0.00054 0.00119 0.00001
O9 -0.00107 -0.00136 -0.00153
O10 0.00054 -0.00142 0.00136
O11 0.00240 -0.00121 -0.00139
O12 -0.00001 -0.00126 -0.00065
O13 0.00697 -0.00273 0.00641
O14 0.00159 -0.00180 -0.00018
O15 0.00108 0.00428 -0.00036
O16 -0.00461 -0.00106 0.00191
O17 0.00115 -0.00876 -0.00275
O18 -0.00495 -0.00100 -0.00033
O19 0.02181 -0.00123 -0.01595
O20 0.00298 -0.00058 0.00140
O21 0.00006 0.00224 0.00091
O22 0.00000 -0.00341 0.00047
O23 -0.17262 0.15744 0.00097
O24 0.03862 -0.02263 0.01287
O25 -0.00023 -0.00123 0.00062
O26 0.00066 0.00127 0.00112
O27 -0.00276 0.00090 -0.00290
O28 0.00046 -0.00425 -0.00198
O29 0.00004 -0.00054 0.00230
O30 -0.00238 0.00164 0.00125
O31 0.00510 -0.00053 -0.00798
O32 -0.00042 -0.00089 0.00058
O33 -0.00055 -0.00007 0.00051
O34 -0.00042 -0.00054 0.00157
O35 0.00214 -0.00090 -0.00026
O36 0.00010 0.00204 -0.00035
Se1 -0.00178 0.00101 0.00183
Se2 -0.00032 0.00063 0.00054
Se3 0.00103 0.00300 -0.00277
Se4 -0.00105 0.00201 -0.00133
Se5 0.11482 -0.09026 0.00246
Se6 0.00040 -0.00560 -0.00073
Se7 -0.00089 0.00665 0.00422
Se8 -0.00420 0.00105 -0.00196
Se9 -0.00138 0.00068 0.00550
Se10 0.00409 -0.00371 0.00017
Se11 -0.00093 -0.00117 -0.00223
Se12 0.00151 0.00368 -0.00114
Sr1 0.00026 0.00135 0.00105
Sr2 0.00134 -0.00841 -0.00311
Sr3 -0.00046 0.00158 0.00012
Sr4 -0.00185 -0.00361 0.00181
Ba1 0.00070 -0.01791 -0.00110
Ba2 -0.00010 0.00749 0.00290
Ba3 0.00096 0.00010 -0.00200
Ba4 -0.00138 -0.00957 0.00464
Ba5 -0.00054 0.00046 -0.00093
Ba6 -0.00235 0.00070 -0.00448
Pb1 -0.00125 0.00410 -0.00106
Pb2 -0.00177 -0.00163 -0.00022

O23 moved by -0.00066 -0.00457 0.01427; energy -160025.062394
O1 0.00123 -0.00100 0.00125
O2 0.00006 -0.00063 -0.00023
O3 -0.00014 0.00079 0.00141
O4 0.00162 -0.00299 0.00322
O5 0.00005 -0.00051 0.00089
O6 -0.00065 0.00026 0.00073
O7 0.00025 0.00027 0.00117
O8 -0.00084 0.00003 0.00433
O9 -0.00032 0.00198 0.00022
O10 0.00065 -0.00123 0.00124
O11 -0.00060 0.00092 0.00052
O12 -0.00029 0.00043 -0.00072
O13 0.00833 -0.00657 0.00380
O14 0.00143 -0.00225 -0.00042
O15 0.00052 0.00334 -0.00207
O16 -0.00382 -0.00187 -0.00039
O17 0.00022 -0.00262 -0.00298
O18 -0.00147 0.00044 -0.00293
O19 -0.03666 0.01306 -0.00164
O20 0.00107 -0.00048 -0.00157
O21 -0.00107 0.00004 -0.00211
O22 -0.00010 -0.00089 -0.00059
O23 -0.00961 0.03834 -0.08326
O24 0.02553 -0.01349 -0.00291
O25 -0.00025 -0.00011 0.00036
O26 0.00021 -0.00008 0.00181
O27 -0.00055 0.00143 -0.00050
O28 0.00056 -0.00143 -0.00093
O29 -0.00185 -0.00156 0.00581
O30 0.00152 -0.00002 0.00044
O31 -0.00150 0.00356 0.00110
O32 -0.00021 0.00008 0.00103
O33 0.00119 0.00196 0.00505
O34 0.00008 -0.00348 0.00374
O35 -0.00052 0.00089 0.00144
O36 -0.00064 0.00079 0.00210
Se1 -0.00005 -0.00149 0.00061
Se2 0.00062 -0.00158 -0.00180
Se3 -0.00026 0.00262 -0.00142
Se4 -0.00094 0.00326 -0.00556
Se5 0.02711 -0.02462 0.05584
Se6 0.00120 -0.00300 0.00398
Se7 -0.00162 0.00324 0.00369
Se8 -0.00438 0.00225 0.00106
Se9 0.00010 -0.00112 -0.00167
Se10 -0.00305 -0.00263 -0.00199
Se11 -0.00036 0.00133 -0.00567
Se12 0.00096 0.00060 -0.00059
Sr1 0.00022 -0.00104 -0.00152
Sr2 -0.00094 -0.00020 0.00664
Sr3 -0.00029 0.00067 -0.00146
Sr4 0.00164 0.00132 -0.00242
Ba1 0.00023 -0.00276 0.00567
Ba2 0.00125 -0.00104 0.00275
Ba3 0.00119 0.00147 -0.00336
Ba4 -0.00289 -0.00573 0.01168
Ba5 -0.00103 0.00036 -0.00285
Ba6 -0.00084 0.00153 -0.00272
Pb1 -0.00086 0.00095 0.00082
Pb2 -0.00040 -0.00174 0.00187

O23 moved by 0.00066 0.00457 -0.01427; energy -160025.062408
O1 0.00153 -0.00049 -0.00106
O2 0.00014 0.00040 -0.00064
O3 0.00045 -0.00119 -0.00114
O4 -0.00102 0.00163 -0.00400
O5 -0.00008 0.00018 -0.00106
O6 0.00075 -0.00035 -0.00022
O7 0.00017 -0.00106 -0.00121
O8 0.00067 0.00030 -0.00446
O9 -0.00019 -0.00128 -0.00014
O10 -0.00068 0.00368 -0.00058
O11 0.00134 -0.00104 -0.00103
O12 -0.00032 -0.00016 -0.00068
O13 -0.00728 0.00571 -0.00359
O14 -0.00010 0.00249 0.00055
O15 -0.00193 -0.00001 0.00166
O16 0.00243 0.00097 0.00149
O17 -0.00020 0.00090 -0.00051
O18 -0.00048 0.00015 0.00351
O19 0.03577 -0.01410 0.00024
O20 -0.00078 0.00080 0.00310
O21 0.00066 0.00083 0.00382
O22 -0.00096 0.00074 0.00046
O23 0.00721 -0.03784 0.08233
O24 -0.02566 0.01423 0.00199
O25 -0.00058 0.00003 0.00113
O26 0.00051 0.00028 -0.00122
O27 -0.00168 -0.00261 0.00172
O28 0.00016 0.00054 -0.00016
O29 0.00214 0.00172 -0.00530
O30 -0.00301 -0.00112 0.00138
O31 0.00345 -0.00404 -0.00204
O32 -0.00031 0.00095 0.00136
O33 -0.00146 -0.00167 -0.00129
O34 -0.00069 0.00191 -0.00304
O35 0.00195 -0.00042 0.00046
O36 0.00026 -0.00085 -0.00105
Se1 -0.00089 0.00057 0.00179
Se2 -0.00046 0.00063 0.00000
Se3 -0.00014 -0.00054 0.00098
Se4 -0.00200 -0.00051 0.00358
Se5 -0.02447 0.02440 -0.05280
Se6 0.00207 -0.00113 -0.00539
Se7 0.00009 -0.00206 0.00216
Se8 0.00377 -0.00456 -0.00233
Se9 -0.00161 0.00218 0.00225
Se10 0.00627 0.00320 -0.00279
Se11 -0.00061 -0.00072 0.00459
Se12 0.00119 -0.00068 -0.00137
Sr1 -0.00001 0.00089 0.00058
Sr2 0.00141 0.00078 -0.00526
Sr3 -0.00025 0.00010 0.00054
Sr4 -0.00169 -0.00069 0.00244
Ba1 0.00103 0.00227 -0.00469
Ba2 0.00120 0.00090 -0.00234
Ba3 0.00007 -0.00119 0.00296
Ba4 0.00243 0.00549 -0.01223
Ba5 -0.00002 0.00021 0.00105
Ba6 0.00178 -0.00036 0.00209
Pb1 -0.00064 -0.00092 -0.00280
Pb2 -0.00069 0.00154 -0.00381

O24 moved by 0.01500 0.00000 0.00000; energy -160025.062556
O1 -0.00042 -0.00088 0.00026
O2 -0.00101 -0.00045 -0.00036
O3 0.00007 -0.00034 0.00009
O4 0.00069 -0.00080 -0.00051
O5 -0.00013 -0.00028 -0.00097
O6 -0.00102 -0.00008 -0.00043
O7 0.00041 -0.00049 -0.00034
O8 -0.00055 0.00040 -0.00146
O9 -0.00048 0.00098 0.00169
O10 0.00031 0.00131 0.00042
O11 0.00091 -0.00026 -0.00079
O12 0.00029 0.00007 -0.00063
O13 0.00158 -0.00092 0.00075
O14 0.00092 0.00346 -0.00127
O15 0.00057 0.00227 -0.00051
O16 -0.00032 0.00326 -0.00123
O17 -0.00035 0.00083 -0.00089
O18 0.00517 -0.00058 0.00178
O19 -0.00995 -0.00386 -0.00633
O20 0.00090 0.00046 0.00051
O21 0.00473 0.00121 0.00055
O22 0.00095 -0.00376 0.00022
O23 -0.01153 -0.04080 0.01296
O24 -0.06970 -0.02344 0.00785
O25 0.00059 -0.00027 0.00100
O26 0.00217 0.00053 0.00192
O27 -0.00225 -0.00058 0.00087
O28 0.00035 0.00135 -0.00144
O29 0.00300 0.00077 -0.00116
O30 -0.00219 0.00100 0.00188
O31 0.00222 -0.00184 -0.00073
O32 -0.00033 -0.00056 0.00157
O33 -0.00080 0.00001 0.00187
O34 -0.00143 0.00063 -0.00246
O35 0.00185 0.00011 0.00133
O36 0.00027 -0.00093 -0.00056
Se1 -0.00113 -0.00008 0.00162
Se2 0.00104 -0.00052 -0.00148
Se3 0.00056 0.00058 0.00108
Se4 -0.00056 -0.00056 0.00088
Se5 0.07298 0.06559 -0.02086
Se6 -0.00354 -0.00163 0.00101
Se7 0.00127 -0.00344 0.00443
Se8 -0.00136 -0.00111 -0.00051
Se9 -0.00144 0.00147 0.00096
Se10 0.00502 0.00025 -0.00320
Se11 -0.00214 0.00087 0.00018
Se12 0.00134 0.00244 -0.00226
Sr1 0.00091 0.00009 -0.00008
Sr2 -0.00039 0.00071 -0.00245
Sr3 -0.00160 0.00013 0.00003
Sr4 -0.00056 0.00002 0.00129
Ba1 0.00192 0.00086 0.00022
Ba2 0.00670 0.00052 -0.00093
Ba3 0.00115 0.00031 0.00045
Ba4 -0.00698 0.00045 0.00374
Ba5 -0.00111 -0.00015 -0.00086
Ba6 0.00988 -0.00088 0.00603
Pb1 -0.00406 -0.00164 -0.00258
Pb2 -0.00340 -0.00179 -0.00214

O24 moved by -0.01500 0.00000 0.00000; energy -160025.062557
O1 0.00321 -0.00061 -0.00009
O2 0.00119 0.00023 -0.00050
O3 0.00024 -0.00008 0.00017
O4 -0.00012 -0.00054 -0.00030
O5 0.00010 -0.00005 0.00079
O6 0.00111 -0.00001 0.00095
O7 0.00001 -0.00030 0.00030
O8 0.00039 -0.00008 0.00128
O9 -0.00003 -0.00030 -0.00158
O10 -0.00035 0.00117 0.00024
O11 -0.00017 0.00014 0.00029
O12 -0.00090 0.00021 -0.00076
O13 -0.00065 0.00015 -0.00059
O14 0.00044 -0.00321 0.00138
O15 -0.00201 0.00099 0.00015
O16 -0.00102 -0.00408 0.00232
O17 0.00038 -0.00253 -0.00258
O18 -0.00712 0.00116 -0.00119
O19 0.00954 0.00246 0.00461
O20 -0.00061 -0.00012 0.00105
O21 -0.00527 -0.00037 0.00120
O22 -0.00202 0.00368 -0.00036
O23 0.01207 0.04154 -0.01337
O24 0.06886 0.02262 -0.00752
O25 -0.00144 0.00020 0.00049
O26 -0.00148 -0.00034 -0.00136
O27 0.00004 -0.00057 0.00034
O28 0.00040 -0.00214 0.00033
O29 -0.00277 -0.00063 0.00169
O30 0.00075 -0.00217 -0.00009
O31 -0.00031 0.00137 -0.00017
O32 -0.00019 0.00161 0.00080
O33 0.00057 0.00032 0.00194
O34 0.00082 -0.00222 0.00314
O35 -0.00043 0.00036 0.00057
O36 -0.00065 0.00086 0.00159
Se1 0.00020 -0.00083 0.00077
Se2 -0.00088 -0.00042 -0.00034
Se3 -0.00094 0.00146 -0.00150
Se4 -0.00241 0.00334 -0.00280
Se5 -0.07194 -0.06334 0.02292
Se6 0.00687 -0.00242 -0.00252
Se7 -0.00288 0.00453 0.00140
Se8 0.00078 -0.00123 -0.00078
Se9 -0.00005 -0.00042 -0.00038
Se10 -0.00191 0.00031 -0.00151
Se11 0.00119 -0.00029 -0.00124
Se12 0.00082 -0.00256 0.00030
Sr1 -0.00069 -0.00025 -0.00085
Sr2 0.00057 -0.00042 0.00307
Sr3 0.00106 0.00064 -0.00093
Sr4 0.00048 0.00063 -0.00125
Ba1 -0.00065 -0.00151 0.00077
Ba2 -0.00424 -0.00066 0.00132
Ba3 0.00011 -0.00004 -0.00084
Ba4 0.00623 -0.00133 -0.00358
Ba5 0.00005 0.00072 -0.00094
Ba6 -0.00918 0.00215 -0.00704
Pb1 0.00255 0.00161 0.00057
Pb2 0.00231 0.00163 0.00019

O24 moved by -0.00213 0.01485 -0.00001; energy -160025.060707
O1 0.00257 -0.00099 -0.00274
O2 -0.00292 0.00378 -0.00079
O3 0.00013 -0.00100 -0.00056
O4 -0.00007 -0.00002 -0.00210
O5 -0.00019 0.00019 -0.00183
O6 0.00137 0.00048 0.00206
O7 0.00029 -0.00019 -0.00044
O8 -0.00065 0.00001 -0.00515
O9 0.00041 -0.00125 0.00199
O10 0.00001 0.00338 -0.00005
O11 0.00081 -0.00236 -0.00003
O12 -0.00123 0.00002 0.00062
O13 -0.00231 0.00191 -0.00186
O14 0.00565 0.00072 -0.00015
O15 -0.00050 -0.00132 0.00055
O16 0.00169 0.00966 -0.00377
O17 0.00265 0.00734 -0.00064
O18 -0.00144 -0.00271 0.00064
O19 -0.00198 -0.02221 -0.02511
O20 0.00010 0.00170 0.00066
O21 -0.00045 -0.00197 0.00275
O22 -0.00473 0.00647 -0.00074
O23 -0.02919 0.02479 -0.01181
O24 -0.01134 -0.31738 0.13886
O25 -0.00298 0.00394 0.00074
O26 -0.00029 -0.00046 -0.00292
O27 -0.00078 0.00163 0.00221
O28 0.00338 0.00942 -0.00282
O29 -0.00231 -0.00094 -0.00127
O30 0.00064 -0.00202 0.00266
O31 0.00087 0.00080 0.00261
O32 -0.00118 0.00251 0.00051
O33 0.00033 0.00134 0.00368
O34 0.00130 -0.00163 -0.00229
O35 0.00071 0.00174 0.00213
O36 -0.00010 0.00015 0.00099
Se1 -0.00030 0.00118 0.00072
Se2 -0.00040 -0.00003 -0.00178
Se3 0.00279 -0.00366 0.00324
Se4 -0.00306 0.00206 0.00438
Se5 0.04392 0.29273 -0.09609
Se6 0.00187 0.00362 -0.00294
Se7 -0.00805 -0.00744 0.00435
Se8 0.00158 -0.00348 -0.00010
Se9 -0.00110 -0.00158 -0.00199
Se10 0.00025 -0.00026 -0.00568
Se11 0.00013 -0.00018 0.00189
Se12 0.00309 -0.00736 0.00099
Sr1 0.00106 -0.00201 0.00096
Sr2 0.00564 0.00380 0.00731
Sr3 -0.00108 -0.00082 0.00161
Sr4 -0.00357 -0.00127 0.00603
Ba1 0.00328 -0.01245 -0.00197
Ba2 0.00291 0.00162 -0.00951
Ba3 0.00106 -0.00051 0.00065
Ba4 -0.00227 0.01023 -0.00264
Ba5 -0.00121 -0.00003 -0.00102
Ba6 0.00346 0.00597 0.00381
Pb1 -0.00404 -0.00103 -0.00506
Pb2 -0.00426 -0.00463 -0.00375

O24 moved by 0.00213 -0.01485 0.00001; energy -160025.060591
O1 0.00020 -0.00054 0.00294
O2 0.00311 -0.00400 -0.00006
O3 0.00019 0.00057 0.00084
O4 0.00065 -0.00135 0.00133
O5 0.00016 -0.00051 0.00170
O6 -0.00125 -0.00056 -0.00152
O7 0.00012 -0.00059 0.00042
O8 0.00050 0.00031 0.00505
O9 -0.00089 0.00194 -0.00190
O10 -0.00005 -0.00092 0.00072
O11 -0.00012 0.00223 -0.00046
O12 0.00059 0.00024 -0.00200
O13 0.00327 -0.00271 0.00206
O14 -0.00423 -0.00053 0.00025
O15 -0.00095 0.00468 -0.00096
O16 -0.00308 -0.01062 0.00490
O17 -0.00256 -0.00893 -0.00287
O18 -0.00050 0.00329 -0.00010
O19 0.00159 0.02137 0.02392
O20 0.00020 -0.00137 0.00090
O21 0.00000 0.00287 -0.00112
O22 0.00359 -0.00656 0.00058
O23 0.03022 -0.02441 0.01166
O24 0.01475 0.34033 -0.15427
O25 0.00213 -0.00401 0.00074
O26 0.00099 0.00067 0.00353
O27 -0.00143 -0.00274 -0.00104
O28 -0.00260 -0.01014 0.00167
O29 0.00256 0.00105 0.00188
O30 -0.00210 0.00093 -0.00085
O31 0.00103 -0.00121 -0.00355
O32 0.00066 -0.00151 0.00184
O33 -0.00057 -0.00098 0.00015
O34 -0.00193 -0.00002 0.00308
O35 0.00069 -0.00126 -0.00025
O36 -0.00028 -0.00015 0.00007
Se1 -0.00060 -0.00208 0.00167
Se2 0.00055 -0.00092 -0.00005
Se3 -0.00317 0.00571 -0.00371
Se4 0.00010 0.00079 -0.00639
Se5 -0.04773 -0.31469 0.11227
Se6 0.00146 -0.00778 0.00160
Se7 0.00640 0.00853 0.00158
Se8 -0.00220 0.00116 -0.00121
Se9 -0.00038 0.00257 0.00260
Se10 0.00289 0.00070 0.00096
Se11 -0.00108 0.00076 -0.00304
Se12 -0.00093 0.00724 -0.00290
Sr1 -0.00084 0.00185 -0.00190
Sr2 -0.00554 -0.00358 -0.00671
Sr3 0.00054 0.00162 -0.00251
Sr4 0.00356 0.00195 -0.00609
Ba1 -0.00205 0.01190 0.00301
Ba2 -0.00052 -0.00163 0.01009
Ba3 0.00020 0.00077 -0.00109
Ba4 0.00136 -0.01105 0.00290
Ba5 0.00014 0.00058 -0.00082
Ba6 -0.00256 -0.00475 -0.00446
Pb1 0.00251 0.00108 0.00307
Pb2 0.00325 0.00446 0.00188

O24 moved by -0.00066 -0.00457 0.01427; energy -160025.061120
O1 0.00060 -0.00192 0.00385
O2 0.00075 0.00047 -0.00030
O3 0.00023 -0.00104 0.00203
O4 0.00043 -0.00278 0.00236
O5 -0.00005 -0.00042 0.00191
O6 0.00020 0.00030 0.00153
O7 0.00001 0.00010 0.00203
O8 0.00094 -0.00047 0.00820
O9 0.00127 0.00269 0.00157
O10 0.00005 0.00025 0.00082
O11 -0.00193 0.00124 0.00154
O12 -0.00148 0.00047 -0.00068
O13 0.00219 -0.00213 0.00147
O14 -0.00240 -0.00197 -0.00103
O15 -0.00159 0.00284 -0.00166
O16 -0.00250 -0.00587 0.00177
O17 -0.00110 -0.00428 -0.00708
O18 -0.00103 0.00151 -0.00173
O19 -0.01029 -0.02593 0.03814
O20 0.00039 -0.00046 0.00026
O21 -0.00069 0.00121 -0.00484
O22 0.00111 -0.00233 -0.00283
O23 0.02265 -0.01483 -0.00348
O24 0.01886 0.25358 -0.19330
O25 0.00108 -0.00188 0.00006
O26 0.00106 0.00069 0.00517
O27 -0.00080 0.00047 -0.00135
O28 -0.00222 -0.00805 0.00042
O29 0.00373 0.00012 0.00409
O30 -0.00150 0.00355 0.00045
O31 0.00074 0.00026 -0.00268
O32 0.00071 -0.00246 0.00013
O33 -0.00009 0.00088 0.00318
O34 -0.00347 -0.00374 0.00795
O35 0.00030 -0.00032 0.00045
O36 -0.00041 0.00091 0.00099
Se1 0.00126 -0.00154 -0.00035
Se2 0.00007 -0.00037 -0.00294
Se3 -0.00038 0.00291 -0.00254
Se4 0.00027 0.00509 -0.00968
Se5 -0.03795 -0.20276 0.13543
Se6 0.00293 -0.00284 0.00550
Se7 0.00418 0.00742 0.00789
Se8 -0.00142 0.00047 -0.00092
Se9 0.00006 0.00075 0.00136
Se10 0.00254 -0.00398 -0.00134
Se11 -0.00121 0.00128 -0.00550
Se12 -0.00074 0.00301 0.00075
Sr1 -0.00046 0.00108 -0.00327
Sr2 -0.00714 -0.00011 -0.00630
Sr3 0.00025 0.00214 -0.00248
Sr4 0.00497 0.00426 -0.00789
Ba1 -0.00104 0.00676 0.00338
Ba2 0.00042 -0.00561 0.00817
Ba3 0.00046 -0.00042 -0.00285
Ba4 0.00501 -0.00646 0.00558
Ba5 -0.00061 -0.00073 -0.00277
Ba6 0.00101 -0.00184 0.00570
Pb1 0.00047 -0.00073 0.00326
Pb2 0.00132 0.00157 0.00239

O24 moved by 0.00066 0.00457 -0.01427; energy -160025.061197
O1 0.00217 0.00044 -0.00366
O2 -0.00056 -0.00069 -0.00056
O3 0.00009 0.00064 -0.00177
O4 0.00014 0.00144 -0.00317
O5 0.00002 0.00008 -0.00210
O6 -0.00010 -0.00039 -0.00102
O7 0.00040 -0.00088 -0.00207
O8 -0.00106 0.00078 -0.00834
O9 -0.00177 -0.00200 -0.00151
O10 -0.00009 0.00222 -0.00017
O11 0.00263 -0.00133 -0.00205
O12 0.00087 -0.00018 -0.00073
O13 -0.00125 0.00135 -0.00131
O14 0.00380 0.00220 0.00117
O15 0.00014 0.00050 0.00124
O16 0.00116 0.00501 -0.00070
O17 0.00113 0.00254 0.00364
O18 -0.00092 -0.00092 0.00229
O19 0.00943 0.02331 -0.03816
O20 -0.00010 0.00079 0.00129
O21 0.00027 -0.00034 0.00656
O22 -0.00218 0.00217 0.00273
O23 -0.02215 0.01590 0.00268
O24 -0.01596 -0.23649 0.18551
O25 -0.00192 0.00180 0.00144
O26 -0.00039 -0.00051 -0.00461
O27 -0.00142 -0.00163 0.00257
O28 0.00299 0.00731 -0.00154
O29 -0.00356 0.00000 -0.00353
O30 0.00004 -0.00474 0.00133
O31 0.00117 -0.00069 0.00177
O32 -0.00124 0.00352 0.00227
O33 -0.00014 -0.00055 0.00062
O34 0.00292 0.00214 -0.00734
O35 0.00111 0.00079 0.00145
O36 0.00003 -0.00095 0.00008
Se1 -0.00216 0.00060 0.00277
Se2 0.00008 -0.00058 0.00115
Se3 0.00000 -0.00085 0.00213
Se4 -0.00324 -0.00236 0.00774
Se5 0.03626 0.18778 -0.12660
Se6 0.00036 -0.00131 -0.00688
Se7 -0.00582 -0.00634 -0.00211
Se8 0.00082 -0.00279 -0.00036
Se9 -0.00156 0.00027 -0.00079
Se10 0.00058 0.00456 -0.00337
Se11 0.00027 -0.00071 0.00442
Se12 0.00291 -0.00311 -0.00275
Sr1 0.00067 -0.00125 0.00233
Sr2 0.00722 0.00036 0.00697
Sr3 -0.00079 -0.00138 0.00156
Sr4 -0.00495 -0.00356 0.00788
Ba1 0.00229 -0.00739 -0.00238
Ba2 0.00195 0.00557 -0.00755
Ba3 0.00078 0.00072 0.00247
Ba4 -0.00605 0.00569 -0.00539
Ba5 -0.00044 0.00131 0.00097
Ba6 -0.00056 0.00313 -0.00691
Pb1 -0.00197 0.00077 -0.00525
Pb2 -0.00238 -0.00176 -0.00433

O25 moved by 0.01500 0.00000 0.00000; energy -160025.060319
O1 0.00506 -0.00223 -0.00156
O2 -0.00129 0.00208 0.00282
O3 0.00120 0.00018 -0.00002
O4 -0.00043 0.00004 -0.00068
O5 -0.00051 0.00027 0.00045
O6 0.00245 -0.00011 0.00020
O7 -0.00179 0.00016 -0.00111
O8 0.00080 -0.00030 -0.00133
O9 0.00371 0.00228 -0.00424
O10 0.00035 0.00156 -0.00123
O11 -0.00080 0.00021 -0.00062
O12 -0.00255 0.00109 -0.00172
O13 0.00372 -0.00178 -0.00101
O14 0.01223 0.00608 0.00145
O15 -0.00169 -0.00093 -0.00109
O16 -0.00272 0.00232 -0.00087
O17 0.00551 -0.00198 -0.00220
O18 -0.00334 0.00222 0.00100
O19 -0.00008 -0.00141 -0.00074
O20 0.00463 -0.00443 -0.00963
O21 -0.00032 -0.00684 0.00038
O22 -0.01355 -0.03242 0.01339
O23 0.00055 0.00048 -0.00017
O24 0.00118 -0.00218 0.00025
O25 -0.37197 0.12865 0.00713
O26 -0.00045 -0.00056 -0.00083
O27 -0.00030 0.00626 -0.00120
O28 0.00599 -0.00044 0.00001
O29 -0.00188 -0.00058 -0.00106
O30 -0.00448 -0.00215 0.00264
O31 0.00269 -0.00070 -0.00123
O32 0.00154 -0.01575 -0.03027
O33 -0.00017 0.00079 0.00076
O34 0.00078 -0.00123 0.00031
O35 0.00694 -0.00565 0.00735
O36 0.00074 -0.00279 0.00158
Se1 0.00049 -0.00149 0.00221
Se2 -0.00130 0.00085 0.00129
Se3 0.00367 -0.00218 -0.00041
Se4 -0.00443 0.00226 -0.00040
Se5 0.00052 0.00257 0.00086
Se6 0.00488 0.00311 0.00009
Se7 -0.01196 0.00348 0.00430
Se8 -0.00116 -0.00009 0.00497
Se9 -0.00653 0.00409 0.00021
Se10 0.00386 -0.00262 -0.00045
Se11 0.00004 0.00053 0.00089
Se12 0.36606 -0.08875 0.00881
Sr1 -0.00466 -0.00485 0.00534
Sr2 -0.00033 -0.00011 0.00046
Sr3 0.00614 -0.00388 -0.00598
Sr4 0.00065 0.00083 0.00115
Ba1 -0.00632 -0.00495 -0.00164
Ba2 -0.00318 0.00201 -0.00586
Ba3 -0.00098 0.00033 -0.00032
Ba4 -0.00121 0.00034 -0.00020
Ba5 0.00143 0.00091 -0.00134
Ba6 -0.00112 0.01028 0.00225
Pb1 -0.00061 -0.01219 0.00681
Pb2 0.00430 0.01930 0.00003

O25 moved by -0.01500 0.00000 0.00000; energy -160025.060470
O1 -0.00225 0.00072 0.00174
O2 0.00142 -0.00227 -0.00365
O3 -0.00087 -0.00061 0.00030
O4 0.00100 -0.00140 -0.00012
O5 0.00046 -0.00062 -0.00066
O6 -0.00234 0.00003 0.00032
O7 0.00219 -0.00093 0.00110
O8 -0.00095 0.00062 0.00119
O9 -0.00422 -0.00159 0.00435
O10 -0.00038 0.00091 0.00189
O11 0.00150 -0.00032 0.00012
O12 0.00193 -0.00081 0.00035
O13 -0.00278 0.00100 0.00119
O14 -0.01088 -0.00598 -0.00136
O15 0.00024 0.00421 0.00067
O16 0.00134 -0.00323 0.00194
O17 -0.00539 0.00023 -0.00125
O18 0.00141 -0.00166 -0.00044
O19 -0.00039 0.00000 -0.00064
O20 -0.00434 0.00486 0.01128
O21 -0.00015 0.00756 0.00126
O22 0.01211 0.03174 -0.01325
O23 -0.00016 0.00078 -0.00045
O24 -0.00086 0.00269 -0.00143
O25 0.34338 -0.11527 -0.00503
O26 0.00114 0.00075 0.00142
O27 -0.00196 -0.00744 0.00242
O28 -0.00523 -0.00042 -0.00114
O29 0.00210 0.00069 0.00163
O30 0.00299 0.00097 -0.00085
O31 -0.00069 0.00028 0.00035
O32 -0.00206 0.01646 0.03196
O33 -0.00007 -0.00045 0.00306
O34 -0.00137 -0.00039 0.00040
O35 -0.00548 0.00616 -0.00552
O36 -0.00112 0.00274 -0.00051
Se1 -0.00139 0.00058 0.00018
Se2 0.00145 -0.00179 -0.00313
Se3 -0.00396 0.00422 0.00003
Se4 0.00146 0.00054 -0.00156
Se5 -0.00046 -0.00201 0.00195
Se6 -0.00154 -0.00714 -0.00146
Se7 0.01028 -0.00225 0.00158
Se8 0.00054 -0.00221 -0.00620
Se9 0.00504 -0.00308 0.00036
Se10 -0.00073 0.00318 -0.00427
Se11 -0.00099 0.00006 -0.00200
Se12 -0.33532 0.07614 -0.01092
Sr1 0.00485 0.00463 -0.00624
Sr2 0.00043 0.00038 0.00015
Sr3 -0.00675 0.00456 0.00488
Sr4 -0.00067 -0.00013 -0.00117
Ba1 0.00757 0.00426 0.00262
Ba2 0.00564 -0.00221 0.00617
Ba3 0.00224 -0.00005 -0.00009
Ba4 0.00009 -0.00111 0.00051
Ba5 -0.00249 -0.00035 -0.00048
Ba6 0.00211 -0.00903 -0.00281
Pb1 -0.00100 0.01218 -0.00878
Pb2 -0.00568 -0.01931 -0.00196

O25 moved by -0.00213 0.01485 -0.00001; energy -160025.061734
O1 -0.00104 0.00080 0.00149
O2 0.00206 -0.00307 -0.00109
O3 0.00036 -0.00081 0.00021
O4 0.00041 -0.00006 0.00059
O5 0.00021 -0.00036 0.00110
O6 -0.00003 -0.00150 -0.00081
O7 0.00075 -0.00159 0.00056
O8 -0.00032 0.00115 0.00145
O9 0.00083 0.00163 -0.00379
O10 -0.00035 -0.00205 0.00106
O11 0.00070 0.00066 0.00003
O12 -0.00049 0.00009 -0.00207
O13 -0.00136 0.00058 0.00163
O14 0.00526 0.00126 0.00011
O15 -0.00119 0.00543 0.00248
O16 0.00155 -0.00369 0.00502
O17 -0.00010 -0.00244 -0.00159
O18 -0.00360 0.00352 0.00116
O19 0.00015 0.00113 0.00043
O20 -0.00419 0.00035 0.01030
O21 -0.00207 0.01603 0.00468
O22 -0.03577 0.02701 -0.01489
O23 0.00009 0.00184 -0.00003
O24 -0.00021 0.00458 -0.00138
O25 0.16702 -0.15679 -0.00951
O26 -0.00008 0.00119 0.00127
O27 0.00234 -0.00170 -0.00033
O28 -0.00160 -0.00364 -0.00017
O29 0.00104 0.00235 0.00220
O30 0.00310 0.00200 -0.00255
O31 -0.00498 -0.00085 -0.00395
O32 -0.02312 0.00381 0.02010
O33 0.00021 -0.00115 0.00003
O34 -0.00063 0.00103 0.00015
O35 -0.00447 0.00190 -0.00527
O36 -0.00070 0.00273 -0.00128
Se1 -0.00082 -0.00161 0.00100
Se2 0.00051 0.00179 0.00186
Se3 -0.00224 0.00729 -0.00349
Se4 0.00004 -0.00064 -0.00174
Se5 -0.00116 -0.00427 0.00137
Se6 0.00317 -0.01001 -0.00622
Se7 0.00080 0.00393 0.00273
Se8 0.00059 -0.00053 -0.00756
Se9 0.00227 -0.00049 0.00356
Se10 -0.00057 0.00032 -0.00025
Se11 -0.00003 -0.00119 -0.00232
Se12 -0.10872 0.09004 -0.00215
Sr1 0.00250 0.00493 -0.00297
Sr2 0.00060 -0.00137 -0.00091
Sr3 -0.00309 0.00865 0.00098
Sr4 -0.00046 -0.00097 -0.00226
Ba1 0.00246 0.00285 0.00044
Ba2 0.00393 -0.00096 0.00479
Ba3 0.00084 -0.00003 0.00004
Ba4 0.00077 -0.00474 0.00073
Ba5 -0.00098 0.00058 0.00124
Ba6 0.00166 -0.00922 -0.00248
Pb1 -0.00580 0.00240 0.00379
Pb2 0.00397 0.01191 0.00249

O25 moved by 0.00213 -0.01485 0.00001; energy -160025.061731
O1 0.00379 -0.00227 -0.00128
O2 -0.00186 0.00282 0.00019
O3 -0.00004 0.00037 0.00008
O4 0.00017 -0.00128 -0.00135
O5 -0.00024 0.00001 -0.00127
O6 0.00014 0.00140 0.00133
O7 -0.00033 0.00079 -0.00055
O8 0.00017 -0.00081 -0.00156
O9 -0.00130 -0.00092 0.00386
O10 0.00030 0.00448 -0.00038
O11 0.00000 -0.00076 -0.00051
O12 -0.00014 0.00019 0.00067
O13 0.00227 -0.00135 -0.00145
O14 -0.00392 -0.00101 0.00001
O15 -0.00028 -0.00206 -0.00281
O16 -0.00286 0.00273 -0.00382
O17 0.00011 0.00072 -0.00192
O18 0.00160 -0.00287 -0.00058
O19 -0.00061 -0.00252 -0.00178
O20 0.00439 0.00000 -0.00859
O21 0.00156 -0.01490 -0.00295
O22 0.03596 -0.02783 0.01516
O23 0.00032 -0.00058 -0.00059
O24 0.00054 -0.00400 0.00018
O25 -0.17560 0.15598 0.01046
O26 0.00077 -0.00098 -0.00067
O27 -0.00449 0.00050 0.00151
O28 0.00230 0.00276 -0.00092
O29 -0.00080 -0.00220 -0.00162
O30 -0.00450 -0.00314 0.00428
O31 0.00679 0.00039 0.00298
O32 0.02296 -0.00254 -0.01778
O33 -0.00044 0.00147 0.00375
O34 0.00003 -0.00261 0.00055
O35 0.00580 -0.00139 0.00701
O36 0.00032 -0.00274 0.00231
Se1 -0.00008 0.00067 0.00137
Se2 -0.00035 -0.00270 -0.00366
Se3 0.00186 -0.00511 0.00301
Se4 -0.00298 0.00339 -0.00025
Se5 0.00117 0.00476 0.00142
Se6 0.00024 0.00579 0.00472
Se7 -0.00236 -0.00280 0.00313
Se8 -0.00118 -0.00178 0.00620
Se9 -0.00374 0.00151 -0.00293
Se10 0.00366 0.00027 -0.00444
Se11 -0.00092 0.00174 0.00119
Se12 0.11742 -0.09135 0.00008
Sr1 -0.00224 -0.00502 0.00197
Sr2 -0.00049 0.00163 0.00149
Sr3 0.00247 -0.00778 -0.00196
Sr4 0.00043 0.00165 0.00219
Ba1 -0.00115 -0.00335 0.00059
Ba2 -0.00146 0.00069 -0.00439
Ba3 0.00042 0.00029 -0.00043
Ba4 -0.00183 0.00388 -0.00040
Ba5 -0.00009 -0.00002 -0.00302
Ba6 -0.00067 0.01026 0.00195
Pb1 0.00421 -0.00247 -0.00562
Pb2 -0.00518 -0.00996 -0.00413

O25 moved by -0.00066 -0.00457 0.01427; energy -160025.062550
O1 0.00052 -0.00002 0.00081
O2 0.00181 0.00058 -0.00093
O3 0.00139 -0.00267 0.00417
O4 0.00002 0.00003 0.00086
O5 0.00127 0.00173 0.00266
O6 -0.00057 0.00023 0.00196
O7 -0.00046 -0.00048 0.00404
O8 -0.00006 0.00068 0.00105
O9 -0.00390 -0.00208 0.00858
O10 -0.00033 0.00290 0.00165
O11 0.00021 -0.00041 0.00082
O12 0.00053 -0.00212 0.00243
O13 -0.00047 0.00017 0.00061
O14 0.00084 0.00066 -0.00282
O15 -0.00030 0.00037 -0.00062
O16 -0.00035 0.00228 -0.00059
O17 -0.00136 -0.00080 -0.00528
O18 0.00150 -0.00348 -0.00057
O19 -0.00031 -0.00132 -0.00107
O20 -0.00174 0.00396 0.00179
O21 0.00041 -0.00350 -0.00119
O22 0.02149 -0.01346 -0.00139
O23 0.00033 0.00041 -0.00075
O24 0.00042 -0.00079 -0.00110
O25 -0.01491 0.02883 -0.06585
O26 -0.00032 0.00034 0.00075
O27 -0.00446 -0.00264 0.00037
O28 0.00138 0.00124 -0.00230
O29 -0.00009 0.00157 0.00067
O30 -0.00043 -0.00092 0.00118
O31 0.00184 -0.00065 -0.00160
O32 -0.03273 0.01375 -0.00191
O33 -0.00008 0.00000 0.00321
O34 -0.00025 -0.00078 0.00050
O35 0.00801 -0.00609 0.00442
O36 0.00047 -0.00244 0.00177
Se1 -0.00004 0.00131 -0.00309
Se2 0.00011 -0.00059 -0.00768
Se3 -0.00480 -0.00166 0.00024
Se4 -0.00109 0.00079 -0.00165
Se5 0.00007 0.00105 0.00195
Se6 -0.00030 0.00106 0.00100
Se7 -0.00192 -0.00027 0.00720
Se8 0.00010 -0.00255 -0.00121
Se9 -0.00449 0.00336 0.00128
Se10 0.00114 0.00224 -0.00402
Se11 -0.00001 -0.00065 -0.00161
Se12 0.02766 -0.02428 0.04956
Sr1 0.00174 0.00056 -0.00275
Sr2 -0.00013 0.00090 -0.00049
Sr3 -0.00145 -0.00057 0.00413
Sr4 0.00025 -0.00046 -0.00087
Ba1 0.00022 -0.00170 0.00229
Ba2 0.00053 0.00081 -0.00185
Ba3 0.00015 0.00012 -0.00213
Ba4 -0.00084 0.00069 0.00149
Ba5 -0.00003 0.00128 -0.00395
Ba6 0.00062 0.00023 0.00208
Pb1 0.00463 0.00493 -0.00299
Pb2 -0.00146 -0.00164 0.00677

O25 moved by 0.00066 0.00457 -0.01427; energy -160025.062525
O1 0.00222 -0.00146 -0.00059
O2 -0.00157 -0.00082 0.00001
O3 -0.00109 0.00225 -0.00389
O4 0.00056 -0.00140 -0.00164
O5 -0.00127 -0.00201 -0.00278
O6 0.00063 -0.00031 -0.00143
O7 0.00089 -0.00031 -0.00406
O8 -0.00009 -0.00035 -0.00115
O9 0.00333 0.00273 -0.00837
O10 0.00029 -0.00041 -0.00098
O11 0.00051 0.00030 -0.00131
O12 -0.00113 0.00240 -0.00383
O13 0.00139 -0.00095 -0.00045
O14 0.00053 -0.00044 0.00293
O15 -0.00114 0.00297 0.00021
O16 -0.00097 -0.00317 0.00170
O17 0.00131 -0.00091 0.00173
O18 -0.00339 0.00403 0.00111
O19 -0.00016 -0.00008 -0.00031
O20 0.00196 -0.00361 -0.00020
O21 -0.00088 0.00437 0.00286
O22 -0.02209 0.01313 0.00103
O23 0.00007 0.00085 0.00012
O24 -0.00011 0.00135 -0.00010
O25 0.01630 -0.02851 0.06811
O26 0.00101 -0.00013 -0.00014
O27 0.00231 0.00150 0.00083
O28 -0.00069 -0.00211 0.00121
O29 0.00035 -0.00145 -0.00007
O30 -0.00104 -0.00023 0.00060
O31 0.00008 0.00022 0.00070
O32 0.03254 -0.01305 0.00434
O33 -0.00015 0.00033 0.00060
O34 -0.00036 -0.00081 0.00022
O35 -0.00673 0.00666 -0.00259
O36 -0.00085 0.00243 -0.00071
Se1 -0.00089 -0.00222 0.00548
Se2 0.00005 -0.00039 0.00579
Se3 0.00431 0.00373 -0.00060
Se4 -0.00184 0.00199 -0.00034
Se5 -0.00003 -0.00054 0.00087
Se6 0.00360 -0.00522 -0.00240
Se7 0.00040 0.00143 -0.00131
Se8 -0.00068 0.00021 -0.00007
Se9 0.00301 -0.00234 -0.00072
Se10 0.00199 -0.00170 -0.00068
Se11 -0.00094 0.00123 0.00048
Se12 -0.02798 0.02481 -0.05173
Sr1 -0.00150 -0.00066 0.00174
Sr2 0.00023 -0.00062 0.00110
Sr3 0.00059 0.00106 -0.00578
Sr4 -0.00027 0.00112 0.00083
Ba1 0.00107 0.00115 -0.00125
Ba2 0.00199 -0.00105 0.00230
Ba3 0.00110 0.00014 0.00172
Ba4 -0.00026 -0.00151 -0.00119
Ba5 -0.00102 -0.00073 0.00214
Ba6 0.00039 0.00084 -0.00267
Pb1 -0.00625 -0.00501 0.00124
Pb2 0.00037 0.00130 -0.00867

O26 moved by 0.01500 0.00000 0.00000; energy -160025.060262
O1 0.01392 0.00487 0.00230
O2 0.00396 -0.00195 -0.00154
O3 0.00175 -0.00297 0.00081
O4 -0.00904 -0.03117 0.01243
O5 0.00567 -0.00773 -0.01214
O6 0.00083 -0.00045 0.00053
O7 -0.00066 -0.00407 0.00016
O8 0.00731 -0.00100 -0.00091
O9 0.00004 -0.00025 0.00064
O10 -0.00156 0.00206 -0.00005
O11 -0.00221 0.00108 0.00005
O12 -0.00169 -0.00325 -0.00080
O13 -0.00121 0.00163 0.00334
O14 0.00427 -0.00113 -0.00176
O15 -0.00282 0.00234 -0.00013
O16 -0.00045 0.00044 -0.00197
O17 0.00084 -0.00123 -0.00273
O18 -0.00200 0.00045 0.00026
O19 0.00250 0.00064 -0.00310
O20 -0.00069 0.00019 0.00149
O21 -0.00192 0.00049 0.00126
O22 -0.00162 0.00102 0.00023
O23 0.00244 0.00063 -0.00036
O24 0.00198 -0.00011 0.00012
O25 -0.00122 -0.00058 -0.00016
O26 -0.37068 0.11325 0.02849
O27 -0.00039 -0.00249 0.00126
O28 0.00127 -0.00058 -0.00049
O29 -0.00358 -0.01511 -0.02995
O30 0.00320 -0.00468 0.00487
O31 0.00067 0.00018 -0.00165
O32 -0.00224 0.00047 0.00007
O33 0.00184 -0.00073 0.00141
O34 0.00623 -0.00060 0.00096
O35 -0.00099 -0.00076 0.00107
O36 -0.00032 0.00467 -0.00086
Se1 0.00374 0.00483 0.00023
Se2 -0.00021 0.00179 -0.00212
Se3 -0.00132 0.00316 0.00651
Se4 -0.01429 0.00410 0.00133
Se5 -0.00143 0.00144 0.00235
Se6 0.00272 -0.00281 -0.00101
Se7 -0.00374 0.00118 0.00323
Se8 0.00457 -0.00296 -0.00036
Se9 0.00000 -0.00089 0.00206
Se10 -0.00314 0.00318 -0.00286
Se11 0.36214 -0.07170 -0.00626
Se12 0.00165 -0.00010 0.00027
Sr1 -0.00002 -0.00034 -0.00021
Sr2 -0.00440 0.00148 -0.00592
Sr3 -0.00143 0.00907 0.00275
Sr4 0.00271 -0.00537 0.00313
Ba1 -0.00088 -0.00037 0.00059
Ba2 0.00092 -0.00004 -0.00031
Ba3 -0.00651 -0.00384 -0.00251
Ba4 -0.00471 -0.00449 0.00547
Ba5 0.00332 0.01032 -0.00083
Ba6 0.00522 -0.00274 -0.00737
Pb1 -0.00004 0.00085 -0.00044
Pb2 0.00170 0.00070 -0.00086

O26 moved by -0.01500 0.00000 0.00000; energy -160025.060099
O1 -0.01113 -0.00626 -0.00208
O2 -0.00376 0.00172 0.00066
O3 -0.00143 0.00258 -0.00055
O4 0.00998 0.03034 -0.01349
O5 -0.00570 0.00733 0.01189
O6 -0.00073 0.00037 -0.00001
O7 0.00107 0.00336 -0.00017
O8 -0.00753 0.00135 0.00074
O9 -0.00053 0.00096 -0.00054
O10 0.00156 0.00044 0.00076
O11 0.00291 -0.00117 -0.00054
O12 0.00107 0.00359 -0.00059
O13 0.00223 -0.00244 -0.00320
O14 -0.00293 0.00136 0.00190
O15 0.00137 0.00095 -0.00027
O16 -0.00091 -0.00134 0.00308
O17 -0.00081 -0.00048 -0.00076
O18 0.00006 0.00015 0.00031
O19 -0.00296 -0.00204 0.00171
O20 0.00101 0.00018 0.00015
O21 0.00144 0.00038 0.00043
O22 0.00055 -0.00114 -0.00037
O23 -0.00204 0.00062 -0.00026
O24 -0.00167 0.00066 -0.00132
O25 0.00037 0.00051 0.00166
O26 0.40175 -0.12632 -0.03003
O27 -0.00182 0.00134 -0.00006
O28 -0.00053 -0.00027 -0.00060
O29 0.00397 0.01548 0.03111
O30 -0.00472 0.00350 -0.00308
O31 0.00125 -0.00063 0.00071
O32 0.00173 0.00057 0.00230
O33 -0.00210 0.00105 0.00240
O34 -0.00684 -0.00100 -0.00020
O35 0.00239 0.00126 0.00081
O36 0.00001 -0.00466 0.00189
Se1 -0.00468 -0.00583 0.00215
Se2 0.00035 -0.00277 0.00030
Se3 0.00096 -0.00112 -0.00701
Se4 0.01143 -0.00140 -0.00334
Se5 0.00147 -0.00092 0.00048
Se6 0.00061 -0.00130 -0.00041
Se7 0.00218 -0.00004 0.00262
Se8 -0.00531 0.00063 -0.00104
Se9 -0.00149 0.00189 -0.00144
Se10 0.00627 -0.00262 -0.00185
Se11 -0.39443 0.08440 0.00734
Se12 0.00050 -0.00001 -0.00223
Sr1 0.00024 0.00016 -0.00074
Sr2 0.00450 -0.00122 0.00658
Sr3 0.00090 -0.00837 -0.00368
Sr4 -0.00246 0.00634 -0.00351
Ba1 0.00210 -0.00023 0.00042
Ba2 0.00154 -0.00020 0.00069
Ba3 0.00773 0.00421 0.00214
Ba4 0.00361 0.00374 -0.00521
Ba5 -0.00426 -0.00983 -0.00097
Ba6 -0.00416 0.00395 0.00692
Pb1 -0.00146 -0.00087 -0.00156
Pb2 -0.00272 -0.00086 -0.00106

O26 moved by -0.00213 0.01485 -0.00001; energy -160025.061822
O1 0.00538 -0.00056 0.00087
O2 -0.00170 0.00122 0.00078
O3 -0.00078 0.00397 -0.00044
O4 -0.04065 0.01969 -0.01195
O5 -0.00474 0.00127 0.00837
O6 -0.00046 0.00139 0.00036
O7 -0.00026 0.00659 0.00105
O8 -0.00057 -0.00159 -0.00021
O9 -0.00016 0.00165 0.00027
O10 0.00152 0.00029 0.00401
O11 -0.00038 0.00236 -0.00046
O12 -0.00024 0.00421 0.00060
O13 0.00245 -0.00279 -0.00060
O14 -0.00121 0.00112 0.00150
O15 -0.00052 0.00165 -0.00177
O16 -0.00100 -0.00208 0.00177
O17 -0.00012 -0.00011 -0.00066
O18 -0.00088 0.00108 0.00016
O19 -0.00002 -0.00029 -0.00261
O20 0.00071 0.00061 0.00223
O21 0.00004 -0.00034 0.00048
O22 -0.00042 0.00033 0.00041
O23 -0.00007 -0.00052 -0.00086
O24 0.00033 -0.00016 -0.00022
O25 -0.00095 0.00103 0.00140
O26 0.17691 -0.14354 -0.00979
O27 -0.00154 0.00145 -0.00035
O28 0.00024 0.00089 -0.00058
O29 -0.01884 -0.00024 0.01508
O30 -0.00501 0.00053 -0.00369
O31 0.00113 -0.00089 -0.00179
O32 0.00042 0.00200 0.00310
O33 -0.00257 0.00078 0.00081
O34 -0.00193 -0.00383 0.00037
O35 0.00164 0.00231 -0.00057
O36 0.00347 0.00108 -0.00117
Se1 -0.00047 -0.00736 0.00053
Se2 0.00000 -0.00443 -0.00022
Se3 0.00049 0.00025 -0.00532
Se4 -0.00067 0.00541 -0.00114
Se5 0.00050 0.00169 0.00275
Se6 0.00147 -0.00296 0.00006
Se7 0.00046 -0.00066 0.00230
Se8 -0.00336 0.00299 -0.00363
Se9 -0.00136 -0.00161 0.00265
Se10 0.00483 -0.00130 -0.00067
Se11 -0.11941 0.09228 0.00219
Se12 0.00156 -0.00131 -0.00250
Sr1 0.00027 -0.00308 -0.00091
Sr2 0.00297 0.00016 0.00511
Sr3 0.00077 -0.00659 -0.00334
Sr4 0.00062 0.00921 -0.00294
Ba1 0.00065 -0.00032 0.00040
Ba2 0.00139 -0.00144 -0.00009
Ba3 0.00138 0.00157 -0.00031
Ba4 0.00089 0.00327 -0.00134
Ba5 0.00004 0.00809 -0.00053
Ba6 -0.00052 0.00776 0.00330
Pb1 -0.00097 -0.00186 -0.00248
Pb2 -0.00074 -0.00026 0.00022

O26 moved by 0.00213 -0.01485 0.00001; energy -160025.061822
O1 -0.00259 -0.00098 -0.00067
O2 0.00192 -0.00145 -0.00165
O3 0.00109 -0.00442 0.00073
O4 0.03996 -0.02039 0.01077
O5 0.00479 -0.00159 -0.00864
O6 0.00055 -0.00148 0.00016
O7 0.00069 -0.00750 -0.00109
O8 0.00045 0.00190 0.00010
O9 -0.00034 -0.00096 -0.00019
O10 -0.00159 0.00222 -0.00343
O11 0.00112 -0.00249 -0.00004
O12 -0.00038 -0.00398 -0.00204
O13 -0.00151 0.00203 0.00080
O14 0.00259 -0.00092 -0.00141
O15 -0.00093 0.00166 0.00138
O16 -0.00035 0.00119 -0.00066
O17 0.00015 -0.00162 -0.00286
O18 -0.00106 -0.00050 0.00040
O19 -0.00045 -0.00111 0.00125
O20 -0.00041 -0.00025 -0.00065
O21 -0.00052 0.00123 0.00119
O22 -0.00065 -0.00047 -0.00057
O23 0.00047 0.00179 0.00024
O24 -0.00002 0.00072 -0.00099
O25 0.00012 -0.00112 0.00008
O26 -0.16946 0.14448 0.01055
O27 -0.00067 -0.00264 0.00157
O28 0.00049 -0.00177 -0.00051
O29 0.01874 0.00015 -0.01447
O30 0.00361 -0.00170 0.00556
O31 0.00078 0.00046 0.00089
O32 -0.00094 -0.00100 -0.00073
O33 0.00239 -0.00045 0.00302
O34 0.00137 0.00225 0.00034
O35 -0.00027 -0.00186 0.00249
O36 -0.00392 -0.00111 0.00225
Se1 -0.00047 0.00651 0.00190
Se2 0.00018 0.00352 -0.00160
Se3 -0.00088 0.00182 0.00490
Se4 -0.00231 -0.00261 -0.00082
Se5 -0.00046 -0.00119 0.00006
Se6 0.00187 -0.00115 -0.00147
Se7 -0.00205 0.00183 0.00358
Se8 0.00276 -0.00541 0.00239
Se9 -0.00010 0.00265 -0.00209
Se10 -0.00175 0.00187 -0.00406
Se11 0.11292 -0.09128 -0.00282
Se12 0.00059 0.00124 0.00056
Sr1 -0.00007 0.00297 -0.00005
Sr2 -0.00288 0.00014 -0.00452
Sr3 -0.00131 0.00746 0.00241
Sr4 -0.00045 -0.00849 0.00269
Ba1 0.00058 -0.00027 0.00060
Ba2 0.00107 0.00122 0.00049
Ba3 -0.00018 -0.00138 -0.00011
Ba4 -0.00202 -0.00413 0.00170
Ba5 -0.00098 -0.00889 -0.00134
Ba6 0.00154 -0.00673 -0.00390
Pb1 -0.00052 0.00188 0.00054
Pb2 -0.00029 0.00011 -0.00217

O26 moved by -0.00066 -0.00457 0.01427; energy -160025.062431
O1 0.00070 -0.00059 -0.00319
O2 -0.00133 0.00066 0.00040
O3 0.00082 -0.00159 -0.00028
O4 0.02801 -0.01226 -0.00431
O5 -0.00328 0.00466 0.00302
O6 0.00039 -0.00036 -0.00002
O7 0.00038 -0.00220 -0.00128
O8 -0.00085 -0.00010 -0.00273
O9 -0.00023 -0.00007 0.00010
O10 0.00103 0.00377 -0.00075
O11 0.00121 -0.00253 -0.00047
O12 -0.00007 -0.00102 -0.00102
O13 0.00296 -0.00003 -0.00084
O14 -0.00015 0.00104 0.00120
O15 -0.00046 -0.00117 0.00320
O16 -0.00101 -0.00048 0.00225
O17 0.00015 -0.00009 -0.00029
O18 -0.00089 0.00011 0.00138
O19 -0.00214 -0.00196 0.00435
O20 0.00187 0.00247 0.00588
O21 -0.00090 0.00014 0.00494
O22 -0.00121 0.00133 0.00152
O23 0.00021 0.00021 0.00114
O24 0.00152 -0.00244 0.00327
O25 -0.00125 0.00045 0.00126
O26 0.00715 0.02781 -0.08136
O27 -0.00064 -0.00219 0.00149
O28 0.00047 -0.00008 -0.00054
O29 -0.03190 0.01288 -0.00067
O30 0.00371 -0.00487 0.00312
O31 0.00121 -0.00056 0.00077
O32 -0.00051 0.00228 0.00157
O33 0.00061 -0.00042 0.00053
O34 0.00110 0.00077 -0.00163
O35 0.00101 -0.00009 0.00134
O36 -0.00290 -0.00212 0.00043
Se1 -0.00129 0.00265 0.00175
Se2 -0.00009 0.00040 -0.00091
Se3 0.00088 -0.00030 -0.00308
Se4 -0.00183 0.00006 0.00310
Se5 0.00040 0.00199 -0.00325
Se6 0.00216 -0.00031 -0.00539
Se7 -0.00045 -0.00049 0.00217
Se8 -0.00675 -0.00422 0.00029
Se9 -0.00116 0.00217 -0.00131
Se10 -0.00170 0.00277 -0.00158
Se11 0.00437 -0.02109 0.05359
Se12 0.00170 -0.00155 -0.00204
Sr1 0.00003 0.00064 0.00094
Sr2 -0.00150 0.00101 -0.00217
Sr3 -0.00012 -0.00089 0.00230
Sr4 -0.00156 -0.00360 0.00874
Ba1 -0.00003 -0.00027 -0.00146
Ba2 0.00126 -0.00002 -0.00101
Ba3 0.00076 -0.00074 0.00184
Ba4 0.00106 0.00078 -0.00220
Ba5 -0.00092 -0.00188 0.00462
Ba6 0.00031 0.00126 0.00844
Pb1 -0.00061 -0.00112 -0.00251
Pb2 0.00031 0.00140 -0.00466

O26 moved by 0.00066 0.00457 -0.01427; energy -160025.062421
O1 0.00208 -0.00091 0.00339
O2 0.00155 -0.00089 -0.00125
O3 -0.00049 0.00113 0.00057
O4 -0.02785 0.01110 0.00380
O5 0.00330 -0.00503 -0.00321
O6 -0.00028 0.00028 0.00055
O7 0.00002 0.00141 0.00126
O8 0.00079 0.00041 0.00263
O9 -0.00026 0.00077 0.00001
O10 -0.00110 -0.00133 0.00144
O11 -0.00053 0.00244 -0.00001
O12 -0.00057 0.00126 -0.00036
O13 -0.00207 -0.00074 0.00107
O14 0.00154 -0.00084 -0.00110
O15 -0.00101 0.00450 -0.00359
O16 -0.00034 -0.00044 -0.00114
O17 -0.00011 -0.00164 -0.00322
O18 -0.00107 0.00049 -0.00081
O19 0.00172 0.00058 -0.00577
O20 -0.00162 -0.00219 -0.00439
O21 0.00040 0.00074 -0.00324
O22 0.00012 -0.00144 -0.00166
O23 0.00022 0.00104 -0.00176
O24 -0.00117 0.00297 -0.00444
O25 0.00041 -0.00054 0.00022
O26 -0.00952 -0.02826 0.08208
O27 -0.00157 0.00102 -0.00029
O28 0.00027 -0.00078 -0.00057
O29 0.03169 -0.01241 0.00117
O30 -0.00510 0.00366 -0.00134
O31 0.00069 0.00012 -0.00170
O32 -0.00003 -0.00125 0.00077
O33 -0.00083 0.00074 0.00325
O34 -0.00165 -0.00235 0.00232
O35 0.00039 0.00056 0.00054
O36 0.00247 0.00208 0.00062
Se1 0.00042 -0.00352 0.00062
Se2 0.00024 -0.00132 -0.00094
Se3 -0.00129 0.00239 0.00262
Se4 -0.00120 0.00272 -0.00507
Se5 -0.00037 -0.00144 0.00608
Se6 0.00119 -0.00383 0.00396
Se7 -0.00115 0.00165 0.00371
Se8 0.00627 0.00191 -0.00169
Se9 -0.00034 -0.00114 0.00191
Se10 0.00479 -0.00220 -0.00310
Se11 -0.00249 0.02097 -0.05480
Se12 0.00045 0.00144 0.00010
Sr1 0.00018 -0.00078 -0.00188
Sr2 0.00155 -0.00073 0.00269
Sr3 -0.00043 0.00176 -0.00318
Sr4 0.00225 0.00488 -0.00959
Ba1 0.00128 -0.00032 0.00248
Ba2 0.00121 -0.00021 0.00137
Ba3 0.00044 0.00095 -0.00228
Ba4 -0.00217 -0.00163 0.00256
Ba5 -0.00011 0.00249 -0.00645
Ba6 0.00102 0.00014 -0.00826
Pb1 -0.00089 0.00115 0.00053
Pb2 -0.00135 -0.00155 0.00276

O27 moved by 0.01500 0.00000 0.00000; energy -160025.062589
O1 0.00031 -0.00080 0.00009
O2 -0.00204 -0.00036 -0.00014
O3 0.00057 -0.00006 -0.00009
O4 0.00064 -0.00058 -0.00034
O5 -0.00048 0.00005 -0.00114
O6 0.00058 -0.00025 -0.00038
O7 0.00005 0.00009 0.00180
O8 -0.00014 0.00017 -0.00091
O9 0.00011 0.00039 -0.00062
O10 0.00050 0.00139 -0.00047
O11 -0.00055 -0.00005 -0.00075
O12 -0.00048 -0.00012 -0.00064
O13 0.00277 -0.00003 0.00151
O14 0.00225 -0.00045 0.00064
O15 -0.00035 0.00132 -0.00105
O16 -0.00149 0.00085 -0.00187
O17 0.00038 -0.00201 -0.00098
O18 0.00003 0.00022 0.00043
O19 -0.00086 -0.00072 -0.00046
O20 0.00430 0.00184 -0.00351
O21 0.00060 -0.00177 0.00037
O22 -0.00042 0.00159 -0.00098
O23 -0.00112 0.00211 0.00068
O24 -0.00099 0.00043 -0.00028
O25 0.00040 0.00350 -0.00163
O26 0.00107 -0.00024 0.00072
O27 -0.06366 -0.02518 0.00548
O28 0.00237 -0.00575 0.00025
O29 0.00084 0.00036 0.00027
O30 -0.01353 -0.03823 0.01261
O31 0.00737 0.00033 0.00082
O32 -0.00111 0.00263 0.00166
O33 -0.01159 -0.00312 -0.00340
O34 -0.00040 0.00235 -0.00128
O35 0.00564 -0.00048 0.00233
O36 0.00136 0.00091 0.00021
Se1 0.00040 -0.00047 0.00067
Se2 -0.00063 -0.00022 -0.00020
Se3 0.00102 -0.00094 0.00151
Se4 -0.00092 0.00051 0.00024
Se5 0.00329 0.00022 0.00054
Se6 0.00094 -0.00139 0.00042
Se7 -0.00074 0.00358 0.00085
Se8 -0.00207 0.00015 0.00153
Se9 -0.00525 0.00003 0.00016
Se10 0.07239 0.06248 -0.02421
Se11 -0.00140 0.00023 -0.00050
Se12 0.00383 -0.00345 0.00059
Sr1 0.00568 0.00131 -0.00029
Sr2 -0.00059 -0.00025 0.00028
Sr3 -0.00281 -0.00080 -0.00144
Sr4 0.00058 0.00050 0.00052
Ba1 0.01041 -0.00227 0.00893
Ba2 0.00206 0.00003 0.00052
Ba3 -0.00005 -0.00029 0.00139
Ba4 -0.00329 -0.00184 -0.00109
Ba5 -0.00097 0.00082 -0.00324
Ba6 0.00174 0.00143 -0.00060
Pb1 -0.00249 -0.00073 -0.00053
Pb2 -0.01404 0.00109 0.00498

O27 moved by -0.01500 0.00000 0.00000; energy -160025.062618
O1 0.00248 -0.00070 0.00010
O2 0.00223 0.00013 -0.00068
O3 -0.00026 -0.00036 0.00037
O4 -0.00006 -0.00078 -0.00044
O5 0.00046 -0.00037 0.00103
O6 -0.00051 0.00018 0.00091
O7 0.00039 -0.00086 -0.00182
O8 0.00000 0.00015 0.00081
O9 -0.00061 0.00031 0.00074
O10 -0.00055 0.00105 0.00117
O11 0.00127 -0.00006 0.00027
O12 -0.00014 0.00040 -0.00074
O13 -0.00184 -0.00074 -0.00130
O14 -0.00088 0.00065 -0.00053
O15 -0.00110 0.00202 0.00068
O16 0.00015 -0.00177 0.00301
O17 -0.00034 0.00027 -0.00253
O18 -0.00198 0.00037 0.00014
O19 0.00039 -0.00069 -0.00091
O20 -0.00404 -0.00155 0.00516
O21 -0.00108 0.00269 0.00131
O22 -0.00067 -0.00178 0.00084
O23 0.00151 -0.00083 -0.00132
O24 0.00130 0.00010 -0.00092
O25 -0.00126 -0.00364 0.00313
O26 -0.00036 0.00043 -0.00011
O27 0.06225 0.02579 -0.00593
O28 -0.00163 0.00484 -0.00136
O29 -0.00060 -0.00025 0.00030
O30 0.01197 0.03757 -0.01101
O31 -0.00545 -0.00074 -0.00182
O32 0.00061 -0.00162 0.00067
O33 0.01132 0.00339 0.00758
O34 -0.00021 -0.00401 0.00201
O35 -0.00422 0.00097 -0.00045
O36 -0.00174 -0.00087 0.00082
Se1 -0.00132 -0.00046 0.00171
Se2 0.00080 -0.00073 -0.00163
Se3 -0.00140 0.00301 -0.00201
Se4 -0.00204 0.00230 -0.00225
Se5 -0.00324 0.00030 0.00229
Se6 0.00241 -0.00275 -0.00185
Se7 -0.00084 -0.00241 0.00503
Se8 0.00147 -0.00248 -0.00290
Se9 0.00377 0.00092 0.00052
Se10 -0.07032 -0.06387 0.02041
Se11 0.00044 0.00036 -0.00062
Se12 -0.00163 0.00340 -0.00248
Sr1 -0.00546 -0.00157 -0.00068
Sr2 0.00070 0.00051 0.00031
Sr3 0.00229 0.00161 0.00055
Sr4 -0.00061 0.00018 -0.00057
Ba1 -0.00887 0.00157 -0.00741
Ba2 0.00041 -0.00025 -0.00016
Ba3 0.00137 0.00060 -0.00187
Ba4 0.00225 0.00104 0.00143
Ba5 -0.00018 -0.00029 0.00141
Ba6 -0.00078 -0.00022 0.00006
Pb1 0.00099 0.00076 -0.00147
Pb2 0.01302 -0.00125 -0.00695

O27 moved by -0.00213 0.01485 -0.00001; energy -160025.060413
O1 -0.00136 0.00280 0.00023
O2 0.00122 -0.00035 -0.00356
O3 -0.00003 -0.00017 0.00067
O4 0.00029 0.00079 -0.00067
O5 -0.00044 -0.00049 -0.00431
O6 0.00064 -0.00200 0.00018
O7 0.00094 -0.00215 0.00202
O8 -0.00014 0.00086 -0.00134
O9 0.00015 0.00061 -0.00141
O10 -0.00016 0.00168 -0.00133
O11 0.00124 0.00051 0.00110
O12 -0.00057 -0.00076 -0.00183
O13 -0.00034 -0.00094 -0.00282
O14 -0.00179 0.00338 -0.00042
O15 -0.00063 0.00210 0.00006
O16 0.00120 -0.00152 -0.00160
O17 -0.00108 0.00086 -0.00314
O18 -0.00126 0.00185 0.00087
O19 0.00005 0.00041 0.00094
O20 -0.00293 -0.00122 0.00108
O21 -0.00044 0.00111 0.00335
O22 0.00358 0.01032 -0.00218
O23 0.00130 -0.00094 0.00125
O24 0.00031 0.00241 0.00117
O25 0.00619 -0.00066 -0.00079
O26 -0.00166 0.00192 -0.00097
O27 -0.01902 -0.36512 0.17098
O28 -0.00524 0.00768 -0.00138
O29 0.00012 0.00184 0.00076
O30 -0.03091 0.02321 -0.00918
O31 0.00081 -0.00249 0.00162
O32 0.00264 0.01051 0.00163
O33 -0.00272 -0.02066 -0.02222
O34 0.00123 0.00792 -0.00341
O35 0.00038 -0.00234 0.00161
O36 -0.00014 -0.00339 0.00115
Se1 -0.00080 0.00003 0.00054
Se2 -0.00005 0.00083 -0.00041
Se3 -0.00161 0.00202 0.00469
Se4 0.00078 -0.00383 0.00165
Se5 -0.00125 0.00016 -0.00196
Se6 0.00178 -0.00426 -0.00222
Se7 0.00102 -0.00692 0.00613
Se8 0.00009 -0.00223 0.00082
Se9 -0.00042 0.00671 -0.00227
Se10 0.05280 0.34021 -0.12840
Se11 0.00118 -0.00164 -0.00043
Se12 -0.00773 -0.00770 0.00097
Sr1 0.00240 -0.00015 -0.01441
Sr2 -0.00068 -0.00014 0.00032
Sr3 -0.00262 -0.00075 -0.00382
Sr4 0.00043 -0.00018 0.00062
Ba1 0.00349 0.00546 0.00407
Ba2 0.00216 -0.00204 0.00220
Ba3 -0.00256 -0.00184 0.00575
Ba4 -0.00437 -0.00426 -0.00282
Ba5 0.00516 0.00362 0.00586
Ba6 0.00332 -0.01132 -0.00272
Pb1 -0.00169 -0.00154 0.00238
Pb2 -0.00228 0.01220 -0.00467

O27 moved by 0.00213 -0.01485 0.00001; energy -160025.060544
O1 0.00414 -0.00430 -0.00004
O2 -0.00102 0.00016 0.00269
O3 0.00036 -0.00024 -0.00040
O4 0.00028 -0.00214 -0.00013
O5 0.00041 0.00017 0.00412
O6 -0.00053 0.00192 0.00034
O7 -0.00054 0.00138 -0.00203
O8 0.00000 -0.00054 0.00118
O9 -0.00064 0.00009 0.00150
O10 0.00012 0.00081 0.00197
O11 -0.00054 -0.00062 -0.00161
O12 -0.00006 0.00103 0.00043
O13 0.00128 0.00014 0.00297
O14 0.00315 -0.00318 0.00055
O15 -0.00082 0.00119 -0.00045
O16 -0.00251 0.00067 0.00263
O17 0.00112 -0.00255 -0.00033
O18 -0.00068 -0.00126 -0.00029
O19 -0.00052 -0.00183 -0.00234
O20 0.00320 0.00157 0.00042
O21 -0.00004 -0.00027 -0.00164
O22 -0.00473 -0.01063 0.00208
O23 -0.00089 0.00214 -0.00190
O24 0.00001 -0.00191 -0.00233
O25 -0.00712 0.00061 0.00230
O26 0.00233 -0.00172 0.00154
O27 0.01372 0.33947 -0.15453
O28 0.00607 -0.00859 0.00029
O29 0.00010 -0.00173 -0.00021
O30 0.02885 -0.02346 0.01053
O31 0.00109 0.00203 -0.00247
O32 -0.00323 -0.00967 0.00074
O33 0.00242 0.02038 0.02587
O34 -0.00180 -0.00945 0.00409
O35 0.00101 0.00281 0.00030
O36 -0.00024 0.00329 -0.00008
Se1 -0.00010 -0.00095 0.00186
Se2 0.00020 -0.00179 -0.00142
Se3 0.00123 -0.00002 -0.00510
Se4 -0.00375 0.00661 -0.00361
Se5 0.00126 0.00047 0.00479
Se6 0.00156 0.00016 0.00078
Se7 -0.00260 0.00809 -0.00030
Se8 -0.00069 -0.00009 -0.00206
Se9 -0.00105 -0.00562 0.00277
Se10 -0.04585 -0.31498 0.10926
Se11 -0.00212 0.00221 -0.00066
Se12 0.01000 0.00768 -0.00296
Sr1 -0.00211 -0.00025 0.01325
Sr2 0.00078 0.00042 0.00031
Sr3 0.00210 0.00150 0.00291
Sr4 -0.00045 0.00087 -0.00062
Ba1 -0.00220 -0.00610 -0.00298
Ba2 0.00030 0.00182 -0.00183
Ba3 0.00380 0.00211 -0.00611
Ba4 0.00326 0.00349 0.00308
Ba5 -0.00620 -0.00302 -0.00765
Ba6 -0.00233 0.01243 0.00214
Pb1 0.00020 0.00154 -0.00438
Pb2 0.00104 -0.01235 0.00279

O27 moved by -0.00066 -0.00457 0.01427; energy -160025.061056
O1 0.00199 -0.00059 0.00004
O2 -0.00068 -0.00123 0.00366
O3 -0.00030 0.00009 0.00026
O4 0.00040 -0.00121 0.00012
O5 0.00081 -0.00045 0.00700
O6 -0.00243 0.00123 0.00209
O7 0.00154 0.00207 0.00211
O8 -0.00010 -0.00030 0.00167
O9 -0.00073 0.00068 0.00279
O10 -0.00024 -0.00078 0.00350
O11 0.00025 0.00041 0.00109
O12 -0.00015 -0.00053 0.00167
O13 0.00112 0.00050 0.00484
O14 0.00184 -0.00122 -0.00040
O15 -0.00090 0.00213 0.00033
O16 -0.00467 -0.00289 0.00742
O17 0.00108 -0.00389 -0.00258
O18 -0.00107 -0.00037 0.00026
O19 -0.00022 -0.00012 0.00038
O20 0.00342 0.00021 0.00446
O21 -0.00026 0.00143 -0.00083
O22 -0.00379 -0.00809 0.00058
O23 -0.00089 0.00420 -0.00101
O24 0.00047 0.00119 -0.00261
O25 -0.00429 -0.00130 0.00075
O26 0.00153 -0.00127 0.00130
O27 0.01358 0.25831 -0.19849
O28 0.00221 -0.00263 -0.00338
O29 0.00021 -0.00079 -0.00029
O30 0.02128 -0.01407 -0.00247
O31 -0.00055 0.00080 -0.00692
O32 -0.00107 -0.00278 -0.00398
O33 -0.00857 -0.02869 0.04504
O34 -0.00150 -0.00559 0.00164
O35 0.00062 0.00093 -0.00175
O36 -0.00061 0.00139 -0.00117
Se1 -0.00017 -0.00058 -0.00129
Se2 0.00180 -0.00180 -0.00288
Se3 0.00098 0.00419 -0.00846
Se4 -0.00155 0.00369 -0.00295
Se5 0.00095 -0.00388 0.00275
Se6 0.00210 -0.00154 -0.00049
Se7 -0.00225 0.00347 0.00435
Se8 -0.00073 -0.00004 -0.00554
Se9 0.00012 -0.00056 0.00760
Se10 -0.03606 -0.20344 0.13478
Se11 -0.00146 0.00150 -0.00074
Se12 0.00627 0.00601 0.00444
Sr1 0.00040 -0.00793 0.00513
Sr2 0.00007 -0.00077 -0.00142
Sr3 0.00039 0.00015 0.00262
Sr4 -0.00016 -0.00031 -0.00229
Ba1 0.00426 -0.00408 0.01001
Ba2 0.00081 0.00113 -0.00286
Ba3 0.00519 0.00427 -0.00788
Ba4 0.00149 0.00101 0.00318
Ba5 -0.00830 0.00037 -0.00750
Ba6 -0.00121 0.00735 0.00244
Pb1 -0.00023 0.00222 -0.00404
Pb2 0.00801 -0.00719 0.00394

O27 moved by 0.00066 0.00457 -0.01427; energy -160025.060972
O1 0.00079 -0.00090 0.00016
O2 0.00087 0.00100 -0.00451
O3 0.00062 -0.00052 0.00003
O4 0.00018 -0.00015 -0.00090
O5 -0.00084 0.00014 -0.00713
O6 0.00254 -0.00133 -0.00155
O7 -0.00112 -0.00284 -0.00210
O8 -0.00004 0.00064 -0.00176
O9 0.00024 0.00002 -0.00268
O10 0.00021 0.00323 -0.00283
O11 0.00045 -0.00051 -0.00157
O12 -0.00048 0.00078 -0.00305
O13 -0.00015 -0.00126 -0.00464
O14 -0.00049 0.00143 0.00050
O15 -0.00055 0.00119 -0.00073
O16 0.00325 0.00198 -0.00619
O17 -0.00104 0.00214 -0.00095
O18 -0.00087 0.00095 0.00030
O19 -0.00024 -0.00128 -0.00175
O20 -0.00306 0.00013 -0.00292
O21 -0.00022 -0.00056 0.00251
O22 0.00266 0.00781 -0.00071
O23 0.00129 -0.00291 0.00038
O24 -0.00015 -0.00064 0.00140
O25 0.00340 0.00120 0.00072
O26 -0.00083 0.00146 -0.00070
O27 -0.01841 -0.27716 0.20655
O28 -0.00149 0.00182 0.00223
O29 0.00002 0.00091 0.00087
O30 -0.02277 0.01302 0.00440
O31 0.00239 -0.00123 0.00596
O32 0.00056 0.00385 0.00628
O33 0.00873 0.03034 -0.04294
O34 0.00090 0.00396 -0.00089
O35 0.00077 -0.00046 0.00363
O36 0.00022 -0.00146 0.00225
Se1 -0.00073 -0.00033 0.00365
Se2 -0.00165 0.00087 0.00103
Se3 -0.00136 -0.00208 0.00797
Se4 -0.00141 -0.00090 0.00093
Se5 -0.00090 0.00437 0.00008
Se6 0.00124 -0.00258 -0.00092
Se7 0.00066 -0.00233 0.00158
Se8 0.00011 -0.00227 0.00424
Se9 -0.00155 0.00163 -0.00703
Se10 0.04077 0.22052 -0.14548
Se11 0.00050 -0.00092 -0.00039
Se12 -0.00404 -0.00602 -0.00630
Sr1 -0.00011 0.00759 -0.00633
Sr2 0.00002 0.00102 0.00202
Sr3 -0.00093 0.00060 -0.00352
Sr4 0.00014 0.00096 0.00223
Ba1 -0.00241 0.00336 -0.00826
Ba2 0.00165 -0.00133 0.00323
Ba3 -0.00398 -0.00403 0.00745
Ba4 -0.00256 -0.00178 -0.00284
Ba5 0.00728 0.00020 0.00562
Ba6 0.00218 -0.00616 -0.00298
Pb1 -0.00126 -0.00218 0.00206
Pb2 -0.00903 0.00697 -0.00572

O28 moved by 0.01500 0.00000 0.00000; energy -160025.062613
O1 -0.00030 0.00154 0.00196
O2 0.00038 -0.00022 -0.00094
O3 -0.00005 0.00095 -0.00313
O4 0.00061 -0.00093 -0.00094
O5 0.00014 -0.00019 -0.00037
O6 -0.00173 -0.00012 0.00048
O7 0.00258 -0.00012 -0.00046
O8 -0.00103 -0.00001 -0.00001
O9 -0.00064 0.00046 -0.00107
O10 -0.00015 0.00140 0.00035
O11 0.00167 0.00019 0.00111
O12 0.00014 -0.00022 -0.00046
O13 -0.00040 -0.00039 -0.00047
O14 -0.00702 -0.04102 0.01606
O15 -0.00039 0.00162 -0.00005
O16 -0.00011 -0.00050 0.00059
O17 -0.01010 -0.00586 -0.00303
O18 0.00006 -0.00023 0.00095
O19 -0.00031 -0.00074 -0.00150
O20 0.00004 0.00070 0.00186
O21 0.00043 0.00065 0.00076
O22 0.00067 0.00121 -0.00088
O23 -0.00082 0.00039 -0.00022
O24 0.00014 0.00332 -0.00238
O25 0.00518 -0.00121 0.00174
O26 0.00125 0.00010 0.00044
O27 0.00088 -0.00598 0.00091
O28 -0.06218 -0.00961 -0.00473
O29 0.00111 -0.00083 -0.00028
O30 0.00067 -0.00114 0.00127
O31 0.00053 0.00128 0.00050
O32 0.00574 0.00153 -0.00031
O33 -0.00021 -0.00084 0.00263
O34 -0.00171 -0.00071 0.00082
O35 0.00224 0.00573 -0.00129
O36 -0.00028 0.00153 -0.00034
Se1 -0.00171 0.00010 0.00112
Se2 0.00119 -0.00260 0.00084
Se3 -0.00066 0.00135 0.00027
Se4 0.00307 0.00133 -0.00202
Se5 0.00063 -0.00048 0.00247
Se6 0.00056 -0.00198 -0.00069
Se7 0.06526 0.04908 -0.01153
Se8 0.00043 -0.00145 -0.00101
Se9 0.00296 -0.00380 0.00184
Se10 0.00178 0.00331 -0.00425
Se11 -0.00107 0.00071 0.00017
Se12 -0.00412 -0.00020 0.00259
Sr1 0.00761 0.00037 0.00142
Sr2 0.00040 0.00046 0.00076
Sr3 -0.01252 0.00326 0.00482
Sr4 -0.00046 -0.00008 -0.00025
Ba1 0.00556 0.00043 0.00049
Ba2 0.00127 -0.00015 0.00126
Ba3 0.00144 0.00013 0.00003
Ba4 0.00061 0.00104 -0.00001
Ba5 -0.00201 -0.00005 -0.00048
Ba6 -0.00179 -0.00121 -0.00111
Pb1 -0.00161 -0.00027 -0.00390
Pb2 -0.00380 -0.00104 -0.00238

O28 moved by -0.01500 0.00000 0.00000; energy -160025.062604
O1 0.00310 -0.00306 -0.00176
O2 -0.00017 -0.00001 0.00008
O3 0.00036 -0.00137 0.00337
O4 -0.00003 -0.00044 0.00014
O5 -0.00016 -0.00014 0.00020
O6 0.00185 0.00004 0.00001
O7 -0.00217 -0.00066 0.00039
O8 0.00089 0.00033 -0.00011
O9 0.00014 0.00024 0.00111
O10 0.00011 0.00106 0.00030
O11 -0.00096 -0.00030 -0.00163
O12 -0.00077 0.00052 -0.00097
O13 0.00134 -0.00040 0.00063
O14 0.00858 0.04060 -0.01570
O15 -0.00106 0.00171 -0.00036
O16 -0.00123 -0.00040 0.00053
O17 0.01007 0.00415 -0.00083
O18 -0.00202 0.00084 -0.00039
O19 -0.00015 -0.00065 0.00011
O20 0.00023 -0.00038 -0.00029
O21 -0.00091 0.00023 0.00094
O22 -0.00173 -0.00140 0.00076
O23 0.00121 0.00087 -0.00040
O24 0.00019 -0.00270 0.00116
O25 -0.00604 0.00112 -0.00022
O26 -0.00055 0.00010 0.00016
O27 -0.00311 0.00488 0.00030
O28 0.06248 0.00672 0.00551
O29 -0.00088 0.00093 0.00086
O30 -0.00214 0.00000 0.00050
O31 0.00138 -0.00171 -0.00139
O32 -0.00638 -0.00055 0.00272
O33 -0.00002 0.00118 0.00117
O34 0.00112 -0.00088 -0.00010
O35 -0.00080 -0.00519 0.00316
O36 -0.00008 -0.00150 0.00139
Se1 0.00080 -0.00103 0.00132
Se2 -0.00104 0.00165 -0.00261
Se3 0.00026 0.00073 -0.00072
Se4 -0.00603 0.00146 0.00002
Se5 -0.00058 0.00096 0.00037
Se6 0.00279 -0.00216 -0.00073
Se7 -0.06615 -0.04551 0.01619
Se8 -0.00103 -0.00087 -0.00028
Se9 -0.00449 0.00480 -0.00129
Se10 0.00135 -0.00278 -0.00045
Se11 0.00012 -0.00013 -0.00129
Se12 0.00629 0.00018 -0.00465
Sr1 -0.00772 -0.00042 -0.00281
Sr2 -0.00029 -0.00020 -0.00014
Sr3 0.01206 -0.00246 -0.00572
Sr4 0.00043 0.00076 0.00022
Ba1 -0.00432 -0.00096 0.00051
Ba2 0.00115 -0.00011 -0.00082
Ba3 -0.00018 0.00013 -0.00042
Ba4 -0.00168 -0.00189 0.00030
Ba5 0.00095 0.00060 -0.00131
Ba6 0.00272 0.00236 0.00052
Pb1 0.00021 0.00029 0.00197
Pb2 0.00275 0.00085 0.00043

O28 moved by -0.00213 0.01485 -0.00001; energy -160025.060602
O1 0.00276 -0.00179 0.00212
O2 0.00010 -0.00232 -0.00009
O3 0.00141 -0.00125 -0.00269
O4 0.00033 -0.00058 0.00005
O5 0.00000 0.00005 -0.00057
O6 0.00134 -0.00036 -0.00287
O7 -0.00164 -0.00146 -0.00221
O8 0.00032 0.00142 0.00189
O9 -0.00024 0.00027 -0.00494
O10 -0.00008 -0.00004 -0.00084
O11 0.00002 -0.00053 -0.00289
O12 -0.00104 0.00140 -0.00364
O13 0.00177 0.00032 0.00169
O14 -0.02850 0.01933 -0.01209
O15 -0.00084 0.00314 -0.00067
O16 -0.00132 -0.00081 0.00199
O17 -0.00516 -0.02308 -0.02566
O18 -0.00320 0.00242 -0.00113
O19 -0.00024 -0.00009 -0.00217
O20 0.00070 -0.00167 0.00276
O21 -0.00034 0.00220 0.00133
O22 -0.00045 -0.00354 0.00062
O23 -0.00256 0.00403 -0.00040
O24 0.00187 0.00984 -0.00503
O25 -0.00122 -0.00308 0.00131
O26 0.00007 0.00141 0.00105
O27 -0.00668 0.00760 0.00036
O28 0.00170 -0.32871 0.15809
O29 -0.00048 0.00143 0.00331
O30 -0.00332 0.00297 0.00068
O31 0.00363 0.00724 0.00164
O32 -0.00119 -0.00223 0.00327
O33 -0.00105 0.00206 0.00058
O34 -0.00010 0.00166 0.00219
O35 0.00658 0.00195 0.00042
O36 0.00434 0.01022 -0.00198
Se1 -0.00047 -0.00156 0.00428
Se2 -0.00168 0.00037 0.00506
Se3 0.00039 0.00281 -0.00065
Se4 -0.00267 0.00155 -0.00411
Se5 0.00248 -0.00506 0.00420
Se6 0.00367 -0.00417 -0.00056
Se7 0.02999 0.31044 -0.11609
Se8 -0.00084 -0.00050 -0.00169
Se9 -0.00858 -0.00781 0.00123
Se10 0.00341 -0.00755 0.00035
Se11 -0.00037 -0.00163 -0.00276
Se12 0.00221 0.00629 -0.00397
Sr1 0.00367 0.00585 0.00449
Sr2 0.00049 -0.00035 0.00098
Sr3 -0.00057 0.00940 -0.00363
Sr4 -0.00078 -0.00004 -0.00026
Ba1 0.00206 0.00029 -0.01054
Ba2 -0.00167 -0.00123 0.00562
Ba3 0.00151 -0.00208 0.00173
Ba4 0.00209 -0.01185 -0.00186
Ba5 -0.00153 -0.00073 0.00203
Ba6 -0.00341 -0.00310 -0.00309
Pb1 0.00667 0.00173 0.00932
Pb2 -0.00335 -0.00045 -0.00554

O28 moved by 0.00213 -0.01485 0.00001; energy -160025.060504
O1 0.00001 0.00037 -0.00186
O2 0.00008 0.00209 -0.00076
O3 -0.00112 0.00077 0.00305
O4 0.00024 -0.00075 -0.00083
O5 -0.00003 -0.00037 0.00041
O6 -0.00123 0.00025 0.00340
O7 0.00206 0.00066 0.00221
O8 -0.00046 -0.00107 -0.00197
O9 -0.00025 0.00042 0.00508
O10 0.00004 0.00251 0.00151
O11 0.00070 0.00042 0.00241
O12 0.00042 -0.00114 0.00226
O13 -0.00082 -0.00110 -0.00150
O14 0.03048 -0.01983 0.01263
O15 -0.00060 0.00017 0.00028
O16 -0.00004 -0.00010 -0.00086
O17 0.00525 0.02193 0.02234
O18 0.00127 -0.00184 0.00172
O19 -0.00023 -0.00131 0.00084
O20 -0.00041 0.00200 -0.00121
O21 -0.00013 -0.00132 0.00036
O22 -0.00062 0.00347 -0.00078
O23 0.00297 -0.00278 -0.00021
O24 -0.00159 -0.00936 0.00387
O25 0.00039 0.00299 0.00015
O26 0.00062 -0.00120 -0.00046
O27 0.00437 -0.00870 0.00083
O28 0.00025 0.35073 -0.17531
O29 0.00071 -0.00128 -0.00276
O30 0.00185 -0.00411 0.00109
O31 -0.00166 -0.00755 -0.00257
O32 0.00075 0.00328 -0.00096
O33 0.00082 -0.00175 0.00320
O34 -0.00050 -0.00321 -0.00151
O35 -0.00511 -0.00151 0.00146
O36 -0.00464 -0.01010 0.00298
Se1 -0.00044 0.00065 -0.00191
Se2 0.00183 -0.00124 -0.00693
Se3 -0.00077 -0.00073 0.00019
Se4 -0.00024 0.00108 0.00207
Se5 -0.00243 0.00558 -0.00141
Se6 -0.00034 0.00005 -0.00087
Se7 -0.03348 -0.33239 0.13738
Se8 0.00023 -0.00183 0.00039
Se9 0.00699 0.00877 -0.00056
Se10 -0.00029 0.00808 -0.00501
Se11 -0.00057 0.00218 0.00166
Se12 -0.00009 -0.00644 0.00212
Sr1 -0.00360 -0.00588 -0.00561
Sr2 -0.00038 0.00061 -0.00041
Sr3 0.00022 -0.00865 0.00266
Sr4 0.00074 0.00071 0.00020
Ba1 -0.00087 -0.00070 0.01172
Ba2 0.00415 0.00100 -0.00527
Ba3 -0.00025 0.00234 -0.00213
Ba4 -0.00319 0.01109 0.00219
Ba5 0.00046 0.00130 -0.00383
Ba6 0.00440 0.00421 0.00259
Pb1 -0.00819 -0.00175 -0.01135
Pb2 0.00229 0.00034 0.00362

O28 moved by -0.00066 -0.00457 0.01427; energy -160025.060961
O1 0.00092 0.00477 0.00092
O2 -0.00167 0.00120 0.00114
O3 -0.00331 -0.00296 0.00888
O4 0.00000 -0.00010 -0.00017
O5 -0.00002 0.00051 0.00195
O6 -0.00058 -0.00104 0.00414
O7 0.00281 -0.00003 0.00348
O8 -0.00001 0.00120 0.00168
O9 0.00013 -0.00032 0.00847
O10 -0.00009 0.00112 0.00232
O11 0.00102 0.00011 0.00381
O12 0.00012 -0.00240 0.00319
O13 0.00040 -0.00006 0.00123
O14 0.02373 -0.01163 -0.00235
O15 -0.00056 0.00081 0.00057
O16 -0.00166 0.00005 0.00024
O17 -0.00175 -0.02235 0.03715
O18 0.00050 -0.00173 0.00127
O19 -0.00029 -0.00116 0.00133
O20 0.00131 0.00218 0.00151
O21 -0.00012 -0.00050 0.00022
O22 -0.00062 0.00139 -0.00170
O23 0.00098 0.00093 -0.00025
O24 -0.00122 -0.00521 0.00113
O25 -0.00011 0.00144 -0.00112
O26 0.00040 -0.00033 0.00006
O27 0.00119 -0.00333 -0.00232
O28 0.00132 0.27371 -0.21069
O29 0.00024 -0.00013 -0.00218
O30 0.00076 -0.00209 0.00028
O31 -0.00029 -0.00319 -0.00625
O32 0.00095 0.00160 -0.00415
O33 0.00084 -0.00251 0.00129
O34 0.00027 0.00071 -0.00232
O35 -0.00371 -0.00325 0.00004
O36 -0.00396 -0.00813 0.00170
Se1 -0.00053 0.00157 -0.00366
Se2 0.00137 0.00330 -0.01068
Se3 0.00086 -0.00050 -0.00169
Se4 0.00017 -0.00504 0.00025
Se5 -0.00012 0.00269 -0.00077
Se6 0.00023 -0.00033 -0.00100
Se7 -0.02692 -0.23203 0.16061
Se8 -0.00005 -0.00136 -0.00205
Se9 0.00479 0.00837 0.00555
Se10 -0.00024 0.00351 -0.00115
Se11 0.00005 0.00074 0.00065
Se12 0.00113 -0.00146 0.00553
Sr1 -0.00286 -0.00086 0.00180
Sr2 0.00015 -0.00033 -0.00231
Sr3 0.00799 -0.00608 0.00355
Sr4 -0.00039 -0.00037 -0.00204
Ba1 0.00023 -0.00596 0.00759
Ba2 0.00526 0.00313 -0.00674
Ba3 0.00010 0.00122 -0.00333
Ba4 -0.00205 0.00647 0.00285
Ba5 0.00035 0.00161 -0.00351
Ba6 0.00227 0.00198 0.00309
Pb1 -0.01050 0.00148 -0.01059
Pb2 0.00078 -0.00103 0.00354

O28 moved by 0.00066 0.00457 -0.01427; energy -160025.061042
O1 0.00184 -0.00629 -0.00071
O2 0.00186 -0.00140 -0.00201
O3 0.00368 0.00253 -0.00871
O4 0.00058 -0.00127 -0.00061
O5 -0.00001 -0.00084 -0.00212
O6 0.00068 0.00097 -0.00363
O7 -0.00245 -0.00076 -0.00351
O8 -0.00013 -0.00088 -0.00179
O9 -0.00060 0.00102 -0.00839
O10 0.00006 0.00137 -0.00167
O11 -0.00033 -0.00023 -0.00433
O12 -0.00074 0.00269 -0.00459
O13 0.00054 -0.00073 -0.00108
O14 -0.02225 0.01175 0.00226
O15 -0.00089 0.00251 -0.00097
O16 0.00032 -0.00095 0.00087
O17 0.00160 0.01953 -0.03933
O18 -0.00244 0.00232 -0.00072
O19 -0.00017 -0.00026 -0.00272
O20 -0.00103 -0.00186 0.00001
O21 -0.00037 0.00138 0.00146
O22 -0.00043 -0.00149 0.00152
O23 -0.00059 0.00033 -0.00037
O24 0.00153 0.00578 -0.00235
O25 -0.00072 -0.00152 0.00259
O26 0.00029 0.00053 0.00053
O27 -0.00340 0.00212 0.00356
O28 0.00058 -0.25565 0.20115
O29 -0.00001 0.00026 0.00276
O30 -0.00222 0.00093 0.00150
O31 0.00220 0.00271 0.00539
O32 -0.00138 -0.00057 0.00654
O33 -0.00108 0.00287 0.00254
O34 -0.00087 -0.00232 0.00304
O35 0.00516 0.00374 0.00189
O36 0.00365 0.00823 -0.00066
Se1 -0.00037 -0.00250 0.00607
Se2 -0.00122 -0.00428 0.00889
Se3 -0.00124 0.00256 0.00125
Se4 -0.00313 0.00786 -0.00224
Se5 0.00016 -0.00218 0.00361
Se6 0.00310 -0.00380 -0.00041
Se7 0.02479 0.21518 -0.14681
Se8 -0.00055 -0.00098 0.00078
Se9 -0.00637 -0.00744 -0.00506
Se10 0.00337 -0.00295 -0.00360
Se11 -0.00100 -0.00017 -0.00178
Se12 0.00095 0.00133 -0.00742
Sr1 0.00250 0.00087 -0.00342
Sr2 -0.00005 0.00061 0.00293
Sr3 -0.00848 0.00688 -0.00460
Sr4 0.00037 0.00106 0.00201
Ba1 0.00093 0.00552 -0.00634
Ba2 -0.00274 -0.00334 0.00713
Ba3 0.00116 -0.00097 0.00294
Ba4 0.00096 -0.00730 -0.00256
Ba5 -0.00141 -0.00107 0.00170
Ba6 -0.00130 -0.00087 -0.00368
Pb1 0.00892 -0.00148 0.00868
Pb2 -0.00181 0.00091 -0.00547

O29 moved by 0.01500 0.00000 0.00000; energy -160025.062434
O1 0.00862 -0.00015 -0.00013
O2 0.00097 -0.00019 -0.00025
O3 0.00005 -0.00125 0.00084
O4 -0.01106 -0.00554 -0.00786
O5 0.00115 -0.00093 -0.00144
O6 0.00040 0.00007 0.00040
O7 -0.00024 -0.00077 -0.00004
O8 0.00077 0.00125 0.00181
O9 -0.00023 0.00035 0.00060
O10 -0.00079 0.00153 0.00062
O11 0.00036 0.00008 -0.00017
O12 -0.00053 -0.00004 -0.00086
O13 -0.00033 0.00006 0.00210
O14 0.00614 -0.00393 -0.00481
O15 -0.00117 0.00130 0.00048
O16 -0.00055 -0.00023 0.00038
O17 0.00113 -0.00128 -0.00299
O18 -0.00267 0.00035 -0.00050
O19 0.00018 -0.00106 -0.00041
O20 -0.00047 0.00009 0.00114
O21 -0.00235 -0.00036 0.00391
O22 -0.00102 0.00065 0.00160
O23 0.00332 0.00113 -0.00208
O24 0.00306 -0.00180 0.00276
O25 -0.00242 0.00061 0.00062
O26 -0.00334 -0.01966 -0.03990
O27 -0.00039 -0.00047 0.00077
O28 0.00137 -0.00088 -0.00052
O29 -0.08596 0.00977 0.02713
O30 0.00132 -0.00327 0.00098
O31 0.00046 0.00094 -0.00059
O32 0.00170 0.00643 0.00485
O33 0.00071 0.00015 0.00124
O34 0.00473 -0.00008 0.00012
O35 0.00011 -0.00016 0.00083
O36 -0.00101 0.00136 0.00034
Se1 -0.00009 -0.00023 0.00127
Se2 -0.00005 -0.00006 -0.00156
Se3 -0.00040 0.00120 0.00048
Se4 -0.00544 -0.00071 -0.00449
Se5 -0.00174 0.00305 0.00045
Se6 0.00332 -0.00272 -0.00261
Se7 -0.00527 0.00175 0.00344
Se8 0.00233 -0.00172 -0.00188
Se9 -0.00054 -0.00047 0.00028
Se10 -0.00107 0.00091 -0.00187
Se11 0.05965 0.01477 0.02472
Se12 0.00296 -0.00176 -0.00370
Sr1 -0.00125 -0.00021 0.00023
Sr2 0.00032 0.00096 -0.00033
Sr3 0.00603 -0.00222 0.00032
Sr4 -0.00185 -0.00147 0.00120
Ba1 -0.00017 -0.00068 0.00037
Ba2 0.00057 -0.00027 -0.00049
Ba3 -0.00154 -0.00165 -0.00104
Ba4 0.00908 0.00474 -0.00417
Ba5 0.00021 0.00311 -0.00056
Ba6 0.01184 -0.00080 0.00057
Pb1 0.00056 0.00023 -0.00053
Pb2 0.00053 0.00015 -0.00103

O29 moved by -0.01500 0.00000 0.00000; energy -160025.062436
O1 -0.00593 -0.00134 0.00027
O2 -0.00078 -0.00003 -0.00059
O3 0.00029 0.00082 -0.00057
O4 0.01155 0.00396 0.00738
O5 -0.00118 0.00061 0.00131
O6 -0.00029 -0.00015 0.00012
O7 0.00064 -0.00004 0.00001
O8 -0.00086 -0.00098 -0.00201
O9 -0.00026 0.00034 -0.00048
O10 0.00074 0.00096 0.00006
O11 0.00032 -0.00020 -0.00032
O12 -0.00011 0.00028 -0.00052
O13 0.00127 -0.00082 -0.00188
O14 -0.00480 0.00421 0.00501
O15 -0.00029 0.00198 -0.00083
O16 -0.00081 -0.00069 0.00075
O17 -0.00109 -0.00043 -0.00048
O18 0.00073 0.00024 0.00110
O19 -0.00065 -0.00035 -0.00091
O20 0.00075 0.00025 0.00045
O21 0.00185 0.00122 -0.00217
O22 -0.00006 -0.00075 -0.00172
O23 -0.00292 0.00010 0.00149
O24 -0.00271 0.00229 -0.00385
O25 0.00156 -0.00068 0.00086
O26 0.00421 0.01943 0.03981
O27 -0.00183 -0.00069 0.00043
O28 -0.00063 0.00004 -0.00058
O29 0.08505 -0.00946 -0.02948
O30 -0.00277 0.00206 0.00078
O31 0.00146 -0.00140 -0.00036
O32 -0.00223 -0.00533 -0.00246
O33 -0.00094 0.00017 0.00253
O34 -0.00538 -0.00152 0.00053
O35 0.00130 0.00062 0.00105
O36 0.00065 -0.00136 0.00069
Se1 -0.00077 -0.00063 0.00110
Se2 0.00020 -0.00088 -0.00028
Se3 0.00002 0.00087 -0.00096
Se4 0.00241 0.00352 0.00266
Se5 0.00179 -0.00246 0.00230
Se6 0.00003 -0.00138 0.00112
Se7 0.00367 -0.00063 0.00242
Se8 -0.00290 -0.00064 0.00054
Se9 -0.00095 0.00150 0.00035
Se10 0.00416 -0.00033 -0.00281
Se11 -0.06055 -0.01335 -0.02354
Se12 -0.00079 0.00163 0.00174
Sr1 0.00147 0.00003 -0.00116
Sr2 -0.00030 -0.00067 0.00086
Sr3 -0.00653 0.00305 -0.00115
Sr4 0.00192 0.00217 -0.00126
Ba1 0.00140 0.00008 0.00062
Ba2 0.00190 0.00003 0.00083
Ba3 0.00274 0.00190 0.00065
Ba4 -0.01039 -0.00584 0.00484
Ba5 -0.00124 -0.00258 -0.00123
Ba6 -0.00952 0.00176 -0.00068
Pb1 -0.00207 -0.00023 -0.00148
Pb2 -0.00155 -0.00030 -0.00090

O29 moved by -0.00213 0.01485 -0.00001; energy -160025.062186
O1 -0.00101 -0.00271 -0.00099
O2 -0.00035 0.00072 0.00066
O3 -0.00083 0.00165 -0.00240
O4 -0.00298 -0.02348 -0.03419
O5 -0.00065 0.00109 0.00224
O6 -0.00065 0.00119 0.00022
O7 0.00129 0.00099 -0.00297
O8 0.00074 -0.00245 -0.00190
O9 -0.00028 0.00042 -0.00034
O10 -0.00015 0.00258 0.00155
O11 0.00069 -0.00070 -0.00080
O12 -0.00025 0.00057 -0.00081
O13 0.00051 -0.00024 0.00246
O14 -0.00677 0.00094 0.00590
O15 -0.00040 0.00141 -0.00098
O16 -0.00071 -0.00037 0.00129
O17 -0.00089 0.00022 0.00053
O18 -0.00063 -0.00067 -0.00022
O19 -0.00045 -0.00122 -0.00093
O20 0.00011 0.00118 0.00273
O21 -0.00084 0.00003 -0.00201
O22 -0.00005 -0.00171 0.00161
O23 0.00133 0.00138 -0.00143
O24 0.00043 -0.00033 -0.00126
O25 -0.00076 0.00206 0.00302
O26 -0.01424 0.00057 0.01748
O27 -0.00091 0.00124 0.00029
O28 -0.00066 0.00086 -0.00039
O29 0.02196 -0.11734 -0.09386
O30 -0.00190 0.00030 0.00030
O31 0.00047 0.00086 -0.00076
O32 0.00552 0.00492 0.00624
O33 -0.00018 0.00097 0.00159
O34 -0.00038 -0.00369 0.00072
O35 -0.00278 0.00671 0.00112
O36 0.00132 0.00679 -0.00023
Se1 -0.00062 0.00014 0.00360
Se2 0.00056 -0.00323 0.00024
Se3 0.00014 0.00010 -0.00248
Se4 -0.00047 0.00780 0.00195
Se5 -0.00088 0.00043 0.00178
Se6 0.00103 -0.00089 0.00051
Se7 0.00285 -0.00038 0.00188
Se8 0.00057 -0.00232 -0.00393
Se9 0.00253 -0.00493 0.00259
Se10 0.00225 -0.00113 -0.00182
Se11 -0.00063 0.10465 0.11148
Se12 0.00133 -0.00076 -0.00577
Sr1 -0.00056 -0.00170 0.00056
Sr2 0.00059 0.00158 0.00127
Sr3 -0.00187 0.00577 -0.00036
Sr4 0.00141 0.00355 -0.00162
Ba1 0.00014 -0.00193 -0.00051
Ba2 0.00123 0.00034 -0.00030
Ba3 -0.00187 -0.00187 -0.00090
Ba4 0.00433 0.00980 -0.00507
Ba5 0.00059 -0.00499 -0.00104
Ba6 -0.00654 0.00797 -0.00038
Pb1 -0.00088 -0.00024 -0.00363
Pb2 0.00008 -0.00249 -0.00156

O29 moved by 0.00213 -0.01485 0.00001; energy -160025.062199
O1 0.00375 0.00119 0.00118
O2 0.00054 -0.00093 -0.00151
O3 0.00113 -0.00207 0.00263
O4 0.00371 0.02219 0.03324
O5 0.00062 -0.00140 -0.00237
O6 0.00074 -0.00126 0.00029
O7 -0.00086 -0.00177 0.00288
O8 -0.00088 0.00276 0.00176
O9 -0.00021 0.00028 0.00043
O10 0.00011 -0.00009 -0.00088
O11 0.00002 0.00057 0.00030
O12 -0.00038 -0.00031 -0.00058
O13 0.00043 -0.00054 -0.00227
O14 0.00804 -0.00072 -0.00570
O15 -0.00106 0.00189 0.00061
O16 -0.00064 -0.00054 -0.00016
O17 0.00091 -0.00194 -0.00401
O18 -0.00131 0.00124 0.00079
O19 -0.00002 -0.00018 -0.00044
O20 0.00017 -0.00084 -0.00114
O21 0.00036 0.00086 0.00371
O22 -0.00101 0.00157 -0.00174
O23 -0.00093 -0.00012 0.00081
O24 -0.00013 0.00087 0.00006
O25 -0.00006 -0.00213 -0.00150
O26 0.01493 -0.00025 -0.01725
O27 -0.00131 -0.00238 0.00090
O28 0.00137 -0.00173 -0.00069
O29 -0.02129 0.11452 0.09630
O30 0.00043 -0.00144 0.00146
O31 0.00143 -0.00129 -0.00014
O32 -0.00595 -0.00386 -0.00383
O33 -0.00006 -0.00063 0.00220
O34 -0.00022 0.00208 -0.00001
O35 0.00414 -0.00611 0.00078
O36 -0.00173 -0.00689 0.00125
Se1 -0.00028 -0.00101 -0.00116
Se2 -0.00041 0.00226 -0.00205
Se3 -0.00052 0.00196 0.00200
Se4 -0.00247 -0.00498 -0.00392
Se5 0.00092 0.00009 0.00102
Se6 0.00231 -0.00321 -0.00194
Se7 -0.00441 0.00154 0.00398
Se8 -0.00115 -0.00002 0.00259
Se9 -0.00398 0.00593 -0.00204
Se10 0.00088 0.00166 -0.00287
Se11 -0.00034 -0.10310 -0.11417
Se12 0.00080 0.00067 0.00379
Sr1 0.00077 0.00155 -0.00149
Sr2 -0.00053 -0.00129 -0.00071
Sr3 0.00097 -0.00337 -0.00057
Sr4 -0.00138 -0.00285 0.00153
Ba1 0.00111 0.00132 0.00150
Ba2 0.00124 -0.00056 0.00067
Ba3 0.00310 0.00211 0.00049
Ba4 -0.00560 -0.01062 0.00558
Ba5 -0.00165 0.00548 -0.00074
Ba6 0.00759 -0.00670 -0.00009
Pb1 -0.00062 0.00025 0.00161
Pb2 -0.00112 0.00230 -0.00040

O29 moved by -0.00066 -0.00457 0.01427; energy -160025.060680
O1 0.00096 -0.00037 -0.00239
O2 -0.00070 0.00060 0.00105
O3 0.00128 -0.00225 -0.00007
O4 0.00050 -0.01518 0.04475
O5 -0.00103 0.00175 0.00327
O6 0.00066 -0.00013 0.00041
O7 -0.00052 -0.00156 -0.00087
O8 0.00185 -0.00037 -0.00273
O9 -0.00007 -0.00017 0.00186
O10 -0.00005 0.00294 0.00206
O11 -0.00107 -0.00174 0.00065
O12 -0.00121 -0.00254 0.00127
O13 0.00067 0.00147 0.00398
O14 -0.00822 0.00705 0.00407
O15 -0.00237 -0.00255 0.00664
O16 -0.00103 -0.00161 0.00246
O17 -0.00094 0.00070 0.00157
O18 -0.00060 0.00080 0.00458
O19 -0.00044 -0.00054 0.00332
O20 0.00013 0.00157 0.00499
O21 0.00304 -0.00150 0.01137
O22 0.00082 0.00240 0.00214
O23 -0.00261 -0.00190 0.00495
O24 -0.00156 -0.00106 0.00251
O25 -0.00141 0.00090 0.00088
O26 -0.02377 0.01163 -0.00055
O27 -0.00125 -0.00069 0.00024
O28 0.00005 0.00206 -0.00220
O29 0.02753 -0.04823 -0.34700
O30 -0.00106 -0.00208 -0.00070
O31 0.00163 -0.00347 -0.00198
O32 0.00107 0.00351 -0.00074
O33 -0.00062 -0.00040 -0.00070
O34 -0.00069 0.00228 -0.00512
O35 0.00209 -0.00061 -0.00007
O36 0.00023 -0.00094 -0.00386
Se1 0.00222 0.00563 -0.00081
Se2 -0.00060 0.00067 -0.00234
Se3 0.00058 0.00081 -0.00381
Se4 -0.00156 -0.00305 0.00571
Se5 0.00223 0.00158 -0.00293
Se6 0.00209 0.00008 -0.01129
Se7 0.00368 -0.00334 0.00324
Se8 0.00105 -0.00408 -0.00626
Se9 -0.00180 0.00231 0.00242
Se10 0.00194 0.00143 -0.00011
Se11 0.00485 0.06525 0.27978
Se12 0.00072 -0.00378 -0.00167
Sr1 0.00083 0.00038 0.00214
Sr2 -0.00566 0.00252 -0.00821
Sr3 0.00034 -0.00829 0.00985
Sr4 0.00668 0.00257 -0.00572
Ba1 0.00020 -0.00015 -0.00187
Ba2 0.00154 -0.00055 -0.00277
Ba3 -0.00197 -0.00251 0.00099
Ba4 -0.00369 -0.00332 0.00452
Ba5 0.00015 -0.00443 0.00155
Ba6 -0.00346 0.00072 0.00652
Pb1 -0.00100 -0.00213 -0.00619
Pb2 -0.00062 0.00192 -0.00278

O29 moved by 0.00066 0.00457 -0.01427; energy -160025.060579
O1 0.00187 -0.00112 0.00261
O2 0.00090 -0.00082 -0.00191
O3 -0.00096 0.00180 0.00038
O4 0.00011 0.01413 -0.04749
O5 0.00100 -0.00206 -0.00342
O6 -0.00056 0.00004 0.00012
O7 0.00092 0.00077 0.00090
O8 -0.00198 0.00070 0.00266
O9 -0.00043 0.00088 -0.00173
O10 0.00001 -0.00048 -0.00139
O11 0.00179 0.00164 -0.00113
O12 0.00060 0.00284 -0.00266
O13 0.00026 -0.00227 -0.00381
O14 0.00951 -0.00676 -0.00397
O15 0.00093 0.00585 -0.00703
O16 -0.00033 0.00070 -0.00134
O17 0.00096 -0.00242 -0.00507
O18 -0.00135 -0.00019 -0.00400
O19 -0.00004 -0.00086 -0.00468
O20 0.00016 -0.00124 -0.00343
O21 -0.00345 0.00233 -0.00959
O22 -0.00186 -0.00248 -0.00229
O23 0.00297 0.00313 -0.00553
O24 0.00184 0.00163 -0.00372
O25 0.00058 -0.00100 0.00058
O26 0.02466 -0.01162 0.00124
O27 -0.00097 -0.00048 0.00095
O28 0.00068 -0.00291 0.00107
O29 -0.02790 0.05773 0.37022
O30 -0.00041 0.00093 0.00246
O31 0.00029 0.00299 0.00102
O32 -0.00162 -0.00254 0.00302
O33 0.00039 0.00073 0.00449
O34 0.00014 -0.00384 0.00580
O35 -0.00067 0.00103 0.00195
O36 -0.00060 0.00093 0.00489
Se1 -0.00315 -0.00661 0.00314
Se2 0.00076 -0.00160 0.00048
Se3 -0.00097 0.00126 0.00334
Se4 -0.00148 0.00579 -0.00775
Se5 -0.00215 -0.00108 0.00573
Se6 0.00126 -0.00422 0.00983
Se7 -0.00527 0.00449 0.00267
Se8 -0.00165 0.00178 0.00496
Se9 0.00029 -0.00127 -0.00178
Se10 0.00118 -0.00087 -0.00457
Se11 -0.00471 -0.07372 -0.30244
Se12 0.00141 0.00365 -0.00022
Sr1 -0.00062 -0.00051 -0.00309
Sr2 0.00582 -0.00225 0.00880
Sr3 -0.00091 0.00929 -0.01065
Sr4 -0.00674 -0.00187 0.00564
Ba1 0.00105 -0.00043 0.00289
Ba2 0.00093 0.00031 0.00315
Ba3 0.00321 0.00275 -0.00143
Ba4 0.00201 0.00197 -0.00363
Ba5 -0.00120 0.00497 -0.00336
Ba6 0.00445 0.00039 -0.00700
Pb1 -0.00050 0.00211 0.00421
Pb2 -0.00042 -0.00204 0.00087

O30 moved by 0.01500 0.00000 0.00000; energy -160025.060194
O1 -0.00053 -0.00178 0.00049
O2 -0.00160 0.00044 -0.00063
O3 0.00110 -0.00031 0.00015
O4 0.00122 -0.00257 0.00022
O5 -0.00194 -0.00006 -0.00014
O6 0.00408 -0.00129 -0.00154
O7 -0.00185 -0.00043 -0.00132
O8 -0.00002 0.00043 -0.00122
O9 0.00071 0.00011 -0.00114
O10 0.00202 0.00144 -0.00002
O11 -0.00066 -0.00053 -0.00124
O12 -0.00140 0.00161 -0.00049
O13 0.00342 -0.00091 -0.00023
O14 0.00139 -0.00007 0.00043
O15 -0.00054 0.00150 -0.00179
O16 -0.00387 0.00054 -0.00086
O17 0.00053 -0.00135 -0.00115
O18 0.00182 -0.00100 -0.00023
O19 -0.00079 -0.00043 -0.00002
O20 0.00578 0.00279 -0.00612
O21 0.00331 -0.00290 -0.00682
O22 -0.00184 -0.00284 -0.00049
O23 -0.00092 0.00216 0.00252
O24 -0.00133 0.00144 -0.00113
O25 -0.00415 0.00325 0.00195
O26 0.00433 -0.00367 0.00389
O27 -0.01407 -0.03281 0.01302
O28 0.00176 -0.00286 0.00032
O29 0.00217 -0.00082 -0.00025
O30 -0.38867 0.14347 0.01530
O31 0.00791 -0.00180 -0.00037
O32 -0.00127 -0.00344 0.00203
O33 -0.00246 -0.01572 -0.02935
O34 -0.00012 0.00443 -0.00135
O35 0.01074 0.00400 0.00214
O36 0.00630 0.00077 0.00091
Se1 0.00025 -0.00072 0.00263
Se2 -0.00308 0.00014 -0.00036
Se3 0.00125 -0.00071 0.00027
Se4 -0.00052 -0.00032 0.00091
Se5 0.00380 -0.00145 0.00111
Se6 0.00076 0.00001 0.00368
Se7 -0.00101 0.00261 0.00165
Se8 -0.00177 0.00126 0.00276
Se9 -0.01254 0.00246 0.00219
Se10 0.39213 -0.09671 -0.00030
Se11 -0.00546 0.00300 -0.00096
Se12 0.00606 0.00487 -0.00228
Sr1 -0.00104 0.00913 0.00273
Sr2 -0.00143 0.00036 0.00019
Sr3 -0.00054 0.00049 -0.00046
Sr4 0.00176 0.00124 -0.00007
Ba1 -0.00418 0.00154 -0.00629
Ba2 0.00186 0.00031 0.00092
Ba3 -0.00407 -0.00429 0.00572
Ba4 -0.00731 -0.00455 -0.00188
Ba5 0.00460 -0.00296 -0.00475
Ba6 0.00359 0.00843 0.00021
Pb1 -0.00133 -0.00064 -0.00144
Pb2 -0.00237 -0.01426 0.00831

O30 moved by -0.01500 0.00000 0.00000; energy -160025.060364
O1 0.00330 0.00026 -0.00029
O2 0.00179 -0.00066 -0.00023
O3 -0.00079 -0.00014 0.00013
O4 -0.00064 0.00120 -0.00100
O5 0.00190 -0.00026 0.00000
O6 -0.00396 0.00119 0.00204
O7 0.00226 -0.00036 0.00130
O8 -0.00013 -0.00010 0.00112
O9 -0.00120 0.00058 0.00122
O10 -0.00205 0.00102 0.00070
O11 0.00138 0.00041 0.00074
O12 0.00077 -0.00135 -0.00092
O13 -0.00248 0.00013 0.00041
O14 -0.00004 0.00028 -0.00032
O15 -0.00091 0.00182 0.00140
O16 0.00255 -0.00144 0.00201
O17 -0.00051 -0.00039 -0.00236
O18 -0.00377 0.00160 0.00081
O19 0.00030 -0.00100 -0.00141
O20 -0.00553 -0.00248 0.00771
O21 -0.00379 0.00384 0.00857
O22 0.00077 0.00266 0.00033
O23 0.00125 -0.00088 -0.00312
O24 0.00161 -0.00091 -0.00011
O25 0.00332 -0.00336 -0.00047
O26 -0.00359 0.00389 -0.00331
O27 0.01143 0.03121 -0.01160
O28 -0.00104 0.00196 -0.00140
O29 -0.00191 0.00095 0.00082
O30 0.35753 -0.13019 -0.01191
O31 -0.00589 0.00134 -0.00049
O32 0.00076 0.00439 0.00032
O33 0.00209 0.01583 0.03259
O34 -0.00055 -0.00609 0.00209
O35 -0.00936 -0.00362 -0.00027
O36 -0.00667 -0.00080 0.00010
Se1 -0.00116 -0.00019 -0.00024
Se2 0.00323 -0.00106 -0.00145
Se3 -0.00163 0.00279 -0.00073
Se4 -0.00244 0.00314 -0.00293
Se5 -0.00365 0.00195 0.00179
Se6 0.00256 -0.00411 -0.00507
Se7 -0.00056 -0.00142 0.00422
Se8 0.00118 -0.00358 -0.00408
Se9 0.01096 -0.00137 -0.00160
Se10 -0.35850 0.08371 -0.00566
Se11 0.00450 -0.00244 -0.00014
Se12 -0.00389 -0.00488 0.00034
Sr1 0.00125 -0.00922 -0.00368
Sr2 0.00155 -0.00009 0.00042
Sr3 0.00000 0.00032 -0.00045
Sr4 -0.00180 -0.00056 0.00003
Ba1 0.00542 -0.00212 0.00725
Ba2 0.00060 -0.00051 -0.00052
Ba3 0.00533 0.00451 -0.00609
Ba4 0.00626 0.00365 0.00216
Ba5 -0.00573 0.00344 0.00279
Ba6 -0.00272 -0.00722 -0.00076
Pb1 -0.00017 0.00066 -0.00054
Pb2 0.00120 0.01408 -0.01024

O30 moved by -0.00213 0.01485 -0.00001; energy -160025.061693
O1 0.00276 0.00156 -0.00161
O2 0.00057 0.00047 -0.00058
O3 0.00005 0.00138 -0.00007
O4 -0.00032 0.00152 -0.00165
O5 0.00032 -0.00119 -0.00058
O6 -0.00222 0.00109 0.00153
O7 0.00102 0.00120 0.00175
O8 0.00020 -0.00060 -0.00180
O9 -0.00047 0.00113 0.00118
O10 0.00022 0.00111 0.00031
O11 -0.00009 0.00100 0.00043
O12 -0.00012 0.00056 -0.00014
O13 0.00049 -0.00195 -0.00079
O14 0.00035 0.00142 0.00038
O15 -0.00095 -0.00013 0.00072
O16 -0.00094 -0.00052 -0.00080
O17 0.00015 0.00063 -0.00119
O18 -0.00267 0.00178 0.00134
O19 0.00012 -0.00049 0.00078
O20 0.00142 0.00147 -0.00349
O21 -0.00377 0.00044 0.00830
O22 -0.00076 0.00413 0.00166
O23 0.00225 -0.00153 -0.00069
O24 0.00195 -0.00117 0.00350
O25 -0.00145 0.00187 0.00089
O26 -0.00430 0.00117 -0.00472
O27 -0.03619 0.02157 -0.01104
O28 -0.00039 0.00338 -0.00116
O29 -0.00284 0.00068 -0.00119
O30 0.18329 -0.15933 -0.01205
O31 0.00123 -0.00172 0.00038
O32 -0.00085 0.00820 0.00232
O33 -0.01882 0.00210 0.01742
O34 0.00398 0.00050 -0.00160
O35 0.00276 0.00021 0.00101
O36 -0.00221 -0.00299 0.00049
Se1 -0.00010 -0.00180 -0.00027
Se2 0.00155 -0.00205 -0.00150
Se3 -0.00072 0.00028 0.00049
Se4 -0.00243 -0.00077 0.00175
Se5 -0.00271 0.00476 -0.00203
Se6 0.00265 -0.00253 -0.00558
Se7 -0.00108 -0.00334 0.00332
Se8 0.00018 0.00088 0.00217
Se9 0.00089 0.00381 -0.00042
Se10 -0.12995 0.09926 -0.00072
Se11 0.00329 -0.00125 0.00173
Se12 0.00090 -0.00675 -0.00200
Sr1 0.00116 -0.00773 -0.00331
Sr2 -0.00005 0.00013 0.00044
Sr3 0.00003 -0.00264 -0.00068
Sr4 -0.00018 0.00042 0.00163
Ba1 0.00311 -0.00017 0.00464
Ba2 0.00111 -0.00173 -0.00141
Ba3 0.00222 0.00424 -0.00155
Ba4 0.00036 0.00138 -0.00022
Ba5 -0.00087 0.00819 0.00528
Ba6 0.00056 0.01523 0.00064
Pb1 -0.00035 -0.00181 -0.00170
Pb2 -0.00334 0.00504 0.00003

O30 moved by 0.00213 -0.01485 0.00001; energy -160025.061702
O1 0.00006 -0.00303 0.00177
O2 -0.00038 -0.00068 -0.00027
O3 0.00027 -0.00178 0.00034
O4 0.00088 -0.00284 0.00084
O5 -0.00034 0.00085 0.00043
O6 0.00230 -0.00116 -0.00099
O7 -0.00060 -0.00196 -0.00177
O8 -0.00034 0.00091 0.00165
O9 -0.00003 -0.00042 -0.00106
O10 -0.00025 0.00135 0.00036
O11 0.00079 -0.00109 -0.00092
O12 -0.00050 -0.00026 -0.00124
O13 0.00046 0.00114 0.00095
O14 0.00102 -0.00120 -0.00025
O15 -0.00050 0.00342 -0.00110
O16 -0.00042 -0.00038 0.00190
O17 -0.00011 -0.00234 -0.00230
O18 0.00070 -0.00117 -0.00076
O19 -0.00060 -0.00093 -0.00217
O20 -0.00111 -0.00113 0.00500
O21 0.00323 0.00044 -0.00650
O22 -0.00033 -0.00420 -0.00175
O23 -0.00185 0.00276 0.00004
O24 -0.00161 0.00166 -0.00461
O25 0.00057 -0.00190 0.00060
O26 0.00492 -0.00096 0.00521
O27 0.03524 -0.02343 0.01262
O28 0.00113 -0.00422 0.00005
O29 0.00301 -0.00056 0.00172
O30 -0.19312 0.15796 0.01358
O31 0.00066 0.00129 -0.00131
O32 0.00031 -0.00702 0.00007
O33 0.01894 -0.00155 -0.01366
O34 -0.00450 -0.00211 0.00228
O35 -0.00137 0.00030 0.00089
O36 0.00180 0.00293 0.00057
Se1 -0.00081 0.00085 0.00265
Se2 -0.00137 0.00108 -0.00034
Se3 0.00034 0.00177 -0.00095
Se4 -0.00056 0.00355 -0.00370
Se5 0.00276 -0.00414 0.00479
Se6 0.00070 -0.00159 0.00411
Se7 -0.00052 0.00446 0.00254
Se8 -0.00078 -0.00317 -0.00344
Se9 -0.00236 -0.00280 0.00099
Se10 0.14015 -0.09991 -0.00436
Se11 -0.00419 0.00181 -0.00279
Se12 0.00130 0.00656 0.00001
Sr1 -0.00094 0.00748 0.00238
Sr2 0.00016 0.00013 0.00018
Sr3 -0.00055 0.00337 -0.00023
Sr4 0.00015 0.00026 -0.00164
Ba1 -0.00187 -0.00046 -0.00361
Ba2 0.00136 0.00150 0.00176
Ba3 -0.00094 -0.00391 0.00110
Ba4 -0.00140 -0.00211 0.00053
Ba5 -0.00023 -0.00747 -0.00706
Ba6 0.00025 -0.01245 -0.00107
Pb1 -0.00115 0.00181 -0.00031
Pb2 0.00219 -0.00527 -0.00179

O30 moved by -0.00066 -0.00457 0.01427; energy -160025.062524
O1 0.00150 -0.00133 0.00028
O2 0.00015 -0.00053 0.00088
O3 0.00026 0.00001 0.00022
O4 0.00096 -0.00229 0.00060
O5 -0.00069 -0.00034 0.00447
O6 -0.00078 0.00079 0.00112
O7 -0.00005 0.00146 0.00034
O8 -0.00003 -0.00003 0.00135
O9 -0.00030 0.00100 0.00181
O10 0.00122 -0.00220 0.00564
O11 -0.00041 0.00033 0.00031
O12 -0.00086 0.00144 0.00115
O13 -0.00035 -0.00016 0.00198
O14 0.00096 -0.00021 -0.00025
O15 -0.00102 0.00247 0.00113
O16 0.00054 -0.00295 0.00407
O17 0.00009 -0.00153 -0.00199
O18 -0.00183 0.00085 0.00079
O19 0.00107 0.00124 0.00257
O20 -0.00484 -0.00275 0.01176
O21 -0.00170 0.00304 0.00199
O22 -0.00011 -0.00164 -0.00039
O23 0.00217 0.00117 -0.00082
O24 0.00069 0.00243 -0.00162
O25 0.00191 -0.00397 -0.00003
O26 0.00517 -0.00377 0.00266
O27 0.02245 -0.01262 -0.00240
O28 0.00084 -0.00152 -0.00108
O29 0.00093 -0.00060 -0.00096
O30 -0.01175 0.02590 -0.07060
O31 -0.00132 -0.00008 -0.00462
O32 0.00018 -0.00143 -0.00048
O33 -0.03149 0.01242 -0.00102
O34 -0.00342 -0.00315 0.00034
O35 0.00099 0.00081 -0.00236
O36 0.00175 0.00178 -0.00159
Se1 0.00013 -0.00176 0.00009
Se2 0.00036 -0.00138 -0.00194
Se3 0.00013 0.00282 -0.00535
Se4 -0.00177 0.00311 -0.00274
Se5 -0.00443 -0.00252 0.00211
Se6 0.00229 -0.00354 -0.00225
Se7 -0.00096 0.00147 0.00330
Se8 0.00017 -0.00096 -0.00876
Se9 -0.00180 -0.00067 0.00533
Se10 0.02108 -0.02223 0.04905
Se11 -0.00417 0.00264 -0.00004
Se12 -0.00069 0.00284 -0.00036
Sr1 0.00017 -0.00109 0.00239
Sr2 -0.00041 -0.00011 -0.00161
Sr3 -0.00031 0.00120 0.00118
Sr4 0.00041 0.00129 -0.00293
Ba1 0.00008 0.00047 -0.00137
Ba2 0.00149 -0.00098 -0.00109
Ba3 0.00255 0.00119 -0.00278
Ba4 -0.00066 -0.00159 0.00211
Ba5 0.00010 0.00175 0.00909
Ba6 0.00028 -0.00127 0.00485
Pb1 -0.00089 0.00100 -0.00252
Pb2 0.00400 0.00432 -0.00097

O30 moved by 0.00066 0.00457 -0.01427; energy -160025.062490
O1 0.00127 -0.00016 -0.00007
O2 0.00006 0.00030 -0.00175
O3 0.00004 -0.00044 0.00006
O4 -0.00039 0.00095 -0.00139
O5 0.00068 0.00001 -0.00464
O6 0.00083 -0.00087 -0.00058
O7 0.00048 -0.00224 -0.00033
O8 -0.00012 0.00035 -0.00146
O9 -0.00020 -0.00029 -0.00170
O10 -0.00129 0.00467 -0.00498
O11 0.00112 -0.00043 -0.00079
O12 0.00025 -0.00118 -0.00255
O13 0.00125 -0.00062 -0.00180
O14 0.00039 0.00042 0.00036
O15 -0.00043 0.00087 -0.00152
O16 -0.00187 0.00205 -0.00297
O17 -0.00006 -0.00019 -0.00152
O18 -0.00012 -0.00026 -0.00023
O19 -0.00150 -0.00261 -0.00390
O20 0.00503 0.00303 -0.01007
O21 0.00120 -0.00214 -0.00029
O22 -0.00095 0.00154 0.00024
O23 -0.00173 0.00008 0.00015
O24 -0.00035 -0.00187 0.00041
O25 -0.00269 0.00386 0.00149
O26 -0.00454 0.00402 -0.00208
O27 -0.02425 0.01132 0.00333
O28 -0.00011 0.00068 -0.00002
O29 -0.00070 0.00072 0.00155
O30 0.01287 -0.02683 0.07308
O31 0.00312 -0.00034 0.00365
O32 -0.00068 0.00247 0.00284
O33 0.03165 -0.01243 0.00490
O34 0.00287 0.00156 0.00038
O35 0.00042 -0.00034 0.00425
O36 -0.00217 -0.00183 0.00266
Se1 -0.00104 0.00085 0.00228
Se2 -0.00017 0.00043 0.00010
Se3 -0.00055 -0.00074 0.00491
Se4 -0.00117 -0.00033 0.00075
Se5 0.00439 0.00303 0.00081
Se6 0.00106 -0.00060 0.00085
Se7 -0.00061 -0.00033 0.00259
Se8 -0.00076 -0.00141 0.00741
Se9 0.00038 0.00170 -0.00474
Se10 -0.02068 0.02357 -0.05393
Se11 0.00325 -0.00208 -0.00110
Se12 0.00280 -0.00299 -0.00157
Sr1 0.00006 0.00085 -0.00337
Sr2 0.00051 0.00037 0.00221
Sr3 -0.00023 -0.00043 -0.00210
Sr4 -0.00044 -0.00062 0.00289
Ba1 0.00122 -0.00108 0.00246
Ba2 0.00098 0.00074 0.00147
Ba3 -0.00127 -0.00087 0.00231
Ba4 -0.00038 0.00083 -0.00178
Ba5 -0.00157 -0.00151 -0.01168
Ba6 0.00069 0.00236 -0.00539
Pb1 -0.00062 -0.00097 0.00056
Pb2 -0.00523 -0.00462 -0.00068

O31 moved by 0.01500 0.00000 0.00000; energy -160025.062515
O1 0.00179 -0.00062 0.00032
O2 0.00483 -0.00061 -0.00219
O3 -0.00071 0.00016 0.00024
O4 0.00003 -0.00097 -0.00026
O5 0.00004 -0.00077 0.00189
O6 -0.00061 0.00051 0.00317
O7 0.00128 -0.00086 -0.00118
O8 0.00006 0.00032 0.00055
O9 -0.00085 0.00038 0.00083
O10 -0.00062 0.00057 0.00124
O11 0.00112 -0.00007 -0.00012
O12 -0.00026 0.00008 -0.00073
O13 -0.00166 -0.00027 -0.00073
O14 -0.00015 -0.00084 -0.00014
O15 -0.00128 0.00205 0.00053
O16 0.00550 -0.00599 0.01000
O17 -0.00056 0.00037 -0.00238
O18 -0.00276 0.00064 -0.00014
O19 0.00108 -0.00083 -0.00156
O20 -0.00241 -0.00039 0.00522
O21 0.00029 0.00459 0.00357
O22 0.00018 -0.00063 0.00032
O23 0.00534 -0.00275 -0.00374
O24 0.00143 0.00039 -0.00073
O25 0.00126 -0.00578 -0.00010
O26 0.00004 0.00023 0.00060
O27 0.00529 0.00020 -0.00044
O28 -0.00004 0.00220 -0.00106
O29 -0.00039 -0.00050 0.00079
O30 0.00612 0.00070 -0.00075
O31 -0.07584 0.00792 0.03347
O32 0.00078 0.00029 0.00012
O33 0.00114 0.00099 0.00342
O34 -0.00011 -0.00172 0.00111
O35 -0.00369 -0.02127 -0.03981
O36 -0.01201 -0.00659 -0.00959
Se1 -0.00059 -0.00030 0.00170
Se2 0.00299 -0.00145 -0.00267
Se3 -0.00143 0.00787 -0.00357
Se4 -0.00153 0.00177 -0.00179
Se5 -0.00518 0.00067 0.00175
Se6 0.00358 -0.00317 -0.00254
Se7 -0.00043 -0.00083 0.00356
Se8 0.00203 -0.00216 -0.00324
Se9 0.06241 0.01526 0.02538
Se10 -0.00377 -0.00238 -0.00420
Se11 -0.00001 0.00061 -0.00111
Se12 -0.00296 0.00169 -0.00042
Sr1 -0.00268 -0.00206 -0.00120
Sr2 0.00086 0.00017 0.00053
Sr3 0.00060 0.00313 -0.00007
Sr4 -0.00041 -0.00037 -0.00100
Ba1 0.00993 0.00571 -0.00479
Ba2 0.00025 -0.00026 -0.00006
Ba3 0.00030 0.00130 -0.00169
Ba4 0.00453 -0.00190 0.00102
Ba5 -0.00154 -0.00085 -0.00042
Ba6 -0.00058 0.00058 0.00029
Pb1 0.00072 0.00086 -0.00104
Pb2 -0.00075 0.00501 -0.00614

O31 moved by -0.01500 0.00000 0.00000; energy -160025.062491
O1 0.00099 -0.00087 -0.00012
O2 -0.00462 0.00035 0.00137
O3 0.00103 -0.00058 0.00004
O4 0.00053 -0.00041 -0.00051
O5 -0.00007 0.00044 -0.00197
O6 0.00070 -0.00058 -0.00259
O7 -0.00088 0.00009 0.00118
O8 -0.00019 0.00000 -0.00066
O9 0.00035 0.00033 -0.00069
O10 0.00056 0.00186 -0.00053
O11 -0.00042 -0.00003 -0.00036
O12 -0.00037 0.00018 -0.00064
O13 0.00261 -0.00051 0.00094
O14 0.00151 0.00103 0.00024
O15 -0.00018 0.00128 -0.00092
O16 -0.00676 0.00499 -0.00867
O17 0.00060 -0.00212 -0.00116
O18 0.00079 -0.00004 0.00071
O19 -0.00154 -0.00056 0.00022
O20 0.00268 0.00071 -0.00361
O21 -0.00078 -0.00366 -0.00187
O22 -0.00125 0.00049 -0.00046
O23 -0.00495 0.00407 0.00317
O24 -0.00110 0.00019 -0.00046
O25 -0.00212 0.00562 0.00155
O26 0.00062 -0.00004 0.00000
O27 -0.00752 -0.00135 0.00156
O28 0.00081 -0.00301 -0.00007
O29 0.00061 0.00061 -0.00022
O30 -0.00768 -0.00185 0.00246
O31 0.07693 -0.00804 -0.03718
O32 -0.00130 0.00072 0.00222
O33 -0.00132 -0.00071 0.00030
O34 -0.00046 0.00012 -0.00040
O35 0.00525 0.02125 0.04102
O36 0.01145 0.00631 0.01096
Se1 -0.00031 -0.00062 0.00066
Se2 -0.00280 0.00047 0.00079
Se3 0.00106 -0.00569 0.00302
Se4 -0.00143 0.00101 -0.00020
Se5 0.00520 -0.00020 0.00104
Se6 -0.00023 -0.00098 0.00112
Se7 -0.00115 0.00198 0.00235
Se8 -0.00263 -0.00014 0.00188
Se9 -0.06372 -0.01337 -0.02250
Se10 0.00683 0.00295 -0.00033
Se11 -0.00090 0.00002 -0.00002
Se12 0.00509 -0.00173 -0.00151
Sr1 0.00283 0.00188 0.00027
Sr2 -0.00077 0.00008 0.00004
Sr3 -0.00111 -0.00239 -0.00083
Sr4 0.00040 0.00103 0.00093
Ba1 -0.00899 -0.00664 0.00625
Ba2 0.00221 0.00003 0.00041
Ba3 0.00086 -0.00100 0.00119
Ba4 -0.00560 0.00112 -0.00063
Ba5 0.00059 0.00143 -0.00143
Ba6 0.00158 0.00056 -0.00083
Pb1 -0.00221 -0.00083 -0.00095
Pb2 0.00069 -0.00524 0.00445

O31 moved by -0.00213 0.01485 -0.00001; energy -160025.062171
O1 0.00076 0.00049 0.00000
O2 0.00069 0.00101 -0.00156
O3 0.00016 0.00087 0.00123
O4 0.00029 -0.00006 -0.00077
O5 -0.00022 -0.00058 -0.00079
O6 0.00016 0.00022 0.00254
O7 -0.00062 0.00070 0.00227
O8 0.00001 0.00025 -0.00063
O9 -0.00033 0.00130 0.00184
O10 0.00025 0.00125 -0.00019
O11 -0.00022 0.00072 0.00062
O12 -0.00033 0.00034 -0.00007
O13 0.00096 -0.00134 -0.00021
O14 -0.00264 0.00699 0.00027
O15 -0.00036 -0.00015 0.00120
O16 -0.00132 0.00023 -0.00175
O17 -0.00051 0.00018 -0.00206
O18 -0.00077 0.00208 0.00254
O19 -0.00116 0.00010 0.00124
O20 -0.00046 -0.00060 -0.00313
O21 0.00497 0.00315 0.00566
O22 -0.00029 0.00143 -0.00026
O23 -0.00592 0.00066 0.00377
O24 -0.00163 0.00103 0.00011
O25 -0.00115 0.00010 0.00016
O26 0.00079 -0.00054 -0.00028
O27 -0.00149 -0.00288 0.00112
O28 0.00189 0.00677 -0.00107
O29 0.00136 0.00138 -0.00273
O30 -0.00328 -0.00250 0.00062
O31 0.01983 -0.11921 -0.09637
O32 -0.00028 0.00126 0.00104
O33 0.00075 -0.00217 0.00045
O34 -0.00143 0.00114 -0.00233
O35 -0.01428 0.00520 0.02144
O36 -0.00315 -0.02064 -0.02995
Se1 -0.00008 -0.00136 -0.00090
Se2 0.00088 -0.00137 -0.00397
Se3 -0.00114 -0.00002 0.00080
Se4 -0.00129 -0.00152 0.00053
Se5 0.00382 0.00010 0.00021
Se6 0.00173 -0.00208 -0.00485
Se7 0.00333 -0.00504 0.00524
Se8 -0.00153 0.00008 0.00062
Se9 -0.00138 0.09732 0.10867
Se10 0.00305 0.00592 0.00010
Se11 -0.00094 0.00079 0.00194
Se12 0.00145 -0.00159 -0.00067
Sr1 -0.00196 -0.00172 -0.00109
Sr2 0.00009 -0.00027 -0.00166
Sr3 0.00074 -0.00497 -0.00036
Sr4 0.00003 0.00095 -0.00027
Ba1 0.00718 0.01008 -0.00615
Ba2 0.00084 -0.00172 -0.00080
Ba3 0.00121 0.00148 0.00091
Ba4 -0.00397 0.00837 -0.00053
Ba5 0.00037 0.00307 -0.00224
Ba6 0.00007 -0.00072 0.00061
Pb1 -0.00022 -0.00233 -0.00177
Pb2 -0.00329 0.00839 0.00167

O31 moved by 0.00213 -0.01485 0.00001; energy -160025.062195
O1 0.00200 -0.00198 0.00019
O2 -0.00049 -0.00121 0.00070
O3 0.00016 -0.00128 -0.00094
O4 0.00028 -0.00130 -0.00002
O5 0.00020 0.00026 0.00062
O6 -0.00006 -0.00029 -0.00198
O7 0.00103 -0.00147 -0.00226
O8 -0.00015 0.00006 0.00049
O9 -0.00017 -0.00058 -0.00171
O10 -0.00030 0.00121 0.00087
O11 0.00092 -0.00082 -0.00110
O12 -0.00029 -0.00006 -0.00131
O13 -0.00001 0.00053 0.00039
O14 0.00397 -0.00664 -0.00015
O15 -0.00108 0.00344 -0.00158
O16 -0.00007 -0.00112 0.00282
O17 0.00053 -0.00188 -0.00141
O18 -0.00115 -0.00147 -0.00193
O19 0.00068 -0.00149 -0.00258
O20 0.00076 0.00093 0.00470
O21 -0.00537 -0.00224 -0.00392
O22 -0.00078 -0.00154 0.00011
O23 0.00624 0.00059 -0.00433
O24 0.00190 -0.00049 -0.00127
O25 0.00030 -0.00014 0.00132
O26 -0.00009 0.00072 0.00087
O27 -0.00072 0.00171 0.00008
O28 -0.00120 -0.00771 -0.00009
O29 -0.00110 -0.00125 0.00324
O30 0.00179 0.00132 0.00114
O31 -0.01758 0.11613 0.09740
O32 -0.00024 -0.00022 0.00132
O33 -0.00097 0.00248 0.00333
O34 0.00082 -0.00272 0.00298
O35 0.01577 -0.00465 -0.02010
O36 0.00292 0.02057 0.03091
Se1 -0.00082 0.00043 0.00326
Se2 -0.00070 0.00040 0.00210
Se3 0.00074 0.00207 -0.00124
Se4 -0.00167 0.00426 -0.00247
Se5 -0.00374 0.00044 0.00257
Se6 0.00159 -0.00203 0.00339
Se7 -0.00486 0.00615 0.00059
Se8 0.00093 -0.00237 -0.00191
Se9 -0.00013 -0.09527 -0.10960
Se10 0.00008 -0.00532 -0.00478
Se11 -0.00001 -0.00017 -0.00300
Se12 0.00072 0.00146 -0.00127
Sr1 0.00214 0.00152 0.00014
Sr2 0.00000 0.00053 0.00223
Sr3 -0.00128 0.00568 -0.00053
Sr4 -0.00004 -0.00025 0.00023
Ba1 -0.00610 -0.01065 0.00734
Ba2 0.00163 0.00147 0.00115
Ba3 0.00001 -0.00118 -0.00135
Ba4 0.00249 -0.00776 0.00082
Ba5 -0.00137 -0.00249 0.00039
Ba6 0.00092 0.00187 -0.00115
Pb1 -0.00130 0.00231 -0.00025
Pb2 0.00231 -0.00850 -0.00347

O31 moved by -0.00066 -0.00457 0.01427; energy -160025.060651
O1 0.00185 -0.00070 0.00007
O2 -0.00233 -0.00294 0.00503
O3 0.00028 0.00123 0.00174
O4 -0.00045 -0.00226 0.00094
O5 0.00011 -0.00006 0.00450
O6 0.00036 0.00148 0.00437
O7 -0.00104 0.00122 0.00300
O8 0.00034 -0.00018 0.00117
O9 -0.00027 0.00163 0.00435
O10 -0.00153 -0.00307 0.00643
O11 -0.00055 0.00067 0.00102
O12 -0.00076 -0.00081 0.00128
O13 0.00048 -0.00027 0.00419
O14 0.00180 -0.00083 -0.00090
O15 -0.00006 0.00282 0.00095
O16 -0.00191 -0.00259 0.00526
O17 0.00070 -0.00412 -0.00348
O18 -0.00191 0.00099 0.00028
O19 -0.00119 0.00089 0.00216
O20 0.00575 -0.00196 0.01396
O21 0.00103 0.00328 0.00005
O22 -0.00064 -0.00061 -0.00026
O23 -0.00689 0.00690 0.00182
O24 0.00033 0.00295 -0.00211
O25 -0.00110 -0.00301 -0.00129
O26 -0.00088 -0.00116 0.00117
O27 -0.00027 0.00221 -0.00518
O28 0.00083 -0.00071 -0.00546
O29 -0.00033 -0.00061 -0.00042
O30 -0.00046 0.00073 -0.00276
O31 0.03532 -0.04848 -0.35009
O32 -0.00071 -0.00011 -0.00137
O33 0.00161 -0.00062 -0.00116
O34 0.00049 -0.00200 0.00005
O35 -0.02527 0.01444 -0.00217
O36 -0.00406 -0.01613 0.04471
Se1 0.00051 -0.00065 -0.00207
Se2 0.00145 -0.00310 -0.00683
Se3 0.00182 0.00298 -0.00532
Se4 -0.00205 0.00190 -0.00168
Se5 0.00401 -0.00406 0.00163
Se6 0.00176 -0.00442 -0.00194
Se7 -0.00166 0.00250 0.00534
Se8 0.00110 0.00053 -0.01069
Se9 0.00847 0.06739 0.28290
Se10 0.00038 -0.00380 0.00432
Se11 0.00134 0.00423 -0.00199
Se12 0.00077 0.00177 0.00107
Sr1 -0.00272 -0.00268 0.00079
Sr2 -0.00013 -0.00204 -0.00336
Sr3 0.00085 -0.00475 0.00180
Sr4 0.00026 -0.00026 -0.00267
Ba1 -0.00566 -0.00542 0.00813
Ba2 0.00073 0.00021 -0.00223
Ba3 -0.00476 0.00282 -0.00850
Ba4 0.00024 -0.00975 0.00922
Ba5 0.00686 0.00207 -0.00670
Ba6 0.00130 0.00103 0.00210
Pb1 -0.00072 0.00255 -0.00287
Pb2 -0.01280 0.00274 0.00770

O31 moved by 0.00066 0.00457 -0.01427; energy -160025.060570
O1 0.00093 -0.00080 0.00013
O2 0.00247 0.00271 -0.00585
O3 0.00003 -0.00167 -0.00146
O4 0.00103 0.00093 -0.00173
O5 -0.00015 -0.00026 -0.00467
O6 -0.00027 -0.00158 -0.00386
O7 0.00146 -0.00201 -0.00301
O8 -0.00049 0.00051 -0.00127
O9 -0.00022 -0.00094 -0.00425
O10 0.00149 0.00551 -0.00576
O11 0.00126 -0.00078 -0.00151
O12 0.00013 0.00107 -0.00267
O13 0.00047 -0.00051 -0.00401
O14 -0.00043 0.00100 0.00100
O15 -0.00137 0.00053 -0.00135
O16 0.00049 0.00175 -0.00421
O17 -0.00066 0.00236 -0.00006
O18 -0.00003 -0.00041 0.00026
O19 0.00072 -0.00229 -0.00353
O20 -0.00535 0.00220 -0.01222
O21 -0.00153 -0.00242 0.00156
O22 -0.00043 0.00048 0.00011
O23 0.00723 -0.00558 -0.00246
O24 0.00000 -0.00240 0.00090
O25 0.00026 0.00295 0.00278
O26 0.00158 0.00137 -0.00056
O27 -0.00190 -0.00335 0.00635
O28 -0.00009 -0.00010 0.00433
O29 0.00056 0.00073 0.00104
O30 -0.00093 -0.00187 0.00454
O31 -0.03366 0.05766 0.37188
O32 0.00019 0.00114 0.00373
O33 -0.00181 0.00096 0.00501
O34 -0.00109 0.00039 0.00070
O35 0.02688 -0.01416 0.00422
O36 0.00382 0.01641 -0.04555
Se1 -0.00142 -0.00027 0.00445
Se2 -0.00129 0.00218 0.00502
Se3 -0.00219 -0.00097 0.00489
Se4 -0.00090 0.00089 -0.00033
Se5 -0.00397 0.00458 0.00121
Se6 0.00156 0.00027 0.00057
Se7 0.00007 -0.00135 0.00060
Se8 -0.00169 -0.00287 0.00939
Se9 -0.00931 -0.07552 -0.30425
Se10 0.00265 0.00433 -0.00907
Se11 -0.00231 -0.00370 0.00083
Se12 0.00140 -0.00187 -0.00301
Sr1 0.00293 0.00251 -0.00176
Sr2 0.00023 0.00228 0.00397
Sr3 -0.00137 0.00552 -0.00273
Sr4 -0.00029 0.00093 0.00263
Ba1 0.00619 0.00426 -0.00650
Ba2 0.00174 -0.00042 0.00262
Ba3 0.00608 -0.00255 0.00809
Ba4 -0.00136 0.00912 -0.00881
Ba5 -0.00798 -0.00149 0.00486
Ba6 -0.00032 0.00014 -0.00267
Pb1 -0.00079 -0.00251 0.00091
Pb2 0.01177 -0.00300 -0.00946

O32 moved by 0.01500 0.00000 0.00000; energy -160025.062424
O1 0.00691 -0.00505 -0.00427
O2 -0.00048 0.00022 0.00127
O3 0.00234 -0.00164 0.00252
O4 0.00024 -0.00024 0.00088
O5 -0.00045 -0.00016 0.00012
O6 0.00279 0.00029 -0.00131
O7 -0.00155 -0.00172 0.00510
O8 0.00118 -0.00047 -0.00151
O9 0.00029 0.00021 -0.00023
O10 0.00019 0.00144 0.00018
O11 -0.00169 0.00010 -0.00116
O12 -0.00076 -0.00052 0.00013
O13 0.00137 -0.00044 0.00020
O14 0.00722 0.00037 -0.00005
O15 -0.00080 0.00164 -0.00033
O16 -0.00162 0.00016 0.00065
O17 0.00110 -0.00019 0.00068
O18 -0.00091 0.00055 0.00043
O19 -0.00029 -0.00060 -0.00037
O20 0.00121 -0.00043 -0.00065
O21 -0.00047 -0.00064 0.00110
O22 -0.01082 -0.00434 -0.01220
O23 0.00047 0.00083 -0.00018
O24 0.00008 -0.00067 0.00013
O25 0.00124 -0.02283 -0.04049
O26 -0.00163 0.00049 0.00008
O27 -0.00198 0.00225 0.00062
O28 0.00649 -0.00053 0.00095
O29 0.00208 0.00610 0.00372
O30 -0.00175 -0.00131 0.00106
O31 0.00200 -0.00009 -0.00083
O32 -0.08647 0.00917 0.04419
O33 -0.00054 0.00127 0.00157
O34 0.00061 -0.00155 0.00046
O35 0.00279 -0.00190 0.00088
O36 0.00051 -0.00001 0.00070
Se1 0.00158 -0.00134 -0.00100
Se2 -0.00154 0.00180 -0.00122
Se3 0.00188 0.00041 -0.00135
Se4 -0.00611 0.00307 -0.00048
Se5 0.00010 0.00066 0.00086
Se6 0.00174 -0.00199 -0.00070
Se7 -0.00578 0.00133 -0.00216
Se8 -0.00051 -0.00119 0.00014
Se9 -0.00328 0.00069 0.00057
Se10 0.00211 -0.00109 -0.00188
Se11 0.00117 -0.00104 -0.00312
Se12 0.06093 0.01193 0.01451
Sr1 0.01159 0.00509 -0.00438
Sr2 -0.00077 -0.00012 -0.00007
Sr3 0.00543 0.00049 -0.00184
Sr4 0.00117 0.00048 0.00051
Ba1 -0.00149 -0.00213 -0.00063
Ba2 0.00182 0.00074 -0.00032
Ba3 -0.00024 -0.00005 -0.00015
Ba4 -0.00204 -0.00048 0.00048
Ba5 0.00020 0.00084 -0.00086
Ba6 0.00636 -0.00159 0.00011
Pb1 -0.00302 -0.00167 -0.00003
Pb2 -0.00020 0.00540 -0.00104

O32 moved by -0.01500 0.00000 0.00000; energy -160025.062427
O1 -0.00409 0.00349 0.00439
O2 0.00068 -0.00045 -0.00217
O3 -0.00205 0.00127 -0.00233
O4 0.00034 -0.00113 -0.00168
O5 0.00043 -0.00018 -0.00031
O6 -0.00269 -0.00036 0.00180
O7 0.00198 0.00096 -0.00516
O8 -0.00133 0.00078 0.00137
O9 -0.00078 0.00050 0.00027
O10 -0.00022 0.00104 0.00047
O11 0.00239 -0.00021 0.00063
O12 0.00014 0.00082 -0.00156
O13 -0.00043 -0.00036 -0.00004
O14 -0.00580 -0.00016 0.00023
O15 -0.00064 0.00169 -0.00008
O16 0.00028 -0.00108 0.00046
O17 -0.00110 -0.00149 -0.00410
O18 -0.00101 0.00005 0.00013
O19 -0.00018 -0.00080 -0.00101
O20 -0.00093 0.00075 0.00219
O21 -0.00001 0.00152 0.00059
O22 0.00993 0.00444 0.01183
O23 -0.00007 0.00043 -0.00044
O24 0.00022 0.00121 -0.00131
O25 -0.00235 0.02326 0.04272
O26 0.00234 -0.00030 0.00052
O27 -0.00026 -0.00344 0.00060
O28 -0.00563 -0.00032 -0.00199
O29 -0.00184 -0.00605 -0.00318
O30 0.00029 0.00016 0.00072
O31 -0.00008 -0.00035 -0.00007
O32 0.08696 -0.00851 -0.03888
O33 0.00030 -0.00091 0.00226
O34 -0.00122 -0.00008 0.00026
O35 -0.00138 0.00241 0.00103
O36 -0.00089 -0.00001 0.00036
Se1 -0.00248 0.00039 0.00345
Se2 0.00170 -0.00280 -0.00055
Se3 -0.00230 0.00168 0.00094
Se4 0.00316 -0.00025 -0.00149
Se5 -0.00005 -0.00014 0.00195
Se6 0.00158 -0.00218 -0.00071
Se7 0.00422 -0.00017 0.00788
Se8 -0.00010 -0.00113 -0.00141
Se9 0.00181 0.00031 0.00000
Se10 0.00101 0.00165 -0.00285
Se11 -0.00214 0.00163 0.00202
Se12 -0.05872 -0.01288 -0.01883
Sr1 -0.01107 -0.00487 0.00295
Sr2 0.00086 0.00039 0.00070
Sr3 -0.00738 0.00041 0.00051
Sr4 -0.00119 0.00021 -0.00051
Ba1 0.00279 0.00154 0.00163
Ba2 0.00072 -0.00100 0.00077
Ba3 0.00150 0.00032 -0.00024
Ba4 0.00093 -0.00030 -0.00019
Ba5 -0.00127 -0.00029 -0.00094
Ba6 -0.00542 0.00274 -0.00075
Pb1 0.00142 0.00167 -0.00193
Pb2 -0.00086 -0.00552 -0.00090

O32 moved by -0.00213 0.01485 -0.00001; energy -160025.062211
O1 -0.00477 -0.00005 0.00435
O2 0.00034 -0.00005 0.00156
O3 0.00001 -0.00115 0.00005
O4 0.00072 -0.00250 0.00133
O5 0.00003 0.00092 0.00160
O6 0.00095 0.00037 -0.00057
O7 -0.00089 -0.00112 -0.00553
O8 -0.00084 0.00120 0.00208
O9 -0.00076 -0.00021 0.00028
O10 -0.00011 0.00130 0.00084
O11 0.00109 -0.00111 -0.00053
O12 0.00001 0.00016 -0.00161
O13 -0.00008 0.00045 0.00115
O14 -0.00114 -0.00162 -0.00092
O15 -0.00067 0.00207 -0.00030
O16 -0.00080 0.00047 0.00182
O17 0.00064 -0.00293 -0.00327
O18 -0.00047 -0.00076 -0.00018
O19 -0.00011 -0.00053 -0.00100
O20 -0.00038 0.00095 0.00316
O21 0.00071 0.00210 -0.00161
O22 -0.00229 -0.02005 -0.03220
O23 -0.00044 0.00191 -0.00039
O24 -0.00090 0.00226 -0.00324
O25 -0.01663 0.00404 0.02035
O26 0.00056 0.00153 0.00262
O27 0.00115 0.00949 0.00061
O28 0.00053 -0.00302 -0.00041
O29 0.00561 0.00441 0.00487
O30 -0.00445 0.00651 0.00091
O31 0.00060 0.00047 -0.00083
O32 0.02057 -0.11368 -0.08704
O33 -0.00047 0.00107 0.00119
O34 -0.00184 0.00049 0.00087
O35 -0.00060 0.00103 0.00034
O36 0.00003 0.00173 0.00009
Se1 -0.00158 0.00123 0.00262
Se2 -0.00051 0.00001 -0.00098
Se3 0.00046 0.00046 -0.00322
Se4 0.00177 0.00049 -0.00218
Se5 0.00022 -0.00271 0.00268
Se6 0.00103 -0.00165 0.00092
Se7 0.00054 0.00588 0.00545
Se8 0.00009 -0.00198 -0.00284
Se9 -0.00010 -0.00084 0.00096
Se10 0.00577 -0.00547 0.00080
Se11 -0.00078 -0.00010 -0.00518
Se12 -0.00074 0.09311 0.10257
Sr1 0.00459 0.01060 -0.00508
Sr2 0.00016 0.00062 -0.00042
Sr3 -0.00498 0.00831 -0.00017
Sr4 0.00003 -0.00001 -0.00226
Ba1 -0.00165 -0.00183 -0.00033
Ba2 0.00165 0.00127 0.00119
Ba3 0.00011 -0.00150 -0.00105
Ba4 -0.00098 -0.00217 0.00135
Ba5 -0.00005 -0.00171 -0.00104
Ba6 -0.00126 0.00564 -0.00081
Pb1 0.00009 0.00341 -0.00228
Pb2 0.00122 -0.00719 -0.00112

O32 moved by 0.00213 -0.01485 0.00001; energy -160025.062182
O1 0.00761 -0.00144 -0.00421
O2 -0.00014 -0.00018 -0.00245
O3 0.00032 0.00074 0.00023
O4 -0.00015 0.00117 -0.00213
O5 -0.00006 -0.00126 -0.00179
O6 -0.00085 -0.00046 0.00109
O7 0.00129 0.00034 0.00549
O8 0.00070 -0.00089 -0.00223
O9 0.00026 0.00092 -0.00019
O10 0.00007 0.00116 -0.00019
O11 -0.00039 0.00102 0.00003
O12 -0.00063 0.00012 0.00020
O13 0.00103 -0.00125 -0.00099
O14 0.00254 0.00186 0.00105
O15 -0.00077 0.00125 -0.00010
O16 -0.00055 -0.00139 -0.00072
O17 -0.00060 0.00122 -0.00021
O18 -0.00148 0.00137 0.00075
O19 -0.00036 -0.00086 -0.00036
O20 0.00067 -0.00064 -0.00162
O21 -0.00121 -0.00124 0.00335
O22 0.00107 0.01990 0.03222
O23 0.00085 -0.00066 -0.00023
O24 0.00124 -0.00172 0.00210
O25 0.01573 -0.00429 -0.01846
O26 0.00010 -0.00134 -0.00206
O27 -0.00330 -0.01049 0.00065
O28 0.00019 0.00217 -0.00069
O29 -0.00546 -0.00431 -0.00434
O30 0.00301 -0.00780 0.00086
O31 0.00132 -0.00092 -0.00008
O32 -0.02148 0.11730 0.08801
O33 0.00025 -0.00077 0.00258
O34 0.00128 -0.00208 -0.00018
O35 0.00202 -0.00058 0.00157
O36 -0.00041 -0.00179 0.00097
Se1 0.00068 -0.00218 -0.00023
Se2 0.00067 -0.00095 -0.00084
Se3 -0.00086 0.00162 0.00281
Se4 -0.00475 0.00227 0.00023
Se5 -0.00018 0.00327 0.00009
Se6 0.00231 -0.00251 -0.00237
Se7 -0.00213 -0.00478 0.00041
Se8 -0.00070 -0.00033 0.00157
Se9 -0.00141 0.00190 -0.00039
Se10 -0.00269 0.00607 -0.00545
Se11 -0.00014 0.00066 0.00410
Se12 0.00290 -0.09430 -0.10347
Sr1 -0.00417 -0.01074 0.00390
Sr2 -0.00006 -0.00037 0.00104
Sr3 0.00440 -0.00761 -0.00083
Sr4 -0.00005 0.00070 0.00225
Ba1 0.00292 0.00127 0.00135
Ba2 0.00085 -0.00152 -0.00078
Ba3 0.00114 0.00178 0.00067
Ba4 -0.00013 0.00136 -0.00106
Ba5 -0.00099 0.00229 -0.00074
Ba6 0.00259 -0.00581 0.00031
Pb1 -0.00164 -0.00341 0.00034
Pb2 -0.00227 0.00715 -0.00083

O32 moved by -0.00066 -0.00457 0.01427; energy -160025.060490
O1 -0.00808 0.00648 0.00311
O2 0.00046 0.00120 0.00292
O3 -0.00021 -0.00178 0.00272
O4 0.00160 0.00153 0.00153
O5 0.00023 0.00135 0.00343
O6 -0.00259 -0.00191 0.00468
O7 0.00583 -0.00477 0.01664
O8 -0.00129 0.00196 0.00313
O9 -0.00064 -0.00003 0.00505
O10 -0.00044 0.00070 0.00213
O11 -0.00007 0.00007 0.00445
O12 -0.00157 -0.00484 0.00609
O13 -0.00049 0.00032 0.00146
O14 -0.00021 0.00043 -0.00238
O15 -0.00166 -0.00007 0.00185
O16 -0.00085 0.00079 0.00199
O17 0.00076 -0.00148 -0.00478
O18 -0.00207 -0.00107 0.00127
O19 0.00008 -0.00109 0.00066
O20 -0.00056 0.00160 0.00350
O21 -0.00081 0.00073 0.00034
O22 -0.00548 -0.01757 0.04326
O23 0.00058 0.00082 -0.00026
O24 0.00086 -0.00084 -0.00109
O25 -0.02529 0.01474 -0.00170
O26 -0.00062 0.00131 0.00050
O27 -0.00125 -0.00345 -0.00433
O28 -0.00169 0.00219 -0.00554
O29 0.00174 0.00355 -0.00139
O30 0.00131 -0.00150 -0.00037
O31 -0.00003 -0.00072 -0.00300
O32 0.04102 -0.04809 -0.38044
O33 0.00011 -0.00298 0.00041
O34 -0.00031 0.00190 -0.00123
O35 0.00052 -0.00104 -0.00132
O36 -0.00024 0.00015 0.00004
Se1 0.00078 0.00120 -0.01099
Se2 0.00129 0.00005 -0.00570
Se3 0.00089 -0.00091 -0.00535
Se4 0.00331 -0.00326 -0.00070
Se5 -0.00052 0.00067 0.00070
Se6 0.00363 0.00221 -0.00308
Se7 -0.00020 -0.00330 0.00966
Se8 0.00067 -0.00144 -0.00366
Se9 -0.00026 0.00142 0.00255
Se10 0.00011 0.00272 -0.00092
Se11 -0.00073 -0.00332 -0.00155
Se12 -0.00178 0.07258 0.31576
Sr1 -0.00142 -0.00202 0.00407
Sr2 0.00014 -0.00010 -0.00259
Sr3 -0.00801 0.00050 0.00624
Sr4 -0.00010 -0.00195 -0.00411
Ba1 -0.00175 -0.00268 0.00180
Ba2 -0.00322 0.00240 -0.00758
Ba3 0.00036 0.00002 -0.00261
Ba4 0.00033 -0.00021 0.00279
Ba5 -0.00115 0.00262 -0.00202
Ba6 0.00143 -0.00976 0.00946
Pb1 0.00654 0.00239 -0.00752
Pb2 0.00103 -0.00839 0.00201

O32 moved by 0.00066 0.00457 -0.01427; energy -160025.060559
O1 0.01093 -0.00804 -0.00289
O2 -0.00026 -0.00140 -0.00377
O3 0.00055 0.00133 -0.00242
O4 -0.00105 -0.00293 -0.00231
O5 -0.00025 -0.00167 -0.00358
O6 0.00274 0.00186 -0.00420
O7 -0.00553 0.00409 -0.01683
O8 0.00116 -0.00164 -0.00325
O9 0.00017 0.00072 -0.00497
O10 0.00040 0.00178 -0.00147
O11 0.00078 -0.00018 -0.00496
O12 0.00094 0.00515 -0.00751
O13 0.00143 -0.00111 -0.00129
O14 0.00153 -0.00022 0.00247
O15 0.00020 0.00336 -0.00225
O16 -0.00050 -0.00167 -0.00088
O17 -0.00076 -0.00025 0.00121
O18 0.00011 0.00165 -0.00072
O19 -0.00054 -0.00032 -0.00205
O20 0.00085 -0.00127 -0.00196
O21 0.00033 0.00015 0.00130
O22 0.00424 0.01707 -0.04158
O23 -0.00018 0.00044 -0.00037
O24 -0.00054 0.00140 -0.00013
O25 0.02425 -0.01465 0.00299
O26 0.00130 -0.00111 0.00012
O27 -0.00098 0.00221 0.00556
O28 0.00236 -0.00307 0.00445
O29 -0.00146 -0.00337 0.00206
O30 -0.00278 0.00039 0.00216
O31 0.00194 0.00029 0.00208
O32 -0.04021 0.03987 0.35922
O33 -0.00035 0.00335 0.00343
O34 -0.00030 -0.00352 0.00197
O35 0.00089 0.00150 0.00321
O36 -0.00014 -0.00018 0.00103
Se1 -0.00170 -0.00212 0.01340
Se2 -0.00116 -0.00096 0.00388
Se3 -0.00127 0.00295 0.00488
Se4 -0.00626 0.00605 -0.00132
Se5 0.00055 -0.00015 0.00214
Se6 -0.00026 -0.00627 0.00171
Se7 -0.00129 0.00446 -0.00371
Se8 -0.00127 -0.00089 0.00237
Se9 -0.00123 -0.00039 -0.00197
Se10 0.00303 -0.00216 -0.00385
Se11 -0.00020 0.00393 0.00037
Se12 0.00214 -0.06384 -0.29464
Sr1 0.00248 0.00256 -0.00583
Sr2 -0.00004 0.00037 0.00319
Sr3 0.00740 0.00033 -0.00726
Sr4 0.00007 0.00266 0.00407
Ba1 0.00299 0.00210 -0.00075
Ba2 0.00562 -0.00263 0.00796
Ba3 0.00089 0.00024 0.00219
Ba4 -0.00142 -0.00062 -0.00247
Ba5 0.00010 -0.00209 0.00019
Ba6 -0.00040 0.01069 -0.01011
Pb1 -0.00795 -0.00241 0.00559
Pb2 -0.00208 0.00824 -0.00392

O33 moved by 0.01500 0.00000 0.00000; energy -160025.062434
O1 0.00064 -0.00101 0.00012
O2 -0.00193 -0.00012 -0.00149
O3 0.00124 -0.00074 0.00029
O4 0.00107 -0.00049 -0.00024
O5 -0.00198 -0.00112 0.00333
O6 0.00632 -0.00432 -0.00423
O7 0.00235 0.00537 0.00335
O8 -0.00045 0.00140 0.00004
O9 0.00106 -0.00005 -0.00137
O10 0.00293 -0.00054 0.00310
O11 -0.00151 0.00048 -0.00031
O12 -0.00055 0.00072 0.00098
O13 0.00366 0.00008 -0.00181
O14 0.00103 0.00027 0.00030
O15 -0.00057 0.00186 -0.00028
O16 -0.00112 -0.00085 0.00118
O17 0.00020 -0.00081 -0.00128
O18 -0.00023 0.00024 0.00047
O19 -0.00070 -0.00067 -0.00045
O20 0.00071 0.00002 0.00029
O21 0.00067 0.00006 -0.00015
O22 -0.00059 -0.00012 -0.00022
O23 -0.00038 0.00098 0.00115
O24 -0.00053 0.00062 -0.00049
O25 -0.00046 0.00029 0.00088
O26 0.00232 -0.00210 0.00044
O27 -0.01249 -0.00470 -0.01053
O28 0.00026 -0.00139 0.00015
O29 0.00094 0.00012 -0.00018
O30 -0.00309 -0.01978 -0.03829
O31 0.00217 0.00085 0.00177
O32 -0.00067 0.00010 0.00127
O33 -0.08535 0.00935 0.04146
O34 -0.00119 0.00063 0.00038
O35 0.00774 0.00072 0.00105
O36 0.00502 0.00055 0.00031
Se1 0.00110 -0.00206 -0.00155
Se2 -0.00476 0.00096 -0.00038
Se3 0.00165 0.00018 -0.00218
Se4 -0.00113 0.00029 -0.00118
Se5 0.00199 -0.00020 0.00047
Se6 0.00148 -0.00196 -0.00028
Se7 -0.00091 0.00092 0.00228
Se8 -0.00197 0.00151 -0.00094
Se9 -0.00489 -0.00166 -0.00351
Se10 0.06134 0.01112 0.01551
Se11 -0.00307 0.00068 -0.00018
Se12 0.00127 0.00003 -0.00099
Sr1 0.00629 -0.00195 0.00014
Sr2 -0.00074 -0.00021 0.00024
Sr3 -0.00161 0.00030 0.00008
Sr4 0.00076 0.00068 -0.00011
Ba1 0.00096 0.00072 -0.00007
Ba2 0.00235 0.00009 0.00054
Ba3 0.01125 0.00658 -0.00602
Ba4 -0.00254 -0.00208 -0.00070
Ba5 0.00824 -0.00089 -0.00090
Ba6 0.00109 0.00355 0.00001
Pb1 -0.00175 -0.00029 -0.00154
Pb2 -0.00294 -0.00219 0.00028

O33 moved by -0.01500 0.00000 0.00000; energy -160025.062433
O1 0.00213 -0.00047 0.00008
O2 0.00212 -0.00011 0.00060
O3 -0.00093 0.00029 -0.00001
O4 -0.00050 -0.00086 -0.00055
O5 0.00197 0.00081 -0.00354
O6 -0.00619 0.00416 0.00468
O7 -0.00193 -0.00622 -0.00340
O8 0.00030 -0.00106 -0.00013
O9 -0.00156 0.00074 0.00144
O10 -0.00300 0.00306 -0.00254
O11 0.00224 -0.00059 -0.00018
O12 -0.00007 -0.00047 -0.00240
O13 -0.00271 -0.00084 0.00194
O14 0.00032 -0.00006 -0.00018
O15 -0.00088 0.00147 -0.00014
O16 -0.00021 -0.00003 -0.00010
O17 -0.00018 -0.00090 -0.00223
O18 -0.00171 0.00034 0.00009
O19 0.00024 -0.00074 -0.00095
O20 -0.00042 0.00032 0.00121
O21 -0.00115 0.00081 0.00182
O22 -0.00046 0.00002 0.00006
O23 0.00078 0.00027 -0.00181
O24 0.00085 -0.00009 -0.00071
O25 -0.00035 -0.00036 0.00060
O26 -0.00163 0.00234 0.00017
O27 0.01042 0.00378 0.01143
O28 0.00045 0.00052 -0.00124
O29 -0.00071 0.00001 0.00078
O30 0.00146 0.01906 0.04075
O31 -0.00029 -0.00125 -0.00261
O32 0.00017 0.00095 0.00110
O33 0.08601 -0.00932 -0.03484
O34 0.00057 -0.00227 0.00036
O35 -0.00625 -0.00026 0.00090
O36 -0.00535 -0.00059 0.00080
Se1 -0.00203 0.00116 0.00395
Se2 0.00494 -0.00187 -0.00142
Se3 -0.00203 0.00187 0.00180
Se4 -0.00182 0.00250 -0.00083
Se5 -0.00197 0.00074 0.00238
Se6 0.00186 -0.00217 -0.00111
Se7 -0.00066 0.00023 0.00360
Se8 0.00136 -0.00389 -0.00029
Se9 0.00345 0.00266 0.00395
Se10 -0.05818 -0.01134 -0.02244
Se11 0.00213 -0.00014 -0.00095
Se12 0.00084 -0.00019 -0.00094
Sr1 -0.00610 0.00175 -0.00117
Sr2 0.00085 0.00048 0.00039
Sr3 0.00106 0.00050 -0.00101
Sr4 -0.00079 -0.00001 0.00008
Ba1 0.00036 -0.00133 0.00116
Ba2 0.00012 -0.00031 -0.00013
Ba3 -0.00976 -0.00598 0.00522
Ba4 0.00149 0.00129 0.00099
Ba5 -0.01059 0.00163 -0.00132
Ba6 -0.00013 -0.00236 -0.00059
Pb1 0.00024 0.00030 -0.00040
Pb2 0.00180 0.00201 -0.00218

O33 moved by -0.00213 0.01485 -0.00001; energy -160025.062229
O1 -0.00207 0.00521 0.00021
O2 0.00046 -0.00115 -0.00099
O3 -0.00060 0.00131 0.00007
O4 0.00049 0.00113 -0.00075
O5 -0.00083 -0.00079 -0.00351
O6 -0.00795 0.00103 0.00536
O7 0.00599 0.00395 0.00447
O8 -0.00039 0.00128 -0.00023
O9 -0.00128 0.00128 0.00249
O10 0.00043 0.00048 -0.00018
O11 0.00046 0.00157 0.00198
O12 0.00037 -0.00168 0.00122
O13 0.00144 0.00035 -0.00093
O14 0.00008 0.00127 0.00005
O15 -0.00072 0.00201 0.00040
O16 -0.00028 -0.00056 -0.00025
O17 0.00010 -0.00079 -0.00214
O18 -0.00143 0.00108 0.00123
O19 -0.00028 0.00037 0.00098
O20 -0.00052 -0.00049 0.00110
O21 -0.00063 0.00113 0.00288
O22 -0.00046 0.00051 -0.00021
O23 0.00038 0.00083 0.00144
O24 0.00010 0.00135 0.00048
O25 0.00020 -0.00130 0.00019
O26 -0.00081 0.00089 -0.00020
O27 -0.00279 -0.02098 -0.03535
O28 -0.00061 0.00146 -0.00291
O29 -0.00001 0.00085 0.00003
O30 -0.01602 0.00170 0.01877
O31 0.00162 -0.00257 -0.00225
O32 0.00087 0.00164 -0.00169
O33 0.02109 -0.11078 -0.08791
O34 0.00119 0.00605 -0.00026
O35 -0.00163 -0.00148 -0.00025
O36 -0.00041 -0.00276 0.00097
Se1 -0.00079 -0.00109 -0.00357
Se2 0.00385 -0.00185 -0.00197
Se3 -0.00095 0.00252 0.00125
Se4 0.00180 -0.00392 0.00125
Se5 0.00057 -0.00060 -0.00135
Se6 0.00203 -0.00301 -0.00266
Se7 -0.00043 -0.00199 0.00413
Se8 -0.00109 -0.00110 -0.00048
Se9 0.00054 0.00658 0.00312
Se10 -0.00092 0.09786 0.10919
Se11 0.00024 -0.00111 -0.00004
Se12 0.00035 0.00039 0.00102
Sr1 -0.00063 0.00106 -0.00033
Sr2 -0.00046 -0.00147 -0.00058
Sr3 -0.00085 -0.00118 0.00067
Sr4 0.00044 -0.00158 -0.00028
Ba1 0.00116 0.00126 0.00150
Ba2 0.00141 -0.00053 -0.00217
Ba3 0.00638 0.01104 -0.00653
Ba4 -0.00278 -0.00218 -0.00056
Ba5 -0.00707 0.00764 -0.00095
Ba6 0.00164 -0.00472 -0.00052
Pb1 -0.00073 0.00076 -0.00198
Pb2 0.00077 0.00381 -0.00247

O33 moved by 0.00213 -0.01485 0.00001; energy -160025.062210
O1 0.00489 -0.00682 -0.00002
O2 -0.00027 0.00094 0.00012
O3 0.00094 -0.00173 0.00019
O4 0.00008 -0.00250 -0.00004
O5 0.00079 0.00045 0.00334
O6 0.00815 -0.00112 -0.00491
O7 -0.00566 -0.00476 -0.00453
O8 0.00025 -0.00097 0.00008
O9 0.00080 -0.00059 -0.00242
O10 -0.00045 0.00200 0.00085
O11 0.00023 -0.00169 -0.00251
O12 -0.00101 0.00198 -0.00263
O13 -0.00050 -0.00115 0.00110
O14 0.00128 -0.00106 0.00007
O15 -0.00073 0.00131 -0.00081
O16 -0.00106 -0.00033 0.00134
O17 -0.00007 -0.00093 -0.00135
O18 -0.00051 -0.00050 -0.00068
O19 -0.00018 -0.00178 -0.00238
O20 0.00080 0.00083 0.00045
O21 0.00015 -0.00026 -0.00121
O22 -0.00061 -0.00063 0.00007
O23 0.00003 0.00042 -0.00208
O24 0.00022 -0.00082 -0.00168
O25 -0.00104 0.00123 0.00130
O26 0.00151 -0.00071 0.00081
O27 0.00041 0.01978 0.03671
O28 0.00136 -0.00233 0.00185
O29 0.00025 -0.00074 0.00055
O30 0.01453 -0.00298 -0.01661
O31 0.00029 0.00214 0.00134
O32 -0.00141 -0.00062 0.00413
O33 -0.02164 0.11387 0.08997
O34 -0.00176 -0.00758 0.00102
O35 0.00307 0.00197 0.00215
O36 0.00004 0.00273 0.00008
Se1 -0.00010 0.00016 0.00600
Se2 -0.00371 0.00090 0.00016
Se3 0.00057 -0.00047 -0.00169
Se4 -0.00480 0.00673 -0.00320
Se5 -0.00054 0.00113 0.00420
Se6 0.00130 -0.00111 0.00127
Se7 -0.00114 0.00317 0.00171
Se8 0.00049 -0.00121 -0.00081
Se9 -0.00204 -0.00558 -0.00255
Se10 0.00403 -0.09831 -0.11249
Se11 -0.00121 0.00170 -0.00109
Se12 0.00180 -0.00053 -0.00301
Sr1 0.00115 -0.00267 -0.00055
Sr2 0.00056 0.00175 0.00121
Sr3 0.00031 0.00196 -0.00161
Sr4 -0.00045 0.00228 0.00027
Ba1 0.00012 -0.00188 -0.00045
Ba2 0.00106 0.00030 0.00258
Ba3 -0.00494 -0.01075 0.00591
Ba4 0.00171 0.00142 0.00088
Ba5 0.00596 -0.00719 -0.00095
Ba6 -0.00065 0.00595 -0.00007
Pb1 -0.00078 -0.00076 0.00002
Pb2 -0.00185 -0.00398 0.00059

O33 moved by -0.00066 -0.00457 0.01427; energy -160025.060559
O1 0.00290 -0.00167 -0.00099
O2 0.00072 -0.00017 0.00457
O3 -0.00029 0.00222 -0.00131
O4 0.00007 -0.00078 -0.00071
O5 0.00384 -0.00240 0.01066
O6 -0.00898 0.00644 0.00320
O7 0.00139 0.00240 -0.00201
O8 0.00045 -0.00300 -0.00163
O9 -0.00153 0.00172 0.00370
O10 -0.00217 -0.00004 0.00394
O11 -0.00046 0.00105 -0.00006
O12 0.00138 0.00236 0.00167
O13 -0.00243 -0.00256 0.00518
O14 0.00136 0.00013 0.00041
O15 -0.00116 0.00082 0.00151
O16 -0.00182 -0.00469 0.00691
O17 0.00064 -0.00151 -0.00048
O18 -0.00186 0.00122 0.00156
O19 -0.00010 0.00067 0.00288
O20 -0.00043 -0.00018 0.00639
O21 -0.00097 0.00197 0.00369
O22 -0.00166 -0.00241 0.00148
O23 0.00053 0.00193 0.00265
O24 0.00021 0.00160 0.00088
O25 -0.00171 -0.00163 0.00152
O26 0.00006 -0.00109 -0.00130
O27 -0.00492 -0.01799 0.04977
O28 0.00137 -0.00208 -0.00086
O29 -0.00053 -0.00057 -0.00234
O30 -0.02537 0.01117 -0.00207
O31 0.00211 -0.00077 -0.00352
O32 -0.00089 -0.00051 0.00029
O33 0.03771 -0.05124 -0.37274
O34 0.00019 -0.00194 -0.00406
O35 0.00053 0.00075 -0.00139
O36 -0.00054 0.00306 -0.00499
Se1 -0.00081 -0.00385 0.00052
Se2 0.00458 -0.00430 -0.00126
Se3 -0.00027 0.00319 -0.01098
Se4 -0.00274 0.00316 0.00115
Se5 0.00082 -0.00173 -0.00343
Se6 0.00263 -0.00247 -0.00402
Se7 -0.00151 0.00160 0.00200
Se8 0.00171 -0.00049 -0.00616
Se9 -0.00064 -0.00376 0.00729
Se10 0.00115 0.07233 0.30468
Se11 0.00001 0.00145 0.00171
Se12 0.00356 0.00525 -0.00265
Sr1 0.00033 -0.00816 0.01017
Sr2 -0.00036 0.00022 -0.00203
Sr3 0.00051 0.00087 0.00217
Sr4 -0.00029 0.00215 -0.00126
Ba1 -0.00441 0.00192 -0.00779
Ba2 0.00125 -0.00243 -0.00408
Ba3 -0.00243 -0.00320 0.00492
Ba4 -0.00298 -0.00300 0.00137
Ba5 -0.00554 0.00039 0.00574
Ba6 0.00124 -0.00419 0.00205
Pb1 -0.00057 -0.00004 -0.00479
Pb2 0.00711 0.00282 -0.00773

O33 moved by 0.00066 0.00457 -0.01427; energy -160025.060602
O1 -0.00015 0.00022 0.00120
O2 -0.00053 -0.00006 -0.00546
O3 0.00061 -0.00265 0.00161
O4 0.00051 -0.00057 -0.00008
O5 -0.00395 0.00214 -0.01093
O6 0.00913 -0.00658 -0.00264
O7 -0.00093 -0.00313 0.00207
O8 -0.00060 0.00336 0.00155
O9 0.00105 -0.00102 -0.00360
O10 0.00217 0.00248 -0.00326
O11 0.00116 -0.00115 -0.00041
O12 -0.00203 -0.00213 -0.00306
O13 0.00342 0.00180 -0.00505
O14 -0.00001 0.00008 -0.00031
O15 -0.00028 0.00251 -0.00191
O16 0.00046 0.00381 -0.00582
O17 -0.00061 -0.00022 -0.00304
O18 -0.00009 -0.00063 -0.00100
O19 -0.00037 -0.00207 -0.00426
O20 0.00073 0.00051 -0.00486
O21 0.00049 -0.00110 -0.00201
O22 0.00057 0.00225 -0.00163
O23 -0.00013 -0.00066 -0.00327
O24 0.00012 -0.00105 -0.00207
O25 0.00085 0.00154 -0.00005
O26 0.00064 0.00128 0.00191
O27 0.00254 0.01641 -0.04656
O28 -0.00064 0.00124 -0.00027
O29 0.00077 0.00069 0.00292
O30 0.02374 -0.01219 0.00369
O31 -0.00023 0.00031 0.00255
O32 0.00039 0.00155 0.00203
O33 -0.03667 0.04239 0.35340
O34 -0.00080 0.00031 0.00480
O35 0.00082 -0.00028 0.00326
O36 0.00012 -0.00313 0.00607
Se1 -0.00008 0.00295 0.00180
Se2 -0.00440 0.00335 -0.00060
Se3 -0.00011 -0.00111 0.01058
Se4 -0.00020 -0.00039 -0.00319
Se5 -0.00078 0.00223 0.00624
Se6 0.00071 -0.00166 0.00261
Se7 -0.00007 -0.00046 0.00391
Se8 -0.00233 -0.00181 0.00488
Se9 -0.00075 0.00483 -0.00664
Se10 0.00027 -0.06278 -0.28737
Se11 -0.00097 -0.00088 -0.00283
Se12 -0.00137 -0.00529 0.00076
Sr1 -0.00008 0.00774 -0.01122
Sr2 0.00045 0.00003 0.00263
Sr3 -0.00105 -0.00012 -0.00307
Sr4 0.00028 -0.00150 0.00121
Ba1 0.00559 -0.00253 0.00882
Ba2 0.00121 0.00223 0.00446
Ba3 0.00431 0.00404 -0.00592
Ba4 0.00189 0.00223 -0.00103
Ba5 0.00448 0.00022 -0.00763
Ba6 -0.00027 0.00537 -0.00260
Pb1 -0.00093 0.00007 0.00282
Pb2 -0.00808 -0.00302 0.00587

O34 moved by 0.01500 0.00000 0.00000; energy -160025.062545
O1 -0.01302 -0.03918 0.01224
O2 -0.00097 -0.00013 -0.00114
O3 0.00028 0.00415 -0.00230
O4 0.00172 -0.00013 -0.00073
O5 -0.00029 0.00043 0.00164
O6 -0.00125 -0.00024 0.00033
O7 0.00093 -0.00011 0.00007
O8 -0.01071 -0.00370 -0.00551
O9 -0.00029 0.00039 -0.00123
O10 0.00048 0.00142 0.00008
O11 0.00145 -0.00057 0.00048
O12 0.00006 0.00014 -0.00052
O13 0.00103 -0.00063 -0.00055
O14 -0.00073 0.00155 0.00149
O15 -0.00032 0.00160 -0.00040
O16 -0.00080 -0.00061 0.00060
O17 -0.00077 -0.00111 -0.00184
O18 0.00056 0.00082 0.00170
O19 -0.00071 -0.00044 -0.00206
O20 0.00051 0.00023 0.00001
O21 0.00263 0.00109 -0.00054
O22 0.00002 -0.00117 -0.00140
O23 -0.00175 0.00047 -0.00003
O24 -0.00096 0.00174 -0.00352
O25 0.00065 -0.00022 0.00080
O26 0.00688 -0.00062 0.00180
O27 -0.00121 0.00090 -0.00018
O28 -0.00105 -0.00043 -0.00002
O29 0.00519 0.00072 0.00026
O30 -0.00051 0.00371 -0.00102
O31 0.00113 -0.00134 0.00002
O32 0.00066 -0.00092 0.00075
O33 -0.00100 0.00152 0.00280
O34 -0.07030 -0.03153 0.01425
O35 0.00176 -0.00013 0.00137
O36 0.00098 -0.00340 0.00087
Se1 -0.00154 -0.00051 0.00120
Se2 0.00123 -0.00125 0.00052
Se3 0.00069 0.00084 -0.00072
Se4 0.07510 0.07062 -0.02554
Se5 0.00107 -0.00182 0.00333
Se6 0.00021 -0.00154 -0.00001
Se7 0.00318 0.00087 0.00179
Se8 -0.00103 -0.00088 0.00009
Se9 -0.00046 0.00284 -0.00104
Se10 0.00436 -0.00399 -0.00115
Se11 -0.00567 0.00047 0.00082
Se12 0.00030 0.00101 -0.00018
Sr1 0.00104 0.00131 -0.00072
Sr2 -0.00054 -0.00011 0.00170
Sr3 -0.00312 -0.00134 -0.00176
Sr4 -0.00039 0.00109 -0.00273
Ba1 0.00138 -0.00011 0.00093
Ba2 0.00177 0.00005 0.00092
Ba3 0.00604 0.00088 -0.00094
Ba4 0.00794 -0.00166 0.00534
Ba5 -0.00324 -0.00124 -0.00212
Ba6 -0.00491 0.00138 0.00297
Pb1 -0.00147 -0.00067 -0.00090
Pb2 -0.00221 -0.00051 -0.00035

O34 moved by -0.01500 0.00000 0.00000; energy -160025.062547
O1 0.01568 0.03811 -0.01220
O2 0.00117 -0.00009 0.00029
O3 0.00003 -0.00466 0.00261
O4 -0.00117 -0.00115 -0.00009
O5 0.00028 -0.00074 -0.00180
O6 0.00136 0.00015 0.00019
O7 -0.00052 -0.00068 -0.00010
O8 0.01052 0.00400 0.00573
O9 -0.00021 0.00030 0.00136
O10 -0.00053 0.00105 0.00058
O11 -0.00072 0.00044 -0.00096
O12 -0.00068 0.00012 -0.00087
O13 -0.00011 -0.00014 0.00073
O14 0.00207 -0.00132 -0.00139
O15 -0.00114 0.00170 0.00003
O16 -0.00055 -0.00030 0.00053
O17 0.00080 -0.00062 -0.00167
O18 -0.00251 -0.00022 -0.00110
O19 0.00026 -0.00096 0.00075
O20 -0.00023 0.00010 0.00156
O21 -0.00311 -0.00023 0.00228
O22 -0.00110 0.00107 0.00129
O23 0.00213 0.00078 -0.00056
O24 0.00129 -0.00121 0.00237
O25 -0.00150 0.00014 0.00069
O26 -0.00619 0.00084 -0.00123
O27 -0.00102 -0.00213 0.00138
O28 0.00178 -0.00044 -0.00109
O29 -0.00492 -0.00056 0.00025
O30 -0.00095 -0.00491 0.00280
O31 0.00078 0.00088 -0.00095
O32 -0.00117 0.00197 0.00160
O33 0.00077 -0.00121 0.00097
O34 0.07100 0.03107 -0.01500
O35 -0.00035 0.00058 0.00052
O36 -0.00136 0.00333 0.00017
Se1 0.00061 -0.00040 0.00120
Se2 -0.00109 0.00034 -0.00238
Se3 -0.00108 0.00123 0.00025
Se4 -0.07915 -0.06927 0.02418
Se5 -0.00101 0.00236 -0.00058
Se6 0.00314 -0.00259 -0.00146
Se7 -0.00475 0.00028 0.00410
Se8 0.00045 -0.00145 -0.00139
Se9 -0.00103 -0.00178 0.00163
Se10 -0.00119 0.00460 -0.00350
Se11 0.00475 0.00001 -0.00184
Se12 0.00185 -0.00113 -0.00177
Sr1 -0.00086 -0.00139 -0.00020
Sr2 0.00070 0.00041 -0.00116
Sr3 0.00264 0.00214 0.00088
Sr4 0.00029 -0.00044 0.00268
Ba1 -0.00014 -0.00048 0.00007
Ba2 0.00069 -0.00028 -0.00056
Ba3 -0.00477 -0.00071 0.00051
Ba4 -0.00876 0.00074 -0.00463
Ba5 0.00219 0.00184 0.00034
Ba6 0.00546 -0.00014 -0.00334
Pb1 -0.00001 0.00068 -0.00109
Pb2 0.00118 0.00037 -0.00159

O34 moved by -0.00213 0.01485 -0.00001; energy -160025.060654
O1 -0.02562 0.02536 -0.01098
O2 0.00157 0.00065 0.00138
O3 0.00207 0.01060 -0.00498
O4 0.00152 -0.00400 -0.00013
O5 0.00065 -0.00193 0.00149
O6 -0.00304 0.00335 0.00020
O7 0.00012 0.00141 0.00059
O8 -0.00254 -0.02138 -0.02385
O9 -0.00023 0.00096 -0.00227
O10 -0.00120 0.00145 0.00121
O11 -0.00281 0.00249 -0.00251
O12 -0.00031 0.00220 -0.00106
O13 0.00103 -0.00266 0.00012
O14 0.00209 -0.00147 0.00218
O15 -0.00093 0.00234 -0.00205
O16 -0.00090 -0.00087 -0.00021
O17 0.00068 0.00045 0.00041
O18 -0.00146 -0.00060 -0.00268
O19 -0.00069 -0.00082 -0.00582
O20 0.00056 0.00054 -0.00042
O21 -0.00273 -0.00046 -0.00097
O22 -0.00050 0.00016 0.00024
O23 0.00155 0.00056 -0.00314
O24 0.00174 -0.00051 -0.00340
O25 -0.00099 0.00174 0.00130
O26 -0.00038 -0.00281 0.00077
O27 0.00203 0.00828 -0.00116
O28 0.00065 0.00199 0.00176
O29 0.00010 -0.00282 0.00264
O30 0.00441 0.00087 -0.00038
O31 0.00002 0.00175 -0.00122
O32 -0.00112 0.00189 0.00442
O33 0.00143 0.00695 0.00293
O34 -0.02315 -0.33231 0.15215
O35 -0.00126 0.00324 0.00093
O36 -0.00367 0.00579 0.00015
Se1 0.00163 -0.00308 0.00148
Se2 0.00356 -0.00577 0.00244
Se3 -0.00079 0.00120 -0.00065
Se4 0.05266 0.30814 -0.11099
Se5 -0.00158 0.00066 0.00673
Se6 0.00199 -0.00245 0.00211
Se7 -0.00256 0.00089 -0.00086
Se8 -0.00021 0.00036 -0.00050
Se9 0.00075 -0.00645 0.00210
Se10 -0.00506 -0.00806 -0.00109
Se11 -0.00055 0.00648 -0.00289
Se12 0.00134 -0.00229 -0.00306
Sr1 0.00293 -0.01211 -0.00326
Sr2 -0.00342 -0.00123 0.00622
Sr3 -0.00453 -0.00343 -0.00350
Sr4 0.00554 0.00414 0.00672
Ba1 0.00151 -0.00228 0.00201
Ba2 0.00170 -0.00085 0.00115
Ba3 0.00260 0.00133 -0.01093
Ba4 0.00295 0.00503 0.00460
Ba5 -0.00301 -0.00145 -0.00413
Ba6 -0.00271 0.01133 -0.00215
Pb1 -0.00196 -0.00031 -0.00094
Pb2 -0.00145 -0.00214 0.00182

O34 moved by 0.00213 -0.01485 0.00001; energy -160025.060781
O1 0.02785 -0.02592 0.01071
O2 -0.00140 -0.00088 -0.00226
O3 -0.00172 -0.01098 0.00524
O4 -0.00093 0.00260 -0.00065
O5 -0.00069 0.00161 -0.00164
O6 0.00315 -0.00344 0.00031
O7 0.00028 -0.00219 -0.00062
O8 0.00230 0.02116 0.02358
O9 -0.00026 -0.00026 0.00234
O10 0.00117 0.00103 -0.00056
O11 0.00350 -0.00259 0.00198
O12 -0.00033 -0.00192 -0.00035
O13 -0.00007 0.00189 0.00004
O14 -0.00073 0.00162 -0.00212
O15 -0.00052 0.00099 0.00164
O16 -0.00045 -0.00003 0.00133
O17 -0.00065 -0.00220 -0.00395
O18 -0.00049 0.00118 0.00324
O19 0.00023 -0.00057 0.00443
O20 -0.00028 -0.00022 0.00198
O21 0.00223 0.00135 0.00263
O22 -0.00057 -0.00032 -0.00039
O23 -0.00115 0.00072 0.00251
O24 -0.00140 0.00111 0.00214
O25 0.00015 -0.00183 0.00019
O26 0.00108 0.00301 -0.00014
O27 -0.00429 -0.00956 0.00240
O28 0.00008 -0.00290 -0.00282
O29 0.00011 0.00292 -0.00201
O30 -0.00595 -0.00201 0.00217
O31 0.00189 -0.00216 0.00033
O32 0.00060 -0.00088 -0.00203
O33 -0.00170 -0.00672 0.00089
O34 0.01893 0.30910 -0.13753
O35 0.00267 -0.00278 0.00097
O36 0.00335 -0.00586 0.00092
Se1 -0.00252 0.00215 0.00093
Se2 -0.00342 0.00485 -0.00425
Se3 0.00042 0.00087 0.00021
Se4 -0.05131 -0.28381 0.09589
Se5 0.00163 -0.00021 -0.00389
Se6 0.00135 -0.00168 -0.00349
Se7 0.00096 0.00039 0.00678
Se8 -0.00039 -0.00270 -0.00079
Se9 -0.00224 0.00751 -0.00155
Se10 0.00827 0.00868 -0.00367
Se11 -0.00040 -0.00586 0.00170
Se12 0.00081 0.00223 0.00109
Sr1 -0.00272 0.01192 0.00228
Sr2 0.00352 0.00150 -0.00559
Sr3 0.00398 0.00425 0.00254
Sr4 -0.00556 -0.00341 -0.00675
Ba1 -0.00028 0.00169 -0.00100
Ba2 0.00077 0.00064 -0.00074
Ba3 -0.00128 -0.00126 0.01036
Ba4 -0.00395 -0.00592 -0.00419
Ba5 0.00197 0.00198 0.00233
Ba6 0.00351 -0.01018 0.00166
Pb1 0.00046 0.00033 -0.00100
Pb2 0.00042 0.00198 -0.00376

O34 moved by -0.00066 -0.00457 0.01427; energy -160025.061200
O1 0.02233 -0.01609 -0.00326
O2 0.00014 0.00022 0.00093
O3 -0.00143 -0.00663 0.00223
O4 -0.00108 0.00061 -0.00173
O5 0.00130 0.00240 0.00219
O6 0.00107 -0.00003 0.00026
O7 0.00029 -0.00134 -0.00064
O8 -0.00991 -0.02352 0.03832
O9 -0.00045 -0.00013 0.00265
O10 -0.00103 0.00144 0.00089
O11 0.00234 -0.00199 0.00135
O12 -0.00014 -0.00100 0.00006
O13 -0.00191 0.00105 0.00192
O14 0.00005 0.00388 -0.00060
O15 -0.00086 -0.00033 0.00275
O16 -0.00056 -0.00154 0.00279
O17 0.00046 -0.00004 -0.00031
O18 -0.00051 0.00136 0.00458
O19 0.00063 -0.00138 0.00768
O20 -0.00038 0.00053 0.00356
O21 0.00328 0.00052 0.00493
O22 -0.00079 0.00092 0.00055
O23 -0.00076 -0.00061 0.00349
O24 -0.00291 -0.00257 0.00714
O25 -0.00038 -0.00078 0.00064
O26 0.00055 0.00115 -0.00189
O27 -0.00366 -0.00734 0.00118
O28 0.00084 0.00065 -0.00338
O29 -0.00055 0.00122 -0.00581
O30 -0.00400 -0.00351 0.00067
O31 0.00195 -0.00319 -0.00136
O32 0.00002 0.00073 -0.00121
O33 -0.00051 -0.00266 -0.00315
O34 0.02484 0.23346 -0.18559
O35 0.00186 -0.00106 0.00032
O36 0.00109 -0.00177 -0.00221
Se1 -0.00171 0.00152 0.00080
Se2 -0.00067 0.00220 -0.00371
Se3 0.00005 0.00114 -0.00285
Se4 -0.04277 -0.18488 0.12860
Se5 0.00181 0.00413 -0.00733
Se6 0.00145 -0.00122 -0.00598
Se7 -0.00058 -0.00446 0.00493
Se8 0.00131 -0.00238 -0.00275
Se9 -0.00222 0.00330 0.00200
Se10 0.00574 0.00752 0.00234
Se11 0.00071 -0.00072 0.00591
Se12 0.00147 0.00018 -0.00004
Sr1 -0.00168 0.00720 0.00250
Sr2 0.00512 0.00382 -0.00732
Sr3 0.00205 0.00206 0.00275
Sr4 -0.00754 0.00022 -0.00662
Ba1 0.00023 0.00082 -0.00236
Ba2 0.00114 -0.00063 -0.00252
Ba3 0.00024 -0.00598 0.00683
Ba4 -0.00099 -0.00280 0.00484
Ba5 0.00037 0.00023 0.00229
Ba6 0.00592 -0.00525 0.00510
Pb1 -0.00070 -0.00092 -0.00355
Pb2 0.00006 0.00224 -0.00380

O34 moved by 0.00066 0.00457 -0.01427; energy -160025.061123
O1 -0.01962 0.01477 0.00362
O2 0.00006 -0.00044 -0.00177
O3 0.00174 0.00615 -0.00191
O4 0.00165 -0.00199 0.00097
O5 -0.00132 -0.00271 -0.00232
O6 -0.00096 -0.00005 0.00027
O7 0.00012 0.00055 0.00062
O8 0.01019 0.02503 -0.03985
O9 -0.00004 0.00084 -0.00252
O10 0.00099 0.00102 -0.00021
O11 -0.00162 0.00187 -0.00183
O12 -0.00049 0.00127 -0.00145
O13 0.00287 -0.00185 -0.00174
O14 0.00131 -0.00364 0.00071
O15 -0.00059 0.00363 -0.00313
O16 -0.00080 0.00061 -0.00166
O17 -0.00043 -0.00168 -0.00319
O18 -0.00142 -0.00075 -0.00398
O19 -0.00112 -0.00001 -0.00903
O20 0.00067 -0.00020 -0.00199
O21 -0.00370 0.00036 -0.00322
O22 -0.00028 -0.00105 -0.00070
O23 0.00116 0.00185 -0.00410
O24 0.00318 0.00311 -0.00823
O25 -0.00046 0.00069 0.00084
O26 0.00014 -0.00095 0.00249
O27 0.00140 0.00608 0.00002
O28 -0.00010 -0.00151 0.00226
O29 0.00073 -0.00109 0.00634
O30 0.00250 0.00233 0.00108
O31 -0.00003 0.00272 0.00041
O32 -0.00054 0.00029 0.00356
O33 0.00028 0.00301 0.00689
O34 -0.02835 -0.25165 0.19317
O35 -0.00046 0.00153 0.00156
O36 -0.00147 0.00177 0.00323
Se1 0.00080 -0.00244 0.00159
Se2 0.00082 -0.00313 0.00184
Se3 -0.00044 0.00094 0.00236
Se4 0.04193 0.20318 -0.13679
Se5 -0.00176 -0.00356 0.01010
Se6 0.00188 -0.00290 0.00452
Se7 -0.00099 0.00557 0.00096
Se8 -0.00192 0.00007 0.00143
Se9 0.00071 -0.00227 -0.00137
Se10 -0.00256 -0.00689 -0.00694
Se11 -0.00161 0.00133 -0.00705
Se12 0.00068 -0.00027 -0.00190
Sr1 0.00187 -0.00732 -0.00343
Sr2 -0.00506 -0.00358 0.00790
Sr3 -0.00255 -0.00124 -0.00363
Sr4 0.00755 0.00047 0.00651
Ba1 0.00100 -0.00139 0.00337
Ba2 0.00134 0.00038 0.00288
Ba3 0.00110 0.00609 -0.00745
Ba4 0.00036 0.00185 -0.00396
Ba5 -0.00143 0.00031 -0.00408
Ba6 -0.00499 0.00638 -0.00553
Pb1 -0.00080 0.00092 0.00156
Pb2 -0.00109 -0.00238 0.00187

O35 moved by 0.01500 0.00000 0.00000; energy -160025.060437
O1 0.00225 -0.00107 0.00040
O2 0.00267 -0.00049 -0.00011
O3 -0.00140 0.00093 0.00015
O4 -0.00084 -0.00348 -0.00038
O5 0.00250 0.00100 -0.00115
O6 -0.00133 0.00170 0.00366
O7 0.00591 -0.00600 -0.01154
O8 0.00026 -0.00034 0.00041
O9 -0.00097 0.00054 0.00120
O10 -0.00185 0.00141 0.00069
O11 0.00374 -0.00161 -0.00158
O12 -0.00003 0.00082 -0.00277
O13 -0.00107 -0.00003 0.00028
O14 -0.00168 -0.00098 0.00012
O15 -0.00150 0.00284 0.00017
O16 0.00240 -0.00234 0.00289
O17 -0.00041 -0.00061 -0.00353
O18 -0.00205 -0.00011 -0.00066
O19 0.00068 -0.00097 -0.00159
O20 -0.00370 -0.00123 0.00259
O21 -0.00236 0.00191 -0.00077
O22 0.00037 -0.00235 0.00073
O23 0.00338 -0.00035 -0.00177
O24 0.00130 0.00046 -0.00091
O25 0.00576 -0.00436 0.00743
O26 -0.00135 0.00083 0.00078
O27 0.00381 -0.00020 0.00090
O28 0.00192 0.00571 -0.00319
O29 -0.00048 -0.00349 0.00057
O30 0.00933 0.00299 0.00279
O31 -0.00344 -0.01592 -0.03285
O32 0.00182 -0.00051 0.00076
O33 0.00684 -0.00119 0.00161
O34 0.00076 -0.00262 0.00103
O35 -0.34810 0.14092 0.02466
O36 -0.01517 -0.02830 0.01279
Se1 -0.00122 0.00107 0.00735
Se2 0.00438 -0.00221 -0.00124
Se3 -0.00135 0.00346 -0.00063
Se4 -0.00169 0.00306 -0.00190
Se5 -0.00294 0.00041 0.00193
Se6 0.00237 -0.00284 0.00013
Se7 0.00071 -0.00147 0.00568
Se8 0.00107 -0.00214 -0.00227
Se9 0.34407 -0.09361 0.00492
Se10 -0.00967 0.00324 -0.00020
Se11 0.00225 0.00425 -0.00139
Se12 -0.00438 0.00278 -0.00110
Sr1 -0.00698 -0.00420 -0.00272
Sr2 0.00082 0.00054 0.00063
Sr3 0.00390 0.00698 -0.00017
Sr4 -0.00051 0.00038 -0.00069
Ba1 -0.00350 -0.00397 0.00610
Ba2 -0.00041 -0.00011 0.00016
Ba3 -0.00339 0.00198 -0.00623
Ba4 -0.00164 0.00749 0.00321
Ba5 0.00203 -0.00497 0.00094
Ba6 0.00005 0.00097 0.00013
Pb1 0.00164 0.00114 -0.00094
Pb2 0.00645 -0.00574 -0.01553

O35 moved by -0.01500 0.00000 0.00000; energy -160025.060280
O1 0.00054 -0.00042 -0.00021
O2 -0.00247 0.00027 -0.00076
O3 0.00175 -0.00133 0.00020
O4 0.00142 0.00217 -0.00041
O5 -0.00252 -0.00133 0.00099
O6 0.00150 -0.00180 -0.00315
O7 -0.00550 0.00515 0.01143
O8 -0.00040 0.00067 -0.00054
O9 0.00050 0.00019 -0.00102
O10 0.00180 0.00104 -0.00003
O11 -0.00302 0.00150 0.00108
O12 -0.00060 -0.00055 0.00138
O13 0.00202 -0.00076 -0.00011
O14 0.00304 0.00122 -0.00002
O15 0.00005 0.00049 -0.00055
O16 -0.00376 0.00145 -0.00179
O17 0.00044 -0.00112 0.00000
O18 0.00009 0.00072 0.00123
O19 -0.00114 -0.00042 0.00024
O20 0.00397 0.00153 -0.00101
O21 0.00189 -0.00101 0.00247
O22 -0.00143 0.00222 -0.00087
O23 -0.00300 0.00162 0.00116
O24 -0.00098 0.00010 -0.00027
O25 -0.00666 0.00422 -0.00589
O26 0.00203 -0.00062 -0.00018
O27 -0.00605 -0.00097 0.00034
O28 -0.00112 -0.00654 0.00206
O29 0.00071 0.00367 0.00001
O30 -0.01077 -0.00407 -0.00100
O31 0.00550 0.01575 0.03253
O32 -0.00235 0.00153 0.00161
O33 -0.00715 0.00155 0.00214
O34 -0.00135 0.00106 -0.00033
O35 0.37682 -0.15544 -0.02379
O36 0.01525 0.02865 -0.01199
Se1 0.00034 -0.00203 -0.00501
Se2 -0.00435 0.00128 -0.00072
Se3 0.00096 -0.00139 0.00019
Se4 -0.00128 -0.00032 -0.00008
Se5 0.00299 0.00009 0.00086
Se6 0.00097 -0.00131 -0.00156
Se7 -0.00230 0.00258 0.00023
Se8 -0.00168 -0.00018 0.00096
Se9 -0.37387 0.10879 -0.00347
Se10 0.01288 -0.00274 -0.00452
Se11 -0.00321 -0.00373 0.00027
Se12 0.00653 -0.00287 -0.00087
Sr1 0.00717 0.00413 0.00181
Sr2 -0.00071 -0.00031 -0.00005
Sr3 -0.00434 -0.00631 -0.00073
Sr4 0.00048 0.00030 0.00065
Ba1 0.00475 0.00343 -0.00512
Ba2 0.00286 -0.00012 0.00021
Ba3 0.00465 -0.00173 0.00588
Ba4 0.00055 -0.00837 -0.00291
Ba5 -0.00292 0.00573 -0.00292
Ba6 0.00093 0.00015 -0.00069
Pb1 -0.00312 -0.00111 -0.00105
Pb2 -0.00735 0.00568 0.01368

O35 moved by -0.00213 0.01485 -0.00001; energy -160025.061507
O1 0.00091 0.00061 0.00029
O2 -0.00015 -0.00166 -0.00109
O3 0.00238 -0.00090 0.00585
O4 0.00049 0.00301 0.00064
O5 -0.00007 0.00032 -0.00156
O6 0.00212 -0.00235 -0.00046
O7 -0.00510 0.00066 0.00937
O8 0.00005 0.00168 0.00052
O9 0.00018 0.00040 0.00164
O10 0.00015 0.00073 -0.00085
O11 -0.00153 0.00121 0.00119
O12 -0.00060 -0.00223 0.00029
O13 0.00086 0.00015 0.00006
O14 0.00166 0.00269 -0.00182
O15 -0.00062 0.00223 0.00022
O16 0.00019 -0.00159 0.00211
O17 0.00021 -0.00162 -0.00344
O18 -0.00124 0.00126 0.00104
O19 -0.00046 0.00018 0.00048
O20 0.00004 -0.00090 0.00114
O21 0.00058 0.00110 0.00226
O22 -0.00103 0.00227 -0.00119
O23 -0.00176 0.00167 0.00080
O24 -0.00013 0.00172 -0.00065
O25 -0.00711 0.00136 -0.00677
O26 -0.00040 0.00192 0.00046
O27 -0.00251 -0.00330 0.00039
O28 0.00552 0.00121 -0.00274
O29 -0.00018 0.00686 0.00140
O30 0.00162 -0.00060 0.00155
O31 -0.01965 0.00387 0.01879
O32 -0.00266 0.00116 0.00001
O33 -0.00061 -0.00130 0.00197
O34 -0.00080 0.00241 -0.00015
O35 0.20327 -0.18252 -0.00844
O36 -0.03575 0.02586 -0.01266
Se1 0.00026 -0.00065 -0.00461
Se2 -0.00321 0.00516 -0.00527
Se3 0.00046 0.00335 0.00073
Se4 -0.00178 -0.00243 -0.00074
Se5 0.00136 -0.00127 0.00084
Se6 0.00203 -0.00328 -0.00177
Se7 -0.00145 -0.00237 0.00600
Se8 -0.00075 -0.00186 -0.00054
Se9 -0.14637 0.11200 0.00079
Se10 0.00269 0.00324 -0.00247
Se11 -0.00058 -0.00536 -0.00182
Se12 0.00449 -0.00179 0.00047
Sr1 0.00120 0.00181 -0.00057
Sr2 -0.00007 -0.00157 -0.00120
Sr3 -0.00021 0.01369 0.00090
Sr4 0.00019 -0.00112 -0.00055
Ba1 0.00229 0.00373 -0.00078
Ba2 0.00128 -0.00005 0.00014
Ba3 0.00359 -0.00008 0.00392
Ba4 0.00061 -0.00778 -0.00255
Ba5 -0.00058 0.00940 -0.00445
Ba6 0.00073 -0.00243 -0.00064
Pb1 -0.00095 0.00011 0.00058
Pb2 -0.00307 0.01199 0.00292

O35 moved by 0.00213 -0.01485 0.00001; energy -160025.061510
O1 0.00186 -0.00211 -0.00010
O2 0.00033 0.00147 0.00022
O3 -0.00210 0.00050 -0.00567
O4 0.00009 -0.00440 -0.00146
O5 0.00004 -0.00065 0.00139
O6 -0.00203 0.00229 0.00101
O7 0.00560 -0.00144 -0.00953
O8 -0.00020 -0.00137 -0.00066
O9 -0.00066 0.00032 -0.00153
O10 -0.00019 0.00174 0.00151
O11 0.00227 -0.00133 -0.00170
O12 -0.00002 0.00254 -0.00171
O13 0.00009 -0.00094 0.00010
O14 -0.00034 -0.00250 0.00197
O15 -0.00083 0.00106 -0.00064
O16 -0.00158 0.00075 -0.00107
O17 -0.00018 -0.00009 -0.00004
O18 -0.00070 -0.00068 -0.00048
O19 -0.00001 -0.00159 -0.00187
O20 0.00027 0.00125 0.00039
O21 -0.00105 -0.00025 -0.00057
O22 -0.00003 -0.00243 0.00106
O23 0.00217 -0.00042 -0.00143
O24 0.00044 -0.00120 -0.00053
O25 0.00635 -0.00147 0.00841
O26 0.00112 -0.00175 0.00012
O27 0.00032 0.00217 0.00080
O28 -0.00486 -0.00206 0.00167
O29 0.00043 -0.00687 -0.00085
O30 -0.00307 -0.00059 0.00022
O31 0.02112 -0.00444 -0.01954
O32 0.00220 -0.00013 0.00240
O33 0.00041 0.00162 0.00184
O34 0.00020 -0.00403 0.00087
O35 -0.19260 0.18291 0.01061
O36 0.03417 -0.02508 0.01327
Se1 -0.00118 -0.00029 0.00706
Se2 0.00337 -0.00621 0.00349
Se3 -0.00086 -0.00134 -0.00116
Se4 -0.00116 0.00523 -0.00123
Se5 -0.00131 0.00182 0.00198
Se6 0.00131 -0.00082 0.00037
Se7 -0.00010 0.00352 -0.00014
Se8 0.00013 -0.00045 -0.00073
Se9 0.13666 -0.10919 0.00011
Se10 0.00042 -0.00267 -0.00221
Se11 -0.00041 0.00599 0.00075
Se12 -0.00236 0.00170 -0.00246
Sr1 -0.00104 -0.00203 -0.00039
Sr2 0.00018 0.00184 0.00183
Sr3 -0.00001 -0.01501 -0.00203
Sr4 -0.00022 0.00181 0.00054
Ba1 -0.00106 -0.00437 0.00182
Ba2 0.00118 -0.00018 0.00023
Ba3 -0.00233 0.00038 -0.00433
Ba4 -0.00171 0.00704 0.00284
Ba5 -0.00032 -0.00878 0.00244
Ba6 0.00024 0.00363 0.00007
Pb1 -0.00055 -0.00009 -0.00259
Pb2 0.00211 -0.01229 -0.00475

O35 moved by -0.00066 -0.00457 0.01427; energy -160025.062503
O1 0.00173 -0.00085 -0.00029
O2 0.00105 -0.00133 0.00140
O3 0.00130 0.00238 0.00040
O4 0.00023 -0.00142 -0.00050
O5 -0.00188 -0.00164 0.00610
O6 0.00251 0.00050 -0.00024
O7 -0.00331 0.00377 0.00286
O8 0.00014 -0.00013 0.00004
O9 0.00110 0.00268 0.00518
O10 0.00000 -0.00174 0.00409
O11 -0.00098 0.00080 0.00073
O12 -0.00086 0.00041 0.00138
O13 0.00013 -0.00058 0.00138
O14 0.00096 -0.00052 0.00039
O15 -0.00138 0.00301 0.00142
O16 0.00296 -0.00581 0.00815
O17 0.00022 -0.00126 -0.00071
O18 -0.00208 0.00079 0.00086
O19 0.00004 0.00019 0.00081
O20 -0.00220 -0.00116 0.00550
O21 -0.00124 0.00361 0.00093
O22 0.00006 -0.00216 0.00086
O23 0.00006 0.00147 0.00029
O24 0.00051 0.00100 -0.00065
O25 0.00728 -0.00515 0.00471
O26 0.00084 -0.00198 0.00015
O27 0.00024 0.00105 -0.00174
O28 -0.00351 -0.00228 -0.00093
O29 0.00015 -0.00159 -0.00105
O30 -0.00118 -0.00066 -0.00266
O31 -0.03100 0.01451 -0.00388
O32 0.00024 -0.00020 -0.00088
O33 -0.00046 -0.00042 -0.00078
O34 0.00017 -0.00160 -0.00013
O35 -0.00664 0.03743 -0.06940
O36 0.02395 -0.01605 -0.00107
Se1 0.00068 -0.00193 -0.00176
Se2 -0.00568 -0.00366 -0.00191
Se3 0.00062 0.00508 -0.00692
Se4 -0.00184 0.00175 -0.00071
Se5 -0.00038 -0.00122 0.00064
Se6 0.00258 -0.00399 -0.00240
Se7 -0.00107 0.00264 0.00150
Se8 0.00074 0.00073 -0.00617
Se9 0.02201 -0.02343 0.05349
Se10 0.00057 -0.00042 0.00194
Se11 -0.00090 0.00274 0.00023
Se12 -0.00292 0.00292 0.00093
Sr1 -0.00027 -0.00169 0.00154
Sr2 0.00029 -0.00123 -0.00128
Sr3 0.00010 -0.00415 0.00522
Sr4 0.00007 0.00010 -0.00166
Ba1 0.00155 0.00025 -0.00067
Ba2 0.00048 0.00008 -0.00210
Ba3 -0.00139 0.00144 -0.00361
Ba4 -0.00064 -0.00063 0.00329
Ba5 0.00028 -0.00229 0.00541
Ba6 0.00042 0.00151 0.00151
Pb1 0.00020 0.00179 -0.00498
Pb2 -0.00465 -0.00147 -0.00425

O35 moved by 0.00066 0.00457 -0.01427; energy -160025.062478
O1 0.00105 -0.00065 0.00049
O2 -0.00082 0.00110 -0.00226
O3 -0.00100 -0.00283 -0.00009
O4 0.00034 0.00004 -0.00028
O5 0.00189 0.00134 -0.00630
O6 -0.00246 -0.00057 0.00083
O7 0.00376 -0.00459 -0.00289
O8 -0.00028 0.00045 -0.00015
O9 -0.00163 -0.00203 -0.00514
O10 -0.00006 0.00423 -0.00343
O11 0.00170 -0.00091 -0.00121
O12 0.00024 -0.00016 -0.00278
O13 0.00079 -0.00021 -0.00121
O14 0.00040 0.00073 -0.00028
O15 -0.00008 0.00033 -0.00181
O16 -0.00426 0.00486 -0.00699
O17 -0.00019 -0.00045 -0.00280
O18 0.00014 -0.00020 -0.00030
O19 -0.00050 -0.00159 -0.00218
O20 0.00246 0.00149 -0.00396
O21 0.00073 -0.00270 0.00073
O22 -0.00112 0.00202 -0.00101
O23 0.00038 -0.00022 -0.00092
O24 -0.00018 -0.00045 -0.00054
O25 -0.00801 0.00500 -0.00316
O26 -0.00017 0.00219 0.00046
O27 -0.00241 -0.00220 0.00292
O28 0.00419 0.00141 -0.00019
O29 0.00007 0.00171 0.00162
O30 -0.00027 -0.00050 0.00444
O31 0.03253 -0.01458 0.00288
O32 -0.00075 0.00122 0.00323
O33 0.00031 0.00073 0.00460
O34 -0.00076 -0.00001 0.00085
O35 0.00559 -0.03736 0.07133
O36 -0.02479 0.01627 0.00237
Se1 -0.00161 0.00103 0.00413
Se2 0.00595 0.00277 -0.00003
Se3 -0.00101 -0.00296 0.00648
Se4 -0.00112 0.00104 -0.00129
Se5 0.00039 0.00174 0.00217
Se6 0.00076 -0.00016 0.00099
Se7 -0.00051 -0.00149 0.00439
Se8 -0.00131 -0.00307 0.00487
Se9 -0.02099 0.02369 -0.05273
Se10 0.00247 0.00099 -0.00662
Se11 -0.00002 -0.00214 -0.00136
Se12 0.00507 -0.00302 -0.00285
Sr1 0.00043 0.00149 -0.00252
Sr2 -0.00019 0.00151 0.00188
Sr3 -0.00059 0.00494 -0.00619
Sr4 -0.00009 0.00057 0.00161
Ba1 -0.00034 -0.00089 0.00174
Ba2 0.00199 -0.00031 0.00248
Ba3 0.00261 -0.00115 0.00313
Ba4 -0.00048 -0.00009 -0.00295
Ba5 -0.00086 0.00333 -0.00788
Ba6 0.00056 -0.00035 -0.00206
Pb1 -0.00170 -0.00178 0.00302
Pb2 0.00378 0.00142 0.00273

O36 moved by 0.01500 0.00000 0.00000; energy -160025.062506
O1 0.00251 -0.00108 0.00044
O2 0.00214 0.00046 0.00116
O3 -0.00125 -0.00031 0.00051
O4 0.00009 0.00095 -0.00117
O5 0.00289 0.00069 -0.00189
O6 -0.00159 0.00144 0.00190
O7 0.00108 -0.00200 -0.00028
O8 -0.00015 -0.00091 0.00026
O9 -0.00105 0.00008 -0.00007
O10 -0.00129 0.00270 -0.00282
O11 0.00150 -0.00022 -0.00018
O12 0.00011 -0.00110 -0.00227
O13 -0.00144 -0.00048 0.00020
O14 -0.00073 -0.00005 -0.00003
O15 -0.00083 0.00162 -0.00030
O16 -0.00020 -0.00052 0.00032
O17 -0.00034 -0.00086 -0.00304
O18 -0.00184 0.00027 -0.00037
O19 0.00001 -0.00078 -0.00111
O20 -0.00036 0.00034 -0.00071
O21 -0.00065 0.00073 0.00207
O22 -0.00023 0.00001 0.00005
O23 0.00068 0.00040 -0.00084
O24 0.00063 0.00043 -0.00075
O25 0.00050 -0.00041 0.00135
O26 0.00018 0.00382 -0.00135
O27 0.00045 -0.00034 0.00034
O28 0.00027 0.00412 -0.00312
O29 -0.00072 0.00149 0.00116
O30 0.00576 -0.00168 0.00292
O31 -0.01076 -0.00494 -0.00685
O32 0.00044 0.00084 0.00127
O33 0.00505 0.00066 0.00199
O34 0.00087 -0.00416 0.00068
O35 -0.01445 -0.03744 0.01391
O36 -0.07610 -0.03684 0.01888
Se1 -0.00125 0.00063 0.00195
Se2 0.00440 -0.00023 -0.00188
Se3 -0.00197 0.00171 0.00086
Se4 -0.00120 0.00366 -0.00222
Se5 -0.00065 0.00046 0.00189
Se6 0.00241 -0.00223 -0.00095
Se7 0.00044 -0.00030 0.00466
Se8 0.00058 -0.00325 0.00140
Se9 0.08081 0.07775 -0.02908
Se10 -0.00377 0.00136 -0.00132
Se11 0.00214 -0.00383 0.00063
Se12 0.00016 -0.00020 -0.00094
Sr1 -0.00299 -0.00185 -0.00189
Sr2 0.00087 0.00031 0.00074
Sr3 0.00078 0.00143 -0.00087
Sr4 -0.00139 0.00002 0.00052
Ba1 -0.00006 -0.00067 0.00225
Ba2 0.00057 -0.00058 0.00029
Ba3 0.01009 -0.00157 0.00604
Ba4 0.00443 0.00075 -0.00027
Ba5 -0.00319 0.00027 0.00089
Ba6 -0.00224 -0.00109 -0.00157
Pb1 0.00006 0.00016 0.00011
Pb2 -0.00023 0.00039 -0.00349

O36 moved by -0.01500 0.00000 0.00000; energy -160025.062519
O1 0.00026 -0.00040 -0.00024
O2 -0.00194 -0.00068 -0.00206
O3 0.00157 -0.00011 -0.00022
O4 0.00051 -0.00224 0.00037
O5 -0.00291 -0.00099 0.00167
O6 0.00170 -0.00154 -0.00136
O7 -0.00067 0.00119 0.00028
O8 0.00000 0.00125 -0.00038
O9 0.00056 0.00062 0.00017
O10 0.00123 -0.00022 0.00345
O11 -0.00079 0.00012 -0.00031
O12 -0.00074 0.00134 0.00085
O13 0.00240 -0.00030 -0.00006
O14 0.00207 0.00026 0.00015
O15 -0.00062 0.00170 -0.00012
O16 -0.00116 -0.00036 0.00076
O17 0.00037 -0.00086 -0.00048
O18 -0.00010 0.00032 0.00093
O19 -0.00047 -0.00063 -0.00027
O20 0.00063 -0.00001 0.00221
O21 0.00015 0.00012 -0.00038
O22 -0.00084 -0.00013 -0.00019
O23 -0.00026 0.00085 0.00021
O24 -0.00030 0.00012 -0.00043
O25 -0.00136 0.00035 0.00012
O26 0.00051 -0.00359 0.00194
O27 -0.00265 -0.00088 0.00089
O28 0.00047 -0.00492 0.00199
O29 0.00095 -0.00135 -0.00055
O30 -0.00721 0.00050 -0.00110
O31 0.01269 0.00454 0.00556
O32 -0.00096 0.00020 0.00111
O33 -0.00532 -0.00037 0.00187
O34 -0.00147 0.00259 0.00005
O35 0.01596 0.03754 -0.01189
O36 0.07424 0.03585 -0.01628
Se1 0.00033 -0.00153 0.00044
Se2 -0.00425 -0.00071 0.00005
Se3 0.00158 0.00035 -0.00125
Se4 -0.00175 -0.00090 0.00023
Se5 0.00067 0.00007 0.00092
Se6 0.00093 -0.00189 -0.00046
Se7 -0.00200 0.00142 0.00125
Se8 -0.00119 0.00092 -0.00263
Se9 -0.08112 -0.07548 0.02912
Se10 0.00687 -0.00072 -0.00346
Se11 -0.00313 0.00434 -0.00179
Se12 0.00201 0.00009 -0.00101
Sr1 0.00315 0.00169 0.00091
Sr2 -0.00076 -0.00006 -0.00012
Sr3 -0.00130 -0.00072 -0.00007
Sr4 0.00136 0.00065 -0.00054
Ba1 0.00125 0.00004 -0.00117
Ba2 0.00189 0.00036 0.00010
Ba3 -0.00914 0.00197 -0.00690
Ba4 -0.00555 -0.00146 0.00059
Ba5 0.00268 0.00016 -0.00296
Ba6 0.00321 0.00221 0.00098
Pb1 -0.00155 -0.00014 -0.00206
Pb2 -0.00070 -0.00053 0.00162

O36 moved by -0.00213 0.01485 -0.00001; energy -160025.060789
O1 -0.00049 0.00223 0.00016
O2 -0.00100 -0.00061 -0.00402
O3 0.00045 0.00235 0.00190
O4 0.00324 0.00845 -0.00256
O5 -0.00224 -0.00125 -0.00217
O6 0.00110 -0.00110 0.00243
O7 -0.00056 0.00088 0.00295
O8 -0.00097 0.00215 -0.00090
O9 0.00013 0.00161 0.00198
O10 0.00173 0.00044 -0.00280
O11 -0.00001 0.00135 0.00023
O12 -0.00025 0.00054 -0.00049
O13 0.00181 -0.00069 -0.00295
O14 -0.00223 0.00340 -0.00008
O15 -0.00058 0.00133 -0.00104
O16 -0.00161 0.00126 -0.00270
O17 -0.00038 -0.00032 -0.00346
O18 0.00006 0.00117 0.00193
O19 -0.00017 -0.00051 -0.00139
O20 0.00017 0.00028 -0.00445
O21 0.00059 -0.00152 0.00238
O22 -0.00064 0.00189 -0.00034
O23 0.00015 -0.00139 -0.00003
O24 -0.00080 0.00027 0.00037
O25 -0.00328 0.00235 -0.00124
O26 0.00502 0.00133 -0.00089
O27 -0.00045 -0.00381 0.00113
O28 0.00187 0.00927 -0.00529
O29 0.00159 0.00694 0.00150
O30 -0.00088 -0.00328 0.00159
O31 -0.00371 -0.02079 -0.02365
O32 -0.00035 0.00223 0.00191
O33 -0.00028 -0.00256 0.00426
O34 -0.00382 0.00505 0.00002
O35 -0.02507 0.02649 -0.01189
O36 -0.02353 -0.30798 0.14410
Se1 -0.00057 -0.00291 -0.00074
Se2 -0.00109 -0.00099 -0.00426
Se3 0.00022 -0.00049 0.00303
Se4 -0.00006 -0.00542 0.00076
Se5 0.00042 0.00167 0.00127
Se6 0.00119 -0.00186 -0.00095
Se7 0.00238 -0.00431 0.00615
Se8 -0.00214 -0.00056 0.00519
Se9 0.05492 0.28342 -0.10232
Se10 0.00173 0.00610 -0.00466
Se11 -0.00681 -0.00764 0.00070
Se12 0.00324 -0.00256 -0.00096
Sr1 -0.00373 -0.00376 -0.00313
Sr2 0.00095 -0.00184 0.00204
Sr3 0.00227 -0.01109 -0.00299
Sr4 -0.00091 -0.00080 0.00250
Ba1 -0.00227 -0.00152 0.00608
Ba2 0.00051 -0.00037 0.00013
Ba3 0.00378 0.00578 0.00388
Ba4 0.00148 0.00019 -0.01126
Ba5 -0.00480 0.01106 -0.00182
Ba6 -0.00206 -0.00100 -0.00375
Pb1 -0.00008 -0.00077 -0.00015
Pb2 0.00682 0.00224 0.00877

O36 moved by 0.00213 -0.01485 0.00001; energy -160025.060688
O1 0.00326 -0.00372 0.00003
O2 0.00120 0.00039 0.00317
O3 -0.00013 -0.00273 -0.00165
O4 -0.00262 -0.00967 0.00173
O5 0.00223 0.00092 0.00204
O6 -0.00100 0.00108 -0.00185
O7 0.00098 -0.00163 -0.00299
O8 0.00082 -0.00184 0.00075
O9 -0.00063 -0.00089 -0.00185
O10 -0.00179 0.00198 0.00354
O11 0.00072 -0.00145 -0.00073
O12 -0.00037 -0.00023 -0.00089
O13 -0.00086 -0.00012 0.00313
O14 0.00358 -0.00318 0.00021
O15 -0.00087 0.00198 0.00065
O16 0.00027 -0.00219 0.00383
O17 0.00041 -0.00140 -0.00001
O18 -0.00200 -0.00057 -0.00135
O19 -0.00029 -0.00088 0.00002
O20 0.00011 0.00005 0.00603
O21 -0.00106 0.00240 -0.00069
O22 -0.00043 -0.00202 0.00021
O23 0.00024 0.00264 -0.00058
O24 0.00110 0.00027 -0.00154
O25 0.00246 -0.00245 0.00276
O26 -0.00426 -0.00114 0.00146
O27 -0.00177 0.00270 0.00006
O28 -0.00116 -0.01019 0.00422
O29 -0.00133 -0.00672 -0.00094
O30 -0.00059 0.00211 0.00016
O31 0.00572 0.02089 0.02285
O32 -0.00015 -0.00120 0.00047
O33 0.00007 0.00291 -0.00052
O34 0.00317 -0.00661 0.00067
O35 0.02700 -0.02701 0.01430
O36 0.02728 0.32903 -0.15710
Se1 -0.00034 0.00195 0.00315
Se2 0.00129 -0.00008 0.00239
Se3 -0.00061 0.00257 -0.00352
Se4 -0.00290 0.00817 -0.00270
Se5 -0.00037 -0.00113 0.00154
Se6 0.00214 -0.00227 -0.00048
Se7 -0.00395 0.00544 -0.00029
Se8 0.00155 -0.00169 -0.00651
Se9 -0.06123 -0.30335 0.11625
Se10 0.00140 -0.00559 0.00003
Se11 0.00580 0.00815 -0.00174
Se12 -0.00111 0.00247 -0.00100
Sr1 0.00395 0.00358 0.00223
Sr2 -0.00084 0.00210 -0.00143
Sr3 -0.00281 0.01191 0.00210
Sr4 0.00088 0.00149 -0.00253
Ba1 0.00352 0.00092 -0.00510
Ba2 0.00196 0.00013 0.00022
Ba3 -0.00262 -0.00543 -0.00438
Ba4 -0.00263 -0.00081 0.01170
Ba5 0.00394 -0.01048 -0.00007
Ba6 0.00303 0.00217 0.00318
Pb1 -0.00142 0.00077 -0.00186
Pb2 -0.00787 -0.00245 -0.01073

O36 moved by -0.00066 -0.00457 0.01427; energy -160025.061054
O1 0.00250 -0.00211 -0.00061
O2 0.00118 0.00035 0.00475
O3 0.00051 0.00077 -0.00214
O4 -0.00211 -0.00748 0.00050
O5 0.00301 -0.00005 0.00430
O6 -0.00050 0.00381 -0.00061
O7 0.00039 0.00002 -0.00227
O8 0.00085 -0.00272 -0.00091
O9 -0.00015 0.00112 0.00185
O10 -0.00339 -0.00166 0.00877
O11 0.00024 -0.00051 -0.00028
O12 -0.00051 0.00093 0.00024
O13 -0.00039 -0.00146 0.00392
O14 0.00186 0.00025 0.00030
O15 -0.00095 0.00081 0.00178
O16 -0.00007 -0.00345 0.00510
O17 0.00034 -0.00143 0.00027
O18 -0.00117 0.00089 0.00146
O19 -0.00046 -0.00019 0.00150
O20 0.00042 -0.00058 0.00937
O21 0.00072 0.00263 0.00277
O22 -0.00047 -0.00113 0.00049
O23 -0.00164 0.00185 0.00132
O24 -0.00061 0.00056 -0.00038
O25 0.00137 -0.00232 0.00208
O26 -0.00236 -0.00242 0.00007
O27 -0.00173 0.00096 -0.00111
O28 -0.00091 -0.00630 0.00146
O29 -0.00043 -0.00291 -0.00475
O30 -0.00086 0.00036 -0.00161
O31 -0.00654 -0.02460 0.04286
O32 -0.00013 -0.00044 0.00034
O33 -0.00072 0.00135 -0.00424
O34 0.00101 -0.00264 -0.00236
O35 0.02187 -0.01557 -0.00086
O36 0.03269 0.25688 -0.20235
Se1 0.00031 -0.00003 0.00198
Se2 0.00058 -0.00525 0.00019
Se3 -0.00052 0.00308 -0.00604
Se4 -0.00298 0.00414 0.00071
Se5 0.00146 -0.00084 -0.00020
Se6 0.00212 -0.00225 -0.00324
Se7 -0.00162 0.00309 0.00054
Se8 0.00166 0.00246 -0.00988
Se9 -0.05022 -0.20721 0.14210
Se10 0.00235 -0.00105 0.00410
Se11 0.00351 0.00703 0.00398
Se12 -0.00047 0.00190 -0.00110
Sr1 0.00221 0.00149 0.00262
Sr2 -0.00047 0.00118 -0.00257
Sr3 -0.00184 0.00741 0.00248
Sr4 0.00060 0.00187 -0.00234
Ba1 0.00504 0.00324 -0.00680
Ba2 0.00117 -0.00103 -0.00175
Ba3 0.00076 -0.00255 0.00490
Ba4 -0.00082 -0.00670 0.00659
Ba5 0.00435 -0.00498 0.00440
Ba6 0.00140 0.00055 0.00304
Pb1 -0.00083 -0.00051 -0.00432
Pb2 -0.01059 0.00148 -0.01041

O36 moved by 0.00066 0.00457 -0.01427; energy -160025.061101
O1 0.00027 0.00061 0.00082
O2 -0.00100 -0.00060 -0.00565
O3 -0.00020 -0.00120 0.00243
O4 0.00273 0.00623 -0.00131
O5 -0.00310 -0.00028 -0.00447
O6 0.00059 -0.00391 0.00114
O7 0.00002 -0.00080 0.00226
O8 -0.00101 0.00308 0.00081
O9 -0.00035 -0.00042 -0.00175
O10 0.00341 0.00413 -0.00822
O11 0.00047 0.00041 -0.00021
O12 -0.00012 -0.00065 -0.00163
O13 0.00134 0.00069 -0.00376
O14 -0.00051 -0.00004 -0.00019
O15 -0.00049 0.00252 -0.00219
O16 -0.00129 0.00256 -0.00400
O17 -0.00031 -0.00031 -0.00380
O18 -0.00078 -0.00030 -0.00090
O19 -0.00001 -0.00121 -0.00288
O20 -0.00011 0.00091 -0.00784
O21 -0.00121 -0.00176 -0.00111
O22 -0.00060 0.00101 -0.00065
O23 0.00203 -0.00058 -0.00195
O24 0.00094 0.00000 -0.00082
O25 -0.00222 0.00225 -0.00060
O26 0.00309 0.00265 0.00055
O27 -0.00047 -0.00209 0.00228
O28 0.00165 0.00548 -0.00260
O29 0.00066 0.00301 0.00539
O30 -0.00059 -0.00151 0.00338
O31 0.00803 0.02301 -0.04225
O32 -0.00039 0.00147 0.00203
O33 0.00055 -0.00103 0.00807
O34 -0.00160 0.00101 0.00312
O35 -0.02040 0.01584 0.00258
O36 -0.02963 -0.23967 0.19596
Se1 -0.00122 -0.00091 0.00041
Se2 -0.00042 0.00433 -0.00203
Se3 0.00015 -0.00101 0.00561
Se4 0.00004 -0.00135 -0.00274
Se5 -0.00141 0.00135 0.00303
Se6 0.00121 -0.00188 0.00185
Se7 0.00005 -0.00195 0.00537
Se8 -0.00226 -0.00483 0.00863
Se9 0.04613 0.19207 -0.13482
Se10 0.00071 0.00158 -0.00878
Se11 -0.00451 -0.00652 -0.00519
Se12 0.00263 -0.00200 -0.00085
Sr1 -0.00202 -0.00168 -0.00359
Sr2 0.00057 -0.00094 0.00319
Sr3 0.00132 -0.00666 -0.00341
Sr4 -0.00063 -0.00121 0.00230
Ba1 -0.00376 -0.00381 0.00784
Ba2 0.00130 0.00082 0.00213
Ba3 -0.00002 0.00297 -0.00591
Ba4 -0.00035 0.00604 -0.00609
Ba5 -0.00533 0.00557 -0.00632
Ba6 -0.00041 0.00063 -0.00361
Pb1 -0.00067 0.00055 0.00236
Pb2 0.00949 -0.00165 0.00857

Se1 moved by 0.01500 0.00000 0.00000; energy -160025.058909
O1 -0.00531 0.00282 -0.00378
O2 0.00137 -0.00107 -0.00101
O3 -0.00494 0.00042 -0.00011
O4 0.00367 -0.00809 0.00279
O5 0.00039 0.00341 -0.00002
O6 -0.01288 -0.00112 -0.00114
O7 0.06274 0.00696 0.00583
O8 -0.00284 0.00069 0.00046
O9 -0.00351 0.00094 -0.00090
O10 0.00026 0.00259 -0.00081
O11 0.38434 -0.08397 0.01958
O12 0.07483 0.06043 -0.01894
O13 0.00024 -0.00070 -0.00039
O14 -0.00057 0.00043 0.00087
O15 0.00478 0.00048 0.00062
O16 0.00025 0.00154 0.00088
O17 -0.00131 -0.00194 -0.00001
O18 0.00298 -0.00122 -0.00564
O19 -0.00454 0.00214 0.00531
O20 0.00006 0.00034 0.00017
O21 0.00186 0.00163 0.00220
O22 0.00056 -0.00147 0.00112
O23 -0.00286 0.00154 0.00029
O24 -0.00050 0.00034 0.00121
O25 0.00052 -0.00028 0.00116
O26 0.00455 0.00073 -0.00022
O27 -0.00023 -0.00080 0.00086
O28 -0.00090 -0.00062 -0.00077
O29 0.00045 -0.00007 0.00308
O30 -0.00001 -0.00012 0.00169
O31 0.00081 0.00013 0.00066
O32 0.00179 -0.00035 0.00232
O33 0.00148 0.00004 0.00154
O34 -0.00138 0.00117 -0.00040
O35 -0.00012 0.00085 0.00231
O36 -0.00099 -0.00024 0.00122
Se1 -0.56071 0.02456 -0.00874
Se2 0.02044 -0.00687 -0.00064
Se3 -0.00214 -0.00212 -0.00007
Se4 0.00391 -0.00055 -0.00130
Se5 0.00169 -0.00167 -0.00344
Se6 -0.01148 0.00007 0.00053
Se7 0.00004 0.00015 0.00183
Se8 -0.00078 -0.00205 0.00031
Se9 0.00084 0.00001 -0.00141
Se10 0.00070 -0.00032 -0.00292
Se11 -0.00402 0.00327 -0.00461
Se12 0.00044 0.00119 -0.00208
Sr1 0.01060 0.00668 0.02357
Sr2 0.01143 0.00939 0.00571
Sr3 0.00338 0.00382 -0.01077
Sr4 0.00256 -0.02127 -0.00106
Ba1 0.00099 -0.00016 0.00060
Ba2 0.01927 0.01301 -0.01704
Ba3 0.00200 -0.00047 0.00003
Ba4 0.00072 -0.00026 -0.00012
Ba5 -0.00218 -0.00760 -0.00256
Ba6 -0.00112 -0.00004 -0.00061
Pb1 -0.00051 -0.00546 0.00467
Pb2 -0.00112 -0.00091 -0.00190

Se1 moved by -0.01500 0.00000 0.00000; energy -160025.059082
O1 0.00800 -0.00424 0.00391
O2 -0.00110 0.00082 0.00015
O3 0.00517 -0.00083 0.00037
O4 -0.00312 0.00684 -0.00368
O5 -0.00039 -0.00367 -0.00013
O6 0.01285 0.00094 0.00165
O7 -0.06174 -0.00844 -0.00736
O8 0.00268 -0.00034 -0.00058
O9 0.00286 -0.00022 0.00102
O10 -0.00034 -0.00013 0.00147
O11 -0.35191 0.07117 -0.01980
O12 -0.07575 -0.06061 0.01782
O13 0.00068 -0.00007 0.00056
O14 0.00190 -0.00022 -0.00077
O15 -0.00621 0.00274 -0.00106
O16 -0.00156 -0.00236 0.00022
O17 0.00128 0.00020 -0.00347
O18 -0.00499 0.00180 0.00624
O19 0.00405 -0.00349 -0.00658
O20 0.00021 -0.00001 0.00140
O21 -0.00238 -0.00078 -0.00057
O22 -0.00160 0.00133 -0.00126
O23 0.00324 -0.00026 -0.00089
O24 0.00082 0.00022 -0.00237
O25 -0.00136 0.00019 0.00033
O26 -0.00387 -0.00048 0.00080
O27 -0.00195 -0.00035 0.00034
O28 0.00162 -0.00023 -0.00036
O29 -0.00023 0.00017 -0.00252
O30 -0.00142 -0.00103 0.00010
O31 0.00108 -0.00058 -0.00158
O32 -0.00226 0.00135 0.00007
O33 -0.00165 0.00029 0.00225
O34 0.00078 -0.00272 0.00109
O35 0.00145 -0.00038 -0.00042
O36 0.00059 0.00021 -0.00017
Se1 0.52777 -0.01155 0.01199
Se2 -0.02039 0.00597 -0.00122
Se3 0.00163 0.00405 -0.00036
Se4 -0.00680 0.00326 -0.00066
Se5 -0.00165 0.00215 0.00616
Se6 0.01489 -0.00407 -0.00166
Se7 -0.00159 0.00098 0.00405
Se8 0.00021 -0.00030 -0.00162
Se9 -0.00230 0.00103 0.00202
Se10 0.00238 0.00086 -0.00178
Se11 0.00307 -0.00274 0.00354
Se12 0.00171 -0.00128 0.00012
Sr1 -0.01033 -0.00672 -0.02390
Sr2 -0.01139 -0.00931 -0.00520
Sr3 -0.00374 -0.00298 0.00985
Sr4 -0.00261 0.02168 0.00097
Ba1 0.00024 -0.00044 0.00042
Ba2 -0.01658 -0.01300 0.01692
Ba3 -0.00077 0.00077 -0.00044
Ba4 -0.00179 -0.00055 0.00043
Ba5 0.00125 0.00790 0.00065
Ba6 0.00207 0.00118 0.00007
Pb1 -0.00078 0.00550 -0.00659
Pb2 0.00009 0.00075 -0.00002

Se1 moved by -0.00213 0.01485 -0.00001; energy -160025.059087
O1 0.00620 -0.00305 0.00387
O2 -0.00139 -0.00238 0.00049
O3 -0.00023 0.00645 0.00110
O4 -0.00443 -0.00825 0.00355
O5 -0.00098 -0.00615 -0.00038
O6 0.00525 0.00448 0.00051
O7 0.00554 0.09840 0.10814
O8 0.00054 -0.00135 0.00047
O9 -0.00129 0.00615 -0.00376
O10 0.00191 -0.00517 0.00153
O11 -0.13497 0.09737 -0.00645
O12 0.05937 0.30072 -0.10306
O13 0.00227 -0.00415 -0.00065
O14 0.00268 0.00210 0.00507
O15 -0.00177 0.00262 -0.00821
O16 -0.00168 -0.00518 0.00152
O17 0.00648 -0.00078 0.00124
O18 -0.00501 0.00696 -0.00041
O19 0.00202 -0.00168 -0.00669
O20 0.00011 -0.00275 0.00019
O21 -0.00105 -0.00071 -0.00241
O22 -0.00231 0.00053 0.00326
O23 0.00129 -0.00087 -0.00187
O24 0.00063 0.00194 -0.00141
O25 -0.00158 -0.00129 0.00208
O26 0.00499 -0.00614 0.00183
O27 -0.00123 -0.00003 0.00060
O28 0.00111 -0.00144 0.00131
O29 0.00027 0.00066 0.00639
O30 -0.00111 -0.00200 -0.00105
O31 0.00114 -0.00114 -0.00109
O32 -0.00140 0.00219 0.00325
O33 -0.00195 -0.00065 -0.00196
O34 -0.00020 -0.00371 0.00168
O35 0.00233 0.00022 -0.00069
O36 0.00101 -0.00223 0.00019
Se1 0.08826 -0.52741 0.00685
Se2 -0.00741 -0.01106 0.00031
Se3 0.00216 0.01239 -0.00394
Se4 -0.00413 0.00409 -0.00285
Se5 -0.00082 0.00117 0.00627
Se6 0.00679 -0.00944 0.01285
Se7 -0.00239 0.00101 -0.00095
Se8 -0.00120 0.00676 -0.00120
Se9 -0.00263 0.00143 0.00100
Se10 0.00117 0.00074 -0.00018
Se11 -0.00470 0.01492 -0.01269
Se12 0.00199 0.00124 -0.00407
Sr1 0.00006 -0.01077 -0.01013
Sr2 0.00838 0.00395 0.00644
Sr3 -0.00004 -0.00578 -0.00476
Sr4 -0.01113 0.02422 0.00345
Ba1 0.00085 0.00191 0.00021
Ba2 0.00782 -0.01410 0.00358
Ba3 0.00244 0.00405 0.00148
Ba4 0.00048 -0.00029 -0.00049
Ba5 -0.00710 0.02621 0.01634
Ba6 -0.00057 0.00064 -0.00296
Pb1 -0.01983 0.00111 -0.02263
Pb2 -0.00099 0.00330 -0.00010

Se1 moved by 0.00213 -0.01485 0.00001; energy -160025.059191
O1 -0.00342 0.00149 -0.00367
O2 0.00157 0.00219 -0.00133
O3 0.00052 -0.00692 -0.00081
O4 0.00501 0.00689 -0.00437
O5 0.00094 0.00582 0.00029
O6 -0.00520 -0.00451 0.00001
O7 -0.00462 -0.09952 -0.10583
O8 -0.00067 0.00165 -0.00061
O9 0.00063 -0.00543 0.00378
O10 -0.00192 0.00764 -0.00084
O11 0.14305 -0.09842 0.00567
O12 -0.05537 -0.27862 0.08843
O13 -0.00132 0.00338 0.00084
O14 -0.00131 -0.00192 -0.00496
O15 0.00030 0.00060 0.00790
O16 0.00033 0.00429 -0.00039
O17 -0.00645 -0.00093 -0.00476
O18 0.00308 -0.00643 0.00099
O19 -0.00249 0.00023 0.00529
O20 0.00018 0.00310 0.00141
O21 0.00055 0.00156 0.00409
O22 0.00123 -0.00068 -0.00340
O23 -0.00086 0.00212 0.00125
O24 -0.00031 -0.00141 0.00021
O25 0.00073 0.00122 -0.00057
O26 -0.00438 0.00638 -0.00127
O27 -0.00097 -0.00107 0.00062
O28 -0.00037 0.00056 -0.00238
O29 -0.00004 -0.00058 -0.00596
O30 -0.00038 0.00086 0.00279
O31 0.00077 0.00071 0.00018
O32 0.00089 -0.00121 -0.00082
O33 0.00169 0.00102 0.00572
O34 -0.00039 0.00209 -0.00097
O35 -0.00096 0.00031 0.00260
O36 -0.00135 0.00226 0.00083
Se1 -0.10145 0.50606 0.00665
Se2 0.00784 0.00999 -0.00219
Se3 -0.00254 -0.01034 0.00340
Se4 0.00113 -0.00126 0.00088
Se5 0.00085 -0.00064 -0.00345
Se6 -0.00342 0.00553 -0.01433
Se7 0.00081 0.00018 0.00682
Se8 0.00061 -0.00909 -0.00015
Se9 0.00116 -0.00046 -0.00041
Se10 0.00196 -0.00024 -0.00449
Se11 0.00381 -0.01468 0.01191
Se12 0.00017 -0.00135 0.00207
Sr1 -0.00004 0.01060 0.00898
Sr2 -0.00846 -0.00363 -0.00593
Sr3 -0.00043 0.00674 0.00374
Sr4 0.01136 -0.02362 -0.00354
Ba1 0.00038 -0.00252 0.00078
Ba2 -0.00538 0.01374 -0.00307
Ba3 -0.00118 -0.00383 -0.00188
Ba4 -0.00160 -0.00053 0.00083
Ba5 0.00589 -0.02528 -0.01778
Ba6 0.00159 0.00054 0.00246
Pb1 0.01827 -0.00113 0.02061
Pb2 -0.00005 -0.00348 -0.00186

Se1 moved by -0.00066 -0.00457 0.01427; energy -160025.058934
O1 -0.00009 0.00094 0.00093
O2 0.00191 0.00380 -0.00138
O3 0.00391 -0.00475 0.00628
O4 0.00312 0.00346 0.00444
O5 0.00015 0.00338 0.00280
O6 0.00152 -0.00113 0.00450
O7 0.01511 0.07813 0.31182
O8 0.00034 0.00109 0.00170
O9 -0.00318 0.00099 0.00882
O10 -0.00180 0.00470 0.00222
O11 0.01588 -0.02150 0.05472
O12 -0.04664 -0.18872 0.12523
O13 -0.00088 0.00099 0.00097
O14 0.00028 0.00053 -0.00733
O15 -0.00205 -0.00112 0.00313
O16 0.00050 0.00387 -0.00159
O17 -0.00454 -0.00029 -0.00786
O18 -0.00026 -0.00413 0.00085
O19 -0.00005 -0.00180 0.00097
O20 -0.00002 0.00265 0.00044
O21 -0.00151 -0.00318 -0.00494
O22 0.00161 0.00512 -0.00775
O23 0.00047 0.00045 -0.00064
O24 0.00048 -0.00064 -0.00218
O25 0.00082 0.00031 -0.00396
O26 -0.00239 0.00120 0.00014
O27 -0.00164 -0.00143 -0.00214
O28 0.00015 0.00285 -0.00502
O29 0.00012 0.00221 -0.00310
O30 0.00069 -0.00139 -0.00001
O31 0.00141 -0.00189 -0.00422
O32 -0.00222 0.00112 -0.01157
O33 -0.00232 -0.00455 0.00077
O34 -0.00023 0.00019 -0.00029
O35 0.00615 -0.00459 -0.00287
O36 0.00024 -0.00108 0.00083
Se1 0.00831 0.14192 -0.53739
Se2 -0.00072 0.00381 -0.01756
Se3 -0.00317 -0.01180 0.00268
Se4 -0.00126 -0.00082 -0.00131
Se5 -0.00121 0.00099 0.00169
Se6 0.00244 0.01058 0.00766
Se7 -0.00024 -0.00181 0.01012
Se8 0.00107 -0.00433 -0.00102
Se9 -0.00440 0.00389 0.00196
Se10 0.00116 0.00249 0.00053
Se11 0.00071 -0.01089 0.00668
Se12 -0.00090 -0.00343 0.01060
Sr1 0.02536 0.00135 0.01091
Sr2 0.00021 0.00278 -0.00491
Sr3 -0.01604 -0.00930 0.02294
Sr4 0.00288 -0.00334 -0.00557
Ba1 0.00042 -0.00157 0.00339
Ba2 -0.01847 0.00154 0.00719
Ba3 -0.00090 -0.00105 -0.00427
Ba4 0.00016 0.00029 0.00442
Ba5 -0.00018 0.01121 -0.01558
Ba6 0.00129 -0.00093 0.00422
Pb1 0.01861 -0.00860 0.02351
Pb2 -0.00018 0.00123 0.00442

Se1 moved by 0.00066 0.00457 -0.01427; energy -160025.058933
O1 0.00288 -0.00244 -0.00068
O2 -0.00168 -0.00403 0.00051
O3 -0.00358 0.00428 -0.00595
O4 -0.00258 -0.00492 -0.00512
O5 -0.00017 -0.00371 -0.00296
O6 -0.00138 0.00106 -0.00397
O7 -0.01548 -0.06926 -0.28905
O8 -0.00046 -0.00076 -0.00181
O9 0.00273 -0.00033 -0.00874
O10 0.00175 -0.00222 -0.00156
O11 -0.01679 0.02239 -0.05511
O12 0.04810 0.20541 -0.13299
O13 0.00181 -0.00177 -0.00080
O14 0.00110 -0.00031 0.00743
O15 0.00059 0.00445 -0.00359
O16 -0.00182 -0.00472 0.00268
O17 0.00459 -0.00143 0.00435
O18 -0.00177 0.00470 -0.00050
O19 -0.00039 0.00038 -0.00242
O20 0.00031 -0.00234 0.00110
O21 0.00104 0.00407 0.00661
O22 -0.00269 -0.00525 0.00759
O23 -0.00004 0.00081 0.00002
O24 -0.00016 0.00121 0.00097
O25 -0.00165 -0.00042 0.00543
O26 0.00306 -0.00098 0.00047
O27 -0.00058 0.00026 0.00333
O28 0.00058 -0.00372 0.00392
O29 0.00012 -0.00203 0.00366
O30 -0.00214 0.00023 0.00179
O31 0.00050 0.00146 0.00330
O32 0.00167 -0.00009 0.01380
O33 0.00207 0.00486 0.00304
O34 -0.00036 -0.00179 0.00101
O35 -0.00473 0.00502 0.00475
O36 -0.00062 0.00103 0.00024
Se1 -0.00894 -0.16964 0.52323
Se2 0.00093 -0.00467 0.01578
Se3 0.00271 0.01381 -0.00311
Se4 -0.00173 0.00361 -0.00069
Se5 0.00124 -0.00048 0.00116
Se6 0.00087 -0.01481 -0.00901
Se7 -0.00134 0.00296 -0.00423
Se8 -0.00166 0.00199 -0.00026
Se9 0.00288 -0.00284 -0.00137
Se10 0.00195 -0.00192 -0.00523
Se11 -0.00169 0.01119 -0.00772
Se12 0.00303 0.00337 -0.01247
Sr1 -0.02483 -0.00145 -0.01192
Sr2 -0.00017 -0.00254 0.00547
Sr3 0.01527 0.01002 -0.02358
Sr4 -0.00292 0.00422 0.00550
Ba1 0.00082 0.00099 -0.00236
Ba2 0.02110 -0.00182 -0.00672
Ba3 0.00214 0.00131 0.00385
Ba4 -0.00126 -0.00111 -0.00410
Ba5 -0.00085 -0.01069 0.01368
Ba6 -0.00029 0.00205 -0.00479
Pb1 -0.02021 0.00876 -0.02558
Pb2 -0.00085 -0.00137 -0.00632

Se2 moved by 0.01500 0.00000 0.00000; energy -160025.059046
O1 0.00266 -0.00162 -0.00001
O2 -0.00525 0.00293 -0.00355
O3 0.06616 0.04035 -0.00990
O4 0.00069 0.00149 -0.00161
O5 -0.00247 0.00031 0.00041
O6 0.37003 -0.05499 -0.00072
O7 -0.00437 -0.00008 0.00049
O8 0.00052 0.00428 0.00048
O9 0.05678 0.01054 0.01086
O10 0.00223 -0.00453 0.00287
O11 -0.01238 -0.00081 -0.00146
O12 -0.00517 -0.00078 0.00027
O13 0.00325 -0.00015 -0.00033
O14 0.00202 -0.00012 0.00058
O15 -0.00150 0.00169 0.00046
O16 -0.00172 0.00109 -0.00030
O17 0.00206 -0.00158 -0.00125
O18 -0.00189 0.00060 0.00126
O19 0.00112 -0.00120 -0.00118
O20 0.00011 -0.00004 0.00265
O21 -0.00037 0.00077 0.00179
O22 -0.00225 0.00027 -0.00079
O23 0.00091 0.00113 0.00045
O24 0.00110 -0.00007 -0.00066
O25 -0.00177 0.00020 0.00078
O26 0.00007 -0.00004 0.00007
O27 -0.00182 -0.00081 0.00229
O28 0.00146 -0.00204 0.00035
O29 0.00000 0.00053 -0.00029
O30 -0.00388 0.00043 0.00133
O31 0.00387 0.00100 0.00153
O32 -0.00186 -0.00030 0.00211
O33 -0.00496 0.00326 0.00735
O34 0.00084 0.00284 0.00081
O35 0.00510 -0.00246 -0.00584
O36 0.00413 -0.00057 0.00109
Se1 0.02001 -0.00523 -0.00027
Se2 -0.53177 0.00949 -0.00750
Se3 0.00462 -0.00085 -0.00018
Se4 -0.00512 -0.00304 -0.00143
Se5 -0.00080 -0.00015 0.00105
Se6 0.00337 -0.00265 -0.00250
Se7 -0.00182 0.00185 0.00236
Se8 -0.00123 0.00106 -0.00294
Se9 -0.01541 0.00234 -0.00003
Se10 0.00358 -0.00174 -0.00722
Se11 -0.00065 -0.00124 0.00043
Se12 0.00201 -0.00073 -0.00134
Sr1 0.01599 0.01048 -0.01339
Sr2 -0.00173 -0.00734 -0.00199
Sr3 0.00184 -0.00449 0.00682
Sr4 0.00122 -0.00024 -0.00011
Ba1 -0.00049 -0.00068 0.00039
Ba2 0.01377 0.00589 0.02347
Ba3 0.00220 -0.01989 -0.00077
Ba4 -0.00089 -0.00156 -0.00052
Ba5 0.01353 0.01309 0.00525
Ba6 0.00084 0.00049 0.00008
Pb1 0.00279 0.00321 -0.01158
Pb2 0.00070 0.00042 -0.00047

Se2 moved by -0.01500 0.00000 0.00000; energy -160025.058871
O1 0.00003 0.00016 0.00020
O2 0.00551 -0.00322 0.00274
O3 -0.06594 -0.03930 0.00945
O4 -0.00006 -0.00282 0.00081
O5 0.00245 -0.00065 -0.00056
O6 -0.40401 0.06623 0.00333
O7 0.00492 -0.00073 -0.00050
O8 -0.00070 -0.00404 -0.00061
O9 -0.05773 -0.00925 -0.00966
O10 -0.00225 0.00698 -0.00216
O11 0.01321 0.00079 0.00100
O12 0.00462 0.00100 -0.00161
O13 -0.00232 -0.00068 0.00051
O14 -0.00067 0.00034 -0.00046
O15 0.00007 0.00164 -0.00083
O16 0.00037 -0.00203 0.00144
O17 -0.00206 -0.00013 -0.00226
O18 0.00003 -0.00003 -0.00069
O19 -0.00164 -0.00020 -0.00018
O20 0.00018 0.00038 -0.00111
O21 -0.00009 0.00011 -0.00010
O22 0.00123 -0.00041 0.00066
O23 -0.00054 0.00012 -0.00108
O24 -0.00082 0.00061 -0.00052
O25 0.00098 -0.00027 0.00069
O26 0.00063 0.00022 0.00052
O27 -0.00039 -0.00035 -0.00113
O28 -0.00077 0.00119 -0.00145
O29 0.00025 -0.00042 0.00085
O30 0.00244 -0.00161 0.00042
O31 -0.00193 -0.00143 -0.00241
O32 0.00138 0.00135 0.00022
O33 0.00475 -0.00299 -0.00364
O34 -0.00149 -0.00454 -0.00009
O35 -0.00362 0.00294 0.00771
O36 -0.00452 0.00060 0.00002
Se1 -0.02083 0.00432 0.00264
Se2 0.56656 -0.02402 0.00327
Se3 -0.00506 0.00298 -0.00030
Se4 0.00232 0.00598 -0.00058
Se5 0.00087 0.00069 0.00176
Se6 -0.00007 -0.00147 0.00105
Se7 0.00026 -0.00070 0.00352
Se8 0.00067 -0.00336 0.00164
Se9 0.01389 -0.00141 0.00034
Se10 -0.00048 0.00233 0.00261
Se11 -0.00032 0.00183 -0.00153
Se12 0.00011 0.00065 -0.00059
Sr1 -0.01598 -0.01084 0.01288
Sr2 0.00172 0.00783 0.00268
Sr3 -0.00253 0.00525 -0.00776
Sr4 -0.00123 0.00086 0.00007
Ba1 0.00176 0.00009 0.00062
Ba2 -0.01139 -0.00620 -0.02367
Ba3 -0.00088 0.02036 0.00039
Ba4 -0.00021 0.00076 0.00083
Ba5 -0.01450 -0.01227 -0.00694
Ba6 0.00016 0.00067 -0.00064
Pb1 -0.00456 -0.00330 0.00969
Pb2 -0.00177 -0.00059 -0.00145

Se2 moved by -0.00213 0.01485 -0.00001; energy -160025.058915
O1 -0.00068 -0.00349 0.00155
O2 0.00380 -0.00164 0.00229
O3 0.03537 0.32685 -0.11468
O4 0.00342 -0.00877 0.00068
O5 0.00077 -0.00146 0.00070
O6 -0.13047 0.08724 0.00148
O7 0.00116 0.00579 -0.00216
O8 -0.00130 -0.00659 0.00000
O9 0.00822 0.09945 0.09143
O10 -0.00472 -0.00606 0.00475
O11 0.00608 0.00413 0.00058
O12 0.00035 0.00628 0.00062
O13 0.00389 -0.00561 0.00102
O14 -0.00041 -0.00078 0.00178
O15 0.00004 0.00008 -0.00065
O16 -0.00061 -0.00206 0.00139
O17 -0.00110 0.00027 0.00014
O18 0.00013 0.00064 -0.00103
O19 -0.00168 -0.00110 -0.00440
O20 -0.00028 0.00122 0.00539
O21 -0.00018 -0.00039 0.00021
O22 0.00096 -0.00057 0.00064
O23 0.00017 -0.00053 -0.00190
O24 -0.00003 0.00073 -0.00035
O25 0.00108 0.00237 0.00146
O26 0.00263 -0.00352 0.00015
O27 -0.00075 0.00081 -0.00058
O28 -0.00189 0.00031 0.00332
O29 0.00054 -0.00269 0.00069
O30 0.00030 -0.00220 -0.00057
O31 -0.00040 -0.00140 -0.00385
O32 0.00224 0.00143 0.00194
O33 0.00196 -0.00142 -0.00315
O34 -0.00124 -0.00674 0.00128
O35 -0.00165 0.00607 0.00023
O36 -0.00056 -0.00033 -0.00468
Se1 -0.00982 -0.01114 0.00188
Se2 0.09874 -0.54174 0.01678
Se3 -0.00263 0.00248 -0.00174
Se4 0.00216 0.01636 -0.00681
Se5 -0.00040 0.00064 0.00345
Se6 -0.00010 -0.00143 0.00030
Se7 0.00015 0.00243 -0.00028
Se8 -0.00256 0.00954 -0.00943
Se9 0.00390 -0.00448 0.01174
Se10 0.00055 0.00143 0.00219
Se11 -0.00191 0.00832 -0.00248
Se12 -0.00001 -0.00024 -0.00235
Sr1 0.00454 -0.01279 0.00334
Sr2 -0.00503 0.02169 0.01803
Sr3 -0.01229 0.00253 -0.01633
Sr4 0.00154 0.00335 0.00192
Ba1 0.00003 -0.00078 -0.00105
Ba2 -0.00023 -0.00889 -0.00904
Ba3 -0.00847 0.02223 0.00197
Ba4 -0.00092 0.00271 0.00075
Ba5 0.01034 0.00761 0.00486
Ba6 0.00069 0.00249 -0.00120
Pb1 -0.00433 -0.00804 -0.00113
Pb2 0.00093 -0.00057 -0.00109

Se2 moved by 0.00213 -0.01485 0.00001; energy -160025.058807
O1 0.00351 0.00197 -0.00138
O2 -0.00361 0.00147 -0.00315
O3 -0.03785 -0.35348 0.13054
O4 -0.00291 0.00747 -0.00149
O5 -0.00080 0.00115 -0.00083
O6 0.12476 -0.08731 -0.00030
O7 -0.00060 -0.00663 0.00223
O8 0.00119 0.00696 -0.00018
O9 -0.00904 -0.09861 -0.09351
O10 0.00466 0.00856 -0.00407
O11 -0.00534 -0.00431 -0.00107
O12 -0.00097 -0.00599 -0.00202
O13 -0.00292 0.00482 -0.00082
O14 0.00177 0.00099 -0.00170
O15 -0.00151 0.00318 0.00028
O16 -0.00074 0.00117 -0.00027
O17 0.00112 -0.00196 -0.00372
O18 -0.00203 -0.00010 0.00158
O19 0.00124 -0.00034 0.00307
O20 0.00056 -0.00085 -0.00373
O21 -0.00030 0.00125 0.00146
O22 -0.00203 0.00046 -0.00082
O23 0.00026 0.00178 0.00130
O24 0.00034 -0.00024 -0.00086
O25 -0.00192 -0.00242 0.00000
O26 -0.00197 0.00373 0.00043
O27 -0.00146 -0.00195 0.00179
O28 0.00264 -0.00115 -0.00445
O29 -0.00031 0.00281 -0.00016
O30 -0.00179 0.00105 0.00234
O31 0.00233 0.00098 0.00294
O32 -0.00277 -0.00042 0.00043
O33 -0.00221 0.00181 0.00699
O34 0.00066 0.00515 -0.00059
O35 0.00305 -0.00558 0.00166
O36 0.00020 0.00036 0.00569
Se1 0.00868 0.01038 0.00054
Se2 -0.08983 0.56689 -0.03274
Se3 0.00228 -0.00046 0.00127
Se4 -0.00517 -0.01361 0.00495
Se5 0.00044 -0.00007 -0.00067
Se6 0.00342 -0.00264 -0.00173
Se7 -0.00173 -0.00127 0.00624
Se8 0.00195 -0.01167 0.00790
Se9 -0.00544 0.00536 -0.01114
Se10 0.00258 -0.00091 -0.00690
Se11 0.00096 -0.00779 0.00143
Se12 0.00215 0.00011 0.00042
Sr1 -0.00437 0.01276 -0.00439
Sr2 0.00527 -0.02179 -0.01785
Sr3 0.01188 -0.00173 0.01557
Sr4 -0.00157 -0.00263 -0.00199
Ba1 0.00119 0.00016 0.00203
Ba2 0.00288 0.00869 0.00964
Ba3 0.00954 -0.02192 -0.00235
Ba4 -0.00017 -0.00350 -0.00040
Ba5 -0.01121 -0.00710 -0.00660
Ba6 0.00029 -0.00133 0.00068
Pb1 0.00271 0.00785 -0.00067
Pb2 -0.00194 0.00042 -0.00086

Se2 moved by -0.00066 -0.00457 0.01427; energy -160025.059003
O1 0.00411 0.00296 -0.00122
O2 -0.00081 0.00205 0.00059
O3 -0.03082 -0.24094 0.15105
O4 -0.00316 0.00497 0.00121
O5 0.00055 0.00108 0.00236
O6 -0.00013 -0.02127 0.05359
O7 -0.00454 -0.00025 0.00773
O8 0.00090 0.00483 0.00226
O9 0.01859 0.06869 0.25685
O10 0.00227 0.00538 0.00387
O11 0.00155 -0.00110 0.00393
O12 0.00124 -0.00450 0.00538
O13 -0.00199 0.00038 0.00058
O14 -0.00070 0.00045 -0.00621
O15 -0.00017 -0.00009 0.00109
O16 -0.00081 0.00063 -0.00036
O17 -0.00231 -0.00010 -0.01253
O18 0.00586 -0.00500 -0.00314
O19 -0.00192 -0.00464 -0.00096
O20 0.00006 0.00266 -0.00149
O21 0.00060 -0.00174 -0.00306
O22 0.00169 0.00216 -0.00466
O23 0.00110 -0.00032 -0.00115
O24 -0.00041 -0.00075 -0.00303
O25 0.00133 0.00215 -0.00517
O26 -0.00149 0.00172 0.00048
O27 -0.00047 -0.00041 -0.00091
O28 0.00262 0.00549 -0.00963
O29 -0.00061 0.00189 -0.00090
O30 -0.00027 -0.00065 0.00014
O31 -0.00053 -0.00312 -0.00660
O32 -0.00122 0.00019 -0.00397
O33 0.00014 -0.00055 0.00240
O34 0.00126 0.00411 -0.00157
O35 0.00085 -0.00558 -0.00044
O36 -0.00137 -0.00321 0.00210
Se1 0.00084 0.00448 -0.01517
Se2 0.01298 0.20528 -0.50272
Se3 -0.00051 -0.00144 -0.00163
Se4 -0.00613 -0.01426 0.00419
Se5 -0.00015 0.00236 0.00347
Se6 -0.00326 0.00251 0.00027
Se7 -0.00036 -0.00413 0.01463
Se8 0.00113 -0.00801 0.00361
Se9 -0.00074 0.01261 0.00972
Se10 0.00023 0.00054 -0.00125
Se11 0.00094 -0.00407 0.00079
Se12 -0.00077 -0.00224 0.00532
Sr1 -0.01627 0.00183 0.00535
Sr2 0.00070 0.00970 -0.01552
Sr3 0.01412 -0.00839 0.02046
Sr4 -0.00154 -0.00039 -0.00436
Ba1 0.00082 -0.00181 0.00407
Ba2 0.02352 0.00094 0.00791
Ba3 0.00270 -0.00234 -0.00556
Ba4 -0.00036 0.00122 0.00504
Ba5 0.00043 0.00282 -0.00532
Ba6 0.00006 0.00016 0.00360
Pb1 -0.02044 -0.01406 0.02985
Pb2 0.00101 -0.00081 0.00461

Se2 moved by 0.00066 0.00457 -0.01427; energy -160025.058997
O1 -0.00136 -0.00444 0.00143
O2 0.00099 -0.00227 -0.00149
O3 0.03046 0.22226 -0.14422
O4 0.00375 -0.00633 -0.00199
O5 -0.00060 -0.00141 -0.00252
O6 0.00211 0.02027 -0.05345
O7 0.00489 -0.00051 -0.00771
O8 -0.00105 -0.00450 -0.00238
O9 -0.01825 -0.07667 -0.27762
O10 -0.00229 -0.00277 -0.00331
O11 -0.00089 0.00097 -0.00443
O12 -0.00186 0.00480 -0.00681
O13 0.00294 -0.00116 -0.00042
O14 0.00206 -0.00021 0.00635
O15 -0.00128 0.00341 -0.00150
O16 -0.00055 -0.00153 0.00147
O17 0.00234 -0.00162 0.00907
O18 -0.00781 0.00561 0.00371
O19 0.00147 0.00326 -0.00042
O20 0.00022 -0.00235 0.00303
O21 -0.00108 0.00262 0.00474
O22 -0.00277 -0.00228 0.00452
O23 -0.00070 0.00158 0.00052
O24 0.00073 0.00131 0.00184
O25 -0.00219 -0.00224 0.00667
O26 0.00219 -0.00153 0.00012
O27 -0.00174 -0.00076 0.00213
O28 -0.00185 -0.00633 0.00849
O29 0.00085 -0.00175 0.00148
O30 -0.00122 -0.00051 0.00163
O31 0.00244 0.00267 0.00568
O32 0.00068 0.00084 0.00635
O33 -0.00041 0.00091 0.00147
O34 -0.00188 -0.00573 0.00231
O35 0.00066 0.00602 0.00255
O36 0.00100 0.00313 -0.00100
Se1 -0.00182 -0.00546 0.01750
Se2 -0.01485 -0.17838 0.51570
Se3 0.00015 0.00351 0.00119
Se4 0.00322 0.01709 -0.00621
Se5 0.00019 -0.00185 -0.00067
Se6 0.00663 -0.00665 -0.00168
Se7 -0.00122 0.00524 -0.00877
Se8 -0.00172 0.00583 -0.00494
Se9 -0.00076 -0.01146 -0.00915
Se10 0.00290 0.00002 -0.00349
Se11 -0.00190 0.00465 -0.00192
Se12 0.00293 0.00214 -0.00728
Sr1 0.01636 -0.00191 -0.00640
Sr2 -0.00060 -0.00948 0.01617
Sr3 -0.01451 0.00903 -0.02125
Sr4 0.00152 0.00108 0.00433
Ba1 0.00041 0.00124 -0.00304
Ba2 -0.02130 -0.00120 -0.00745
Ba3 -0.00143 0.00242 0.00517
Ba4 -0.00074 -0.00203 -0.00474
Ba5 -0.00149 -0.00230 0.00350
Ba6 0.00093 0.00098 -0.00417
Pb1 0.01915 0.01411 -0.03212
Pb2 -0.00204 0.00066 -0.00653

Se3 moved by 0.01500 0.00000 0.00000; energy -160025.058995
O1 0.00195 -0.00028 0.00077
O2 0.37341 -0.08051 0.01498
O3 -0.00092 0.00117 -0.00017
O4 -0.00035 -0.00075 0.00009
O5 0.05991 0.00858 0.01011
O6 -0.00515 0.00264 -0.00250
O7 0.00047 -0.00071 0.00168
O8 0.00159 0.00012 -0.00019
O9 -0.00319 0.00049 0.00145
O10 -0.00551 0.00014 0.00080
O11 0.00348 0.00047 -0.00083
O12 0.00262 -0.00547 0.00127
O13 -0.01174 -0.00112 -0.00116
O14 -0.00214 0.00084 -0.00033
O15 -0.00034 0.00357 -0.00136
O16 0.07514 0.05990 -0.02309
O17 -0.00533 0.00188 0.00223
O18 -0.00035 -0.00089 0.00000
O19 0.00012 0.00329 -0.00027
O20 -0.00350 0.00062 0.00009
O21 -0.00025 0.00069 0.00014
O22 0.00304 -0.00056 0.00075
O23 0.00111 -0.00049 -0.00068
O24 0.00093 0.00344 0.00024
O25 0.00337 -0.00157 -0.00435
O26 -0.00083 0.00063 0.00156
O27 0.00012 -0.00184 0.00148
O28 -0.00009 0.00009 0.00072
O29 -0.00010 0.00036 0.00118
O30 0.00071 -0.00092 0.00121
O31 -0.00032 -0.00136 0.00124
O32 0.00182 0.00147 0.00270
O33 0.00175 -0.00034 0.00174
O34 0.00060 -0.00129 0.00050
O35 -0.00047 0.00074 0.00190
O36 -0.00198 0.00015 0.00013
Se1 -0.00235 0.00163 -0.00129
Se2 0.00494 -0.00228 -0.00160
Se3 -0.54930 0.01954 -0.00420
Se4 -0.00213 0.00104 -0.00159
Se5 -0.00279 -0.00368 0.00068
Se6 0.00047 -0.00318 0.00045
Se7 0.00086 -0.00147 -0.00066
Se8 0.02136 -0.00639 -0.00171
Se9 -0.00004 -0.00021 -0.00075
Se10 0.00030 0.00176 -0.00267
Se11 0.00130 -0.00039 -0.00209
Se12 -0.01072 0.00188 0.00013
Sr1 -0.00097 -0.00069 -0.00061
Sr2 0.00136 -0.00047 0.00036
Sr3 0.00053 0.00035 -0.00036
Sr4 -0.00162 -0.00689 -0.00127
Ba1 0.01957 0.01237 -0.01650
Ba2 0.00345 -0.02098 -0.00098
Ba3 0.01332 0.00696 0.02302
Ba4 -0.00013 0.00009 0.00051
Ba5 0.00297 0.00439 -0.01146
Ba6 0.00012 -0.00020 -0.00110
Pb1 0.01023 0.00990 0.00335
Pb2 -0.00032 -0.00627 0.00632

Se3 moved by -0.01500 0.00000 0.00000; energy -160025.059155
O1 0.00085 -0.00121 -0.00056
O2 -0.34263 0.06777 -0.01575
O3 0.00123 -0.00156 0.00043
O4 0.00090 -0.00061 -0.00089
O5 -0.05938 -0.00969 -0.01166
O6 0.00520 -0.00268 0.00299
O7 -0.00007 -0.00008 -0.00170
O8 -0.00168 0.00021 0.00007
O9 0.00269 0.00023 -0.00136
O10 0.00541 0.00237 -0.00017
O11 -0.00277 -0.00053 0.00033
O12 -0.00327 0.00577 -0.00272
O13 0.01262 0.00027 0.00131
O14 0.00349 -0.00061 0.00047
O15 -0.00116 -0.00027 0.00097
O16 -0.07681 -0.06139 0.02457
O17 0.00534 -0.00354 -0.00565
O18 -0.00163 0.00152 0.00058
O19 -0.00055 -0.00461 -0.00110
O20 0.00362 -0.00026 0.00147
O21 -0.00024 0.00020 0.00157
O22 -0.00411 0.00036 -0.00094
O23 -0.00063 0.00171 0.00007
O24 -0.00057 -0.00279 -0.00143
O25 -0.00426 0.00148 0.00584
O26 0.00145 -0.00043 -0.00097
O27 -0.00230 0.00068 -0.00028
O28 0.00083 -0.00095 -0.00179
O29 0.00032 -0.00025 -0.00062
O30 -0.00217 -0.00026 0.00057
O31 0.00216 0.00090 -0.00213
O32 -0.00236 -0.00046 -0.00038
O33 -0.00194 0.00066 0.00206
O34 -0.00117 -0.00031 0.00021
O35 0.00184 -0.00027 -0.00002
O36 0.00157 -0.00018 0.00090
Se1 0.00141 -0.00258 0.00371
Se2 -0.00474 0.00129 -0.00021
Se3 0.51793 -0.00353 0.00460
Se4 -0.00086 0.00172 -0.00040
Se5 0.00269 0.00404 0.00215
Se6 0.00291 -0.00096 -0.00189
Se7 -0.00245 0.00259 0.00646
Se8 -0.02210 0.00409 0.00042
Se9 -0.00143 0.00121 0.00133
Se10 0.00281 -0.00120 -0.00203
Se11 -0.00221 0.00097 0.00101
Se12 0.01293 -0.00187 -0.00181
Sr1 0.00115 0.00053 -0.00032
Sr2 -0.00128 0.00077 0.00025
Sr3 -0.00103 0.00043 -0.00055
Sr4 0.00169 0.00735 0.00115
Ba1 -0.01808 -0.01274 0.01701
Ba2 -0.00105 0.02054 0.00132
Ba3 -0.01199 -0.00661 -0.02288
Ba4 -0.00097 -0.00090 -0.00020
Ba5 -0.00386 -0.00378 0.00963
Ba6 0.00087 0.00135 0.00054
Pb1 -0.01171 -0.01004 -0.00538
Pb2 -0.00048 0.00614 -0.00819

Se3 moved by -0.00213 0.01485 -0.00001; energy -160025.059080
O1 0.00155 -0.00201 -0.00116
O2 -0.13062 0.09268 -0.00502
O3 0.00041 -0.00225 0.00136
O4 0.00059 -0.00300 -0.00019
O5 0.00729 0.11675 0.12367
O6 0.00366 -0.00142 0.00333
O7 0.00006 0.00052 0.00473
O8 -0.00149 -0.00036 -0.00343
O9 0.00060 -0.00069 0.00137
O10 0.00165 0.00758 0.00077
O11 0.00353 -0.00482 0.00109
O12 -0.00544 -0.00760 0.00326
O13 0.00524 0.00282 0.00044
O14 0.00152 -0.00113 -0.00186
O15 0.00152 -0.00448 0.00072
O16 0.06066 0.29727 -0.12067
O17 0.00152 -0.00152 -0.00723
O18 0.00117 -0.00333 -0.00022
O19 -0.00125 -0.00754 -0.00046
O20 -0.00062 0.00593 -0.00305
O21 -0.00011 -0.00277 -0.00024
O22 -0.00133 0.00044 -0.00553
O23 -0.00105 -0.00133 0.00066
O24 -0.00039 -0.00492 -0.00029
O25 -0.00413 0.00591 0.00036
O26 0.00261 -0.00043 -0.00132
O27 -0.00324 0.00033 0.00388
O28 0.00074 0.00130 -0.00173
O29 0.00031 -0.00088 -0.00035
O30 -0.00267 -0.00152 0.00231
O31 0.00785 -0.00013 0.00164
O32 -0.00119 -0.00030 -0.00129
O33 -0.00121 0.00160 0.00459
O34 -0.00061 -0.00057 0.00049
O35 0.00328 0.00284 0.00597
O36 0.00074 -0.00148 0.00230
Se1 -0.00323 0.01006 -0.00830
Se2 -0.00252 0.00100 -0.00308
Se3 0.08049 -0.53076 0.01018
Se4 -0.00190 0.00206 0.00084
Se5 0.00284 0.01325 -0.00363
Se6 0.00017 0.00480 -0.00130
Se7 -0.00129 0.00110 0.00780
Se8 -0.00929 -0.01108 -0.00003
Se9 -0.00265 0.00129 -0.00323
Se10 0.00317 0.00124 -0.00535
Se11 -0.00288 0.00170 -0.00001
Se12 0.00624 -0.00568 0.00904
Sr1 -0.00073 -0.00067 -0.00260
Sr2 0.00144 0.00332 0.00185
Sr3 0.00067 -0.00005 -0.00085
Sr4 -0.00430 0.02110 0.01521
Ba1 0.00568 -0.01401 0.00518
Ba2 -0.00832 0.02486 0.00304
Ba3 -0.00015 -0.00967 -0.01028
Ba4 -0.00057 0.00193 -0.00020
Ba5 -0.00042 -0.00576 -0.00482
Ba6 0.00023 0.00350 0.00068
Pb1 0.00667 0.00449 0.00412
Pb2 -0.02047 0.00049 -0.02317

Se3 moved by 0.00213 -0.01485 0.00001; energy -160025.059135
O1 0.00120 0.00053 0.00134
O2 0.13833 -0.09406 0.00389
O3 -0.00009 0.00182 -0.00109
O4 0.00000 0.00170 -0.00062
O5 -0.00682 -0.11675 -0.11976
O6 -0.00355 0.00129 -0.00281
O7 0.00035 -0.00133 -0.00485
O8 0.00132 0.00071 0.00327
O9 -0.00108 0.00138 -0.00130
O10 -0.00167 -0.00513 -0.00011
O11 -0.00286 0.00472 -0.00161
O12 0.00485 0.00787 -0.00468
O13 -0.00436 -0.00356 -0.00029
O14 -0.00014 0.00134 0.00199
O15 -0.00292 0.00778 -0.00110
O16 -0.05741 -0.27802 0.10750
O17 -0.00146 -0.00025 0.00371
O18 -0.00310 0.00392 0.00081
O19 0.00076 0.00610 -0.00085
O20 0.00073 -0.00557 0.00451
O21 -0.00037 0.00366 0.00196
O22 0.00025 -0.00063 0.00544
O23 0.00141 0.00262 -0.00127
O24 0.00070 0.00546 -0.00088
O25 0.00330 -0.00602 0.00112
O26 -0.00195 0.00068 0.00193
O27 0.00101 -0.00150 -0.00269
O28 0.00000 -0.00218 0.00062
O29 -0.00008 0.00102 0.00093
O30 0.00120 0.00037 -0.00051
O31 -0.00593 -0.00029 -0.00257
O32 0.00066 0.00131 0.00364
O33 0.00098 -0.00130 -0.00074
O34 0.00002 -0.00098 0.00024
O35 -0.00186 -0.00240 -0.00407
O36 -0.00111 0.00143 -0.00121
Se1 0.00235 -0.01119 0.01093
Se2 0.00264 -0.00190 0.00128
Se3 -0.09330 0.51358 -0.00010
Se4 -0.00105 0.00067 -0.00280
Se5 -0.00275 -0.01272 0.00633
Se6 0.00317 -0.00891 -0.00017
Se7 -0.00030 0.00007 -0.00192
Se8 0.00894 0.00865 -0.00130
Se9 0.00116 -0.00022 0.00381
Se10 -0.00004 -0.00070 0.00061
Se11 0.00195 -0.00117 -0.00111
Se12 -0.00407 0.00572 -0.01100
Sr1 0.00097 0.00053 0.00168
Sr2 -0.00133 -0.00310 -0.00123
Sr3 -0.00121 0.00083 -0.00004
Sr4 0.00416 -0.02013 -0.01489
Ba1 -0.00447 0.01327 -0.00402
Ba2 0.01098 -0.02513 -0.00270
Ba3 0.00123 0.00991 0.00965
Ba4 -0.00052 -0.00274 0.00047
Ba5 -0.00057 0.00647 0.00291
Ba6 0.00076 -0.00236 -0.00128
Pb1 -0.00834 -0.00443 -0.00617
Pb2 0.01934 -0.00068 0.02116

Se3 moved by -0.00066 -0.00457 0.01427; energy -160025.058926
O1 0.00225 -0.00185 -0.00129
O2 0.01513 -0.02148 0.05247
O3 0.00018 0.00022 -0.00030
O4 0.00103 -0.00191 0.00003
O5 0.01703 0.09403 0.28910
O6 -0.00122 0.00173 0.00058
O7 -0.00001 0.00138 -0.00268
O8 -0.00230 -0.00423 -0.00159
O9 -0.00024 0.00096 0.00241
O10 0.00063 -0.00213 0.00600
O11 -0.00137 -0.00016 -0.00007
O12 0.00235 0.00420 0.00273
O13 0.00231 -0.00116 0.00448
O14 0.00103 -0.00011 -0.00002
O15 -0.00284 0.00433 0.00231
O16 -0.05467 -0.20972 0.14845
O17 0.00033 -0.00204 -0.00036
O18 -0.00227 0.00164 0.00101
O19 0.00026 0.00379 0.00250
O20 -0.00282 0.00063 0.01023
O21 -0.00085 0.00334 0.00160
O22 -0.00181 -0.00377 0.00213
O23 0.00232 0.00402 -0.00083
O24 0.00150 0.00513 -0.00192
O25 0.00015 -0.00490 0.00062
O26 0.00618 -0.00378 -0.00314
O27 0.00111 0.00419 -0.00704
O28 0.00076 -0.00134 -0.00186
O29 0.00076 -0.00173 -0.00380
O30 0.00021 0.00049 -0.00445
O31 -0.00419 0.00038 -0.00634
O32 -0.00125 -0.00238 -0.00435
O33 -0.00185 0.00090 -0.00945
O34 -0.00074 -0.00131 -0.00247
O35 -0.00037 0.00024 -0.00714
O36 0.00069 0.00370 -0.00470
Se1 0.00071 -0.00751 0.00617
Se2 0.00049 -0.00219 -0.00206
Se3 0.01533 0.14974 -0.53255
Se4 -0.00182 0.00329 0.00204
Se5 -0.00405 -0.01456 0.00458
Se6 0.00328 -0.00500 -0.00196
Se7 -0.00203 0.00140 0.00318
Se8 -0.00048 0.00106 -0.01738
Se9 -0.00030 -0.00259 0.00793
Se10 0.00025 -0.00310 0.00880
Se11 -0.00464 0.00359 0.00148
Se12 0.00159 0.01160 0.00619
Sr1 0.00042 -0.00085 0.00355
Sr2 -0.00123 -0.00027 -0.00385
Sr3 0.00050 0.00168 0.00347
Sr4 0.00017 0.01221 -0.01301
Ba1 -0.01891 0.00173 0.00606
Ba2 0.00390 -0.00495 -0.00504
Ba3 0.02474 0.00072 0.01086
Ba4 -0.00072 -0.00203 0.00340
Ba5 -0.01569 -0.01045 0.02093
Ba6 0.00053 0.00157 0.00439
Pb1 -0.00106 0.00193 -0.00662
Pb2 0.02161 -0.00833 0.02660

Se3 moved by 0.00066 0.00457 -0.01427; energy -160025.058946
O1 0.00052 0.00036 0.00149
O2 -0.01644 0.02226 -0.05336
O3 0.00014 -0.00065 0.00058
O4 -0.00045 0.00055 -0.00081
O5 -0.01761 -0.08392 -0.26997
O6 0.00134 -0.00182 -0.00002
O7 0.00043 -0.00213 0.00267
O8 0.00215 0.00454 0.00148
O9 -0.00022 -0.00025 -0.00232
O10 -0.00067 0.00459 -0.00530
O11 0.00206 0.00005 -0.00040
O12 -0.00300 -0.00407 -0.00403
O13 -0.00135 0.00039 -0.00431
O14 0.00035 0.00032 0.00014
O15 0.00139 -0.00101 -0.00272
O16 0.05594 0.22754 -0.15612
O17 -0.00025 0.00029 -0.00320
O18 0.00031 -0.00103 -0.00045
O19 -0.00071 -0.00520 -0.00387
O20 0.00314 -0.00032 -0.00869
O21 0.00037 -0.00248 0.00007
O22 0.00074 0.00368 -0.00232
O23 -0.00189 -0.00277 0.00021
O24 -0.00116 -0.00456 0.00071
O25 -0.00105 0.00481 0.00069
O26 -0.00548 0.00395 0.00374
O27 -0.00334 -0.00535 0.00825
O28 -0.00003 0.00050 0.00075
O29 -0.00052 0.00185 0.00438
O30 -0.00168 -0.00167 0.00621
O31 0.00612 -0.00082 0.00541
O32 0.00074 0.00341 0.00670
O33 0.00159 -0.00057 0.01317
O34 0.00014 -0.00030 0.00319
O35 0.00179 0.00024 0.00902
O36 -0.00106 -0.00374 0.00576
Se1 -0.00162 0.00642 -0.00375
Se2 -0.00036 0.00126 0.00022
Se3 -0.01633 -0.17777 0.52163
Se4 -0.00115 -0.00050 -0.00402
Se5 0.00404 0.01506 -0.00175
Se6 0.00008 0.00088 0.00056
Se7 0.00044 -0.00025 0.00274
Se8 -0.00004 -0.00334 0.01616
Se9 -0.00120 0.00363 -0.00734
Se10 0.00286 0.00369 -0.01346
Se11 0.00367 -0.00301 -0.00260
Se12 0.00053 -0.01179 -0.00808
Sr1 -0.00020 0.00067 -0.00450
Sr2 0.00132 0.00053 0.00445
Sr3 -0.00104 -0.00091 -0.00438
Sr4 -0.00019 -0.01149 0.01296
Ba1 0.02033 -0.00240 -0.00495
Ba2 -0.00146 0.00493 0.00540
Ba3 -0.02324 -0.00042 -0.01136
Ba4 -0.00038 0.00123 -0.00309
Ba5 0.01444 0.01096 -0.02255
Ba6 0.00045 -0.00041 -0.00494
Pb1 -0.00050 -0.00194 0.00463
Pb2 -0.02280 0.00834 -0.02869

Se4 moved by 0.01500 0.00000 0.00000; energy -160025.059051
O1 0.35317 -0.07548 0.01791
O2 0.00069 0.00035 0.00033
O3 0.00333 -0.00791 0.00360
O4 -0.00490 -0.00048 -0.00018
O5 0.00153 -0.00022 -0.00039
O6 0.00417 0.00056 -0.00026
O7 -0.00260 0.00005 0.00036
O8 0.06228 0.00780 0.00564
O9 -0.00011 0.00014 0.00301
O10 -0.00075 0.00102 0.00096
O11 -0.00626 0.00341 -0.00410
O12 -0.00147 0.00210 -0.00163
O13 -0.00057 0.00028 0.00134
O14 0.00448 -0.00163 -0.00622
O15 -0.00229 0.00162 -0.00038
O16 -0.00016 -0.00054 0.00092
O17 0.00224 0.00002 -0.00032
O18 -0.00232 0.00075 0.00056
O19 0.00179 -0.00162 0.00057
O20 -0.00012 0.00045 0.00200
O21 -0.00167 -0.00039 0.00247
O22 -0.00134 -0.00012 0.00167
O23 0.00126 0.00035 0.00021
O24 0.00107 -0.00118 0.00083
O25 -0.00335 0.00105 0.00134
O26 -0.01245 -0.00087 -0.00094
O27 -0.00057 0.00174 0.00131
O28 0.00491 -0.00097 0.00123
O29 -0.00373 0.00050 0.00021
O30 0.00020 -0.00137 0.00036
O31 0.00091 -0.00004 -0.00101
O32 -0.00488 0.00311 0.00679
O33 0.00021 0.00352 0.00166
O34 0.07698 0.06287 -0.02033
O35 0.00050 -0.00011 0.00045
O36 0.00011 0.00146 -0.00057
Se1 0.00487 -0.00231 0.00107
Se2 -0.00364 0.00271 -0.00500
Se3 -0.00081 0.00052 -0.00077
Se4 -0.53004 0.01234 -0.00935
Se5 -0.00057 0.00153 0.00009
Se6 0.00263 -0.00269 -0.00156
Se7 -0.01344 0.00283 0.00363
Se8 0.00137 -0.00176 -0.00230
Se9 -0.00135 -0.00036 0.00139
Se10 0.00024 -0.00257 -0.00213
Se11 0.01889 -0.00566 -0.00120
Se12 0.00294 -0.00191 -0.00576
Sr1 0.00344 -0.02053 -0.00181
Sr2 0.00377 0.00323 -0.00958
Sr3 0.01130 0.00958 0.00470
Sr4 0.01159 0.00654 0.02335
Ba1 0.00021 -0.00111 -0.00051
Ba2 -0.00019 -0.00076 0.00002
Ba3 -0.00113 -0.00733 -0.00143
Ba4 0.00049 -0.00525 0.00630
Ba5 0.00085 -0.00034 -0.00061
Ba6 0.01747 0.01294 -0.01605
Pb1 0.00078 0.00031 -0.00085
Pb2 0.00009 -0.00014 -0.00101

Se4 moved by -0.01500 0.00000 0.00000; energy -160025.058938
O1 -0.38159 0.08709 -0.01762
O2 -0.00052 -0.00059 -0.00120
O3 -0.00297 0.00739 -0.00324
O4 0.00554 -0.00090 -0.00058
O5 -0.00161 -0.00011 0.00024
O6 -0.00406 -0.00069 0.00079
O7 0.00303 -0.00086 -0.00039
O8 -0.06302 -0.00681 -0.00430
O9 -0.00037 0.00058 -0.00290
O10 0.00074 0.00145 -0.00029
O11 0.00705 -0.00360 0.00368
O12 0.00085 -0.00187 0.00026
O13 0.00158 -0.00107 -0.00117
O14 -0.00305 0.00184 0.00631
O15 0.00086 0.00168 0.00000
O16 -0.00121 -0.00037 0.00020
O17 -0.00216 -0.00171 -0.00312
O18 0.00041 -0.00016 0.00002
O19 -0.00231 0.00025 -0.00196
O20 0.00042 -0.00012 -0.00044
O21 0.00122 0.00129 -0.00081
O22 0.00027 -0.00002 -0.00185
O23 -0.00087 0.00092 -0.00083
O24 -0.00078 0.00174 -0.00202
O25 0.00254 -0.00116 0.00013
O26 0.01326 0.00117 0.00156
O27 -0.00169 -0.00299 -0.00011
O28 -0.00420 0.00018 -0.00229
O29 0.00411 -0.00040 0.00037
O30 -0.00173 0.00024 0.00141
O31 0.00101 -0.00041 0.00008
O32 0.00439 -0.00214 -0.00453
O33 -0.00047 -0.00326 0.00213
O34 -0.07727 -0.06410 0.02081
O35 0.00092 0.00057 0.00144
O36 -0.00044 -0.00149 0.00163
Se1 -0.00584 0.00146 0.00130
Se2 0.00379 -0.00362 0.00314
Se3 0.00045 0.00157 0.00033
Se4 0.55864 -0.02379 0.00615
Se5 0.00063 -0.00102 0.00273
Se6 0.00070 -0.00141 0.00014
Se7 0.01177 -0.00181 0.00196
Se8 -0.00200 -0.00057 0.00098
Se9 -0.00016 0.00142 -0.00079
Se10 0.00300 0.00325 -0.00259
Se11 -0.01975 0.00620 0.00008
Se12 -0.00079 0.00185 0.00389
Sr1 -0.00321 0.02065 0.00092
Sr2 -0.00384 -0.00303 0.01019
Sr3 -0.01179 -0.00863 -0.00552
Sr4 -0.01169 -0.00597 -0.02401
Ba1 0.00103 0.00052 0.00153
Ba2 0.00270 0.00055 0.00033
Ba3 0.00226 0.00785 0.00112
Ba4 -0.00175 0.00444 -0.00603
Ba5 -0.00188 0.00086 -0.00120
Ba6 -0.01668 -0.01203 0.01597
Pb1 -0.00232 -0.00029 -0.00114
Pb2 -0.00112 -0.00001 -0.00091

Se4 moved by -0.00213 0.01485 -0.00001; energy -160025.059159
O1 -0.14721 0.10204 -0.00482
O2 -0.00032 -0.00162 -0.00250
O3 -0.00425 -0.00740 0.00415
O4 0.00076 0.00576 0.00039
O5 -0.00184 -0.00099 -0.00399
O6 0.00438 -0.00592 0.00169
O7 0.00082 -0.00201 0.00034
O8 0.00448 0.09730 0.10263
O9 -0.00042 0.00067 0.00584
O10 0.00113 -0.00092 -0.00006
O11 0.00510 -0.00237 0.00338
O12 -0.00023 -0.00274 0.00046
O13 0.00254 -0.00045 -0.00157
O14 -0.00186 0.00461 -0.00081
O15 0.00002 0.00141 0.00107
O16 -0.00081 -0.00016 0.00017
O17 -0.00077 -0.00172 -0.00458
O18 -0.00016 0.00217 0.00248
O19 -0.00164 0.00097 0.00132
O20 0.00020 -0.00081 0.00013
O21 0.00255 0.00099 0.00268
O22 -0.00032 0.00134 -0.00069
O23 -0.00111 -0.00011 0.00126
O24 -0.00189 0.00084 0.00311
O25 0.00084 -0.00209 -0.00054
O26 0.00491 0.00462 0.00063
O27 -0.00207 -0.00627 0.00112
O28 -0.00034 -0.00009 -0.00748
O29 -0.00133 0.00607 -0.00242
O30 -0.00256 -0.00288 0.00189
O31 0.00133 -0.00309 -0.00076
O32 0.00203 -0.00049 -0.00458
O33 -0.00125 -0.00579 0.00194
O34 0.05551 0.28490 -0.09097
O35 0.00240 -0.00331 0.00030
O36 0.00201 -0.00669 0.00156
Se1 -0.00308 0.00219 -0.00041
Se2 -0.00387 0.01357 -0.01241
Se3 -0.00045 0.00177 0.00201
Se4 0.10001 -0.51187 -0.00514
Se5 0.00143 0.00178 -0.00177
Se6 0.00124 -0.00237 -0.00327
Se7 0.00318 -0.00570 0.01423
Se8 -0.00244 -0.00023 0.00021
Se9 -0.00155 0.00842 -0.00062
Se10 0.00434 0.01171 -0.00585
Se11 -0.00796 -0.01006 -0.00039
Se12 0.00003 0.00110 0.00362
Sr1 -0.01074 0.02302 0.00337
Sr2 -0.00055 -0.00597 -0.00289
Sr3 0.00755 0.00396 0.00511
Sr4 -0.00018 -0.01063 -0.00904
Ba1 0.00012 0.00261 0.00162
Ba2 0.00048 0.00002 -0.00239
Ba3 -0.00595 0.02500 0.01728
Ba4 -0.01289 0.00166 -0.01540
Ba5 0.00135 0.00428 0.00090
Ba6 0.00869 -0.01282 0.00181
Pb1 0.00079 0.00055 -0.00186
Pb2 -0.00017 0.00226 -0.00150

Se4 moved by 0.00213 -0.01485 0.00001; energy -160025.059018
O1 0.14213 -0.10237 0.00540
O2 0.00054 0.00139 0.00167
O3 0.00457 0.00700 -0.00385
O4 -0.00017 -0.00708 -0.00120
O5 0.00184 0.00063 0.00387
O6 -0.00422 0.00581 -0.00113
O7 -0.00042 0.00125 -0.00035
O8 -0.00511 -0.09657 -0.10481
O9 -0.00008 0.00006 -0.00562
O10 -0.00119 0.00333 0.00075
O11 -0.00439 0.00232 -0.00388
O12 -0.00040 0.00303 -0.00185
O13 -0.00156 -0.00039 0.00173
O14 0.00321 -0.00435 0.00092
O15 -0.00148 0.00193 -0.00150
O16 -0.00055 -0.00078 0.00094
O17 0.00081 0.00002 0.00110
O18 -0.00180 -0.00156 -0.00192
O19 0.00116 -0.00232 -0.00277
O20 0.00009 0.00113 0.00141
O21 -0.00304 -0.00013 -0.00098
O22 -0.00075 -0.00146 0.00056
O23 0.00153 0.00136 -0.00191
O24 0.00223 -0.00028 -0.00430
O25 -0.00171 0.00202 0.00202
O26 -0.00418 -0.00448 -0.00003
O27 -0.00014 0.00510 0.00006
O28 0.00108 -0.00070 0.00631
O29 0.00174 -0.00597 0.00305
O30 0.00113 0.00170 -0.00014
O31 0.00057 0.00264 -0.00019
O32 -0.00256 0.00157 0.00699
O33 0.00103 0.00614 0.00180
O34 -0.06128 -0.30890 0.10481
O35 -0.00101 0.00377 0.00157
O36 -0.00242 0.00667 -0.00052
Se1 0.00221 -0.00316 0.00279
Se2 0.00399 -0.01422 0.01028
Se3 0.00005 0.00034 -0.00247
Se4 -0.08972 0.53534 -0.00820
Se5 -0.00139 -0.00125 0.00464
Se6 0.00211 -0.00179 0.00186
Se7 -0.00478 0.00668 -0.00834
Se8 0.00182 -0.00203 -0.00150
Se9 0.00005 -0.00739 0.00126
Se10 -0.00123 -0.01113 0.00124
Se11 0.00677 0.01074 -0.00066
Se12 0.00214 -0.00122 -0.00559
Sr1 0.01073 -0.02312 -0.00427
Sr2 0.00058 0.00608 0.00359
Sr3 -0.00793 -0.00324 -0.00594
Sr4 0.00034 0.01131 0.00920
Ba1 0.00111 -0.00319 -0.00058
Ba2 0.00196 -0.00027 0.00272
Ba3 0.00735 -0.02508 -0.01806
Ba4 0.01185 -0.00241 0.01577
Ba5 -0.00241 -0.00368 -0.00271
Ba6 -0.00769 0.01410 -0.00249
Pb1 -0.00227 -0.00052 -0.00015
Pb2 -0.00086 -0.00241 -0.00038

Se4 moved by -0.00066 -0.00457 0.01427; energy -160025.058911
O1 0.01975 -0.02406 0.05478
O2 0.00122 -0.00079 -0.00120
O3 0.00295 0.00436 0.00461
O4 0.00373 -0.00496 0.00528
O5 -0.00211 -0.00478 -0.00136
O6 -0.00248 0.00101 0.00018
O7 0.00073 0.00063 0.00179
O8 0.01485 0.06737 0.29467
O9 0.00012 0.00237 -0.00359
O10 0.00045 -0.00015 0.00053
O11 -0.00098 0.00166 0.00075
O12 -0.00040 0.00135 -0.00152
O13 0.00630 -0.00517 -0.00286
O14 0.00089 -0.00390 0.00052
O15 -0.00032 0.00426 -0.00427
O16 -0.00124 -0.00065 -0.00196
O17 -0.00180 -0.00369 -0.00759
O18 -0.00075 0.00099 -0.00416
O19 -0.00208 -0.00011 -0.01292
O20 0.00115 -0.00112 -0.00333
O21 -0.00181 0.00046 -0.00416
O22 0.00002 -0.00078 -0.00168
O23 0.00102 0.00131 -0.00525
O24 0.00247 0.00565 -0.00874
O25 -0.00001 -0.00014 0.00025
O26 0.00227 -0.00105 0.00454
O27 0.00032 0.00364 -0.00063
O28 -0.00078 -0.00360 0.00165
O29 -0.00250 0.00052 0.00847
O30 0.00156 0.00308 -0.00011
O31 0.00009 0.00198 -0.00060
O32 -0.00009 -0.00048 0.00249
O33 0.00003 0.00382 0.00474
O34 -0.04987 -0.20860 0.13392
O35 -0.00067 0.00146 0.00147
O36 -0.00206 0.00340 0.00246
Se1 -0.00041 -0.00296 0.00080
Se2 0.00122 -0.01060 0.00625
Se3 -0.00062 0.00253 0.00267
Se4 0.00953 0.17430 -0.52462
Se5 -0.00167 -0.00364 0.01269
Se6 0.00133 -0.00375 0.00545
Se7 0.00089 0.01175 0.01103
Se8 -0.00409 0.00263 0.00117
Se9 0.00062 -0.00271 0.00000
Se10 -0.00153 -0.01136 -0.00004
Se11 -0.00152 0.00413 -0.01620
Se12 -0.00024 0.00055 -0.00037
Sr1 0.00266 -0.00348 -0.00561
Sr2 -0.01502 -0.00859 0.02168
Sr3 0.00012 0.00311 -0.00497
Sr4 0.02445 0.00159 0.00975
Ba1 0.00063 0.00113 0.00464
Ba2 0.00181 -0.00171 0.00426
Ba3 0.00146 0.01123 -0.01492
Ba4 0.01314 -0.00866 0.01945
Ba5 -0.00226 -0.00096 -0.00484
Ba6 -0.01974 0.00195 0.00752
Pb1 0.00015 -0.00037 0.00421
Pb2 -0.00089 -0.00138 0.00282

Se4 moved by 0.00066 0.00457 -0.01427; energy -160025.058907
O1 -0.01533 0.02156 -0.05472
O2 -0.00103 0.00057 0.00033
O3 -0.00260 -0.00469 -0.00445
O4 -0.00317 0.00364 -0.00612
O5 0.00210 0.00448 0.00119
O6 0.00260 -0.00112 0.00033
O7 -0.00034 -0.00142 -0.00183
O8 -0.01404 -0.07661 -0.31819
O9 -0.00062 -0.00172 0.00370
O10 -0.00048 0.00263 0.00012
O11 0.00168 -0.00176 -0.00130
O12 -0.00023 -0.00107 0.00012
O13 -0.00538 0.00442 0.00304
O14 0.00056 0.00413 -0.00021
O15 -0.00114 -0.00095 0.00388
O16 -0.00011 -0.00024 0.00308
O17 0.00182 0.00196 0.00411
O18 -0.00122 -0.00041 0.00474
O19 0.00165 -0.00129 0.01169
O20 -0.00086 0.00145 0.00489
O21 0.00132 0.00042 0.00586
O22 -0.00110 0.00063 0.00155
O23 -0.00063 -0.00002 0.00465
O24 -0.00213 -0.00511 0.00756
O25 -0.00085 0.00007 0.00124
O26 -0.00162 0.00124 -0.00395
O27 -0.00256 -0.00484 0.00185
O28 0.00152 0.00270 -0.00269
O29 0.00267 -0.00036 -0.00787
O30 -0.00305 -0.00424 0.00189
O31 0.00183 -0.00241 -0.00031
O32 -0.00046 0.00153 -0.00005
O33 -0.00027 -0.00349 -0.00094
O34 0.04695 0.19077 -0.12730
O35 0.00208 -0.00101 0.00042
O36 0.00169 -0.00345 -0.00139
Se1 -0.00048 0.00203 0.00162
Se2 -0.00104 0.00993 -0.00816
Se3 0.00024 -0.00047 -0.00313
Se4 -0.01270 -0.14494 0.54029
Se5 0.00173 0.00412 -0.00996
Se6 0.00202 -0.00037 -0.00688
Se7 -0.00245 -0.01050 -0.00520
Se8 0.00353 -0.00498 -0.00246
Se9 -0.00213 0.00376 0.00057
Se10 0.00472 0.01198 -0.00469
Se11 0.00051 -0.00363 0.01504
Se12 0.00241 -0.00064 -0.00163
Sr1 -0.00242 0.00313 0.00469
Sr2 0.01535 0.00891 -0.02134
Sr3 -0.00059 -0.00231 0.00409
Sr4 -0.02481 -0.00097 -0.00972
Ba1 0.00061 -0.00174 -0.00365
Ba2 0.00064 0.00151 -0.00388
Ba3 -0.00023 -0.01094 0.01461
Ba4 -0.01415 0.00774 -0.01906
Ba5 0.00123 0.00153 0.00304
Ba6 0.02058 -0.00075 -0.00817
Pb1 -0.00165 0.00040 -0.00620
Pb2 -0.00014 0.00121 -0.00476

Se5 moved by 0.01500 0.00000 0.00000; energy -160025.058949
O1 0.00245 -0.00111 0.00061
O2 0.00392 0.00062 -0.00100
O3 0.00084 -0.00044 0.00032
O4 -0.00111 -0.00073 -0.00082
O5 0.00027 -0.00022 0.00200
O6 0.00075 0.00045 0.00105
O7 -0.00007 -0.00005 0.00097
O8 0.00207 -0.00085 0.00140
O9 0.00119 0.00014 -0.00047
O10 -0.00104 0.00313 -0.00020
O11 -0.00095 0.00059 0.00081
O12 -0.00111 0.00013 -0.00030
O13 -0.00610 0.00322 -0.00351
O14 0.00148 -0.00110 -0.00028
O15 -0.00618 0.00144 0.00031
O16 0.00148 -0.00695 0.00273
O17 -0.00005 0.00354 -0.00181
O18 -0.01295 -0.00053 -0.00117
O19 0.06035 0.00402 -0.00364
O20 -0.00292 0.00055 0.00221
O21 -0.00464 0.00064 0.00129
O22 -0.00033 0.00125 -0.00095
O23 0.39212 -0.07043 0.02355
O24 0.07250 0.05650 -0.01789
O25 0.00005 -0.00113 0.00047
O26 -0.00112 0.00038 0.00072
O27 0.00216 -0.00141 0.00145
O28 0.00099 0.00218 0.00015
O29 -0.00167 -0.00111 0.00215
O30 0.00296 -0.00281 -0.00428
O31 -0.00424 0.00289 0.00453
O32 -0.00019 0.00074 0.00070
O33 0.00185 0.00100 0.00308
O34 0.00076 -0.00228 0.00181
O35 -0.00227 0.00117 0.00071
O36 -0.00085 0.00029 0.00212
Se1 0.00124 -0.00107 -0.00019
Se2 -0.00077 -0.00102 -0.00130
Se3 -0.00293 0.00345 -0.00380
Se4 -0.00208 0.00274 -0.00238
Se5 -0.55613 0.02135 -0.00409
Se6 0.01977 -0.00755 -0.00234
Se7 -0.00289 -0.00253 0.00285
Se8 0.00491 -0.00365 -0.00126
Se9 0.00081 -0.00172 -0.00401
Se10 -0.00976 0.00259 -0.00055
Se11 0.00051 -0.00048 -0.00162
Se12 0.00012 -0.00092 -0.00019
Sr1 -0.00031 -0.00080 -0.00133
Sr2 0.01078 0.00623 0.02381
Sr3 0.00014 0.00075 -0.00037
Sr4 0.00415 0.00385 -0.00989
Ba1 0.00180 -0.02204 -0.00121
Ba2 -0.00032 -0.00881 -0.00143
Ba3 -0.00083 -0.00049 -0.00026
Ba4 0.01769 0.01259 -0.01737
Ba5 0.00061 0.00031 -0.00093
Ba6 0.00220 -0.00444 0.00640
Pb1 0.00073 -0.00044 -0.00059
Pb2 0.01021 0.00839 0.00325

Se5 moved by -0.01500 0.00000 0.00000; energy -160025.059116
O1 0.00033 -0.00040 -0.00041
O2 -0.00373 -0.00079 0.00013
O3 -0.00050 0.00002 -0.00005
O4 0.00167 -0.00062 0.00001
O5 -0.00031 -0.00012 -0.00216
O6 -0.00062 -0.00052 -0.00051
O7 0.00047 -0.00073 -0.00099
O8 -0.00216 0.00115 -0.00149
O9 -0.00163 0.00056 0.00056
O10 0.00100 -0.00062 0.00084
O11 0.00158 -0.00069 -0.00130
O12 0.00046 0.00015 -0.00110
O13 0.00697 -0.00393 0.00362
O14 -0.00005 0.00128 0.00041
O15 0.00469 0.00190 -0.00075
O16 -0.00286 0.00610 -0.00168
O17 0.00012 -0.00517 -0.00168
O18 0.01089 0.00100 0.00170
O19 -0.06008 -0.00607 0.00083
O20 0.00319 -0.00021 -0.00066
O21 0.00401 0.00026 0.00036
O22 -0.00078 -0.00137 0.00080
O23 -0.35871 0.05998 -0.02372
O24 -0.07241 -0.05671 0.01708
O25 -0.00092 0.00109 0.00102
O26 0.00177 -0.00018 -0.00013
O27 -0.00437 0.00019 -0.00028
O28 -0.00022 -0.00296 -0.00125
O29 0.00186 0.00121 -0.00155
O30 -0.00449 0.00165 0.00608
O31 0.00613 -0.00327 -0.00536
O32 -0.00034 0.00031 0.00168
O33 -0.00211 -0.00069 0.00067
O34 -0.00132 0.00067 -0.00110
O35 0.00366 -0.00068 0.00120
O36 0.00047 -0.00032 -0.00103
Se1 -0.00211 0.00015 0.00261
Se2 0.00090 0.00006 -0.00053
Se3 0.00254 -0.00140 0.00339
Se4 -0.00089 0.00006 0.00039
Se5 0.52257 -0.00769 0.00745
Se6 -0.01649 0.00346 0.00097
Se7 0.00120 0.00354 0.00304
Se8 -0.00544 0.00125 -0.00001
Se9 -0.00231 0.00272 0.00451
Se10 0.01296 -0.00194 -0.00391
Se11 -0.00144 0.00103 0.00050
Se12 0.00207 0.00079 -0.00177
Sr1 0.00052 0.00064 0.00037
Sr2 -0.01059 -0.00586 -0.02261
Sr3 -0.00068 0.00003 -0.00055
Sr4 -0.00400 -0.00310 0.00982
Ba1 -0.00066 0.02124 0.00217
Ba2 0.00291 0.00831 0.00172
Ba3 0.00204 0.00074 -0.00012
Ba4 -0.01857 -0.01316 0.01718
Ba5 -0.00163 0.00024 -0.00088
Ba6 -0.00105 0.00560 -0.00691
Pb1 -0.00227 0.00051 -0.00138
Pb2 -0.01124 -0.00869 -0.00524

Se5 moved by -0.00213 0.01485 -0.00001; energy -160025.059061
O1 0.00018 -0.00142 0.00156
O2 0.00421 -0.00629 0.00122
O3 -0.00010 0.00023 0.00005
O4 0.00104 -0.00112 0.00091
O5 0.00017 0.00073 0.00476
O6 -0.00029 -0.00124 -0.00177
O7 0.00038 -0.00134 -0.00090
O8 -0.00134 0.00167 0.00209
O9 -0.00220 -0.00057 -0.00361
O10 0.00002 -0.00161 0.00133
O11 0.00219 0.00006 -0.00182
O12 0.00071 -0.00174 -0.00134
O13 0.00468 -0.00237 0.00330
O14 -0.00103 -0.00176 0.00060
O15 0.00112 0.00713 -0.00009
O16 -0.00551 -0.00741 0.00355
O17 -0.00137 -0.00737 -0.00179
O18 0.00326 0.00408 0.00078
O19 0.00359 0.09514 0.10318
O20 0.00084 -0.00125 0.00179
O21 -0.00144 0.00621 -0.00153
O22 0.00206 -0.00710 0.00106
O23 -0.13038 0.08890 -0.00767
O24 0.05615 0.31681 -0.10491
O25 0.00179 -0.00407 0.00038
O26 0.00172 0.00166 0.00260
O27 -0.00162 -0.00065 -0.00385
O28 -0.00043 -0.00621 0.00012
O29 0.00311 0.00079 0.00171
O30 -0.00294 0.00393 0.00000
O31 0.00213 -0.00080 -0.00569
O32 0.00013 -0.00245 0.00078
O33 -0.00087 -0.00090 -0.00066
O34 -0.00253 -0.00046 0.00411
O35 0.00129 -0.00142 -0.00103
O36 0.00010 0.00136 -0.00038
Se1 -0.00258 0.00023 0.00228
Se2 -0.00021 -0.00013 0.00141
Se3 -0.00361 0.01300 -0.01117
Se4 -0.00013 0.00289 -0.00427
Se5 0.08506 -0.53236 0.01198
Se6 -0.00612 -0.01123 -0.00074
Se7 0.00239 0.01287 -0.00132
Se8 -0.00263 0.00113 -0.00245
Se9 -0.00108 0.00155 0.00489
Se10 0.00509 -0.00355 0.00579
Se11 -0.00140 0.00028 -0.00285
Se12 -0.00025 0.00792 -0.00195
Sr1 -0.00029 0.00268 0.00049
Sr2 -0.00052 -0.00960 -0.00865
Sr3 -0.00003 0.00210 -0.00086
Sr4 -0.00022 -0.00502 -0.00310
Ba1 -0.00949 0.02451 0.00427
Ba2 -0.00586 0.02614 0.01870
Ba3 -0.00011 0.00009 -0.00249
Ba4 0.00687 -0.01386 0.00301
Ba5 0.00031 0.00075 -0.00111
Ba6 -0.01213 0.00243 -0.01632
Pb1 0.00155 0.00413 0.00087
Pb2 0.00659 0.00395 0.00475

Se5 moved by 0.00213 -0.01485 0.00001; energy -160025.059157
O1 0.00258 -0.00007 -0.00134
O2 -0.00407 0.00608 -0.00211
O3 0.00042 -0.00061 0.00024
O4 -0.00045 -0.00025 -0.00167
O5 -0.00020 -0.00110 -0.00502
O6 0.00036 0.00117 0.00227
O7 0.00003 0.00057 0.00089
O8 0.00121 -0.00139 -0.00214
O9 0.00169 0.00130 0.00366
O10 -0.00005 0.00407 -0.00068
O11 -0.00151 -0.00011 0.00133
O12 -0.00131 0.00207 -0.00009
O13 -0.00372 0.00153 -0.00313
O14 0.00236 0.00200 -0.00047
O15 -0.00258 -0.00382 -0.00029
O16 0.00416 0.00645 -0.00244
O17 0.00137 0.00562 -0.00165
O18 -0.00525 -0.00340 -0.00022
O19 -0.00364 -0.09694 -0.10260
O20 -0.00054 0.00157 -0.00026
O21 0.00077 -0.00531 0.00315
O22 -0.00309 0.00695 -0.00119
O23 0.13713 -0.08796 0.00678
O24 -0.05111 -0.29287 0.09039
O25 -0.00261 0.00399 0.00112
O26 -0.00102 -0.00148 -0.00199
O27 -0.00061 -0.00056 0.00509
O28 0.00116 0.00537 -0.00120
O29 -0.00285 -0.00065 -0.00115
O30 0.00148 -0.00512 0.00177
O31 -0.00020 0.00030 0.00474
O32 -0.00064 0.00348 0.00163
O33 0.00063 0.00121 0.00444
O34 0.00191 -0.00115 -0.00338
O35 0.00014 0.00189 0.00294
O36 -0.00048 -0.00141 0.00142
Se1 0.00168 -0.00121 0.00012
Se2 0.00038 -0.00086 -0.00322
Se3 0.00325 -0.01118 0.01102
Se4 -0.00282 -0.00011 0.00223
Se5 -0.09623 0.51036 0.00236
Se6 0.00967 0.00696 -0.00074
Se7 -0.00395 -0.01174 0.00709
Se8 0.00199 -0.00340 0.00117
Se9 -0.00042 -0.00049 -0.00430
Se10 -0.00194 0.00422 -0.01048
Se11 0.00044 0.00032 0.00173
Se12 0.00240 -0.00800 -0.00005
Sr1 0.00050 -0.00284 -0.00146
Sr2 0.00044 0.00985 0.00904
Sr3 -0.00051 -0.00133 -0.00008
Sr4 0.00028 0.00585 0.00295
Ba1 0.01096 -0.02518 -0.00330
Ba2 0.00817 -0.02599 -0.01791
Ba3 0.00139 0.00020 0.00212
Ba4 -0.00800 0.01292 -0.00256
Ba5 -0.00137 -0.00019 -0.00068
Ba6 0.01305 -0.00133 0.01569
Pb1 -0.00303 -0.00418 -0.00283
Pb2 -0.00779 -0.00404 -0.00676

Se5 moved by -0.00066 -0.00457 0.01427; energy -160025.058943
O1 0.00203 -0.00013 -0.00476
O2 -0.00198 0.00024 -0.00054
O3 -0.00037 -0.00105 -0.00193
O4 0.00029 0.00175 -0.00403
O5 0.00009 0.00219 -0.00237
O6 0.00104 -0.00092 -0.00046
O7 0.00087 -0.00204 -0.00335
O8 -0.00222 0.00076 -0.01232
O9 -0.00247 -0.00391 -0.00003
O10 0.00005 0.00221 0.00018
O11 0.00606 -0.00489 -0.00318
O12 0.00036 -0.00148 0.00019
O13 -0.00098 0.00142 0.00112
O14 0.00294 0.00313 -0.00022
O15 0.00257 -0.00260 0.00523
O16 0.00210 0.00291 0.00608
O17 0.00097 0.00324 0.00090
O18 0.00149 -0.00063 0.00432
O19 0.00878 0.07569 0.31677
O20 0.00013 0.00077 0.00331
O21 -0.00326 0.00103 0.00871
O22 -0.00274 0.00363 0.00176
O23 0.01672 -0.02005 0.05474
O24 -0.04260 -0.19346 0.12519
O25 -0.00166 0.00121 0.00137
O26 0.00095 0.00102 -0.00462
O27 -0.00207 -0.00383 0.00210
O28 0.00157 0.00399 -0.00206
O29 -0.00152 0.00017 -0.00462
O30 -0.00073 -0.00511 0.00110
O31 0.00141 -0.00142 0.00056
O32 -0.00090 0.00257 0.00098
O33 -0.00097 -0.00238 -0.00320
O34 0.00214 0.00459 -0.00784
O35 0.00131 0.00019 0.00069
O36 0.00024 -0.00053 -0.00096
Se1 -0.00453 0.00340 0.00232
Se2 -0.00010 0.00140 0.00108
Se3 0.00039 -0.00790 0.00509
Se4 -0.00311 -0.00242 0.01040
Se5 0.01452 0.14978 -0.53363
Se6 0.00040 0.00131 -0.01673
Se7 -0.00443 -0.01192 0.00642
Se8 -0.00027 -0.00345 -0.00183
Se9 -0.00214 0.00100 0.00087
Se10 0.00209 0.00983 0.00430
Se11 -0.00069 -0.00126 0.00513
Se12 0.00227 -0.00344 -0.00114
Sr1 0.00026 0.00129 0.00349
Sr2 0.02353 0.00143 0.00961
Sr3 -0.00049 -0.00038 0.00244
Sr4 -0.01487 -0.00884 0.02205
Ba1 0.00341 -0.00389 -0.00516
Ba2 0.00206 0.01140 -0.01455
Ba3 0.00123 -0.00156 0.00371
Ba4 -0.02048 0.00081 0.00775
Ba5 0.00014 0.00064 0.00270
Ba6 0.01458 -0.00778 0.01972
Pb1 -0.00274 -0.00055 -0.00624
Pb2 -0.00063 0.00286 -0.00659

Se5 moved by 0.00066 0.00457 -0.01427; energy -160025.058951
O1 0.00076 -0.00139 0.00494
O2 0.00217 -0.00046 -0.00030
O3 0.00068 0.00061 0.00220
O4 0.00029 -0.00311 0.00324
O5 -0.00011 -0.00246 0.00222
O6 -0.00094 0.00083 0.00099
O7 -0.00046 0.00126 0.00333
O8 0.00203 -0.00043 0.01206
O9 0.00196 0.00458 0.00014
O10 -0.00009 0.00026 0.00049
O11 -0.00533 0.00474 0.00268
O12 -0.00098 0.00174 -0.00157
O13 0.00193 -0.00221 -0.00090
O14 -0.00155 -0.00292 0.00032
O15 -0.00399 0.00589 -0.00558
O16 -0.00348 -0.00394 -0.00484
O17 -0.00093 -0.00496 -0.00441
O18 -0.00340 0.00124 -0.00375
O19 -0.01077 -0.06775 -0.29461
O20 0.00019 -0.00043 -0.00175
O21 0.00283 -0.00017 -0.00705
O22 0.00166 -0.00375 -0.00192
O23 -0.01807 0.02223 -0.05528
O24 0.04481 0.21018 -0.13205
O25 0.00081 -0.00127 0.00012
O26 -0.00024 -0.00081 0.00520
O27 -0.00015 0.00272 -0.00093
O28 -0.00082 -0.00481 0.00093
O29 0.00177 -0.00005 0.00518
O30 -0.00080 0.00393 0.00050
O31 0.00054 0.00096 -0.00154
O32 0.00038 -0.00155 0.00137
O33 0.00074 0.00272 0.00698
O34 -0.00276 -0.00619 0.00855
O35 0.00012 0.00028 0.00121
O36 -0.00062 0.00051 0.00200
Se1 0.00359 -0.00429 0.00006
Se2 0.00025 -0.00233 -0.00291
Se3 -0.00081 0.00975 -0.00551
Se4 0.00013 0.00525 -0.01229
Se5 -0.01322 -0.17553 0.51849
Se6 0.00302 -0.00538 0.01534
Se7 0.00280 0.01301 -0.00051
Se8 -0.00035 0.00113 0.00052
Se9 0.00063 0.00004 -0.00024
Se10 0.00102 -0.00933 -0.00898
Se11 -0.00027 0.00184 -0.00623
Se12 -0.00010 0.00333 -0.00079
Sr1 -0.00005 -0.00143 -0.00442
Sr2 -0.02311 -0.00111 -0.00907
Sr3 -0.00005 0.00117 -0.00334
Sr4 0.01462 0.00946 -0.02184
Ba1 -0.00218 0.00349 0.00616
Ba2 0.00044 -0.01165 0.01482
Ba3 0.00004 0.00179 -0.00412
Ba4 0.01953 -0.00167 -0.00735
Ba5 -0.00120 -0.00009 -0.00450
Ba6 -0.01369 0.00905 -0.02037
Pb1 0.00122 0.00055 0.00424
Pb2 -0.00047 -0.00304 0.00465

Se6 moved by 0.01500 0.00000 0.00000; energy -160025.059404
O1 0.00000 -0.00058 0.00026
O2 0.00033 -0.00055 -0.00071
O3 -0.00023 -0.00077 0.00178
O4 0.00129 -0.00171 0.00000
O5 0.00019 0.00034 -0.00032
O6 -0.00311 0.00070 0.00094
O7 0.00250 0.00021 0.00127
O8 -0.00143 -0.00040 0.00071
O9 -0.00512 0.00301 0.00613
O10 0.00018 0.00582 0.00246
O11 0.00499 -0.00240 -0.00623
O12 0.00425 -0.00194 0.00034
O13 0.00099 0.00033 -0.00027
O14 -0.00400 0.00241 -0.00356
O15 0.07512 0.06654 -0.02944
O16 -0.00021 0.00201 -0.00077
O17 -0.00420 -0.00114 -0.00274
O18 0.31159 -0.04486 0.01481
O19 -0.00486 0.00024 0.00024
O20 0.00041 0.00662 0.00057
O21 0.05832 0.01052 0.01160
O22 0.00255 -0.00664 0.00229
O23 -0.01183 0.00021 -0.00146
O24 -0.00502 -0.00029 0.00037
O25 0.00280 0.00185 -0.00053
O26 0.00140 0.00005 0.00084
O27 -0.00183 -0.00056 0.00102
O28 -0.00074 0.00141 -0.00150
O29 0.00174 -0.00035 0.00067
O30 -0.00160 0.00028 0.00177
O31 0.00283 0.00012 -0.00016
O32 -0.00017 -0.00012 0.00302
O33 -0.00030 0.00051 0.00301
O34 -0.00175 -0.00069 0.00011
O35 0.00139 0.00070 0.00207
O36 0.00054 -0.00039 0.00092
Se1 -0.01368 0.00274 0.00231
Se2 0.00179 -0.00199 -0.00648
Se3 -0.00142 -0.00065 0.00086
Se4 -0.00052 0.00110 -0.00140
Se5 0.01818 -0.00513 -0.00088
Se6 -0.48668 -0.01836 -0.00349
Se7 0.00384 -0.00067 0.00402
Se8 -0.00137 -0.00705 -0.00164
Se9 -0.00127 0.00020 -0.00060
Se10 0.00293 -0.00040 -0.00384
Se11 -0.00127 0.00089 -0.00118
Se12 -0.00031 0.00304 -0.00333
Sr1 0.00122 0.00022 -0.00023
Sr2 0.01502 0.01132 -0.01294
Sr3 -0.00167 -0.00006 -0.00048
Sr4 0.00140 -0.00508 0.00710
Ba1 0.00241 -0.00164 0.00088
Ba2 0.01759 0.01453 0.00685
Ba3 0.00124 0.00006 -0.00032
Ba4 0.00912 0.00608 0.02084
Ba5 -0.00116 -0.00039 -0.00225
Ba6 0.00413 0.00435 -0.01002
Pb1 0.00571 -0.03431 -0.00235
Pb2 -0.00222 -0.00927 -0.00093

Se6 moved by -0.01500 0.00000 0.00000; energy -160025.059213
O1 0.00281 -0.00092 -0.00006
O2 -0.00012 0.00031 -0.00015
O3 0.00054 0.00034 -0.00154
O4 -0.00076 0.00036 -0.00077
O5 -0.00020 -0.00068 0.00016
O6 0.00323 -0.00080 -0.00043
O7 -0.00206 -0.00098 -0.00125
O8 0.00131 0.00075 -0.00087
O9 0.00464 -0.00238 -0.00611
O10 -0.00027 -0.00346 -0.00179
O11 -0.00421 0.00229 0.00572
O12 -0.00488 0.00230 -0.00169
O13 -0.00013 -0.00109 0.00043
O14 0.00538 -0.00224 0.00370
O15 -0.07612 -0.06250 0.02852
O16 -0.00110 -0.00290 0.00190
O17 0.00426 -0.00059 -0.00074
O18 -0.34160 0.05657 -0.01432
O19 0.00452 -0.00165 -0.00159
O20 -0.00015 -0.00637 0.00098
O21 -0.05934 -0.00892 -0.00845
O22 -0.00360 0.00645 -0.00238
O23 0.01234 0.00115 0.00088
O24 0.00539 0.00079 -0.00151
O25 -0.00362 -0.00203 0.00203
O26 -0.00071 0.00015 -0.00024
O27 -0.00036 -0.00058 0.00018
O28 0.00148 -0.00231 0.00042
O29 -0.00155 0.00047 -0.00010
O30 0.00021 -0.00144 0.00001
O31 -0.00098 -0.00056 -0.00076
O32 -0.00033 0.00116 -0.00067
O33 0.00008 -0.00018 0.00079
O34 0.00118 -0.00092 0.00062
O35 -0.00001 -0.00023 -0.00020
O36 -0.00095 0.00036 0.00013
Se1 0.01270 -0.00378 -0.00021
Se2 -0.00164 0.00108 0.00475
Se3 0.00101 0.00274 -0.00131
Se4 -0.00245 0.00171 -0.00056
Se5 -0.01808 0.00562 0.00364
Se6 0.51825 0.00128 0.00122
Se7 -0.00545 0.00187 0.00182
Se8 0.00092 0.00489 0.00032
Se9 -0.00019 0.00083 0.00119
Se10 0.00016 0.00094 -0.00088
Se11 0.00033 -0.00032 0.00006
Se12 0.00247 -0.00310 0.00136
Sr1 -0.00104 -0.00037 -0.00072
Sr2 -0.01515 -0.01130 0.01404
Sr3 0.00117 0.00085 -0.00044
Sr4 -0.00158 0.00575 -0.00715
Ba1 -0.00115 0.00100 0.00013
Ba2 -0.01501 -0.01446 -0.00633
Ba3 0.00002 0.00021 -0.00009
Ba4 -0.01025 -0.00697 -0.02108
Ba5 0.00010 0.00095 0.00045
Ba6 -0.00330 -0.00324 0.00948
Pb1 -0.00725 0.03473 0.00041
Pb2 0.00110 0.00939 -0.00093

Se6 moved by -0.00213 0.01485 -0.00001; energy -160025.059116
O1 0.00249 0.00091 0.00155
O2 0.00181 -0.00328 -0.00067
O3 0.00033 0.00164 -0.00127
O4 -0.00232 -0.00045 0.00466
O5 0.00028 -0.00294 -0.00049
O6 0.00136 -0.00133 -0.00158
O7 -0.00040 -0.00094 -0.00238
O8 0.00195 0.00073 0.00117
O9 0.00217 -0.00108 -0.00644
O10 -0.00065 -0.00495 0.00010
O11 -0.00174 0.00597 -0.00023
O12 -0.00043 0.00112 -0.00648
O13 -0.00089 -0.00395 0.00120
O14 0.00372 -0.00108 0.00324
O15 0.05469 0.28821 -0.12748
O16 0.00094 -0.00650 0.00098
O17 0.00241 -0.00194 0.00039
O18 -0.12295 0.08359 -0.00525
O19 -0.00022 0.00508 -0.00328
O20 -0.00020 -0.00687 0.00048
O21 0.00658 0.11280 0.12209
O22 -0.00423 -0.00750 0.00396
O23 0.00413 0.00452 0.00022
O24 0.00129 0.00612 0.00033
O25 0.00422 -0.00749 0.00214
O26 -0.00055 -0.00091 0.00168
O27 -0.00034 -0.00272 0.00045
O28 0.00061 -0.00278 0.00073
O29 -0.00078 0.00120 0.00275
O30 0.00144 -0.00090 -0.00073
O31 -0.00039 -0.00047 -0.00304
O32 -0.00018 0.00107 0.00553
O33 0.00001 -0.00083 0.00102
O34 0.00043 -0.00112 0.00118
O35 -0.00014 -0.00117 -0.00166
O36 -0.00047 0.00020 0.00032
Se1 0.00345 -0.00819 0.01201
Se2 -0.00074 0.00026 0.00478
Se3 -0.00112 0.00797 -0.00132
Se4 -0.00225 0.00104 -0.00284
Se5 -0.00811 -0.00878 0.00183
Se6 0.06895 -0.51848 0.01121
Se7 -0.00308 0.00215 0.00026
Se8 0.00164 0.01379 -0.00489
Se9 -0.00042 0.00088 0.00215
Se10 -0.00061 0.00160 -0.00147
Se11 0.00070 0.00283 -0.00402
Se12 -0.00314 0.01141 -0.01011
Sr1 0.00073 0.00018 -0.00056
Sr2 0.00861 -0.01267 0.00272
Sr3 -0.00066 0.00001 -0.00223
Sr4 -0.01226 0.00317 -0.01466
Ba1 0.00189 0.00344 0.00194
Ba2 0.01163 0.00612 0.00616
Ba3 0.00082 0.00193 -0.00055
Ba4 0.00061 -0.01010 -0.00772
Ba5 -0.00079 0.00309 0.00048
Ba6 -0.00058 -0.00535 -0.00236
Pb1 -0.01488 0.03106 0.00170
Pb2 -0.00442 0.02073 0.01230

Se6 moved by 0.00213 -0.01485 0.00001; energy -160025.059101
O1 0.00028 -0.00239 -0.00136
O2 -0.00163 0.00306 -0.00021
O3 -0.00001 -0.00205 0.00156
O4 0.00290 -0.00089 -0.00547
O5 -0.00032 0.00261 0.00030
O6 -0.00129 0.00125 0.00210
O7 0.00083 0.00018 0.00238
O8 -0.00210 -0.00042 -0.00128
O9 -0.00267 0.00184 0.00658
O10 0.00063 0.00744 0.00055
O11 0.00244 -0.00605 -0.00026
O12 -0.00017 -0.00078 0.00505
O13 0.00187 0.00315 -0.00105
O14 -0.00238 0.00135 -0.00313
O15 -0.06103 -0.30460 0.14235
O16 -0.00232 0.00561 0.00013
O17 -0.00237 0.00024 -0.00386
O18 0.11438 -0.08184 0.00608
O19 -0.00006 -0.00653 0.00199
O20 0.00049 0.00723 0.00105
O21 -0.00756 -0.11201 -0.12429
O22 0.00315 0.00740 -0.00410
O23 -0.00367 -0.00332 -0.00083
O24 -0.00097 -0.00555 -0.00153
O25 -0.00502 0.00741 -0.00063
O26 0.00124 0.00110 -0.00111
O27 -0.00190 0.00151 0.00077
O28 0.00011 0.00194 -0.00182
O29 0.00101 -0.00105 -0.00224
O30 -0.00288 -0.00030 0.00250
O31 0.00232 -0.00001 0.00214
O32 -0.00034 -0.00001 -0.00307
O33 -0.00025 0.00115 0.00276
O34 -0.00103 -0.00047 -0.00050
O35 0.00157 0.00164 0.00358
O36 0.00008 -0.00028 0.00072
Se1 -0.00440 0.00712 -0.00962
Se2 0.00091 -0.00122 -0.00662
Se3 0.00073 -0.00592 0.00091
Se4 -0.00071 0.00171 0.00086
Se5 0.00795 0.00944 0.00105
Se6 -0.05374 0.53280 -0.02448
Se7 0.00154 -0.00104 0.00560
Se8 -0.00228 -0.01614 0.00367
Se9 -0.00109 0.00020 -0.00158
Se10 0.00372 -0.00100 -0.00322
Se11 -0.00166 -0.00225 0.00297
Se12 0.00528 -0.01129 0.00793
Sr1 -0.00050 -0.00032 -0.00041
Sr2 -0.00856 0.01306 -0.00220
Sr3 0.00010 0.00075 0.00128
Sr4 0.01234 -0.00245 0.01472
Ba1 -0.00065 -0.00400 -0.00094
Ba2 -0.00899 -0.00642 -0.00571
Ba3 0.00043 -0.00166 0.00018
Ba4 -0.00154 0.00932 0.00824
Ba5 -0.00026 -0.00252 -0.00226
Ba6 0.00151 0.00637 0.00190
Pb1 0.01309 -0.03103 -0.00365
Pb2 0.00345 -0.02104 -0.01446

Se6 moved by -0.00066 -0.00457 0.01427; energy -160025.058669
O1 0.00159 0.00026 -0.00468
O2 -0.00109 0.00074 0.00022
O3 0.00088 -0.00089 -0.00107
O4 0.00301 0.00504 -0.00967
O5 -0.00086 0.00215 0.00030
O6 0.00009 -0.00024 -0.00003
O7 -0.00121 -0.00401 -0.00657
O8 -0.00105 0.00026 -0.00481
O9 -0.00066 -0.00040 0.00273
O10 0.00198 0.00648 -0.00058
O11 0.00046 -0.00629 -0.00085
O12 -0.00165 -0.00424 0.00252
O13 0.00306 0.00469 -0.00070
O14 -0.00025 0.00187 0.00120
O15 -0.05567 -0.24191 0.18047
O16 -0.00199 0.00262 0.00436
O17 0.00027 -0.00012 0.00009
O18 0.01623 -0.02369 0.05129
O19 -0.00479 -0.00046 0.00791
O20 -0.00091 0.00411 0.00690
O21 0.01111 0.07991 0.28183
O22 0.00182 0.00372 0.00376
O23 0.00217 -0.00021 0.00452
O24 0.00194 -0.00341 0.00467
O25 -0.00136 -0.00310 0.00050
O26 0.00024 0.00112 -0.00464
O27 -0.00019 -0.00121 0.00045
O28 0.00041 0.00028 -0.00111
O29 -0.00151 0.00067 -0.01083
O30 0.00284 -0.00461 -0.00136
O31 -0.00054 -0.00438 -0.00239
O32 -0.00028 0.00197 -0.00220
O33 0.00026 -0.00140 -0.00182
O34 0.00029 0.00208 -0.00420
O35 0.00170 -0.00029 -0.00031
O36 -0.00040 -0.00031 -0.00209
Se1 0.00055 0.01491 0.01035
Se2 -0.00150 0.00018 -0.00107
Se3 0.00130 -0.00133 -0.00132
Se4 -0.00213 -0.00106 0.00491
Se5 -0.00070 0.00328 -0.01473
Se6 0.02505 0.19312 -0.55455
Se7 -0.00061 -0.00114 0.00209
Se8 -0.00440 -0.01834 0.00062
Se9 -0.00134 0.00199 0.00316
Se10 -0.00146 0.00289 -0.00020
Se11 -0.00111 -0.00433 0.01128
Se12 0.00070 -0.00706 0.00468
Sr1 0.00131 0.00043 0.00388
Sr2 -0.02125 0.00208 0.00613
Sr3 -0.00006 -0.00044 0.00422
Sr4 0.01567 -0.00892 0.01955
Ba1 -0.00083 -0.00105 -0.00363
Ba2 0.00205 0.00257 -0.00501
Ba3 0.00000 -0.00084 0.00296
Ba4 0.02288 0.00044 0.01203
Ba5 -0.00046 0.00154 0.00336
Ba6 -0.01238 -0.00796 0.01966
Pb1 0.00263 -0.00383 -0.00713
Pb2 0.00016 0.01606 -0.01506

Se6 moved by 0.00066 0.00457 -0.01427; energy -160025.058674
O1 0.00116 -0.00177 0.00488
O2 0.00130 -0.00098 -0.00107
O3 -0.00056 0.00043 0.00136
O4 -0.00240 -0.00636 0.00883
O5 0.00084 -0.00246 -0.00044
O6 -0.00002 0.00016 0.00055
O7 0.00161 0.00320 0.00654
O8 0.00089 0.00006 0.00470
O9 0.00013 0.00111 -0.00255
O10 -0.00206 -0.00404 0.00128
O11 0.00032 0.00615 0.00055
O12 0.00102 0.00445 -0.00384
O13 -0.00215 -0.00544 0.00089
O14 0.00160 -0.00166 -0.00114
O15 0.05114 0.22466 -0.17025
O16 0.00066 -0.00352 -0.00322
O17 -0.00028 -0.00161 -0.00361
O18 -0.01686 0.02350 -0.05069
O19 0.00426 -0.00092 -0.00923
O20 0.00117 -0.00376 -0.00534
O21 -0.01059 -0.08964 -0.30090
O22 -0.00286 -0.00375 -0.00400
O23 -0.00181 0.00146 -0.00514
O24 -0.00164 0.00397 -0.00589
O25 0.00057 0.00295 0.00096
O26 0.00045 -0.00090 0.00525
O27 -0.00201 0.00006 0.00073
O28 0.00032 -0.00115 0.00000
O29 0.00177 -0.00054 0.01147
O30 -0.00429 0.00348 0.00312
O31 0.00244 0.00396 0.00145
O32 -0.00023 -0.00098 0.00455
O33 -0.00049 0.00173 0.00561
O34 -0.00090 -0.00368 0.00492
O35 -0.00031 0.00076 0.00218
O36 0.00003 0.00029 0.00314
Se1 -0.00143 -0.01566 -0.00801
Se2 0.00167 -0.00110 -0.00081
Se3 -0.00171 0.00341 0.00085
Se4 -0.00081 0.00384 -0.00690
Se5 0.00069 -0.00281 0.01747
Se6 -0.02078 -0.16527 0.56327
Se7 -0.00095 0.00230 0.00382
Se8 0.00390 0.01603 -0.00196
Se9 -0.00014 -0.00098 -0.00257
Se10 0.00459 -0.00235 -0.00448
Se11 0.00017 0.00483 -0.01242
Se12 0.00141 0.00718 -0.00670
Sr1 -0.00108 -0.00057 -0.00481
Sr2 0.02113 -0.00176 -0.00559
Sr3 -0.00049 0.00125 -0.00511
Sr4 -0.01553 0.00943 -0.01943
Ba1 0.00209 0.00046 0.00465
Ba2 0.00041 -0.00283 0.00537
Ba3 0.00126 0.00109 -0.00338
Ba4 -0.02426 -0.00131 -0.01168
Ba5 -0.00060 -0.00098 -0.00517
Ba6 0.01355 0.00915 -0.02042
Pb1 -0.00409 0.00352 0.00517
Pb2 -0.00124 -0.01609 0.01323

Se7 moved by 0.01500 0.00000 0.00000; energy -160025.058953
O1 0.00549 -0.00308 -0.00566
O2 -0.00103 0.00030 0.00063
O3 0.00136 -0.00111 0.00046
O4 -0.00005 -0.00085 0.00112
O5 -0.00033 0.00009 0.00061
O6 0.00129 -0.00030 0.00024
O7 -0.00136 -0.00121 0.00064
O8 0.00219 0.00084 0.00083
O9 0.00235 0.00070 -0.00032
O10 0.00106 -0.00033 -0.00027
O11 -0.00130 0.00052 -0.00033
O12 -0.00245 0.00125 -0.00218
O13 0.00141 -0.00018 0.00094
O14 0.39520 -0.06600 -0.00047
O15 -0.00172 0.00305 -0.00086
O16 -0.00160 -0.00084 0.00115
O17 0.06248 0.00639 0.01045
O18 -0.00635 0.00251 -0.00313
O19 -0.00015 -0.00096 0.00148
O20 0.00151 -0.00036 0.00107
O21 -0.00278 0.00097 0.00126
O22 -0.00481 -0.00057 0.00026
O23 0.00367 0.00125 -0.00087
O24 0.00222 -0.00670 0.00249
O25 -0.01160 -0.00010 -0.00102
O26 -0.00263 0.00095 0.00081
O27 -0.00108 0.00125 -0.00034
O28 0.06609 0.04033 -0.01104
O29 -0.00437 0.00313 0.00581
O30 -0.00096 -0.00089 0.00060
O31 0.00133 0.00401 -0.00001
O32 -0.00531 0.00115 0.00173
O33 -0.00025 0.00051 0.00125
O34 0.00367 -0.00204 0.00035
O35 0.00224 -0.00025 0.00058
O36 0.00106 0.00341 0.00078
Se1 0.00037 -0.00197 0.00133
Se2 -0.00097 0.00033 -0.00025
Se3 0.00148 0.00077 -0.00152
Se4 -0.01405 0.00365 0.00100
Se5 -0.00203 0.00315 -0.00155
Se6 0.00633 -0.00375 -0.00084
Se7 -0.55480 0.02359 -0.01077
Se8 -0.00102 -0.00071 -0.00150
Se9 -0.00415 -0.00440 0.00021
Se10 0.00132 -0.00097 -0.00141
Se11 0.00103 -0.00155 -0.00532
Se12 0.01698 -0.00429 -0.00247
Sr1 0.00297 -0.00496 0.00667
Sr2 -0.00133 -0.00041 0.00011
Sr3 0.01480 0.01168 -0.01478
Sr4 0.00130 0.00066 0.00024
Ba1 -0.00101 -0.00804 -0.00266
Ba2 0.00474 0.00274 -0.00857
Ba3 0.00007 -0.00051 -0.00055
Ba4 0.00035 -0.02062 -0.00050
Ba5 -0.00015 0.00038 -0.00019
Ba6 0.01422 0.01159 0.00513
Pb1 0.00821 0.00729 0.03034
Pb2 0.00086 -0.00048 -0.00119

Se7 moved by -0.01500 0.00000 0.00000; energy -160025.059148
O1 -0.00277 0.00158 0.00589
O2 0.00116 -0.00051 -0.00149
O3 -0.00101 0.00067 -0.00019
O4 0.00063 -0.00051 -0.00188
O5 0.00029 -0.00041 -0.00077
O6 -0.00118 0.00021 0.00028
O7 0.00175 0.00041 -0.00063
O8 -0.00236 -0.00053 -0.00099
O9 -0.00279 0.00000 0.00043
O10 -0.00108 0.00280 0.00093
O11 0.00199 -0.00063 -0.00016
O12 0.00181 -0.00097 0.00077
O13 -0.00044 -0.00060 -0.00076
O14 -0.36011 0.05502 -0.00057
O15 0.00027 0.00030 0.00044
O16 0.00023 -0.00007 -0.00004
O17 -0.06189 -0.00880 -0.01545
O18 0.00436 -0.00190 0.00365
O19 -0.00032 -0.00045 -0.00285
O20 -0.00117 0.00070 0.00048
O21 0.00229 -0.00008 0.00042
O22 0.00372 0.00048 -0.00046
O23 -0.00327 0.00007 0.00023
O24 -0.00194 0.00729 -0.00373
O25 0.01065 -0.00010 0.00245
O26 0.00329 -0.00073 -0.00019
O27 -0.00118 -0.00242 0.00154
O28 -0.06532 -0.04254 0.01067
O29 0.00457 -0.00293 -0.00513
O30 -0.00051 -0.00026 0.00118
O31 0.00061 -0.00437 -0.00090
O32 0.00468 -0.00011 0.00063
O33 0.00000 -0.00017 0.00256
O34 -0.00426 0.00037 0.00032
O35 -0.00076 0.00069 0.00133
O36 -0.00138 -0.00334 0.00026
Se1 -0.00126 0.00102 0.00105
Se2 0.00111 -0.00127 -0.00157
Se3 -0.00183 0.00130 0.00109
Se4 0.01116 -0.00077 -0.00274
Se5 0.00206 -0.00266 0.00438
Se6 -0.00295 -0.00042 -0.00056
Se7 0.51898 -0.00900 0.01846
Se8 0.00040 -0.00163 0.00020
Se9 0.00251 0.00528 0.00040
Se10 0.00182 0.00150 -0.00330
Se11 -0.00198 0.00209 0.00411
Se12 -0.01488 0.00418 0.00054
Sr1 -0.00260 0.00482 -0.00759
Sr2 0.00140 0.00066 0.00050
Sr3 -0.01512 -0.01067 0.01339
Sr4 -0.00129 0.00002 -0.00028
Ba1 0.00237 0.00720 0.00358
Ba2 -0.00213 -0.00292 0.00893
Ba3 0.00118 0.00077 0.00014
Ba4 -0.00154 0.01961 0.00078
Ba5 -0.00091 0.00018 -0.00162
Ba6 -0.01333 -0.01066 -0.00580
Pb1 -0.00977 -0.00720 -0.03166
Pb2 -0.00194 0.00039 -0.00073

Se7 moved by -0.00213 0.01485 -0.00001; energy -160025.058935
O1 -0.00085 0.00503 -0.00005
O2 0.00210 0.00025 -0.00212
O3 -0.00210 0.00013 0.00445
O4 0.00048 0.00055 -0.00144
O5 0.00016 -0.00102 -0.00082
O6 -0.00108 -0.00070 0.00210
O7 0.00252 0.00042 0.00157
O8 -0.00078 -0.00057 -0.00236
O9 -0.00190 0.00095 0.00270
O10 -0.00035 0.00275 0.00100
O11 0.00147 0.00118 0.00145
O12 0.00102 -0.00096 0.00126
O13 -0.00007 -0.00160 -0.00183
O14 -0.12450 0.08583 0.00198
O15 -0.00058 -0.00017 0.00076
O16 0.00026 -0.00177 -0.00021
O17 0.00518 0.09578 0.09851
O18 0.00248 -0.00027 0.00306
O19 -0.00041 -0.00029 0.00345
O20 -0.00160 0.00027 -0.00296
O21 0.00056 -0.00104 0.00166
O22 -0.00034 0.00583 0.00069
O23 0.00386 -0.00489 0.00096
O24 -0.00408 -0.00730 0.00319
O25 0.00397 0.00377 0.00144
O26 0.00138 -0.00118 -0.00123
O27 0.00188 -0.00794 0.00163
O28 0.03926 0.33382 -0.13229
O29 0.00193 -0.00119 -0.00478
O30 0.00131 -0.00415 0.00080
O31 -0.00051 -0.00663 -0.00042
O32 0.00113 0.00589 -0.00119
O33 0.00025 -0.00241 0.00229
O34 -0.00058 -0.00037 -0.00473
O35 -0.00154 -0.00293 0.00203
O36 -0.00123 -0.00550 0.00149
Se1 -0.00098 0.00014 -0.00123
Se2 0.00149 0.00144 -0.00522
Se3 -0.00244 0.00127 0.00080
Se4 0.00262 -0.00471 0.00853
Se5 -0.00269 0.01162 -0.00736
Se6 -0.00028 -0.00038 -0.00207
Se7 0.08695 -0.54978 0.03523
Se8 -0.00052 -0.00155 0.00186
Se9 0.00246 0.01484 -0.00516
Se10 0.00041 0.00795 -0.00399
Se11 -0.00121 0.00127 0.00388
Se12 -0.00605 -0.00956 0.00033
Sr1 -0.01262 0.00243 -0.01594
Sr2 -0.00061 -0.00004 -0.00139
Sr3 0.00699 -0.01214 0.00210
Sr4 0.00072 0.00068 -0.00019
Ba1 -0.00575 0.02463 0.01915
Ba2 0.00119 -0.00496 -0.00329
Ba3 0.00042 0.00279 0.00043
Ba4 -0.01010 0.02262 0.00261
Ba5 -0.00035 0.00179 -0.00205
Ba6 0.00976 0.00642 0.00543
Pb1 0.00026 -0.00951 -0.01583
Pb2 0.00161 0.00315 0.00138

Se7 moved by 0.00213 -0.01485 0.00001; energy -160025.059026
O1 0.00363 -0.00655 0.00025
O2 -0.00192 -0.00042 0.00126
O3 0.00240 -0.00058 -0.00414
O4 0.00009 -0.00192 0.00064
O5 -0.00019 0.00071 0.00068
O6 0.00117 0.00062 -0.00155
O7 -0.00209 -0.00119 -0.00158
O8 0.00062 0.00087 0.00223
O9 0.00140 -0.00029 -0.00251
O10 0.00031 -0.00022 -0.00031
O11 -0.00074 -0.00131 -0.00192
O12 -0.00161 0.00119 -0.00258
O13 0.00097 0.00082 0.00197
O14 0.13159 -0.08565 -0.00228
O15 -0.00086 0.00346 -0.00116
O16 -0.00158 0.00093 0.00129
O17 -0.00458 -0.09775 -0.09989
O18 -0.00441 0.00078 -0.00250
O19 -0.00005 -0.00115 -0.00492
O20 0.00186 0.00009 0.00446
O21 -0.00104 0.00190 0.00000
O22 -0.00071 -0.00596 -0.00084
O23 -0.00351 0.00615 -0.00161
O24 0.00441 0.00782 -0.00439
O25 -0.00486 -0.00377 0.00004
O26 -0.00066 0.00137 0.00183
O27 -0.00404 0.00675 -0.00041
O28 -0.03583 -0.31070 0.11566
O29 -0.00169 0.00126 0.00532
O30 -0.00274 0.00299 0.00098
O31 0.00238 0.00616 -0.00045
O32 -0.00178 -0.00481 0.00349
O33 -0.00047 0.00275 0.00155
O34 -0.00003 -0.00129 0.00550
O35 0.00290 0.00341 -0.00012
O36 0.00083 0.00545 -0.00040
Se1 0.00007 -0.00100 0.00359
Se2 -0.00132 -0.00239 0.00331
Se3 0.00205 0.00074 -0.00125
Se4 -0.00555 0.00764 -0.01053
Se5 0.00274 -0.01131 0.01040
Se6 0.00356 -0.00369 0.00067
Se7 -0.09723 0.52720 -0.01549
Se8 -0.00006 -0.00084 -0.00312
Se9 -0.00391 -0.01378 0.00565
Se10 0.00270 -0.00737 -0.00076
Se11 0.00025 -0.00068 -0.00498
Se12 0.00839 0.00932 -0.00229
Sr1 0.01272 -0.00260 0.01486
Sr2 0.00074 0.00033 0.00203
Sr3 -0.00747 0.01280 -0.00294
Sr4 -0.00076 -0.00001 0.00017
Ba1 0.00683 -0.02485 -0.01770
Ba2 0.00133 0.00487 0.00358
Ba3 0.00083 -0.00254 -0.00087
Ba4 0.00922 -0.02351 -0.00232
Ba5 -0.00070 -0.00125 0.00020
Ba6 -0.00895 -0.00520 -0.00605
Pb1 -0.00203 0.00957 0.01355
Pb2 -0.00262 -0.00337 -0.00326

Se7 moved by -0.00066 -0.00457 0.01427; energy -160025.058892
O1 0.00136 -0.00640 -0.00109
O2 0.00478 -0.00465 -0.00288
O3 0.00248 0.00525 -0.00850
O4 0.00093 -0.00059 -0.00183
O5 0.00023 -0.00218 -0.00353
O6 0.00016 0.00058 -0.00466
O7 -0.00083 -0.00037 -0.00534
O8 -0.00120 -0.00302 -0.00632
O9 -0.00202 0.00055 -0.01137
O10 -0.00041 0.00025 -0.00188
O11 0.00045 0.00163 -0.00515
O12 -0.00069 0.00401 -0.00720
O13 0.00178 -0.00115 -0.00069
O14 0.00329 -0.02022 0.05521
O15 -0.00074 0.00282 -0.00096
O16 -0.00006 -0.00199 0.00178
O17 0.01176 0.07617 0.29458
O18 -0.00246 0.00368 0.00148
O19 -0.00044 0.00126 -0.00322
O20 -0.00177 -0.00374 0.00064
O21 0.00007 0.00173 0.00323
O22 -0.00047 -0.00444 0.00605
O23 -0.00207 0.00095 -0.00035
O24 0.00272 0.00470 0.00358
O25 0.00052 -0.00119 0.00500
O26 0.00059 -0.00015 -0.00022
O27 -0.00401 0.00433 0.00256
O28 -0.02980 -0.21752 0.14820
O29 0.00045 -0.00078 0.00133
O30 -0.00256 0.00076 0.00130
O31 0.00195 0.00370 0.00264
O32 -0.00502 0.00054 0.00886
O33 -0.00085 0.00200 0.00120
O34 -0.00166 -0.00464 0.00261
O35 0.00386 0.00457 0.00038
O36 0.00165 0.00471 -0.00108
Se1 -0.00143 -0.00439 0.00781
Se2 -0.00082 -0.00431 0.01099
Se3 -0.00305 0.00517 0.00097
Se4 -0.00085 0.01401 0.00759
Se5 0.00094 -0.00767 0.00659
Se6 0.00289 -0.00484 -0.00187
Se7 0.00467 0.17258 -0.53477
Se8 -0.00089 0.00077 0.00120
Se9 -0.00531 -0.01486 0.00406
Se10 0.00298 -0.00361 -0.00175
Se11 -0.00186 0.00070 0.00031
Se12 0.00291 0.00452 -0.01594
Sr1 0.01483 -0.00842 0.01864
Sr2 0.00001 -0.00136 0.00445
Sr3 -0.01898 0.00210 0.00576
Sr4 0.00124 0.00042 0.00408
Ba1 0.00063 0.01052 -0.01416
Ba2 -0.01250 -0.00910 0.01948
Ba3 0.00068 0.00170 0.00424
Ba4 0.00179 -0.00359 -0.00596
Ba5 -0.00104 -0.00005 0.00266
Ba6 0.00117 0.00320 -0.00525
Pb1 0.03240 -0.00401 0.01321
Pb2 -0.00237 -0.00059 -0.00670

Se7 moved by 0.00066 0.00457 -0.01427; energy -160025.058840
O1 0.00135 0.00492 0.00110
O2 -0.00457 0.00439 0.00202
O3 -0.00219 -0.00570 0.00881
O4 -0.00036 -0.00074 0.00102
O5 -0.00025 0.00185 0.00338
O6 -0.00006 -0.00068 0.00516
O7 0.00126 -0.00041 0.00531
O8 0.00106 0.00336 0.00619
O9 0.00148 0.00012 0.01143
O10 0.00037 0.00222 0.00255
O11 0.00029 -0.00173 0.00465
O12 0.00009 -0.00374 0.00581
O13 -0.00084 0.00036 0.00086
O14 -0.00380 0.02136 -0.05479
O15 -0.00070 0.00050 0.00057
O16 -0.00128 0.00108 -0.00066
O17 -0.01220 -0.06873 -0.27569
O18 0.00053 -0.00310 -0.00086
O19 -0.00003 -0.00263 0.00186
O20 0.00205 0.00406 0.00092
O21 -0.00052 -0.00084 -0.00154
O22 -0.00059 0.00429 -0.00616
O23 0.00245 0.00031 -0.00025
O24 -0.00242 -0.00426 -0.00466
O25 -0.00131 0.00114 -0.00350
O26 0.00012 0.00035 0.00081
O27 0.00179 -0.00548 -0.00137
O28 0.03122 0.23536 -0.15699
O29 -0.00019 0.00088 -0.00083
O30 0.00109 -0.00190 0.00047
O31 -0.00003 -0.00414 -0.00356
O32 0.00455 0.00047 -0.00653
O33 0.00061 -0.00168 0.00259
O34 0.00107 0.00309 -0.00194
O35 -0.00243 -0.00411 0.00151
O36 -0.00201 -0.00472 0.00211
Se1 0.00051 0.00347 -0.00541
Se2 0.00097 0.00342 -0.01281
Se3 0.00263 -0.00308 -0.00143
Se4 -0.00214 -0.01134 -0.00954
Se5 -0.00091 0.00801 -0.00373
Se6 0.00043 0.00072 0.00043
Se7 -0.00481 -0.20008 0.52564
Se8 0.00029 -0.00309 -0.00250
Se9 0.00374 0.01585 -0.00344
Se10 0.00015 0.00415 -0.00294
Se11 0.00090 -0.00013 -0.00138
Se12 -0.00074 -0.00457 0.01404
Sr1 -0.01475 0.00840 -0.01969
Sr2 0.00011 0.00161 -0.00386
Sr3 0.01860 -0.00138 -0.00659
Sr4 -0.00128 0.00025 -0.00411
Ba1 0.00065 -0.01116 0.01509
Ba2 0.01479 0.00883 -0.01890
Ba3 0.00058 -0.00143 -0.00464
Ba4 -0.00290 0.00298 0.00625
Ba5 -0.00002 0.00062 -0.00446
Ba6 -0.00020 -0.00202 0.00469
Pb1 -0.03356 0.00404 -0.01529
Pb2 0.00132 0.00041 0.00477

Se8 moved by 0.01500 0.00000 0.00000; energy -160025.059060
O1 -0.00142 0.00017 0.00061
O2 -0.01257 -0.00078 -0.00181
O3 0.00062 0.00197 0.00052
O4 0.00454 -0.00058 0.00199
O5 -0.00317 0.00021 0.00063
O6 0.00074 -0.00069 -0.00031
O7 0.00022 -0.00016 -0.00054
O8 -0.00449 0.00265 0.00503
O9 0.00021 0.00358 -0.00081
O10 0.08297 0.07367 -0.02367
O11 0.00024 -0.00040 -0.00064
O12 0.00018 0.00158 -0.00174
O13 0.34574 -0.08178 0.01220
O14 0.00125 0.00049 0.00093
O15 0.00322 -0.00437 0.00291
O16 -0.00555 -0.00096 0.00179
O17 0.00173 -0.00111 -0.00164
O18 0.00164 0.00138 0.00021
O19 -0.00282 -0.00030 -0.00011
O20 0.05773 0.01027 0.01206
O21 -0.00004 0.00071 0.00296
O22 -0.00116 -0.00016 0.00047
O23 -0.00579 0.00365 -0.00387
O24 -0.00091 0.00200 -0.00125
O25 -0.00123 0.00072 0.00136
O26 0.00532 -0.00229 -0.00709
O27 -0.00286 -0.00044 0.00013
O28 0.00109 -0.00086 -0.00039
O29 0.00275 0.00131 0.00224
O30 -0.00218 -0.00030 0.00139
O31 0.00326 -0.00112 0.00081
O32 -0.00045 0.00088 0.00231
O33 -0.00176 -0.00086 0.00360
O34 -0.00104 -0.00082 0.00200
O35 0.00207 -0.00001 0.00201
O36 0.00068 -0.00175 0.00207
Se1 -0.00096 -0.00144 0.00230
Se2 -0.00082 -0.00283 -0.00026
Se3 0.02161 -0.00507 -0.00143
Se4 0.00020 -0.00050 -0.00549
Se5 0.00516 -0.00129 0.00117
Se6 0.00053 -0.00022 -0.00457
Se7 -0.00148 0.00024 0.00218
Se8 -0.53029 0.00422 -0.00417
Se9 -0.00153 0.00211 -0.00118
Se10 0.00253 -0.00053 -0.00338
Se11 -0.01542 0.00258 -0.00144
Se12 0.00262 -0.00059 -0.00268
Sr1 0.00048 0.00000 -0.00040
Sr2 0.00294 -0.02018 -0.00061
Sr3 -0.00059 -0.00068 -0.00148
Sr4 0.01070 0.00997 0.00509
Ba1 0.01337 0.00626 0.02376
Ba2 0.00246 -0.00101 0.00037
Ba3 0.01901 0.01249 -0.01572
Ba4 -0.00185 -0.00090 -0.00023
Ba5 0.00005 -0.00519 0.00562
Ba6 0.00147 0.00074 -0.00031
Pb1 -0.00274 -0.00676 -0.00045
Pb2 0.00379 0.00308 -0.01307

Se8 moved by -0.01500 0.00000 0.00000; energy -160025.058918
O1 0.00422 -0.00169 -0.00044
O2 0.01283 0.00064 0.00097
O3 -0.00034 -0.00248 -0.00024
O4 -0.00399 -0.00072 -0.00276
O5 0.00333 -0.00056 -0.00073
O6 -0.00071 0.00063 0.00083
O7 0.00020 -0.00063 0.00051
O8 0.00436 -0.00239 -0.00524
O9 -0.00074 -0.00295 0.00091
O10 -0.08265 -0.07119 0.02420
O11 0.00049 0.00027 0.00014
O12 -0.00076 -0.00129 0.00034
O13 -0.37486 0.09456 -0.01124
O14 0.00007 -0.00029 -0.00083
O15 -0.00467 0.00758 -0.00321
O16 0.00427 0.00001 -0.00060
O17 -0.00175 -0.00060 -0.00185
O18 -0.00356 -0.00089 0.00037
O19 0.00237 -0.00112 -0.00126
O20 -0.05784 -0.00939 -0.00934
O21 -0.00043 0.00018 -0.00128
O22 0.00012 0.00004 -0.00062
O23 0.00626 -0.00246 0.00331
O24 0.00123 -0.00151 0.00008
O25 0.00047 -0.00082 0.00013
O26 -0.00455 0.00249 0.00766
O27 0.00068 -0.00073 0.00109
O28 -0.00038 0.00000 -0.00071
O29 -0.00249 -0.00118 -0.00164
O30 0.00077 -0.00085 0.00037
O31 -0.00140 0.00070 -0.00176
O32 -0.00004 0.00015 0.00005
O33 0.00157 0.00121 0.00016
O34 0.00044 -0.00079 -0.00132
O35 -0.00068 0.00049 -0.00012
O36 -0.00109 0.00173 -0.00102
Se1 0.00003 0.00054 0.00010
Se2 0.00108 0.00200 -0.00161
Se3 -0.02185 0.00711 0.00092
Se4 -0.00316 0.00332 0.00359
Se5 -0.00519 0.00188 0.00162
Se6 0.00281 -0.00384 0.00310
Se7 -0.00006 0.00091 0.00370
Se8 0.55992 -0.02066 0.00108
Se9 0.00006 -0.00109 0.00177
Se10 0.00056 0.00112 -0.00130
Se11 0.01442 -0.00212 0.00006
Se12 -0.00051 0.00048 0.00071
Sr1 -0.00027 -0.00016 -0.00055
Sr2 -0.00283 0.02073 0.00126
Sr3 0.00006 0.00147 0.00057
Sr4 -0.01070 -0.00912 -0.00505
Ba1 -0.01222 -0.00697 -0.02333
Ba2 0.00003 0.00074 0.00001
Ba3 -0.01799 -0.01246 0.01580
Ba4 0.00079 0.00011 0.00053
Ba5 -0.00125 0.00574 -0.00746
Ba6 -0.00052 0.00042 -0.00024
Pb1 0.00115 0.00707 -0.00144
Pb2 -0.00511 -0.00334 0.01123

Se8 moved by -0.00213 0.01485 -0.00001; energy -160025.059184
O1 0.00248 -0.00228 -0.00135
O2 0.00396 0.00345 0.00002
O3 -0.00056 -0.00579 0.00083
O4 -0.00039 -0.00148 -0.00665
O5 -0.00310 0.00606 -0.00261
O6 -0.00139 -0.00201 0.00108
O7 0.00046 -0.00337 -0.00046
O8 0.00223 -0.00103 -0.00578
O9 -0.00097 -0.00497 0.00002
O10 0.06489 0.28716 -0.09334
O11 0.00197 -0.00351 -0.00073
O12 0.00147 -0.00635 0.00001
O13 -0.15064 0.10634 -0.00244
O14 -0.00046 -0.00107 -0.00318
O15 -0.00607 -0.00765 0.00564
O16 0.00074 0.00487 0.00167
O17 -0.00166 -0.00082 -0.00498
O18 0.00546 -0.00928 0.00186
O19 0.00046 -0.00210 0.00000
O20 0.00890 0.09014 0.09457
O21 0.00000 0.00178 0.00628
O22 0.00083 -0.00188 -0.00069
O23 0.00511 -0.00141 0.00341
O24 0.00037 -0.00228 0.00047
O25 0.00077 0.00060 -0.00049
O26 -0.00214 0.00440 -0.00067
O27 0.00045 -0.00148 0.00158
O28 -0.00002 0.00023 -0.00059
O29 -0.00079 -0.00133 -0.00345
O30 0.00188 0.00177 0.00191
O31 -0.00038 0.00101 0.00139
O32 -0.00026 -0.00037 0.00047
O33 0.00278 0.00074 0.00261
O34 0.00009 0.00078 -0.00063
O35 -0.00046 -0.00057 0.00245
O36 -0.00237 0.00051 0.00408
Se1 -0.00125 0.00749 0.00024
Se2 0.00240 0.01081 -0.00457
Se3 -0.00858 -0.00866 -0.00138
Se4 -0.00230 0.00247 0.00384
Se5 -0.00312 0.00238 -0.00045
Se6 -0.00409 0.01195 -0.01399
Se7 -0.00024 0.00036 0.00497
Se8 0.09662 -0.50632 0.00309
Se9 0.00035 0.00207 -0.00275
Se10 -0.00019 0.00069 -0.00388
Se11 0.00372 -0.00386 0.01122
Se12 -0.00063 0.00073 0.00015
Sr1 0.00040 0.00171 -0.00082
Sr2 -0.01052 0.02425 0.00340
Sr3 -0.00088 0.00338 0.00071
Sr4 0.00753 0.00399 0.00482
Ba1 -0.00064 -0.01107 -0.00840
Ba2 0.00300 0.00365 0.00177
Ba3 0.00738 -0.01386 0.00265
Ba4 -0.00127 -0.00036 -0.00166
Ba5 -0.01259 0.00213 -0.01607
Ba6 0.00157 0.00056 -0.00015
Pb1 -0.00613 0.02470 0.01538
Pb2 -0.00416 -0.00800 -0.00043

Se8 moved by 0.00213 -0.01485 0.00001; energy -160025.059128
O1 0.00027 0.00079 0.00155
O2 -0.00369 -0.00373 -0.00087
O3 0.00087 0.00535 -0.00057
O4 0.00098 0.00019 0.00578
O5 0.00326 -0.00638 0.00252
O6 0.00151 0.00190 -0.00058
O7 -0.00005 0.00257 0.00040
O8 -0.00238 0.00140 0.00570
O9 0.00048 0.00567 0.00004
O10 -0.07120 -0.30720 0.10684
O11 -0.00128 0.00339 0.00022
O12 -0.00212 0.00663 -0.00141
O13 0.14311 -0.10548 0.00317
O14 0.00185 0.00127 0.00333
O15 0.00455 0.01095 -0.00595
O16 -0.00210 -0.00575 -0.00056
O17 0.00172 -0.00094 0.00151
O18 -0.00734 0.00984 -0.00125
O19 -0.00094 0.00072 -0.00135
O20 -0.00899 -0.08933 -0.09494
O21 -0.00048 -0.00085 -0.00445
O22 -0.00192 0.00168 0.00058
O23 -0.00470 0.00272 -0.00402
O24 -0.00006 0.00284 -0.00165
O25 -0.00157 -0.00074 0.00196
O26 0.00282 -0.00417 0.00125
O27 -0.00266 0.00033 -0.00042
O28 0.00075 -0.00114 -0.00052
O29 0.00103 0.00148 0.00403
O30 -0.00333 -0.00290 -0.00017
O31 0.00227 -0.00141 -0.00239
O32 -0.00025 0.00139 0.00189
O33 -0.00303 -0.00043 0.00119
O34 -0.00068 -0.00236 0.00136
O35 0.00187 0.00104 -0.00058
O36 0.00201 -0.00052 -0.00305
Se1 0.00034 -0.00840 0.00221
Se2 -0.00225 -0.01172 0.00283
Se3 0.00796 0.01083 0.00098
Se4 -0.00065 0.00029 -0.00584
Se5 0.00320 -0.00191 0.00324
Se6 0.00740 -0.01576 0.01219
Se7 -0.00136 0.00084 0.00088
Se8 -0.08218 0.52412 -0.01599
Se9 -0.00185 -0.00104 0.00340
Se10 0.00330 -0.00016 -0.00080
Se11 -0.00470 0.00428 -0.01230
Se12 0.00277 -0.00076 -0.00211
Sr1 -0.00018 -0.00185 -0.00010
Sr2 0.01038 -0.02390 -0.00274
Sr3 0.00034 -0.00259 -0.00160
Sr4 -0.00737 -0.00335 -0.00476
Ba1 0.00206 0.01050 0.00961
Ba2 -0.00052 -0.00383 -0.00140
Ba3 -0.00611 0.01425 -0.00318
Ba4 0.00014 -0.00047 0.00192
Ba5 0.01160 -0.00152 0.01433
Ba6 -0.00057 0.00059 -0.00043
Pb1 0.00470 -0.02490 -0.01762
Pb2 0.00299 0.00763 -0.00129

Se8 moved by -0.00066 -0.00457 0.01427; energy -160025.059094
O1 0.00182 -0.00106 -0.00048
O2 0.00264 -0.00123 0.00407
O3 0.00130 0.00354 -0.00100
O4 -0.00055 -0.00420 0.00121
O5 -0.00243 0.00085 0.00787
O6 0.00181 0.00314 -0.00066
O7 -0.00050 0.00151 -0.00033
O8 0.00016 -0.00093 0.00092
O9 -0.00122 0.00387 0.00413
O10 -0.05688 -0.20346 0.13029
O11 -0.00072 0.00103 0.00040
O12 -0.00173 0.00363 0.00162
O13 0.01929 -0.02507 0.05095
O14 0.00253 -0.00037 0.00070
O15 0.00168 0.00418 0.00431
O16 0.00115 -0.00529 0.00695
O17 -0.00084 -0.00470 -0.00227
O18 -0.00310 0.00073 0.00025
O19 0.00016 0.00028 0.00162
O20 0.01978 0.06602 0.27035
O21 -0.00047 0.00313 -0.00089
O22 -0.00062 -0.00164 0.00084
O23 -0.00076 0.00225 0.00093
O24 0.00032 0.00146 -0.00096
O25 0.00461 -0.00614 -0.00114
O26 0.00104 -0.00385 0.00143
O27 0.00067 0.00138 -0.00392
O28 0.00008 -0.00164 -0.00232
O29 -0.00099 -0.00293 -0.00546
O30 0.00183 0.00183 -0.00639
O31 -0.00127 0.00035 -0.01099
O32 0.00050 -0.00126 -0.00233
O33 -0.00118 0.00019 -0.00396
O34 0.00035 -0.00105 -0.00146
O35 -0.00059 0.00039 -0.00523
O36 0.00234 0.00588 -0.00799
Se1 0.00074 -0.00319 0.00094
Se2 -0.00270 -0.01234 0.00155
Se3 -0.00061 0.00499 -0.01646
Se4 -0.00293 0.00183 -0.00017
Se5 -0.00005 -0.00209 0.00021
Se6 0.00261 -0.01065 0.00354
Se7 -0.00170 0.00294 0.00492
Se8 0.01766 0.17768 -0.49867
Se9 -0.00116 -0.00405 0.01137
Se10 -0.00052 -0.00116 0.00430
Se11 -0.00048 0.01139 0.00819
Se12 -0.00325 0.00411 -0.00013
Sr1 -0.00032 -0.00029 0.00261
Sr2 0.00242 -0.00234 -0.00482
Sr3 0.00003 0.00245 0.00348
Sr4 0.00096 0.00355 -0.00416
Ba1 0.02300 0.00243 0.00837
Ba2 -0.00044 -0.00160 -0.00345
Ba3 -0.01989 0.00092 0.00829
Ba4 -0.00002 -0.00262 0.00420
Ba5 0.01395 -0.00898 0.02006
Ba6 0.00133 0.00020 0.00373
Pb1 0.00227 0.00823 -0.02010
Pb2 -0.02109 -0.01221 0.03114

Se8 moved by 0.00066 0.00457 -0.01427; energy -160025.059061
O1 0.00093 -0.00044 0.00068
O2 -0.00246 0.00101 -0.00493
O3 -0.00100 -0.00400 0.00130
O4 0.00114 0.00280 -0.00195
O5 0.00233 -0.00114 -0.00800
O6 -0.00174 -0.00321 0.00120
O7 0.00091 -0.00228 0.00033
O8 -0.00033 0.00126 -0.00098
O9 0.00071 -0.00319 -0.00402
O10 0.05386 0.18996 -0.12421
O11 0.00143 -0.00115 -0.00089
O12 0.00112 -0.00337 -0.00299
O13 -0.01669 0.02320 -0.05090
O14 -0.00119 0.00058 -0.00061
O15 -0.00311 -0.00072 -0.00479
O16 -0.00249 0.00441 -0.00587
O17 0.00087 0.00300 -0.00125
O18 0.00118 -0.00019 0.00030
O19 -0.00065 -0.00169 -0.00300
O20 -0.01856 -0.07466 -0.29092
O21 -0.00002 -0.00229 0.00256
O22 -0.00044 0.00153 -0.00101
O23 0.00116 -0.00099 -0.00160
O24 0.00000 -0.00091 -0.00023
O25 -0.00545 0.00610 0.00261
O26 -0.00026 0.00407 -0.00063
O27 -0.00290 -0.00253 0.00512
O28 0.00066 0.00081 0.00122
O29 0.00122 0.00303 0.00603
O30 -0.00333 -0.00301 0.00818
O31 0.00319 -0.00079 0.01015
O32 -0.00101 0.00229 0.00469
O33 0.00093 0.00014 0.00777
O34 -0.00095 -0.00057 0.00218
O35 0.00201 0.00011 0.00716
O36 -0.00269 -0.00590 0.00903
Se1 -0.00167 0.00228 0.00143
Se2 0.00292 0.01145 -0.00342
Se3 0.00014 -0.00299 0.01594
Se4 -0.00002 0.00097 -0.00185
Se5 0.00011 0.00261 0.00262
Se6 0.00073 0.00671 -0.00497
Se7 0.00014 -0.00181 0.00096
Se8 -0.01784 -0.15421 0.51426
Se9 -0.00034 0.00504 -0.01083
Se10 0.00366 0.00171 -0.00900
Se11 -0.00047 -0.01070 -0.00931
Se12 0.00542 -0.00424 -0.00181
Sr1 0.00053 0.00012 -0.00357
Sr2 -0.00230 0.00243 0.00544
Sr3 -0.00057 -0.00168 -0.00441
Sr4 -0.00092 -0.00283 0.00413
Ba1 -0.02205 -0.00309 -0.00729
Ba2 0.00293 0.00138 0.00384
Ba3 0.02099 -0.00060 -0.00878
Ba4 -0.00109 0.00186 -0.00387
Ba5 -0.01489 0.00938 -0.02175
Ba6 -0.00034 0.00097 -0.00428
Pb1 -0.00381 -0.00811 0.01826
Pb2 0.02033 0.01208 -0.03342

Se9 moved by 0.01500 0.00000 0.00000; energy -160025.058941
O1 0.00123 -0.00114 -0.00033
O2 -0.00159 0.00060 -0.00021
O3 0.00427 -0.00058 0.00229
O4 0.00092 0.00155 -0.00003
O5 -0.00142 -0.00103 0.00095
O6 0.00473 -0.00232 -0.00723
O7 -0.00419 0.00193 0.00490
O8 -0.00007 0.00037 -0.00070
O9 0.00214 0.00130 0.00129
O10 0.00091 0.00029 0.00123
O11 -0.00239 0.00073 0.00022
O12 -0.00085 0.00010 0.00095
O13 0.00172 -0.00068 0.00041
O14 0.00439 0.00065 -0.00019
O15 -0.00016 0.00093 -0.00030
O16 -0.00318 0.00088 -0.00108
O17 0.00077 -0.00104 0.00093
O18 -0.00041 0.00060 0.00093
O19 -0.00053 -0.00048 0.00022
O20 0.00297 0.00037 0.00109
O21 0.00153 -0.00019 0.00134
O22 -0.00143 0.00145 -0.00067
O23 -0.00078 0.00114 0.00071
O24 -0.00055 -0.00019 0.00007
O25 -0.00624 0.00218 -0.00278
O26 0.00113 -0.00044 -0.00027
O27 -0.00563 -0.00089 0.00114
O28 0.00408 -0.00772 0.00310
O29 0.00034 0.00341 0.00026
O30 -0.01251 -0.00066 -0.00084
O31 0.06425 0.00781 0.01369
O32 -0.00281 0.00082 0.00167
O33 -0.00435 0.00088 0.00198
O34 -0.00004 0.00075 -0.00068
O35 0.37470 -0.09837 0.01068
O36 0.08059 0.07011 -0.02376
Se1 0.00111 -0.00217 -0.00314
Se2 -0.01455 0.00220 -0.00061
Se3 0.00051 -0.00080 -0.00031
Se4 -0.00206 0.00049 0.00014
Se5 0.00160 0.00015 -0.00001
Se6 0.00112 -0.00181 -0.00129
Se7 -0.00412 0.00330 -0.00107
Se8 -0.00110 -0.00016 -0.00079
Se9 -0.55571 0.02497 -0.00805
Se10 0.01995 -0.00517 -0.00336
Se11 -0.00177 -0.00257 -0.00039
Se12 0.00544 -0.00151 -0.00141
Sr1 0.01140 0.00905 0.00412
Sr2 -0.00041 -0.00054 -0.00035
Sr3 0.00269 -0.01856 -0.00134
Sr4 0.00042 0.00057 0.00038
Ba1 0.00439 0.00305 -0.00989
Ba2 0.00240 0.00007 0.00037
Ba3 0.00181 -0.00535 0.00662
Ba4 -0.00239 -0.00735 -0.00145
Ba5 0.01689 0.01230 -0.01646
Ba6 0.00179 -0.00008 -0.00026
Pb1 -0.00240 -0.00058 -0.00175
Pb2 0.01145 0.00740 0.02935

Se9 moved by -0.01500 0.00000 0.00000; energy -160025.059115
O1 0.00153 -0.00034 0.00053
O2 0.00176 -0.00082 -0.00065
O3 -0.00392 0.00010 -0.00204
O4 -0.00031 -0.00282 -0.00077
O5 0.00136 0.00068 -0.00107
O6 -0.00472 0.00224 0.00777
O7 0.00458 -0.00265 -0.00482
O8 -0.00009 -0.00004 0.00059
O9 -0.00266 -0.00062 -0.00124
O10 -0.00092 0.00217 -0.00058
O11 0.00308 -0.00082 -0.00069
O12 0.00023 0.00019 -0.00231
O13 -0.00076 -0.00012 -0.00025
O14 -0.00303 -0.00038 0.00030
O15 -0.00127 0.00239 -0.00010
O16 0.00180 -0.00177 0.00218
O17 -0.00074 -0.00069 -0.00443
O18 -0.00152 0.00001 -0.00035
O19 0.00004 -0.00092 -0.00159
O20 -0.00262 -0.00004 0.00047
O21 -0.00196 0.00107 0.00036
O22 0.00037 -0.00154 0.00050
O23 0.00111 0.00013 -0.00133
O24 0.00084 0.00074 -0.00127
O25 0.00534 -0.00223 0.00422
O26 -0.00037 0.00062 0.00087
O27 0.00338 -0.00023 0.00002
O28 -0.00338 0.00693 -0.00428
O29 -0.00008 -0.00323 0.00032
O30 0.01099 -0.00057 0.00257
O31 -0.06187 -0.00897 -0.01611
O32 0.00228 0.00023 0.00069
O33 0.00399 -0.00053 0.00180
O34 -0.00060 -0.00235 0.00139
O35 -0.34324 0.08497 -0.00910
O36 -0.08133 -0.07026 0.02496
Se1 -0.00202 0.00121 0.00545
Se2 0.01475 -0.00302 -0.00095
Se3 -0.00088 0.00284 -0.00015
Se4 -0.00088 0.00227 -0.00213
Se5 -0.00152 0.00038 0.00283
Se6 0.00220 -0.00233 -0.00014
Se7 0.00254 -0.00218 0.00699
Se8 0.00049 -0.00215 -0.00049
Se9 0.52401 -0.00919 0.01013
Se10 -0.01695 0.00575 -0.00132
Se11 0.00071 0.00302 -0.00069
Se12 -0.00324 0.00135 -0.00052
Sr1 -0.01123 -0.00937 -0.00515
Sr2 0.00051 0.00081 0.00095
Sr3 -0.00325 0.01908 0.00039
Sr4 -0.00045 0.00011 -0.00041
Ba1 -0.00298 -0.00359 0.01089
Ba2 0.00009 -0.00030 0.00001
Ba3 -0.00040 0.00562 -0.00698
Ba4 0.00140 0.00631 0.00167
Ba5 -0.01773 -0.01149 0.01417
Ba6 -0.00083 0.00127 -0.00031
Pb1 0.00086 0.00058 -0.00021
Pb2 -0.01250 -0.00746 -0.03060

Se9 moved by -0.00213 0.01485 -0.00001; energy -160025.059034
O1 0.00314 -0.00417 -0.00036
O2 0.00196 0.00131 0.00190
O3 -0.00039 -0.00051 -0.00609
O4 -0.00054 -0.00622 0.00052
O5 0.00253 0.00043 0.00193
O6 -0.00214 0.00441 -0.00021
O7 0.00244 -0.00127 -0.00544
O8 0.00023 -0.00279 -0.00027
O9 -0.00088 -0.00065 -0.00283
O10 -0.00227 0.00146 0.00470
O11 0.00150 -0.00154 -0.00152
O12 0.00006 0.00156 -0.00116
O13 -0.00089 -0.00105 0.00177
O14 0.00505 -0.00551 0.00172
O15 -0.00110 0.00209 -0.00002
O16 0.00101 -0.00212 0.00310
O17 0.00049 -0.00030 0.00329
O18 -0.00124 -0.00118 -0.00162
O19 0.00003 -0.00159 -0.00140
O20 -0.00199 0.00076 0.00347
O21 -0.00216 0.00127 -0.00288
O22 -0.00039 -0.00242 0.00074
O23 0.00250 0.00073 -0.00202
O24 0.00121 -0.00157 -0.00103
O25 0.00396 -0.00088 0.00422
O26 -0.00115 -0.00214 0.00130
O27 -0.00089 0.00555 0.00130
O28 -0.00441 -0.00829 0.00408
O29 -0.00090 -0.00599 0.00035
O30 0.00281 0.00303 0.00112
O31 0.00649 0.09675 0.10482
O32 0.00030 -0.00088 0.00162
O33 -0.00174 0.00584 -0.00087
O34 0.00197 -0.00768 0.00138
O35 -0.14586 0.10859 0.00104
O36 0.06712 0.30517 -0.10952
Se1 -0.00119 0.00066 0.00557
Se2 0.00402 -0.00542 0.01016
Se3 -0.00100 0.00198 -0.00329
Se4 -0.00228 0.00929 -0.00209
Se5 -0.00240 0.00095 0.00223
Se6 0.00144 -0.00182 0.00100
Se7 -0.00508 0.01367 -0.00817
Se8 0.00141 0.00048 -0.00475
Se9 0.08510 -0.53581 0.01303
Se10 -0.00501 -0.00927 -0.00232
Se11 0.00193 0.01174 -0.00455
Se12 -0.00112 0.00206 -0.00218
Sr1 0.00717 0.00307 0.00413
Sr2 -0.00031 0.00295 0.00108
Sr3 -0.01048 0.02295 0.00269
Sr4 0.00025 0.00196 -0.00091
Ba1 0.00041 -0.00613 -0.00272
Ba2 0.00212 0.00017 -0.00003
Ba3 -0.01210 0.00262 -0.01634
Ba4 -0.00674 0.02449 0.01810
Ba5 0.00834 -0.01313 0.00033
Ba6 0.00233 0.00434 0.00180
Pb1 -0.00210 0.00018 -0.00323
Pb2 -0.00058 -0.01215 -0.01663

Se9 moved by 0.00213 -0.01485 0.00001; energy -160025.059102
O1 -0.00035 0.00268 0.00058
O2 -0.00175 -0.00156 -0.00274
O3 0.00070 0.00003 0.00644
O4 0.00111 0.00487 -0.00129
O5 -0.00255 -0.00075 -0.00207
O6 0.00225 -0.00453 0.00075
O7 -0.00202 0.00045 0.00539
O8 -0.00037 0.00313 0.00018
O9 0.00038 0.00133 0.00293
O10 0.00221 0.00098 -0.00402
O11 -0.00077 0.00142 0.00103
O12 -0.00069 -0.00129 -0.00026
O13 0.00182 0.00027 -0.00158
O14 -0.00376 0.00574 -0.00164
O15 -0.00035 0.00127 -0.00037
O16 -0.00233 0.00117 -0.00190
O17 -0.00047 -0.00146 -0.00691
O18 -0.00073 0.00178 0.00217
O19 -0.00049 0.00021 0.00005
O20 0.00227 -0.00047 -0.00182
O21 0.00165 -0.00036 0.00453
O22 -0.00068 0.00227 -0.00089
O23 -0.00212 0.00058 0.00140
O24 -0.00086 0.00218 -0.00018
O25 -0.00478 0.00072 -0.00273
O26 0.00181 0.00237 -0.00069
O27 -0.00129 -0.00674 -0.00011
O28 0.00517 0.00742 -0.00522
O29 0.00112 0.00609 0.00028
O30 -0.00432 -0.00414 0.00064
O31 -0.00398 -0.09752 -0.10338
O32 -0.00080 0.00189 0.00072
O33 0.00135 -0.00550 0.00460
O34 -0.00253 0.00607 -0.00065
O35 0.15606 -0.10990 0.00049
O36 -0.06180 -0.28345 0.09725
Se1 0.00027 -0.00157 -0.00317
Se2 -0.00385 0.00463 -0.01202
Se3 0.00061 0.00015 0.00281
Se4 -0.00068 -0.00651 0.00006
Se5 0.00244 -0.00049 0.00058
Se6 0.00191 -0.00235 -0.00241
Se7 0.00355 -0.01280 0.01436
Se8 -0.00199 -0.00281 0.00338
Se9 -0.10142 0.51729 -0.00115
Se10 0.00833 0.00976 -0.00242
Se11 -0.00286 -0.01119 0.00336
Se12 0.00322 -0.00211 0.00025
Sr1 -0.00713 -0.00318 -0.00516
Sr2 0.00041 -0.00270 -0.00051
Sr3 0.01017 -0.02226 -0.00365
Sr4 -0.00027 -0.00129 0.00084
Ba1 0.00090 0.00569 0.00364
Ba2 0.00033 -0.00040 0.00043
Ba3 0.01328 -0.00240 0.01586
Ba4 0.00551 -0.02496 -0.01742
Ba5 -0.00940 0.01358 -0.00203
Ba6 -0.00134 -0.00323 -0.00235
Pb1 0.00064 -0.00013 0.00131
Pb2 -0.00074 0.01206 0.01443

Se9 moved by -0.00066 -0.00457 0.01427; energy -160025.058896
O1 0.00010 0.00058 0.00080
O2 0.00003 0.00144 -0.00612
O3 -0.00066 -0.00371 0.00185
O4 0.00162 0.00357 -0.00186
O5 -0.00120 -0.00005 -0.00614
O6 0.00083 -0.00454 0.00124
O7 0.00036 -0.00144 0.00135
O8 -0.00083 0.00221 -0.00034
O9 -0.00093 -0.00252 -0.00680
O10 0.00265 0.00638 -0.00804
O11 0.00065 -0.00018 -0.00080
O12 0.00016 -0.00018 -0.00281
O13 0.00097 0.00021 -0.00481
O14 -0.00188 0.00063 -0.00027
O15 -0.00077 0.00146 -0.00224
O16 -0.00127 0.00376 -0.00659
O17 -0.00075 0.00143 -0.00449
O18 0.00027 -0.00048 -0.00045
O19 0.00034 -0.00231 -0.00425
O20 -0.00163 0.00043 -0.01066
O21 -0.00179 -0.00346 -0.00055
O22 -0.00039 0.00117 -0.00059
O23 0.00482 -0.00368 -0.00295
O24 0.00054 -0.00123 -0.00009
O25 -0.00132 0.00312 0.00200
O26 0.00242 0.00336 -0.00069
O27 -0.00094 -0.00489 0.00688
O28 0.00299 0.00364 0.00347
O29 0.00038 0.00385 0.00308
O30 0.00103 -0.00209 0.00595
O31 0.01649 0.08253 0.30666
O32 0.00008 0.00161 0.00350
O33 -0.00279 0.00056 0.01023
O34 -0.00229 0.00276 0.00226
O35 0.01890 -0.02392 0.05362
O36 -0.05341 -0.19729 0.13354
Se1 -0.00201 -0.00022 0.00198
Se2 -0.00003 0.01177 0.00861
Se3 -0.00100 -0.00260 0.00718
Se4 -0.00014 -0.00172 -0.00123
Se5 -0.00343 0.00389 0.00286
Se6 0.00095 -0.00050 0.00218
Se7 0.00073 -0.00906 0.00887
Se8 -0.00216 -0.00488 0.01066
Se9 0.00864 0.15256 -0.53805
Se10 0.00254 0.00389 -0.01706
Se11 -0.00341 -0.01148 0.00210
Se12 0.00200 -0.00281 -0.00189
Sr1 0.00075 0.00258 -0.00504
Sr2 0.00025 0.00153 0.00450
Sr3 0.00211 -0.00315 -0.00581
Sr4 -0.00051 -0.00020 0.00324
Ba1 -0.01428 -0.00951 0.02137
Ba2 0.00208 0.00014 0.00417
Ba3 0.01526 -0.00869 0.02011
Ba4 0.00040 0.01008 -0.01443
Ba5 -0.02212 0.00154 0.00752
Ba6 -0.00132 -0.00069 -0.00450
Pb1 -0.00059 -0.00195 0.00452
Pb2 0.03253 -0.00318 0.01327

Se9 moved by 0.00066 0.00457 -0.01427; energy -160025.058925
O1 0.00267 -0.00207 -0.00060
O2 0.00020 -0.00164 0.00525
O3 0.00096 0.00333 -0.00163
O4 -0.00102 -0.00488 0.00105
O5 0.00119 -0.00027 0.00598
O6 -0.00082 0.00442 -0.00094
O7 0.00008 0.00065 -0.00144
O8 0.00068 -0.00190 0.00021
O9 0.00044 0.00324 0.00689
O10 -0.00271 -0.00393 0.00872
O11 0.00008 0.00007 0.00030
O12 -0.00078 0.00048 0.00140
O13 -0.00003 -0.00102 0.00496
O14 0.00322 -0.00040 0.00040
O15 -0.00068 0.00185 0.00185
O16 -0.00006 -0.00467 0.00770
O17 0.00078 -0.00311 0.00099
O18 -0.00222 0.00108 0.00102
O19 -0.00080 0.00091 0.00288
O20 0.00186 -0.00012 0.01216
O21 0.00130 0.00434 0.00225
O22 -0.00068 -0.00130 0.00045
O23 -0.00440 0.00491 0.00232
O24 -0.00022 0.00176 -0.00109
O25 0.00050 -0.00321 -0.00046
O26 -0.00170 -0.00316 0.00127
O27 -0.00127 0.00372 -0.00565
O28 -0.00228 -0.00463 -0.00446
O29 -0.00014 -0.00373 -0.00251
O30 -0.00245 0.00094 -0.00417
O31 -0.01488 -0.07311 -0.28520
O32 -0.00057 -0.00057 -0.00112
O33 0.00262 -0.00026 -0.00646
O34 0.00169 -0.00435 -0.00156
O35 -0.01908 0.02547 -0.05164
O36 0.05589 0.21408 -0.13892
Se1 0.00108 -0.00072 0.00046
Se2 0.00017 -0.01282 -0.01041
Se3 0.00060 0.00468 -0.00763
Se4 -0.00281 0.00450 -0.00074
Se5 0.00345 -0.00335 -0.00006
Se6 0.00240 -0.00363 -0.00360
Se7 -0.00233 0.00999 -0.00294
Se8 0.00155 0.00260 -0.01192
Se9 -0.01124 -0.17902 0.52266
Se10 0.00062 -0.00328 0.01243
Se11 0.00240 0.01200 -0.00318
Se12 0.00013 0.00272 -0.00008
Sr1 -0.00061 -0.00276 0.00408
Sr2 -0.00014 -0.00126 -0.00389
Sr3 -0.00266 0.00411 0.00488
Sr4 0.00048 0.00089 -0.00327
Ba1 0.01533 0.00886 -0.02013
Ba2 0.00038 -0.00038 -0.00379
Ba3 -0.01410 0.00910 -0.02061
Ba4 -0.00146 -0.01092 0.01465
Ba5 0.02122 -0.00102 -0.00925
Ba6 0.00228 0.00183 0.00393
Pb1 -0.00089 0.00194 -0.00651
Pb2 -0.03322 0.00304 -0.01532

Se10 moved by 0.01500 0.00000 0.00000; energy -160025.059093
O1 0.00429 -0.00041 -0.00038
O2 0.00155 -0.00044 0.00014
O3 -0.00052 -0.00023 0.00056
O4 -0.00073 0.00075 -0.00091
O5 0.00182 -0.00066 0.00021
O6 -0.00156 0.00061 0.00166
O7 0.00194 -0.00044 -0.00028
O8 0.00004 -0.00023 0.00165
O9 -0.00064 0.00060 0.00117
O10 -0.00183 0.00099 0.00064
O11 0.00104 0.00044 0.00049
O12 0.00068 -0.00024 -0.00046
O13 -0.00155 0.00024 0.00069
O14 0.00049 -0.00023 -0.00026
O15 -0.00108 0.00183 0.00109
O16 0.00085 -0.00147 0.00142
O17 -0.00019 -0.00059 -0.00235
O18 -0.00343 0.00114 0.00046
O19 0.00174 0.00006 0.00045
O20 -0.00345 -0.00172 0.00575
O21 -0.00374 0.00237 0.00523
O22 0.00031 0.00288 0.00075
O23 0.00404 -0.00138 -0.00568
O24 0.00362 -0.00053 0.00035
O25 0.00183 -0.00183 -0.00017
O26 -0.00433 0.00272 -0.00246
O27 0.07038 0.05987 -0.01747
O28 0.00060 0.00147 -0.00183
O29 -0.00249 0.00037 0.00067
O30 0.35856 -0.07679 0.01406
O31 -0.00429 0.00050 -0.00166
O32 0.00027 0.00482 0.00107
O33 0.05931 0.00654 0.00768
O34 0.00248 -0.00715 0.00284
O35 -0.01054 -0.00020 -0.00073
O36 -0.00549 -0.00064 0.00097
Se1 -0.00128 -0.00098 0.00058
Se2 0.00209 -0.00121 -0.00247
Se3 -0.00144 0.00247 -0.00119
Se4 -0.00285 0.00402 -0.00351
Se5 -0.01137 0.00213 0.00194
Se6 0.00305 -0.00404 -0.00443
Se7 -0.00105 -0.00061 0.00404
Se8 0.00068 -0.00276 -0.00331
Se9 0.01776 -0.00358 0.00085
Se10 -0.52743 0.01412 -0.01065
Se11 0.00408 -0.00127 -0.00063
Se12 -0.00209 -0.00431 -0.00079
Sr1 -0.00167 -0.00855 -0.00214
Sr2 0.00115 0.00012 0.00047
Sr3 0.00083 -0.00022 -0.00029
Sr4 -0.00129 -0.00030 -0.00016
Ba1 0.00301 -0.00570 0.00843
Ba2 0.00087 -0.00085 -0.00076
Ba3 0.00506 0.00471 -0.01072
Ba4 0.01185 0.01014 0.00546
Ba5 0.01140 0.00607 0.02256
Ba6 0.00229 -0.01883 -0.00152
Pb1 -0.00031 0.00057 -0.00082
Pb2 0.01665 0.01583 -0.01628

Se10 moved by -0.01500 0.00000 0.00000; energy -160025.058883
O1 -0.00151 -0.00114 0.00058
O2 -0.00137 0.00023 -0.00100
O3 0.00085 -0.00019 -0.00027
O4 0.00131 -0.00214 0.00014
O5 -0.00189 0.00034 -0.00038
O6 0.00173 -0.00069 -0.00113
O7 -0.00159 -0.00034 0.00026
O8 -0.00018 0.00056 -0.00178
O9 0.00017 0.00010 -0.00107
O10 0.00182 0.00147 0.00003
O11 -0.00036 -0.00056 -0.00099
O12 -0.00134 0.00052 -0.00094
O13 0.00253 -0.00103 -0.00052
O14 0.00088 0.00043 0.00037
O15 -0.00037 0.00148 -0.00151
O16 -0.00225 0.00057 -0.00032
O17 0.00023 -0.00114 -0.00116
O18 0.00150 -0.00057 0.00010
O19 -0.00217 -0.00143 -0.00177
O20 0.00378 0.00207 -0.00426
O21 0.00327 -0.00153 -0.00362
O22 -0.00143 -0.00310 -0.00089
O23 -0.00358 0.00264 0.00505
O24 -0.00331 0.00114 -0.00150
O25 -0.00276 0.00179 0.00166
O26 0.00507 -0.00257 0.00310
O27 -0.07233 -0.06009 0.01819
O28 0.00017 -0.00233 0.00073
O29 0.00274 -0.00027 -0.00009
O30 -0.39208 0.08883 -0.01157
O31 0.00631 -0.00097 0.00074
O32 -0.00082 -0.00388 0.00130
O33 -0.06019 -0.00555 -0.00259
O34 -0.00307 0.00551 -0.00208
O35 0.01201 0.00074 0.00261
O36 0.00516 0.00056 0.00012
Se1 0.00040 0.00007 0.00182
Se2 -0.00197 0.00026 0.00062
Se3 0.00107 -0.00042 0.00075
Se4 -0.00009 -0.00121 0.00151
Se5 0.01134 -0.00171 0.00065
Se6 0.00029 -0.00005 0.00308
Se7 -0.00055 0.00178 0.00185
Se8 -0.00129 0.00048 0.00204
Se9 -0.01915 0.00460 -0.00026
Se10 0.56304 -0.02852 0.00454
Se11 -0.00508 0.00189 -0.00050
Se12 0.00440 0.00437 -0.00120
Sr1 0.00178 0.00863 0.00128
Sr2 -0.00108 0.00015 0.00013
Sr3 -0.00135 0.00096 -0.00062
Sr4 0.00130 0.00099 0.00011
Ba1 -0.00193 0.00509 -0.00746
Ba2 0.00160 0.00063 0.00115
Ba3 -0.00397 -0.00450 0.01033
Ba4 -0.01289 -0.01076 -0.00505
Ba5 -0.01254 -0.00560 -0.02496
Ba6 -0.00125 0.02020 0.00101
Pb1 -0.00119 -0.00056 -0.00116
Pb2 -0.01782 -0.01626 0.01480

Se10 moved by -0.00213 0.01485 -0.00001; energy -160025.058930
O1 0.00490 -0.00604 0.00110
O2 -0.00149 -0.00077 0.00115
O3 0.00049 -0.00224 0.00015
O4 0.00044 -0.00283 0.00053
O5 -0.00100 0.00125 0.00246
O6 0.00206 -0.00013 -0.00138
O7 -0.00170 -0.00115 -0.00430
O8 -0.00021 0.00071 0.00401
O9 -0.00018 -0.00055 -0.00037
O10 0.00090 0.00084 0.00113
O11 0.00047 -0.00144 -0.00190
O12 -0.00054 0.00083 -0.00072
O13 0.00214 0.00119 0.00184
O14 0.00271 -0.00310 -0.00012
O15 -0.00051 0.00234 -0.00104
O16 -0.00386 0.00000 0.00367
O17 0.00056 -0.00361 -0.00156
O18 0.00004 -0.00150 -0.00094
O19 -0.00088 -0.00196 -0.00353
O20 0.00407 0.00122 0.00007
O21 0.00121 0.00066 -0.00379
O22 -0.00172 -0.00580 0.00036
O23 -0.00244 0.00457 -0.00151
O24 -0.00036 -0.00006 -0.00534
O25 -0.00359 -0.00020 0.00266
O26 0.00389 -0.00143 0.00304
O27 0.04906 0.31472 -0.09973
O28 0.00332 -0.00806 0.00075
O29 0.00110 -0.00128 0.00105
O30 -0.14703 0.09845 -0.00081
O31 -0.00086 0.00490 -0.00293
O32 -0.00167 -0.00604 0.00173
O33 0.00235 0.09909 0.10251
O34 -0.00496 -0.00887 0.00444
O35 0.00529 0.00365 0.00167
O36 0.00159 0.00607 0.00106
Se1 -0.00092 0.00004 0.00367
Se2 -0.00223 0.00054 -0.00023
Se3 0.00145 0.00201 -0.00315
Se4 -0.00417 0.01212 -0.00949
Se5 0.00386 -0.00364 0.01024
Se6 0.00082 -0.00059 0.00290
Se7 -0.00197 0.00821 0.00112
Se8 -0.00125 -0.00064 -0.00171
Se9 -0.00887 -0.00915 0.00041
Se10 0.10606 -0.53957 -0.00025
Se11 -0.00296 0.00203 -0.00207
Se12 0.00602 0.01384 -0.00617
Sr1 -0.00523 0.02434 0.01768
Sr2 0.00111 0.00050 0.00023
Sr3 0.00136 0.00372 0.00119
Sr4 -0.00081 0.00030 -0.00169
Ba1 -0.01155 0.00033 -0.01542
Ba2 0.00081 0.00278 0.00101
Ba3 0.00048 -0.00532 -0.00334
Ba4 0.00809 0.00501 0.00534
Ba5 -0.00128 -0.00972 -0.01032
Ba6 -0.00892 0.02452 0.00292
Pb1 -0.00070 0.00191 -0.00193
Pb2 0.00721 -0.01700 0.00364

Se10 moved by 0.00213 -0.01485 0.00001; energy -160025.058818
O1 -0.00209 0.00454 -0.00087
O2 0.00170 0.00054 -0.00204
O3 -0.00018 0.00175 0.00014
O4 0.00014 0.00148 -0.00131
O5 0.00097 -0.00154 -0.00266
O6 -0.00194 -0.00001 0.00189
O7 0.00215 0.00034 0.00433
O8 0.00006 -0.00035 -0.00404
O9 -0.00031 0.00124 0.00046
O10 -0.00095 0.00163 -0.00049
O11 0.00027 0.00133 0.00143
O12 -0.00009 -0.00060 -0.00069
O13 -0.00122 -0.00196 -0.00168
O14 -0.00137 0.00332 0.00021
O15 -0.00094 0.00100 0.00066
O16 0.00255 -0.00090 -0.00255
O17 -0.00054 0.00189 -0.00198
O18 -0.00201 0.00210 0.00150
O19 0.00043 0.00058 0.00217
O20 -0.00384 -0.00093 0.00154
O21 -0.00169 0.00026 0.00550
O22 0.00066 0.00567 -0.00053
O23 0.00283 -0.00328 0.00090
O24 0.00068 0.00066 0.00411
O25 0.00280 0.00006 -0.00119
O26 -0.00319 0.00167 -0.00244
O27 -0.05595 -0.34140 0.11522
O28 -0.00264 0.00725 -0.00188
O29 -0.00087 0.00142 -0.00045
O30 0.13775 -0.09862 0.00314
O31 0.00291 -0.00536 0.00207
O32 0.00119 0.00712 0.00057
O33 -0.00294 -0.09854 -0.10090
O34 0.00433 0.00729 -0.00371
O35 -0.00383 -0.00324 0.00023
O36 -0.00198 -0.00609 -0.00001
Se1 0.00001 -0.00092 -0.00131
Se2 0.00237 -0.00143 -0.00159
Se3 -0.00184 0.00007 0.00275
Se4 0.00120 -0.00915 0.00730
Se5 -0.00384 0.00404 -0.00742
Se6 0.00253 -0.00356 -0.00433
Se7 0.00040 -0.00710 0.00482
Se8 0.00066 -0.00172 0.00040
Se9 0.00718 0.01028 0.00020
Se10 -0.09037 0.56440 -0.01703
Se11 0.00204 -0.00150 0.00094
Se12 -0.00392 -0.01392 0.00435
Sr1 0.00558 -0.02492 -0.01907
Sr2 -0.00099 -0.00023 0.00036
Sr3 -0.00191 -0.00291 -0.00212
Sr4 0.00076 0.00036 0.00161
Ba1 0.01288 -0.00086 0.01653
Ba2 0.00165 -0.00299 -0.00060
Ba3 0.00071 0.00543 0.00303
Ba4 -0.00903 -0.00586 -0.00496
Ba5 0.00040 0.01029 0.00872
Ba6 0.00971 -0.02330 -0.00344
Pb1 -0.00080 -0.00188 -0.00001
Pb2 -0.00819 0.01706 -0.00576

Se10 moved by -0.00066 -0.00457 0.01427; energy -160025.058921
O1 -0.00060 -0.00017 0.00038
O2 0.00020 0.00062 -0.00569
O3 0.00078 -0.00155 0.00067
O4 0.00038 -0.00009 -0.00075
O5 -0.00195 0.00029 -0.01069
O6 0.00594 -0.00423 -0.00288
O7 -0.00179 -0.00480 -0.00081
O8 -0.00033 0.00213 -0.00204
O9 0.00078 -0.00102 -0.00438
O10 0.00089 0.00382 -0.00454
O11 0.00128 -0.00098 -0.00123
O12 -0.00097 -0.00050 -0.00355
O13 0.00124 0.00039 -0.00491
O14 -0.00091 0.00137 0.00010
O15 -0.00027 0.00161 -0.00166
O16 0.00227 0.00450 -0.00693
O17 -0.00091 0.00133 -0.00229
O18 -0.00061 0.00011 -0.00040
O19 -0.00112 -0.00324 -0.00580
O20 -0.00059 0.00065 -0.00540
O21 0.00002 -0.00120 0.00138
O22 0.00096 0.00442 -0.00152
O23 0.00049 -0.00282 0.00023
O24 -0.00079 -0.00287 0.00072
O25 0.00217 0.00242 -0.00062
O26 -0.00082 0.00190 0.00092
O27 -0.04566 -0.23251 0.13963
O28 -0.00237 0.00407 0.00104
O29 0.00048 0.00102 0.00245
O30 0.01366 -0.02206 0.05258
O31 0.00014 0.00023 0.00771
O32 0.00059 0.00523 0.00349
O33 0.01256 0.07379 0.29075
O34 0.00202 0.00371 0.00397
O35 0.00233 -0.00062 0.00531
O36 0.00075 -0.00394 0.00612
Se1 -0.00078 0.00142 0.00397
Se2 -0.00405 0.00298 0.00110
Se3 -0.00089 -0.00231 0.01092
Se4 -0.00031 -0.00542 0.00306
Se5 0.00145 0.00935 0.00791
Se6 0.00041 -0.00171 0.00077
Se7 0.00049 -0.00310 0.00359
Se8 -0.00108 -0.00280 0.00598
Se9 -0.00090 0.00375 -0.01463
Se10 0.01122 0.18882 -0.51749
Se11 -0.00014 -0.00141 -0.00187
Se12 -0.00340 -0.01393 0.00371
Sr1 0.00092 0.01088 -0.01611
Sr2 0.00070 0.00058 0.00377
Sr3 -0.00169 -0.00043 -0.00453
Sr4 0.00028 -0.00081 0.00348
Ba1 0.01436 -0.00778 0.02031
Ba2 0.00124 0.00118 0.00463
Ba3 -0.01441 -0.01076 0.02048
Ba4 0.00009 0.00191 -0.00357
Ba5 0.02449 0.00095 0.00999
Ba6 0.00262 -0.00284 -0.00545
Pb1 -0.00098 -0.00132 0.00330
Pb2 -0.01987 0.00178 0.00529

Se10 moved by 0.00066 0.00457 -0.01427; energy -160025.058953
O1 0.00339 -0.00132 -0.00019
O2 0.00000 -0.00083 0.00485
O3 -0.00046 0.00113 -0.00040
O4 0.00019 -0.00126 -0.00005
O5 0.00195 -0.00061 0.01061
O6 -0.00586 0.00417 0.00342
O7 0.00222 0.00404 0.00078
O8 0.00019 -0.00185 0.00190
O9 -0.00127 0.00172 0.00448
O10 -0.00094 -0.00136 0.00521
O11 -0.00058 0.00087 0.00073
O12 0.00036 0.00079 0.00215
O13 -0.00032 -0.00119 0.00509
O14 0.00228 -0.00117 0.00002
O15 -0.00118 0.00169 0.00128
O16 -0.00358 -0.00539 0.00805
O17 0.00095 -0.00304 -0.00120
O18 -0.00135 0.00049 0.00096
O19 0.00065 0.00184 0.00444
O20 0.00084 -0.00034 0.00699
O21 -0.00053 0.00209 0.00036
O22 -0.00205 -0.00458 0.00140
O23 -0.00003 0.00411 -0.00068
O24 0.00111 0.00337 -0.00188
O25 -0.00303 -0.00252 0.00211
O26 0.00150 -0.00170 -0.00036
O27 0.04166 0.21426 -0.13285
O28 0.00311 -0.00494 -0.00213
O29 -0.00027 -0.00090 -0.00189
O30 -0.01332 0.01986 -0.05096
O31 0.00173 -0.00065 -0.00861
O32 -0.00112 -0.00420 -0.00112
O33 -0.01150 -0.08314 -0.30938
O34 -0.00260 -0.00518 -0.00337
O35 -0.00095 0.00108 -0.00341
O36 -0.00112 0.00392 -0.00510
Se1 -0.00013 -0.00236 -0.00159
Se2 0.00424 -0.00394 -0.00293
Se3 0.00050 0.00435 -0.01143
Se4 -0.00265 0.00834 -0.00506
Se5 -0.00138 -0.00878 -0.00512
Se6 0.00294 -0.00242 -0.00222
Se7 -0.00208 0.00426 0.00228
Se8 0.00049 0.00048 -0.00730
Se9 -0.00065 -0.00276 0.01516
Se10 -0.00938 -0.16051 0.52987
Se11 -0.00078 0.00198 0.00078
Se12 0.00561 0.01389 -0.00570
Sr1 -0.00071 -0.01110 0.01521
Sr2 -0.00060 -0.00030 -0.00317
Sr3 0.00116 0.00122 0.00362
Sr4 -0.00031 0.00151 -0.00351
Ba1 -0.01300 0.00707 -0.01918
Ba2 0.00122 -0.00142 -0.00427
Ba3 0.01587 0.01110 -0.02109
Ba4 -0.00117 -0.00274 0.00388
Ba5 -0.02585 -0.00043 -0.01175
Ba6 -0.00162 0.00382 0.00490
Pb1 -0.00052 0.00132 -0.00529
Pb2 0.01877 -0.00184 -0.00736

Se11 moved by 0.01500 0.00000 0.00000; energy -160025.058910
O1 -0.01121 -0.00150 -0.00124
O2 -0.00300 0.00096 -0.00002
O3 0.00052 0.00187 -0.00109
O4 0.06874 0.04433 -0.01273
O5 -0.00449 0.00316 0.00567
O6 -0.00017 -0.00019 0.00003
O7 0.00077 0.00376 0.00044
O8 -0.00485 0.00064 0.00058
O9 -0.00030 0.00080 -0.00060
O10 0.00398 0.00062 0.00096
O11 0.00176 -0.00089 -0.00045
O12 0.00089 0.00389 -0.00014
O13 0.00534 -0.00329 -0.00677
O14 -0.00031 0.00053 0.00129
O15 0.00060 0.00037 0.00026
O16 -0.00114 -0.00085 0.00236
O17 -0.00012 -0.00055 -0.00083
O18 0.00010 0.00012 0.00057
O19 -0.00192 -0.00154 0.00050
O20 0.00287 0.00140 0.00256
O21 0.00130 0.00011 0.00081
O22 0.00041 -0.00039 -0.00004
O23 -0.00131 0.00087 -0.00016
O24 -0.00152 0.00065 -0.00134
O25 0.00011 0.00049 0.00143
O26 0.39511 -0.06902 0.00029
O27 -0.00203 0.00098 0.00001
O28 -0.00024 -0.00042 -0.00003
O29 0.06050 0.00818 0.01006
O30 -0.00574 0.00251 -0.00228
O31 0.00140 -0.00063 0.00135
O32 0.00143 0.00043 0.00095
O33 -0.00272 0.00054 0.00241
O34 -0.00554 -0.00159 0.00105
O35 0.00343 0.00056 0.00071
O36 0.00243 -0.00600 0.00292
Se1 -0.00408 -0.00536 0.00077
Se2 -0.00007 -0.00195 0.00010
Se3 0.00156 -0.00118 -0.00526
Se4 0.01780 -0.00328 -0.00265
Se5 0.00101 -0.00054 0.00097
Se6 0.00087 -0.00098 -0.00108
Se7 0.00074 0.00006 0.00140
Se8 -0.01521 0.00100 -0.00053
Se9 -0.00200 0.00274 -0.00210
Se10 0.00617 -0.00162 -0.00239
Se11 -0.56074 0.02145 -0.00320
Se12 0.00037 -0.00055 -0.00153
Sr1 0.00123 -0.00065 -0.00057
Sr2 0.00217 -0.00506 0.00784
Sr3 -0.00207 -0.00751 -0.00280
Sr4 0.01708 0.01248 -0.01457
Ba1 0.00158 -0.00002 0.00067
Ba2 0.00153 -0.00011 0.00056
Ba3 0.01422 0.01209 0.00544
Ba4 0.00283 0.00345 -0.00920
Ba5 0.00075 -0.01993 -0.00177
Ba6 0.01241 0.00624 0.02352
Pb1 -0.00124 -0.00106 -0.00165
Pb2 -0.00196 -0.00062 -0.00147

Se11 moved by -0.01500 0.00000 0.00000; energy -160025.059092
O1 0.01387 -0.00009 0.00140
O2 0.00317 -0.00117 -0.00082
O3 -0.00026 -0.00231 0.00137
O4 -0.06820 -0.04701 0.01264
O5 0.00444 -0.00341 -0.00573
O6 0.00026 0.00012 0.00049
O7 -0.00032 -0.00446 -0.00046
O8 0.00457 -0.00029 -0.00071
O9 -0.00020 -0.00009 0.00070
O10 -0.00401 0.00178 -0.00035
O11 -0.00096 0.00074 -0.00003
O12 -0.00146 -0.00351 -0.00127
O13 -0.00447 0.00249 0.00696
O14 0.00160 -0.00031 -0.00118
O15 -0.00201 0.00294 -0.00067
O16 -0.00020 -0.00006 -0.00121
O17 0.00014 -0.00118 -0.00268
O18 -0.00204 0.00046 0.00000
O19 0.00142 0.00012 -0.00183
O20 -0.00260 -0.00107 -0.00105
O21 -0.00174 0.00076 0.00088
O22 -0.00145 0.00026 -0.00010
O23 0.00168 0.00038 -0.00045
O24 0.00181 -0.00010 0.00013
O25 -0.00092 -0.00056 0.00007
O26 -0.36147 0.05759 -0.00140
O27 -0.00019 -0.00210 0.00117
O28 0.00095 -0.00045 -0.00109
O29 -0.05969 -0.00874 -0.01088
O30 0.00423 -0.00361 0.00401
O31 0.00051 0.00018 -0.00226
O32 -0.00189 0.00060 0.00141
O33 0.00248 -0.00019 0.00138
O34 0.00488 0.00005 -0.00038
O35 -0.00202 -0.00005 0.00118
O36 -0.00284 0.00598 -0.00191
Se1 0.00301 0.00426 0.00166
Se2 0.00025 0.00099 -0.00193
Se3 -0.00194 0.00321 0.00471
Se4 -0.02083 0.00606 0.00069
Se5 -0.00095 0.00104 0.00183
Se6 0.00246 -0.00314 -0.00034
Se7 -0.00227 0.00110 0.00450
Se8 0.01463 -0.00322 -0.00049
Se9 0.00048 -0.00173 0.00270
Se10 -0.00300 0.00212 -0.00229
Se11 0.52634 -0.00704 0.00445
Se12 0.00175 0.00044 -0.00042
Sr1 -0.00105 0.00054 -0.00038
Sr2 -0.00191 0.00534 -0.00721
Sr3 0.00164 0.00805 0.00179
Sr4 -0.01687 -0.01156 0.01406
Ba1 -0.00031 -0.00058 0.00034
Ba2 0.00093 -0.00012 -0.00018
Ba3 -0.01304 -0.01206 -0.00596
Ba4 -0.00376 -0.00419 0.00948
Ba5 -0.00188 0.02030 -0.00007
Ba6 -0.01138 -0.00501 -0.02351
Pb1 -0.00026 0.00106 -0.00033
Pb2 0.00089 0.00045 -0.00044

Se11 moved by -0.00213 0.01485 -0.00001; energy -160025.058787
O1 0.00634 0.00347 0.00094
O2 0.00128 -0.00185 -0.00195
O3 0.00340 -0.00867 0.00148
O4 0.04423 0.34512 -0.13194
O5 0.00193 -0.00191 -0.00530
O6 0.00238 -0.00359 0.00012
O7 -0.00105 -0.00738 0.00032
O8 0.00038 0.00623 -0.00228
O9 -0.00003 -0.00223 0.00080
O10 -0.00043 0.00050 -0.00456
O11 -0.00175 -0.00290 0.00134
O12 -0.00117 -0.00576 0.00024
O13 -0.00165 0.00518 -0.00052
O14 0.00224 0.00012 -0.00164
O15 -0.00367 0.00133 0.00537
O16 -0.00026 0.00055 -0.00062
O17 0.00026 -0.00172 -0.00227
O18 -0.00132 -0.00113 0.00171
O19 0.00195 0.00021 0.00005
O20 -0.00081 -0.00132 -0.00262
O21 -0.00107 0.00147 0.00379
O22 -0.00073 0.00031 0.00003
O23 0.00156 0.00219 0.00132
O24 0.00098 -0.00017 0.00047
O25 -0.00027 -0.00154 -0.00079
O26 -0.12729 0.08963 0.00026
O27 -0.00104 -0.00274 0.00131
O28 0.00087 -0.00225 -0.00074
O29 0.00573 0.10467 0.10664
O30 0.00268 -0.00218 0.00355
O31 0.00118 0.00034 0.00354
O32 -0.00183 -0.00002 -0.00282
O33 0.00066 -0.00124 0.00262
O34 0.00068 0.00552 0.00119
O35 0.00425 -0.00491 0.00205
O36 -0.00460 -0.00767 0.00432
Se1 0.00305 0.01546 -0.00527
Se2 -0.00142 0.00760 -0.00319
Se3 -0.00112 0.00270 0.00432
Se4 -0.00998 -0.00926 -0.00060
Se5 -0.00087 0.00026 -0.00023
Se6 0.00239 0.00041 -0.00460
Se7 -0.00280 0.00134 0.00373
Se8 0.00417 -0.00513 0.00976
Se9 -0.00333 0.01117 -0.00806
Se10 -0.00067 0.00210 -0.00368
Se11 0.08559 -0.56972 0.02270
Se12 0.00045 0.00056 0.00127
Sr1 0.00178 0.00311 0.00152
Sr2 -0.01219 0.00196 -0.01625
Sr3 -0.00554 0.02386 0.01846
Sr4 0.00617 -0.01337 0.00342
Ba1 0.00143 -0.00005 0.00066
Ba2 0.00152 0.00165 -0.00075
Ba3 0.01037 0.00678 0.00532
Ba4 -0.00076 -0.00545 -0.00299
Ba5 -0.00933 0.02298 0.00164
Ba6 -0.00022 -0.00833 -0.00980
Pb1 -0.00111 0.00382 -0.00050
Pb2 -0.00153 -0.00009 -0.00229

Se11 moved by 0.00213 -0.01485 0.00001; energy -160025.058893
O1 -0.00361 -0.00490 -0.00075
O2 -0.00105 0.00162 0.00109
O3 -0.00302 0.00818 -0.00118
O4 -0.04027 -0.32121 0.11560
O5 -0.00195 0.00152 0.00510
O6 -0.00225 0.00350 0.00042
O7 0.00143 0.00655 -0.00029
O8 -0.00068 -0.00586 0.00208
O9 -0.00046 0.00293 -0.00066
O10 0.00037 0.00191 0.00526
O11 0.00241 0.00281 -0.00182
O12 0.00054 0.00601 -0.00160
O13 0.00260 -0.00599 0.00069
O14 -0.00090 0.00015 0.00177
O15 0.00219 0.00197 -0.00572
O16 -0.00110 -0.00145 0.00171
O17 -0.00023 0.00001 -0.00121
O18 -0.00064 0.00173 -0.00111
O19 -0.00240 -0.00160 -0.00143
O20 0.00109 0.00163 0.00416
O21 0.00060 -0.00062 -0.00204
O22 -0.00034 -0.00039 -0.00015
O23 -0.00115 -0.00095 -0.00192
O24 -0.00065 0.00070 -0.00162
O25 -0.00059 0.00147 0.00225
O26 0.13425 -0.08974 -0.00029
O27 -0.00117 0.00157 -0.00012
O28 -0.00013 0.00144 -0.00038
O29 -0.00507 -0.10467 -0.10352
O30 -0.00413 0.00097 -0.00178
O31 0.00073 -0.00082 -0.00455
O32 0.00129 0.00109 0.00515
O33 -0.00089 0.00155 0.00116
O34 -0.00127 -0.00713 -0.00047
O35 -0.00288 0.00539 -0.00019
O36 0.00423 0.00758 -0.00327
Se1 -0.00391 -0.01636 0.00755
Se2 0.00157 -0.00849 0.00129
Se3 0.00072 -0.00061 -0.00476
Se4 0.00724 0.01190 -0.00142
Se5 0.00091 0.00029 0.00303
Se6 0.00096 -0.00453 0.00311
Se7 0.00123 -0.00024 0.00214
Se8 -0.00473 0.00294 -0.01105
Se9 0.00185 -0.01033 0.00886
Se10 0.00376 -0.00151 -0.00101
Se11 -0.09639 0.54549 -0.01017
Se12 0.00171 -0.00071 -0.00320
Sr1 -0.00155 -0.00330 -0.00244
Sr2 0.01217 -0.00173 0.01672
Sr3 0.00486 -0.02271 -0.01893
Sr4 -0.00614 0.01390 -0.00336
Ba1 -0.00020 -0.00055 0.00037
Ba2 0.00095 -0.00188 0.00109
Ba3 -0.00928 -0.00645 -0.00579
Ba4 -0.00027 0.00479 0.00318
Ba5 0.00846 -0.02247 -0.00348
Ba6 0.00102 0.00947 0.00900
Pb1 -0.00039 -0.00381 -0.00152
Pb2 0.00053 -0.00005 0.00041

Se11 moved by -0.00066 -0.00457 0.01427; energy -160025.058785
O1 0.00306 -0.00169 0.00431
O2 0.00032 -0.00007 -0.00100
O3 -0.00314 0.00541 0.00177
O4 -0.03464 -0.22560 0.15001
O5 0.00026 -0.00092 0.00071
O6 -0.00171 0.00159 0.00047
O7 0.00101 0.00417 0.00260
O8 -0.00432 0.00039 0.00782
O9 -0.00061 0.00225 -0.00129
O10 -0.00101 -0.00234 0.00160
O11 0.00296 0.00388 -0.00144
O12 0.00099 0.00542 -0.00284
O13 0.00131 -0.00635 -0.00009
O14 0.00602 -0.00422 -0.00413
O15 0.00231 0.00740 -0.00975
O16 -0.00038 -0.00021 -0.00100
O17 0.00045 -0.00246 -0.00575
O18 -0.00143 0.00094 -0.00441
O19 -0.00095 -0.00086 -0.00514
O20 -0.00027 -0.00240 -0.00575
O21 -0.00190 0.00097 -0.01015
O22 -0.00085 -0.00083 -0.00283
O23 0.00080 0.00186 -0.00536
O24 0.00073 0.00284 -0.00499
O25 0.00086 -0.00111 -0.00030
O26 0.00010 -0.02002 0.05466
O27 -0.00099 0.00007 0.00030
O28 0.00096 -0.00189 0.00006
O29 0.01582 0.08400 0.30598
O30 -0.00172 0.00175 0.00155
O31 0.00033 0.00195 -0.00255
O32 -0.00237 -0.00413 -0.00017
O33 0.00025 0.00112 0.00410
O34 0.00113 -0.00471 0.00595
O35 -0.00143 0.00045 0.00096
O36 0.00208 0.00412 0.00427
Se1 -0.00513 -0.01734 0.00628
Se2 0.00150 -0.00457 0.00053
Se3 -0.00155 0.00104 0.00091
Se4 -0.00110 0.00512 -0.01657
Se5 -0.00080 -0.00200 0.00683
Se6 0.00093 -0.00632 0.01123
Se7 -0.00480 0.00400 0.00462
Se8 -0.00107 0.01105 0.00846
Se9 0.00030 -0.00684 0.00456
Se10 0.00176 -0.00157 -0.00373
Se11 0.01611 0.17092 -0.54631
Se12 0.00050 0.00216 0.00195
Sr1 -0.00127 -0.00062 -0.00472
Sr2 0.01426 -0.00825 0.02045
Sr3 -0.00016 0.01255 -0.01586
Sr4 -0.01831 0.00219 0.00560
Ba1 0.00159 0.00020 0.00420
Ba2 0.00075 -0.00084 0.00361
Ba3 0.00133 0.00239 -0.00457
Ba4 -0.01473 -0.01122 0.02140
Ba5 0.00165 -0.00276 -0.00608
Ba6 0.02513 0.00056 0.01052
Pb1 -0.00037 0.00079 0.00481
Pb2 -0.00058 -0.00140 0.00370

Se11 moved by 0.00066 0.00457 -0.01427; energy -160025.058831
O1 -0.00024 0.00022 -0.00412
O2 -0.00010 -0.00016 0.00014
O3 0.00344 -0.00584 -0.00150
O4 0.03632 0.24288 -0.15786
O5 -0.00025 0.00057 -0.00094
O6 0.00180 -0.00166 0.00005
O7 -0.00059 -0.00496 -0.00264
O8 0.00424 -0.00009 -0.00798
O9 0.00012 -0.00157 0.00138
O10 0.00097 0.00485 -0.00098
O11 -0.00223 -0.00400 0.00094
O12 -0.00160 -0.00511 0.00142
O13 -0.00046 0.00557 0.00003
O14 -0.00465 0.00441 0.00424
O15 -0.00380 -0.00413 0.00941
O16 -0.00097 -0.00067 0.00210
O17 -0.00042 0.00074 0.00226
O18 -0.00051 -0.00038 0.00496
O19 0.00050 -0.00053 0.00375
O20 0.00055 0.00274 0.00730
O21 0.00139 -0.00010 0.01178
O22 -0.00022 0.00069 0.00269
O23 -0.00038 -0.00058 0.00473
O24 -0.00041 -0.00230 0.00380
O25 -0.00170 0.00103 0.00179
O26 -0.00122 0.02114 -0.05376
O27 -0.00122 -0.00123 0.00091
O28 -0.00023 0.00102 -0.00115
O29 -0.01632 -0.07412 -0.28344
O30 0.00027 -0.00291 0.00026
O31 0.00158 -0.00236 0.00164
O32 0.00185 0.00514 0.00255
O33 -0.00046 -0.00079 -0.00029
O34 -0.00172 0.00309 -0.00520
O35 0.00282 0.00002 0.00095
O36 -0.00248 -0.00430 -0.00311
Se1 0.00416 0.01637 -0.00385
Se2 -0.00133 0.00362 -0.00235
Se3 0.00114 0.00104 -0.00132
Se4 -0.00180 -0.00229 0.01466
Se5 0.00083 0.00253 -0.00402
Se6 0.00240 0.00226 -0.01264
Se7 0.00320 -0.00283 0.00125
Se8 0.00048 -0.01348 -0.00975
Se9 -0.00180 0.00773 -0.00394
Se10 0.00133 0.00213 -0.00098
Se11 -0.01574 -0.19963 0.53000
Se12 0.00165 -0.00225 -0.00390
Sr1 0.00147 0.00045 0.00377
Sr2 -0.01431 0.00867 -0.01999
Sr3 -0.00037 -0.01173 0.01490
Sr4 0.01843 -0.00159 -0.00553
Ba1 -0.00036 -0.00081 -0.00319
Ba2 0.00171 0.00063 -0.00322
Ba3 -0.00008 -0.00209 0.00417
Ba4 0.01347 0.01037 -0.02091
Ba5 -0.00272 0.00351 0.00426
Ba6 -0.02389 0.00064 -0.01114
Pb1 -0.00113 -0.00076 -0.00677
Pb2 -0.00044 0.00121 -0.00563

Se12 moved by 0.01500 0.00000 0.00000; energy -160025.059284
O1 -0.00007 0.00013 0.00134
O2 0.00398 -0.00259 -0.00634
O3 -0.00089 -0.00068 0.00047
O4 0.00098 -0.00082 0.00014
O5 0.00186 0.00036 0.00081
O6 -0.00171 0.00029 0.00080
O7 0.00233 -0.00138 0.00189
O8 -0.00040 0.00055 0.00121
O9 -0.00299 -0.00113 0.00375
O10 -0.00062 0.00110 0.00191
O11 0.00131 -0.00020 0.00049
O12 0.00086 -0.00086 0.00041
O13 -0.00240 0.00043 0.00066
O14 -0.01026 -0.00016 -0.00130
O15 -0.00025 0.00385 0.00121
O16 0.00384 -0.00299 0.00180
O17 -0.00491 -0.00006 -0.00317
O18 0.00016 -0.00055 -0.00035
O19 -0.00014 -0.00032 -0.00084
O20 -0.00381 0.00174 0.00648
O21 -0.00057 0.00859 0.00188
O22 0.07235 0.06832 -0.02178
O23 0.00024 0.00020 -0.00057
O24 0.00044 0.00234 -0.00184
O25 0.33516 -0.05809 0.02547
O26 0.00091 0.00067 0.00116
O27 0.00164 -0.00918 0.00344
O28 -0.00481 -0.00003 -0.00055
O29 0.00196 0.00060 0.00018
O30 0.00424 -0.00010 -0.00055
O31 -0.00305 -0.00043 -0.00104
O32 0.05925 0.00756 0.00473
O33 0.00010 -0.00053 0.00428
O34 -0.00106 -0.00065 0.00079
O35 -0.00473 0.00288 -0.00263
O36 -0.00112 0.00202 -0.00047
Se1 -0.00108 0.00036 -0.00063
Se2 0.00102 -0.00141 -0.00311
Se3 -0.01205 0.00449 0.00078
Se4 0.00036 0.00059 -0.00257
Se5 -0.00097 -0.00121 0.00214
Se6 0.00034 -0.00645 -0.00258
Se7 0.01516 -0.00444 0.00400
Se8 0.00126 -0.00264 -0.00558
Se9 0.00357 -0.00102 0.00095
Se10 -0.00167 0.00485 -0.00579
Se11 -0.00115 -0.00044 -0.00143
Se12 -0.50174 0.00071 -0.01318
Sr1 0.00464 0.00412 -0.01119
Sr2 0.00050 0.00047 -0.00002
Sr3 0.00820 0.00630 0.02053
Sr4 -0.00059 -0.00026 -0.00136
Ba1 0.01504 0.01169 0.00663
Ba2 0.00320 -0.00539 0.00676
Ba3 0.00204 0.00019 -0.00014
Ba4 0.00123 -0.00162 0.00087
Ba5 -0.00219 -0.00016 -0.00088
Ba6 -0.00091 -0.00925 -0.00160
Pb1 0.01300 0.01363 -0.01404
Pb2 0.00498 -0.03397 -0.00244

Se12 moved by -0.01500 0.00000 0.00000; energy -160025.059099
O1 0.00291 -0.00163 -0.00114
O2 -0.00371 0.00237 0.00545
O3 0.00122 0.00025 -0.00018
O4 -0.00043 -0.00053 -0.00093
O5 -0.00185 -0.00066 -0.00091
O6 0.00184 -0.00038 -0.00027
O7 -0.00197 0.00062 -0.00194
O8 0.00027 -0.00022 -0.00134
O9 0.00254 0.00185 -0.00370
O10 0.00058 0.00136 -0.00127
O11 -0.00061 0.00011 -0.00099
O12 -0.00152 0.00115 -0.00182
O13 0.00336 -0.00123 -0.00050
O14 0.01175 0.00048 0.00141
O15 -0.00124 -0.00061 -0.00160
O16 -0.00520 0.00218 -0.00065
O17 0.00503 -0.00168 -0.00035
O18 -0.00218 0.00117 0.00092
O19 -0.00031 -0.00109 -0.00054
O20 0.00410 -0.00144 -0.00500
O21 0.00006 -0.00782 -0.00022
O22 -0.07300 -0.06784 0.02129
O23 0.00018 0.00105 -0.00006
O24 -0.00008 -0.00179 0.00065
O25 -0.36624 0.07013 -0.02450
O26 -0.00024 -0.00048 -0.00058
O27 -0.00383 0.00793 -0.00216
O28 0.00560 -0.00085 -0.00052
O29 -0.00179 -0.00048 0.00039
O30 -0.00570 -0.00112 0.00233
O31 0.00500 -0.00002 0.00013
O32 -0.06039 -0.00587 -0.00093
O33 -0.00033 0.00087 -0.00047
O34 0.00049 -0.00095 -0.00007
O35 0.00619 -0.00248 0.00456
O36 0.00074 -0.00210 0.00155
Se1 0.00018 -0.00130 0.00304
Se2 -0.00088 0.00050 0.00130
Se3 0.01160 -0.00254 -0.00148
Se4 -0.00336 0.00219 0.00056
Se5 0.00099 0.00175 0.00068
Se6 0.00313 0.00247 0.00115
Se7 -0.01670 0.00557 0.00189
Se8 -0.00186 0.00035 0.00435
Se9 -0.00511 0.00211 -0.00040
Se10 0.00481 -0.00426 0.00106
Se11 0.00023 0.00103 0.00032
Se12 0.53440 -0.01456 0.01079
Sr1 -0.00460 -0.00435 0.01026
Sr2 -0.00039 -0.00021 0.00062
Sr3 -0.00879 -0.00564 -0.02204
Sr4 0.00057 0.00094 0.00133
Ba1 -0.01370 -0.01207 -0.00548
Ba2 -0.00088 0.00516 -0.00643
Ba3 -0.00082 0.00008 -0.00028
Ba4 -0.00231 0.00079 -0.00056
Ba5 0.00117 0.00074 -0.00095
Ba6 0.00177 0.01066 0.00112
Pb1 -0.01459 -0.01388 0.01248
Pb2 -0.00605 0.03424 0.00060

Se12 moved by -0.00213 0.01485 -0.00001; energy -160025.059070
O1 0.00341 -0.00087 -0.00152
O2 -0.00232 0.00503 -0.00141
O3 0.00072 -0.00040 0.00121
O4 0.00001 -0.00031 -0.00071
O5 -0.00066 -0.00112 -0.00282
O6 0.00139 0.00152 0.00249
O7 -0.00100 0.00135 0.00167
O8 0.00010 -0.00088 -0.00105
O9 0.00254 0.00102 0.00117
O10 0.00019 0.00324 -0.00025
O11 -0.00094 -0.00065 0.00115
O12 -0.00279 0.00061 0.00250
O13 0.00150 -0.00200 -0.00157
O14 0.00493 0.00428 0.00046
O15 -0.00183 -0.00338 0.00035
O16 -0.00098 0.00021 -0.00515
O17 -0.00184 0.00401 -0.00469
O18 -0.00316 -0.00064 0.00164
O19 0.00005 -0.00368 -0.00104
O20 0.00210 0.00054 -0.00563
O21 -0.00114 -0.00780 0.00027
O22 0.05418 0.30169 -0.09613
O23 0.00214 -0.00275 -0.00063
O24 0.00258 -0.00695 0.00065
O25 -0.13521 0.08854 -0.00667
O26 0.00023 -0.00127 -0.00178
O27 -0.00488 -0.00753 0.00367
O28 0.00093 0.00586 0.00001
O29 -0.00181 -0.00099 -0.00392
O30 0.00342 -0.00662 0.00245
O31 0.00323 -0.00146 0.00120
O32 0.00332 0.09522 0.10166
O33 -0.00004 0.00076 0.00726
O34 0.00086 -0.00296 -0.00008
O35 0.00427 -0.00146 0.00424
O36 -0.00021 -0.00284 0.00189
Se1 0.00086 0.00090 -0.00153
Se2 -0.00073 -0.00063 -0.00302
Se3 0.00333 -0.00497 0.01014
Se4 -0.00361 0.00243 0.00005
Se5 -0.00069 0.00830 0.00028
Se6 0.00489 0.01037 -0.00388
Se7 -0.00734 -0.00870 0.00413
Se8 -0.00104 -0.00029 0.00459
Se9 -0.00276 0.00260 -0.00215
Se10 -0.00230 0.01303 -0.01242
Se11 -0.00087 0.00098 0.00200
Se12 0.08820 -0.52340 0.00134
Sr1 -0.00046 -0.00648 -0.00341
Sr2 0.00027 0.00175 0.00000
Sr3 0.00071 -0.01025 -0.00798
Sr4 -0.00038 0.00310 0.00118
Ba1 0.00967 0.00431 0.00661
Ba2 -0.01039 0.00180 -0.01517
Ba3 0.00156 0.00077 -0.00052
Ba4 0.00100 0.00407 0.00162
Ba5 -0.00133 0.00021 -0.00329
Ba6 -0.00648 0.02677 0.01712
Pb1 0.01029 -0.01509 0.00069
Pb2 -0.01565 0.03114 0.00279

Se12 moved by 0.00213 -0.01485 0.00001; energy -160025.058973
O1 -0.00060 -0.00068 0.00171
O2 0.00251 -0.00522 0.00056
O3 -0.00041 -0.00001 -0.00095
O4 0.00056 -0.00109 -0.00008
O5 0.00065 0.00082 0.00267
O6 -0.00131 -0.00158 -0.00198
O7 0.00140 -0.00209 -0.00175
O8 -0.00025 0.00119 0.00091
O9 -0.00307 -0.00035 -0.00102
O10 -0.00023 -0.00075 0.00092
O11 0.00166 0.00054 -0.00166
O12 0.00219 -0.00032 -0.00389
O13 -0.00058 0.00122 0.00174
O14 -0.00353 -0.00412 -0.00035
O15 0.00038 0.00668 -0.00076
O16 -0.00034 -0.00104 0.00623
O17 0.00201 -0.00576 0.00125
O18 0.00125 0.00117 -0.00109
O19 -0.00051 0.00227 -0.00036
O20 -0.00181 -0.00015 0.00719
O21 0.00068 0.00870 0.00134
O22 -0.06051 -0.32589 0.10981
O23 -0.00175 0.00401 -0.00001
O24 -0.00230 0.00752 -0.00186
O25 0.12724 -0.08764 0.00844
O26 0.00049 0.00146 0.00241
O27 0.00267 0.00639 -0.00248
O28 -0.00017 -0.00670 -0.00113
O29 0.00207 0.00108 0.00454
O30 -0.00481 0.00545 -0.00065
O31 -0.00130 0.00104 -0.00209
O32 -0.00428 -0.09380 -0.10119
O33 -0.00019 -0.00039 -0.00334
O34 -0.00148 0.00130 0.00082
O35 -0.00288 0.00199 -0.00236
O36 -0.00018 0.00282 -0.00082
Se1 -0.00177 -0.00180 0.00397
Se2 0.00090 -0.00035 0.00117
Se3 -0.00375 0.00689 -0.01056
Se4 0.00064 0.00041 -0.00204
Se5 0.00072 -0.00780 0.00259
Se6 -0.00159 -0.01446 0.00257
Se7 0.00556 0.00996 0.00179
Se8 0.00046 -0.00205 -0.00588
Se9 0.00131 -0.00161 0.00272
Se10 0.00537 -0.01220 0.00746
Se11 -0.00009 -0.00036 -0.00314
Se12 -0.07344 0.54589 -0.01539
Sr1 0.00061 0.00617 0.00256
Sr2 -0.00016 -0.00146 0.00063
Sr3 -0.00108 0.01104 0.00725
Sr4 0.00036 -0.00241 -0.00120
Ba1 -0.00827 -0.00498 -0.00551
Ba2 0.01294 -0.00198 0.01563
Ba3 -0.00029 -0.00050 0.00009
Ba4 -0.00210 -0.00483 -0.00131
Ba5 0.00025 0.00033 0.00144
Ba6 0.00763 -0.02600 -0.01807
Pb1 -0.01173 0.01528 -0.00284
Pb2 0.01429 -0.03121 -0.00465

Se12 moved by -0.00066 -0.00457 0.01427; energy -160025.058890
O1 0.00710 -0.00532 -0.00298
O2 0.00056 -0.00456 0.00012
O3 -0.00014 0.00258 -0.00410
O4 -0.00019 -0.00122 -0.00280
O5 -0.00112 -0.00339 -0.00525
O6 0.00078 0.00052 -0.00459
O7 -0.00197 0.00029 -0.01216
O8 0.00064 -0.00147 -0.00366
O9 -0.00070 0.00103 -0.00644
O10 0.00046 0.00001 -0.00132
O11 0.00108 0.00059 -0.00519
O12 0.00224 0.00534 -0.00827
O13 0.00091 -0.00043 -0.00032
O14 0.00212 -0.00106 0.00447
O15 0.00069 0.00564 -0.00213
O16 -0.00140 -0.00337 0.00328
O17 -0.00091 -0.00049 0.00675
O18 0.00094 0.00312 -0.00101
O19 -0.00080 0.00143 -0.00094
O20 -0.00023 -0.00110 0.00330
O21 0.00017 0.00476 0.00341
O22 -0.04703 -0.22073 0.13680
O23 -0.00105 0.00176 0.00018
O24 -0.00183 0.00402 0.00137
O25 0.01937 -0.02168 0.05201
O26 0.00152 -0.00083 -0.00057
O27 0.00129 0.00445 0.00545
O28 0.00408 -0.00482 0.00511
O29 -0.00203 -0.00462 -0.00084
O30 -0.00366 0.00008 0.00071
O31 0.00111 0.00054 0.00126
O32 0.00994 0.06772 0.29633
O33 -0.00018 0.00196 -0.00103
O34 0.00016 -0.00204 0.00081
O35 -0.00003 0.00192 0.00255
O36 -0.00007 0.00070 0.00008
Se1 -0.00184 -0.00406 0.01265
Se2 -0.00010 -0.00172 0.00575
Se3 0.00069 0.01237 0.00677
Se4 -0.00556 0.00491 0.00045
Se5 0.00107 -0.00289 0.00129
Se6 -0.00140 -0.01445 0.00312
Se7 -0.00165 0.00491 -0.01225
Se8 -0.00181 -0.00044 -0.00081
Se9 -0.00091 -0.00123 -0.00032
Se10 0.00323 -0.00890 0.00407
Se11 -0.00082 0.00221 0.00229
Se12 0.00984 0.18339 -0.52504
Sr1 -0.01469 -0.00962 0.02144
Sr2 -0.00022 -0.00091 0.00336
Sr3 0.02454 0.00178 0.01073
Sr4 0.00012 0.00163 0.00407
Ba1 0.00159 0.00269 -0.00408
Ba2 0.01398 -0.00829 0.01889
Ba3 0.00126 0.00061 0.00372
Ba4 -0.00220 -0.00165 -0.00404
Ba5 0.00022 -0.00113 0.00324
Ba6 0.00103 0.01154 -0.01494
Pb1 -0.02107 0.00195 0.00640
Pb2 0.00291 -0.00401 -0.00712

Se12 moved by 0.00066 0.00457 -0.01427; energy -160025.058874
O1 -0.00435 0.00386 0.00319
O2 -0.00029 0.00435 -0.00078
O3 0.00046 -0.00301 0.00439
O4 0.00077 -0.00012 0.00202
O5 0.00109 0.00305 0.00510
O6 -0.00071 -0.00062 0.00512
O7 0.00242 -0.00108 0.01229
O8 -0.00079 0.00180 0.00353
O9 0.00018 -0.00035 0.00657
O10 -0.00051 0.00244 0.00200
O11 -0.00038 -0.00067 0.00473
O12 -0.00284 -0.00506 0.00689
O13 0.00001 -0.00035 0.00049
O14 -0.00081 0.00126 -0.00436
O15 -0.00216 -0.00236 0.00178
O16 0.00006 0.00243 -0.00211
O17 0.00090 -0.00122 -0.01022
O18 -0.00292 -0.00253 0.00159
O19 0.00034 -0.00282 -0.00042
O20 0.00049 0.00145 -0.00167
O21 -0.00067 -0.00385 -0.00171
O22 0.04374 0.20375 -0.13109
O23 0.00146 -0.00052 -0.00080
O24 0.00215 -0.00347 -0.00255
O25 -0.01869 0.02077 -0.05059
O26 -0.00083 0.00103 0.00116
O27 -0.00348 -0.00553 -0.00438
O28 -0.00337 0.00399 -0.00626
O29 0.00228 0.00477 0.00141
O30 0.00224 -0.00125 0.00105
O31 0.00076 -0.00099 -0.00220
O32 -0.00901 -0.07609 -0.31751
O33 -0.00005 -0.00168 0.00483
O34 -0.00076 0.00046 -0.00011
O35 0.00143 -0.00145 -0.00071
O36 -0.00031 -0.00073 0.00097
Se1 0.00094 0.00310 -0.01035
Se2 0.00027 0.00078 -0.00761
Se3 -0.00106 -0.01020 -0.00727
Se4 0.00263 -0.00215 -0.00243
Se5 -0.00104 0.00342 0.00151
Se6 0.00481 0.01038 -0.00460
Se7 0.00003 -0.00382 0.01809
Se8 0.00123 -0.00187 -0.00053
Se9 -0.00055 0.00226 0.00094
Se10 -0.00010 0.00972 -0.00886
Se11 -0.00013 -0.00166 -0.00341
Se12 -0.00840 -0.15643 0.54098
Sr1 0.01514 0.00953 -0.02266
Sr2 0.00032 0.00116 -0.00278
Sr3 -0.02543 -0.00106 -0.01162
Sr4 -0.00014 -0.00096 -0.00413
Ba1 -0.00033 -0.00331 0.00511
Ba2 -0.01141 0.00794 -0.01842
Ba3 0.00000 -0.00033 -0.00413
Ba4 0.00113 0.00085 0.00437
Ba5 -0.00129 0.00172 -0.00504
Ba6 -0.00007 -0.01038 0.01448
Pb1 0.01950 -0.00187 -0.00849
Pb2 -0.00391 0.00353 0.00523

Sr1 moved by 0.01500 0.00000 0.00000; energy -160025.062546
O1 0.00561 0.00030 0.00044
O2 0.00168 -0.00001 0.00016
O3 -0.01221 -0.00154 0.00676
O4 -0.00238 -0.00319 -0.00051
O5 0.00068 0.00033 -0.00021
O6 0.00111 0.00005 0.00014
O7 0.00620 -0.00413 -0.00891
O8 0.00026 0.00146 0.00135
O9 -0.00259 0.00128 0.00745
O10 -0.00134 0.00022 0.00055
O11 0.00597 -0.00071 -0.00180
O12 -0.00090 0.00594 -0.00737
O13 -0.00003 -0.00034 0.00012
O14 -0.00414 0.00240 -0.00150
O15 -0.00118 0.00078 -0.00091
O16 -0.00039 0.00017 0.00049
O17 -0.00065 -0.00029 -0.00788
O18 -0.00258 0.00043 -0.00051
O19 0.00082 -0.00055 -0.00062
O20 -0.00056 0.00006 0.00108
O21 -0.00098 -0.00001 0.00007
O22 -0.00150 -0.00350 0.00401
O23 0.00069 0.00054 -0.00019
O24 0.00096 0.00135 -0.00081
O25 -0.00519 0.00168 0.00277
O26 0.00020 0.00025 0.00026
O27 0.00444 0.00255 0.00216
O28 0.00825 0.00427 -0.00122
O29 -0.00125 -0.00080 0.00070
O30 -0.00191 0.00033 0.00118
O31 -0.00181 -0.00270 -0.00437
O32 0.01086 0.00638 0.00185
O33 0.00608 0.00017 0.00241
O34 0.00067 0.00218 -0.00050
O35 -0.00636 0.00033 0.00028
O36 -0.00326 -0.00436 0.00123
Se1 0.01000 0.00106 0.02833
Se2 0.01610 0.00643 -0.01527
Se3 -0.00125 0.00003 -0.00027
Se4 0.00176 -0.00898 -0.00148
Se5 -0.00039 -0.00020 0.00140
Se6 0.00280 -0.00128 0.00084
Se7 0.00200 -0.01180 0.01465
Se8 0.00007 -0.00081 -0.00097
Se9 0.01062 0.00944 0.00440
Se10 -0.00013 -0.00550 -0.00343
Se11 0.00067 0.00212 -0.00134
Se12 0.00570 0.00005 -0.01640
Sr1 -0.07051 -0.00291 -0.00559
Sr2 0.00275 -0.00113 -0.00135
Sr3 0.01586 0.00207 -0.00175
Sr4 -0.00286 0.00282 -0.00039
Ba1 -0.00211 0.00110 0.00232
Ba2 -0.00484 -0.00119 -0.00095
Ba3 -0.00137 0.00221 -0.00080
Ba4 0.00007 -0.00050 0.00091
Ba5 0.00541 -0.00587 -0.00023
Ba6 -0.00206 0.00270 0.00007
Pb1 0.00547 0.00037 -0.00006
Pb2 0.00296 -0.00151 -0.00077

Sr1 moved by -0.01500 0.00000 0.00000; energy -160025.062536
O1 -0.00279 -0.00179 -0.00023
O2 -0.00149 -0.00022 -0.00103
O3 0.01249 0.00106 -0.00637
O4 0.00296 0.00188 -0.00027
O5 -0.00072 -0.00067 0.00005
O6 -0.00074 0.00004 0.00012
O7 -0.00731 0.00354 0.00856
O8 -0.00037 -0.00115 -0.00151
O9 0.00211 -0.00060 -0.00731
O10 0.00130 0.00224 0.00012
O11 -0.00543 0.00060 0.00120
O12 0.00025 -0.00569 0.00603
O13 0.00098 -0.00045 0.00005
O14 0.00552 -0.00220 0.00161
O15 -0.00028 0.00254 0.00052
O16 -0.00097 -0.00108 0.00062
O17 0.00068 -0.00144 0.00439
O18 0.00063 0.00017 0.00109
O19 -0.00128 -0.00084 -0.00075
O20 0.00085 0.00026 0.00048
O21 0.00050 0.00088 0.00163
O22 0.00043 0.00337 -0.00413
O23 -0.00028 0.00072 -0.00042
O24 -0.00064 -0.00080 -0.00038
O25 0.00433 -0.00175 -0.00130
O26 0.00046 -0.00005 0.00033
O27 -0.00670 -0.00362 -0.00087
O28 -0.00707 -0.00528 0.00065
O29 0.00148 0.00093 -0.00014
O30 0.00038 -0.00147 0.00059
O31 0.00371 0.00224 0.00340
O32 -0.01180 -0.00572 0.00101
O33 -0.00632 0.00018 0.00141
O34 -0.00123 -0.00380 0.00123
O35 0.00780 0.00010 0.00160
O36 0.00288 0.00429 -0.00016
Se1 -0.01093 -0.00208 -0.02639
Se2 -0.01586 -0.00715 0.01320
Se3 0.00087 0.00205 -0.00018
Se4 -0.00489 0.01176 -0.00049
Se5 0.00044 0.00072 0.00141
Se6 0.00055 -0.00285 -0.00227
Se7 -0.00358 0.01298 -0.00875
Se8 -0.00067 -0.00151 -0.00033
Se9 -0.01201 -0.00826 -0.00375
Se10 0.00332 0.00593 -0.00132
Se11 -0.00161 -0.00157 0.00024
Se12 -0.00353 -0.00018 0.01447
Sr1 0.07216 0.00284 0.00457
Sr2 -0.00266 0.00137 0.00193
Sr3 -0.01648 -0.00137 0.00092
Sr4 0.00286 -0.00211 0.00039
Ba1 0.00333 -0.00169 -0.00133
Ba2 0.00730 0.00096 0.00136
Ba3 0.00259 -0.00195 0.00041
Ba4 -0.00118 -0.00030 -0.00061
Ba5 -0.00646 0.00652 -0.00158
Ba6 0.00308 -0.00153 -0.00065
Pb1 -0.00698 -0.00035 -0.00194
Pb2 -0.00396 0.00136 -0.00114

Sr1 moved by -0.00213 0.01485 -0.00001; energy -160025.062444
O1 0.00988 0.01034 0.00223
O2 0.00047 0.00021 0.00067
O3 0.00491 0.00897 -0.00432
O4 -0.00029 -0.00142 -0.00120
O5 0.00025 -0.00208 0.00106
O6 -0.00641 0.00693 -0.00025
O7 -0.00103 0.00840 0.00381
O8 0.00332 -0.00504 -0.00730
O9 -0.00177 0.00266 0.00236
O10 -0.00009 0.00046 0.00149
O11 -0.00533 0.00843 0.00065
O12 0.00047 0.00308 0.00136
O13 0.00076 -0.00183 -0.00028
O14 0.00289 -0.00020 0.00171
O15 -0.00110 0.00161 -0.00108
O16 -0.00075 -0.00034 -0.00043
O17 0.00102 0.00046 0.00240
O18 -0.00093 0.00028 0.00047
O19 -0.00024 -0.00115 -0.00336
O20 0.00042 0.00085 -0.00037
O21 -0.00049 -0.00096 0.00057
O22 -0.00088 -0.00112 0.00293
O23 0.00079 -0.00069 -0.00173
O24 0.00021 -0.00179 0.00004
O25 -0.00445 0.00403 0.00226
O26 0.00013 -0.00298 0.00006
O27 -0.00050 -0.00063 -0.00750
O28 -0.00029 0.00478 0.00066
O29 0.00018 -0.00147 0.00015
O30 0.00854 -0.00702 -0.00178
O31 -0.00060 -0.00176 -0.00330
O32 0.00296 0.01097 0.00275
O33 -0.00297 0.00249 -0.00610
O34 0.00091 -0.01304 0.00431
O35 -0.00242 0.00156 -0.00038
O36 -0.00150 -0.00330 0.00073
Se1 0.00475 -0.01044 -0.00397
Se2 0.00833 -0.01271 -0.00003
Se3 -0.00065 0.00048 -0.00127
Se4 -0.02223 0.02285 0.00112
Se5 -0.00064 0.00299 0.00364
Se6 0.00180 -0.00187 -0.00029
Se7 -0.00601 0.00424 -0.00713
Se8 -0.00027 0.00058 -0.00025
Se9 0.00677 0.00368 0.00435
Se10 -0.00675 0.02469 0.01654
Se11 -0.00123 0.00316 -0.00003
Se12 0.00463 -0.00580 -0.01045
Sr1 0.00739 -0.08393 0.00894
Sr2 -0.00119 -0.00074 0.00299
Sr3 -0.00093 -0.00435 0.00035
Sr4 0.00292 0.00518 0.00771
Ba1 0.00246 -0.00332 0.00360
Ba2 0.00093 -0.00165 -0.00281
Ba3 0.00316 0.00965 -0.00435
Ba4 -0.00059 0.00411 -0.00070
Ba5 -0.00762 0.00509 -0.00556
Ba6 0.00301 0.01085 -0.00513
Pb1 -0.00135 0.00019 -0.00414
Pb2 -0.00276 -0.00261 0.00358

Sr1 moved by 0.00213 -0.01485 0.00001; energy -160025.062444
O1 -0.00684 -0.01394 -0.00228
O2 -0.00028 -0.00042 -0.00151
O3 -0.00455 -0.00946 0.00457
O4 0.00087 0.00002 0.00043
O5 -0.00027 0.00176 -0.00118
O6 0.00663 -0.00688 0.00064
O7 0.00136 -0.00916 -0.00391
O8 -0.00348 0.00540 0.00724
O9 0.00127 -0.00197 -0.00228
O10 0.00005 0.00202 -0.00082
O11 0.00594 -0.00860 -0.00130
O12 -0.00108 -0.00272 -0.00279
O13 0.00017 0.00104 0.00046
O14 -0.00151 0.00036 -0.00160
O15 -0.00035 0.00169 0.00068
O16 -0.00060 -0.00056 0.00156
O17 -0.00101 -0.00220 -0.00588
O18 -0.00101 0.00029 0.00009
O19 -0.00022 -0.00028 0.00198
O20 -0.00014 -0.00051 0.00193
O21 0.00001 0.00183 0.00108
O22 -0.00019 0.00097 -0.00305
O23 -0.00039 0.00195 0.00110
O24 0.00010 0.00232 -0.00124
O25 0.00359 -0.00408 -0.00076
O26 0.00059 0.00318 0.00055
O27 -0.00176 -0.00027 0.00879
O28 0.00110 -0.00571 -0.00164
O29 0.00004 0.00158 0.00041
O30 -0.00994 0.00584 0.00352
O31 0.00251 0.00133 0.00239
O32 -0.00368 -0.01007 -0.00011
O33 0.00246 -0.00071 0.00974
O34 -0.00149 0.01146 -0.00359
O35 0.00381 -0.00107 0.00227
O36 0.00113 0.00331 0.00031
Se1 -0.00552 0.00947 0.00653
Se2 -0.00825 0.01174 -0.00172
Se3 0.00026 0.00156 0.00079
Se4 0.01947 -0.02039 -0.00317
Se5 0.00068 -0.00246 -0.00082
Se6 0.00154 -0.00223 -0.00110
Se7 0.00447 -0.00293 0.01300
Se8 -0.00032 -0.00291 -0.00105
Se9 -0.00824 -0.00267 -0.00373
Se10 0.00976 -0.02375 -0.02086
Se11 0.00027 -0.00257 -0.00110
Se12 -0.00244 0.00568 0.00839
Sr1 -0.00720 0.08422 -0.01003
Sr2 0.00132 0.00105 -0.00240
Sr3 0.00044 0.00519 -0.00127
Sr4 -0.00299 -0.00451 -0.00784
Ba1 -0.00121 0.00269 -0.00260
Ba2 0.00153 0.00141 0.00324
Ba3 -0.00185 -0.00936 0.00388
Ba4 -0.00049 -0.00490 0.00105
Ba5 0.00646 -0.00454 0.00370
Ba6 -0.00208 -0.00974 0.00466
Pb1 -0.00015 -0.00018 0.00217
Pb2 0.00170 0.00242 -0.00548

Sr1 moved by -0.00066 -0.00457 0.01427; energy -160025.062439
O1 -0.00081 -0.00353 0.00624
O2 -0.00035 0.00143 -0.00334
O3 0.00446 -0.00555 0.00391
O4 -0.00033 -0.00396 0.00174
O5 -0.00021 -0.00008 -0.00181
O6 0.00697 -0.00270 0.00628
O7 -0.00131 -0.00232 0.00655
O8 -0.00102 0.00134 0.00388
O9 0.00214 -0.00125 -0.00844
O10 0.00065 0.00367 -0.00163
O11 -0.00715 -0.00043 0.00367
O12 -0.00329 0.00552 -0.00632
O13 0.00020 -0.00056 -0.00109
O14 -0.00535 0.00325 -0.00274
O15 -0.00077 0.00144 -0.00216
O16 -0.00012 0.00045 -0.00154
O17 -0.00161 -0.00038 -0.01035
O18 -0.00091 0.00051 -0.00173
O19 0.00014 -0.00260 -0.00437
O20 -0.00009 -0.00022 -0.00208
O21 -0.00016 -0.00050 -0.00180
O22 0.00123 0.00632 -0.00693
O23 0.00068 -0.00030 -0.00133
O24 0.00044 0.00225 -0.00309
O25 0.00677 -0.00303 -0.00240
O26 0.00067 0.00066 0.00168
O27 -0.00164 -0.01400 0.00461
O28 0.00221 0.00260 0.00387
O29 0.00088 0.00169 0.00329
O30 -0.00044 -0.00097 0.00397
O31 0.00098 -0.00021 0.00179
O32 -0.00619 -0.00843 0.00437
O33 0.00079 -0.00003 0.01509
O34 -0.00099 -0.00001 0.00132
O35 0.00014 -0.00058 0.00322
O36 -0.00084 -0.00137 0.00256
Se1 0.01949 -0.00351 0.01101
Se2 -0.01628 0.00460 0.00600
Se3 -0.00011 -0.00077 0.00346
Se4 0.00329 -0.00082 -0.00569
Se5 -0.00055 0.00027 0.00490
Se6 0.00177 -0.00223 0.00338
Se7 0.00745 -0.01328 0.02012
Se8 -0.00027 -0.00206 0.00225
Se9 0.00032 0.00383 -0.00406
Se10 0.00265 0.01068 -0.01822
Se11 -0.00043 0.00114 -0.00430
Se12 -0.01073 -0.00267 0.02357
Sr1 -0.00058 0.03476 -0.07779
Sr2 0.00023 0.00383 0.00199
Sr3 -0.00262 0.00242 -0.00946
Sr4 -0.00094 0.00615 -0.00048
Ba1 0.00207 0.00353 0.00684
Ba2 0.00050 -0.00286 0.01492
Ba3 0.00020 -0.00681 0.00015
Ba4 0.00003 -0.00225 0.00080
Ba5 0.00171 -0.00515 -0.00356
Ba6 -0.00034 -0.00697 -0.00014
Pb1 -0.00010 -0.00357 0.00906
Pb2 -0.00252 0.00364 0.00039

Sr1 moved by 0.00066 0.00457 -0.01427; energy -160025.062455
O1 0.00365 0.00198 -0.00604
O2 0.00056 -0.00168 0.00247
O3 -0.00410 0.00519 -0.00373
O4 0.00090 0.00261 -0.00254
O5 0.00019 -0.00026 0.00163
O6 -0.00641 0.00311 -0.00651
O7 0.00159 0.00153 -0.00670
O8 0.00089 -0.00104 -0.00404
O9 -0.00265 0.00196 0.00854
O10 -0.00069 -0.00121 0.00228
O11 0.00766 0.00008 -0.00493
O12 0.00273 -0.00519 0.00490
O13 0.00075 -0.00023 0.00125
O14 0.00668 -0.00304 0.00286
O15 -0.00068 0.00189 0.00175
O16 -0.00123 -0.00136 0.00266
O17 0.00161 -0.00136 0.00686
O18 -0.00104 0.00009 0.00230
O19 -0.00060 0.00122 0.00300
O20 0.00038 0.00054 0.00364
O21 -0.00032 0.00138 0.00349
O22 -0.00227 -0.00643 0.00682
O23 -0.00029 0.00157 0.00072
O24 -0.00012 -0.00168 0.00191
O25 -0.00756 0.00294 0.00389
O26 0.00001 -0.00046 -0.00108
O27 -0.00064 0.01296 -0.00311
O28 -0.00091 -0.00362 -0.00429
O29 -0.00064 -0.00156 -0.00270
O30 -0.00105 -0.00018 -0.00218
O31 0.00094 -0.00021 -0.00267
O32 0.00482 0.00875 -0.00117
O33 -0.00104 0.00054 -0.01127
O34 0.00041 -0.00163 -0.00058
O35 0.00129 0.00105 -0.00131
O36 0.00048 0.00136 -0.00151
Se1 -0.02066 0.00250 -0.00853
Se2 0.01662 -0.00559 -0.00781
Se3 -0.00030 0.00287 -0.00389
Se4 -0.00637 0.00370 0.00372
Se5 0.00060 0.00023 -0.00209
Se6 0.00158 -0.00191 -0.00479
Se7 -0.00886 0.01438 -0.01413
Se8 -0.00033 -0.00026 -0.00354
Se9 -0.00188 -0.00285 0.00459
Se10 0.00051 -0.01025 0.01341
Se11 -0.00052 -0.00056 0.00318
Se12 0.01266 0.00247 -0.02532
Sr1 0.00105 -0.03431 0.07651
Sr2 -0.00013 -0.00358 -0.00137
Sr3 0.00209 -0.00162 0.00848
Sr4 0.00093 -0.00547 0.00050
Ba1 -0.00081 -0.00407 -0.00579
Ba2 0.00199 0.00263 -0.01468
Ba3 0.00105 0.00713 -0.00052
Ba4 -0.00113 0.00143 -0.00052
Ba5 -0.00276 0.00570 0.00180
Ba6 0.00132 0.00806 -0.00046
Pb1 -0.00141 0.00358 -0.01102
Pb2 0.00147 -0.00377 -0.00234

Sr2 moved by 0.01500 0.00000 0.00000; energy -160025.062565
O1 -0.00322 0.00068 0.00210
O2 -0.00034 0.00009 -0.00042
O3 0.00540 0.00307 0.00187
O4 0.01081 0.00275 0.00275
O5 -0.00147 -0.00092 0.00023
O6 -0.00103 0.00079 0.00062
O7 -0.00191 -0.00325 -0.00371
O8 0.01018 0.00504 0.00179
O9 0.00586 0.00103 -0.00009
O10 0.00115 0.00376 -0.00049
O11 -0.00683 -0.00021 -0.00074
O12 -0.00297 -0.00459 0.00022
O13 0.00535 0.00020 0.00040
O14 0.00247 0.00006 0.00094
O15 -0.01042 -0.00266 0.00652
O16 -0.00315 -0.00286 0.00031
O17 0.00122 -0.00040 -0.00153
O18 0.00254 -0.00208 0.00094
O19 -0.00137 -0.00349 -0.01084
O20 0.00045 0.00097 0.00244
O21 -0.00181 0.00176 0.00869
O22 -0.00179 -0.00121 0.00012
O23 0.00539 0.00011 -0.00153
O24 -0.00034 0.00583 -0.00635
O25 -0.00080 0.00046 0.00069
O26 -0.00409 0.00241 -0.00077
O27 -0.00175 -0.00141 0.00033
O28 0.00071 0.00005 -0.00027
O29 0.00042 0.00067 -0.00553
O30 -0.00222 -0.00090 0.00024
O31 0.00178 -0.00006 -0.00056
O32 -0.00107 0.00051 0.00124
O33 -0.00091 -0.00047 0.00124
O34 -0.00092 -0.00439 0.00453
O35 0.00147 0.00022 0.00123
O36 0.00063 0.00101 0.00035
Se1 0.01101 0.00976 0.00521
Se2 -0.00161 -0.00599 -0.00207
Se3 0.00113 0.00262 -0.00099
Se4 0.00234 0.00134 -0.01677
Se5 0.01070 0.00128 0.02654
Se6 0.01683 0.00889 -0.01896
Se7 -0.00215 -0.00029 0.00254
Se8 0.00251 -0.01131 -0.00128
Se9 -0.00120 0.00008 0.00034
Se10 0.00268 0.00149 -0.00123
Se11 0.00156 -0.01170 0.01071
Se12 0.00152 0.00023 -0.00115
Sr1 0.00282 -0.00095 -0.00044
Sr2 -0.06813 -0.00150 -0.00666
Sr3 -0.00311 0.00180 0.00120
Sr4 0.01612 0.00148 -0.00084
Ba1 -0.00200 0.00260 0.00050
Ba2 0.00755 -0.00631 0.00064
Ba3 -0.00186 0.00254 0.00006
Ba4 -0.00696 -0.00167 -0.00071
Ba5 -0.00006 0.00027 -0.00018
Ba6 0.00532 0.00075 0.00033
Pb1 -0.00457 0.00364 -0.00096
Pb2 0.00218 -0.00165 -0.00277

Sr2 moved by -0.01500 0.00000 0.00000; energy -160025.062561
O1 0.00598 -0.00216 -0.00191
O2 0.00052 -0.00031 -0.00044
O3 -0.00513 -0.00342 -0.00152
O4 -0.00977 -0.00424 -0.00293
O5 0.00144 0.00060 -0.00039
O6 0.00107 -0.00086 -0.00009
O7 0.00232 0.00244 0.00365
O8 -0.01076 -0.00507 -0.00144
O9 -0.00635 -0.00029 0.00020
O10 -0.00116 -0.00132 0.00117
O11 0.00758 0.00007 0.00024
O12 0.00235 0.00483 -0.00161
O13 -0.00435 -0.00097 -0.00023
O14 -0.00112 0.00015 -0.00083
O15 0.00937 0.00585 -0.00696
O16 0.00181 0.00199 0.00082
O17 -0.00119 -0.00133 -0.00198
O18 -0.00427 0.00278 -0.00055
O19 -0.00019 0.00222 0.00932
O20 -0.00013 -0.00065 -0.00092
O21 0.00134 -0.00090 -0.00696
O22 0.00073 0.00107 -0.00026
O23 -0.00514 0.00113 0.00078
O24 0.00063 -0.00531 0.00522
O25 -0.00003 -0.00054 0.00079
O26 0.00480 -0.00222 0.00136
O27 -0.00046 0.00026 0.00087
O28 0.00002 -0.00092 -0.00082
O29 -0.00019 -0.00055 0.00612
O30 0.00076 -0.00025 0.00154
O31 0.00014 -0.00038 -0.00036
O32 0.00056 0.00052 0.00113
O33 0.00067 0.00080 0.00257
O34 0.00032 0.00279 -0.00380
O35 -0.00006 0.00026 0.00067
O36 -0.00100 -0.00104 0.00071
Se1 -0.01181 -0.01053 -0.00275
Se2 0.00184 0.00492 0.00020
Se3 -0.00151 -0.00057 0.00054
Se4 -0.00528 0.00140 0.01482
Se5 -0.01067 -0.00085 -0.02415
Se6 -0.01334 -0.01278 0.01725
Se7 0.00058 0.00146 0.00334
Se8 -0.00327 0.00898 0.00000
Se9 -0.00029 0.00095 0.00024
Se10 0.00045 -0.00095 -0.00348
Se11 -0.00252 0.01230 -0.01181
Se12 0.00063 -0.00033 -0.00080
Sr1 -0.00259 0.00081 -0.00050
Sr2 0.06872 0.00197 0.00706
Sr3 0.00256 -0.00102 -0.00213
Sr4 -0.01620 -0.00088 0.00088
Ba1 0.00327 -0.00317 0.00055
Ba2 -0.00508 0.00617 -0.00027
Ba3 0.00314 -0.00226 -0.00048
Ba4 0.00585 0.00086 0.00105
Ba5 -0.00101 0.00029 -0.00164
Ba6 -0.00435 0.00041 -0.00091
Pb1 0.00302 -0.00365 -0.00098
Pb2 -0.00324 0.00147 0.00084

Sr2 moved by -0.00213 0.01485 -0.00001; energy -160025.062443
O1 -0.00196 0.00270 0.00153
O2 0.00009 -0.00310 -0.00064
O3 0.00046 -0.00139 -0.00763
O4 -0.00130 0.00515 -0.00071
O5 0.00018 -0.00175 -0.00044
O6 0.00803 -0.00527 -0.00214
O7 -0.00135 -0.00201 -0.00310
O8 0.00267 0.00989 0.00158
O9 -0.00414 0.00117 -0.00496
O10 0.00102 -0.01112 0.00362
O11 -0.00275 0.00119 -0.00125
O12 -0.00158 -0.00325 -0.00047
O13 0.00874 0.01220 0.00179
O14 0.00114 0.00046 0.00144
O15 0.00283 0.01247 -0.00431
O16 -0.00153 -0.00120 -0.00025
O17 0.00067 -0.00254 0.00004
O18 -0.00788 0.00632 -0.00004
O19 0.00031 0.00740 0.00336
O20 0.00370 -0.00495 -0.00752
O21 -0.00139 0.00307 0.00235
O22 -0.00104 -0.00102 0.00134
O23 -0.00463 0.00859 0.00161
O24 0.00080 0.00329 0.00121
O25 -0.00062 -0.00165 0.00104
O26 0.00233 -0.00006 0.00148
O27 -0.00139 -0.00080 -0.00042
O28 0.00064 -0.00093 -0.00120
O29 0.00088 0.00151 0.00415
O30 -0.00030 -0.00051 0.00075
O31 0.00088 -0.00065 -0.00282
O32 -0.00039 0.00098 0.00108
O33 -0.00034 -0.00141 0.00153
O34 -0.00047 -0.00171 0.00317
O35 0.00101 -0.00140 -0.00103
O36 -0.00012 -0.00211 0.00104
Se1 0.00720 0.00320 0.00549
Se2 -0.00722 0.02113 0.01569
Se3 -0.00100 0.00394 0.00043
Se4 0.00110 -0.00420 -0.00957
Se5 0.00454 -0.00879 -0.00337
Se6 0.01070 -0.01491 0.00082
Se7 -0.00112 0.00043 0.00132
Se8 -0.02086 0.02127 0.00277
Se9 -0.00135 0.00332 0.00259
Se10 0.00139 0.00048 -0.00193
Se11 -0.00590 0.00319 -0.01085
Se12 0.00135 0.00156 -0.00149
Sr1 -0.00152 -0.00103 0.00299
Sr2 0.00797 -0.08407 0.01017
Sr3 0.00148 -0.00274 0.00224
Sr4 -0.00102 -0.00423 0.00090
Ba1 0.00348 0.00492 0.00795
Ba2 -0.00534 0.00449 -0.00402
Ba3 0.00340 0.00993 -0.00500
Ba4 -0.00072 -0.00183 -0.00292
Ba5 -0.00053 0.00476 -0.00153
Ba6 0.00008 0.00046 -0.00267
Pb1 0.00279 0.01228 -0.00802
Pb2 -0.00208 -0.00107 0.00283

Sr2 moved by 0.00213 -0.01485 0.00001; energy -160025.062436
O1 0.00472 -0.00417 -0.00132
O2 0.00012 0.00288 -0.00021
O3 -0.00018 0.00117 0.00796
O4 0.00194 -0.00654 0.00002
O5 -0.00021 0.00142 0.00027
O6 -0.00787 0.00517 0.00263
O7 0.00177 0.00125 0.00308
O8 -0.00301 -0.00970 -0.00144
O9 0.00336 0.00082 0.00494
O10 -0.00104 0.01360 -0.00294
O11 0.00344 -0.00127 0.00076
O12 0.00097 0.00357 -0.00094
O13 -0.00750 -0.01525 -0.00186
O14 0.00021 -0.00023 -0.00131
O15 -0.00415 -0.00921 0.00386
O16 0.00018 0.00027 0.00138
O17 -0.00063 0.00083 -0.00352
O18 0.00603 -0.00553 0.00044
O19 -0.00085 -0.00876 -0.00479
O20 -0.00344 0.00532 0.00916
O21 0.00090 -0.00220 -0.00069
O22 -0.00003 0.00091 -0.00148
O23 0.00493 -0.00737 -0.00237
O24 -0.00046 -0.00267 -0.00242
O25 -0.00023 0.00156 0.00046
O26 -0.00162 0.00020 -0.00089
O27 -0.00082 -0.00037 0.00162
O28 0.00009 0.00007 0.00010
O29 -0.00066 -0.00142 -0.00355
O30 -0.00116 -0.00066 0.00102
O31 0.00103 0.00019 0.00189
O32 -0.00012 0.00006 0.00131
O33 0.00011 0.00173 0.00224
O34 -0.00013 0.00008 -0.00242
O35 0.00039 0.00187 0.00291
O36 -0.00026 0.00206 0.00001
Se1 -0.00807 -0.00416 -0.00306
Se2 0.00729 -0.02174 -0.01716
Se3 0.00060 -0.00185 -0.00089
Se4 -0.00402 0.00696 0.00746
Se5 -0.00437 0.00925 0.00633
Se6 -0.00742 0.01069 -0.00214
Se7 -0.00045 0.00070 0.00452
Se8 0.02046 -0.02395 -0.00414
Se9 -0.00014 -0.00227 -0.00198
Se10 0.00174 0.00010 -0.00275
Se11 0.00498 -0.00244 0.00973
Se12 0.00081 -0.00167 -0.00047
Sr1 0.00171 0.00086 -0.00392
Sr2 -0.00806 0.08511 -0.00962
Sr3 -0.00200 0.00349 -0.00317
Sr4 0.00104 0.00496 -0.00094
Ba1 -0.00229 -0.00553 -0.00703
Ba2 0.00772 -0.00473 0.00435
Ba3 -0.00220 -0.00969 0.00467
Ba4 -0.00039 0.00101 0.00328
Ba5 -0.00050 -0.00419 -0.00025
Ba6 0.00091 0.00069 0.00211
Pb1 -0.00422 -0.01223 0.00595
Pb2 0.00107 0.00097 -0.00477

Sr2 moved by -0.00066 -0.00457 0.01427; energy -160025.062427
O1 0.00768 -0.00296 -0.00293
O2 0.00027 0.00067 0.00114
O3 -0.00001 -0.01397 0.00308
O4 0.00508 0.00133 0.00783
O5 0.00067 0.00174 0.00304
O6 0.00075 -0.00079 0.00315
O7 -0.00021 -0.00079 0.00195
O8 -0.00498 -0.00748 0.00245
O9 0.00066 0.00059 0.01235
O10 -0.00092 0.00261 0.00174
O11 -0.00022 -0.00105 0.00213
O12 -0.00090 -0.00175 0.00156
O13 -0.00204 -0.00366 0.00631
O14 0.00038 0.00118 -0.00292
O15 0.00332 -0.00264 0.00542
O16 -0.00142 -0.00330 0.00255
O17 -0.00040 -0.00096 -0.00393
O18 0.00488 0.00042 0.00564
O19 -0.00306 -0.00224 0.00636
O20 -0.00088 0.00200 0.00533
O21 0.00121 -0.00210 -0.00570
O22 0.00023 0.00246 -0.00193
O23 -0.00700 0.00023 0.00502
O24 -0.00259 0.00524 -0.00537
O25 -0.00018 -0.00073 -0.00050
O26 -0.00584 0.00370 -0.00147
O27 -0.00097 -0.00043 -0.00079
O28 0.00068 0.00040 -0.00274
O29 -0.00073 0.00041 -0.00864
O30 -0.00084 -0.00046 -0.00090
O31 0.00114 -0.00193 -0.00397
O32 -0.00051 -0.00039 -0.00193
O33 -0.00005 -0.00016 -0.00054
O34 0.00118 0.00567 -0.00653
O35 0.00086 -0.00066 -0.00049
O36 0.00013 0.00228 -0.00192
Se1 0.00135 0.00417 -0.00330
Se2 0.00026 0.01027 -0.01646
Se3 -0.00001 0.00149 -0.00404
Se4 -0.01211 -0.00139 0.02276
Se5 0.01966 -0.00242 0.00937
Se6 -0.01517 0.00141 0.00589
Se7 -0.00076 -0.00096 0.00708
Se8 0.00486 -0.00436 -0.00591
Se9 -0.00113 0.00036 0.00397
Se10 0.00168 0.00007 0.00089
Se11 0.00828 -0.01437 0.01750
Se12 0.00065 -0.00092 0.00214
Sr1 -0.00120 0.00267 0.00082
Sr2 -0.00294 0.03519 -0.08012
Sr3 0.00108 0.00445 0.00580
Sr4 -0.00191 0.00251 -0.00922
Ba1 -0.00002 0.00531 0.00013
Ba2 0.00338 -0.00525 -0.00285
Ba3 -0.00043 -0.00751 -0.00024
Ba4 -0.00146 -0.00350 0.01514
Ba5 0.00009 -0.00179 -0.00041
Ba6 0.00099 -0.00159 0.00759
Pb1 -0.00028 -0.01032 -0.00074
Pb2 -0.00022 0.00398 0.00036

Sr2 moved by 0.00066 0.00457 -0.01427; energy -160025.062423
O1 -0.00486 0.00146 0.00313
O2 -0.00008 -0.00089 -0.00200
O3 0.00028 0.01361 -0.00255
O4 -0.00377 -0.00284 -0.00776
O5 -0.00068 -0.00205 -0.00318
O6 -0.00066 0.00071 -0.00261
O7 0.00063 0.00002 -0.00193
O8 0.00405 0.00717 -0.00180
O9 -0.00116 0.00025 -0.01224
O10 0.00089 -0.00019 -0.00105
O11 0.00096 0.00094 -0.00260
O12 0.00028 0.00205 -0.00297
O13 0.00305 0.00280 -0.00615
O14 0.00098 -0.00099 0.00302
O15 -0.00466 0.00601 -0.00593
O16 0.00006 0.00239 -0.00144
O17 0.00043 -0.00077 0.00041
O18 -0.00647 0.00068 -0.00578
O19 0.00248 0.00082 -0.00787
O20 0.00118 -0.00169 -0.00382
O21 -0.00171 0.00298 0.00737
O22 -0.00130 -0.00259 0.00177
O23 0.00716 0.00076 -0.00648
O24 0.00297 -0.00466 0.00417
O25 -0.00066 0.00064 0.00198
O26 0.00649 -0.00351 0.00206
O27 -0.00124 -0.00072 0.00198
O28 0.00005 -0.00128 0.00164
O29 0.00093 -0.00031 0.00921
O30 -0.00062 -0.00069 0.00267
O31 0.00077 0.00151 0.00305
O32 -0.00001 0.00141 0.00430
O33 -0.00018 0.00050 0.00435
O34 -0.00175 -0.00725 0.00727
O35 0.00054 0.00114 0.00239
O36 -0.00051 -0.00229 0.00298
Se1 -0.00233 -0.00515 0.00564
Se2 -0.00007 -0.01132 0.01451
Se3 -0.00037 0.00058 0.00358
Se4 0.00894 0.00408 -0.02455
Se5 -0.01987 0.00286 -0.00647
Se6 0.01873 -0.00562 -0.00725
Se7 -0.00084 0.00214 -0.00120
Se8 -0.00558 0.00214 0.00463
Se9 -0.00035 0.00066 -0.00338
Se10 0.00144 0.00047 -0.00559
Se11 -0.00903 0.01488 -0.01846
Se12 0.00150 0.00082 -0.00409
Sr1 0.00140 -0.00280 -0.00179
Sr2 0.00304 -0.03428 0.08036
Sr3 -0.00160 -0.00361 -0.00669
Sr4 0.00189 -0.00181 0.00911
Ba1 0.00127 -0.00590 0.00093
Ba2 -0.00090 0.00501 0.00328
Ba3 0.00168 0.00772 -0.00021
Ba4 0.00038 0.00269 -0.01496
Ba5 -0.00114 0.00233 -0.00142
Ba6 -0.00001 0.00275 -0.00813
Pb1 -0.00122 0.01040 -0.00118
Pb2 -0.00082 -0.00415 -0.00225

Sr3 moved by 0.01500 0.00000 0.00000; energy -160025.062523
O1 -0.00609 -0.00063 -0.00035
O2 -0.00118 -0.00040 -0.00118
O3 0.00928 0.00382 0.00119
O4 0.00557 0.00222 0.00146
O5 -0.00072 -0.00072 -0.00063
O6 -0.00436 0.00221 -0.00076
O7 0.01187 0.00569 0.00040
O8 -0.00216 -0.00260 -0.00377
O9 0.00051 0.00112 -0.00622
O10 0.00075 0.00242 0.00016
O11 -0.00385 0.00109 0.00188
O12 -0.00045 -0.00378 0.00398
O13 0.00115 -0.00031 0.00031
O14 0.00367 0.00033 0.00046
O15 -0.00032 0.00215 0.00007
O16 -0.00095 -0.00133 0.00032
O17 -0.00080 0.00006 0.00552
O18 0.00092 -0.00004 0.00093
O19 -0.00102 -0.00069 -0.00074
O20 0.00105 0.00041 0.00053
O21 0.00055 0.00051 0.00068
O22 -0.00012 0.00506 -0.00620
O23 -0.00013 0.00077 -0.00030
O24 -0.00117 -0.00073 -0.00044
O25 0.00609 -0.00193 -0.00059
O26 -0.00079 0.00098 0.00069
O27 -0.00366 -0.00335 0.00029
O28 -0.01196 -0.00256 0.00680
O29 0.00639 -0.00048 0.00105
O30 -0.00099 -0.00033 0.00092
O31 0.00179 0.00093 0.00113
O32 0.00688 -0.00340 -0.00768
O33 -0.00145 -0.00062 0.00241
O34 -0.00318 -0.00549 0.00112
O35 0.00480 0.00072 0.00166
O36 0.00083 0.00271 -0.00023
Se1 0.00309 0.00026 -0.01488
Se2 0.00227 -0.01238 0.01042
Se3 0.00058 0.00210 0.00096
Se4 0.01001 0.01079 0.00293
Se5 0.00043 0.00056 0.00129
Se6 0.00025 -0.00265 -0.00074
Se7 0.01412 0.00991 -0.01296
Se8 -0.00063 -0.00182 -0.00056
Se9 0.00230 -0.00949 -0.00027
Se10 0.00264 0.00209 -0.00322
Se11 -0.00237 -0.00518 -0.00228
Se12 0.00958 0.00213 0.02658
Sr1 0.01632 0.00160 -0.00172
Sr2 -0.00277 0.00148 0.00202
Sr3 -0.07373 -0.00218 -0.00677
Sr4 0.00278 -0.00061 -0.00009
Ba1 0.00328 -0.00176 -0.00116
Ba2 0.00568 0.00014 0.00078
Ba3 0.00105 0.00019 0.00048
Ba4 -0.00276 0.00188 -0.00044
Ba5 -0.00293 0.00236 -0.00076
Ba6 0.00670 -0.00562 0.00029
Pb1 -0.00838 -0.00131 -0.00303
Pb2 -0.00428 0.00372 -0.00177

Sr3 moved by -0.01500 0.00000 0.00000; energy -160025.062537
O1 0.00882 -0.00083 0.00056
O2 0.00138 0.00017 0.00031
O3 -0.00939 -0.00411 -0.00149
O4 -0.00495 -0.00365 -0.00233
O5 0.00070 0.00040 0.00046
O6 0.00443 -0.00228 0.00130
O7 -0.01104 -0.00610 -0.00090
O8 0.00202 0.00295 0.00369
O9 -0.00099 -0.00041 0.00630
O10 -0.00079 0.00005 0.00050
O11 0.00458 -0.00121 -0.00236
O12 -0.00017 0.00407 -0.00540
O13 -0.00021 -0.00048 -0.00015
O14 -0.00255 -0.00027 -0.00011
O15 -0.00112 0.00117 -0.00047
O16 -0.00039 0.00042 0.00080
O17 0.00081 -0.00176 -0.00906
O18 -0.00286 0.00064 -0.00036
O19 0.00055 -0.00071 -0.00063
O20 -0.00077 -0.00009 0.00102
O21 -0.00102 0.00038 0.00101
O22 -0.00092 -0.00516 0.00599
O23 0.00052 0.00048 -0.00032
O24 0.00149 0.00129 -0.00075
O25 -0.00680 0.00185 0.00217
O26 0.00154 -0.00080 -0.00010
O27 0.00144 0.00215 0.00090
O28 0.01263 0.00176 -0.00799
O29 -0.00616 0.00058 -0.00050
O30 -0.00044 -0.00083 0.00086
O31 0.00009 -0.00136 -0.00202
O32 -0.00592 0.00426 0.01037
O33 0.00122 0.00094 0.00140
O34 0.00259 0.00393 -0.00042
O35 -0.00343 -0.00027 0.00023
O36 -0.00125 -0.00272 0.00127
Se1 -0.00403 -0.00115 0.01725
Se2 -0.00210 0.01140 -0.01226
Se3 -0.00098 -0.00002 -0.00141
Se4 -0.01308 -0.00816 -0.00497
Se5 -0.00039 -0.00005 0.00153
Se6 0.00308 -0.00149 -0.00068
Se7 -0.01579 -0.00899 0.01911
Se8 0.00003 -0.00050 -0.00073
Se9 -0.00364 0.01052 0.00085
Se10 0.00046 -0.00151 -0.00149
Se11 0.00135 0.00588 0.00122
Se12 -0.00741 -0.00214 -0.02809
Sr1 -0.01602 -0.00166 0.00069
Sr2 0.00290 -0.00122 -0.00140
Sr3 0.07191 0.00289 0.00595
Sr4 -0.00283 0.00127 0.00004
Ba1 -0.00202 0.00119 0.00219
Ba2 -0.00320 -0.00037 -0.00039
Ba3 0.00022 0.00007 -0.00089
Ba4 0.00170 -0.00267 0.00073
Ba5 0.00184 -0.00180 -0.00104
Ba6 -0.00571 0.00668 -0.00084
Pb1 0.00688 0.00133 0.00104
Pb2 0.00321 -0.00391 -0.00020

Sr3 moved by -0.00213 0.01485 -0.00001; energy -160025.062407
O1 -0.00162 0.00055 -0.00095
O2 0.00014 0.00008 -0.00049
O3 -0.00109 0.00537 0.00040
O4 0.00080 -0.00125 -0.00935
O5 -0.00013 -0.00177 -0.00091
O6 0.00190 -0.00015 0.00152
O7 0.00382 0.00996 0.00120
O8 -0.00158 -0.00138 -0.00319
O9 0.00019 0.00153 0.00413
O10 0.00001 -0.00058 0.00081
O11 -0.00317 0.00347 0.00122
O12 -0.00023 -0.00105 0.00259
O13 0.00113 -0.00209 -0.00188
O14 -0.00514 0.00723 -0.00032
O15 -0.00039 0.00172 -0.00122
O16 -0.00165 0.00036 -0.00142
O17 -0.00133 0.00162 0.00047
O18 -0.00081 0.00072 0.00143
O19 -0.00036 -0.00028 -0.00104
O20 0.00053 0.00005 -0.00230
O21 0.00017 -0.00156 0.00222
O22 0.00011 0.00284 0.00194
O23 0.00011 -0.00060 -0.00041
O24 0.00010 -0.00085 0.00080
O25 -0.00547 0.00788 0.00241
O26 0.00911 -0.00580 -0.00257
O27 -0.00194 -0.00146 -0.00007
O28 0.00490 0.00934 -0.00517
O29 -0.00322 0.00351 -0.00769
O30 -0.00061 -0.00361 0.00077
O31 0.00356 -0.00534 -0.00752
O32 -0.00108 0.00901 0.00514
O33 -0.00002 -0.00130 0.00183
O34 -0.00161 -0.00424 0.00058
O35 0.00653 0.01661 0.00141
O36 0.00072 -0.01175 0.00436
Se1 0.00239 -0.00633 -0.00821
Se2 -0.00507 0.00257 -0.01136
Se3 -0.00034 0.00042 0.00080
Se4 0.00588 0.00495 0.00324
Se5 0.00031 0.00199 0.00120
Se6 0.00142 -0.00240 -0.00173
Se7 0.00819 -0.01162 0.00400
Se8 -0.00131 0.00176 0.00234
Se9 -0.01988 0.02204 0.00215
Se10 0.00082 0.00324 -0.00207
Se11 -0.00786 0.02307 0.01889
Se12 0.00571 -0.01012 -0.00634
Sr1 -0.00051 -0.00486 0.00044
Sr2 0.00184 -0.00296 0.00339
Sr3 0.00760 -0.08956 0.01138
Sr4 -0.00199 -0.00078 0.00393
Ba1 -0.00050 -0.00113 0.00310
Ba2 0.00092 -0.00016 -0.00214
Ba3 0.00074 0.00469 -0.00084
Ba4 0.00188 0.00921 -0.00448
Ba5 0.00189 0.01006 -0.00546
Ba6 -0.00659 0.00567 -0.00516
Pb1 -0.00132 -0.00105 -0.00540
Pb2 0.00345 0.00452 0.00963

Sr3 moved by 0.00213 -0.01485 0.00001; energy -160025.062397
O1 0.00441 -0.00207 0.00115
O2 0.00005 -0.00028 -0.00036
O3 0.00134 -0.00576 -0.00023
O4 -0.00019 -0.00031 0.00853
O5 0.00010 0.00145 0.00078
O6 -0.00182 0.00012 -0.00099
O7 -0.00319 -0.01059 -0.00150
O8 0.00143 0.00169 0.00306
O9 -0.00066 -0.00081 -0.00406
O10 -0.00005 0.00307 -0.00013
O11 0.00389 -0.00360 -0.00172
O12 -0.00039 0.00135 -0.00402
O13 -0.00018 0.00131 0.00207
O14 0.00638 -0.00717 0.00060
O15 -0.00106 0.00159 0.00082
O16 0.00029 -0.00124 0.00253
O17 0.00137 -0.00334 -0.00395
O18 -0.00113 -0.00015 -0.00087
O19 -0.00011 -0.00113 -0.00034
O20 -0.00024 0.00031 0.00386
O21 -0.00066 0.00243 -0.00057
O22 -0.00120 -0.00304 -0.00207
O23 0.00030 0.00186 -0.00022
O24 0.00022 0.00138 -0.00199
O25 0.00471 -0.00789 -0.00076
O26 -0.00848 0.00603 0.00320
O27 -0.00027 0.00034 0.00126
O28 -0.00425 -0.01014 0.00411
O29 0.00380 -0.00502 0.00840
O30 -0.00086 0.00245 0.00099
O31 -0.00165 0.00486 0.00653
O32 0.00064 -0.00801 -0.00270
O33 -0.00020 0.00165 0.00198
O34 0.00101 0.00260 0.00015
O35 -0.00545 -0.01385 0.00068
O36 -0.00112 0.01171 -0.00331
Se1 -0.00333 0.00542 0.01073
Se2 0.00520 -0.00369 0.00953
Se3 -0.00005 0.00161 -0.00128
Se4 -0.00886 -0.00214 -0.00525
Se5 -0.00028 -0.00145 0.00162
Se6 0.00192 -0.00169 0.00034
Se7 -0.00969 0.01284 0.00179
Se8 0.00072 -0.00409 -0.00364
Se9 0.01821 -0.02067 -0.00150
Se10 0.00230 -0.00270 -0.00262
Se11 0.00701 -0.02286 -0.02039
Se12 -0.00367 0.01007 0.00421
Sr1 0.00068 0.00465 -0.00138
Sr2 -0.00175 0.00326 -0.00277
Sr3 -0.00809 0.08985 -0.01222
Sr4 0.00199 0.00148 -0.00398
Ba1 0.00172 0.00049 -0.00208
Ba2 0.00155 -0.00006 0.00252
Ba3 0.00049 -0.00443 0.00041
Ba4 -0.00302 -0.01005 0.00486
Ba5 -0.00289 -0.00947 0.00357
Ba6 0.00768 -0.00451 0.00465
Pb1 -0.00017 0.00108 0.00338
Pb2 -0.00441 -0.00470 -0.01142

Sr3 moved by -0.00066 -0.00457 0.01427; energy -160025.062418
O1 0.00089 -0.00165 0.00233
O2 0.00010 0.00003 -0.00233
O3 0.00354 0.00249 0.00594
O4 0.00020 -0.01485 0.00185
O5 0.00001 -0.00066 -0.00238
O6 -0.00573 0.00338 -0.00165
O7 -0.00488 -0.00817 0.00187
O8 -0.00046 -0.00020 0.00183
O9 0.00014 0.00135 -0.01040
O10 0.00040 0.00290 -0.00222
O11 0.00659 -0.00199 -0.00350
O12 0.00049 0.00733 -0.00857
O13 0.00087 -0.00132 -0.00105
O14 0.00451 -0.00453 0.00683
O15 -0.00022 0.00241 -0.00275
O16 -0.00038 -0.00044 -0.00080
O17 0.00121 -0.00292 -0.00921
O18 -0.00148 0.00176 -0.00260
O19 -0.00045 -0.00148 -0.00351
O20 0.00025 -0.00131 -0.00249
O21 -0.00038 -0.00021 -0.00127
O22 -0.00254 0.00390 -0.00462
O23 0.00007 0.00043 -0.00147
O24 0.00075 0.00275 -0.00237
O25 -0.00447 -0.00149 0.00570
O26 0.00081 -0.00049 0.00328
O27 -0.00157 -0.00342 0.00278
O28 0.00502 -0.00557 0.00386
O29 0.00135 -0.00107 0.01302
O30 -0.00075 0.00011 0.00249
O31 0.00044 0.00139 0.00391
O32 -0.00160 -0.00160 0.00759
O33 0.00049 0.00185 0.00489
O34 -0.00091 -0.00243 0.00237
O35 -0.00126 -0.00302 0.00696
O36 -0.00095 0.00088 0.00152
Se1 -0.01134 -0.00415 0.02647
Se2 0.00831 -0.01468 0.01782
Se3 -0.00012 0.00076 0.00316
Se4 0.00013 0.00550 -0.00500
Se5 -0.00002 -0.00065 0.00426
Se6 0.00187 -0.00360 0.00373
Se7 -0.01836 0.00404 0.00971
Se8 -0.00093 -0.00103 0.00263
Se9 0.00409 -0.00230 -0.00467
Se10 0.00185 0.00081 -0.00590
Se11 -0.00023 0.01140 -0.01620
Se12 0.01927 -0.00149 0.00890
Sr1 -0.00240 0.00183 -0.00945
Sr2 0.00133 0.00377 0.00642
Sr3 -0.00234 0.03837 -0.07940
Sr4 -0.00140 0.00310 0.00127
Ba1 0.00065 0.00335 0.00221
Ba2 0.00135 -0.00223 0.00753
Ba3 0.00121 -0.00173 0.00052
Ba4 -0.00106 -0.00753 0.00031
Ba5 -0.00143 -0.00706 -0.00070
Ba6 0.00282 -0.00450 -0.00314
Pb1 -0.00084 -0.00432 0.01588
Pb2 -0.00245 0.00822 -0.00220

Sr3 moved by 0.00066 0.00457 -0.01427; energy -160025.062432
O1 0.00185 0.00016 -0.00215
O2 0.00010 -0.00027 0.00147
O3 -0.00390 -0.00275 -0.00652
O4 0.00043 0.01344 -0.00290
O5 -0.00003 0.00033 0.00221
O6 0.00587 -0.00346 0.00217
O7 0.00613 0.00810 -0.00270
O8 0.00031 0.00050 -0.00199
O9 -0.00060 -0.00063 0.01049
O10 -0.00044 -0.00046 0.00288
O11 -0.00593 0.00188 0.00300
O12 -0.00115 -0.00707 0.00714
O13 0.00008 0.00053 0.00121
O14 -0.00366 0.00415 -0.00585
O15 -0.00123 0.00092 0.00235
O16 -0.00097 -0.00047 0.00193
O17 -0.00117 0.00119 0.00570
O18 -0.00047 -0.00115 0.00318
O19 -0.00002 0.00009 0.00214
O20 0.00003 0.00163 0.00404
O21 -0.00010 0.00110 0.00298
O22 0.00141 -0.00408 0.00449
O23 0.00033 0.00084 0.00086
O24 -0.00043 -0.00220 0.00120
O25 0.00385 0.00167 -0.00343
O26 -0.00009 0.00068 -0.00270
O27 -0.00064 0.00227 -0.00158
O28 -0.00435 0.00465 -0.00484
O29 -0.00111 0.00104 -0.01249
O30 -0.00070 -0.00128 -0.00071
O31 0.00146 -0.00182 -0.00479
O32 0.00123 0.00265 -0.00508
O33 -0.00073 -0.00153 -0.00111
O34 0.00030 0.00080 -0.00165
O35 0.00262 0.00354 -0.00506
O36 0.00056 -0.00088 -0.00050
Se1 0.01066 0.00332 -0.02428
Se2 -0.00834 0.01381 -0.01979
Se3 -0.00026 0.00133 -0.00362
Se4 -0.00302 -0.00266 0.00307
Se5 0.00007 0.00117 -0.00145
Se6 0.00149 -0.00055 -0.00517
Se7 0.01657 -0.00283 -0.00386
Se8 0.00033 -0.00128 -0.00393
Se9 -0.00547 0.00324 0.00525
Se10 0.00127 -0.00026 0.00121
Se11 -0.00076 -0.01072 0.01523
Se12 -0.01685 0.00148 -0.01094
Sr1 0.00261 -0.00200 0.00857
Sr2 -0.00124 -0.00356 -0.00583
Sr3 0.00180 -0.03820 0.07881
Sr4 0.00138 -0.00244 -0.00129
Ba1 0.00059 -0.00393 -0.00121
Ba2 0.00112 0.00200 -0.00717
Ba3 0.00004 0.00202 -0.00091
Ba4 -0.00004 0.00668 -0.00004
Ba5 0.00038 0.00768 -0.00107
Ba6 -0.00185 0.00567 0.00254
Pb1 -0.00067 0.00433 -0.01777
Pb2 0.00139 -0.00837 0.00021

Sr4 moved by 0.01500 0.00000 0.00000; energy -160025.062539
O1 0.00673 -0.00144 -0.00155
O2 -0.00071 0.00068 -0.00021
O3 -0.00265 -0.00271 0.00014
O4 -0.01253 -0.00236 0.00619
O5 0.00614 -0.00069 0.00077
O6 -0.00023 0.00007 0.00023
O7 0.00073 0.00093 0.00126
O8 0.00424 -0.00334 -0.00903
O9 -0.00167 -0.00042 0.00073
O10 -0.00303 -0.00300 0.00081
O11 0.00501 0.00066 0.00000
O12 0.00070 0.00299 -0.00160
O13 -0.00641 -0.00043 -0.00032
O14 -0.00101 -0.00002 -0.00095
O15 0.00832 0.00597 0.00014
O16 0.00347 0.00266 0.00334
O17 -0.00099 -0.00142 -0.00270
O18 -0.00565 0.00339 -0.00109
O19 0.01183 0.00579 -0.00125
O20 -0.00166 -0.00214 -0.00353
O21 0.00025 0.00042 -0.00523
O22 0.00029 0.00096 -0.00023
O23 -0.00462 0.00177 0.00159
O24 -0.00036 -0.00340 0.00341
O25 0.00024 -0.00040 0.00093
O26 0.00279 0.00091 -0.00114
O27 -0.00051 -0.00005 0.00064
O28 -0.00008 -0.00127 -0.00124
O29 -0.00178 0.00121 0.00760
O30 0.00105 -0.00049 0.00145
O31 0.00055 -0.00024 -0.00020
O32 0.00092 0.00072 0.00122
O33 0.00066 0.00073 0.00182
O34 -0.00062 0.00477 -0.00584
O35 0.00020 0.00037 0.00105
O36 -0.00157 -0.00111 0.00076
Se1 0.00222 -0.01145 0.00084
Se2 0.00130 0.00129 -0.00191
Se3 -0.00188 -0.00343 -0.00153
Se4 0.01018 0.00286 0.02612
Se5 0.00409 0.00061 -0.01381
Se6 0.00316 -0.01428 0.01183
Se7 0.00050 0.00152 0.00462
Se8 0.01036 0.00783 0.00372
Se9 -0.00031 0.00084 -0.00010
Se10 0.00026 -0.00070 -0.00241
Se11 0.01644 0.00882 -0.01618
Se12 0.00050 -0.00051 -0.00101
Sr1 -0.00277 0.00248 -0.00078
Sr2 0.01624 0.00145 -0.00058
Sr3 0.00255 -0.00120 -0.00229
Sr4 -0.07175 -0.00403 -0.00364
Ba1 0.00327 -0.00133 0.00035
Ba2 -0.00138 0.00241 0.00046
Ba3 0.00665 -0.00606 0.00021
Ba4 0.00429 -0.00001 0.00070
Ba5 -0.00258 0.00257 -0.00147
Ba6 -0.00607 -0.00043 -0.00158
Pb1 0.00045 -0.00054 -0.00012
Pb2 -0.00376 0.00126 0.00059

Sr4 moved by -0.01500 0.00000 0.00000; energy -160025.062545
O1 -0.00378 -0.00004 0.00187
O2 0.00097 -0.00092 -0.00066
O3 0.00295 0.00224 0.00013
O4 0.01305 0.00107 -0.00707
O5 -0.00618 0.00034 -0.00095
O6 0.00036 -0.00015 0.00030
O7 -0.00036 -0.00170 -0.00124
O8 -0.00302 0.00348 0.00914
O9 0.00117 0.00111 -0.00062
O10 0.00299 0.00550 -0.00016
O11 -0.00436 -0.00078 -0.00051
O12 -0.00137 -0.00270 0.00018
O13 0.00731 -0.00033 0.00051
O14 0.00237 0.00023 0.00105
O15 -0.01033 -0.00247 -0.00116
O16 -0.00477 -0.00361 -0.00229
O17 0.00103 -0.00030 -0.00081
O18 0.00368 -0.00279 0.00167
O19 -0.01187 -0.00681 -0.00065
O20 0.00195 0.00249 0.00513
O21 -0.00073 0.00046 0.00692
O22 -0.00136 -0.00109 0.00008
O23 0.00504 -0.00052 -0.00220
O24 0.00068 0.00395 -0.00461
O25 -0.00108 0.00031 0.00055
O26 -0.00238 -0.00091 0.00203
O27 -0.00170 -0.00110 0.00056
O28 0.00082 0.00040 0.00014
O29 0.00199 -0.00107 -0.00707
O30 -0.00251 -0.00067 0.00033
O31 0.00136 -0.00020 -0.00073
O32 -0.00144 0.00031 0.00115
O33 -0.00089 -0.00039 0.00199
O34 0.00005 -0.00634 0.00649
O35 0.00119 0.00010 0.00084
O36 0.00118 0.00108 0.00029
Se1 -0.00295 0.01054 0.00155
Se2 -0.00115 -0.00220 0.00007
Se3 0.00143 0.00560 0.00114
Se4 -0.01310 0.00001 -0.02764
Se5 -0.00406 -0.00005 0.01660
Se6 0.00018 0.01013 -0.01327
Se7 -0.00209 -0.00035 0.00126
Se8 -0.01104 -0.01030 -0.00507
Se9 -0.00118 0.00019 0.00070
Se10 0.00285 0.00125 -0.00229
Se11 -0.01751 -0.00848 0.01533
Se12 0.00166 0.00041 -0.00093
Sr1 0.00295 -0.00266 -0.00020
Sr2 -0.01608 -0.00111 0.00110
Sr3 -0.00307 0.00201 0.00140
Sr4 0.07067 0.00461 0.00375
Ba1 -0.00205 0.00072 0.00065
Ba2 0.00382 -0.00265 -0.00006
Ba3 -0.00540 0.00625 -0.00061
Ba4 -0.00539 -0.00080 -0.00038
Ba5 0.00156 -0.00199 -0.00036
Ba6 0.00706 0.00159 0.00098
Pb1 -0.00194 0.00056 -0.00185
Pb2 0.00275 -0.00142 -0.00250

Sr4 moved by -0.00213 0.01485 -0.00001; energy -160025.062433
O1 -0.00383 0.00815 0.00173
O2 0.00859 -0.00643 -0.00307
O3 -0.00022 -0.00084 -0.00064
O4 0.00504 0.00953 -0.00488
O5 -0.00374 0.00313 -0.00875
O6 -0.00040 -0.00295 0.00001
O7 0.00363 -0.00574 -0.00722
O8 -0.00037 0.00863 0.00394
O9 -0.00035 -0.00121 0.00032
O10 -0.00143 -0.00251 0.00023
O11 0.00871 0.01496 0.00254
O12 0.00113 -0.01189 0.00350
O13 -0.00264 0.00090 -0.00102
O14 0.00081 0.00016 0.00043
O15 -0.00201 0.00658 0.00018
O16 0.00020 -0.00148 -0.00978
O17 -0.00002 -0.00226 -0.00166
O18 0.00172 -0.00097 0.00165
O19 0.00333 0.00944 0.00011
O20 -0.00107 -0.00159 -0.00290
O21 0.00044 0.00214 0.00521
O22 -0.00052 -0.00208 0.00058
O23 -0.00347 0.00375 0.00131
O24 -0.00007 -0.00085 0.00234
O25 -0.00004 -0.00123 -0.00047
O26 -0.00590 0.00791 -0.00150
O27 -0.00104 -0.00116 -0.00022
O28 0.00002 -0.00074 -0.00135
O29 -0.00142 0.00284 0.00242
O30 -0.00009 -0.00040 0.00190
O31 0.00032 0.00028 -0.00099
O32 -0.00030 0.00016 -0.00131
O33 0.00011 -0.00179 0.00320
O34 0.00050 0.00225 0.00239
O35 0.00082 -0.00124 0.00022
O36 -0.00031 -0.00106 0.00170
Se1 -0.02218 0.02214 0.00305
Se2 -0.00063 0.00218 -0.00062
Se3 -0.00696 0.02112 0.01810
Se4 0.00297 -0.00886 -0.00651
Se5 0.00287 -0.00472 -0.00732
Se6 -0.00393 0.00164 -0.01164
Se7 -0.00066 0.00082 0.00291
Se8 0.00761 0.00258 0.00408
Se9 -0.00059 0.00214 0.00033
Se10 0.00110 0.00030 -0.00360
Se11 0.00905 -0.01284 0.00033
Se12 0.00056 0.00268 0.00120
Sr1 0.00298 0.00475 0.00744
Sr2 -0.00110 -0.00450 0.00132
Sr3 -0.00161 -0.00067 0.00224
Sr4 0.00590 -0.08628 0.01443
Ba1 -0.00128 -0.00126 0.00398
Ba2 0.00416 0.01039 -0.00504
Ba3 -0.00600 0.00503 -0.00437
Ba4 -0.00079 -0.00043 -0.00247
Ba5 0.00169 0.01003 -0.00468
Ba6 0.00016 -0.00083 -0.00391
Pb1 -0.00135 0.00546 -0.00268
Pb2 0.00188 -0.00325 0.00330

Sr4 moved by 0.00213 -0.01485 0.00001; energy -160025.062425
O1 0.00671 -0.00959 -0.00137
O2 -0.00845 0.00624 0.00224
O3 0.00054 0.00045 0.00090
O4 -0.00454 -0.01081 0.00412
O5 0.00405 -0.00508 0.00869
O6 0.00048 0.00286 0.00051
O7 -0.00320 0.00491 0.00714
O8 0.00032 -0.00834 -0.00399
O9 -0.00014 0.00192 -0.00022
O10 0.00139 0.00494 0.00045
O11 -0.00825 -0.01282 -0.00278
O12 -0.00177 0.01215 -0.00489
O13 0.00360 -0.00171 0.00119
O14 0.00055 0.00006 -0.00029
O15 0.00045 -0.00320 -0.00071
O16 -0.00154 0.00045 0.01095
O17 0.00005 0.00055 -0.00181
O18 -0.00369 0.00163 -0.00108
O19 -0.00360 -0.01072 -0.00174
O20 0.00135 0.00192 0.00445
O21 -0.00091 -0.00125 -0.00354
O22 -0.00054 0.00196 -0.00071
O23 0.00390 -0.00252 -0.00195
O24 0.00039 0.00142 -0.00356
O25 -0.00080 0.00115 0.00197
O26 0.00644 -0.00787 0.00227
O27 -0.00118 0.00000 0.00141
O28 0.00072 -0.00011 0.00025
O29 0.00165 -0.00272 -0.00183
O30 -0.00136 -0.00078 -0.00014
O31 0.00159 -0.00073 0.00006
O32 -0.00022 0.00089 0.00369
O33 -0.00035 0.00212 0.00056
O34 -0.00111 -0.00393 -0.00166
O35 0.00060 0.00171 0.00167
O36 -0.00007 0.00101 -0.00065
Se1 0.02106 -0.02272 -0.00059
Se2 0.00080 -0.00314 -0.00120
Se3 0.00665 -0.01937 -0.01887
Se4 -0.00607 0.01170 0.00436
Se5 -0.00286 0.00526 0.01027
Se6 0.00723 -0.00592 0.01023
Se7 -0.00092 0.00031 0.00293
Se8 -0.00824 -0.00489 -0.00541
Se9 -0.00091 -0.00109 0.00027
Se10 0.00201 0.00028 -0.00107
Se11 -0.00993 0.01348 -0.00153
Se12 0.00159 -0.00279 -0.00317
Sr1 -0.00272 -0.00490 -0.00829
Sr2 0.00116 0.00472 -0.00070
Sr3 0.00105 0.00140 -0.00315
Sr4 -0.00579 0.08639 -0.01451
Ba1 0.00255 0.00069 -0.00298
Ba2 -0.00163 -0.01058 0.00533
Ba3 0.00735 -0.00476 0.00401
Ba4 -0.00031 -0.00036 0.00277
Ba5 -0.00280 -0.00949 0.00294
Ba6 0.00084 0.00200 0.00330
Pb1 -0.00018 -0.00546 0.00067
Pb2 -0.00294 0.00313 -0.00522

Sr4 moved by -0.00066 -0.00457 0.01427; energy -160025.062416
O1 -0.00555 -0.00093 0.00571
O2 -0.00016 0.00033 0.00248
O3 -0.00040 -0.00350 0.00243
O4 0.00486 -0.00641 0.00439
O5 0.00124 -0.00062 0.01161
O6 0.00045 0.00055 0.00167
O7 -0.00076 0.00094 0.00418
O8 -0.00189 -0.00156 0.00719
O9 0.00043 0.00196 0.00295
O10 -0.00082 -0.00005 0.00239
O11 -0.00233 -0.00273 0.00576
O12 -0.00113 0.00123 0.00007
O13 -0.00027 -0.00122 0.00243
O14 0.00071 0.00002 -0.00216
O15 0.00178 0.00382 0.00473
O16 -0.00101 -0.01366 0.00083
O17 -0.00008 -0.00133 -0.00446
O18 -0.00688 0.00446 -0.00172
O19 -0.00649 -0.00948 0.00250
O20 0.00002 0.00037 0.00285
O21 -0.00098 0.00010 -0.00726
O22 -0.00022 0.00184 -0.00250
O23 0.00691 -0.00143 -0.00349
O24 0.00147 0.00693 -0.00778
O25 0.00051 -0.00162 -0.00033
O26 0.00488 -0.00499 0.01005
O27 -0.00066 0.00023 -0.00117
O28 0.00029 -0.00052 -0.00235
O29 0.00193 -0.00225 -0.00707
O30 -0.00113 0.00093 -0.00188
O31 0.00026 -0.00074 -0.00313
O32 0.00013 -0.00150 -0.00279
O33 -0.00035 0.00045 0.00018
O34 -0.00312 0.00383 -0.00444
O35 0.00008 0.00006 -0.00069
O36 0.00047 0.00288 -0.00135
Se1 0.00507 -0.00324 -0.00388
Se2 0.00010 0.00042 -0.00466
Se3 0.00087 0.00953 -0.01419
Se4 0.01876 -0.00105 0.00728
Se5 -0.01048 -0.00243 0.02550
Se6 0.00994 -0.01526 0.01709
Se7 -0.00070 0.00029 0.00685
Se8 0.00118 0.00221 -0.00469
Se9 -0.00045 -0.00079 0.00333
Se10 0.00170 -0.00126 0.00102
Se11 -0.01860 0.00491 0.00588
Se12 0.00000 0.00012 0.00270
Sr1 -0.00090 0.00562 -0.00102
Sr2 -0.00184 0.00219 -0.00886
Sr3 -0.00017 0.00465 0.00136
Sr4 0.00091 0.04035 -0.07941
Ba1 -0.00069 0.00255 0.00163
Ba2 0.00025 -0.00837 0.00045
Ba3 0.00271 -0.00515 -0.00310
Ba4 -0.00053 -0.00296 0.00803
Ba5 -0.00092 -0.00716 -0.00085
Ba6 0.00017 -0.00241 0.01529
Pb1 0.00026 -0.00309 -0.00019
Pb2 0.00119 0.00393 0.00462

Sr4 moved by 0.00066 0.00457 -0.01427; energy -160025.062418
O1 0.00856 -0.00031 -0.00472
O2 0.00039 -0.00056 -0.00336
O3 0.00072 0.00308 -0.00214
O4 -0.00434 0.00500 -0.00508
O5 -0.00127 0.00017 -0.01182
O6 -0.00034 -0.00064 -0.00114
O7 0.00116 -0.00170 -0.00417
O8 0.00186 0.00190 -0.00718
O9 -0.00092 -0.00126 -0.00287
O10 0.00076 0.00249 -0.00173
O11 0.00299 0.00264 -0.00626
O12 0.00049 -0.00092 -0.00149
O13 0.00118 0.00044 -0.00227
O14 0.00065 0.00018 0.00228
O15 -0.00385 -0.00032 -0.00578
O16 -0.00032 0.01278 0.00014
O17 0.00011 -0.00040 0.00096
O18 0.00497 -0.00386 0.00229
O19 0.00694 0.00881 -0.00476
O20 0.00026 -0.00006 -0.00134
O21 0.00053 0.00079 0.00894
O22 -0.00084 -0.00199 0.00235
O23 -0.00656 0.00269 0.00286
O24 -0.00118 -0.00641 0.00656
O25 -0.00135 0.00155 0.00181
O26 -0.00477 0.00454 -0.00857
O27 -0.00155 -0.00137 0.00237
O28 0.00044 -0.00035 0.00126
O29 -0.00168 0.00236 0.00765
O30 -0.00033 -0.00206 0.00366
O31 0.00165 0.00031 0.00221
O32 -0.00065 0.00251 0.00515
O33 0.00011 -0.00011 0.00364
O34 0.00246 -0.00549 0.00518
O35 0.00132 0.00041 0.00259
O36 -0.00085 -0.00292 0.00241
Se1 -0.00587 0.00221 0.00627
Se2 0.00005 -0.00136 0.00284
Se3 -0.00130 -0.00738 0.01388
Se4 -0.02147 0.00392 -0.00936
Se5 0.01074 0.00304 -0.02288
Se6 -0.00679 0.01120 -0.01863
Se7 -0.00088 0.00088 -0.00098
Se8 -0.00170 -0.00448 0.00345
Se9 -0.00103 0.00182 -0.00275
Se10 0.00144 0.00179 -0.00573
Se11 0.01745 -0.00429 -0.00702
Se12 0.00215 -0.00020 -0.00465
Sr1 0.00110 -0.00578 0.00003
Sr2 0.00194 -0.00195 0.00953
Sr3 -0.00037 -0.00385 -0.00229
Sr4 -0.00097 -0.04032 0.07940
Ba1 0.00194 -0.00316 -0.00059
Ba2 0.00222 0.00821 -0.00003
Ba3 -0.00147 0.00543 0.00265
Ba4 -0.00056 0.00215 -0.00773
Ba5 -0.00013 0.00767 -0.00100
Ba6 0.00080 0.00356 -0.01572
Pb1 -0.00176 0.00313 -0.00176
Pb2 -0.00225 -0.00414 -0.00655

Ba1 moved by 0.01500 0.00000 0.00000; energy -160025.062399
O1 0.00199 -0.00074 0.00034
O2 0.00238 0.00224 -0.00335
O3 0.00046 0.00021 0.00034
O4 -0.00013 -0.00146 -0.00092
O5 -0.00209 0.00150 0.00722
O6 0.00180 -0.00010 0.00100
O7 -0.00058 -0.00043 -0.00013
O8 0.00106 0.00048 0.00018
O9 0.00047 0.00079 -0.00010
O10 -0.00055 0.00624 -0.00478
O11 -0.00010 0.00001 -0.00025
O12 -0.00187 -0.00099 -0.00077
O13 0.00433 0.00032 0.00078
O14 -0.00057 0.00091 0.00036
O15 -0.00317 -0.00059 -0.00023
O16 -0.00689 -0.00297 0.00235
O17 0.00511 -0.00422 -0.00121
O18 -0.00160 0.00127 0.00032
O19 0.00041 0.00056 0.00036
O20 0.01153 -0.00395 -0.00183
O21 -0.00156 -0.00004 0.00134
O22 -0.00367 -0.00441 0.00052
O23 0.00355 0.00109 -0.00043
O24 0.00142 0.00316 -0.00137
O25 -0.00740 0.00080 0.00024
O26 -0.00115 -0.00008 -0.00052
O27 0.00832 0.00372 0.00562
O28 0.00532 0.00171 -0.00004
O29 -0.00067 -0.00055 -0.00039
O30 -0.00555 0.00124 0.00065
O31 0.01061 0.00803 -0.00391
O32 -0.00240 -0.00210 -0.00224
O33 0.00018 0.00073 -0.00317
O34 0.00046 0.00021 0.00031
O35 -0.00342 0.00134 0.00211
O36 -0.00084 -0.00304 0.00415
Se1 -0.00008 -0.00017 0.00110
Se2 -0.00105 -0.00122 -0.00099
Se3 0.01852 0.00875 -0.01731
Se4 -0.00189 0.00083 -0.00117
Se5 0.00136 -0.00989 0.00114
Se6 0.00345 -0.00051 -0.00167
Se7 -0.00252 -0.00596 0.00075
Se8 0.01252 -0.00062 0.02403
Se9 0.00293 0.00081 -0.01504
Se10 0.00405 -0.01171 0.00829
Se11 0.00046 0.00125 0.00082
Se12 0.01536 0.01097 0.00421
Sr1 -0.00260 0.00138 0.00140
Sr2 -0.00260 0.00265 0.00030
Sr3 0.00237 -0.00036 -0.00055
Sr4 0.00265 -0.00120 -0.00177
Ba1 -0.09094 -0.00556 -0.00184
Ba2 -0.00095 0.00272 -0.00043
Ba3 -0.00603 -0.00105 -0.00170
Ba4 -0.00283 0.00188 0.00017
Ba5 0.00413 0.00054 -0.00051
Ba6 0.00099 0.00067 0.00047
Pb1 0.00527 -0.00644 -0.00010
Pb2 0.02225 0.00135 -0.00219

Ba1 moved by -0.01500 0.00000 0.00000; energy -160025.062384
O1 0.00078 -0.00076 -0.00015
O2 -0.00242 -0.00262 0.00271
O3 -0.00013 -0.00063 -0.00007
O4 0.00072 0.00010 0.00014
O5 0.00206 -0.00181 -0.00741
O6 -0.00170 0.00002 -0.00047
O7 0.00099 -0.00035 0.00011
O8 -0.00121 -0.00016 -0.00031
O9 -0.00095 -0.00008 0.00021
O10 0.00055 -0.00374 0.00539
O11 0.00080 -0.00012 -0.00024
O12 0.00124 0.00128 -0.00063
O13 -0.00321 -0.00110 -0.00046
O14 0.00199 -0.00071 -0.00024
O15 0.00171 0.00387 -0.00018
O16 0.00503 0.00220 -0.00108
O17 -0.00510 0.00242 -0.00231
O18 -0.00033 -0.00067 0.00025
O19 -0.00092 -0.00196 -0.00170
O20 -0.00974 0.00411 0.00370
O21 0.00108 0.00090 0.00035
O22 0.00260 0.00429 -0.00067
O23 -0.00323 0.00014 -0.00020
O24 -0.00115 -0.00260 0.00017
O25 0.00649 -0.00085 0.00125
O26 0.00184 0.00027 0.00110
O27 -0.01096 -0.00480 -0.00500
O28 -0.00456 -0.00268 -0.00116
O29 0.00091 0.00066 0.00096
O30 0.00406 -0.00241 0.00113
O31 -0.00830 -0.00809 0.00250
O32 0.00188 0.00314 0.00463
O33 -0.00041 -0.00039 0.00696
O34 -0.00106 -0.00182 0.00040
O35 0.00484 -0.00087 -0.00020
O36 0.00047 0.00300 -0.00311
Se1 -0.00083 -0.00075 0.00130
Se2 0.00120 0.00027 -0.00084
Se3 -0.01912 -0.00690 0.01718
Se4 -0.00107 0.00195 -0.00080
Se5 -0.00110 0.01042 0.00166
Se6 -0.00011 -0.00359 0.00025
Se7 0.00086 0.00725 0.00516
Se8 -0.01307 -0.00159 -0.02482
Se9 -0.00444 0.00025 0.01557
Se10 -0.00090 0.01225 -0.01301
Se11 -0.00143 -0.00066 -0.00193
Se12 -0.01338 -0.01129 -0.00627
Sr1 0.00284 -0.00154 -0.00232
Sr2 0.00267 -0.00242 0.00027
Sr3 -0.00293 0.00112 -0.00037
Sr4 -0.00266 0.00191 0.00175
Ba1 0.09154 0.00500 0.00271
Ba2 0.00346 -0.00293 0.00078
Ba3 0.00730 0.00133 0.00125
Ba4 0.00170 -0.00270 0.00017
Ba5 -0.00518 0.00002 -0.00129
Ba6 0.00001 0.00049 -0.00102
Pb1 -0.00680 0.00636 -0.00188
Pb2 -0.02320 -0.00141 0.00015

Ba1 moved by -0.00213 0.01485 -0.00001; energy -160025.062289
O1 0.00199 -0.00228 -0.00149
O2 -0.00456 0.00879 -0.00417
O3 0.00036 -0.00065 -0.00052
O4 -0.00009 -0.00088 -0.00133
O5 -0.00129 0.00255 0.00140
O6 0.00023 0.00019 0.00150
O7 0.00007 0.00001 -0.00002
O8 -0.00013 -0.00033 -0.00290
O9 -0.00020 -0.00152 0.00201
O10 0.00119 0.00496 0.00192
O11 0.00071 -0.00148 -0.00040
O12 0.00003 -0.00133 0.00136
O13 -0.00376 0.00757 0.00310
O14 0.00886 -0.00567 -0.00206
O15 -0.00146 0.00050 -0.00066
O16 0.00005 0.01064 -0.00243
O17 -0.00253 0.00891 -0.00873
O18 -0.00052 -0.00391 -0.00004
O19 0.00305 -0.00609 -0.00789
O20 -0.00213 0.00636 0.00227
O21 -0.00013 -0.00079 0.00046
O22 -0.00157 -0.00300 -0.00033
O23 0.00950 0.01974 0.00349
O24 0.00114 -0.01216 0.00309
O25 -0.00399 0.00227 -0.00010
O26 0.00048 0.00010 0.00043
O27 -0.00442 0.00431 -0.00242
O28 0.00038 -0.00028 -0.00642
O29 -0.00015 -0.00153 -0.00001
O30 0.00176 -0.00040 0.00194
O31 0.00583 0.00993 -0.00128
O32 -0.00177 -0.00093 -0.00149
O33 0.00087 0.00182 0.00552
O34 -0.00022 -0.00289 0.00091
O35 -0.00237 0.00359 0.00233
O36 -0.00045 -0.00084 0.00325
Se1 -0.00037 0.00174 0.00061
Se2 -0.00015 -0.00088 -0.00266
Se3 0.00960 -0.01188 0.00109
Se4 -0.00223 0.00425 0.00138
Se5 -0.02171 0.02366 0.00363
Se6 0.00012 0.00125 -0.00028
Se7 -0.00802 0.02497 0.02153
Se8 0.00434 -0.01104 -0.00418
Se9 0.00201 -0.00495 -0.00862
Se10 -0.00416 0.00170 -0.01188
Se11 -0.00033 0.00043 -0.00013
Se12 0.01075 0.00472 0.00395
Sr1 0.00186 -0.00307 0.00239
Sr2 0.00331 0.00541 0.00812
Sr3 -0.00209 -0.00051 0.00294
Sr4 -0.00141 -0.00059 0.00280
Ba1 0.00835 -0.10449 0.01237
Ba2 0.00360 0.01064 -0.00395
Ba3 0.00035 -0.00158 -0.00362
Ba4 0.00268 0.01024 -0.00511
Ba5 -0.00087 0.00014 -0.00327
Ba6 0.00025 0.00501 -0.00118
Pb1 -0.00931 0.00639 -0.00710
Pb2 -0.00133 -0.00682 0.00089

Ba1 moved by 0.00213 -0.01485 0.00001; energy -160025.062300
O1 0.00079 0.00078 0.00170
O2 0.00461 -0.00917 0.00350
O3 -0.00004 0.00022 0.00079
O4 0.00066 -0.00046 0.00054
O5 0.00126 -0.00287 -0.00152
O6 -0.00012 -0.00029 -0.00100
O7 0.00034 -0.00080 -0.00002
O8 -0.00001 0.00068 0.00279
O9 -0.00030 0.00221 -0.00195
O10 -0.00124 -0.00258 -0.00124
O11 0.00002 0.00138 -0.00011
O12 -0.00066 0.00159 -0.00278
O13 0.00481 -0.00832 -0.00278
O14 -0.00756 0.00591 0.00221
O15 0.00001 0.00286 0.00024
O16 -0.00159 -0.01151 0.00363
O17 0.00296 -0.01227 0.00538
O18 -0.00144 0.00450 0.00060
O19 -0.00350 0.00464 0.00644
O20 0.00246 -0.00604 -0.00067
O21 -0.00034 0.00168 0.00124
O22 0.00048 0.00280 0.00021
O23 -0.00916 -0.01638 -0.00382
O24 -0.00084 0.01267 -0.00427
O25 0.00315 -0.00238 0.00158
O26 0.00020 0.00012 0.00018
O27 0.00213 -0.00548 0.00349
O28 0.00040 -0.00084 0.00524
O29 0.00038 0.00166 0.00062
O30 -0.00323 -0.00070 -0.00017
O31 -0.00371 -0.01027 0.00011
O32 0.00125 0.00194 0.00384
O33 -0.00108 -0.00146 -0.00174
O34 -0.00037 0.00131 -0.00018
O35 0.00379 -0.00315 -0.00045
O36 0.00007 0.00084 -0.00222
Se1 -0.00055 -0.00266 0.00180
Se2 0.00030 -0.00004 0.00087
Se3 -0.00991 0.01405 -0.00165
Se4 -0.00073 -0.00148 -0.00338
Se5 0.02148 -0.02277 -0.00074
Se6 0.00323 -0.00539 -0.00113
Se7 0.00657 -0.02423 -0.01613
Se8 -0.00508 0.00878 0.00272
Se9 -0.00353 0.00600 0.00933
Se10 0.00723 -0.00136 0.00721
Se11 -0.00061 0.00012 -0.00101
Se12 -0.00868 -0.00478 -0.00595
Sr1 -0.00167 0.00296 -0.00332
Sr2 -0.00315 -0.00514 -0.00741
Sr3 0.00158 0.00132 -0.00387
Sr4 0.00137 0.00121 -0.00283
Ba1 -0.00712 0.10385 -0.01129
Ba2 -0.00120 -0.01090 0.00442
Ba3 0.00092 0.00186 0.00315
Ba4 -0.00371 -0.01100 0.00533
Ba5 -0.00019 0.00044 0.00146
Ba6 0.00070 -0.00387 0.00058
Pb1 0.00794 -0.00637 0.00520
Pb2 0.00024 0.00660 -0.00277

Ba1 moved by -0.00066 -0.00457 0.01427; energy -160025.062293
O1 0.00190 -0.00173 -0.00107
O2 0.00233 -0.00897 0.01277
O3 0.00040 0.00048 -0.00168
O4 0.00025 -0.00079 -0.00185
O5 0.00182 -0.00280 -0.00663
O6 -0.00022 0.00108 -0.00279
O7 -0.00020 -0.00121 -0.00288
O8 0.00020 -0.00186 -0.00382
O9 -0.00052 0.00055 -0.00174
O10 -0.00354 0.00507 -0.00356
O11 0.00019 -0.00015 -0.00141
O12 0.00044 0.00277 -0.00254
O13 -0.00474 0.00197 0.00827
O14 0.00149 -0.00026 0.00317
O15 -0.00154 -0.00097 0.00185
O16 0.00260 -0.00612 0.00822
O17 0.00143 -0.00478 0.00898
O18 -0.00108 0.00174 0.00162
O19 -0.00109 0.00063 0.00345
O20 0.00002 -0.00144 0.00955
O21 0.00030 0.00201 0.00364
O22 -0.00116 -0.00185 0.00201
O23 -0.00256 -0.00342 0.00427
O24 -0.00053 0.00143 0.00041
O25 -0.00076 -0.00119 0.00260
O26 0.00051 0.00003 -0.00167
O27 0.00646 0.00209 0.01157
O28 -0.00004 -0.01148 0.00459
O29 0.00015 -0.00039 -0.00227
O30 -0.00748 0.00225 -0.00066
O31 -0.00617 -0.01095 0.00444
O32 -0.00069 0.00022 0.00320
O33 -0.00101 0.00047 -0.00683
O34 0.00002 0.00124 -0.00217
O35 0.00731 -0.00138 -0.00071
O36 0.00156 0.00610 -0.00610
Se1 -0.00042 -0.00142 0.00418
Se2 0.00015 -0.00179 0.00270
Se3 -0.02095 0.00652 0.00629
Se4 -0.00218 0.00149 0.00269
Se5 0.00503 -0.00265 -0.00389
Se6 0.00235 -0.00179 -0.00442
Se7 -0.00138 0.01090 -0.01184
Se8 0.01965 -0.00354 0.00534
Se9 -0.01169 -0.00225 0.02316
Se10 0.01055 -0.01336 0.01510
Se11 -0.00044 0.00033 0.00294
Se12 0.00262 0.00419 -0.00512
Sr1 0.00153 0.00392 0.00589
Sr2 -0.00074 0.00548 -0.00022
Sr3 -0.00153 0.00299 0.00087
Sr4 0.00004 0.00409 0.00143
Ba1 0.00419 0.04308 -0.09620
Ba2 0.00079 -0.00861 0.00050
Ba3 0.00013 -0.00281 0.01675
Ba4 -0.00189 -0.00815 0.00048
Ba5 -0.00023 -0.00195 0.00660
Ba6 0.00118 -0.00137 0.00040
Pb1 0.00141 -0.00554 -0.00376
Pb2 -0.00422 0.00387 -0.01412

Ba1 moved by 0.00066 0.00457 -0.01427; energy -160025.062275
O1 0.00089 0.00022 0.00126
O2 -0.00272 0.00806 -0.01270
O3 -0.00009 -0.00089 0.00196
O4 0.00032 -0.00057 0.00107
O5 -0.00182 0.00246 0.00648
O6 0.00030 -0.00113 0.00333
O7 0.00061 0.00044 0.00287
O8 -0.00035 0.00216 0.00369
O9 0.00002 0.00017 0.00187
O10 0.00342 -0.00266 0.00424
O11 0.00051 0.00005 0.00092
O12 -0.00106 -0.00249 0.00116
O13 0.00593 -0.00247 -0.00740
O14 -0.00010 0.00046 -0.00307
O15 0.00009 0.00429 -0.00223
O16 -0.00407 0.00515 -0.00701
O17 -0.00138 0.00294 -0.01255
O18 -0.00086 -0.00115 -0.00105
O19 0.00061 -0.00201 -0.00478
O20 0.00040 0.00180 -0.00789
O21 -0.00079 -0.00114 -0.00197
O22 0.00007 0.00169 -0.00215
O23 0.00290 0.00475 -0.00487
O24 0.00083 -0.00084 -0.00163
O25 -0.00012 0.00111 -0.00113
O26 0.00018 0.00016 0.00226
O27 -0.00943 -0.00316 -0.01120
O28 0.00085 0.01048 -0.00598
O29 0.00008 0.00050 0.00283
O30 0.00609 -0.00341 0.00243
O31 0.00894 0.01117 -0.00606
O32 0.00016 0.00080 -0.00088
O33 0.00081 -0.00012 0.01063
O34 -0.00062 -0.00288 0.00288
O35 -0.00597 0.00186 0.00258
O36 -0.00198 -0.00616 0.00713
Se1 -0.00048 0.00050 -0.00180
Se2 0.00003 0.00081 -0.00455
Se3 0.02024 -0.00436 -0.00679
Se4 -0.00078 0.00131 -0.00467
Se5 -0.00484 0.00305 0.00670
Se6 0.00099 -0.00234 0.00300
Se7 -0.00023 -0.00965 0.01782
Se8 -0.01999 0.00131 -0.00675
Se9 0.01043 0.00336 -0.02277
Se10 -0.00764 0.01399 -0.01995
Se11 -0.00051 0.00027 -0.00406
Se12 -0.00039 -0.00422 0.00324
Sr1 -0.00134 -0.00414 -0.00687
Sr2 0.00083 -0.00522 0.00076
Sr3 0.00100 -0.00223 -0.00176
Sr4 -0.00007 -0.00339 -0.00148
Ba1 -0.00273 -0.04403 0.09746
Ba2 0.00167 0.00830 -0.00016
Ba3 0.00112 0.00309 -0.01699
Ba4 0.00080 0.00742 -0.00012
Ba5 -0.00083 0.00251 -0.00842
Ba6 -0.00019 0.00255 -0.00093
Pb1 -0.00294 0.00558 0.00173
Pb2 0.00318 -0.00408 0.01232

Ba2 moved by 0.01500 0.00000 0.00000; energy -160025.062452
O1 0.00345 -0.00095 0.00079
O2 0.00303 -0.00007 -0.00058
O3 -0.00129 0.00481 -0.00505
O4 -0.00133 -0.00197 0.00005
O5 0.00051 0.00099 0.00096
O6 0.00413 0.00015 0.00093
O7 -0.00192 0.00073 0.00685
O8 0.00058 0.00077 -0.00042
O9 0.00819 -0.00520 -0.00325
O10 -0.00272 -0.00151 0.00039
O11 0.00234 0.00113 -0.00167
O12 -0.00643 -0.00229 0.00190
O13 -0.00001 -0.00037 0.00004
O14 -0.00344 0.00104 0.00117
O15 -0.00351 -0.00239 0.00038
O16 0.00032 0.00246 -0.00042
O17 0.00745 0.00520 -0.00303
O18 -0.00845 0.00117 0.00001
O19 0.00575 -0.00253 0.00001
O20 -0.00101 -0.00034 0.00134
O21 -0.00260 -0.00246 -0.00294
O22 0.00656 0.00450 0.00196
O23 -0.00140 0.00173 -0.00001
O24 0.00566 0.00273 -0.00040
O25 -0.00484 0.00205 0.00045
O26 0.00003 0.00022 0.00035
O27 -0.00028 0.00048 0.00054
O28 0.00043 -0.00336 0.00271
O29 -0.00055 -0.00004 0.00054
O30 -0.00010 -0.00062 0.00117
O31 -0.00002 -0.00076 -0.00122
O32 0.00029 0.00100 -0.00328
O33 0.00100 0.00050 0.00208
O34 0.00024 -0.00025 0.00045
O35 -0.00093 0.00004 0.00001
O36 -0.00085 -0.00085 0.00016
Se1 0.01738 0.00866 -0.01565
Se2 0.01268 -0.00018 0.02355
Se3 0.00215 -0.00840 -0.00033
Se4 -0.00293 0.00042 -0.00075
Se5 -0.00163 -0.00699 -0.00015
Se6 0.01786 0.01054 0.00493
Se7 0.00264 0.00101 -0.01114
Se8 0.00091 0.00081 -0.00174
Se9 0.00041 0.00159 0.00159
Se10 0.00120 -0.00020 -0.00251
Se11 -0.00017 0.00061 -0.00094
Se12 0.00313 -0.01154 0.00877
Sr1 -0.00596 -0.00125 -0.00193
Sr2 0.00636 -0.00560 0.00102
Sr3 0.00417 0.00070 -0.00002
Sr4 -0.00260 0.00289 -0.00037
Ba1 -0.00160 0.00181 0.00063
Ba2 -0.08447 -0.00388 -0.00365
Ba3 -0.00200 0.00273 -0.00014
Ba4 0.00247 -0.00123 -0.00014
Ba5 0.00236 -0.00142 -0.00273
Ba6 -0.00254 0.00198 0.00137
Pb1 0.02149 0.00139 -0.00241
Pb2 0.00045 -0.00021 -0.00024

Ba2 moved by -0.01500 0.00000 0.00000; energy -160025.062418
O1 -0.00067 -0.00055 -0.00059
O2 -0.00291 -0.00017 -0.00029
O3 0.00163 -0.00522 0.00527
O4 0.00190 0.00063 -0.00084
O5 -0.00057 -0.00131 -0.00108
O6 -0.00385 -0.00022 -0.00026
O7 0.00233 -0.00150 -0.00690
O8 -0.00071 -0.00044 0.00030
O9 -0.00735 0.00568 0.00364
O10 0.00267 0.00393 0.00026
O11 -0.00184 -0.00135 0.00135
O12 0.00533 0.00269 -0.00314
O13 0.00097 -0.00041 0.00013
O14 0.00482 -0.00083 -0.00104
O15 0.00205 0.00571 -0.00078
O16 -0.00171 -0.00335 0.00152
O17 -0.00705 -0.00660 -0.00087
O18 0.00642 -0.00054 0.00057
O19 -0.00624 0.00110 -0.00140
O20 0.00130 0.00065 0.00022
O21 0.00211 0.00334 0.00464
O22 -0.00802 -0.00455 -0.00256
O23 0.00187 -0.00049 -0.00061
O24 -0.00529 -0.00231 -0.00091
O25 0.00398 -0.00213 0.00105
O26 0.00065 -0.00002 0.00025
O27 -0.00193 -0.00164 0.00066
O28 0.00031 0.00250 -0.00382
O29 0.00078 0.00016 0.00002
O30 -0.00136 -0.00055 0.00060
O31 0.00194 0.00032 0.00028
O32 -0.00080 0.00004 0.00565
O33 -0.00124 -0.00017 0.00172
O34 -0.00084 -0.00134 0.00026
O35 0.00234 0.00042 0.00187
O36 0.00048 0.00081 0.00089
Se1 -0.01848 -0.00981 0.01837
Se2 -0.01248 -0.00067 -0.02489
Se3 -0.00235 0.01046 -0.00013
Se4 -0.00004 0.00234 -0.00123
Se5 0.00160 0.00765 0.00299
Se6 -0.01474 -0.01497 -0.00649
Se7 -0.00423 0.00017 0.01696
Se8 -0.00152 -0.00310 0.00043
Se9 -0.00191 -0.00055 -0.00099
Se10 0.00192 0.00075 -0.00218
Se11 -0.00077 -0.00005 -0.00017
Se12 -0.00096 0.01143 -0.01075
Sr1 0.00619 0.00110 0.00096
Sr2 -0.00626 0.00578 -0.00041
Sr3 -0.00470 0.00007 -0.00088
Sr4 0.00261 -0.00220 0.00031
Ba1 0.00281 -0.00241 0.00041
Ba2 0.08644 0.00387 0.00381
Ba3 0.00322 -0.00249 -0.00031
Ba4 -0.00359 0.00041 0.00044
Ba5 -0.00340 0.00201 0.00094
Ba6 0.00355 -0.00083 -0.00190
Pb1 -0.02291 -0.00128 0.00032
Pb2 -0.00147 0.00006 -0.00167

Ba2 moved by -0.00213 0.01485 -0.00001; energy -160025.062296
O1 0.00184 -0.00073 0.00146
O2 0.00859 0.01808 0.00232
O3 0.00048 0.00227 0.00164
O4 0.00016 -0.00175 0.00073
O5 0.00281 -0.00603 -0.00650
O6 -0.00364 0.00655 0.00270
O7 -0.00117 0.00228 0.00178
O8 0.00053 -0.00200 0.00192
O9 -0.00205 0.00798 0.00207
O10 -0.00134 -0.00017 -0.00003
O11 -0.00561 0.00882 -0.00284
O12 0.00107 0.01149 -0.00369
O13 0.00087 -0.00352 0.00018
O14 -0.00221 0.00283 0.00171
O15 -0.00245 -0.00129 -0.00009
O16 0.00014 -0.01243 0.00519
O17 0.00307 0.00807 -0.00104
O18 -0.00466 0.00263 -0.00053
O19 -0.00373 0.00595 -0.00983
O20 0.00011 -0.00092 0.00124
O21 -0.00176 -0.00183 -0.00192
O22 -0.00266 0.00455 -0.00118
O23 0.00924 -0.00580 -0.00295
O24 0.00000 0.00147 -0.00595
O25 0.00229 -0.00083 0.00169
O26 0.00048 -0.00124 -0.00004
O27 -0.00108 -0.00264 0.00129
O28 0.00034 -0.00112 0.00198
O29 0.00007 0.00050 -0.00008
O30 -0.00041 -0.00213 -0.00052
O31 0.00095 -0.00176 -0.00053
O32 0.00053 0.00198 0.00496
O33 -0.00008 -0.00026 -0.00065
O34 -0.00021 -0.00161 -0.00041
O35 0.00094 0.00034 0.00131
O36 -0.00056 -0.00021 -0.00050
Se1 0.00992 -0.01380 0.00204
Se2 0.00418 -0.00840 -0.00559
Se3 -0.02119 0.02462 0.00079
Se4 -0.00193 0.00160 -0.00269
Se5 -0.00815 0.02593 0.02096
Se6 0.01364 0.00447 0.00459
Se7 0.00152 -0.00399 -0.00566
Se8 -0.00133 0.00217 -0.00092
Se9 -0.00073 0.00066 0.00048
Se10 0.00088 0.00312 -0.00013
Se11 -0.00052 0.00201 -0.00070
Se12 -0.00446 0.00264 -0.01069
Sr1 -0.00009 -0.00158 -0.00375
Sr2 -0.00697 0.00467 -0.00420
Sr3 -0.00065 0.00034 -0.00272
Sr4 0.00283 0.01080 -0.00496
Ba1 0.00377 0.01059 -0.00465
Ba2 0.00961 -0.10346 0.00702
Ba3 0.00404 0.00632 0.00842
Ba4 -0.00291 -0.00132 0.00418
Ba5 -0.00195 -0.00067 0.00186
Ba6 0.00262 -0.00238 0.00326
Pb1 -0.00183 -0.00699 0.00093
Pb2 -0.00116 0.00513 -0.00275

Ba2 moved by 0.00213 -0.01485 0.00001; energy -160025.062305
O1 0.00095 -0.00079 -0.00128
O2 -0.00854 -0.01620 -0.00298
O3 -0.00017 -0.00278 -0.00134
O4 0.00041 0.00037 -0.00152
O5 -0.00283 0.00565 0.00627
O6 0.00385 -0.00662 -0.00207
O7 0.00159 -0.00305 -0.00176
O8 -0.00069 0.00231 -0.00209
O9 0.00166 -0.00729 -0.00193
O10 0.00129 0.00268 0.00068
O11 0.00618 -0.00911 0.00254
O12 -0.00185 -0.01117 0.00237
O13 0.00005 0.00273 -0.00002
O14 0.00358 -0.00264 -0.00160
O15 0.00099 0.00454 -0.00028
O16 -0.00150 0.01150 -0.00406
O17 -0.00286 -0.00968 -0.00269
O18 0.00270 -0.00207 0.00109
O19 0.00359 -0.00887 0.00865
O20 0.00018 0.00126 0.00033
O21 0.00127 0.00267 0.00358
O22 0.00151 -0.00465 0.00091
O23 -0.00890 0.00708 0.00237
O24 0.00039 -0.00123 0.00461
O25 -0.00314 0.00081 -0.00020
O26 0.00023 0.00144 0.00062
O27 -0.00113 0.00149 -0.00007
O28 0.00039 0.00028 -0.00311
O29 0.00017 -0.00039 0.00063
O30 -0.00104 0.00097 0.00231
O31 0.00096 0.00133 -0.00035
O32 -0.00103 -0.00092 -0.00260
O33 -0.00015 0.00061 0.00446
O34 -0.00038 -0.00001 0.00111
O35 0.00047 0.00015 0.00060
O36 0.00018 0.00019 0.00156
Se1 -0.01074 0.01297 0.00025
Se2 -0.00418 0.00753 0.00361
Se3 0.02055 -0.02216 -0.00119
Se4 -0.00104 0.00122 0.00075
Se5 0.00833 -0.02584 -0.01862
Se6 -0.01042 -0.00857 -0.00608
Se7 -0.00311 0.00516 0.01165
Se8 0.00074 -0.00450 -0.00037
Se9 -0.00076 0.00034 0.00008
Se10 0.00224 -0.00258 -0.00459
Se11 -0.00044 -0.00142 -0.00041
Se12 0.00657 -0.00291 0.00874
Sr1 0.00031 0.00144 0.00274
Sr2 0.00718 -0.00439 0.00486
Sr3 0.00011 0.00045 0.00180
Sr4 -0.00292 -0.01016 0.00501
Ba1 -0.00245 -0.01114 0.00556
Ba2 -0.00700 0.10312 -0.00642
Ba3 -0.00273 -0.00603 -0.00870
Ba4 0.00184 0.00054 -0.00389
Ba5 0.00087 0.00118 -0.00366
Ba6 -0.00165 0.00357 -0.00380
Pb1 0.00027 0.00693 -0.00287
Pb2 0.00009 -0.00530 0.00079

Ba2 moved by -0.00066 -0.00457 0.01427; energy -160025.062364
O1 0.00076 0.00099 -0.00317
O2 -0.00262 -0.00428 0.00422
O3 -0.00233 0.00436 -0.00381
O4 0.00099 0.00270 -0.00216
O5 -0.00068 0.00172 0.00405
O6 -0.00584 0.00082 0.00987
O7 0.00210 -0.00278 -0.00722
O8 -0.00028 0.00069 -0.00167
O9 -0.00076 -0.00184 0.00877
O10 -0.00059 -0.00093 0.00272
O11 0.00458 -0.00727 0.01095
O12 0.00324 -0.00552 0.00602
O13 0.00053 0.00026 0.00142
O14 0.00679 -0.00120 -0.00175
O15 -0.00104 0.00020 0.00246
O16 -0.00148 0.00069 0.00119
O17 -0.00380 -0.00883 0.00066
O18 -0.00139 -0.00069 0.00236
O19 0.00067 -0.00364 0.01143
O20 0.00065 0.00134 0.00302
O21 -0.00052 0.00087 0.00320
O22 0.00342 0.00334 0.00617
O23 0.00042 0.00030 0.00245
O24 -0.00128 -0.01003 0.00560
O25 -0.00656 0.00362 -0.00071
O26 -0.00015 0.00016 -0.00093
O27 -0.00086 0.00193 -0.00201
O28 0.00134 0.00540 -0.00680
O29 -0.00044 -0.00062 -0.00279
O30 -0.00019 -0.00152 -0.00042
O31 0.00082 -0.00067 -0.00312
O32 -0.00105 0.00090 -0.00710
O33 0.00009 -0.00198 -0.00231
O34 0.00033 0.00042 -0.00177
O35 0.00075 0.00017 -0.00139
O36 0.00007 0.00008 -0.00107
Se1 -0.02152 0.00377 0.00889
Se2 0.02024 -0.00376 0.00520
Se3 0.00501 -0.00280 -0.00496
Se4 -0.00135 -0.00108 0.00278
Se5 0.00118 0.01036 -0.01369
Se6 0.00286 0.00146 -0.00561
Se7 -0.01003 -0.00250 0.02412
Se8 0.00008 -0.00081 -0.00360
Se9 -0.00068 0.00019 0.00405
Se10 0.00089 0.00010 0.00160
Se11 -0.00014 -0.00111 0.00268
Se12 0.00878 -0.01376 0.01558
Sr1 -0.00040 -0.00257 0.01449
Sr2 0.00209 -0.00472 -0.00271
Sr3 0.00002 -0.00178 0.00688
Sr4 -0.00042 -0.00810 0.00019
Ba1 -0.00072 -0.00790 0.00108
Ba2 0.00265 0.03783 -0.08778
Ba3 0.00003 0.00577 -0.00110
Ba4 -0.00194 0.00207 0.00156
Ba5 -0.00067 0.00447 0.00076
Ba6 0.00190 0.00460 0.00712
Pb1 -0.00414 0.00413 -0.01402
Pb2 0.00059 -0.00302 0.00011

Ba2 moved by 0.00066 0.00457 -0.01427; energy -160025.062359
O1 0.00199 -0.00246 0.00337
O2 0.00275 0.00416 -0.00506
O3 0.00259 -0.00483 0.00411
O4 -0.00041 -0.00405 0.00139
O5 0.00064 -0.00202 -0.00416
O6 0.00620 -0.00066 -0.00850
O7 -0.00166 0.00198 0.00721
O8 0.00013 -0.00035 0.00157
O9 0.00040 0.00258 -0.00856
O10 0.00056 0.00340 -0.00205
O11 -0.00434 0.00652 -0.01056
O12 -0.00400 0.00573 -0.00729
O13 0.00042 -0.00105 -0.00125
O14 -0.00549 0.00141 0.00184
O15 -0.00043 0.00307 -0.00283
O16 0.00011 -0.00156 -0.00011
O17 0.00452 0.00766 -0.00476
O18 -0.00060 0.00129 -0.00181
O19 -0.00112 0.00209 -0.01284
O20 -0.00037 -0.00101 -0.00148
O21 0.00002 -0.00002 -0.00157
O22 -0.00509 -0.00335 -0.00698
O23 0.00001 0.00094 -0.00308
O24 0.00171 0.01038 -0.00710
O25 0.00578 -0.00370 0.00220
O26 0.00083 0.00005 0.00153
O27 -0.00135 -0.00312 0.00320
O28 -0.00064 -0.00629 0.00568
O29 0.00067 0.00075 0.00337
O30 -0.00126 0.00036 0.00218
O31 0.00109 0.00023 0.00218
O32 0.00057 0.00014 0.00947
O33 -0.00032 0.00229 0.00609
O34 -0.00093 -0.00200 0.00248
O35 0.00066 0.00028 0.00328
O36 -0.00046 -0.00012 0.00213
Se1 0.02029 -0.00461 -0.00652
Se2 -0.01982 0.00288 -0.00713
Se3 -0.00527 0.00475 0.00450
Se4 -0.00158 0.00382 -0.00478
Se5 -0.00118 -0.00972 0.01660
Se6 0.00059 -0.00549 0.00425
Se7 0.00865 0.00374 -0.01840
Se8 -0.00068 -0.00151 0.00232
Se9 -0.00081 0.00086 -0.00346
Se10 0.00222 0.00047 -0.00629
Se11 -0.00081 0.00168 -0.00380
Se12 -0.00681 0.01373 -0.01767
Sr1 0.00060 0.00242 -0.01529
Sr2 -0.00201 0.00500 0.00326
Sr3 -0.00056 0.00255 -0.00780
Sr4 0.00040 0.00870 -0.00027
Ba1 0.00196 0.00737 -0.00002
Ba2 -0.00013 -0.03828 0.08799
Ba3 0.00121 -0.00551 0.00063
Ba4 0.00084 -0.00290 -0.00122
Ba5 -0.00039 -0.00389 -0.00259
Ba6 -0.00094 -0.00351 -0.00773
Pb1 0.00264 -0.00416 0.01215
Pb2 -0.00162 0.00290 -0.00200

Ba3 moved by 0.01500 0.00000 0.00000; energy -160025.062428
O1 -0.00004 0.00042 0.00038
O2 0.00465 0.00049 0.00124
O3 0.00122 0.00248 -0.00038
O4 -0.00196 -0.00493 0.00001
O5 0.00593 -0.00524 -0.00724
O6 0.00388 0.00132 0.00044
O7 -0.00121 -0.00110 0.00030
O8 0.00607 -0.00117 0.00066
O9 0.00029 0.00150 0.00144
O10 -0.00430 -0.00223 0.00443
O11 -0.00015 0.00004 -0.00033
O12 -0.00304 -0.00252 -0.00092
O13 0.00205 0.00057 -0.00090
O14 0.00148 0.00001 0.00040
O15 -0.00227 0.00025 0.00028
O16 -0.00159 0.00520 -0.00659
O17 0.00089 -0.00061 -0.00172
O18 -0.00146 0.00079 0.00031
O19 0.00038 -0.00016 -0.00110
O20 -0.00252 0.00095 0.00939
O21 -0.00085 0.00046 0.00116
O22 -0.00140 -0.00091 -0.00036
O23 0.00216 0.00058 0.00035
O24 0.00068 0.00078 -0.00057
O25 -0.00203 -0.00006 0.00017
O26 -0.00674 -0.00016 0.00006
O27 -0.00182 -0.00390 0.00433
O28 0.00118 0.00058 -0.00074
O29 -0.00202 -0.00276 -0.00344
O30 -0.00544 0.00034 0.00297
O31 0.00068 0.00034 -0.00599
O32 -0.00113 -0.00013 0.00067
O33 0.01021 0.00721 0.00138
O34 0.00508 0.00200 0.00109
O35 -0.00330 0.00265 -0.00057
O36 0.00965 0.00454 0.00312
Se1 0.00094 0.00155 0.00032
Se2 0.00153 -0.00935 -0.00150
Se3 0.01243 0.00211 0.02570
Se4 -0.00314 -0.00565 -0.00243
Se5 -0.00141 -0.00070 0.00166
Se6 0.00228 -0.00177 -0.00125
Se7 -0.00134 0.00029 0.00286
Se8 0.01831 0.00841 -0.01840
Se9 0.00035 -0.01214 0.01173
Se10 0.00609 0.00079 -0.01786
Se11 0.01323 0.01230 0.00468
Se12 0.00252 0.00109 0.00011
Sr1 -0.00186 0.00217 -0.00030
Sr2 -0.00247 0.00259 -0.00012
Sr3 0.00014 0.00057 0.00023
Sr4 0.00602 -0.00549 0.00057
Ba1 -0.00605 -0.00155 -0.00070
Ba2 -0.00136 0.00295 0.00044
Ba3 -0.08694 -0.00601 -0.00572
Ba4 -0.00361 0.00086 0.00199
Ba5 0.01917 0.00138 -0.00151
Ba6 0.00359 -0.00042 -0.00055
Pb1 0.00226 -0.00212 -0.00333
Pb2 0.00613 0.00054 -0.00033

Ba3 moved by -0.01500 0.00000 0.00000; energy -160025.062408
O1 0.00275 -0.00189 -0.00018
O2 -0.00463 -0.00073 -0.00229
O3 -0.00087 -0.00291 0.00067
O4 0.00255 0.00357 -0.00079
O5 -0.00719 0.00516 0.00680
O6 -0.00369 -0.00143 0.00009
O7 0.00162 0.00034 -0.00033
O8 -0.00620 0.00155 -0.00076
O9 -0.00074 -0.00080 -0.00138
O10 0.00477 0.00456 -0.00395
O11 0.00083 -0.00014 -0.00017
O12 0.00242 0.00284 -0.00047
O13 -0.00090 -0.00125 0.00090
O14 -0.00012 0.00021 -0.00027
O15 0.00082 0.00305 -0.00067
O16 0.00021 -0.00612 0.00777
O17 -0.00085 -0.00111 -0.00177
O18 -0.00048 -0.00019 0.00026
O19 -0.00086 -0.00125 -0.00028
O20 0.00281 -0.00063 -0.00780
O21 0.00037 0.00042 0.00053
O22 0.00032 0.00079 0.00021
O23 -0.00175 0.00068 -0.00097
O24 -0.00037 -0.00024 -0.00061
O25 0.00119 -0.00002 0.00132
O26 0.00750 0.00031 0.00052
O27 -0.00040 0.00274 -0.00311
O28 -0.00044 -0.00143 -0.00035
O29 0.00226 0.00288 0.00400
O30 0.00396 -0.00150 -0.00121
O31 0.00124 -0.00079 0.00507
O32 0.00061 0.00116 0.00171
O33 -0.01080 -0.00724 0.00286
O34 -0.00573 -0.00347 -0.00025
O35 0.00473 -0.00218 0.00246
O36 -0.00959 -0.00469 -0.00155
Se1 -0.00184 -0.00250 0.00208
Se2 -0.00155 0.00840 -0.00030
Se3 -0.01287 -0.00015 -0.02663
Se4 0.00025 0.00829 0.00041
Se5 0.00146 0.00123 0.00115
Se6 0.00106 -0.00235 -0.00017
Se7 -0.00024 0.00086 0.00300
Se8 -0.01870 -0.01052 0.01680
Se9 -0.00186 0.01317 -0.01112
Se10 -0.00294 -0.00027 0.01320
Se11 -0.01403 -0.01147 -0.00568
Se12 -0.00035 -0.00120 -0.00207
Sr1 0.00210 -0.00233 -0.00066
Sr2 0.00253 -0.00234 0.00075
Sr3 -0.00070 0.00020 -0.00115
Sr4 -0.00603 0.00627 -0.00061
Ba1 0.00728 0.00094 0.00176
Ba2 0.00386 -0.00314 -0.00003
Ba3 0.08853 0.00627 0.00547
Ba4 0.00248 -0.00166 -0.00171
Ba5 -0.02027 -0.00093 -0.00020
Ba6 -0.00257 0.00159 -0.00001
Pb1 -0.00377 0.00210 0.00134
Pb2 -0.00717 -0.00069 -0.00161

Ba3 moved by -0.00213 0.01485 -0.00001; energy -160025.062414
O1 0.00975 -0.00724 -0.00249
O2 -0.00382 0.00756 0.00358
O3 0.00146 -0.01208 0.00354
O4 -0.00126 -0.00431 -0.00017
O5 -0.00208 0.00833 0.00364
O6 0.00979 0.00620 0.00094
O7 0.00030 -0.00199 -0.00019
O8 -0.00359 0.00661 -0.00881
O9 0.00276 -0.00389 -0.00692
O10 0.00109 0.01248 -0.00254
O11 0.00068 -0.00327 -0.00012
O12 -0.00147 -0.00133 -0.00150
O13 -0.00561 0.00865 -0.00177
O14 0.00104 -0.00122 -0.00188
O15 -0.00098 0.00039 0.00106
O16 -0.00005 0.00168 0.00261
O17 -0.00008 -0.00138 -0.00431
O18 -0.00058 -0.00113 -0.00005
O19 0.00034 -0.00273 0.00149
O20 -0.00123 0.00253 0.00308
O21 -0.00033 0.00088 0.00048
O22 -0.00071 -0.00039 -0.00118
O23 0.00060 0.00078 0.00106
O24 0.00026 -0.00041 -0.00137
O25 0.00000 -0.00018 0.00077
O26 -0.00262 0.00105 -0.00044
O27 -0.00145 -0.00216 0.00373
O28 0.00025 -0.00279 -0.00010
O29 -0.00133 -0.00177 -0.00271
O30 -0.00442 0.00275 0.00257
O31 0.00212 0.00118 0.00366
O32 -0.00031 -0.00106 0.00059
O33 0.00448 0.01085 0.00246
O34 -0.00031 0.00036 -0.00548
O35 0.00312 -0.00010 0.00261
O36 -0.00326 0.00467 -0.00097
Se1 -0.00127 0.00311 0.00130
Se2 -0.01995 0.01986 0.00190
Se3 0.00479 -0.00798 -0.00580
Se4 -0.00881 0.02656 0.01831
Se5 -0.00038 0.00024 -0.00047
Se6 0.00151 -0.00032 -0.00108
Se7 -0.00134 0.00320 0.00539
Se8 0.00939 -0.01485 -0.00067
Se9 -0.00631 0.00414 -0.01029
Se10 0.00549 -0.00453 -0.01288
Se11 0.00959 0.00693 0.00429
Se12 0.00093 0.00044 -0.00042
Sr1 0.00242 0.00940 -0.00448
Sr2 0.00282 0.00995 -0.00424
Sr3 -0.00025 0.00494 -0.00102
Sr4 -0.00702 0.00519 -0.00463
Ba1 0.00038 -0.00202 -0.00302
Ba2 0.00416 0.00599 0.00819
Ba3 0.00703 -0.08824 0.00896
Ba4 0.00134 -0.00367 0.00353
Ba5 -0.00194 -0.00454 -0.00007
Ba6 -0.00164 -0.00065 0.00381
Pb1 -0.00230 -0.00103 0.00280
Pb2 -0.00118 0.00038 -0.00427

Ba3 moved by 0.00213 -0.01485 0.00001; energy -160025.062415
O1 -0.00691 0.00571 0.00265
O2 0.00388 -0.00778 -0.00459
O3 -0.00114 0.01167 -0.00326
O4 0.00183 0.00302 -0.00064
O5 0.00196 -0.00862 -0.00386
O6 -0.00963 -0.00774 -0.00049
O7 0.00011 0.00119 0.00016
O8 0.00314 -0.00488 0.00852
O9 -0.00328 0.00462 0.00711
O10 -0.00094 -0.01004 0.00310
O11 0.00005 0.00316 -0.00037
O12 0.00085 0.00157 0.00011
O13 0.00668 -0.00924 0.00176
O14 0.00031 0.00143 0.00198
O15 -0.00047 0.00295 -0.00145
O16 -0.00129 -0.00250 -0.00153
O17 0.00011 -0.00037 0.00080
O18 -0.00138 0.00171 0.00063
O19 -0.00079 0.00134 -0.00281
O20 0.00151 -0.00221 -0.00156
O21 -0.00015 0.00001 0.00122
O22 -0.00036 0.00025 0.00104
O23 -0.00021 0.00050 -0.00167
O24 0.00006 0.00097 0.00020
O25 -0.00084 0.00008 0.00071
O26 0.00332 -0.00082 0.00104
O27 -0.00076 0.00097 -0.00250
O28 0.00048 0.00191 -0.00102
O29 0.00157 0.00191 0.00331
O30 0.00295 -0.00389 -0.00079
O31 -0.00023 -0.00164 -0.00457
O32 -0.00020 0.00208 0.00175
O33 -0.00496 -0.01068 0.00164
O34 -0.00034 -0.00168 0.00630
O35 -0.00171 0.00052 -0.00072
O36 0.00298 -0.00473 0.00217
Se1 0.00035 -0.00402 0.00109
Se2 0.02032 -0.02111 -0.00380
Se3 -0.00502 0.00998 0.00549
Se4 0.00572 -0.02335 -0.01985
Se5 0.00043 0.00025 0.00324
Se6 0.00184 -0.00381 -0.00035
Se7 -0.00024 -0.00204 0.00051
Se8 -0.01005 0.01241 -0.00052
Se9 0.00487 -0.00293 0.01088
Se10 -0.00235 0.00507 0.00808
Se11 -0.01043 -0.00636 -0.00535
Se12 0.00123 -0.00051 -0.00151
Sr1 -0.00227 -0.00956 0.00361
Sr2 -0.00265 -0.00965 0.00475
Sr3 -0.00025 -0.00415 0.00014
Sr4 0.00688 -0.00452 0.00453
Ba1 0.00084 0.00140 0.00410
Ba2 -0.00175 -0.00623 -0.00792
Ba3 -0.00575 0.08806 -0.00972
Ba4 -0.00242 0.00283 -0.00323
Ba5 0.00093 0.00517 -0.00175
Ba6 0.00259 0.00178 -0.00435
Pb1 0.00083 0.00111 -0.00479
Pb2 0.00014 -0.00055 0.00237

Ba3 moved by -0.00066 -0.00457 0.01427; energy -160025.062314
O1 0.00147 -0.00113 0.00282
O2 -0.00414 0.00236 0.00991
O3 -0.00050 0.00120 0.00092
O4 0.00005 -0.00199 0.00167
O5 -0.00032 -0.00206 0.00554
O6 -0.00329 -0.00210 0.00586
O7 0.00077 0.00129 0.00269
O8 0.00080 -0.00150 0.01204
O9 -0.00102 0.00150 0.00487
O10 0.00293 -0.00339 0.00537
O11 0.00038 0.00069 0.00119
O12 -0.00093 -0.00231 0.00169
O13 0.00528 -0.00644 0.00838
O14 0.00081 -0.00072 -0.00131
O15 0.00021 0.00464 -0.00197
O16 -0.00363 0.00482 -0.00556
O17 0.00015 -0.00270 -0.00551
O18 -0.00119 -0.00037 -0.00085
O19 -0.00041 -0.00036 -0.00238
O20 0.00267 -0.00162 -0.00841
O21 -0.00073 -0.00024 -0.00203
O22 -0.00034 0.00012 -0.00165
O23 -0.00033 0.00225 -0.00343
O24 0.00070 0.00136 -0.00269
O25 -0.00051 0.00022 -0.00108
O26 -0.00030 -0.00058 0.00238
O27 0.00064 0.00613 -0.00637
O28 0.00054 0.00210 -0.00320
O29 -0.00005 0.00011 0.00249
O30 0.00647 -0.00216 -0.00224
O31 -0.00077 0.00017 -0.00932
O32 -0.00012 0.00024 -0.00124
O33 -0.00825 -0.01089 0.00518
O34 -0.00151 -0.01160 0.00605
O35 -0.00547 0.00325 -0.00207
O36 0.00642 0.00291 0.00840
Se1 -0.00010 -0.00010 -0.00228
Se2 0.00554 -0.00396 -0.00648
Se3 0.01888 -0.00276 0.00932
Se4 -0.00028 0.01106 -0.01623
Se5 0.00019 -0.00186 0.00516
Se6 0.00155 -0.00299 0.00250
Se7 -0.00089 0.00037 0.00680
Se8 -0.01977 0.00282 0.00898
Se9 0.00744 -0.01404 0.01862
Se10 -0.01017 -0.00283 0.02121
Se11 0.00062 0.00327 -0.00468
Se12 0.00106 -0.00059 0.00260
Sr1 -0.00102 -0.00726 -0.00025
Sr2 -0.00032 -0.00768 0.00027
Sr3 0.00035 -0.00155 0.00023
Sr4 0.00200 -0.00462 -0.00277
Ba1 -0.00011 -0.00311 0.01733
Ba2 0.00064 0.00598 -0.00051
Ba3 0.00108 0.03629 -0.09482
Ba4 0.00104 0.00372 0.00763
Ba5 -0.00265 0.00223 -0.01012
Ba6 -0.00097 0.00340 0.00118
Pb1 -0.00068 0.00470 0.00048
Pb2 0.00011 -0.00367 0.00968

Ba3 moved by 0.00066 0.00457 -0.01427; energy -160025.062323
O1 0.00127 -0.00035 -0.00260
O2 0.00401 -0.00291 -0.01162
O3 0.00083 -0.00165 -0.00063
O4 0.00054 0.00068 -0.00247
O5 0.00013 0.00171 -0.00584
O6 0.00344 0.00189 -0.00533
O7 -0.00035 -0.00206 -0.00270
O8 -0.00096 0.00199 -0.01213
O9 0.00054 -0.00081 -0.00481
O10 -0.00282 0.00591 -0.00484
O11 0.00032 -0.00079 -0.00168
O12 0.00030 0.00258 -0.00309
O13 -0.00389 0.00626 -0.00896
O14 0.00054 0.00093 0.00143
O15 -0.00166 -0.00133 0.00156
O16 0.00235 -0.00567 0.00664
O17 -0.00013 0.00100 0.00201
O18 -0.00075 0.00095 0.00141
O19 -0.00006 -0.00105 0.00098
O20 -0.00241 0.00197 0.00994
O21 0.00025 0.00110 0.00371
O22 -0.00073 -0.00023 0.00149
O23 0.00076 -0.00102 0.00280
O24 -0.00037 -0.00083 0.00150
O25 -0.00033 -0.00028 0.00256
O26 0.00104 0.00078 -0.00177
O27 -0.00281 -0.00725 0.00760
O28 0.00019 -0.00293 0.00210
O29 0.00030 0.00004 -0.00186
O30 -0.00786 0.00099 0.00403
O31 0.00264 -0.00063 0.00840
O32 -0.00039 0.00080 0.00362
O33 0.00721 0.01051 -0.00072
O34 0.00083 0.01016 -0.00505
O35 0.00683 -0.00279 0.00396
O36 -0.00613 -0.00309 -0.00665
Se1 -0.00081 -0.00083 0.00467
Se2 -0.00549 0.00311 0.00466
Se3 -0.01954 0.00478 -0.00968
Se4 -0.00263 -0.00839 0.01414
Se5 -0.00018 0.00242 -0.00233
Se6 0.00178 -0.00113 -0.00391
Se7 -0.00068 0.00077 -0.00093
Se8 0.01945 -0.00523 -0.01025
Se9 -0.00875 0.01499 -0.01790
Se10 0.01306 0.00329 -0.02573
Se11 -0.00166 -0.00278 0.00351
Se12 0.00109 0.00047 -0.00455
Sr1 0.00123 0.00704 -0.00074
Sr2 0.00042 0.00801 0.00038
Sr3 -0.00089 0.00229 -0.00117
Sr4 -0.00201 0.00528 0.00278
Ba1 0.00137 0.00251 -0.01648
Ba2 0.00184 -0.00620 0.00094
Ba3 0.00026 -0.03542 0.09441
Ba4 -0.00211 -0.00446 -0.00728
Ba5 0.00159 -0.00163 0.00822
Ba6 0.00195 -0.00222 -0.00178
Pb1 -0.00083 -0.00470 -0.00243
Pb2 -0.00115 0.00351 -0.01157

Ba4 moved by 0.01500 0.00000 0.00000; energy -160025.062437
O1 -0.00268 0.00168 -0.00076
O2 -0.00043 0.00009 -0.00044
O3 0.00106 0.00093 -0.00009
O4 0.00034 -0.00361 0.00287
O5 -0.00075 -0.00024 -0.00007
O6 0.00074 -0.00008 0.00049
O7 -0.00063 -0.00102 -0.00056
O8 0.00063 0.00057 -0.00476
O9 0.00097 0.00067 -0.00016
O10 0.00061 0.00162 0.00026
O11 -0.00136 -0.00020 -0.00098
O12 -0.00085 -0.00083 -0.00096
O13 0.00260 -0.00051 0.00081
O14 0.00405 0.00106 0.00043
O15 -0.00092 0.00625 -0.00623
O16 -0.00236 -0.00169 0.00039
O17 0.00136 0.00037 -0.00023
O18 0.00458 -0.00122 0.00065
O19 -0.00271 0.00038 0.00658
O20 0.00086 0.00028 0.00058
O21 0.01166 -0.00421 -0.00379
O22 -0.00322 -0.00277 -0.00040
O23 0.00249 0.00184 -0.00249
O24 -0.00665 -0.00245 0.00408
O25 -0.00106 0.00118 0.00080
O26 -0.00380 0.00097 0.00209
O27 -0.00388 -0.00482 0.00123
O28 0.00149 0.00240 -0.00118
O29 0.01001 0.00664 -0.00041
O30 -0.00755 -0.00064 0.00040
O31 0.00601 -0.00277 -0.00020
O32 -0.00174 -0.00013 0.00183
O33 -0.00213 -0.00239 -0.00157
O34 0.00785 0.00393 0.00130
O35 -0.00036 0.00124 0.00114
O36 0.00483 0.00273 0.00135
Se1 0.00079 0.00077 0.00240
Se2 -0.00026 -0.00090 -0.00086
Se3 0.00023 0.00107 -0.00038
Se4 -0.00035 -0.01094 0.00944
Se5 0.01806 0.01026 -0.01539
Se6 0.01137 0.00048 0.02555
Se7 0.00025 -0.00905 0.00235
Se8 -0.00163 -0.00207 -0.00044
Se9 -0.00267 -0.00588 -0.00087
Se10 0.01387 0.01059 0.00218
Se11 0.00280 0.00053 -0.01517
Se12 0.00284 0.00178 -0.00207
Sr1 0.00074 -0.00004 0.00018
Sr2 -0.00635 -0.00095 -0.00132
Sr3 -0.00251 0.00254 -0.00040
Sr4 0.00483 0.00079 0.00037
Ba1 -0.00163 0.00261 -0.00009
Ba2 0.00427 -0.00207 -0.00175
Ba3 -0.00240 0.00159 0.00179
Ba4 -0.08481 -0.00454 -0.00369
Ba5 0.00240 -0.00066 -0.00114
Ba6 0.02045 0.00175 -0.00110
Pb1 -0.00467 0.00387 -0.00136
Pb2 0.00536 -0.00676 -0.00025

Ba4 moved by -0.01500 0.00000 0.00000; energy -160025.062456
O1 0.00543 -0.00318 0.00097
O2 0.00061 -0.00031 -0.00042
O3 -0.00075 -0.00136 0.00037
O4 0.00024 0.00227 -0.00369
O5 0.00073 -0.00009 -0.00009
O6 -0.00065 -0.00001 0.00002
O7 0.00105 0.00024 0.00053
O8 -0.00077 -0.00024 0.00464
O9 -0.00146 0.00002 0.00025
O10 -0.00065 0.00086 0.00040
O11 0.00208 0.00009 0.00048
O12 0.00024 0.00110 -0.00043
O13 -0.00165 -0.00027 -0.00064
O14 -0.00277 -0.00086 -0.00030
O15 -0.00050 -0.00292 0.00577
O16 0.00100 0.00079 0.00073
O17 -0.00137 -0.00209 -0.00324
O18 -0.00637 0.00182 0.00002
O19 0.00224 -0.00177 -0.00798
O20 -0.00056 0.00006 0.00098
O21 -0.01073 0.00484 0.00591
O22 0.00215 0.00259 0.00025
O23 -0.00228 -0.00070 0.00206
O24 0.00657 0.00311 -0.00515
O25 0.00024 -0.00125 0.00069
O26 0.00452 -0.00078 -0.00148
O27 0.00166 0.00367 -0.00004
O28 -0.00080 -0.00326 0.00007
O29 -0.00946 -0.00619 0.00056
O30 0.00602 -0.00047 0.00138
O31 -0.00412 0.00229 -0.00073
O32 0.00123 0.00115 0.00055
O33 0.00190 0.00273 0.00538
O34 -0.00886 -0.00543 -0.00106
O35 0.00183 -0.00080 0.00076
O36 -0.00516 -0.00287 -0.00040
Se1 -0.00172 -0.00168 0.00000
Se2 0.00042 -0.00004 -0.00096
Se3 -0.00061 0.00100 -0.00007
Se4 -0.00259 0.01372 -0.01145
Se5 -0.01820 -0.00995 0.01851
Se6 -0.00800 -0.00450 -0.02649
Se7 -0.00164 0.01021 0.00351
Se8 0.00102 -0.00026 -0.00086
Se9 0.00112 0.00706 0.00149
Se10 -0.01088 -0.01026 -0.00697
Se11 -0.00378 0.00008 0.01403
Se12 -0.00070 -0.00185 0.00010
Sr1 -0.00051 -0.00011 -0.00112
Sr2 0.00646 0.00122 0.00190
Sr3 0.00195 -0.00177 -0.00050
Sr4 -0.00485 -0.00012 -0.00040
Ba1 0.00291 -0.00319 0.00108
Ba2 -0.00179 0.00187 0.00215
Ba3 0.00368 -0.00133 -0.00217
Ba4 0.08307 0.00384 0.00368
Ba5 -0.00348 0.00121 -0.00067
Ba6 -0.01940 -0.00049 0.00043
Pb1 0.00314 -0.00390 -0.00067
Pb2 -0.00643 0.00651 -0.00167

Ba4 moved by -0.00213 0.01485 -0.00001; energy -160025.062355
O1 0.00356 -0.00103 0.00136
O2 0.00015 -0.00164 -0.00040
O3 0.00007 -0.00256 0.00071
O4 0.00012 -0.00207 0.00272
O5 -0.00018 0.00037 0.00015
O6 0.00083 -0.00150 -0.00151
O7 0.00013 -0.00195 -0.00065
O8 0.00069 0.00166 0.00402
O9 0.00011 0.00005 -0.00258
O10 0.00009 0.00009 -0.00043
O11 0.00050 -0.00007 -0.00002
O12 -0.00113 0.00028 -0.00240
O13 0.00086 -0.00021 0.00163
O14 0.00882 0.01513 -0.00015
O15 -0.00052 0.00379 0.00136
O16 -0.00030 -0.00228 0.00292
O17 0.00234 -0.00581 -0.00880
O18 -0.00530 0.00748 0.00324
O19 -0.00168 0.00188 0.00144
O20 0.00036 -0.00184 0.00337
O21 -0.00313 0.00756 0.00373
O22 -0.00163 -0.00189 -0.00067
O23 -0.00536 0.00881 -0.00326
O24 0.00189 0.01146 -0.00404
O25 0.00038 -0.00442 0.00056
O26 -0.00314 0.00308 0.00210
O27 -0.00215 -0.00408 0.00059
O28 0.00165 -0.01211 0.00316
O29 0.00408 0.01019 0.00122
O30 -0.00382 0.00058 -0.00012
O31 -0.00110 0.00722 -0.00780
O32 -0.00014 -0.00117 0.00074
O33 -0.00150 -0.00152 -0.00107
O34 -0.00272 0.00385 -0.00066
O35 0.00867 -0.00618 -0.00100
O36 0.00021 0.00011 -0.00600
Se1 -0.00049 -0.00051 0.00179
Se2 -0.00102 0.00253 0.00164
Se3 0.00023 0.00344 -0.00110
Se4 -0.00646 0.00440 -0.01080
Se5 0.01023 -0.01268 0.00193
Se6 0.00668 -0.01117 -0.00610
Se7 -0.02095 0.02233 0.00519
Se8 -0.00061 -0.00103 -0.00302
Se9 -0.00717 0.02499 0.01848
Se10 0.01011 0.00572 0.00210
Se11 0.00283 -0.00432 -0.01096
Se12 -0.00036 0.00396 -0.00080
Sr1 -0.00010 0.00441 -0.00106
Sr2 -0.00029 -0.00130 -0.00329
Sr3 0.00233 0.01005 -0.00460
Sr4 -0.00031 0.00030 -0.00271
Ba1 0.00318 0.01021 -0.00385
Ba2 -0.00002 -0.00091 0.00268
Ba3 0.00230 -0.00313 0.00285
Ba4 0.00722 -0.09576 0.01155
Ba5 -0.00251 -0.00059 0.00304
Ba6 -0.00071 -0.00451 0.00068
Pb1 0.00312 0.00539 0.00985
Pb2 -0.00893 0.00694 -0.00695

Ba4 moved by 0.00213 -0.01485 0.00001; energy -160025.062364
O1 -0.00079 -0.00041 -0.00116
O2 0.00006 0.00142 -0.00047
O3 0.00025 0.00215 -0.00042
O4 0.00045 0.00074 -0.00354
O5 0.00016 -0.00070 -0.00032
O6 -0.00073 0.00142 0.00205
O7 0.00028 0.00118 0.00066
O8 -0.00081 -0.00131 -0.00415
O9 -0.00060 0.00067 0.00269
O10 -0.00013 0.00236 0.00109
O11 0.00021 -0.00002 -0.00046
O12 0.00050 0.00002 0.00099
O13 0.00010 -0.00060 -0.00148
O14 -0.00752 -0.01306 0.00038
O15 -0.00094 -0.00055 -0.00172
O16 -0.00106 0.00137 -0.00183
O17 -0.00230 0.00404 0.00521
O18 0.00345 -0.00684 -0.00252
O19 0.00122 -0.00327 -0.00277
O20 -0.00009 0.00217 -0.00185
O21 0.00273 -0.00669 -0.00197
O22 0.00056 0.00180 0.00051
O23 0.00562 -0.00771 0.00283
O24 -0.00175 -0.01087 0.00294
O25 -0.00124 0.00434 0.00092
O26 0.00384 -0.00290 -0.00152
O27 -0.00008 0.00286 0.00063
O28 -0.00093 0.01122 -0.00426
O29 -0.00364 -0.00991 -0.00092
O30 0.00236 -0.00177 0.00189
O31 0.00334 -0.00920 0.00703
O32 -0.00037 0.00221 0.00164
O33 0.00126 0.00183 0.00485
O34 0.00203 -0.00542 0.00123
O35 -0.00733 0.00668 0.00292
O36 -0.00055 -0.00040 0.00699
Se1 -0.00043 -0.00045 0.00058
Se2 0.00118 -0.00348 -0.00349
Se3 -0.00063 -0.00137 0.00066
Se4 0.00346 -0.00180 0.00883
Se5 -0.01011 0.01331 0.00077
Se6 -0.00346 0.00710 0.00452
Se7 0.01914 -0.02082 0.00075
Se8 0.00001 -0.00126 0.00176
Se9 0.00580 -0.02437 -0.01832
Se10 -0.00707 -0.00516 -0.00684
Se11 -0.00380 0.00491 0.00995
Se12 0.00253 -0.00408 -0.00115
Sr1 0.00028 -0.00457 0.00008
Sr2 0.00039 0.00158 0.00384
Sr3 -0.00280 -0.00924 0.00361
Sr4 0.00028 0.00039 0.00267
Ba1 -0.00200 -0.01085 0.00496
Ba2 0.00247 0.00062 -0.00230
Ba3 -0.00106 0.00343 -0.00324
Ba4 -0.00833 0.09501 -0.01104
Ba5 0.00148 0.00117 -0.00486
Ba6 0.00165 0.00560 -0.00123
Pb1 -0.00455 -0.00541 -0.01168
Pb2 0.00803 -0.00709 0.00510

Ba4 moved by -0.00066 -0.00457 0.01427; energy -160025.062351
O1 -0.00415 0.00259 -0.00175
O2 -0.00027 -0.00036 -0.00195
O3 0.00038 0.00275 -0.00250
O4 0.00160 0.00596 -0.00749
O5 -0.00051 -0.00118 -0.00337
O6 0.00029 -0.00082 -0.00096
O7 0.00033 -0.00067 -0.00241
O8 -0.00092 0.00040 -0.00861
O9 -0.00018 -0.00171 -0.00415
O10 0.00076 0.00205 -0.00207
O11 0.00051 0.00008 -0.00251
O12 0.00009 0.00033 -0.00231
O13 0.00014 0.00105 -0.00348
O14 -0.00237 -0.00308 0.00559
O15 -0.00266 0.00591 -0.00530
O16 0.00017 0.00258 -0.00130
O17 -0.00038 0.00075 0.00331
O18 -0.00478 -0.00060 0.00885
O19 0.00194 -0.00293 -0.00864
O20 -0.00011 -0.00018 -0.00116
O21 0.00126 -0.00128 0.00671
O22 -0.00107 -0.00231 0.00228
O23 0.00361 -0.00646 0.01205
O24 0.00360 -0.00512 0.00510
O25 -0.00095 0.00169 0.00228
O26 0.00683 -0.00163 -0.00280
O27 -0.00175 -0.00216 0.00255
O28 -0.00029 0.00096 0.00042
O29 -0.00585 -0.00900 0.00171
O30 -0.00112 -0.00157 0.00288
O31 0.00199 -0.00313 0.01065
O32 0.00015 0.00229 0.00429
O33 -0.00032 0.00009 0.00399
O34 0.00415 0.00233 0.00640
O35 0.00126 -0.00005 0.00408
O36 -0.00112 -0.01150 0.00509
Se1 -0.00082 -0.00121 0.00494
Se2 -0.00020 -0.00088 0.00330
Se3 -0.00002 0.00002 0.00322
Se4 0.00573 -0.01257 0.01604
Se5 -0.02129 0.00374 0.00959
Se6 0.01933 -0.00424 0.00984
Se7 0.00475 -0.00299 -0.00310
Se8 -0.00043 -0.00291 0.00350
Se9 -0.00009 0.01039 -0.01442
Se10 0.00287 0.00339 -0.00577
Se11 -0.01056 -0.00250 0.02324
Se12 0.00205 0.00006 -0.00462
Sr1 0.00083 -0.00218 0.00011
Sr2 -0.00012 -0.00242 0.01563
Sr3 -0.00142 -0.00731 -0.00049
Sr4 0.00017 -0.00213 0.00789
Ba1 0.00002 -0.00885 0.00059
Ba2 0.00108 0.00414 0.00219
Ba3 0.00213 0.00449 0.00732
Ba4 0.00096 0.03945 -0.08924
Ba5 -0.00198 0.00319 0.00057
Ba6 -0.00220 0.00250 -0.00996
Pb1 -0.00269 0.00867 -0.00212
Pb2 0.00167 -0.00589 -0.00372

Ba4 moved by 0.00066 0.00457 -0.01427; energy -160025.062343
O1 0.00697 -0.00408 0.00195
O2 0.00046 0.00014 0.00110
O3 -0.00007 -0.00321 0.00278
O4 -0.00106 -0.00735 0.00668
O5 0.00048 0.00087 0.00323
O6 -0.00018 0.00073 0.00147
O7 0.00008 -0.00012 0.00237
O8 0.00081 -0.00006 0.00849
O9 -0.00032 0.00238 0.00424
O10 -0.00081 0.00043 0.00273
O11 0.00021 -0.00021 0.00202
O12 -0.00071 -0.00006 0.00092
O13 0.00078 -0.00181 0.00365
O14 0.00368 0.00339 -0.00546
O15 0.00115 -0.00264 0.00494
O16 -0.00151 -0.00349 0.00243
O17 0.00040 -0.00246 -0.00677
O18 0.00305 0.00146 -0.00750
O19 -0.00238 0.00152 0.00728
O20 0.00039 0.00052 0.00276
O21 -0.00154 0.00218 -0.00488
O22 0.00001 0.00218 -0.00242
O23 -0.00372 0.00706 -0.01172
O24 -0.00341 0.00559 -0.00615
O25 0.00011 -0.00178 -0.00079
O26 -0.00621 0.00183 0.00339
O27 -0.00048 0.00096 -0.00134
O28 0.00100 -0.00180 -0.00154
O29 0.00682 0.00979 -0.00180
O30 -0.00038 0.00041 -0.00112
O31 -0.00005 0.00254 -0.01162
O32 -0.00068 -0.00127 -0.00194
O33 0.00008 0.00022 -0.00025
O34 -0.00534 -0.00380 -0.00635
O35 0.00018 0.00051 -0.00220
O36 0.00082 0.01133 -0.00429
Se1 -0.00009 0.00032 -0.00255
Se2 0.00035 -0.00004 -0.00512
Se3 -0.00036 0.00205 -0.00369
Se4 -0.00886 0.01543 -0.01816
Se5 0.02102 -0.00313 -0.00681
Se6 -0.01572 0.00017 -0.01134
Se7 -0.00621 0.00405 0.00897
Se8 -0.00013 0.00055 -0.00482
Se9 -0.00144 -0.00924 0.01512
Se10 0.00033 -0.00276 0.00113
Se11 0.00982 0.00316 -0.02454
Se12 0.00010 -0.00015 0.00268
Sr1 -0.00062 0.00206 -0.00104
Sr2 0.00021 0.00269 -0.01489
Sr3 0.00088 0.00816 -0.00038
Sr4 -0.00019 0.00281 -0.00794
Ba1 0.00122 0.00818 0.00038
Ba2 0.00139 -0.00435 -0.00183
Ba3 -0.00090 -0.00429 -0.00777
Ba4 -0.00198 -0.04066 0.08936
Ba5 0.00093 -0.00265 -0.00234
Ba6 0.00318 -0.00138 0.00949
Pb1 0.00117 -0.00864 0.00007
Pb2 -0.00273 0.00577 0.00174

Ba5 moved by 0.01500 0.00000 0.00000; energy -160025.062379
O1 0.00100 -0.00062 0.00008
O2 -0.00379 0.00072 0.00147
O3 -0.00195 -0.00446 0.00043
O4 0.00139 0.00210 -0.00098
O5 0.00951 0.00599 0.00058
O6 -0.00691 -0.00044 -0.00003
O7 0.00630 -0.00183 0.00111
O8 -0.00145 -0.00051 0.00041
O9 -0.00200 -0.00229 -0.00410
O10 0.00952 0.00545 0.00208
O11 -0.00089 0.00106 0.00015
O12 0.00526 0.00202 -0.00016
O13 -0.00329 0.00202 -0.00085
O14 0.00025 0.00030 0.00010
O15 0.00006 0.00275 -0.00035
O16 -0.00076 -0.00377 0.00498
O17 -0.00034 -0.00090 -0.00146
O18 -0.00015 -0.00011 0.00055
O19 -0.00096 -0.00129 -0.00124
O20 0.00127 0.00071 -0.00523
O21 0.00068 0.00072 0.00083
O22 0.00024 0.00050 -0.00017
O23 -0.00128 0.00042 -0.00098
O24 -0.00042 -0.00049 -0.00096
O25 0.00154 -0.00021 0.00130
O26 0.00409 0.00116 0.00038
O27 -0.00149 0.00511 -0.00582
O28 -0.00112 -0.00164 -0.00009
O29 0.00082 0.00130 0.00144
O30 0.00452 -0.00016 0.00221
O31 -0.00011 0.00052 0.00750
O32 0.00048 0.00110 0.00075
O33 0.01000 -0.00520 -0.00445
O34 -0.00302 -0.00373 0.00024
O35 0.00309 0.00041 0.00180
O36 -0.00343 -0.00477 0.00404
Se1 -0.00221 -0.00720 -0.00069
Se2 0.01401 0.01229 0.00482
Se3 0.00320 0.00162 -0.01574
Se4 -0.00012 0.00350 -0.00210
Se5 0.00114 0.00128 0.00249
Se6 0.00104 -0.00242 -0.00077
Se7 -0.00040 0.00080 0.00250
Se8 0.00037 -0.01328 0.01064
Se9 0.01646 0.01184 -0.01785
Se10 0.01355 0.00121 0.02520
Se11 0.00094 -0.00852 -0.00102
Se12 -0.00060 -0.00110 -0.00060
Sr1 0.00604 -0.00638 0.00015
Sr2 0.00053 0.00019 0.00099
Sr3 -0.00264 0.00247 -0.00087
Sr4 -0.00210 0.00231 0.00011
Ba1 0.00528 0.00002 0.00115
Ba2 0.00410 -0.00113 -0.00015
Ba3 0.02037 0.00157 -0.00113
Ba4 0.00240 -0.00198 -0.00174
Ba5 -0.09246 -0.00247 -0.00928
Ba6 -0.00230 0.00348 -0.00006
Pb1 -0.00437 0.00176 0.00105
Pb2 -0.00892 -0.00178 -0.00268

Ba5 moved by -0.01500 0.00000 0.00000; energy -160025.062397
O1 0.00180 -0.00088 0.00012
O2 0.00402 -0.00095 -0.00231
O3 0.00225 0.00404 -0.00016
O4 -0.00086 -0.00345 0.00018
O5 -0.00922 -0.00600 -0.00112
O6 0.00693 0.00039 0.00057
O7 -0.00590 0.00100 -0.00115
O8 0.00131 0.00081 -0.00053
O9 0.00150 0.00299 0.00422
O10 -0.00999 -0.00289 -0.00192
O11 0.00166 -0.00119 -0.00065
O12 -0.00585 -0.00187 -0.00136
O13 0.00421 -0.00281 0.00103
O14 0.00109 -0.00008 0.00001
O15 -0.00151 0.00056 -0.00005
O16 -0.00058 0.00287 -0.00388
O17 0.00036 -0.00082 -0.00205
O18 -0.00180 0.00070 0.00000
O19 0.00050 -0.00012 -0.00014
O20 -0.00098 -0.00038 0.00678
O21 -0.00117 0.00015 0.00085
O22 -0.00131 -0.00062 0.00002
O23 0.00169 0.00083 0.00035
O24 0.00074 0.00104 -0.00023
O25 -0.00238 0.00013 0.00019
O26 -0.00349 -0.00095 0.00021
O27 -0.00070 -0.00624 0.00695
O28 0.00184 0.00080 -0.00102
O29 -0.00063 -0.00117 -0.00084
O30 -0.00581 -0.00099 -0.00028
O31 0.00202 -0.00094 -0.00846
O32 -0.00099 -0.00006 0.00162
O33 -0.00884 0.00527 0.00856
O34 0.00241 0.00208 0.00046
O35 -0.00187 -0.00003 0.00023
O36 0.00244 0.00490 -0.00275
Se1 0.00123 0.00642 0.00312
Se2 -0.01402 -0.01351 -0.00677
Se3 -0.00363 0.00049 0.01526
Se4 -0.00285 -0.00069 0.00010
Se5 -0.00111 -0.00074 0.00033
Se6 0.00230 -0.00170 -0.00063
Se7 -0.00116 0.00034 0.00339
Se8 -0.00094 0.01096 -0.01196
Se9 -0.01816 -0.01104 0.01877
Se10 -0.01038 -0.00056 -0.02938
Se11 -0.00170 0.00909 -0.00011
Se12 0.00275 0.00098 -0.00136
Sr1 -0.00584 0.00613 -0.00109
Sr2 -0.00042 0.00008 -0.00038
Sr3 0.00213 -0.00168 -0.00007
Sr4 0.00204 -0.00163 -0.00013
Ba1 -0.00403 -0.00063 -0.00012
Ba2 -0.00166 0.00089 0.00052
Ba3 -0.01907 -0.00119 0.00061
Ba4 -0.00349 0.00121 0.00207
Ba5 0.09107 0.00314 0.00716
Ba6 0.00325 -0.00236 -0.00054
Pb1 0.00290 -0.00175 -0.00299
Pb2 0.00790 0.00163 0.00075

Ba5 moved by -0.00213 0.01485 -0.00001; energy -160025.062392
O1 0.00172 -0.00398 0.00015
O2 -0.00335 0.00334 0.00111
O3 -0.00141 -0.00388 0.00029
O4 0.00140 -0.01279 0.00325
O5 0.00383 0.01037 0.00167
O6 -0.00289 0.00064 -0.00048
O7 -0.00314 0.00499 -0.00869
O8 0.00007 -0.00140 -0.00017
O9 -0.00134 -0.00124 -0.00333
O10 -0.00309 0.00606 -0.00116
O11 0.00854 -0.00640 -0.00280
O12 -0.00099 0.00165 -0.00653
O13 0.00263 -0.00050 0.00148
O14 0.00075 -0.00118 -0.00071
O15 -0.00088 -0.00090 0.00034
O16 -0.00069 -0.00203 0.00424
O17 -0.00065 -0.00037 -0.00249
O18 -0.00050 -0.00083 -0.00134
O19 -0.00029 -0.00224 -0.00101
O20 0.00071 0.00174 0.00538
O21 -0.00034 0.00007 -0.00155
O22 -0.00047 -0.00070 -0.00086
O23 0.00057 0.00051 -0.00017
O24 -0.00019 0.00002 -0.00174
O25 -0.00007 0.00036 0.00186
O26 0.00975 0.01069 0.00171
O27 -0.00051 0.00197 0.00272
O28 0.00026 -0.00133 0.00042
O29 0.00284 -0.00497 -0.00623
O30 -0.00457 0.00673 0.00467
O31 -0.00002 0.00229 0.00106
O32 0.00019 -0.00149 0.00309
O33 -0.00265 0.00814 0.00520
O34 -0.00144 -0.00230 -0.00037
O35 -0.00500 0.00843 0.00043
O36 0.00019 0.01146 -0.00194
Se1 -0.00781 0.02493 0.02019
Se2 0.01057 0.00685 0.00441
Se3 0.00335 -0.00457 -0.01070
Se4 -0.00226 0.00498 -0.00091
Se5 -0.00011 0.00058 0.00177
Se6 0.00109 0.00070 0.00143
Se7 -0.00075 0.00209 0.00315
Se8 -0.00583 0.00152 -0.01173
Se9 0.00861 -0.01271 0.00097
Se10 0.00554 -0.00898 -0.00826
Se11 -0.02068 0.02157 0.00172
Se12 0.00087 -0.00001 -0.00256
Sr1 -0.00682 0.00476 -0.00519
Sr2 -0.00004 0.00459 -0.00052
Sr3 0.00210 0.01014 -0.00471
Sr4 0.00257 0.01015 -0.00446
Ba1 0.00021 -0.00045 -0.00193
Ba2 -0.00085 -0.00113 0.00413
Ba3 -0.00106 -0.00479 0.00049
Ba4 -0.00191 -0.00122 0.00310
Ba5 0.00973 -0.09109 0.00604
Ba6 0.00366 0.00626 0.00831
Pb1 0.00187 -0.00379 0.00364
Pb2 -0.00104 -0.00129 -0.00585

Ba5 moved by 0.00213 -0.01485 0.00001; energy -160025.062379
O1 0.00103 0.00249 0.00004
O2 0.00355 -0.00358 -0.00197
O3 0.00172 0.00338 0.00001
O4 -0.00084 0.01141 -0.00405
O5 -0.00362 -0.01051 -0.00211
O6 0.00298 -0.00075 0.00100
O7 0.00386 -0.00720 0.00887
O8 -0.00020 0.00174 0.00006
O9 0.00085 0.00191 0.00341
O10 0.00297 -0.00359 0.00168
O11 -0.00790 0.00633 0.00234
O12 0.00043 -0.00166 0.00500
O13 -0.00169 -0.00024 -0.00130
O14 0.00063 0.00139 0.00082
O15 -0.00057 0.00422 -0.00071
O16 -0.00065 0.00114 -0.00315
O17 0.00068 -0.00137 -0.00102
O18 -0.00144 0.00142 0.00192
O19 -0.00018 0.00085 -0.00033
O20 -0.00041 -0.00139 -0.00382
O21 -0.00014 0.00083 0.00325
O22 -0.00060 0.00056 0.00071
O23 -0.00017 0.00077 -0.00043
O24 0.00051 0.00054 0.00055
O25 -0.00076 -0.00046 -0.00039
O26 -0.00912 -0.00886 -0.00100
O27 -0.00172 -0.00321 -0.00150
O28 0.00047 0.00044 -0.00152
O29 -0.00259 0.00505 0.00672
O30 0.00322 -0.00790 -0.00277
O31 0.00194 -0.00273 -0.00195
O32 -0.00072 0.00251 -0.00076
O33 0.00251 -0.00783 -0.00134
O34 0.00084 0.00074 0.00107
O35 0.00630 -0.00817 0.00165
O36 -0.00076 -0.01147 0.00309
Se1 0.00703 -0.02630 -0.01824
Se2 -0.01055 -0.00779 -0.00630
Se3 -0.00377 0.00666 0.01035
Se4 -0.00068 -0.00221 -0.00107
Se5 0.00015 -0.00009 0.00101
Se6 0.00225 -0.00483 -0.00288
Se7 -0.00084 -0.00092 0.00273
Se8 0.00518 -0.00402 0.01043
Se9 -0.01003 0.01387 -0.00050
Se10 -0.00258 0.00962 0.00341
Se11 0.01951 -0.02067 -0.00277
Se12 0.00128 -0.00006 0.00064
Sr1 0.00714 -0.00490 0.00431
Sr2 0.00011 -0.00433 0.00109
Sr3 -0.00270 -0.00939 0.00388
Sr4 -0.00253 -0.00945 0.00434
Ba1 0.00103 -0.00013 0.00294
Ba2 0.00335 0.00092 -0.00377
Ba3 0.00226 0.00498 -0.00088
Ba4 0.00079 0.00036 -0.00278
Ba5 -0.01079 0.09198 -0.00753
Ba6 -0.00262 -0.00510 -0.00875
Pb1 -0.00340 0.00385 -0.00561
Pb2 0.00002 0.00116 0.00387

Ba5 moved by -0.00066 -0.00457 0.01427; energy -160025.062337
O1 0.00140 -0.00002 0.00142
O2 0.00632 -0.00163 -0.00317
O3 -0.00006 -0.00154 0.00217
O4 -0.00033 0.00067 0.00029
O5 -0.00567 -0.00923 0.00064
O6 -0.00082 -0.00051 0.00232
O7 0.00149 -0.00262 0.01185
O8 0.00036 0.00165 0.00250
O9 -0.00043 0.00046 0.00234
O10 0.00642 0.00366 0.00692
O11 0.00032 -0.00023 0.00254
O12 -0.00199 -0.00937 0.00484
O13 -0.00502 0.00261 -0.00187
O14 -0.00014 0.00003 -0.00174
O15 -0.00027 0.00398 -0.00254
O16 0.00023 0.00661 -0.00788
O17 -0.00089 -0.00129 -0.00466
O18 -0.00022 -0.00137 -0.00076
O19 -0.00007 -0.00106 -0.00299
O20 0.00078 0.00082 -0.00994
O21 -0.00007 -0.00153 -0.00291
O22 0.00007 0.00109 -0.00214
O23 0.00020 0.00070 -0.00223
O24 0.00035 0.00032 -0.00211
O25 -0.00111 0.00184 -0.00208
O26 -0.00285 -0.00254 0.00554
O27 -0.00350 0.00427 -0.00416
O28 0.00093 0.00283 -0.00255
O29 -0.00047 0.00140 0.00464
O30 -0.00341 0.00272 0.01204
O31 0.00184 -0.00226 -0.00776
O32 -0.00043 0.00095 -0.00051
O33 0.00012 -0.00179 0.00823
O34 -0.00088 -0.00335 0.00267
O35 0.00387 -0.00568 0.00717
O36 0.00167 -0.00373 0.00633
Se1 0.00043 0.00848 -0.01402
Se2 0.00144 0.00253 -0.00515
Se3 -0.01150 -0.00239 0.02390
Se4 -0.00108 0.00187 -0.00427
Se5 -0.00006 -0.00012 0.00473
Se6 0.00062 -0.00174 0.00321
Se7 -0.00015 -0.00089 0.00618
Se8 0.00747 -0.01461 0.01850
Se9 -0.01985 0.00270 0.00906
Se10 0.02202 -0.00281 0.00703
Se11 0.00485 -0.00314 -0.00567
Se12 0.00133 -0.00225 0.00289
Sr1 0.00237 -0.00536 -0.00314
Sr2 0.00073 -0.00174 0.00088
Sr3 -0.00066 -0.00715 -0.00031
Sr4 -0.00115 -0.00656 0.00020
Ba1 0.00071 -0.00249 0.00801
Ba2 -0.00012 0.00268 0.00138
Ba3 -0.00122 0.00221 -0.00926
Ba4 -0.00062 0.00375 0.00206
Ba5 -0.00349 0.03380 -0.09186
Ba6 -0.00012 0.00676 -0.00072
Pb1 0.00102 0.00468 0.00618
Pb2 -0.00072 -0.00507 0.01775

Ba5 moved by 0.00066 0.00457 -0.01427; energy -160025.062364
O1 0.00138 -0.00147 -0.00122
O2 -0.00620 0.00142 0.00230
O3 0.00036 0.00107 -0.00189
O4 0.00088 -0.00200 -0.00110
O5 0.00634 0.00955 -0.00141
O6 0.00087 0.00042 -0.00181
O7 -0.00105 0.00166 -0.01190
O8 -0.00051 -0.00133 -0.00264
O9 -0.00007 0.00021 -0.00231
O10 -0.00713 -0.00106 -0.00697
O11 0.00042 0.00010 -0.00305
O12 0.00146 0.00946 -0.00652
O13 0.00602 -0.00339 0.00204
O14 0.00149 0.00019 0.00187
O15 -0.00118 -0.00070 0.00214
O16 -0.00163 -0.00754 0.00897
O17 0.00092 -0.00042 0.00116
O18 -0.00172 0.00197 0.00132
O19 -0.00040 -0.00035 0.00160
O20 -0.00046 -0.00047 0.01150
O21 -0.00042 0.00239 0.00459
O22 -0.00114 -0.00120 0.00200
O23 0.00020 0.00055 0.00161
O24 -0.00004 0.00021 0.00092
O25 0.00026 -0.00190 0.00357
O26 0.00349 0.00286 -0.00494
O27 0.00122 -0.00548 0.00539
O28 -0.00019 -0.00369 0.00146
O29 0.00069 -0.00127 -0.00402
O30 0.00226 -0.00355 -0.00936
O31 0.00009 0.00181 0.00686
O32 -0.00009 0.00010 0.00291
O33 -0.00020 0.00215 -0.00429
O34 0.00029 0.00175 -0.00195
O35 -0.00284 0.00557 -0.00457
O36 -0.00223 0.00364 -0.00514
Se1 -0.00138 -0.00928 0.01652
Se2 -0.00119 -0.00338 0.00339
Se3 0.01134 0.00455 -0.02454
Se4 -0.00188 0.00091 0.00230
Se5 0.00011 0.00067 -0.00192
Se6 0.00272 -0.00237 -0.00462
Se7 -0.00142 0.00204 -0.00032
Se8 -0.00826 0.01238 -0.01994
Se9 0.01807 -0.00157 -0.00851
Se10 -0.01858 0.00342 -0.01182
Se11 -0.00568 0.00363 0.00455
Se12 0.00085 0.00212 -0.00486
Sr1 -0.00217 0.00523 0.00214
Sr2 -0.00063 0.00204 -0.00025
Sr3 0.00013 0.00787 -0.00064
Sr4 0.00112 0.00730 -0.00019
Ba1 0.00053 0.00189 -0.00701
Ba2 0.00259 -0.00293 -0.00097
Ba3 0.00247 -0.00198 0.00895
Ba4 -0.00048 -0.00454 -0.00177
Ba5 0.00237 -0.03377 0.09003
Ba6 0.00110 -0.00561 0.00010
Pb1 -0.00254 -0.00475 -0.00816
Pb2 -0.00033 0.00490 -0.01955

Ba6 moved by 0.01500 0.00000 0.00000; energy -160025.062436
O1 0.00360 -0.00062 -0.00041
O2 0.00078 -0.00018 -0.00017
O3 -0.00145 -0.00143 0.00053
O4 -0.00088 0.00483 -0.00646
O5 0.00112 0.00010 0.00002
O6 -0.00037 0.00009 0.00027
O7 0.00094 0.00025 -0.00045
O8 -0.00235 0.00105 0.00712
O9 -0.00108 0.00015 0.00041
O10 -0.00068 0.00044 0.00000
O11 0.00248 -0.00016 0.00038
O12 0.00016 0.00088 -0.00088
O13 -0.00117 -0.00064 -0.00082
O14 -0.00642 -0.00006 -0.00038
O15 -0.00111 -0.00070 0.00297
O16 0.00023 0.00071 0.00054
O17 -0.00281 -0.00352 -0.00564
O18 -0.00511 0.00184 0.00180
O19 0.00047 -0.00035 -0.00563
O20 -0.00050 -0.00022 -0.00008
O21 0.00742 0.00429 0.00241
O22 0.00457 0.00239 0.00058
O23 -0.00427 0.00286 -0.00119
O24 0.00990 0.00464 0.00234
O25 -0.00207 0.00092 0.00109
O26 0.00495 -0.00027 -0.00004
O27 0.00017 0.00245 -0.00015
O28 -0.00189 -0.00470 -0.00015
O29 0.01008 -0.00541 -0.00535
O30 0.00246 0.00004 0.00101
O31 -0.00013 -0.00080 0.00015
O32 0.00564 -0.00056 0.00207
O33 0.00051 0.00141 0.00311
O34 -0.00524 -0.00476 0.00452
O35 0.00025 0.00042 0.00091
O36 -0.00291 -0.00295 0.00041
Se1 -0.00205 -0.00177 0.00153
Se2 0.00041 -0.00022 -0.00128
Se3 -0.00057 0.00071 -0.00031
Se4 0.01569 0.01223 -0.01811
Se5 0.00163 -0.01222 0.01235
Se6 0.00540 -0.00261 -0.01433
Se7 0.01308 0.01212 0.00801
Se8 0.00070 0.00006 0.00066
Se9 0.00057 0.00255 -0.00088
Se10 0.00324 -0.00887 -0.00296
Se11 0.01139 0.00133 0.02586
Se12 -0.00023 -0.00744 -0.00282
Sr1 -0.00248 0.00212 -0.00075
Sr2 0.00488 0.00041 0.00113
Sr3 0.00594 -0.00588 0.00026
Sr4 -0.00658 -0.00095 -0.00105
Ba1 0.00110 -0.00046 0.00120
Ba2 -0.00182 0.00161 0.00208
Ba3 0.00370 -0.00158 -0.00215
Ba4 0.01934 0.00121 -0.00116
Ba5 -0.00328 0.00307 -0.00077
Ba6 -0.08568 0.00188 -0.00989
Pb1 0.00304 -0.00131 -0.00089
Pb2 -0.00271 0.00160 -0.00058

Ba6 moved by -0.01500 0.00000 0.00000; energy -160025.062419
O1 -0.00063 -0.00078 0.00046
O2 -0.00058 -0.00003 -0.00068
O3 0.00176 0.00099 -0.00024
O4 0.00143 -0.00620 0.00573
O5 -0.00114 -0.00042 -0.00017
O6 0.00048 -0.00017 0.00025
O7 -0.00054 -0.00104 0.00041
O8 0.00221 -0.00074 -0.00721
O9 0.00059 0.00054 -0.00031
O10 0.00063 0.00203 0.00066
O11 -0.00177 0.00005 -0.00087
O12 -0.00079 -0.00061 -0.00052
O13 0.00210 -0.00014 0.00100
O14 0.00785 0.00024 0.00048
O15 -0.00034 0.00401 -0.00334
O16 -0.00158 -0.00161 0.00058
O17 0.00284 0.00179 0.00212
O18 0.00314 -0.00124 -0.00125
O19 -0.00094 -0.00106 0.00426
O20 0.00077 0.00055 0.00165
O21 -0.00819 -0.00367 -0.00037
O22 -0.00569 -0.00240 -0.00061
O23 0.00470 -0.00160 0.00055
O24 -0.00916 -0.00419 -0.00301
O25 0.00117 -0.00097 0.00039
O26 -0.00443 0.00047 0.00052
O27 -0.00234 -0.00362 0.00136
O28 0.00262 0.00383 -0.00095
O29 -0.01128 0.00581 0.00555
O30 -0.00385 -0.00119 0.00077
O31 0.00203 0.00038 -0.00108
O32 -0.00614 0.00162 0.00031
O33 -0.00070 -0.00108 0.00066
O34 0.00513 0.00303 -0.00397
O35 0.00113 0.00005 0.00098
O36 0.00254 0.00297 0.00066
Se1 0.00115 0.00086 0.00086
Se2 -0.00026 -0.00072 -0.00056
Se3 0.00018 0.00136 -0.00015
Se4 -0.01847 -0.00922 0.01582
Se5 -0.00161 0.01274 -0.00951
Se6 -0.00203 -0.00155 0.01293
Se7 -0.01448 -0.01074 -0.00203
Se8 -0.00129 -0.00239 -0.00197
Se9 -0.00205 -0.00154 0.00148
Se10 -0.00030 0.00944 -0.00172
Se11 -0.01239 -0.00085 -0.02747
Se12 0.00245 0.00721 0.00084
Sr1 0.00266 -0.00229 -0.00018
Sr2 -0.00479 -0.00014 -0.00054
Sr3 -0.00647 0.00676 -0.00118
Sr4 0.00654 0.00162 0.00104
Ba1 0.00013 -0.00014 -0.00019
Ba2 0.00427 -0.00183 -0.00172
Ba3 -0.00246 0.00182 0.00173
Ba4 -0.02050 -0.00213 0.00158
Ba5 0.00226 -0.00248 -0.00100
Ba6 0.08723 -0.00094 0.00961
Pb1 -0.00451 0.00134 -0.00108
Pb2 0.00171 -0.00175 -0.00136

Ba6 moved by -0.00213 0.01485 -0.00001; energy -160025.062371
O1 -0.00511 0.00740 -0.00140
O2 0.00061 -0.00154 -0.00193
O3 0.00011 -0.00128 0.00111
O4 0.00062 0.00132 0.00160
O5 -0.00005 -0.00056 -0.00228
O6 0.00033 -0.00131 -0.00011
O7 0.00072 -0.00254 0.00181
O8 -0.00132 0.00281 0.00173
O9 0.00003 0.00096 -0.00082
O10 -0.00038 0.00078 -0.00046
O11 0.00072 -0.00004 0.00107
O12 -0.00037 -0.00056 -0.00154
O13 0.00057 -0.00026 0.00048
O14 -0.00198 0.00085 -0.00115
O15 -0.00092 0.00085 0.00251
O16 -0.00050 -0.00270 0.00124
O17 -0.00129 -0.00257 -0.00463
O18 -0.00415 0.00390 0.00153
O19 0.00036 0.00081 0.00330
O20 -0.00075 -0.00145 0.00191
O21 0.00231 0.00803 0.00272
O22 -0.00015 0.00067 -0.00528
O23 0.00241 0.00040 0.00091
O24 -0.00266 0.00478 -0.00192
O25 0.00940 -0.00856 -0.00188
O26 -0.00368 0.00692 0.00287
O27 -0.00046 -0.01276 0.00401
O28 -0.00108 -0.00370 -0.00047
O29 -0.00271 0.00802 0.00343
O30 0.00663 0.01331 0.00401
O31 0.00112 -0.00144 -0.00050
O32 -0.00340 0.00679 -0.00805
O33 0.00271 -0.00490 -0.00465
O34 0.00127 0.01059 -0.00283
O35 0.00118 -0.00276 0.00099
O36 -0.00144 -0.00144 -0.00015
Se1 -0.00083 -0.00033 -0.00046
Se2 -0.00005 0.00138 -0.00069
Se3 -0.00091 0.00390 0.00169
Se4 0.00842 -0.01187 -0.00030
Se5 -0.00516 0.00330 -0.00877
Se6 0.00492 -0.00733 -0.00926
Se7 0.00831 0.00633 0.00785
Se8 -0.00028 -0.00131 -0.00120
Se9 -0.00160 0.00392 0.00030
Se10 -0.01789 0.02253 0.00012
Se11 0.00347 -0.00800 -0.00665
Se12 -0.00865 0.02617 0.01847
Sr1 0.00260 0.01022 -0.00481
Sr2 -0.00047 0.00000 -0.00209
Sr3 -0.00729 0.00550 -0.00481
Sr4 -0.00009 -0.00104 -0.00350
Ba1 0.00066 0.00418 -0.00018
Ba2 0.00307 -0.00315 0.00330
Ba3 -0.00080 -0.00095 0.00251
Ba4 -0.00224 -0.00550 0.00085
Ba5 0.00273 0.00598 0.00755
Ba6 0.01414 -0.09342 0.00567
Pb1 -0.00291 -0.00177 0.00353
Pb2 0.00216 0.01244 -0.00626

Ba6 moved by 0.00213 -0.01485 0.00001; energy -160025.062356
O1 0.00800 -0.00870 0.00141
O2 -0.00042 0.00132 0.00105
O3 0.00021 0.00088 -0.00083
O4 -0.00004 -0.00259 -0.00242
O5 0.00002 0.00021 0.00210
O6 -0.00025 0.00123 0.00065
O7 -0.00029 0.00177 -0.00179
O8 0.00117 -0.00249 -0.00189
O9 -0.00052 -0.00025 0.00093
O10 0.00035 0.00168 0.00112
O11 -0.00002 -0.00004 -0.00155
O12 -0.00025 0.00085 0.00016
O13 0.00038 -0.00055 -0.00032
O14 0.00335 -0.00061 0.00128
O15 -0.00053 0.00245 -0.00287
O16 -0.00086 0.00180 -0.00015
O17 0.00133 0.00088 0.00116
O18 0.00218 -0.00328 -0.00096
O19 -0.00084 -0.00224 -0.00467
O20 0.00105 0.00177 -0.00041
O21 -0.00296 -0.00728 -0.00078
O22 -0.00099 -0.00050 0.00527
O23 -0.00200 0.00081 -0.00153
O24 0.00305 -0.00425 0.00086
O25 -0.01017 0.00844 0.00333
O26 0.00427 -0.00673 -0.00238
O27 -0.00173 0.01162 -0.00281
O28 0.00181 0.00291 -0.00066
O29 0.00285 -0.00789 -0.00292
O30 -0.00796 -0.01643 -0.00246
O31 0.00079 0.00098 -0.00043
O32 0.00257 -0.00436 0.01023
O33 -0.00296 0.00528 0.00853
O34 -0.00170 -0.01223 0.00346
O35 0.00025 0.00323 0.00091
O36 0.00106 0.00136 0.00122
Se1 -0.00007 -0.00063 0.00282
Se2 0.00022 -0.00234 -0.00114
Se3 0.00052 -0.00183 -0.00212
Se4 -0.01145 0.01455 -0.00158
Se5 0.00524 -0.00259 0.01157
Se6 -0.00155 0.00317 0.00774
Se7 -0.00979 -0.00521 -0.00192
Se8 -0.00031 -0.00098 -0.00005
Se9 0.00011 -0.00287 0.00028
Se10 0.02124 -0.02235 -0.00489
Se11 -0.00427 0.00850 0.00570
Se12 0.01066 -0.02585 -0.01997
Sr1 -0.00232 -0.01035 0.00377
Sr2 0.00057 0.00025 0.00271
Sr3 0.00665 -0.00474 0.00384
Sr4 0.00005 0.00170 0.00352
Ba1 0.00061 -0.00477 0.00124
Ba2 -0.00058 0.00288 -0.00294
Ba3 0.00207 0.00128 -0.00293
Ba4 0.00120 0.00477 -0.00056
Ba5 -0.00384 -0.00543 -0.00947
Ba6 -0.01322 0.09463 -0.00639
Pb1 0.00138 0.00175 -0.00549
Pb2 -0.00327 -0.01262 0.00443

Ba6 moved by -0.00066 -0.00457 0.01427; energy -160025.062376
O1 0.00710 -0.00504 0.00748
O2 0.00049 -0.00116 -0.00177
O3 0.00077 0.00331 -0.00190
O4 -0.00202 0.00475 -0.00538
O5 0.00008 -0.00257 -0.00447
O6 -0.00044 -0.00006 -0.00106
O7 0.00003 0.00005 -0.00179
O8 0.00169 -0.00204 -0.00771
O9 -0.00057 -0.00032 -0.00343
O10 0.00033 0.00111 -0.00156
O11 -0.00016 0.00171 -0.00365
O12 0.00033 0.00141 -0.00296
O13 0.00080 -0.00048 -0.00228
O14 0.00002 -0.00051 0.00224
O15 0.00093 0.00743 -0.00717
O16 -0.00028 0.00231 -0.00199
O17 -0.00009 -0.00079 0.00076
O18 0.00528 -0.00255 -0.00223
O19 -0.00085 -0.00043 -0.00948
O20 0.00047 -0.00041 -0.00242
O21 -0.00448 -0.00616 0.00166
O22 -0.00170 -0.00987 0.00619
O23 -0.00575 0.00371 -0.00225
O24 0.00676 0.00330 0.00813
O25 -0.00090 0.00073 0.00343
O26 -0.00575 0.00041 0.00792
O27 -0.00172 0.00051 0.00156
O28 0.00024 -0.00186 0.00182
O29 0.00054 -0.00196 0.00648
O30 -0.00276 -0.00437 0.00530
O31 0.00154 0.00113 0.00221
O32 0.00055 -0.00150 0.01359
O33 -0.00075 0.00144 0.00608
O34 0.00278 -0.00534 0.00589
O35 0.00099 0.00086 0.00266
O36 -0.00078 -0.00284 0.00289
Se1 -0.00053 -0.00302 0.00532
Se2 0.00043 -0.00192 0.00268
Se3 -0.00071 0.00101 0.00408
Se4 -0.02112 0.00436 0.00742
Se5 0.00791 -0.01406 0.01936
Se6 -0.00903 -0.00381 0.02172
Se7 0.00037 0.00402 -0.00176
Se8 -0.00042 -0.00110 0.00346
Se9 -0.00057 0.00129 -0.00319
Se10 0.00616 -0.00289 -0.00737
Se11 0.01951 -0.00311 0.00905
Se12 0.00290 0.00924 -0.01620
Sr1 -0.00009 -0.00806 -0.00043
Sr2 0.00038 -0.00206 0.00816
Sr3 0.00187 -0.00528 -0.00346
Sr4 -0.00062 -0.00276 0.01536
Ba1 0.00128 -0.00242 0.00111
Ba2 0.00251 0.00432 0.00774
Ba3 0.00054 0.00451 0.00185
Ba4 -0.00249 0.00186 -0.00948
Ba5 -0.00106 0.00651 -0.00127
Ba6 -0.00545 0.03397 -0.08698
Pb1 -0.00268 0.00354 0.00066
Pb2 -0.00178 -0.00800 -0.00061

Ba6 moved by 0.00066 0.00457 -0.01427; energy -160025.062391
O1 -0.00396 0.00409 -0.00802
O2 -0.00030 0.00094 0.00092
O3 -0.00046 -0.00374 0.00216
O4 0.00264 -0.00606 0.00456
O5 -0.00011 0.00227 0.00432
O6 0.00055 -0.00003 0.00157
O7 0.00039 -0.00085 0.00174
O8 -0.00186 0.00237 0.00757
O9 0.00008 0.00101 0.00353
O10 -0.00036 0.00137 0.00222
O11 0.00089 -0.00185 0.00315
O12 -0.00095 -0.00115 0.00156
O13 0.00014 -0.00029 0.00245
O14 0.00138 0.00073 -0.00211
O15 -0.00234 -0.00408 0.00679
O16 -0.00106 -0.00319 0.00311
O17 0.00014 -0.00091 -0.00421
O18 -0.00716 0.00313 0.00281
O19 0.00035 -0.00098 0.00811
O20 -0.00019 0.00075 0.00399
O21 0.00338 0.00651 0.00065
O22 0.00053 0.00993 -0.00604
O23 0.00609 -0.00246 0.00163
O24 -0.00577 -0.00287 -0.00857
O25 0.00002 -0.00078 -0.00194
O26 0.00621 -0.00044 -0.00817
O27 -0.00048 -0.00170 -0.00034
O28 0.00051 0.00103 -0.00293
O29 -0.00048 0.00206 -0.00605
O30 0.00136 0.00311 -0.00354
O31 0.00038 -0.00156 -0.00312
O32 -0.00108 0.00268 -0.01118
O33 0.00054 -0.00113 -0.00233
O34 -0.00322 0.00380 -0.00532
O35 0.00041 -0.00039 -0.00076
O36 0.00040 0.00280 -0.00184
Se1 -0.00041 0.00214 -0.00291
Se2 -0.00028 0.00098 -0.00450
Se3 0.00033 0.00105 -0.00454
Se4 0.01845 -0.00167 -0.00937
Se5 -0.00768 0.01450 -0.01639
Se6 0.01216 -0.00039 -0.02296
Se7 -0.00203 -0.00295 0.00757
Se8 -0.00017 -0.00125 -0.00476
Se9 -0.00092 -0.00025 0.00376
Se10 -0.00317 0.00356 0.00268
Se11 -0.02075 0.00364 -0.01007
Se12 -0.00070 -0.00946 0.01414
Sr1 0.00030 0.00797 -0.00048
Sr2 -0.00028 0.00233 -0.00754
Sr3 -0.00240 0.00604 0.00260
Sr4 0.00061 0.00344 -0.01554
Ba1 -0.00004 0.00179 -0.00012
Ba2 -0.00001 -0.00447 -0.00731
Ba3 0.00071 -0.00425 -0.00224
Ba4 0.00140 -0.00263 0.00970
Ba5 0.00002 -0.00595 -0.00048
Ba6 0.00635 -0.03254 0.08638
Pb1 0.00117 -0.00349 -0.00268
Pb2 0.00075 0.00779 -0.00136

Pb1 moved by 0.01500 0.00000 0.00000; energy -160025.062631
O1 -0.00072 -0.00103 -0.00099
O2 -0.00762 -0.00007 -0.00058
O3 0.00059 -0.00456 0.00598
O4 0.00151 0.00074 -0.00091
O5 -0.00226 -0.00302 -0.00326
O6 -0.00589 0.00162 0.00276
O7 0.00139 0.00056 -0.00716
O8 -0.00100 -0.00072 -0.00109
O9 0.01086 0.00709 0.00791
O10 0.00541 0.00622 0.00196
O11 -0.00530 0.00363 -0.00139
O12 0.00266 0.01025 -0.00994
O13 -0.00014 0.00078 0.00018
O14 0.00907 -0.00193 -0.00421
O15 -0.00006 0.00564 -0.00185
O16 -0.00356 -0.00472 0.00158
O17 -0.00060 -0.00409 -0.01700
O18 0.00393 0.00655 0.00087
O19 -0.00211 -0.00162 -0.00023
O20 0.00530 0.00162 -0.00045
O21 0.00005 0.00195 0.00330
O22 -0.01391 -0.00558 0.00845
O23 0.00035 0.00114 -0.00026
O24 -0.00314 -0.00348 -0.00068
O25 -0.00011 -0.00507 0.00483
O26 0.00106 -0.00002 0.00045
O27 -0.00284 -0.00179 0.00068
O28 -0.00056 0.00693 -0.00840
O29 0.00143 0.00012 0.00010
O30 -0.00130 -0.00026 0.00082
O31 0.00242 0.00053 -0.00011
O32 -0.00247 0.00106 0.00892
O33 -0.00111 0.00004 0.00200
O34 -0.00103 -0.00213 -0.00005
O35 0.00308 0.00037 0.00210
O36 0.00061 0.00077 0.00074
Se1 -0.00034 -0.01971 0.01545
Se2 0.00376 -0.00353 -0.02254
Se3 0.01081 0.01027 0.00294
Se4 0.00008 0.00316 0.00059
Se5 0.00153 0.00277 0.00022
Se6 0.00799 -0.01527 -0.00110
Se7 0.00824 0.00296 0.03848
Se8 -0.00222 -0.00697 0.00059
Se9 -0.00238 -0.00109 -0.00015
Se10 0.00199 0.00040 -0.00254
Se11 -0.00097 -0.00015 -0.00032
Se12 0.01490 0.01323 -0.01762
Sr1 0.00634 0.00022 0.00058
Sr2 -0.00372 0.00315 0.00156
Sr3 -0.00791 -0.00129 -0.00143
Sr4 0.00117 -0.00008 0.00096
Ba1 0.00667 -0.00809 0.00056
Ba2 0.02341 0.00196 -0.00160
Ba3 0.00366 -0.00101 -0.00035
Ba4 -0.00443 0.00293 -0.00096
Ba5 -0.00418 0.00243 0.00147
Ba6 0.00426 -0.00107 -0.00267
Pb1 -0.05839 -0.00614 -0.00598
Pb2 -0.00424 0.00343 -0.00121

Pb1 moved by -0.01500 0.00000 0.00000; energy -160025.062646
O1 0.00348 -0.00046 0.00120
O2 0.00785 -0.00019 -0.00030
O3 -0.00027 0.00413 -0.00566
O4 -0.00093 -0.00209 0.00013
O5 0.00222 0.00266 0.00306
O6 0.00594 -0.00168 -0.00224
O7 -0.00097 -0.00133 0.00713
O8 0.00084 0.00104 0.00097
O9 -0.01187 -0.00680 -0.00726
O10 -0.00551 -0.00366 -0.00121
O11 0.00603 -0.00374 0.00089
O12 -0.00293 -0.00999 0.00880
O13 0.00102 -0.00155 -0.00001
O14 -0.00804 0.00216 0.00410
O15 -0.00131 -0.00238 0.00150
O16 0.00221 0.00378 -0.00045
O17 -0.00060 0.00261 0.01337
O18 -0.00563 -0.00609 -0.00030
O19 0.00164 0.00023 -0.00115
O20 -0.00503 -0.00120 0.00202
O21 -0.00046 -0.00109 -0.00169
O22 0.01287 0.00530 -0.00849
O23 0.00001 0.00011 -0.00037
O24 0.00347 0.00409 -0.00050
O25 -0.00050 0.00498 -0.00341
O26 -0.00036 0.00022 0.00016
O27 0.00063 0.00061 0.00053
O28 0.00126 -0.00781 0.00738
O29 -0.00119 0.00001 0.00047
O30 -0.00014 -0.00090 0.00095
O31 -0.00052 -0.00098 -0.00081
O32 0.00197 -0.00005 -0.00646
O33 0.00088 0.00028 0.00180
O34 0.00042 0.00053 0.00076
O35 -0.00168 0.00009 -0.00020
O36 -0.00099 -0.00082 0.00032
Se1 -0.00061 0.01872 -0.01304
Se2 -0.00359 0.00254 0.02068
Se3 -0.01113 -0.00805 -0.00335
Se4 -0.00302 -0.00039 -0.00258
Se5 -0.00147 -0.00228 0.00261
Se6 -0.00498 0.01113 -0.00030
Se7 -0.00974 -0.00198 -0.03326
Se8 0.00167 0.00454 -0.00194
Se9 0.00089 0.00214 0.00073
Se10 0.00111 0.00017 -0.00217
Se11 0.00002 0.00072 -0.00080
Se12 -0.01268 -0.01297 0.01535
Sr1 -0.00612 -0.00036 -0.00155
Sr2 0.00387 -0.00285 -0.00100
Sr3 0.00734 0.00206 0.00053
Sr4 -0.00122 0.00076 -0.00100
Ba1 -0.00540 0.00761 0.00046
Ba2 -0.02100 -0.00230 0.00211
Ba3 -0.00237 0.00129 -0.00005
Ba4 0.00338 -0.00369 0.00134
Ba5 0.00309 -0.00186 -0.00330
Ba6 -0.00329 0.00218 0.00208
Pb1 0.05830 0.00645 0.00413
Pb2 0.00315 -0.00357 -0.00067

Pb1 moved by -0.00213 0.01485 -0.00001; energy -160025.062622
O1 0.00171 -0.00076 0.00081
O2 -0.00297 0.00122 -0.00171
O3 0.00014 -0.00221 0.00469
O4 0.00011 -0.00378 0.00094
O5 -0.00172 -0.00246 -0.00332
O6 -0.00469 0.00386 0.00294
O7 0.00107 0.00139 0.00521
O8 -0.00022 -0.00163 0.00010
O9 0.00178 0.01413 0.00677
O10 0.00071 -0.00481 -0.00958
O11 0.00288 -0.00016 0.00130
O12 0.00068 0.00551 0.00261
O13 0.00940 -0.00810 -0.00215
O14 -0.00626 0.00983 0.00171
O15 0.00228 -0.01435 0.00680
O16 -0.00225 -0.00460 0.00112
O17 0.00502 0.00887 0.00682
O18 0.01921 0.00872 0.00140
O19 0.00009 -0.00251 -0.00112
O20 -0.00191 -0.01399 -0.00487
O21 0.00480 -0.00788 -0.01039
O22 0.00285 0.01239 -0.00440
O23 -0.00039 -0.00359 -0.00070
O24 -0.00098 -0.00050 -0.00184
O25 -0.01254 0.00147 0.00497
O26 0.00109 -0.00163 -0.00143
O27 -0.00160 -0.00204 0.00232
O28 0.00022 0.00027 0.00262
O29 0.00016 -0.00017 -0.00196
O30 -0.00131 -0.00253 0.00129
O31 0.00159 -0.00252 0.00148
O32 -0.00160 0.00362 0.00353
O33 -0.00027 0.00091 0.00205
O34 -0.00086 -0.00104 -0.00071
O35 0.00148 0.00049 0.00279
O36 -0.00016 -0.00088 -0.00028
Se1 -0.00587 0.00273 -0.01003
Se2 0.00280 -0.00756 -0.01487
Se3 0.00814 0.00559 0.00370
Se4 -0.00140 0.00174 -0.00140
Se5 -0.00067 0.00401 0.00229
Se6 -0.03324 0.02573 0.00229
Se7 0.00519 -0.00833 -0.00865
Se8 -0.00692 0.02364 0.01524
Se9 -0.00109 0.00080 -0.00169
Se10 0.00206 0.00223 -0.00305
Se11 -0.00146 0.00403 0.00135
Se12 0.01272 -0.01523 -0.00020
Sr1 -0.00042 0.00011 -0.00426
Sr2 0.00415 0.01248 -0.00634
Sr3 -0.00051 -0.00063 -0.00526
Sr4 -0.00071 0.00579 -0.00167
Ba1 -0.00663 0.00626 -0.00387
Ba2 -0.00057 -0.00715 0.00266
Ba3 -0.00191 -0.00108 0.00419
Ba4 0.00382 0.00509 0.01134
Ba5 0.00173 -0.00363 0.00259
Ba6 -0.00134 -0.00111 0.00302
Pb1 0.00125 -0.06063 0.00159
Pb2 0.00329 0.01463 -0.00882

Pb1 moved by 0.00213 -0.01485 0.00001; energy -160025.062607
O1 0.00107 -0.00076 -0.00063
O2 0.00314 -0.00141 0.00085
O3 0.00018 0.00174 -0.00434
O4 0.00046 0.00241 -0.00176
O5 0.00169 0.00215 0.00316
O6 0.00475 -0.00390 -0.00240
O7 -0.00068 -0.00220 -0.00521
O8 0.00008 0.00193 -0.00027
O9 -0.00255 -0.01366 -0.00627
O10 -0.00077 0.00749 0.01019
O11 -0.00216 -0.00003 -0.00180
O12 -0.00121 -0.00538 -0.00386
O13 -0.00835 0.00728 0.00227
O14 0.00746 -0.00968 -0.00184
O15 -0.00372 0.01767 -0.00721
O16 0.00089 0.00374 -0.00003
O17 -0.00519 -0.01047 -0.01042
O18 -0.02103 -0.01056 -0.00101
O19 -0.00057 0.00108 -0.00027
O20 0.00210 0.01445 0.00624
O21 -0.00530 0.00882 0.01218
O22 -0.00375 -0.01255 0.00417
O23 0.00083 0.00486 0.00009
O24 0.00130 0.00099 0.00067
O25 0.01164 -0.00136 -0.00354
O26 -0.00040 0.00182 0.00200
O27 -0.00062 0.00091 -0.00111
O28 0.00051 -0.00103 -0.00377
O29 0.00008 0.00026 0.00251
O30 -0.00018 0.00136 0.00050
O31 0.00034 0.00209 -0.00235
O32 0.00107 -0.00258 -0.00118
O33 0.00003 -0.00056 0.00176
O34 0.00027 -0.00058 0.00142
O35 -0.00007 0.00001 -0.00087
O36 -0.00022 0.00086 0.00135
Se1 0.00502 -0.00342 0.01239
Se2 -0.00260 0.00655 0.01282
Se3 -0.00847 -0.00356 -0.00411
Se4 -0.00155 0.00109 -0.00054
Se5 0.00070 -0.00345 0.00051
Se6 0.03694 -0.03030 -0.00377
Se7 -0.00657 0.00939 0.01473
Se8 0.00621 -0.02564 -0.01605
Se9 -0.00040 0.00019 0.00224
Se10 0.00107 -0.00169 -0.00166
Se11 0.00050 -0.00343 -0.00243
Se12 -0.01059 0.01496 -0.00163
Sr1 0.00064 -0.00028 0.00331
Sr2 -0.00414 -0.01222 0.00706
Sr3 -0.00006 0.00139 0.00440
Sr4 0.00072 -0.00509 0.00168
Ba1 0.00775 -0.00690 0.00480
Ba2 0.00311 0.00699 -0.00229
Ba3 0.00312 0.00132 -0.00456
Ba4 -0.00498 -0.00588 -0.01116
Ba5 -0.00277 0.00413 -0.00441
Ba6 0.00236 0.00233 -0.00359
Pb1 -0.00288 0.06311 -0.00370
Pb2 -0.00422 -0.01476 0.00675

Pb1 moved by -0.00066 -0.00457 0.01427; energy -160025.062650
O1 0.00122 -0.00043 -0.00275
O2 -0.00011 -0.00144 0.00253
O3 0.00115 0.00880 -0.01065
O4 0.00054 0.00336 -0.00366
O5 -0.00009 0.00006 0.00266
O6 0.00948 -0.00341 -0.00442
O7 -0.00060 0.00010 -0.01075
O8 0.00005 -0.00013 -0.00337
O9 -0.00171 -0.00858 -0.00774
O10 -0.00148 -0.01342 0.00489
O11 -0.00658 0.00471 -0.00236
O12 -0.00355 0.00712 -0.00412
O13 0.00040 -0.00058 0.00343
O14 -0.01352 -0.00288 -0.00625
O15 -0.00169 0.00375 0.00071
O16 -0.00115 -0.00167 0.00308
O17 -0.00653 -0.00197 0.00583
O18 -0.00674 -0.00139 0.00891
O19 0.00050 0.00174 0.00326
O20 0.00037 0.00721 0.01424
O21 -0.00187 0.00384 0.00733
O22 0.00595 -0.00460 0.00364
O23 0.00038 0.00195 0.00164
O24 -0.00070 -0.00329 0.00266
O25 0.01064 0.00560 -0.00105
O26 0.00058 -0.00073 -0.00112
O27 -0.00036 0.00329 -0.00191
O28 -0.00227 0.00826 -0.00757
O29 0.00044 -0.00232 -0.00497
O30 -0.00093 -0.00074 -0.00103
O31 0.00059 -0.00032 -0.00322
O32 0.00123 -0.00160 -0.00709
O33 -0.00052 -0.00110 -0.00232
O34 0.00003 -0.00056 -0.00182
O35 0.00031 0.00166 -0.00323
O36 0.00076 0.00114 -0.00222
Se1 0.00665 -0.01978 0.02186
Se2 -0.01131 0.00025 0.03538
Se3 0.00039 0.00432 -0.00539
Se4 -0.00151 0.00032 0.00396
Se5 0.00048 0.00072 -0.00340
Se6 0.01047 -0.00707 -0.00704
Se7 0.02585 -0.00679 0.01589
Se8 0.00238 0.00761 -0.01967
Se9 -0.00124 -0.00170 0.00570
Se10 0.00153 -0.00123 0.00190
Se11 -0.00075 -0.00043 0.00472
Se12 -0.01618 0.00325 0.00711
Sr1 0.00062 -0.00306 0.00975
Sr2 -0.00088 -0.01068 0.00029
Sr3 -0.00145 -0.00364 0.01635
Sr4 0.00093 -0.00281 0.00074
Ba1 0.00316 -0.00744 -0.00270
Ba2 -0.00145 0.00353 -0.01308
Ba3 -0.00108 0.00395 0.00087
Ba4 -0.00187 0.00791 -0.00097
Ba5 0.00103 0.00605 0.00659
Ba6 0.00082 0.00559 0.00199
Pb1 -0.00063 0.02192 -0.05197
Pb2 -0.00017 -0.01220 -0.00006

Pb1 moved by 0.00066 0.00457 -0.01427; energy -160025.062681
O1 0.00155 -0.00105 0.00294
O2 0.00035 0.00121 -0.00337
O3 -0.00081 -0.00920 0.01097
O4 0.00004 -0.00468 0.00287
O5 0.00008 -0.00036 -0.00276
O6 -0.00931 0.00333 0.00495
O7 0.00098 -0.00091 0.01073
O8 -0.00019 0.00046 0.00326
O9 0.00048 0.00859 0.00866
O10 0.00138 0.01597 -0.00398
O11 0.00723 -0.00481 0.00187
O12 0.00317 -0.00694 0.00314
O13 0.00051 -0.00019 -0.00325
O14 0.01495 0.00305 0.00582
O15 0.00029 -0.00051 -0.00105
O16 -0.00018 0.00081 -0.00199
O17 0.00632 0.00026 -0.00968
O18 0.00497 0.00176 -0.00833
O19 -0.00095 -0.00313 -0.00461
O20 -0.00009 -0.00677 -0.01277
O21 0.00142 -0.00301 -0.00572
O22 -0.00689 0.00458 -0.00397
O23 0.00001 -0.00069 -0.00226
O24 0.00101 0.00383 -0.00386
O25 -0.01160 -0.00557 0.00226
O26 0.00010 0.00094 0.00173
O27 -0.00186 -0.00446 0.00310
O28 0.00306 -0.00910 0.00644
O29 -0.00021 0.00247 0.00556
O30 -0.00052 -0.00042 0.00279
O31 0.00132 -0.00013 0.00227
O32 -0.00178 0.00267 0.00946
O33 0.00029 0.00141 0.00611
O34 -0.00062 -0.00102 0.00253
O35 0.00110 -0.00123 0.00511
O36 -0.00114 -0.00119 0.00328
Se1 -0.00739 0.01873 -0.01930
Se2 0.01122 -0.00130 -0.03690
Se3 -0.00087 -0.00232 0.00489
Se4 -0.00146 0.00244 -0.00594
Se5 -0.00043 -0.00020 0.00620
Se6 -0.00738 0.00309 0.00565
Se7 -0.02792 0.00795 -0.00990
Se8 -0.00294 -0.01006 0.01831
Se9 -0.00028 0.00277 -0.00509
Se10 0.00158 0.00179 -0.00659
Se11 -0.00019 0.00099 -0.00585
Se12 0.01865 -0.00353 -0.00899
Sr1 -0.00041 0.00291 -0.01069
Sr2 0.00099 0.01088 0.00025
Sr3 0.00093 0.00442 -0.01738
Sr4 -0.00095 0.00346 -0.00081
Ba1 -0.00190 0.00682 0.00377
Ba2 0.00392 -0.00372 0.01336
Ba3 0.00233 -0.00366 -0.00131
Ba4 0.00080 -0.00873 0.00137
Ba5 -0.00207 -0.00542 -0.00838
Ba6 0.00016 -0.00446 -0.00253
Pb1 0.00001 -0.02095 0.04940
Pb2 -0.00088 0.01216 -0.00179

Pb2 moved by 0.01500 0.00000 0.00000; energy -160025.062578
O1 0.00076 -0.00065 0.00015
O2 -0.00625 0.00396 -0.00201
O3 -0.00033 -0.00133 -0.00061
O4 0.00078 0.00001 -0.00008
O5 0.00105 0.00048 -0.00839
O6 -0.00187 -0.00041 -0.00104
O7 0.00170 -0.00029 0.00001
O8 -0.00117 0.00007 -0.00010
O9 -0.00095 -0.00031 -0.00137
O10 -0.00092 -0.00370 0.00629
O11 0.00112 -0.00012 -0.00008
O12 0.00080 0.00154 -0.00092
O13 -0.00566 0.00177 0.00273
O14 0.00073 0.00057 0.00004
O15 0.00288 0.00478 0.00157
O16 0.00548 0.00991 -0.00600
O17 -0.00138 -0.00188 -0.00111
O18 -0.00137 0.00058 0.00038
O19 -0.00228 -0.00338 -0.00367
O20 0.01423 0.00897 0.00587
O21 0.00508 0.00127 0.00114
O22 0.00071 0.00392 -0.00145
O23 -0.00743 0.00075 -0.00048
O24 -0.00270 -0.00396 -0.00013
O25 0.00467 0.00524 0.00173
O26 0.00256 0.00018 0.00130
O27 -0.01464 -0.00426 0.00783
O28 -0.00291 -0.00372 -0.00040
O29 0.00115 0.00081 0.00047
O30 -0.00237 -0.00361 0.00462
O31 -0.00035 -0.00305 -0.01438
O32 0.00011 0.00232 0.00338
O33 -0.00247 0.00114 0.01013
O34 -0.00199 -0.00200 0.00051
O35 0.00743 -0.00140 -0.00381
O36 0.00002 0.00742 -0.00758
Se1 -0.00106 -0.00102 0.00134
Se2 0.00133 0.00115 0.00126
Se3 -0.00013 -0.01907 0.01669
Se4 -0.00088 0.00183 -0.00122
Se5 0.01077 0.00913 0.00466
Se6 0.00004 -0.00632 -0.00145
Se7 0.00062 0.00289 0.00182
Se8 0.00415 -0.00417 -0.02317
Se9 0.01125 0.00224 0.03563
Se10 0.01884 0.01071 -0.01874
Se11 -0.00190 -0.00095 -0.00110
Se12 0.00643 -0.01439 -0.00172
Sr1 0.00356 -0.00186 -0.00299
Sr2 0.00278 -0.00106 0.00036
Sr3 -0.00400 0.00384 -0.00152
Sr4 -0.00328 0.00231 0.00226
Ba1 0.02331 0.00211 -0.00147
Ba2 0.00218 -0.00061 0.00123
Ba3 0.00728 0.00043 0.00085
Ba4 0.00536 -0.00807 0.00027
Ba5 -0.00895 -0.00147 -0.00205
Ba6 -0.00174 0.00301 -0.00092
Pb1 -0.00442 0.00328 0.00024
Pb2 -0.06570 -0.00558 -0.00478

Pb2 moved by -0.01500 0.00000 0.00000; energy -160025.062586
O1 0.00203 -0.00085 0.00005
O2 0.00648 -0.00418 0.00114
O3 0.00064 0.00091 0.00088
O4 -0.00020 -0.00138 -0.00070
O5 -0.00108 -0.00080 0.00823
O6 0.00196 0.00033 0.00159
O7 -0.00128 -0.00048 -0.00004
O8 0.00103 0.00025 -0.00002
O9 0.00045 0.00100 0.00149
O10 0.00088 0.00616 -0.00558
O11 -0.00040 0.00001 -0.00040
O12 -0.00142 -0.00126 -0.00046
O13 0.00657 -0.00253 -0.00256
O14 0.00059 -0.00037 0.00008
O15 -0.00437 -0.00143 -0.00191
O16 -0.00635 -0.01087 0.00755
O17 0.00140 0.00018 -0.00241
O18 -0.00063 0.00003 0.00020
O19 0.00181 0.00195 0.00225
O20 -0.01453 -0.00912 -0.00365
O21 -0.00560 -0.00031 0.00059
O22 -0.00171 -0.00410 0.00135
O23 0.00787 0.00047 -0.00016
O24 0.00301 0.00445 -0.00105
O25 -0.00530 -0.00544 -0.00023
O26 -0.00187 0.00001 -0.00070
O27 0.01242 0.00297 -0.00651
O28 0.00365 0.00292 -0.00069
O29 -0.00093 -0.00070 0.00010
O30 0.00119 0.00249 -0.00297
O31 0.00109 0.00284 0.01339
O32 -0.00055 -0.00130 -0.00108
O33 0.00226 -0.00084 -0.00625
O34 0.00140 0.00038 0.00022
O35 -0.00638 0.00187 0.00547
O36 -0.00045 -0.00748 0.00872
Se1 0.00015 0.00010 0.00105
Se2 -0.00115 -0.00211 -0.00310
Se3 -0.00029 0.02110 -0.01712
Se4 -0.00209 0.00097 -0.00077
Se5 -0.01068 -0.00848 -0.00181
Se6 0.00335 0.00211 -0.00007
Se7 -0.00218 -0.00177 0.00408
Se8 -0.00474 0.00179 0.02187
Se9 -0.01271 -0.00141 -0.03575
Se10 -0.01564 -0.00979 0.01372
Se11 0.00095 0.00154 -0.00001
Se12 -0.00461 0.01428 -0.00021
Sr1 -0.00336 0.00165 0.00201
Sr2 -0.00265 0.00134 0.00026
Sr3 0.00350 -0.00301 0.00067
Sr4 0.00323 -0.00163 -0.00231
Ba1 -0.02214 -0.00282 0.00262
Ba2 0.00026 0.00038 -0.00086
Ba3 -0.00603 -0.00015 -0.00128
Ba4 -0.00643 0.00737 0.00004
Ba5 0.00787 0.00201 0.00027
Ba6 0.00268 -0.00185 0.00038
Pb1 0.00297 -0.00324 -0.00226
Pb2 0.06605 0.00586 0.00270

Pb2 moved by -0.00213 0.01485 -0.00001; energy -160025.062574
O1 0.00195 -0.00226 -0.00025
O2 0.00275 -0.00016 0.00102
O3 -0.00026 -0.00023 -0.00049
O4 0.00052 -0.00117 -0.00142
O5 0.00084 0.00154 0.00464
O6 -0.00008 0.00033 0.00107
O7 0.00006 -0.00043 -0.00275
O8 -0.00016 0.00055 -0.00019
O9 -0.00127 -0.00172 0.00168
O10 -0.00021 -0.00049 0.00425
O11 0.00092 -0.00168 -0.00191
O12 -0.00009 -0.00230 0.00035
O13 -0.00406 0.00386 0.00220
O14 -0.00022 -0.00360 -0.00019
O15 0.00116 0.00000 -0.01003
O16 -0.00084 0.00545 0.00191
O17 0.00008 -0.00214 -0.00196
O18 0.00945 -0.00910 -0.00287
O19 -0.00169 -0.00253 -0.00417
O20 0.00438 0.01311 0.00474
O21 -0.00077 -0.01230 -0.01176
O22 0.00196 -0.01658 0.00572
O23 -0.00225 0.00163 -0.00184
O24 -0.00113 -0.00390 -0.00055
O25 0.01804 0.01156 0.00419
O26 0.00080 0.00003 0.00172
O27 0.00205 0.01235 -0.00379
O28 -0.00011 -0.00052 -0.00178
O29 0.00020 -0.00240 0.00160
O30 -0.01453 0.00309 0.00532
O31 0.00606 0.00943 0.00762
O32 0.00509 -0.00611 -0.00954
O33 -0.00187 0.00363 0.00483
O34 -0.00049 -0.00275 0.00205
O35 -0.00601 0.01176 0.00334
O36 0.00024 0.00138 0.00410
Se1 -0.00120 0.00290 0.00355
Se2 0.00040 -0.00110 -0.00207
Se3 -0.00632 0.00374 -0.01172
Se4 -0.00162 0.00365 -0.00158
Se5 0.00697 0.00419 0.00609
Se6 -0.00738 0.01824 0.02222
Se7 -0.00143 0.00346 0.00358
Se8 0.00228 -0.00815 -0.01244
Se9 0.00499 -0.01084 -0.01112
Se10 0.01498 -0.01601 -0.00210
Se11 -0.00079 0.00035 -0.00192
Se12 -0.03329 0.02809 0.00205
Sr1 -0.00179 -0.00252 0.00280
Sr2 -0.00190 -0.00096 0.00407
Sr3 0.00401 0.00506 0.01010
Sr4 0.00179 -0.00297 0.00294
Ba1 -0.00121 -0.00713 0.00291
Ba2 0.00099 0.00517 -0.00136
Ba3 0.00029 0.00064 -0.00390
Ba4 -0.00802 0.00676 -0.00432
Ba5 -0.00103 -0.00095 -0.00646
Ba6 0.00251 0.01301 -0.00429
Pb1 0.00320 0.01475 -0.00876
Pb2 0.00311 -0.06670 0.00491

Pb2 moved by 0.00213 -0.01485 0.00001; energy -160025.062562
O1 0.00080 0.00076 0.00047
O2 -0.00251 -0.00016 -0.00187
O3 0.00058 -0.00021 0.00076
O4 0.00006 -0.00017 0.00063
O5 -0.00089 -0.00189 -0.00474
O6 0.00019 -0.00044 -0.00056
O7 0.00036 -0.00039 0.00271
O8 0.00002 -0.00020 0.00009
O9 0.00079 0.00240 -0.00165
O10 0.00017 0.00289 -0.00350
O11 -0.00021 0.00156 0.00140
O12 -0.00054 0.00255 -0.00177
O13 0.00495 -0.00459 -0.00200
O14 0.00161 0.00381 0.00031
O15 -0.00260 0.00345 0.00952
O16 -0.00040 -0.00650 -0.00060
O17 -0.00005 0.00039 -0.00155
O18 -0.01127 0.00962 0.00339
O19 0.00121 0.00115 0.00280
O20 -0.00438 -0.01295 -0.00276
O21 0.00017 0.01354 0.01321
O22 -0.00300 0.01646 -0.00587
O23 0.00263 -0.00034 0.00122
O24 0.00144 0.00448 -0.00066
O25 -0.01875 -0.01429 -0.00299
O26 -0.00012 0.00020 -0.00109
O27 -0.00411 -0.01356 0.00491
O28 0.00084 -0.00040 0.00070
O29 0.00005 0.00254 -0.00098
O30 0.01302 -0.00407 -0.00361
O31 -0.00431 -0.00975 -0.00863
O32 -0.00563 0.00720 0.01201
O33 0.00162 -0.00329 -0.00104
O34 -0.00011 0.00117 -0.00132
O35 0.00724 -0.01136 -0.00171
O36 -0.00060 -0.00132 -0.00307
Se1 0.00028 -0.00381 -0.00113
Se2 -0.00024 0.00021 0.00030
Se3 0.00599 -0.00139 0.01120
Se4 -0.00132 -0.00088 -0.00042
Se5 -0.00689 -0.00372 -0.00324
Se6 0.01061 -0.02208 -0.02312
Se7 -0.00017 -0.00228 0.00228
Se8 -0.00281 0.00574 0.01088
Se9 -0.00629 0.01177 0.01191
Se10 -0.01189 0.01641 -0.00249
Se11 -0.00015 0.00018 0.00076
Se12 0.03579 -0.02865 -0.00407
Sr1 0.00204 0.00242 -0.00375
Sr2 0.00196 0.00118 -0.00343
Sr3 -0.00461 -0.00427 -0.01113
Sr4 -0.00179 0.00359 -0.00299
Ba1 0.00252 0.00660 -0.00190
Ba2 0.00152 -0.00537 0.00178
Ba3 0.00097 -0.00038 0.00347
Ba4 0.00679 -0.00759 0.00455
Ba5 -0.00005 0.00149 0.00469
Ba6 -0.00145 -0.01183 0.00362
Pb1 -0.00479 -0.01470 0.00689
Pb2 -0.00429 0.06907 -0.00680

Pb2 moved by -0.00066 -0.00457 0.01427; energy -160025.062545
O1 0.00117 -0.00091 -0.00115
O2 -0.00793 0.00471 -0.00303
O3 0.00005 -0.00037 -0.00228
O4 0.00064 -0.00006 -0.00258
O5 -0.00084 -0.00012 -0.01117
O6 0.00021 -0.00014 -0.00258
O7 0.00067 -0.00288 -0.00492
O8 -0.00033 -0.00102 -0.00369
O9 0.00014 0.00002 -0.00430
O10 0.00211 0.01081 -0.01040
O11 0.00088 -0.00102 -0.00166
O12 0.00005 0.00317 -0.00401
O13 0.01027 -0.00452 -0.00458
O14 0.00139 0.00108 0.00224
O15 -0.00128 -0.01126 0.00229
O16 -0.00048 0.00575 0.00110
O17 0.00106 0.00125 0.00219
O18 -0.00265 0.00273 0.00335
O19 -0.00057 -0.00099 0.00187
O20 -0.00598 -0.01137 -0.00311
O21 -0.00036 0.00683 0.01474
O22 -0.00155 0.00207 0.00059
O23 -0.00003 -0.00064 0.00264
O24 -0.00030 -0.00091 0.00173
O25 -0.00550 -0.00122 0.00839
O26 0.00012 0.00127 -0.00356
O27 0.00486 -0.00697 0.00544
O28 -0.00054 -0.00471 0.00278
O29 -0.00006 0.00018 -0.00215
O30 0.01248 0.00084 -0.00005
O31 -0.00574 -0.00116 0.00701
O32 -0.00199 0.00224 0.00718
O33 0.00178 -0.00228 -0.00688
O34 0.00050 0.00267 -0.00210
O35 -0.01177 -0.00155 -0.00331
O36 -0.00273 0.00795 -0.00659
Se1 -0.00106 -0.00073 0.00601
Se2 0.00034 -0.00046 0.00484
Se3 0.00871 -0.01835 0.02338
Se4 -0.00154 0.00012 0.00282
Se5 0.00095 0.00436 -0.00382
Se6 0.00461 0.00491 -0.01775
Se7 -0.00094 0.00169 -0.00221
Se8 -0.01316 -0.00005 0.03643
Se9 0.02476 -0.00699 0.01292
Se10 -0.01872 0.00668 0.00545
Se11 -0.00076 -0.00098 0.00412
Se12 0.00967 -0.00409 -0.00701
Sr1 0.00057 0.00521 0.00152
Sr2 -0.00132 0.00399 0.00145
Sr3 -0.00200 0.00865 -0.00162
Sr4 0.00120 0.00552 0.00591
Ba1 -0.00191 0.00321 -0.01286
Ba2 0.00191 -0.00331 0.00113
Ba3 0.00076 -0.00315 0.01051
Ba4 0.00190 -0.00764 -0.00299
Ba5 -0.00127 -0.00408 0.01784
Ba6 0.00044 -0.00850 -0.00022
Pb1 -0.00190 -0.01236 -0.00027
Pb2 0.00100 0.02693 -0.06500

Pb2 moved by 0.00066 0.00457 -0.01427; energy -160025.062577
O1 0.00161 -0.00059 0.00133
O2 0.00806 -0.00493 0.00217
O3 0.00027 -0.00005 0.00256
O4 -0.00006 -0.00132 0.00179
O5 0.00078 -0.00023 0.01102
O6 -0.00011 0.00007 0.00310
O7 -0.00026 0.00213 0.00491
O8 0.00018 0.00133 0.00356
O9 -0.00063 0.00069 0.00442
O10 -0.00211 -0.00831 0.01112
O11 -0.00018 0.00091 0.00117
O12 -0.00067 -0.00286 0.00263
O13 -0.00926 0.00372 0.00475
O14 -0.00005 -0.00087 -0.00212
O15 -0.00020 0.01452 -0.00255
O16 -0.00044 -0.00678 0.00058
O17 -0.00102 -0.00296 -0.00567
O18 0.00066 -0.00211 -0.00276
O19 0.00011 -0.00040 -0.00319
O20 0.00526 0.01089 0.00572
O21 -0.00013 -0.00578 -0.01307
O22 0.00052 -0.00228 -0.00069
O23 0.00047 0.00189 -0.00324
O24 0.00063 0.00149 -0.00293
O25 0.00481 0.00103 -0.00688
O26 0.00059 -0.00110 0.00415
O27 -0.00697 0.00591 -0.00439
O28 0.00127 0.00385 -0.00389
O29 0.00029 -0.00007 0.00269
O30 -0.01397 -0.00177 0.00146
O31 0.00740 0.00073 -0.00824
O32 0.00150 -0.00124 -0.00489
O33 -0.00204 0.00264 0.01069
O34 -0.00110 -0.00428 0.00280
O35 0.01315 0.00190 0.00461
O36 0.00243 -0.00795 0.00762
Se1 0.00016 -0.00021 -0.00363
Se2 -0.00019 -0.00049 -0.00667
Se3 -0.00887 0.02030 -0.02362
Se4 -0.00143 0.00267 -0.00479
Se5 -0.00098 -0.00388 0.00657
Se6 -0.00122 -0.00912 0.01614
Se7 -0.00064 -0.00053 0.00807
Se8 0.01230 -0.00238 -0.03741
Se9 -0.02669 0.00802 -0.01220
Se10 0.02215 -0.00630 -0.01010
Se11 -0.00022 0.00159 -0.00521
Se12 -0.00774 0.00413 0.00507
Sr1 -0.00035 -0.00539 -0.00245
Sr2 0.00141 -0.00370 -0.00087
Sr3 0.00148 -0.00789 0.00078
Sr4 -0.00121 -0.00478 -0.00593
Ba1 0.00316 -0.00377 0.01378
Ba2 0.00056 0.00306 -0.00079
Ba3 0.00050 0.00341 -0.01090
Ba4 -0.00297 0.00681 0.00335
Ba5 0.00021 0.00465 -0.01980
Ba6 0.00053 0.00973 -0.00029
Pb1 0.00042 0.01231 -0.00177
Pb2 -0.00117 -0.02607 0.06230
```

The force constants are Φ(iα, jβ) = −ΔF(jβ)/Δu(iα), with the forces at rest taken off. In the first cell the force on O1 changes by -0.38900 eV/Å along its shift, so its spring that way is 0.38900/0.015 = 25.933 eV/Å² from this one sense. The two senses are averaged, and symmetry supplies the other atoms.

An exact Φ is symmetric, and each row sums to zero over the atoms, since moving the whole crystal costs nothing. The raw one is asymmetric by 0.0012 eV/Å² in root mean square and 0.022 at most, and its sums miss zero by up to 0.00026. Both faults were taken out. That repair, weighted by the masses and applied to a mode's eigenvector, measures the mode's noise, which is taken as no less than the root-mean-square asymmetry divided by the mode's mean mass, weighted by the squared displacements. For the lowest mode its size is 9.36e-05 eV/Å²/amu, which is worth 521.47 × √9.36e-05 = 5.0 cm⁻¹. A mode whose frequency is under its own noise can't be told from zero.

Each site's own block of Φ gives the springs that hold it when all other atoms stand still, and the frequencies at which it would rattle alone:

| Site | Atoms | Principal springs (eV/Å²) | Lone frequencies (cm⁻¹) |
| --- | --- | --- | --- |
| O1 | 1 | 5.44 5.79 29.35 | 304 314 706 |
| O2 | 1 | 5.66 6.17 27.98 | 310 324 690 |
| O3 | 1 | 3.65 4.84 30.78 | 249 287 723 |
| O4 | 1 | 3.69 4.94 31.05 | 251 290 726 |
| O5 | 1 | 5.26 5.88 29.07 | 299 316 703 |
| O6 | 1 | 5.06 5.55 29.38 | 293 307 707 |
| O7 | 1 | 5.74 6.12 29.37 | 312 323 707 |
| O8 | 1 | 5.41 6.04 29.40 | 303 320 707 |
| O9 | 1 | 5.41 5.72 26.43 | 303 312 670 |
| O10 | 1 | 4.01 4.68 28.14 | 261 282 692 |
| O11 | 1 | 5.62 6.09 29.23 | 309 322 705 |
| O12 | 1 | 4.17 4.31 27.04 | 266 271 678 |
| O13 | 1 | 5.38 6.16 28.96 | 302 324 702 |
| O14 | 1 | 4.57 5.69 29.26 | 279 311 705 |
| O15 | 1 | 3.69 4.73 30.16 | 250 284 716 |
| O16 | 1 | 3.72 4.63 28.33 | 251 280 694 |
| O17 | 1 | 4.83 5.83 27.89 | 286 315 688 |
| O18 | 1 | 5.45 5.91 25.57 | 304 317 659 |
| O19 | 1 | 5.07 6.15 29.33 | 294 323 706 |
| O20 | 1 | 4.57 5.93 27.18 | 279 317 680 |
| O21 | 1 | 4.75 5.14 29.25 | 284 296 705 |
| O22 | 1 | 3.74 4.58 29.09 | 252 279 703 |
| O23 | 1 | 5.45 6.23 29.15 | 304 325 704 |
| O24 | 1 | 4.22 4.82 28.01 | 268 286 690 |
| O25 | 1 | 4.70 5.88 27.50 | 283 316 684 |
| O26 | 1 | 5.17 5.86 29.04 | 296 315 703 |
| O27 | 1 | 3.73 4.80 30.28 | 252 286 717 |
| O28 | 1 | 3.61 4.75 29.61 | 248 284 709 |
| O29 | 1 | 5.51 5.94 28.97 | 306 318 702 |
| O30 | 1 | 4.88 5.46 29.14 | 288 305 704 |
| O31 | 1 | 4.83 6.05 29.23 | 287 321 705 |
| O32 | 1 | 5.42 6.29 29.32 | 304 327 706 |
| O33 | 1 | 5.41 5.98 28.93 | 303 319 701 |
| O34 | 1 | 4.28 4.65 27.73 | 270 281 687 |
| O35 | 1 | 4.71 5.80 29.53 | 283 314 708 |
| O36 | 1 | 4.33 4.84 28.23 | 271 287 693 |
| Se1 | 1 | 33.95 36.50 37.68 | 342 355 360 |
| Se2 | 1 | 34.28 36.00 38.69 | 344 352 365 |
| Se3 | 1 | 34.52 35.93 37.04 | 345 352 357 |
| Se4 | 1 | 34.33 36.71 37.67 | 344 356 360 |
| Se5 | 1 | 34.39 36.19 37.15 | 344 353 358 |
| Se6 | 1 | 33.25 35.38 39.17 | 338 349 367 |
| Se7 | 1 | 34.74 35.17 38.70 | 346 348 365 |
| Se8 | 1 | 34.06 35.40 36.77 | 342 349 356 |
| Se9 | 1 | 34.47 36.23 37.67 | 345 353 360 |
| Se10 | 1 | 35.21 36.31 38.36 | 348 354 363 |
| Se11 | 1 | 35.66 36.63 38.75 | 350 355 365 |
| Se12 | 1 | 34.23 35.84 37.64 | 343 351 360 |
| Sr1 | 1 | 4.40 5.18 6.09 | 117 127 138 |
| Sr2 | 1 | 4.28 5.23 6.22 | 115 127 139 |
| Sr3 | 1 | 4.41 5.31 6.52 | 117 128 142 |
| Sr4 | 1 | 4.29 5.04 6.55 | 115 125 143 |
| Ba1 | 1 | 5.70 6.35 7.65 | 106 112 123 |
| Ba2 | 1 | 5.44 6.12 7.17 | 104 110 119 |
| Ba3 | 1 | 5.17 6.28 6.86 | 101 112 117 |
| Ba4 | 1 | 5.18 5.91 7.01 | 101 108 118 |
| Ba5 | 1 | 5.44 6.34 6.81 | 104 112 116 |
| Ba6 | 1 | 5.21 6.13 6.75 | 102 110 116 |
| Pb1 | 1 | 3.21 3.91 4.52 | 65 72 77 |
| Pb2 | 1 | 3.80 4.62 4.96 | 71 78 81 |

#### The modes

Dividing Φ by the square roots of the two masses gives the dynamical matrix, whose eigenvalues are the squared frequencies. Three are the crystal's rigid translations, which leaves 177 optical modes. The matrix was first split by the point group's representations, so that each mode has a label however close two frequencies lie. By symmetry the optical modes are 177A, allowed in both Raman and infrared spectra.

For the highest mode the eigenvalue is 2.4329 eV/Å²/amu, and 521.47 × √2.4329 = 813.4 cm⁻¹. These are transverse frequencies, without the field of a long polar wave. The number of atoms that take part is the inverse of the sum of the squares of their shares of the kinetic energy.

| Mode | cm⁻¹ | THz | Symmetry | Allowed in | Atoms taking part | Kinetic energy and motion |
| --- | --- | --- | --- | --- | --- | --- |
| 1 | 35.0 | 1.05 | A | Raman and infrared | 6.0 | Pb 56%, O 25% |
| 2 | 44.6 | 1.34 | A | Raman and infrared | 4.7 | Pb 53%, O 16% |
| 3 | 46.7 | 1.40 | A | Raman and infrared | 17.9 | O 26%, Pb 23%, Se 20% |
| 4 | 51.7 | 1.55 | A | Raman and infrared | 3.3 | Pb 57%, O 22% |
| 5 | 53.5 | 1.60 | A | Raman and infrared | 4.4 | Pb 67% |
| 6 | 55.9 | 1.68 | A | Raman and infrared | 4.6 | Pb 55%, Ba 18% |
| 7 | 59.9 | 1.79 | A | Raman and infrared | 6.3 | Pb 52%, Ba 17% |
| 8 | 63.0 | 1.89 | A | Raman and infrared | 25.2 | Ba 29%, O 24%, Se 22% |
| 9 | 64.0 | 1.92 | A | Raman and infrared | 12.8 | Pb 30%, Ba 23%, Se 21% |
| 10 | 64.5 | 1.93 | A | Raman and infrared | 16.7 | Ba 39%, Se 20%, O 18% |
| 11 | 68.3 | 2.05 | A | Raman and infrared | 19.2 | Ba 38%, Se 24%, O 19% |
| 12 | 70.4 | 2.11 | A | Raman and infrared | 17.3 | Ba 38%, Se 23%, O 17% |
| 13 | 71.4 | 2.14 | A | Raman and infrared | 22.2 | Ba 30%, Se 29%, O 17% |
| 14 | 73.3 | 2.20 | A | Raman and infrared | 24.5 | Ba 37%, Se 30%, O 17% |
| 15 | 74.9 | 2.25 | A | Raman and infrared | 19.9 | Ba 36%, Se 32%, O 19% |
| 16 | 75.9 | 2.28 | A | Raman and infrared | 24.2 | Ba 31%, Se 28%, O 19% |
| 17 | 77.1 | 2.31 | A | Raman and infrared | 19.1 | Ba 38%, Se 30%, O 21% |
| 18 | 78.9 | 2.37 | A | Raman and infrared | 8.6 | Ba 51%, Se 25% |
| 19 | 80.2 | 2.40 | A | Raman and infrared | 23.4 | Se 31%, Ba 28%, O 25% |
| 20 | 81.5 | 2.44 | A | Raman and infrared | 21.2 | Ba 31%, Se 29%, O 20% |
| 21 | 82.7 | 2.48 | A | Raman and infrared | 11.5 | Ba 54%, Sr 18% |
| 22 | 83.6 | 2.51 | A | Raman and infrared | 16.7 | Ba 34%, Se 24%, Sr 21% |
| 23 | 84.8 | 2.54 | A | Raman and infrared | 21.0 | Sr 30%, Se 29%, O 22% |
| 24 | 86.2 | 2.58 | A | Raman and infrared | 22.5 | Se 31%, Ba 27%, O 22% |
| 25 | 87.5 | 2.62 | A | Raman and infrared | 20.3 | Ba 31%, Se 26%, Sr 22% |
| 26 | 88.6 | 2.66 | A | Raman and infrared | 25.0 | Ba 31%, Se 30%, O 17% |
| 27 | 90.1 | 2.70 | A | Raman and infrared | 16.6 | Ba 38%, Se 33%, O 19% |
| 28 | 94.3 | 2.83 | A | Raman and infrared | 20.2 | Se 34%, O 25%, Ba 25% |
| 29 | 94.8 | 2.84 | A | Raman and infrared | 21.6 | Se 45%, O 25%, Ba 17%; shifts SeO₃ groups |
| 30 | 96.5 | 2.89 | A | Raman and infrared | 28.7 | Se 35%, O 27%, Ba 23% |
| 31 | 99.6 | 2.99 | A | Raman and infrared | 26.7 | Se 45%, O 25%; shifts SeO₃ groups |
| 32 | 99.8 | 2.99 | A | Raman and infrared | 25.4 | Se 38%, O 22%, Ba 21% |
| 33 | 101.7 | 3.05 | A | Raman and infrared | 23.2 | Se 30%, Ba 29%, O 23% |
| 34 | 103.1 | 3.09 | A | Raman and infrared | 24.7 | Se 36%, O 26%, Ba 23% |
| 35 | 103.7 | 3.11 | A | Raman and infrared | 25.3 | Ba 32%, Se 31%, O 21% |
| 36 | 105.0 | 3.15 | A | Raman and infrared | 21.5 | O 31%, Se 30%, Sr 21% |
| 37 | 107.5 | 3.22 | A | Raman and infrared | 18.1 | Se 34%, Sr 31%, O 22% |
| 38 | 109.4 | 3.28 | A | Raman and infrared | 23.2 | Se 33%, O 25%, Ba 23% |
| 39 | 111.1 | 3.33 | A | Raman and infrared | 22.2 | Sr 27%, Se 25%, O 24% |
| 40 | 113.1 | 3.39 | A | Raman and infrared | 27.2 | Se 42%, O 27%, Ba 20% |
| 41 | 114.4 | 3.43 | A | Raman and infrared | 23.7 | Se 30%, Ba 28%, O 25% |
| 42 | 114.4 | 3.43 | A | Raman and infrared | 19.9 | Se 39%, Ba 30%, O 23% |
| 43 | 116.5 | 3.49 | A | Raman and infrared | 20.6 | Ba 34%, Se 26%, O 20% |
| 44 | 118.0 | 3.54 | A | Raman and infrared | 16.1 | Ba 34%, Se 25%, O 20% |
| 45 | 119.6 | 3.59 | A | Raman and infrared | 30.3 | Se 43%, O 25%, Ba 22%; shifts SeO₃ groups |
| 46 | 121.8 | 3.65 | A | Raman and infrared | 18.5 | Ba 34%, Se 34%, O 24% |
| 47 | 122.0 | 3.66 | A | Raman and infrared | 24.7 | Se 37%, O 24%, Ba 24% |
| 48 | 125.0 | 3.75 | A | Raman and infrared | 25.8 | Se 33%, Ba 28%, O 26% |
| 49 | 125.5 | 3.76 | A | Raman and infrared | 27.2 | Se 32%, O 30%, Ba 26% |
| 50 | 127.4 | 3.82 | A | Raman and infrared | 17.9 | Se 34%, Ba 27%, O 24% |
| 51 | 128.8 | 3.86 | A | Raman and infrared | 22.1 | Se 41%, O 25%, Sr 17%; shifts SeO₃ groups |
| 52 | 131.7 | 3.95 | A | Raman and infrared | 28.5 | Se 44%, O 29%, Ba 15%; shifts SeO₃ groups |
| 53 | 133.5 | 4.00 | A | Raman and infrared | 22.5 | Se 39%, Ba 28%, O 24% |
| 54 | 133.8 | 4.01 | A | Raman and infrared | 29.0 | Se 36%, O 30%, Sr 19% |
| 55 | 135.0 | 4.05 | A | Raman and infrared | 21.4 | Se 39%, O 32%, Sr 20%; shifts SeO₃ groups |
| 56 | 135.8 | 4.07 | A | Raman and infrared | 19.1 | Se 50%, O 33%; shifts SeO₃ groups |
| 57 | 137.3 | 4.12 | A | Raman and infrared | 17.0 | Se 50%, O 25%; shifts SeO₃ groups |
| 58 | 138.6 | 4.15 | A | Raman and infrared | 33.6 | Se 46%, O 43%; shifts SeO₃ groups |
| 59 | 139.1 | 4.17 | A | Raman and infrared | 21.9 | Se 57%, O 29%; shifts SeO₃ groups |
| 60 | 142.6 | 4.27 | A | Raman and infrared | 28.8 | Se 44%, O 26%, Ba 18%; shifts SeO₃ groups |
| 61 | 144.1 | 4.32 | A | Raman and infrared | 25.2 | Se 39%, O 28%, Ba 20% |
| 62 | 144.7 | 4.34 | A | Raman and infrared | 27.6 | Se 42%, O 33%; shifts SeO₃ groups |
| 63 | 145.5 | 4.36 | A | Raman and infrared | 23.9 | O 33%, Se 27%, Ba 20% |
| 64 | 146.3 | 4.39 | A | Raman and infrared | 29.5 | Se 30%, O 30%, Ba 22% |
| 65 | 148.6 | 4.45 | A | Raman and infrared | 29.2 | Se 50%, O 29%; shifts SeO₃ groups |
| 66 | 148.8 | 4.46 | A | Raman and infrared | 24.9 | Se 36%, O 28%, Sr 20% |
| 67 | 149.5 | 4.48 | A | Raman and infrared | 20.0 | O 35%, Se 28%, Sr 23% |
| 68 | 151.1 | 4.53 | A | Raman and infrared | 18.2 | Se 38%, O 29%, Sr 19% |
| 69 | 153.3 | 4.60 | A | Raman and infrared | 17.6 | Se 37%, O 29%, Sr 25% |
| 70 | 154.9 | 4.64 | A | Raman and infrared | 34.2 | O 59%, Se 20%; turns SeO₃ groups |
| 71 | 156.9 | 4.70 | A | Raman and infrared | 31.1 | O 56%, Se 22%, Sr 15% |
| 72 | 159.2 | 4.77 | A | Raman and infrared | 20.9 | O 68%; turns SeO₃ groups |
| 73 | 161.7 | 4.85 | A | Raman and infrared | 18.7 | O 66%, Sr 17%; turns SeO₃ groups |
| 74 | 164.4 | 4.93 | A | Raman and infrared | 14.0 | Sr 50%, O 19%, Se 16% |
| 75 | 165.1 | 4.95 | A | Raman and infrared | 26.6 | O 65%, Se 22%; turns SeO₃ groups |
| 76 | 165.8 | 4.97 | A | Raman and infrared | 22.2 | O 73%; turns SeO₃ groups |
| 77 | 169.3 | 5.08 | A | Raman and infrared | 24.0 | O 79%; turns SeO₃ groups |
| 78 | 174.0 | 5.22 | A | Raman and infrared | 29.3 | O 75%, Se 16%; turns SeO₃ groups |
| 79 | 177.0 | 5.31 | A | Raman and infrared | 21.5 | O 85%; turns SeO₃ groups |
| 80 | 179.5 | 5.38 | A | Raman and infrared | 20.3 | O 84%; turns SeO₃ groups |
| 81 | 182.1 | 5.46 | A | Raman and infrared | 23.2 | O 81%; turns SeO₃ groups |
| 82 | 183.7 | 5.51 | A | Raman and infrared | 27.4 | O 88%; turns SeO₃ groups |
| 83 | 185.4 | 5.56 | A | Raman and infrared | 25.9 | O 84%; turns SeO₃ groups |
| 84 | 188.5 | 5.65 | A | Raman and infrared | 29.4 | O 84%; turns SeO₃ groups |
| 85 | 189.1 | 5.67 | A | Raman and infrared | 22.7 | O 82%; turns SeO₃ groups |
| 86 | 191.7 | 5.75 | A | Raman and infrared | 33.5 | O 84%; turns SeO₃ groups |
| 87 | 193.0 | 5.78 | A | Raman and infrared | 23.8 | O 82%; turns SeO₃ groups |
| 88 | 194.5 | 5.83 | A | Raman and infrared | 22.6 | O 82%; turns SeO₃ groups |
| 89 | 197.9 | 5.93 | A | Raman and infrared | 18.9 | O 94%; turns SeO₃ groups |
| 90 | 199.3 | 5.98 | A | Raman and infrared | 19.2 | O 91%; turns SeO₃ groups |
| 91 | 200.8 | 6.02 | A | Raman and infrared | 17.8 | O 89%; turns SeO₃ groups |
| 92 | 201.7 | 6.05 | A | Raman and infrared | 19.3 | O 93%; turns SeO₃ groups |
| 93 | 203.2 | 6.09 | A | Raman and infrared | 13.3 | O 89%; turns SeO₃ groups |
| 94 | 204.4 | 6.13 | A | Raman and infrared | 23.3 | O 91%; turns SeO₃ groups |
| 95 | 208.2 | 6.24 | A | Raman and infrared | 28.8 | O 94%; turns SeO₃ groups |
| 96 | 211.1 | 6.33 | A | Raman and infrared | 19.3 | O 93%; turns SeO₃ groups |
| 97 | 212.3 | 6.36 | A | Raman and infrared | 19.6 | O 91%; turns SeO₃ groups |
| 98 | 216.3 | 6.49 | A | Raman and infrared | 15.8 | O 94%; turns SeO₃ groups |
| 99 | 216.8 | 6.50 | A | Raman and infrared | 26.3 | O 91%; turns SeO₃ groups |
| 100 | 218.6 | 6.55 | A | Raman and infrared | 23.2 | O 93%; turns SeO₃ groups |
| 101 | 224.3 | 6.72 | A | Raman and infrared | 14.5 | O 94%; turns SeO₃ groups |
| 102 | 225.4 | 6.76 | A | Raman and infrared | 25.3 | O 93%; turns SeO₃ groups |
| 103 | 226.2 | 6.78 | A | Raman and infrared | 23.5 | O 92%; turns SeO₃ groups |
| 104 | 228.4 | 6.85 | A | Raman and infrared | 17.3 | O 94%; turns SeO₃ groups |
| 105 | 231.5 | 6.94 | A | Raman and infrared | 19.2 | O 95%; turns SeO₃ groups |
| 106 | 351.7 | 10.55 | A | Raman and infrared | 14.3 | O 91%; bends SeO₃ groups |
| 107 | 357.2 | 10.71 | A | Raman and infrared | 9.6 | O 90%; bends SeO₃ groups |
| 108 | 359.1 | 10.76 | A | Raman and infrared | 15.4 | O 89%; bends SeO₃ groups |
| 109 | 360.6 | 10.81 | A | Raman and infrared | 7.7 | O 91%; bends SeO₃ groups |
| 110 | 363.1 | 10.88 | A | Raman and infrared | 21.4 | O 90%; bends SeO₃ groups |
| 111 | 367.3 | 11.01 | A | Raman and infrared | 17.6 | O 90%; bends SeO₃ groups |
| 112 | 369.4 | 11.08 | A | Raman and infrared | 23.2 | O 91%; bends SeO₃ groups |
| 113 | 371.3 | 11.13 | A | Raman and infrared | 19.3 | O 91%; bends SeO₃ groups |
| 114 | 372.4 | 11.16 | A | Raman and infrared | 20.4 | O 91%; bends SeO₃ groups |
| 115 | 375.0 | 11.24 | A | Raman and infrared | 14.0 | O 91%; bends SeO₃ groups |
| 116 | 377.4 | 11.31 | A | Raman and infrared | 20.2 | O 91%; bends SeO₃ groups |
| 117 | 378.5 | 11.35 | A | Raman and infrared | 12.5 | O 90%; bends SeO₃ groups |
| 118 | 380.2 | 11.40 | A | Raman and infrared | 18.0 | O 91%; bends SeO₃ groups |
| 119 | 383.2 | 11.49 | A | Raman and infrared | 23.9 | O 91%; bends SeO₃ groups |
| 120 | 384.7 | 11.53 | A | Raman and infrared | 18.4 | O 91%; bends SeO₃ groups |
| 121 | 387.1 | 11.60 | A | Raman and infrared | 16.1 | O 91%; bends SeO₃ groups |
| 122 | 388.7 | 11.65 | A | Raman and infrared | 9.2 | O 91%; bends SeO₃ groups |
| 123 | 390.1 | 11.69 | A | Raman and infrared | 13.2 | O 92%; bends SeO₃ groups |
| 124 | 391.2 | 11.73 | A | Raman and infrared | 10.8 | O 91%; bends SeO₃ groups |
| 125 | 394.1 | 11.81 | A | Raman and infrared | 17.6 | O 92%; bends SeO₃ groups |
| 126 | 398.1 | 11.93 | A | Raman and infrared | 20.9 | O 91%; bends SeO₃ groups |
| 127 | 402.6 | 12.07 | A | Raman and infrared | 20.0 | O 92%; bends SeO₃ groups |
| 128 | 405.5 | 12.16 | A | Raman and infrared | 17.9 | O 93%; bends SeO₃ groups |
| 129 | 409.7 | 12.28 | A | Raman and infrared | 17.2 | O 93%; bends SeO₃ groups |
| 130 | 433.2 | 12.99 | A | Raman and infrared | 39.1 | O 74%, Se 26%; bends SeO₃ groups |
| 131 | 439.1 | 13.16 | A | Raman and infrared | 13.4 | O 78%, Se 21%; bends SeO₃ groups |
| 132 | 442.2 | 13.26 | A | Raman and infrared | 20.4 | O 78%, Se 21%; bends SeO₃ groups |
| 133 | 444.3 | 13.32 | A | Raman and infrared | 22.4 | O 78%, Se 21%; bends SeO₃ groups |
| 134 | 445.3 | 13.35 | A | Raman and infrared | 22.2 | O 78%, Se 21%; bends SeO₃ groups |
| 135 | 446.6 | 13.39 | A | Raman and infrared | 25.1 | O 79%, Se 21%; bends SeO₃ groups |
| 136 | 448.8 | 13.46 | A | Raman and infrared | 29.1 | O 79%, Se 20%; bends SeO₃ groups |
| 137 | 452.7 | 13.57 | A | Raman and infrared | 26.4 | O 80%, Se 19%; bends SeO₃ groups |
| 138 | 453.0 | 13.58 | A | Raman and infrared | 19.0 | O 81%, Se 19%; bends SeO₃ groups |
| 139 | 456.9 | 13.70 | A | Raman and infrared | 19.0 | O 81%, Se 19%; bends SeO₃ groups |
| 140 | 458.3 | 13.74 | A | Raman and infrared | 31.0 | O 81%, Se 18%; bends SeO₃ groups |
| 141 | 472.6 | 14.17 | A | Raman and infrared | 43.7 | O 84%, Se 15%; bends SeO₃ groups |
| 142 | 686.2 | 20.57 | A | Raman and infrared | 4.8 | O 81%, Se 19%; stretches Se–O out of phase |
| 143 | 700.7 | 21.01 | A | Raman and infrared | 7.5 | O 80%, Se 20%; stretches Se–O out of phase |
| 144 | 709.1 | 21.26 | A | Raman and infrared | 5.7 | O 81%, Se 19%; stretches Se–O out of phase |
| 145 | 713.1 | 21.38 | A | Raman and infrared | 23.5 | O 81%, Se 19%; stretches Se–O out of phase |
| 146 | 714.3 | 21.41 | A | Raman and infrared | 13.0 | O 81%, Se 19%; stretches Se–O out of phase |
| 147 | 716.9 | 21.49 | A | Raman and infrared | 10.9 | O 81%, Se 19%; stretches Se–O out of phase |
| 148 | 719.8 | 21.58 | A | Raman and infrared | 13.3 | O 81%, Se 19%; stretches Se–O out of phase |
| 149 | 722.5 | 21.66 | A | Raman and infrared | 16.7 | O 81%, Se 19%; stretches Se–O out of phase |
| 150 | 725.5 | 21.75 | A | Raman and infrared | 24.5 | O 81%, Se 19%; stretches Se–O out of phase |
| 151 | 726.5 | 21.78 | A | Raman and infrared | 11.9 | O 81%, Se 19%; stretches Se–O out of phase |
| 152 | 730.8 | 21.91 | A | Raman and infrared | 25.1 | O 81%, Se 19%; stretches Se–O out of phase |
| 153 | 731.2 | 21.92 | A | Raman and infrared | 15.9 | O 81%, Se 19%; stretches Se–O out of phase |
| 154 | 735.0 | 22.03 | A | Raman and infrared | 16.5 | O 81%, Se 19%; stretches Se–O out of phase |
| 155 | 739.1 | 22.16 | A | Raman and infrared | 22.5 | O 81%, Se 19%; stretches Se–O out of phase |
| 156 | 743.2 | 22.28 | A | Raman and infrared | 14.8 | O 81%, Se 19%; stretches Se–O out of phase |
| 157 | 746.4 | 22.38 | A | Raman and infrared | 24.4 | O 82%, Se 18%; stretches Se–O out of phase |
| 158 | 747.2 | 22.40 | A | Raman and infrared | 22.7 | O 82%, Se 18%; stretches Se–O out of phase |
| 159 | 750.5 | 22.50 | A | Raman and infrared | 23.7 | O 82%, Se 18%; stretches Se–O out of phase |
| 160 | 754.2 | 22.61 | A | Raman and infrared | 16.3 | O 82%, Se 18%; stretches Se–O out of phase |
| 161 | 759.0 | 22.75 | A | Raman and infrared | 16.4 | O 82%, Se 17%; stretches Se–O out of phase |
| 162 | 762.6 | 22.86 | A | Raman and infrared | 13.5 | O 82%, Se 18%; stretches Se–O out of phase |
| 163 | 768.6 | 23.04 | A | Raman and infrared | 22.5 | O 83%, Se 17%; stretches Se–O out of phase |
| 164 | 774.3 | 23.21 | A | Raman and infrared | 23.4 | O 83%, Se 17%; stretches Se–O |
| 165 | 781.2 | 23.42 | A | Raman and infrared | 26.2 | O 83%, Se 17%; stretches Se–O |
| 166 | 793.4 | 23.79 | A | Raman and infrared | 23.5 | O 89%; stretches Se–O symmetrically |
| 167 | 798.6 | 23.94 | A | Raman and infrared | 17.8 | O 88%; stretches Se–O symmetrically |
| 168 | 799.1 | 23.96 | A | Raman and infrared | 13.5 | O 88%; stretches Se–O symmetrically |
| 169 | 800.0 | 23.98 | A | Raman and infrared | 20.2 | O 88%; stretches Se–O symmetrically |
| 170 | 801.8 | 24.04 | A | Raman and infrared | 13.3 | O 88%; stretches Se–O symmetrically |
| 171 | 803.6 | 24.09 | A | Raman and infrared | 14.8 | O 88%; stretches Se–O symmetrically |
| 172 | 806.4 | 24.17 | A | Raman and infrared | 13.4 | O 88%; stretches Se–O symmetrically |
| 173 | 807.0 | 24.19 | A | Raman and infrared | 19.4 | O 88%; stretches Se–O |
| 174 | 807.4 | 24.20 | A | Raman and infrared | 16.1 | O 87%; stretches Se–O |
| 175 | 809.5 | 24.27 | A | Raman and infrared | 10.4 | O 88%; stretches Se–O |
| 176 | 812.0 | 24.34 | A | Raman and infrared | 14.5 | O 89%; stretches Se–O symmetrically |
| 177 | 813.4 | 24.38 | A | Raman and infrared | 4.0 | O 88%; stretches Se–O |

The eigenvectors of the lowest and highest modes follow, weighted by mass and of unit length, with one partner of any degenerate set:

| Atom | 35 cm⁻¹ (A) | 45 cm⁻¹ (A) | 47 cm⁻¹ (A) | 812 cm⁻¹ (A) | 813 cm⁻¹ (A) |
| --- | --- | --- | --- | --- | --- |
| O1 | 0.019 -0.021 0.016 | -0.011 0.010 -0.045 | -0.003 0.020 0.044 | -0.095 0.033 0.005 | -0.013 0.009 -0.003 |
| O2 | -0.005 0.001 -0.028 | 0.005 -0.018 -0.008 | 0.006 -0.017 -0.011 | 0.024 -0.013 0.004 | -0.004 0.001 -0.007 |
| O3 | -0.112 0.059 0.108 | 0.003 -0.017 0.045 | 0.078 -0.044 -0.058 | 0.017 0.342 -0.185 | 0.001 -0.209 0.106 |
| O4 | -0.120 0.070 0.115 | 0.078 -0.073 -0.171 | 0.090 -0.039 0.000 | 0.011 0.111 -0.064 | 0.033 0.590 -0.330 |
| O5 | 0.024 -0.008 0.008 | -0.009 -0.021 -0.016 | -0.023 0.089 -0.126 | -0.001 0.009 0.032 | -0.005 0.005 -0.001 |
| O6 | -0.045 0.045 -0.034 | -0.013 -0.036 0.009 | 0.036 -0.029 0.032 | 0.232 -0.069 -0.016 | -0.039 0.004 0.004 |
| O7 | -0.009 0.019 -0.003 | -0.013 -0.036 -0.004 | 0.004 0.014 0.046 | 0.004 -0.041 -0.144 | 0.005 -0.052 -0.123 |
| O8 | -0.002 0.003 -0.022 | -0.009 -0.004 -0.036 | 0.013 0.001 0.070 | 0.005 -0.036 -0.104 | -0.007 0.021 0.017 |
| O9 | 0.014 -0.020 0.069 | 0.012 -0.032 0.037 | 0.002 0.012 -0.025 | -0.003 0.045 0.136 | 0.007 -0.029 -0.066 |
| O10 | 0.057 -0.066 -0.112 | 0.010 -0.048 -0.048 | -0.008 0.018 -0.046 | -0.024 -0.134 0.066 | 0.012 0.038 -0.029 |
| O11 | 0.002 -0.006 0.023 | -0.021 -0.007 -0.035 | 0.007 0.043 0.035 | -0.130 0.051 -0.003 | -0.119 0.037 0.006 |
| O12 | 0.006 -0.006 -0.004 | -0.070 -0.028 -0.007 | -0.036 0.012 0.035 | -0.014 -0.063 0.030 | -0.024 -0.142 0.067 |
| O13 | 0.039 -0.029 0.018 | -0.011 -0.041 -0.025 | -0.018 0.018 -0.034 | -0.059 0.024 0.003 | -0.005 0.010 -0.014 |
| O14 | -0.049 0.030 -0.083 | 0.008 -0.004 -0.016 | 0.027 -0.035 0.058 | 0.064 -0.025 0.004 | 0.048 -0.013 -0.009 |
| O15 | -0.073 0.067 0.112 | 0.065 -0.074 -0.148 | 0.029 0.006 0.056 | 0.027 0.194 -0.124 | -0.010 -0.037 0.035 |
| O16 | -0.008 0.021 0.016 | 0.016 -0.010 -0.006 | 0.058 -0.080 -0.200 | 0.003 0.017 -0.008 | 0.005 0.033 -0.021 |
| O17 | 0.054 -0.024 0.060 | 0.013 -0.017 0.018 | -0.008 0.011 0.002 | 0.002 0.013 0.059 | -0.001 0.008 0.016 |
| O18 | -0.032 0.030 -0.008 | 0.004 -0.029 0.023 | 0.019 -0.009 0.055 | 0.082 -0.029 0.000 | -0.001 -0.003 0.009 |
| O19 | -0.010 0.005 -0.022 | 0.005 -0.012 -0.030 | 0.003 -0.035 0.064 | 0.007 -0.021 -0.090 | 0.001 0.003 0.021 |
| O20 | -0.008 0.024 -0.069 | 0.023 0.008 -0.015 | 0.003 0.052 -0.031 | 0.003 -0.021 -0.054 | 0.001 -0.008 -0.039 |
| O21 | 0.005 -0.035 0.069 | -0.019 0.085 -0.092 | -0.016 -0.025 0.035 | -0.007 0.060 0.146 | -0.001 0.009 0.033 |
| O22 | 0.109 -0.046 -0.053 | -0.009 0.035 0.026 | -0.053 0.026 0.049 | -0.028 -0.182 0.095 | 0.002 0.025 -0.014 |
| O23 | 0.019 -0.017 0.026 | -0.012 -0.006 -0.056 | -0.019 -0.004 0.016 | -0.074 0.030 -0.005 | 0.014 -0.004 0.006 |
| O24 | 0.041 -0.021 -0.023 | -0.018 0.001 -0.027 | -0.035 0.005 0.075 | -0.005 -0.048 0.023 | -0.003 -0.021 0.014 |
| O25 | 0.033 -0.050 0.024 | 0.021 0.062 0.013 | -0.019 0.014 -0.061 | -0.088 0.030 0.006 | -0.004 0.001 -0.004 |
| O26 | -0.030 0.046 -0.067 | 0.009 -0.042 -0.004 | 0.034 -0.036 0.076 | 0.095 -0.034 -0.002 | 0.316 -0.097 -0.021 |
| O27 | -0.092 0.049 0.045 | 0.032 0.013 -0.024 | 0.097 -0.066 -0.162 | 0.039 0.340 -0.178 | -0.012 -0.105 0.055 |
| O28 | -0.112 0.058 0.091 | 0.013 0.011 0.022 | 0.076 -0.036 -0.020 | 0.004 0.022 -0.009 | 0.004 0.063 -0.038 |
| O29 | 0.029 -0.055 0.055 | -0.017 0.068 -0.099 | -0.018 -0.016 0.010 | -0.002 0.025 0.097 | -0.012 0.116 0.334 |
| O30 | -0.024 0.039 -0.052 | 0.024 0.018 -0.006 | 0.011 -0.048 0.006 | 0.233 -0.088 -0.007 | -0.052 0.018 0.005 |
| O31 | -0.031 0.023 -0.048 | 0.017 0.041 0.009 | -0.016 0.010 -0.051 | -0.001 -0.028 -0.109 | 0.001 0.001 0.021 |
| O32 | -0.001 0.003 -0.041 | -0.005 0.015 0.019 | 0.007 -0.049 0.021 | 0.006 -0.033 -0.085 | -0.003 0.000 -0.007 |
| O33 | 0.019 -0.008 0.026 | -0.017 -0.007 -0.032 | -0.019 0.069 -0.102 | -0.015 0.073 0.239 | 0.001 -0.014 -0.027 |
| O34 | 0.030 -0.028 -0.027 | -0.021 0.005 -0.039 | -0.027 0.017 0.069 | -0.027 -0.162 0.084 | 0.005 0.072 -0.031 |
| O35 | 0.030 -0.018 0.044 | 0.004 0.035 0.002 | -0.040 0.012 -0.076 | -0.123 0.059 -0.001 | 0.021 -0.017 0.005 |
| O36 | 0.049 -0.040 -0.065 | -0.012 0.023 -0.007 | -0.031 0.018 -0.050 | -0.015 -0.074 0.040 | -0.019 -0.120 0.069 |
| Se1 | 0.004 -0.004 0.013 | -0.068 -0.092 -0.002 | -0.009 0.026 0.111 | 0.058 0.021 0.049 | 0.058 0.059 0.024 |
| Se2 | -0.106 0.053 0.122 | -0.022 -0.054 0.093 | 0.075 -0.037 -0.028 | -0.107 -0.134 0.024 | 0.019 0.097 -0.018 |
| Se3 | 0.002 0.023 -0.007 | 0.016 -0.034 -0.035 | 0.022 0.007 -0.206 | -0.010 -0.004 -0.011 | 0.000 -0.014 0.011 |
| Se4 | 0.043 -0.042 -0.025 | -0.024 0.010 -0.084 | -0.015 0.021 0.149 | 0.050 0.064 0.011 | 0.003 -0.040 0.005 |
| Se5 | 0.042 -0.028 -0.031 | -0.023 -0.006 -0.081 | -0.048 -0.028 0.122 | 0.031 0.017 0.030 | -0.004 0.009 -0.015 |
| Se6 | -0.080 0.047 0.101 | 0.028 -0.012 -0.131 | 0.038 -0.028 0.079 | -0.045 -0.095 -0.012 | 0.005 0.014 -0.028 |
| Se7 | -0.078 0.047 0.072 | 0.038 -0.002 0.032 | 0.069 -0.039 0.039 | -0.027 -0.004 -0.021 | -0.021 -0.026 0.010 |
| Se8 | 0.080 -0.050 -0.127 | -0.007 -0.050 -0.033 | -0.022 0.069 -0.068 | 0.034 0.051 -0.003 | -0.004 -0.016 0.030 |
| Se9 | 0.049 -0.032 -0.061 | 0.009 0.067 0.032 | -0.079 0.044 -0.128 | 0.058 0.019 0.030 | -0.001 0.053 -0.036 |
| Se10 | -0.056 0.055 0.021 | 0.039 0.022 -0.071 | 0.054 -0.024 -0.166 | -0.116 -0.137 -0.027 | 0.029 0.041 -0.012 |
| Se11 | -0.074 0.034 0.064 | 0.032 -0.026 -0.160 | 0.070 -0.060 0.042 | -0.044 -0.043 -0.014 | -0.153 -0.257 0.000 |
| Se12 | 0.092 -0.067 -0.057 | 0.007 0.067 0.044 | -0.056 0.002 0.006 | 0.047 0.074 -0.001 | 0.001 -0.011 0.009 |
| Sr1 | 0.040 -0.028 -0.024 | -0.036 -0.012 0.032 | -0.029 0.065 0.132 | -0.001 -0.008 0.005 | 0.000 0.004 -0.001 |
| Sr2 | 0.056 -0.035 -0.022 | -0.038 -0.108 -0.140 | -0.014 -0.005 0.120 | -0.001 -0.009 0.007 | -0.001 -0.006 0.000 |
| Sr3 | 0.063 -0.083 -0.025 | -0.044 0.100 0.191 | -0.057 -0.016 0.056 | -0.001 -0.005 0.003 | -0.001 -0.002 0.006 |
| Sr4 | 0.077 -0.011 -0.038 | -0.060 -0.038 -0.096 | -0.090 0.134 0.261 | 0.000 -0.005 0.003 | 0.003 -0.008 0.003 |
| Ba1 | 0.003 0.001 -0.071 | 0.054 -0.061 -0.108 | 0.005 -0.026 -0.149 | -0.001 -0.005 0.003 | 0.000 0.000 0.001 |
| Ba2 | -0.029 -0.037 -0.009 | 0.008 -0.050 -0.047 | 0.033 0.000 0.057 | 0.001 0.003 -0.001 | 0.002 0.003 -0.001 |
| Ba3 | 0.011 -0.002 -0.039 | -0.042 -0.031 -0.045 | -0.015 0.085 -0.196 | 0.001 0.007 -0.004 | 0.006 0.002 0.004 |
| Ba4 | 0.016 0.045 0.083 | -0.022 0.129 -0.148 | -0.045 -0.012 0.140 | 0.003 0.005 -0.002 | 0.002 0.001 -0.007 |
| Ba5 | 0.025 0.023 -0.072 | -0.010 -0.037 0.027 | 0.008 0.084 -0.183 | 0.002 0.004 0.000 | -0.004 0.007 0.000 |
| Ba6 | 0.009 -0.004 0.025 | -0.015 0.104 -0.140 | -0.012 -0.068 0.187 | -0.001 0.007 -0.004 | -0.001 -0.003 -0.001 |
| Pb1 | -0.313 0.231 0.416 | 0.059 -0.122 0.651 | 0.150 -0.101 0.204 | 0.000 0.006 -0.005 | -0.001 0.002 0.002 |
| Pb2 | 0.233 -0.198 -0.375 | 0.043 0.222 0.192 | -0.126 -0.009 -0.372 | 0.001 -0.004 0.002 | 0.000 0.001 -0.001 |

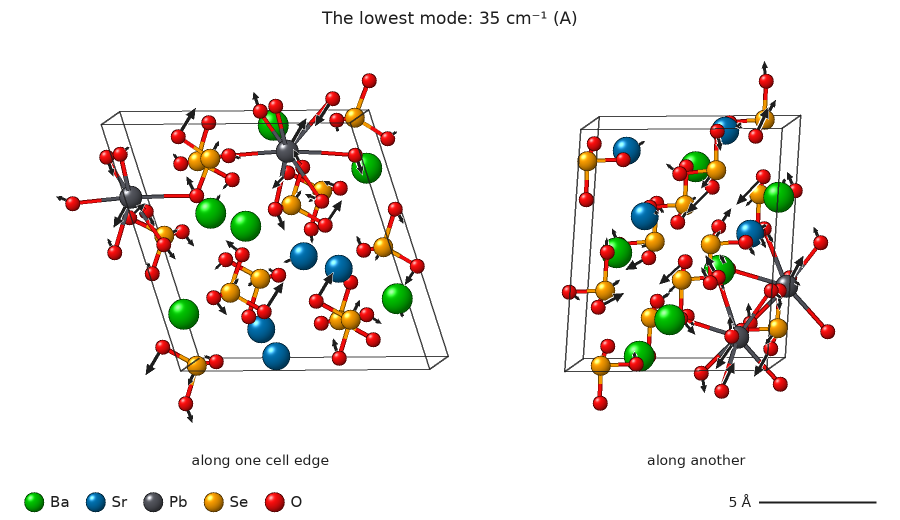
The lowest mode of ordering F1-24 (P1), at 35 cm⁻¹ (A). Its kinetic energy and motion: Pb 56%, O 25%. The arrows give the atoms' displacements, much enlarged and seen along two edges of the cell. Those under 15% of the largest are left out.

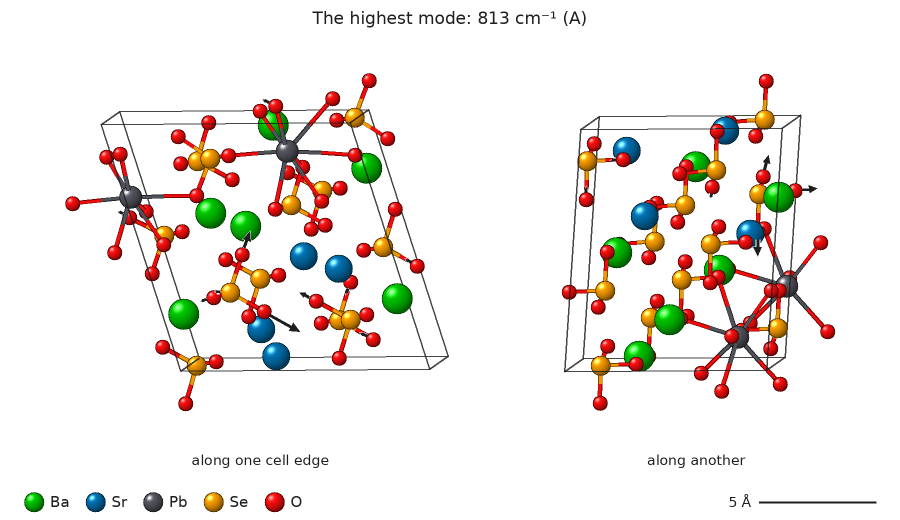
The highest mode of ordering F1-24 (P1), at 813 cm⁻¹ (A). Its kinetic energy and motion: O 88%; stretches Se–O. The arrows give the atoms' displacements, much enlarged and seen along two edges of the cell. Those under 15% of the largest are left out.

#### Convergence and error bars

To test the settings, a mode was frozen in, by 0.03 Å for the atom that moves most, in both senses. The table has its normal coordinate Q in Å √amu, and the returned forces projected on it, in eV/(Å √amu). The frequency is 521.47 times the root of (F₋ − F₊)/2Q.

| Mode | k-mesh | Cutoff (eV) | Q | F₊ | F₋ | cm⁻¹ |
| --- | --- | --- | --- | --- | --- | --- |
| 52 cm⁻¹ (A) | 3×3×2 | 500 | 0.48351 | -0.004758 | 0.004792 | 51.82 |
| 52 cm⁻¹ (A) | 4×4×4 | 500 | 0.48351 | -0.004758 | 0.004791 | 51.82 |
| 52 cm⁻¹ (A) | 3×3×2 | 650 | 0.48351 | -0.004760 | 0.004771 | 51.77 |
| 813 cm⁻¹ (A) | 3×3×2 | 500 | 0.17726 | -0.404582 | 0.460286 | 814.49 |
| 813 cm⁻¹ (A) | 4×4×4 | 500 | 0.17726 | -0.404580 | 0.460287 | 814.49 |
| 813 cm⁻¹ (A) | 3×3×2 | 650 | 0.17726 | -0.405381 | 0.459806 | 814.64 |

So the mode at 52 cm⁻¹ (A) moves by 0.00 for the finer mesh, 0.05 for the higher cutoff, 0.14 for freezing the mode in place of single atoms and 0.23 for the noise in the force constants, which add in quadrature to ±0.3 cm⁻¹.

So the mode at 813 cm⁻¹ (A) moves by 0.00 for the finer mesh, 0.15 for the higher cutoff, 1.11 for freezing the mode in place of single atoms and 0.07 for the noise in the force constants, which add in quadrature to ±1.2 cm⁻¹.

The error bars are numerical, and rounded up. They leave out the functional's own error, which is usually the larger, and all effects of temperature.

#### Against the learned potential

The search kept no frequencies for this cell, so they can't be compared.
